# Simulated properties of Sr2CdSi6Pb3O18, polymorph F1 (part 3 of 5)

The nominal charges in Sr2CdSi6Pb3O18 are Sr +2, Cd +2, Si +4, Pb +2 and O -2. A structure search gave the polymorphs and their orderings their names. “The learned potential” is the interatomic potential of that search. PET-MAD and PET-OMat are open learned potentials, and are named wherever they're used. Our DFT code, like VASP, is a plane-wave DFT code. These logs supplement a report on the compound, whose other calculations supply the inputs that aren't derived here.

F1-1, one ordering of polymorph F1, as relaxed in r²SCAN+rVV10 with no U, in fractional coordinates:
P-1; a 8.446, b 9.655, c 10.902, α 108.1, β 90.2, γ 100.1
Sr 2i 0.005 0.003 0.752
Sr 2i 0.678 0.658 0.243
Cd 2i 0.174 0.664 0.737
Si 2i 0.523 0.707 0.952
Si 2i 0.868 0.711 0.957
Si 2i 0.749 0.987 0.982
Si 2i 0.977 0.302 0.534
Si 2i 0.636 0.290 0.523
Si 2i 0.243 0.980 0.483
Pb 2i 0.312 0.343 0.409
Pb 2i 0.186 0.653 0.068
Pb 2i 0.526 0.000 0.248
O 2i 0.181 0.618 0.421
O 2i 0.355 0.615 0.874
O 2i 0.777 0.098 0.898
O 2i 0.004 0.624 0.883
O 2i 0.007 0.738 0.620
O 2i 0.501 0.381 0.590
O 2i 0.068 0.858 0.433
O 2i 0.881 0.874 0.933
O 2i 0.238 0.939 0.864
O 2i 0.616 0.263 0.369
O 2i 0.498 0.271 0.897
O 2i 0.891 0.731 0.108
O 2i 0.622 0.131 0.554
O 2i 0.680 0.625 0.902
O 2i 0.857 0.597 0.391
O 2i 0.258 0.088 0.395
O 2i 0.573 0.872 0.931
O 2i 0.745 0.939 0.364
Sr has 6 or 8 O at 2.44–2.86 Å; Cd has 6 O at 2.22–2.55 Å; Si has 4 O at 1.60–1.68 Å; Pb has 5 to 7 O at 2.28–2.88 Å.
By those neighbours, the Sr polyhedra share edges with one another and form isolated groups; no two Cd share an anion; the Si polyhedra share corners with one another and form isolated groups; the Pb polyhedra share edges with one another and form isolated groups. All the bonds between cations and anions together form a three-dimensional network.

F1-7, an ordering of polymorph F1, as relaxed in r²SCAN+rVV10 with no U, in fractional coordinates:
P1; a 8.439, b 9.652, c 10.864, α 107.7, β 90.2, γ 100.1
Sr 0.009 0.002 0.750
Sr 0.994 0.999 0.249
Sr 0.490 0.003 0.751
Sr 0.321 0.341 0.756
Cd 0.178 0.671 0.739
Cd 0.826 0.337 0.263
Si 0.522 0.707 0.950
Si 0.869 0.713 0.956
Si 0.747 0.986 0.978
Si 0.250 0.010 0.016
Si 0.976 0.303 0.535
Si 0.635 0.291 0.525
Si 0.024 0.699 0.466
Si 0.366 0.712 0.479
Si 0.244 0.982 0.484
Si 0.756 0.023 0.521
Si 0.478 0.289 0.042
Si 0.133 0.287 0.041
Pb 0.309 0.345 0.408
Pb 0.186 0.654 0.070
Pb 0.818 0.348 0.929
Pb 0.686 0.655 0.594
Pb 0.524 0.002 0.247
Pb 0.677 0.658 0.240
O 0.183 0.620 0.423
O 0.819 0.383 0.579
O 0.355 0.614 0.872
O 0.768 0.096 0.891
O 0.003 0.624 0.882
O 0.646 0.379 0.121
O 0.006 0.738 0.620
O 0.501 0.385 0.590
O 0.070 0.860 0.433
O 0.930 0.144 0.570
O 0.880 0.874 0.929
O 0.236 0.937 0.863
O 0.618 0.261 0.370
O 0.500 0.265 0.891
O 0.895 0.736 0.108
O 0.224 0.902 0.104
O 0.761 0.059 0.132
O 0.620 0.135 0.562
O 0.680 0.626 0.904
O 0.322 0.372 0.091
O 0.859 0.596 0.391
O 0.260 0.088 0.394
O 0.499 0.617 0.411
O 0.143 0.404 0.607
O 0.499 0.733 0.102
O 0.999 0.375 0.116
O 0.572 0.870 0.924
O 0.427 0.125 0.065
O 0.380 0.871 0.448
O 0.744 0.946 0.367
O 0.105 0.266 0.890
O 0.992 0.263 0.380
O 0.389 0.739 0.632
O 0.733 0.917 0.610
O 0.258 0.063 0.636
O 0.120 0.125 0.067
Sr has 6 or 8 O at 2.45–2.86 Å; Cd has 6 O at 2.23–2.59 Å; Si has 4 O at 1.59–1.69 Å; Pb has 5 to 7 O at 2.27–2.85 Å.
By those neighbours, the Sr polyhedra share edges with one another and form isolated groups and chains; no two Cd share an anion; the Si polyhedra share corners with one another and form isolated groups; the Pb polyhedra share corners and edges with one another and form sheets. All the bonds between cations and anions together form a three-dimensional network.

F1-13, an ordering of polymorph F1, as relaxed in r²SCAN+rVV10 with no U, in fractional coordinates:
P-1; a 8.434, b 9.649, c 10.847, α 107.6, β 90.1, γ 100.1
Sr 2i 0.009 0.998 0.748
Sr 2i 0.509 0.001 0.249
Cd 2i 0.679 0.671 0.239
Si 2i 0.524 0.698 0.965
Si 2i 0.867 0.710 0.976
Si 2i 0.745 0.978 0.980
Si 2i 0.978 0.289 0.546
Si 2i 0.632 0.286 0.544
Si 2i 0.248 0.989 0.480
Pb 2i 0.317 0.348 0.430
Pb 2i 0.189 0.654 0.093
Pb 2i 0.179 0.660 0.741
O 2i 0.179 0.629 0.408
O 2i 0.359 0.595 0.892
O 2i 0.766 0.084 0.889
O 2i 0.999 0.613 0.910
O 2i 0.997 0.739 0.606
O 2i 0.498 0.375 0.619
O 2i 0.072 0.874 0.428
O 2i 0.881 0.866 0.938
O 2i 0.242 0.944 0.867
O 2i 0.601 0.262 0.392
O 2i 0.493 0.263 0.881
O 2i 0.888 0.741 0.130
O 2i 0.620 0.125 0.572
O 2i 0.683 0.618 0.921
O 2i 0.854 0.620 0.376
O 2i 0.269 0.096 0.391
O 2i 0.570 0.858 0.930
O 2i 0.737 0.939 0.367
Sr has 8 O at 2.46–2.86 Å; Cd has 6 O at 2.24–2.50 Å; Si has 4 O at 1.59–1.68 Å; Pb has 5 or 6 O at 2.29–2.80 Å.
By those neighbours, the Sr polyhedra share edges with one another and form chains; no two Cd share an anion; the Si polyhedra share corners with one another and form isolated groups; the Pb polyhedra share corners and edges with one another and form sheets. All the bonds between cations and anions together form a three-dimensional network.

A calculation below may use another cell or other axes, or relax the structure again.

## Infrared spectrum and reflectivity: polymorph F1 of Sr2CdSi6Pb3O18

Polymorph F1 of Sr2CdSi6Pb3O18 has several orderings, and each that is calculated stands for those nearest to it. At 300 K, ordering F1-1 (P-1) stands for 58%, ordering F1-7 (P1) stands for 31% and ordering F1-13 (P-1) stands for 11% of the polymorph.

### Ordering F1-1 (P-1)

#### The lines

A vibration absorbs infrared light if it moves charge. Its dipole p is the sum over the atoms of the Born charge times the mass-weighted eigenvector over the root of the mass. The modes are from r²SCAN+rVV10 and the Born charges from r²SCAN, both in our DFT code. A line's strength, averaged over directions, is 974.88 |p|² in km/mol of cells, with p in e/√amu. For the strongest, at 948 cm⁻¹ (Au), that is 974.88 × 4.87515 = 4752.7 km/mol, or 2376.3 for each of the cell's 2 formula units.

| cm⁻¹ | µm | Symmetry | Strength (km/mol per formula unit) | Share of all (%) | Share along x, y, z (%) | Kinetic energy and motion |
| --- | --- | --- | --- | --- | --- | --- |
| 42.5 | 235.3 | Au | 2.96 | 0.0 | 8 81 11 | Pb 83% |
| 55.5 | 180.3 | Au | 17.2 | 0.1 | 12 87 1 | Pb 71% |
| 58.9 | 169.8 | Au | 18.1 | 0.1 | 44 40 16 | Pb 70% |
| 63.8 | 156.8 | Au | 47.5 | 0.2 | 86 11 3 | Pb 82% |
| 66.3 | 150.7 | Au | 3.17 | 0.0 | 49 16 34 | Pb 89% |
| 77.8 | 128.6 | Au | 93.1 | 0.4 | 92 5 3 | Pb 44%, Cd 24%, Sr 21% |
| 81.3 | 123.0 | Au | 47.8 | 0.2 | 95 1 3 | Pb 69% |
| 86.7 | 115.3 | Au | 4.56 | 0.0 | 0 16 84 | Pb 41%, Cd 30%, Sr 18% |
| 91.0 | 109.9 | Au | 33.0 | 0.2 | 0 16 84 | Sr 44%, Pb 38% |
| 91.8 | 108.9 | Au | 97.7 | 0.5 | 21 16 64 | Sr 27%, Cd 25%, Pb 21% |
| 100.6 | 99.4 | Au | 17.5 | 0.1 | 5 3 92 | O 47%, Sr 16% |
| 113.0 | 88.5 | Au | 159 | 0.8 | 75 21 4 | O 25%, Pb 25%, Cd 21% |
| 119.2 | 83.9 | Au | 132 | 0.6 | 26 62 13 | O 46%, Si 21% |
| 129.0 | 77.5 | Au | 62.7 | 0.3 | 16 63 21 | Sr 41%, O 32% |
| 134.3 | 74.4 | Au | 212 | 1.0 | 42 51 7 | O 48%, Sr 32% |
| 135.6 | 73.7 | Au | 225 | 1.1 | 84 0 16 | O 40%, Cd 21%, Sr 20% |
| 138.4 | 72.2 | Au | 15.1 | 0.1 | 14 84 1 | O 38%, Sr 30%, Cd 16% |
| 145.3 | 68.8 | Au | 297 | 1.4 | 36 63 1 | O 36%, Sr 29% |
| 147.9 | 67.6 | Au | 15.7 | 0.1 | 0 72 28 | O 55%, Si 20%, Pb 18% |
| 167.4 | 59.7 | Au | 293 | 1.4 | 0 73 27 | O 64% |
| 168.4 | 59.4 | Au | 81.3 | 0.4 | 41 13 46 | O 55%, Si 18% |
| 171.3 | 58.4 | Au | 248 | 1.2 | 2 17 81 | O 57%, Si 18% |
| 178.9 | 55.9 | Au | 133 | 0.6 | 97 2 0 | O 49%, Sr 26%, Si 21% |
| 183.0 | 54.7 | Au | 65.9 | 0.3 | 20 46 33 | Sr 40%, O 33% |
| 187.4 | 53.4 | Au | 19.5 | 0.1 | 81 2 17 | O 61%, Sr 24% |
| 193.3 | 51.7 | Au | 122 | 0.6 | 94 5 1 | O 58%, Sr 20%, Si 18% |
| 205.0 | 48.8 | Au | 18.0 | 0.1 | 8 34 58 | O 68%, Si 21% |
| 210.3 | 47.5 | Au | 310 | 1.5 | 0 3 97 | O 73%, Sr 16% |
| 218.7 | 45.7 | Au | 2.41 | 0.0 | 14 86 1 | O 71%, Si 18%; turns Si₃O₉ groups |
| 235.8 | 42.4 | Au | 162 | 0.8 | 56 0 44 | O 66%, Si 15% |
| 249.5 | 40.1 | Au | 259 | 1.2 | 6 1 93 | O 72%; bends Si₃O₉ groups |
| 252.3 | 39.6 | Au | 39.3 | 0.2 | 4 3 93 | O 81%, Si 15%; bends Si₃O₉ groups |
| 267.1 | 37.4 | Au | 6.30 | 0.0 | 22 0 78 | O 86%; bends Si₃O₉ groups |
| 278.4 | 35.9 | Au | 10.5 | 0.0 | 66 2 32 | O 86%; bends Si₃O₉ groups |
| 279.0 | 35.8 | Au | 214 | 1.0 | 86 10 4 | O 89%; bends Si₃O₉ groups |
| 284.8 | 35.1 | Au | 10.9 | 0.1 | 4 49 47 | O 93%; bends Si₃O₉ groups |
| 295.9 | 33.8 | Au | 124 | 0.6 | 48 41 11 | O 91%; bends Si₃O₉ groups |
| 298.6 | 33.5 | Au | 89.0 | 0.4 | 36 35 28 | O 86%; bends Si₃O₉ groups |
| 304.3 | 32.9 | Au | 145 | 0.7 | 59 32 10 | O 89%; bends Si₃O₉ groups |
| 311.9 | 32.1 | Au | 78.5 | 0.4 | 68 19 13 | O 87%; bends Si₃O₉ groups |
| 322.2 | 31.0 | Au | 41.0 | 0.2 | 91 3 6 | O 85%; bends Si₃O₉ groups |
| 333.8 | 30.0 | Au | 2.03 | 0.0 | 6 29 65 | O 94%; bends Si₃O₉ groups |
| 347.6 | 28.8 | Au | 72.4 | 0.3 | 31 67 2 | O 93%; bends Si₃O₉ groups |
| 357.4 | 28.0 | Au | 27.5 | 0.1 | 2 18 80 | O 80%, Si 19%; bends Si₃O₉ groups |
| 370.7 | 27.0 | Au | 66.5 | 0.3 | 62 36 1 | O 82%, Si 17%; bends Si₃O₉ groups |
| 373.0 | 26.8 | Au | 144 | 0.7 | 81 15 4 | O 81%, Si 18%; bends Si₃O₉ groups |
| 380.2 | 26.3 | Au | 40.0 | 0.2 | 2 43 55 | O 86%; bends Si₃O₉ groups |
| 398.5 | 25.1 | Au | 149 | 0.7 | 1 97 2 | O 71%, Si 27%; bends Si₃O₉ groups |
| 406.4 | 24.6 | Au | 98.9 | 0.5 | 0 89 11 | O 68%, Si 30%; bends Si₃O₉ groups |
| 443.9 | 22.5 | Au | 136 | 0.6 | 100 0 0 | O 63%, Si 37%; bends Si₃O₉ groups |
| 444.1 | 22.5 | Au | 9.40 | 0.0 | 25 0 75 | O 65%, Si 35%; bends Si₃O₉ groups |
| 445.6 | 22.4 | Au | 153 | 0.7 | 88 7 6 | O 73%, Si 26%; bends Si₃O₉ groups |
| 449.7 | 22.2 | Au | 643 | 3.1 | 16 83 1 | O 74%, Si 25%; bends Si₃O₉ groups |
| 454.4 | 22.0 | Au | 15.4 | 0.1 | 49 8 42 | O 74%, Si 25%; bends Si₃O₉ groups |
| 456.7 | 21.9 | Au | 754 | 3.6 | 71 26 2 | O 71%, Si 28%; bends Si₃O₉ groups |
| 461.9 | 21.7 | Au | 90.6 | 0.4 | 85 4 11 | O 69%, Si 30%; bends Si₃O₉ groups |
| 473.2 | 21.1 | Au | 96.4 | 0.5 | 43 57 0 | O 86%; bends Si₃O₉ groups |
| 480.5 | 20.8 | Au | 384 | 1.8 | 93 3 5 | O 79%, Si 20%; bends Si₃O₉ groups |
| 484.0 | 20.7 | Au | 44.8 | 0.2 | 14 76 10 | O 91%; bends Si₃O₉ groups |
| 489.6 | 20.4 | Au | 255 | 1.2 | 2 37 62 | O 81%, Si 18%; bends Si₃O₉ groups |
| 501.9 | 19.9 | Au | 8.50 | 0.0 | 32 2 66 | O 85%; bends Si₃O₉ groups |
| 563.6 | 17.7 | Au | 47.6 | 0.2 | 3 67 30 | O 72%, Si 28%; bends Si₃O₉ groups |
| 568.4 | 17.6 | Au | 19.2 | 0.1 | 8 90 2 | O 70%, Si 30%; bends Si₃O₉ groups |
| 651.6 | 15.3 | Au | 354 | 1.7 | 2 13 85 | O 79%, Si 20%; stretches Si–O symmetrically |
| 659.7 | 15.2 | Au | 2.77 | 0.0 | 2 40 58 | O 82%, Si 18%; stretches Si–O symmetrically |
| 687.8 | 14.5 | Au | 403 | 1.9 | 100 0 0 | Si 52%, O 48%; stretches Si–O |
| 695.1 | 14.4 | Au | 502 | 2.4 | 100 0 0 | Si 52%, O 48%; stretches Si–O |
| 727.5 | 13.7 | Au | 768 | 3.7 | 0 98 2 | Si 51%, O 49%; stretches Si–O |
| 743.1 | 13.5 | Au | 434 | 2.1 | 0 99 1 | O 54%, Si 46%; stretches Si–O |
| 860.5 | 11.6 | Au | 124 | 0.6 | 21 73 6 | O 80%, Si 20%; stretches Si–O out of phase |
| 867.6 | 11.5 | Au | 52.1 | 0.2 | 95 3 2 | O 77%, Si 23%; stretches Si–O out of phase |
| 900.6 | 11.1 | Au | 120 | 0.6 | 68 9 23 | O 73%, Si 27%; stretches Si–O |
| 906.2 | 11.0 | Au | 84.3 | 0.4 | 31 55 14 | O 84%, Si 16%; stretches Si–O |
| 915.0 | 10.9 | Au | 78.4 | 0.4 | 62 22 16 | O 68%, Si 32%; stretches Si–O |
| 922.8 | 10.8 | Au | 441 | 2.1 | 55 0 45 | O 74%, Si 26%; stretches Si–O |
| 933.4 | 10.7 | Au | 1472 | 7.0 | 98 0 2 | O 69%, Si 31%; stretches Si–O |
| 933.6 | 10.7 | Au | 194 | 0.9 | 19 60 21 | O 74%, Si 26%; stretches Si–O |
| 939.3 | 10.6 | Au | 821 | 3.9 | 2 43 56 | O 72%, Si 28%; stretches Si–O |
| 948.4 | 10.5 | Au | 2376 | 11.3 | 1 16 83 | O 62%, Si 38%; stretches Si–O |
| 952.6 | 10.5 | Au | 906 | 4.3 | 1 99 0 | O 72%, Si 28%; stretches Si–O |
| 958.8 | 10.4 | Au | 863 | 4.1 | 11 88 1 | O 62%, Si 38%; stretches Si–O |
| 964.8 | 10.4 | Au | 1493 | 7.1 | 90 2 8 | O 59%, Si 41%; stretches Si–O |
| 977.0 | 10.2 | Au | 626 | 3.0 | 2 26 72 | O 59%, Si 41%; stretches Si–O |
| 985.1 | 10.2 | Au | 745 | 3.6 | 20 71 9 | O 57%, Si 43%; stretches Si–O |
| 995.5 | 10.0 | Au | 794 | 3.8 | 13 26 61 | O 57%, Si 43%; stretches Si–O |
| 1009.3 | 9.9 | Au | 71.3 | 0.3 | 10 0 90 | O 56%, Si 44%; stretches Si–O |
| 1052.2 | 9.5 | Au | 32.7 | 0.2 | 53 15 32 | O 53%, Si 47%; stretches Si–O out of phase |

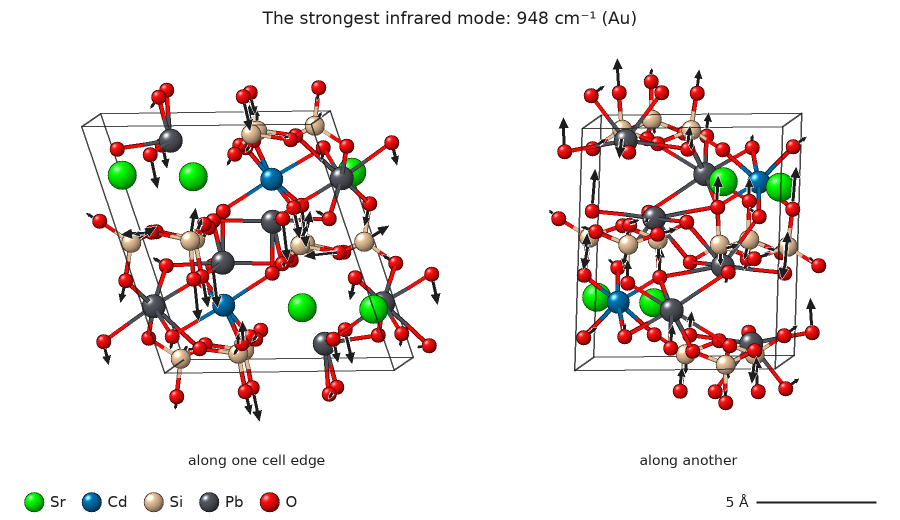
The strongest infrared mode of ordering F1-1 (P-1), at 948 cm⁻¹ (Au). Its kinetic energy and motion: O 62%, Si 38%; stretches Si–O. The arrows give the atoms' displacements, much enlarged and seen along two edges of the cell. Those under 15% of the largest are left out.

#### The spectrum

A line's oscillator tensor is S(αβ) = 4π(e²/4πε₀) p(α) p(β)/V, with e²/4πε₀ = 14.400 eV Å and V = 829.50 Å³, times 521.47² to put it in cm⁻². With ε∞, from the permittivity's run, in the last row:

| cm⁻¹ | S xx | yy | zz | yz | xz | xy |
| --- | --- | --- | --- | --- | --- | --- |
| 42.5 | 28 | 292 | 40 | 108 | -34 | -91 |
| 55.5 | 252 | 1825 | 21 | 195 | -73 | -678 |
| 58.9 | 971 | 871 | 360 | 560 | -591 | -919 |
| 63.8 | 4973 | 651 | 154 | -317 | -876 | 1799 |
| 66.3 | 190 | 63 | 132 | 92 | 158 | 110 |
| 77.8 | 10438 | 517 | 381 | 444 | 1994 | 2323 |
| 81.3 | 5546 | 73 | 200 | 121 | 1054 | 637 |
| 86.7 | 0 | 89 | 466 | 203 | -12 | -5 |
| 91.0 | 2 | 641 | 3367 | 1470 | -71 | -31 |
| 91.8 | 2447 | 1858 | 7585 | 3754 | -4308 | -2132 |
| 100.6 | 99 | 66 | 1963 | 360 | 441 | 81 |
| 113.0 | 14613 | 4036 | 750 | -1740 | -3311 | 7680 |
| 119.2 | 4113 | 9964 | 2025 | 4492 | -2886 | -6402 |
| 129.0 | 1211 | 4831 | 1592 | 2773 | -1388 | -2418 |
| 134.3 | 10700 | 13249 | 1809 | 4896 | 4400 | 11906 |
| 135.6 | 22873 | 69 | 4405 | 553 | 10038 | 1260 |
| 138.4 | 266 | 1548 | 23 | 187 | 77 | 641 |
| 145.3 | 13041 | 22671 | 465 | 3245 | -2461 | -17195 |
| 147.9 | 7 | 1369 | 536 | 857 | 62 | 99 |
| 167.4 | 0 | 26131 | 9545 | -15793 | -42 | 70 |
| 168.4 | 4018 | 1335 | 4546 | -2463 | -4274 | 2316 |
| 171.3 | 534 | 5075 | 24549 | 11162 | 3622 | 1647 |
| 178.9 | 15776 | 368 | 73 | 164 | 1073 | 2410 |
| 183.0 | 1624 | 3724 | 2675 | 3156 | -2084 | -2460 |
| 187.4 | 1914 | 58 | 402 | -152 | 877 | -332 |
| 193.3 | 14012 | 682 | 171 | 341 | 1547 | 3090 |
| 205.0 | 172 | 742 | 1272 | 971 | 467 | 357 |
| 210.3 | 0 | 1093 | 36601 | 6326 | -22 | -4 |
| 218.7 | 40 | 252 | 2 | -20 | -8 | 100 |
| 235.8 | 10940 | 33 | 8726 | -539 | 9770 | -603 |
| 249.5 | 1995 | 198 | 29346 | -2413 | -7651 | 629 |
| 252.3 | 199 | 126 | 4458 | 749 | -941 | -158 |
| 267.1 | 171 | 1 | 595 | -21 | 319 | -12 |
| 278.4 | 848 | 23 | 405 | 97 | -586 | -140 |
| 279.0 | 22487 | 2533 | 995 | 1587 | 4729 | 7547 |
| 284.8 | 48 | 652 | 630 | -641 | 173 | -176 |
| 295.9 | 7311 | 6207 | 1587 | -3139 | -3407 | 6736 |
| 298.6 | 3949 | 3825 | 3062 | -3423 | -3477 | 3886 |
| 304.3 | 10337 | 5554 | 1708 | -3080 | 4202 | -7577 |
| 311.9 | 6466 | 1819 | 1270 | 1520 | -2866 | -3430 |
| 322.2 | 4546 | 160 | 290 | -215 | -1147 | 853 |
| 333.8 | 14 | 72 | 161 | -108 | -47 | 32 |
| 347.6 | 2745 | 5877 | 183 | 1038 | -709 | -4017 |
| 357.4 | 61 | 609 | 2678 | 1277 | -405 | -193 |
| 370.7 | 5034 | 2951 | 106 | -560 | 731 | -3854 |
| 373.0 | 14142 | 2664 | 660 | -1326 | -3056 | 6138 |
| 380.2 | 113 | 2096 | 2659 | -2361 | 549 | -488 |
| 398.5 | 105 | 17541 | 446 | 2798 | 217 | 1358 |
| 406.4 | 1 | 10742 | 1298 | 3734 | -41 | -117 |
| 443.9 | 16489 | 46 | 23 | -33 | -617 | 870 |
| 444.1 | 287 | 2 | 855 | 40 | 495 | 23 |
| 445.6 | 16367 | 1241 | 1051 | -1142 | -4148 | 4508 |
| 449.7 | 12784 | 64888 | 531 | -5870 | -2605 | 28802 |
| 454.4 | 920 | 157 | 794 | -353 | 855 | -380 |
| 456.7 | 65395 | 24258 | 2055 | -7061 | 11593 | -39829 |
| 461.9 | 9375 | 397 | 1255 | -706 | -3430 | 1930 |
| 473.2 | 5074 | 6648 | 6 | -206 | 180 | -5808 |
| 480.5 | 43253 | 1333 | 2128 | 1684 | 9595 | 7592 |
| 484.0 | 743 | 4149 | 557 | -1521 | -644 | 1756 |
| 489.6 | 516 | 11373 | 19084 | 14732 | -3137 | -2422 |
| 501.9 | 330 | 20 | 684 | 118 | -475 | -82 |
| 563.6 | 187 | 3857 | 1753 | -2600 | 572 | -849 |
| 568.4 | 176 | 2112 | 54 | -336 | 97 | -609 |
| 651.6 | 813 | 5762 | 36472 | -14496 | 5447 | -2165 |
| 659.7 | 6 | 136 | 196 | 163 | -34 | -29 |
| 687.8 | 48828 | 209 | 4 | -29 | -442 | 3194 |
| 695.1 | 61033 | 41 | 0 | 2 | -63 | -1586 |
| 727.5 | 3 | 91992 | 1435 | 11491 | -70 | -562 |
| 743.1 | 2 | 52257 | 512 | 5173 | 30 | 299 |
| 860.5 | 3135 | 11083 | 904 | -3164 | -1683 | 5895 |
| 867.6 | 6026 | 160 | 154 | -157 | 962 | -982 |
| 900.6 | 9871 | 1332 | 3377 | 2121 | 5773 | 3626 |
| 906.2 | 3132 | 5694 | 1439 | 2862 | 2123 | 4223 |
| 915.0 | 5934 | 2078 | 1527 | -1781 | -3011 | 3511 |
| 922.8 | 29512 | 180 | 24012 | 2077 | -26620 | -2303 |
| 933.4 | 175145 | 0 | 4000 | -3 | 26469 | -17 |
| 933.6 | 4496 | 14132 | 4955 | 8368 | 4720 | 7971 |
| 939.3 | 1878 | 42488 | 55556 | -48584 | -10215 | 8933 |
| 948.4 | 4086 | 46034 | 239077 | 104908 | -31254 | -13714 |
| 952.6 | 900 | 109307 | 90 | -3129 | 284 | -9917 |
| 958.8 | 11931 | 92362 | 787 | -8525 | -3064 | 33195 |
| 964.8 | 162977 | 4508 | 14266 | -8019 | 48218 | -27104 |
| 977.0 | 1254 | 20033 | 54862 | -33152 | 8293 | -5011 |
| 985.1 | 18405 | 64103 | 8208 | -22938 | 12291 | -34348 |
| 995.5 | 12273 | 25284 | 59098 | -38655 | -26931 | 17615 |
| 1009.3 | 893 | 11 | 7769 | -297 | -2634 | 101 |
| 1052.2 | 2103 | 595 | 1285 | -874 | -1644 | 1118 |
| ε∞ | 3.448 | 3.323 | 3.231 | 0.020 | 0.009 | 0.021 |

Each line is a damped oscillator, which adds S/(ω₀² − ω² − iγω) to ε∞. A harmonic calculation gives no γ, so for drawing and tabulating the curves it is set to 3 cm⁻¹ plus 2% of ω₀, which is a setting and not a result. The peaks' heights rest on that, and their areas don't. With the complex index N = √ε, the reflectivity at normal incidence is |(N − 1)/(N + 1)|² and the absorption coefficient is 4πω Im N, with ω in cm⁻¹. Where a line is strong enough for its longitudinal frequency to lie well above it compared with the damping, the real part of the permittivity along its polarisation is negative over much of the range between the two, so light of that polarisation is strongly reflected there (a reststrahlen band), with a peak reflectivity that depends on the assumed damping. The permittivity has off-diagonal entries, which mix the polarisations, so these curves from its diagonal are approximate.

| cm⁻¹ | ε xx (real, imaginary) | ε yy (real, imaginary) | ε zz (real, imaginary) | Reflectivity along x, y, z (%) | Mean absorption (cm⁻¹) |
| --- | --- | --- | --- | --- | --- |
| 15 | 15.94, 0.09 | 11.54, 0.06 | 9.78, 0.03 | 35.9 29.7 26.6 | 1.55 |
| 30 | 16.91, 0.24 | 12.20, 0.17 | 10.09, 0.08 | 37.1 30.8 27.1 | 8.25 |
| 45 | 19.33, 0.72 | 12.70, 1.16 | 10.58, 0.25 | 39.6 31.7 28.1 | 53.5 |
| 60 | 25.45, 8.62 | 8.37, 4.90 | 11.04, 1.59 | 46.3 28.1 29.2 | 477 |
| 75 | 30.75, 15.01 | 11.91, 1.22 | 13.67, 1.27 | 51.1 30.5 33.1 | 523 |
| 90 | 8.80, 6.32 | 14.92, 4.64 | 20.50, 18.54 | 30.8 36.0 49.0 | 1316 |
| 105 | 17.73, 3.79 | 16.27, 1.95 | 4.76, 2.23 | 38.6 36.5 16.6 | 522 |
| 120 | 6.64, 11.03 | 10.00, 16.83 | 7.84, 3.97 | 37.9 45.6 25.8 | 2333 |
| 135 | 10.08, 44.04 | 7.69, 21.47 | 8.52, 8.78 | 62.9 50.6 34.5 | 4694 |
| 150 | -7.88, 6.53 | -6.99, 10.38 | 9.78, 2.04 | 67.6 60.5 27.2 | 4056 |
| 165 | 5.44, 3.71 | 13.55, 18.53 | 22.07, 12.90 | 21.5 47.4 46.3 | 2936 |
| 180 | 0.21, 14.34 | -4.49, 4.52 | -1.27, 5.35 | 48.0 58.4 38.2 | 5149 |
| 195 | -4.70, 9.68 | -1.51, 1.38 | 6.15, 2.45 | 54.3 49.2 20.2 | 3754 |
| 210 | 0.77, 1.06 | 0.68, 1.31 | 4.97, 24.88 | 6.2 8.8 54.4 | 3820 |
| 225 | 4.43, 1.16 | 1.92, 0.36 | 0.62, 2.55 | 13.6 2.9 17.4 | 1323 |
| 240 | 1.41, 3.28 | 3.07, 0.26 | 3.40, 5.09 | 18.3 7.5 24.0 | 2293 |
| 255 | 4.03, 1.22 | 3.85, 0.32 | -7.52, 7.11 | 12.4 10.6 65.3 | 3600 |
| 270 | 7.98, 2.35 | 4.99, 0.49 | -1.47, 1.23 | 24.0 14.7 51.0 | 2061 |
| 285 | 1.64, 4.29 | 5.31, 1.35 | 0.41, 1.06 | 22.6 16.5 9.7 | 2517 |
| 300 | 3.25, 5.74 | 3.80, 3.91 | 0.65, 2.01 | 26.3 20.0 14.0 | 3845 |
| 315 | 0.80, 3.12 | 2.88, 1.16 | 0.78, 0.71 | 19.6 8.5 3.5 | 2384 |
| 330 | 2.06, 1.05 | 4.40, 0.49 | 1.68, 0.29 | 5.7 12.7 1.9 | 803 |
| 345 | 4.06, 1.16 | 5.55, 1.66 | 2.38, 0.31 | 12.4 17.6 4.7 | 1061 |
| 360 | 5.26, 1.16 | 5.17, 0.91 | 2.28, 0.76 | 16.1 15.6 5.3 | 1057 |
| 375 | 2.54, 4.22 | 5.38, 1.83 | 2.75, 0.66 | 21.1 17.4 6.8 | 2637 |
| 390 | 3.92, 0.75 | 7.03, 1.91 | 2.58, 0.32 | 11.3 21.5 5.6 | 1057 |
| 405 | 5.54, 0.63 | 4.10, 4.31 | 2.92, 0.44 | 16.5 21.6 7.1 | 2076 |
| 420 | 7.44, 1.01 | 5.03, 1.30 | 3.13, 0.18 | 21.7 15.6 7.8 | 920 |
| 435 | 11.07, 3.28 | 8.46, 2.41 | 3.61, 0.28 | 30.2 25.0 9.7 | 1768 |
| 450 | 8.18, 12.06 | 5.12, 14.44 | 3.71, 0.76 | 39.6 43.7 10.6 | 7998 |
| 465 | -2.61, 7.68 | -1.77, 3.93 | 3.56, 0.68 | 46.6 40.4 9.9 | 8256 |
| 480 | -1.22, 8.85 | 0.64, 2.61 | 4.47, 1.48 | 43.3 17.7 14.2 | 7257 |
| 495 | -2.47, 1.83 | -0.20, 1.73 | 1.55, 1.96 | 57.5 21.9 10.3 | 6928 |
| 510 | -0.27, 0.68 | 1.21, 0.49 | 2.31, 0.39 | 28.6 1.4 4.6 | 2251 |
| 525 | 0.90, 0.38 | 2.05, 0.29 | 2.84, 0.17 | 1.0 3.3 6.5 | 761 |
| 540 | 1.64, 0.26 | 2.63, 0.24 | 3.16, 0.13 | 1.7 5.7 7.8 | 480 |
| 555 | 2.18, 0.22 | 3.16, 0.41 | 3.42, 0.18 | 3.8 8.0 8.9 | 549 |
| 570 | 2.58, 0.21 | 2.83, 0.64 | 3.39, 0.21 | 5.5 7.1 8.8 | 744 |
| 585 | 2.96, 0.17 | 3.17, 0.21 | 3.62, 0.12 | 7.0 7.9 9.7 | 347 |
| 600 | 3.32, 0.17 | 3.52, 0.16 | 3.86, 0.13 | 8.5 9.3 10.6 | 314 |
| 615 | 3.70, 0.20 | 3.84, 0.17 | 4.16, 0.21 | 10.0 10.5 11.7 | 372 |
| 630 | 4.13, 0.26 | 4.18, 0.22 | 4.67, 0.47 | 11.6 11.8 13.6 | 594 |
| 645 | 4.69, 0.42 | 4.57, 0.51 | 5.32, 2.14 | 13.7 13.3 17.8 | 1812 |
| 660 | 5.46, 0.74 | 4.37, 0.50 | 1.95, 1.72 | 16.3 12.6 8.8 | 2342 |
| 675 | 7.06, 2.13 | 4.93, 0.39 | 2.70, 0.42 | 21.8 14.4 6.2 | 1726 |
| 690 | 4.65, 7.86 | 5.65, 0.58 | 3.16, 0.20 | 31.7 16.8 7.9 | 4845 |
| 705 | -0.70, 3.06 | 6.86, 1.24 | 3.45, 0.15 | 30.4 20.5 9.0 | 4902 |
| 720 | 1.06, 0.88 | 8.55, 4.78 | 3.67, 0.18 | 3.7 28.1 9.9 | 3719 |
| 735 | 2.03, 0.43 | 2.19, 6.39 | 3.74, 0.18 | 3.5 29.4 10.1 | 5265 |
| 750 | 2.61, 0.28 | -0.43, 3.47 | 3.87, 0.13 | 5.7 28.9 10.6 | 4781 |
| 765 | 3.03, 0.22 | 1.09, 1.02 | 4.04, 0.11 | 7.4 4.6 11.3 | 1734 |
| 780 | 3.38, 0.20 | 2.13, 0.51 | 4.22, 0.12 | 8.8 4.1 11.9 | 843 |
| 795 | 3.71, 0.20 | 2.79, 0.35 | 4.40, 0.13 | 10.0 6.5 12.6 | 629 |
| 810 | 4.03, 0.22 | 3.29, 0.30 | 4.61, 0.15 | 11.3 8.5 13.3 | 587 |
| 825 | 4.39, 0.26 | 3.75, 0.31 | 4.85, 0.19 | 12.6 10.2 14.1 | 639 |
| 840 | 4.83, 0.36 | 4.23, 0.40 | 5.15, 0.25 | 14.1 12.1 15.1 | 819 |
| 855 | 5.35, 0.65 | 4.66, 0.81 | 5.52, 0.36 | 15.9 13.9 16.3 | 1449 |
| 870 | 5.56, 0.97 | 4.57, 0.76 | 5.97, 0.48 | 16.8 13.5 17.7 | 1754 |
| 885 | 6.43, 1.09 | 5.32, 0.71 | 6.70, 0.74 | 19.3 15.9 19.8 | 1887 |
| 900 | 7.58, 2.21 | 6.23, 1.19 | 7.70, 1.41 | 23.0 18.9 22.6 | 3346 |
| 915 | 8.95, 4.36 | 7.24, 1.92 | 9.13, 2.86 | 28.1 22.0 26.7 | 5866 |
| 930 | 6.96, 10.29 | 9.05, 4.35 | 10.20, 6.23 | 36.6 28.2 32.1 | 12826 |
| 945 | 1.38, 6.94 | 7.76, 9.71 | 6.09, 13.72 | 32.5 35.8 42.3 | 21087 |
| 960 | 2.11, 8.76 | -0.66, 10.55 | -1.98, 7.83 | 35.9 44.4 44.4 | 26014 |
| 975 | -3.27, 5.64 | -1.07, 5.85 | -0.67, 5.63 | 49.4 37.9 35.7 | 23960 |
| 990 | -2.29, 2.87 | -2.38, 4.92 | -1.10, 4.61 | 47.6 44.5 36.1 | 22467 |
| 1005 | -1.47, 1.39 | -2.32, 2.12 | -2.12, 2.83 | 48.4 52.7 45.9 | 19609 |
| 1020 | -0.51, 0.71 | -1.07, 0.93 | -1.20, 1.21 | 37.5 48.5 46.0 | 13461 |
| 1035 | 0.18, 0.45 | -0.22, 0.54 | -0.28, 0.64 | 12.7 29.9 30.0 | 7468 |
| 1050 | 0.61, 0.37 | 0.33, 0.38 | 0.32, 0.44 | 2.6 7.5 8.1 | 3756 |
| 1065 | 0.90, 0.25 | 0.71, 0.26 | 0.71, 0.30 | 0.5 1.3 1.4 | 2050 |
| 1080 | 1.17, 0.18 | 1.01, 0.20 | 1.03, 0.21 | 0.3 0.2 0.3 | 1283 |
| 1095 | 1.39, 0.14 | 1.25, 0.15 | 1.27, 0.16 | 0.8 0.4 0.5 | 914 |
| 1110 | 1.57, 0.11 | 1.44, 0.12 | 1.47, 0.13 | 1.3 0.9 1.0 | 697 |
| 1125 | 1.71, 0.09 | 1.59, 0.10 | 1.63, 0.11 | 1.8 1.4 1.5 | 555 |
| 1140 | 1.84, 0.08 | 1.72, 0.09 | 1.76, 0.09 | 2.3 1.9 2.0 | 456 |
| 1155 | 1.94, 0.07 | 1.84, 0.07 | 1.87, 0.08 | 2.7 2.3 2.4 | 383 |
| 1170 | 2.04, 0.06 | 1.93, 0.06 | 1.97, 0.06 | 3.1 2.7 2.8 | 328 |
| 1185 | 2.12, 0.05 | 2.02, 0.06 | 2.05, 0.06 | 3.5 3.0 3.2 | 285 |
| 1200 | 2.19, 0.05 | 2.09, 0.05 | 2.13, 0.05 | 3.8 3.3 3.5 | 250 |
| 1215 | 2.26, 0.04 | 2.16, 0.04 | 2.19, 0.04 | 4.0 3.6 3.7 | 222 |
| 1230 | 2.32, 0.04 | 2.22, 0.04 | 2.25, 0.04 | 4.3 3.9 4.0 | 199 |
| 1245 | 2.37, 0.03 | 2.28, 0.04 | 2.30, 0.04 | 4.5 4.1 4.2 | 179 |

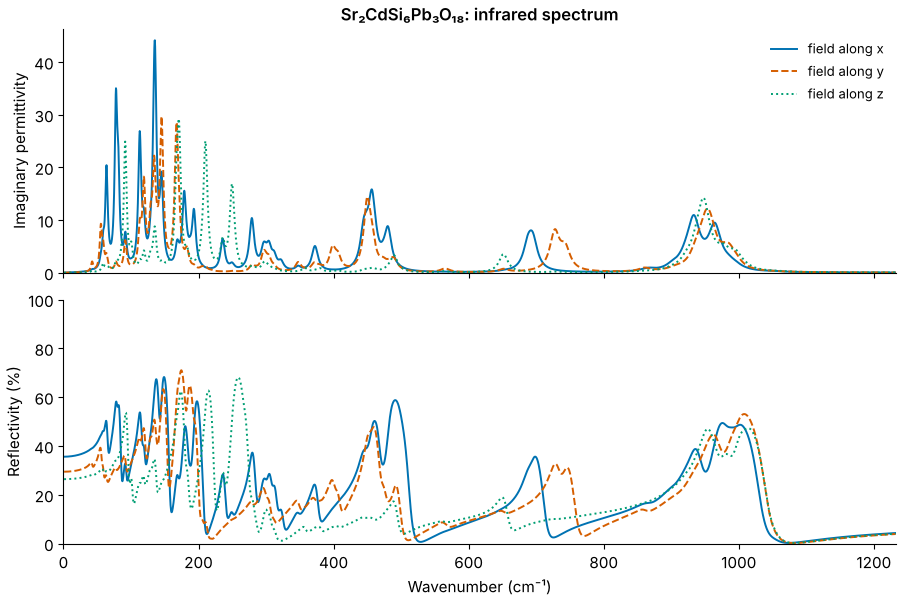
The imaginary permittivity (top) and the reflectivity at normal incidence (bottom) of ordering F1-1 (P-1), for light polarised along each Cartesian axis. Each line has an assumed width of 3 cm⁻¹ plus 2% of its frequency.

Without damping, the widest bands of negative permittivity are 1010–1032 cm⁻¹ along x; 996–1041 cm⁻¹ along y; 1010–1042 cm⁻¹ along z.

#### Error bars

The whole strength is 20988 ± 105 km/mol per formula unit. Worked out again, it changes by 104.3 with the Born charges raised by the program's estimate of their error.

The error bars are numerical, and rounded up. They leave out the functional's own error, which is usually the larger, and all effects of temperature.

### Ordering F1-7 (P1)

#### The lines

A vibration absorbs infrared light if it moves charge. Its dipole p is the sum over the atoms of the Born charge times the mass-weighted eigenvector over the root of the mass. The modes are from r²SCAN+rVV10 and the Born charges from r²SCAN, both in our DFT code. A line's strength, averaged over directions, is 974.88 |p|² in km/mol of cells, with p in e/√amu. For the strongest, at 945 cm⁻¹ (A), that is 974.88 × 4.15058 = 4046.3 km/mol, or 2023.2 for each of the cell's 2 formula units.

| cm⁻¹ | µm | Symmetry | Strength (km/mol per formula unit) | Share of all (%) | Share along x, y, z (%) | Kinetic energy and motion |
| --- | --- | --- | --- | --- | --- | --- |
| 42.8 | 233.7 | A | 0.135 | 0.0 | 32 31 37 | Pb 82% |
| 43.7 | 228.7 | A | 0.786 | 0.0 | 2 54 45 | Pb 73% |
| 46.8 | 213.8 | A | 1.08 | 0.0 | 0 44 55 | Pb 84% |
| 51.2 | 195.4 | A | 38.4 | 0.2 | 10 89 2 | Pb 77% |
| 51.5 | 194.1 | A | 1.59 | 0.0 | 51 49 0 | Pb 67%, Cd 20% |
| 56.9 | 175.7 | A | 2.71 | 0.0 | 80 10 9 | Pb 69% |
| 59.5 | 167.9 | A | 12.8 | 0.1 | 73 27 0 | Pb 77% |
| 60.5 | 165.4 | A | 34.9 | 0.2 | 82 3 14 | Pb 76% |
| 63.8 | 156.7 | A | 5.08 | 0.0 | 68 32 0 | Pb 86% |
| 64.8 | 154.2 | A | 13.0 | 0.1 | 85 8 7 | Pb 87% |
| 67.7 | 147.6 | A | 9.69 | 0.0 | 61 37 2 | Pb 65% |
| 71.8 | 139.2 | A | 29.7 | 0.1 | 79 14 6 | Pb 43%, Cd 32% |
| 73.3 | 136.4 | A | 53.5 | 0.3 | 80 19 0 | Pb 38%, Cd 26%, Sr 22% |
| 78.1 | 128.0 | A | 1.00 | 0.0 | 69 26 4 | Pb 89% |
| 79.3 | 126.1 | A | 21.2 | 0.1 | 99 1 0 | Pb 57%, Cd 24% |
| 82.4 | 121.3 | A | 20.5 | 0.1 | 33 16 51 | Pb 42%, Sr 33% |
| 83.5 | 119.8 | A | 18.9 | 0.1 | 87 4 9 | Pb 49%, O 16%, Sr 16% |
| 87.2 | 114.6 | A | 6.65 | 0.0 | 68 11 22 | Pb 44%, Cd 23%, Sr 18% |
| 90.9 | 110.1 | A | 34.1 | 0.2 | 22 34 44 | Pb 71% |
| 92.8 | 107.8 | A | 33.1 | 0.2 | 16 22 62 | Pb 54% |
| 97.1 | 103.0 | A | 28.5 | 0.1 | 17 30 53 | Sr 27%, Pb 27%, Cd 19% |
| 99.4 | 100.6 | A | 3.89 | 0.0 | 44 41 15 | Sr 50%, O 30% |
| 104.1 | 96.0 | A | 40.2 | 0.2 | 54 0 46 | Sr 36%, O 28%, Pb 18% |
| 106.4 | 94.0 | A | 13.4 | 0.1 | 59 21 19 | Cd 25%, O 24%, Pb 21% |
| 108.5 | 92.2 | A | 70.2 | 0.3 | 38 15 47 | O 35%, Sr 23%, Cd 15% |
| 112.8 | 88.7 | A | 47.5 | 0.2 | 5 76 20 | Sr 39%, O 23%, Cd 17% |
| 113.4 | 88.2 | A | 104 | 0.5 | 24 75 1 | O 38%, Sr 21%, Pb 18% |
| 117.2 | 85.3 | A | 31.9 | 0.2 | 6 81 12 | O 28%, Sr 27%, Pb 19% |
| 120.0 | 83.4 | A | 87.6 | 0.4 | 16 62 22 | Sr 36%, O 32%, Pb 15% |
| 121.8 | 82.1 | A | 47.3 | 0.2 | 18 16 66 | Sr 34%, O 33% |
| 125.0 | 80.0 | A | 52.8 | 0.2 | 97 0 3 | O 49%, Si 18% |
| 128.9 | 77.6 | A | 67.7 | 0.3 | 17 59 25 | O 36%, Sr 25%, Cd 15% |
| 132.5 | 75.5 | A | 131 | 0.6 | 50 38 12 | O 44%, Sr 30%, Si 15% |
| 136.3 | 73.4 | A | 156 | 0.7 | 90 8 1 | O 42%, Sr 28% |
| 136.8 | 73.1 | A | 17.4 | 0.1 | 9 59 31 | O 55%, Si 17% |
| 139.9 | 71.5 | A | 113 | 0.5 | 84 14 2 | O 47%, Sr 31% |
| 140.3 | 71.3 | A | 46.1 | 0.2 | 79 17 4 | O 47%, Sr 21% |
| 144.5 | 69.2 | A | 88.9 | 0.4 | 1 95 5 | O 37%, Sr 37% |
| 145.4 | 68.8 | A | 46.1 | 0.2 | 66 30 4 | O 52%, Sr 25% |
| 151.1 | 66.2 | A | 27.4 | 0.1 | 71 21 8 | O 48%, Sr 24%, Si 19% |
| 155.4 | 64.3 | A | 88.0 | 0.4 | 36 64 0 | O 49%, Si 21%, Sr 18% |
| 157.2 | 63.6 | A | 42.7 | 0.2 | 3 52 45 | O 54%, Si 20% |
| 164.8 | 60.7 | A | 50.4 | 0.2 | 20 75 5 | O 60%, Si 20% |
| 167.4 | 59.7 | A | 73.7 | 0.3 | 0 1 99 | O 53% |
| 168.4 | 59.4 | A | 108 | 0.5 | 2 29 69 | O 58%, Si 19% |
| 173.2 | 57.7 | A | 84.4 | 0.4 | 14 3 83 | O 49%, Sr 18%, Si 16% |
| 175.1 | 57.1 | A | 148 | 0.7 | 60 40 0 | O 57%, Si 20%, Sr 15% |
| 177.4 | 56.4 | A | 16.0 | 0.1 | 64 26 10 | O 58%, Si 23%; turns Si₃O₉ groups |
| 182.3 | 54.9 | A | 18.3 | 0.1 | 61 36 3 | Sr 48%, O 30% |
| 187.4 | 53.4 | A | 55.3 | 0.3 | 41 52 7 | O 66%, Sr 16% |
| 188.9 | 52.9 | A | 45.5 | 0.2 | 57 1 42 | O 41%, Sr 31%, Si 16% |
| 189.8 | 52.7 | A | 124 | 0.6 | 50 1 48 | O 61%, Sr 18%, Si 18% |
| 193.1 | 51.8 | A | 42.1 | 0.2 | 72 21 7 | O 54%, Sr 26%, Si 17% |
| 198.3 | 50.4 | A | 96.2 | 0.5 | 77 5 19 | O 66%, Si 18% |
| 202.3 | 49.4 | A | 19.5 | 0.1 | 0 0 100 | O 58%, Sr 21%, Si 19% |
| 205.2 | 48.7 | A | 17.3 | 0.1 | 1 97 2 | O 68%, Si 20% |
| 208.5 | 48.0 | A | 61.1 | 0.3 | 20 3 76 | O 64%, Sr 18%, Si 16% |
| 209.3 | 47.8 | A | 136 | 0.6 | 7 3 90 | O 73% |
| 213.6 | 46.8 | A | 16.8 | 0.1 | 2 70 29 | O 74%, Si 17% |
| 214.8 | 46.6 | A | 15.6 | 0.1 | 3 72 25 | O 79%; bends Si₃O₉ groups |
| 222.3 | 45.0 | A | 63.8 | 0.3 | 1 2 97 | O 73%, Si 17% |
| 225.0 | 44.5 | A | 127 | 0.6 | 8 12 80 | O 60%, Sr 24% |
| 230.0 | 43.5 | A | 42.3 | 0.2 | 9 0 91 | O 79%, Si 16%; bends Si₃O₉ groups |
| 235.0 | 42.6 | A | 8.00 | 0.0 | 22 1 77 | O 80%; bends Si₃O₉ groups |
| 238.2 | 42.0 | A | 127 | 0.6 | 29 0 71 | O 72% |
| 244.8 | 40.8 | A | 135 | 0.6 | 14 0 86 | O 74%, Si 15% |
| 248.2 | 40.3 | A | 48.9 | 0.2 | 1 1 98 | O 79%; bends Si₃O₉ groups |
| 252.5 | 39.6 | A | 24.2 | 0.1 | 9 0 91 | O 81%, Si 16%; bends Si₃O₉ groups |
| 266.2 | 37.6 | A | 8.81 | 0.0 | 1 24 74 | O 85%; bends Si₃O₉ groups |
| 277.4 | 36.0 | A | 74.7 | 0.4 | 96 2 2 | O 90%; bends Si₃O₉ groups |
| 278.1 | 36.0 | A | 13.6 | 0.1 | 19 12 70 | O 84%; bends Si₃O₉ groups |
| 279.5 | 35.8 | A | 16.4 | 0.1 | 38 62 1 | O 89%; bends Si₃O₉ groups |
| 282.5 | 35.4 | A | 122 | 0.6 | 83 16 0 | O 87%; bends Si₃O₉ groups |
| 287.3 | 34.8 | A | 5.02 | 0.0 | 0 37 63 | O 87%; bends Si₃O₉ groups |
| 290.2 | 34.5 | A | 44.5 | 0.2 | 14 80 6 | O 91%; bends Si₃O₉ groups |
| 290.5 | 34.4 | A | 5.14 | 0.0 | 27 73 0 | O 91%; bends Si₃O₉ groups |
| 295.7 | 33.8 | A | 37.6 | 0.2 | 61 35 3 | O 88%; bends Si₃O₉ groups |
| 297.7 | 33.6 | A | 15.9 | 0.1 | 11 38 51 | O 91%; bends Si₃O₉ groups |
| 299.8 | 33.4 | A | 104 | 0.5 | 5 88 7 | O 88%; bends Si₃O₉ groups |
| 301.9 | 33.1 | A | 37.7 | 0.2 | 97 3 0 | O 93%; bends Si₃O₉ groups |
| 305.8 | 32.7 | A | 8.69 | 0.0 | 25 16 60 | O 88%; bends Si₃O₉ groups |
| 309.4 | 32.3 | A | 16.8 | 0.1 | 56 0 44 | O 93%; bends Si₃O₉ groups |
| 313.8 | 31.9 | A | 90.0 | 0.4 | 84 9 7 | O 87%; bends Si₃O₉ groups |
| 320.1 | 31.2 | A | 5.34 | 0.0 | 67 0 33 | O 90%; bends Si₃O₉ groups |
| 322.5 | 31.0 | A | 60.1 | 0.3 | 99 0 0 | O 87%; bends Si₃O₉ groups |
| 327.0 | 30.6 | A | 10.9 | 0.1 | 58 3 39 | O 90%; bends Si₃O₉ groups |
| 328.1 | 30.5 | A | 8.01 | 0.0 | 27 66 8 | O 90%; bends Si₃O₉ groups |
| 332.5 | 30.1 | A | 1.51 | 0.0 | 14 81 5 | O 92%; bends Si₃O₉ groups |
| 345.4 | 29.0 | A | 74.9 | 0.4 | 18 77 5 | O 93%; bends Si₃O₉ groups |
| 357.2 | 28.0 | A | 18.1 | 0.1 | 11 13 75 | O 80%, Si 19%; bends Si₃O₉ groups |
| 361.5 | 27.7 | A | 1.19 | 0.0 | 11 54 34 | O 78%, Si 20%; bends Si₃O₉ groups |
| 369.7 | 27.0 | A | 90.1 | 0.4 | 73 24 3 | O 79%, Si 20%; bends Si₃O₉ groups |
| 371.4 | 26.9 | A | 112 | 0.5 | 72 23 5 | O 82%, Si 17%; bends Si₃O₉ groups |
| 374.8 | 26.7 | A | 16.8 | 0.1 | 52 13 35 | O 83%, Si 16%; bends Si₃O₉ groups |
| 377.8 | 26.5 | A | 24.0 | 0.1 | 2 32 66 | O 86%; bends Si₃O₉ groups |
| 381.8 | 26.2 | A | 4.41 | 0.0 | 31 15 54 | O 79%, Si 20%; bends Si₃O₉ groups |
| 383.0 | 26.1 | A | 8.04 | 0.0 | 7 11 81 | O 80%, Si 19%; bends Si₃O₉ groups |
| 397.4 | 25.2 | A | 101 | 0.5 | 0 95 5 | O 70%, Si 28%; bends Si₃O₉ groups |
| 399.4 | 25.0 | A | 89.8 | 0.4 | 0 99 1 | O 70%, Si 28%; bends Si₃O₉ groups |
| 403.6 | 24.8 | A | 45.3 | 0.2 | 1 76 23 | O 69%, Si 30%; bends Si₃O₉ groups |
| 417.3 | 24.0 | A | 8.10 | 0.0 | 4 93 4 | O 80%, Si 18%; bends Si₃O₉ groups |
| 425.3 | 23.5 | A | 4.17 | 0.0 | 8 78 14 | O 64%, Si 35%; bends Si₃O₉ groups |
| 432.5 | 23.1 | A | 2.15 | 0.0 | 20 71 9 | O 70%, Si 30%; bends Si₃O₉ groups |
| 443.9 | 22.5 | A | 243 | 1.1 | 91 9 0 | O 63%, Si 37%; bends Si₃O₉ groups |
| 446.7 | 22.4 | A | 104 | 0.5 | 68 32 0 | O 64%, Si 35%; bends Si₃O₉ groups |
| 447.3 | 22.4 | A | 155 | 0.7 | 16 81 3 | O 72%, Si 28%; bends Si₃O₉ groups |
| 448.8 | 22.3 | A | 13.4 | 0.1 | 0 93 7 | O 73%, Si 26%; bends Si₃O₉ groups |
| 449.8 | 22.2 | A | 68.4 | 0.3 | 32 65 3 | O 73%, Si 27%; bends Si₃O₉ groups |
| 451.2 | 22.2 | A | 390 | 1.8 | 2 97 1 | O 74%, Si 25%; bends Si₃O₉ groups |
| 455.1 | 22.0 | A | 2.82 | 0.0 | 28 1 70 | O 75%, Si 24%; bends Si₃O₉ groups |
| 456.1 | 21.9 | A | 792 | 3.7 | 83 16 1 | O 69%, Si 30%; bends Si₃O₉ groups |
| 459.9 | 21.7 | A | 37.9 | 0.2 | 69 30 1 | O 74%, Si 25%; bends Si₃O₉ groups |
| 462.5 | 21.6 | A | 0.668 | 0.0 | 35 38 27 | O 72%, Si 27%; bends Si₃O₉ groups |
| 462.8 | 21.6 | A | 27.9 | 0.1 | 1 74 25 | O 72%, Si 27%; bends Si₃O₉ groups |
| 470.8 | 21.2 | A | 34.3 | 0.2 | 19 75 6 | O 81%, Si 18%; bends Si₃O₉ groups |
| 473.5 | 21.1 | A | 21.9 | 0.1 | 64 6 31 | O 75%, Si 24%; bends Si₃O₉ groups |
| 479.4 | 20.9 | A | 295 | 1.4 | 93 3 4 | O 79%, Si 20%; bends Si₃O₉ groups |
| 481.1 | 20.8 | A | 18.5 | 0.1 | 64 20 17 | O 84%, Si 15%; bends Si₃O₉ groups |
| 482.2 | 20.7 | A | 20.9 | 0.1 | 51 48 0 | O 78%, Si 21%; bends Si₃O₉ groups |
| 484.0 | 20.7 | A | 52.9 | 0.2 | 40 50 10 | O 88%; bends Si₃O₉ groups |
| 487.1 | 20.5 | A | 31.4 | 0.1 | 11 31 58 | O 83%, Si 17%; bends Si₃O₉ groups |
| 491.1 | 20.4 | A | 200 | 0.9 | 1 46 54 | O 81%, Si 18%; bends Si₃O₉ groups |
| 494.8 | 20.2 | A | 10.5 | 0.0 | 16 59 25 | O 86%; bends Si₃O₉ groups |
| 499.6 | 20.0 | A | 0.556 | 0.0 | 73 20 7 | O 80%, Si 19%; bends Si₃O₉ groups |
| 502.0 | 19.9 | A | 12.3 | 0.1 | 10 2 89 | O 85%; bends Si₃O₉ groups |
| 563.1 | 17.8 | A | 52.4 | 0.2 | 3 62 35 | O 72%, Si 28%; bends Si₃O₉ groups |
| 567.4 | 17.6 | A | 19.0 | 0.1 | 7 88 5 | O 69%, Si 31%; bends Si₃O₉ groups |
| 569.0 | 17.6 | A | 2.12 | 0.0 | 14 75 11 | O 71%, Si 29%; bends Si₃O₉ groups |
| 576.5 | 17.3 | A | 1.71 | 0.0 | 5 40 54 | O 74%, Si 26%; bends Si₃O₉ groups |
| 646.1 | 15.5 | A | 35.2 | 0.2 | 2 10 88 | O 80%, Si 20%; stretches Si–O symmetrically |
| 651.0 | 15.4 | A | 147 | 0.7 | 3 11 86 | O 80%, Si 20%; stretches Si–O symmetrically |
| 654.9 | 15.3 | A | 146 | 0.7 | 1 7 92 | O 80%, Si 19%; stretches Si–O symmetrically |
| 660.3 | 15.1 | A | 8.39 | 0.0 | 23 37 40 | O 83%, Si 17%; stretches Si–O symmetrically |
| 686.6 | 14.6 | A | 420 | 2.0 | 100 0 0 | Si 52%, O 48%; stretches Si–O |
| 695.6 | 14.4 | A | 490 | 2.3 | 100 0 0 | Si 52%, O 48%; stretches Si–O |
| 725.6 | 13.8 | A | 63.3 | 0.3 | 0 99 0 | O 52%, Si 48%; stretches Si–O |
| 727.1 | 13.8 | A | 693 | 3.3 | 0 99 1 | Si 51%, O 49%; stretches Si–O |
| 732.8 | 13.6 | A | 1.57 | 0.0 | 3 54 43 | O 51%, Si 49%; stretches Si–O |
| 741.2 | 13.5 | A | 105 | 0.5 | 0 100 0 | O 55%, Si 45%; stretches Si–O |
| 742.1 | 13.5 | A | 314 | 1.5 | 0 99 1 | O 55%, Si 45%; stretches Si–O |
| 747.6 | 13.4 | A | 3.08 | 0.0 | 6 93 1 | O 53%, Si 47%; stretches Si–O |
| 853.1 | 11.7 | A | 70.1 | 0.3 | 41 56 3 | O 80%, Si 20%; stretches Si–O out of phase |
| 855.2 | 11.7 | A | 26.7 | 0.1 | 8 88 5 | O 79%, Si 21%; stretches Si–O out of phase |
| 869.0 | 11.5 | A | 32.2 | 0.2 | 87 7 6 | O 77%, Si 23%; stretches Si–O out of phase |
| 871.3 | 11.5 | A | 9.51 | 0.0 | 85 8 7 | O 77%, Si 23%; stretches Si–O out of phase |
| 900.5 | 11.1 | A | 22.4 | 0.1 | 92 2 6 | O 76%, Si 24%; stretches Si–O |
| 901.9 | 11.1 | A | 275 | 1.3 | 50 45 5 | O 75%, Si 25%; stretches Si–O |
| 903.8 | 11.1 | A | 5.52 | 0.0 | 8 92 0 | O 67%, Si 33%; stretches Si–O |
| 908.3 | 11.0 | A | 34.2 | 0.2 | 37 63 0 | O 69%, Si 31%; stretches Si–O |
| 911.0 | 11.0 | A | 18.6 | 0.1 | 7 68 25 | O 70%, Si 30%; stretches Si–O |
| 913.5 | 10.9 | A | 13.7 | 0.1 | 84 15 1 | O 70%, Si 30%; stretches Si–O |
| 919.9 | 10.9 | A | 17.5 | 0.1 | 42 0 58 | O 74%, Si 26%; stretches Si–O |
| 924.1 | 10.8 | A | 461 | 2.2 | 77 13 10 | O 74%, Si 26%; stretches Si–O |
| 927.4 | 10.8 | A | 64.3 | 0.3 | 3 87 11 | O 72%, Si 28%; stretches Si–O |
| 932.4 | 10.7 | A | 766 | 3.6 | 8 92 0 | O 73%, Si 27%; stretches Si–O |
| 933.5 | 10.7 | A | 832 | 3.9 | 88 5 7 | O 75%, Si 25%; stretches Si–O |
| 934.7 | 10.7 | A | 286 | 1.3 | 49 0 51 | O 75%, Si 25%; stretches Si–O |
| 938.7 | 10.7 | A | 225 | 1.1 | 7 58 35 | O 67%, Si 33%; stretches Si–O |
| 943.9 | 10.6 | A | 25.4 | 0.1 | 43 8 50 | O 69%, Si 31%; stretches Si–O |
| 944.9 | 10.6 | A | 2023 | 9.5 | 0 5 94 | O 62%, Si 38%; stretches Si–O |
| 947.6 | 10.6 | A | 214 | 1.0 | 31 11 58 | O 70%, Si 30%; stretches Si–O |
| 951.4 | 10.5 | A | 819 | 3.9 | 52 48 0 | O 69%, Si 31%; stretches Si–O |
| 951.5 | 10.5 | A | 1043 | 4.9 | 3 96 1 | O 68%, Si 32%; stretches Si–O |
| 953.0 | 10.5 | A | 526 | 2.5 | 60 40 0 | O 62%, Si 37%; stretches Si–O |
| 955.2 | 10.5 | A | 394 | 1.9 | 0 75 24 | O 66%, Si 34%; stretches Si–O |
| 956.4 | 10.5 | A | 516 | 2.4 | 84 7 9 | O 59%, Si 41%; stretches Si–O |
| 964.6 | 10.4 | A | 593 | 2.8 | 100 0 0 | O 58%, Si 42%; stretches Si–O |
| 968.7 | 10.3 | A | 282 | 1.3 | 42 9 49 | O 59%, Si 41%; stretches Si–O |
| 975.3 | 10.3 | A | 78.0 | 0.4 | 30 0 70 | O 59%, Si 41%; stretches Si–O |
| 983.5 | 10.2 | A | 445 | 2.1 | 22 47 31 | O 58%, Si 42%; stretches Si–O |
| 990.3 | 10.1 | A | 439 | 2.1 | 8 29 62 | O 55%, Si 44%; stretches Si–O |
| 997.7 | 10.0 | A | 116 | 0.5 | 47 1 52 | O 59%, Si 41%; stretches Si–O |
| 1003.7 | 10.0 | A | 725 | 3.4 | 1 9 89 | O 56%, Si 44%; stretches Si–O |
| 1005.2 | 9.9 | A | 9.67 | 0.0 | 9 77 14 | O 57%, Si 43%; stretches Si–O |
| 1011.7 | 9.9 | A | 13.8 | 0.1 | 0 36 64 | O 56%, Si 44%; stretches Si–O |
| 1021.7 | 9.8 | A | 58.8 | 0.3 | 1 0 99 | O 55%, Si 45%; stretches Si–O out of phase |
| 1061.9 | 9.4 | A | 21.9 | 0.1 | 17 14 70 | O 54%, Si 46%; stretches Si–O out of phase |

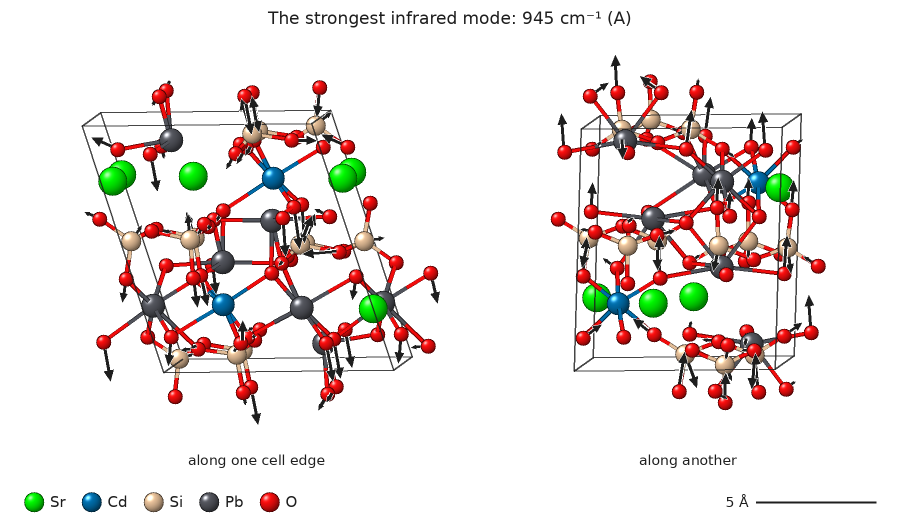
The strongest infrared mode of ordering F1-7 (P1), at 945 cm⁻¹ (A). Its kinetic energy and motion: O 62%, Si 38%; stretches Si–O. The arrows give the atoms' displacements, much enlarged and seen along two edges of the cell. Those under 15% of the largest are left out.

#### The spectrum

A line's oscillator tensor is S(αβ) = 4π(e²/4πε₀) p(α) p(β)/V, with e²/4πε₀ = 14.400 eV Å and V = 827.80 Å³, times 521.47² to put it in cm⁻². With ε∞, from the permittivity's run, in the last row:

| cm⁻¹ | S xx | yy | zz | yz | xz | xy |
| --- | --- | --- | --- | --- | --- | --- |
| 42.8 | 5 | 5 | 6 | 6 | -6 | -5 |
| 43.7 | 2 | 51 | 43 | -47 | -8 | 9 |
| 46.8 | 0 | 59 | 73 | -65 | 6 | -5 |
| 51.2 | 450 | 4145 | 87 | 601 | -198 | -1366 |
| 51.5 | 99 | 95 | 1 | 8 | 8 | 97 |
| 56.9 | 265 | 34 | 31 | -33 | 90 | -95 |
| 59.5 | 1140 | 415 | 3 | 38 | 63 | 688 |
| 60.5 | 3506 | 146 | 598 | 296 | -1448 | -716 |
| 63.8 | 423 | 197 | 1 | 11 | -16 | -288 |
| 64.8 | 1341 | 131 | 107 | 118 | 380 | 418 |
| 67.7 | 720 | 439 | 22 | 99 | 127 | 563 |
| 71.8 | 2876 | 520 | 227 | 344 | -808 | -1223 |
| 73.3 | 5250 | 1244 | 29 | 191 | 392 | 2556 |
| 78.1 | 85 | 32 | 5 | 13 | 22 | 52 |
| 79.3 | 2547 | 32 | 1 | 7 | -60 | -284 |
| 82.4 | 828 | 403 | 1266 | 715 | -1024 | -578 |
| 83.5 | 2014 | 81 | 215 | -132 | -659 | 405 |
| 87.2 | 549 | 86 | 177 | -123 | -312 | 217 |
| 90.9 | 927 | 1419 | 1812 | 1603 | -1296 | -1147 |
| 92.8 | 644 | 874 | 2521 | 1485 | -1274 | -751 |
| 97.1 | 594 | 1037 | 1845 | 1383 | -1047 | -785 |
| 99.4 | 207 | 195 | 73 | 119 | 123 | 201 |
| 104.1 | 2659 | 4 | 2237 | 95 | 2439 | 103 |
| 106.4 | 974 | 351 | 312 | -331 | -552 | 585 |
| 108.5 | 3278 | 1268 | 4012 | -2255 | -3626 | 2039 |
| 112.8 | 279 | 4382 | 1134 | 2229 | 562 | 1105 |
| 113.4 | 3082 | 9473 | 96 | -956 | -545 | 5403 |
| 117.2 | 245 | 3157 | 485 | -1237 | 345 | -879 |
| 120.0 | 1713 | 6668 | 2298 | 3915 | 1984 | 3379 |
| 121.8 | 1051 | 914 | 3799 | 1864 | -1998 | -980 |
| 125.0 | 6233 | 13 | 196 | 51 | -1105 | -288 |
| 128.9 | 1367 | 4843 | 2045 | 3147 | -1672 | -2573 |
| 132.5 | 7982 | 6071 | 1880 | 3379 | 3874 | 6961 |
| 136.3 | 17217 | 1579 | 258 | -639 | 2109 | -5214 |
| 136.8 | 193 | 1260 | 666 | 916 | -359 | -493 |
| 139.9 | 11553 | 1997 | 267 | -731 | 1758 | -4803 |
| 140.3 | 4423 | 946 | 249 | 485 | 1049 | 2045 |
| 144.5 | 70 | 10249 | 523 | -2314 | 191 | -844 |
| 145.4 | 3726 | 1678 | 219 | -606 | 903 | -2500 |
| 151.1 | 2359 | 716 | 263 | 434 | -788 | -1300 |
| 155.4 | 3853 | 6861 | 13 | -300 | 225 | -5142 |
| 157.2 | 181 | 2691 | 2331 | -2504 | 649 | -697 |
| 164.8 | 1209 | 4607 | 331 | -1236 | 633 | -2360 |
| 167.4 | 25 | 69 | 8888 | 781 | 476 | 42 |
| 168.4 | 232 | 3837 | 9081 | -5903 | 1453 | -944 |
| 173.2 | 1474 | 325 | 8499 | -1661 | -3539 | 692 |
| 175.1 | 10779 | 7192 | 74 | -729 | -893 | 8805 |
| 177.4 | 1254 | 511 | 189 | 311 | 487 | 801 |
| 182.3 | 1361 | 796 | 76 | -246 | 321 | -1041 |
| 187.4 | 2761 | 3524 | 461 | -1274 | 1128 | -3119 |
| 188.9 | 3176 | 47 | 2321 | 332 | 2715 | 388 |
| 189.8 | 7602 | 168 | 7299 | -1109 | -7449 | 1132 |
| 193.1 | 3673 | 1097 | 362 | 630 | 1153 | 2007 |
| 198.3 | 8991 | 540 | 2200 | 1090 | 4447 | 2203 |
| 202.3 | 0 | 10 | 2365 | -152 | 2 | 0 |
| 205.2 | 20 | 2057 | 34 | -265 | -26 | 205 |
| 208.5 | 1524 | 227 | 5698 | 1137 | 2947 | 588 |
| 209.3 | 1147 | 440 | 15029 | 2573 | 4151 | 711 |
| 213.6 | 33 | 1424 | 588 | 915 | -139 | -216 |
| 214.8 | 64 | 1361 | 475 | 804 | -174 | -295 |
| 222.3 | 40 | 167 | 7571 | -1125 | -550 | 82 |
| 225.0 | 1221 | 1839 | 12411 | 4777 | -3893 | -1499 |
| 230.0 | 453 | 13 | 4692 | -244 | -1458 | 76 |
| 235.0 | 215 | 11 | 749 | 92 | 401 | 49 |
| 238.2 | 4510 | 31 | 10988 | 587 | 7040 | 376 |
| 244.8 | 2301 | 79 | 14088 | -1057 | -5694 | 427 |
| 248.2 | 76 | 42 | 5843 | 494 | -666 | -56 |
| 252.5 | 271 | 5 | 2675 | 120 | -851 | -38 |
| 266.2 | 13 | 263 | 800 | 458 | -100 | -57 |
| 277.4 | 8751 | 207 | 149 | 176 | 1141 | 1347 |
| 278.1 | 314 | 191 | 1150 | 468 | 601 | 244 |
| 279.5 | 759 | 1230 | 11 | 117 | -92 | -966 |
| 282.5 | 12380 | 2394 | 70 | 409 | 929 | 5444 |
| 287.3 | 1 | 224 | 387 | -294 | -22 | 17 |
| 290.2 | 771 | 4326 | 333 | -1201 | -507 | 1827 |
| 290.5 | 168 | 456 | 3 | 37 | -22 | -277 |
| 295.7 | 2799 | 1625 | 159 | -508 | -666 | 2133 |
| 297.7 | 209 | 748 | 985 | -858 | -454 | 396 |
| 299.8 | 599 | 11206 | 929 | -3227 | 746 | -2590 |
| 301.9 | 4448 | 146 | 5 | 28 | 156 | 806 |
| 305.8 | 261 | 168 | 631 | -325 | -406 | 209 |
| 309.4 | 1135 | 0 | 909 | -4 | 1016 | -4 |
| 313.8 | 9170 | 1036 | 774 | 896 | -2664 | -3082 |
| 320.1 | 434 | 2 | 215 | -21 | 306 | -31 |
| 322.5 | 7273 | 20 | 32 | -25 | -483 | 378 |
| 327.0 | 769 | 45 | 515 | -152 | -629 | 186 |
| 328.1 | 263 | 640 | 73 | -217 | -139 | 410 |
| 332.5 | 26 | 150 | 9 | 36 | 15 | 62 |
| 345.4 | 1609 | 7082 | 447 | 1780 | -849 | -3376 |
| 357.2 | 253 | 290 | 1665 | 694 | -649 | -271 |
| 361.5 | 16 | 78 | 50 | 63 | -29 | -36 |
| 369.7 | 8025 | 2603 | 358 | -966 | 1696 | -4571 |
| 371.4 | 9817 | 3163 | 687 | -1474 | -2597 | 5572 |
| 374.8 | 1069 | 264 | 710 | -433 | -871 | 532 |
| 377.8 | 46 | 943 | 1936 | -1352 | -297 | 207 |
| 381.8 | 166 | 80 | 292 | -152 | -220 | 115 |
| 383.0 | 73 | 109 | 799 | -295 | 241 | -89 |
| 397.4 | 20 | 11723 | 566 | 2576 | 106 | 483 |
| 399.4 | 40 | 10802 | 115 | 1115 | 68 | 656 |
| 403.6 | 73 | 4188 | 1265 | 2301 | -303 | -551 |
| 417.3 | 39 | 914 | 35 | 179 | 37 | 189 |
| 425.3 | 42 | 396 | 70 | 167 | 55 | 130 |
| 432.5 | 53 | 187 | 22 | 65 | 35 | 100 |
| 443.9 | 26873 | 2667 | 58 | -392 | -1244 | 8467 |
| 446.7 | 8557 | 4063 | 2 | -92 | -134 | 5897 |
| 447.3 | 2952 | 15296 | 599 | -3028 | -1330 | 6720 |
| 448.8 | 4 | 1517 | 108 | -405 | -21 | 79 |
| 449.8 | 2698 | 5413 | 225 | -1103 | -779 | 3821 |
| 451.2 | 1181 | 46050 | 339 | -3949 | -632 | 7375 |
| 455.1 | 97 | 5 | 242 | 34 | 153 | 22 |
| 456.1 | 80634 | 15202 | 789 | -3463 | 7974 | -35011 |
| 459.9 | 3194 | 1398 | 25 | -189 | 285 | -2113 |
| 462.5 | 29 | 31 | 22 | -26 | -25 | 30 |
| 462.8 | 41 | 2521 | 837 | -1453 | -186 | 322 |
| 470.8 | 798 | 3135 | 252 | -888 | 448 | -1582 |
| 473.5 | 1697 | 153 | 817 | -353 | 1178 | -509 |
| 479.4 | 33645 | 905 | 1453 | 1147 | 6991 | 5518 |
| 481.1 | 1437 | 444 | 376 | 409 | -735 | -799 |
| 482.2 | 1300 | 1234 | 12 | -121 | 124 | -1266 |
| 484.0 | 2554 | 3252 | 643 | -1446 | -1281 | 2882 |
| 487.1 | 431 | 1173 | 2221 | 1614 | -979 | -711 |
| 491.1 | 139 | 11187 | 13097 | 12105 | -1349 | -1247 |
| 494.8 | 200 | 757 | 324 | 495 | -254 | -389 |
| 499.6 | 49 | 14 | 5 | 8 | -15 | -26 |
| 502.0 | 143 | 27 | 1328 | 189 | -435 | -62 |
| 563.1 | 202 | 3954 | 2238 | -2975 | 672 | -893 |
| 567.4 | 164 | 2049 | 105 | -464 | 131 | -579 |
| 569.0 | 36 | 194 | 29 | -75 | -32 | 84 |
| 576.5 | 11 | 84 | 113 | 97 | -36 | -31 |
| 646.1 | 81 | 438 | 3776 | -1286 | 553 | -188 |
| 651.0 | 576 | 1915 | 15458 | -5441 | 2983 | -1050 |
| 654.9 | 215 | 1205 | 16442 | -4452 | 1881 | -509 |
| 660.3 | 240 | 377 | 406 | 391 | -312 | -301 |
| 686.6 | 51072 | 75 | 64 | -69 | -1809 | 1952 |
| 695.6 | 59718 | 6 | 1 | 3 | 266 | 604 |
| 725.6 | 37 | 7659 | 20 | 390 | -27 | -531 |
| 727.1 | 2 | 83970 | 508 | 6529 | 29 | 368 |
| 732.8 | 6 | 103 | 83 | -92 | -22 | 25 |
| 741.2 | 12 | 12684 | 49 | 786 | 24 | 383 |
| 742.1 | 4 | 37742 | 542 | 4525 | 48 | 398 |
| 747.6 | 21 | 350 | 5 | 42 | 10 | 86 |
| 853.1 | 3485 | 4793 | 274 | -1146 | -978 | 4087 |
| 855.2 | 258 | 2855 | 149 | -653 | -196 | 857 |
| 869.0 | 3401 | 284 | 239 | -261 | 902 | -983 |
| 871.3 | 986 | 90 | 84 | 87 | 288 | 298 |
| 900.5 | 2512 | 67 | 156 | 103 | -627 | -411 |
| 901.9 | 16853 | 14953 | 1674 | 5004 | 5312 | 15874 |
| 903.8 | 53 | 619 | 0 | -4 | 1 | -182 |
| 908.3 | 1554 | 2605 | 6 | -127 | -98 | 2012 |
| 911.0 | 156 | 1538 | 580 | -944 | -301 | 490 |
| 913.5 | 1404 | 258 | 12 | -56 | -131 | 602 |
| 919.9 | 891 | 2 | 1242 | -52 | 1052 | -44 |
| 924.1 | 43017 | 7485 | 5722 | -6545 | -15689 | 17944 |
| 927.4 | 206 | 6790 | 839 | 2387 | 416 | 1182 |
| 932.4 | 7167 | 86288 | 10 | 922 | -266 | -24868 |
| 933.5 | 89489 | 5232 | 6750 | 5943 | 24577 | 21638 |
| 934.7 | 17044 | 58 | 17747 | 1015 | -17392 | -994 |
| 938.7 | 1846 | 15998 | 9633 | -12414 | 4217 | -5434 |
| 943.9 | 1322 | 239 | 1534 | 605 | 1424 | 562 |
| 944.9 | 109 | 13485 | 233126 | 56068 | -5032 | -1210 |
| 947.6 | 8042 | 2827 | 15253 | 6566 | -11076 | -4768 |
| 951.4 | 51904 | 47611 | 370 | 4195 | 4380 | 49711 |
| 951.5 | 4062 | 121950 | 1157 | 11877 | -2168 | -22256 |
| 953.0 | 38306 | 25546 | 306 | -2797 | 3425 | -31282 |
| 955.2 | 182 | 36231 | 11643 | -20538 | 1456 | -2569 |
| 956.4 | 52914 | 4329 | 5725 | -4978 | 17404 | -15134 |
| 964.6 | 72117 | 220 | 5 | -34 | -612 | 3987 |
| 968.7 | 14419 | 3017 | 17013 | -7165 | 15662 | -6596 |
| 975.3 | 2884 | 1 | 6628 | 83 | -4372 | -55 |
| 983.5 | 11933 | 25397 | 16958 | -20753 | 14225 | -17409 |
| 990.3 | 4387 | 15712 | 33413 | -22912 | -12107 | 8302 |
| 997.7 | 6706 | 120 | 7330 | -938 | -7011 | 897 |
| 1003.7 | 1117 | 8314 | 79011 | -25630 | -9393 | 3047 |
| 1005.2 | 106 | 908 | 166 | -389 | 133 | -310 |
| 1011.7 | 1 | 612 | 1071 | -809 | 24 | -18 |
| 1021.7 | 54 | 22 | 7092 | -392 | 619 | -34 |
| 1061.9 | 444 | 368 | 1863 | -828 | -910 | 404 |
| ε∞ | 3.462 | 3.356 | 3.244 | 0.000 | -0.003 | 0.014 |

Each line is a damped oscillator, which adds S/(ω₀² − ω² − iγω) to ε∞. A harmonic calculation gives no γ, so for drawing and tabulating the curves it is set to 3 cm⁻¹ plus 2% of ω₀, which is a setting and not a result. The peaks' heights rest on that, and their areas don't. With the complex index N = √ε, the reflectivity at normal incidence is |(N − 1)/(N + 1)|² and the absorption coefficient is 4πω Im N, with ω in cm⁻¹. Where a line is strong enough for its longitudinal frequency to lie well above it compared with the damping, the real part of the permittivity along its polarisation is negative over much of the range between the two, so light of that polarisation is strongly reflected there (a reststrahlen band), with a peak reflectivity that depends on the assumed damping. The permittivity has off-diagonal entries, which mix the polarisations, so these curves from its diagonal are approximate.

| cm⁻¹ | ε xx (real, imaginary) | ε yy (real, imaginary) | ε zz (real, imaginary) | Reflectivity along x, y, z (%) | Mean absorption (cm⁻¹) |
| --- | --- | --- | --- | --- | --- |
| 15 | 16.61, 0.10 | 13.23, 0.09 | 10.02, 0.03 | 36.7 32.3 27.0 | 1.90 |
| 30 | 17.78, 0.28 | 14.34, 0.28 | 10.36, 0.09 | 38.0 33.9 27.7 | 10.6 |
| 45 | 21.25, 1.07 | 19.20, 2.61 | 11.06, 0.62 | 41.4 39.8 29.0 | 95.3 |
| 60 | 24.21, 20.49 | 9.81, 3.93 | 11.82, 2.66 | 51.1 28.9 30.9 | 738 |
| 75 | 4.34, 16.46 | 9.40, 3.86 | 12.65, 1.16 | 46.8 28.2 31.6 | 1036 |
| 90 | 9.70, 5.64 | 15.60, 5.07 | 15.79, 7.63 | 30.8 37.0 38.9 | 920 |
| 105 | 15.55, 10.02 | 20.26, 5.01 | 11.06, 8.27 | 40.5 41.4 35.5 | 1293 |
| 120 | 17.30, 9.46 | 3.58, 18.45 | 9.17, 9.45 | 41.3 49.5 35.9 | 2650 |
| 135 | 16.17, 31.61 | 3.78, 11.89 | 5.28, 3.95 | 56.4 40.5 21.8 | 3395 |
| 150 | -3.67, 8.02 | 0.45, 7.62 | 9.69, 2.10 | 50.7 36.4 27.1 | 2971 |
| 165 | 3.31, 4.14 | 1.31, 8.65 | 17.27, 11.57 | 20.6 37.0 42.8 | 2939 |
| 180 | 1.33, 6.91 | -2.11, 4.23 | 3.10, 4.20 | 32.5 42.9 20.8 | 3443 |
| 195 | -1.49, 9.13 | -0.07, 2.18 | 5.04, 5.25 | 44.5 21.5 25.0 | 3623 |
| 210 | -1.46, 3.01 | 1.69, 2.19 | 2.16, 15.16 | 38.3 11.6 46.8 | 4264 |
| 225 | 2.17, 1.69 | 1.77, 1.66 | 1.14, 13.25 | 8.9 8.4 45.4 | 3372 |
| 240 | 2.46, 3.02 | 2.97, 0.38 | -0.19, 9.95 | 15.7 7.2 42.5 | 3226 |
| 255 | 3.66, 0.94 | 4.10, 0.32 | -5.58, 3.46 | 10.7 11.6 68.7 | 2976 |
| 270 | 7.06, 1.95 | 5.34, 0.65 | -1.39, 1.02 | 21.6 15.9 53.8 | 1979 |
| 285 | 1.30, 5.55 | 5.84, 2.44 | 0.18, 0.79 | 28.3 19.5 12.5 | 3032 |
| 300 | 3.59, 3.43 | 2.95, 5.34 | 0.86, 1.12 | 18.1 25.1 6.2 | 3281 |
| 315 | 2.78, 4.51 | 3.11, 1.03 | 1.07, 0.71 | 22.1 8.9 2.6 | 2292 |
| 330 | 1.68, 1.60 | 4.47, 0.75 | 1.65, 0.37 | 8.0 13.2 2.0 | 1226 |
| 345 | 3.76, 1.08 | 4.93, 2.40 | 2.31, 0.36 | 11.3 17.4 4.5 | 1332 |
| 360 | 5.52, 1.33 | 5.20, 0.90 | 2.44, 0.60 | 17.0 15.6 5.5 | 1008 |
| 375 | 2.26, 3.34 | 5.18, 1.71 | 2.69, 0.95 | 17.3 16.7 7.3 | 2508 |
| 390 | 4.07, 0.71 | 7.34, 2.16 | 2.47, 0.39 | 11.8 22.5 5.2 | 1133 |
| 405 | 5.66, 0.64 | 2.97, 3.44 | 2.62, 0.45 | 16.8 17.7 5.9 | 1970 |
| 420 | 7.58, 1.05 | 5.42, 1.36 | 2.96, 0.16 | 22.1 16.8 7.1 | 930 |
| 435 | 11.34, 3.50 | 8.75, 2.66 | 3.33, 0.18 | 30.8 25.8 8.6 | 1837 |
| 450 | 8.69, 12.74 | 5.12, 14.42 | 3.59, 0.49 | 40.6 43.7 9.8 | 7956 |
| 465 | -3.40, 6.85 | -1.96, 3.95 | 3.72, 0.55 | 49.6 41.9 10.3 | 8331 |
| 480 | -1.87, 7.68 | 0.92, 2.36 | 4.17, 1.25 | 43.9 14.7 12.9 | 6858 |
| 495 | -2.04, 1.62 | -0.08, 2.12 | 2.03, 1.93 | 54.5 21.4 10.0 | 6621 |
| 510 | -0.03, 0.62 | 1.17, 0.53 | 2.41, 0.40 | 19.9 1.5 5.0 | 2013 |
| 525 | 1.05, 0.36 | 2.05, 0.30 | 2.92, 0.17 | 0.7 3.4 6.9 | 711 |
| 540 | 1.76, 0.25 | 2.65, 0.25 | 3.23, 0.13 | 2.2 5.8 8.1 | 469 |
| 555 | 2.28, 0.21 | 3.20, 0.44 | 3.49, 0.21 | 4.2 8.2 9.2 | 582 |
| 570 | 2.66, 0.21 | 2.82, 0.63 | 3.39, 0.25 | 5.8 7.0 8.8 | 760 |
| 585 | 3.04, 0.17 | 3.18, 0.22 | 3.61, 0.13 | 7.4 8.0 9.6 | 351 |
| 600 | 3.40, 0.17 | 3.54, 0.16 | 3.85, 0.13 | 8.8 9.4 10.6 | 311 |
| 615 | 3.77, 0.20 | 3.85, 0.16 | 4.15, 0.20 | 10.3 10.6 11.7 | 365 |
| 630 | 4.21, 0.26 | 4.17, 0.20 | 4.63, 0.46 | 11.9 11.8 13.5 | 576 |
| 645 | 4.78, 0.44 | 4.52, 0.39 | 5.15, 1.99 | 14.0 13.1 17.1 | 1685 |
| 660 | 5.57, 0.80 | 4.55, 0.44 | 2.09, 1.93 | 16.7 13.2 10.0 | 2448 |
| 675 | 7.19, 2.35 | 5.06, 0.38 | 2.68, 0.45 | 22.4 14.9 6.2 | 1842 |
| 690 | 4.20, 7.39 | 5.79, 0.58 | 3.15, 0.21 | 30.7 17.2 7.8 | 4754 |
| 705 | -0.61, 3.10 | 7.03, 1.28 | 3.43, 0.14 | 29.6 20.9 8.9 | 4875 |
| 720 | 1.10, 0.88 | 8.64, 5.05 | 3.64, 0.14 | 3.7 28.6 9.8 | 3790 |
| 735 | 2.07, 0.44 | 2.20, 6.42 | 3.77, 0.15 | 3.7 29.5 10.3 | 5246 |
| 750 | 2.65, 0.29 | -0.23, 3.08 | 3.88, 0.13 | 5.9 26.2 10.7 | 4425 |
| 765 | 3.08, 0.23 | 1.35, 0.96 | 4.04, 0.11 | 7.6 4.0 11.3 | 1542 |
| 780 | 3.43, 0.20 | 2.37, 0.50 | 4.21, 0.11 | 9.0 5.0 11.9 | 802 |
| 795 | 3.76, 0.20 | 3.03, 0.36 | 4.38, 0.12 | 10.2 7.5 12.5 | 620 |
| 810 | 4.09, 0.23 | 3.55, 0.32 | 4.58, 0.15 | 11.5 9.5 13.2 | 591 |
| 825 | 4.46, 0.27 | 4.03, 0.34 | 4.81, 0.18 | 12.8 11.3 14.0 | 658 |
| 840 | 4.90, 0.40 | 4.56, 0.48 | 5.09, 0.23 | 14.4 13.3 14.9 | 892 |
| 855 | 5.28, 0.68 | 4.81, 0.84 | 5.43, 0.32 | 15.7 14.4 16.0 | 1466 |
| 870 | 5.73, 0.88 | 5.30, 0.71 | 5.87, 0.44 | 17.2 15.8 17.4 | 1558 |
| 885 | 6.61, 1.15 | 6.27, 1.01 | 6.53, 0.64 | 19.8 18.8 19.3 | 2035 |
| 900 | 7.61, 2.49 | 7.26, 2.17 | 7.50, 1.15 | 23.4 22.3 22.0 | 3974 |
| 915 | 8.70, 4.13 | 8.38, 3.37 | 9.04, 2.33 | 27.4 25.9 26.1 | 6277 |
| 930 | 7.35, 8.83 | 8.63, 8.19 | 10.88, 6.26 | 34.1 33.6 32.9 | 14143 |
| 945 | 4.09, 9.18 | 5.18, 11.62 | 4.23, 14.07 | 35.0 39.3 43.7 | 23577 |
| 960 | -1.21, 9.96 | -4.27, 9.12 | -1.45, 6.48 | 44.9 52.9 40.7 | 28394 |
| 975 | -3.66, 4.95 | -2.58, 3.81 | 0.41, 4.26 | 52.4 47.1 26.6 | 22463 |
| 990 | -2.37, 2.47 | -2.00, 2.93 | 0.83, 4.86 | 50.6 44.2 27.2 | 19896 |
| 1005 | -1.42, 1.28 | -1.46, 1.59 | -1.27, 5.04 | 49.2 45.4 37.7 | 18658 |
| 1020 | -0.50, 0.66 | -0.68, 0.77 | -1.69, 2.15 | 38.7 41.6 44.2 | 13783 |
| 1035 | 0.15, 0.41 | 0.02, 0.45 | -0.72, 0.96 | 13.9 20.1 38.5 | 7929 |
| 1050 | 0.61, 0.30 | 0.50, 0.31 | 0.07, 0.56 | 2.2 3.7 16.4 | 3922 |
| 1065 | 0.93, 0.23 | 0.84, 0.24 | 0.54, 0.40 | 0.4 0.6 3.6 | 2261 |
| 1080 | 1.19, 0.17 | 1.10, 0.18 | 0.89, 0.26 | 0.3 0.2 0.6 | 1359 |
| 1095 | 1.40, 0.14 | 1.32, 0.14 | 1.17, 0.19 | 0.8 0.6 0.3 | 943 |
| 1110 | 1.57, 0.11 | 1.49, 0.11 | 1.40, 0.15 | 1.3 1.0 0.8 | 712 |
| 1125 | 1.72, 0.09 | 1.64, 0.10 | 1.57, 0.12 | 1.8 1.5 1.3 | 564 |
| 1140 | 1.84, 0.08 | 1.76, 0.08 | 1.72, 0.10 | 2.3 2.0 1.8 | 462 |
| 1155 | 1.95, 0.07 | 1.87, 0.07 | 1.84, 0.08 | 2.7 2.4 2.3 | 388 |
| 1170 | 2.04, 0.06 | 1.96, 0.06 | 1.94, 0.07 | 3.1 2.8 2.7 | 331 |
| 1185 | 2.12, 0.05 | 2.05, 0.05 | 2.03, 0.06 | 3.5 3.1 3.1 | 288 |
| 1200 | 2.20, 0.05 | 2.12, 0.05 | 2.11, 0.05 | 3.8 3.5 3.4 | 253 |
| 1215 | 2.26, 0.04 | 2.19, 0.04 | 2.18, 0.05 | 4.1 3.7 3.7 | 224 |
| 1230 | 2.32, 0.04 | 2.25, 0.04 | 2.24, 0.04 | 4.3 4.0 4.0 | 201 |
| 1245 | 2.38, 0.03 | 2.30, 0.03 | 2.29, 0.04 | 4.5 4.2 4.2 | 181 |

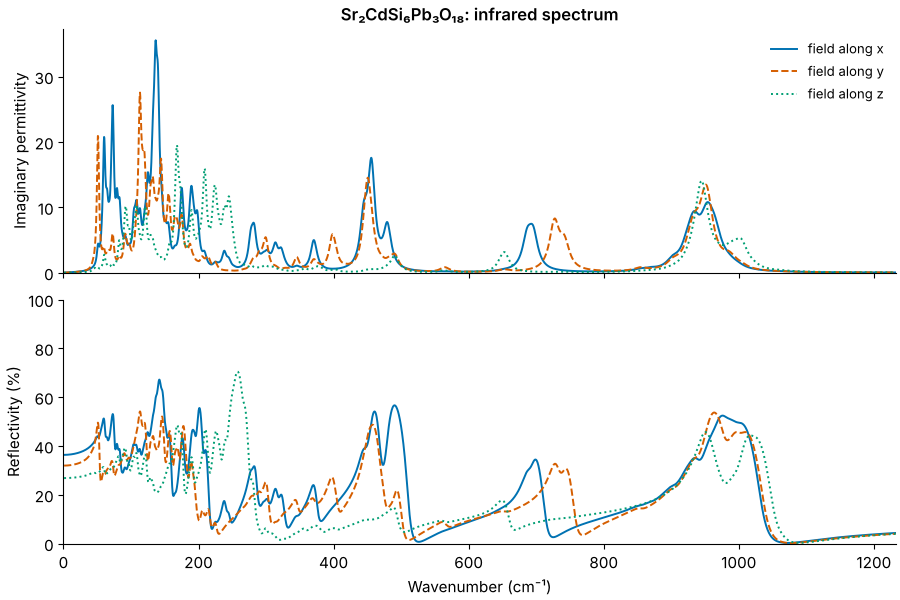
The imaginary permittivity (top) and the reflectivity at normal incidence (bottom) of ordering F1-7 (P1), for light polarised along each Cartesian axis. Each line has an assumed width of 3 cm⁻¹ plus 2% of its frequency.

Without damping, the widest bands of negative permittivity are 998–1033 cm⁻¹ along x; 1004–1036 cm⁻¹ along y; 1022–1050 cm⁻¹ along z.

#### Error bars

The whole strength is 21220 ± 123 km/mol per formula unit. Worked out again, it changes by 122.8 with the Born charges raised by the program's estimate of their error.

The error bars are numerical, and rounded up. They leave out the functional's own error, which is usually the larger, and all effects of temperature.

### Ordering F1-13 (P-1)

#### The lines

A vibration absorbs infrared light if it moves charge. Its dipole p is the sum over the atoms of the Born charge times the mass-weighted eigenvector over the root of the mass. The modes are from r²SCAN+rVV10 and the Born charges from r²SCAN, both in our DFT code. A line's strength, averaged over directions, is 974.88 |p|² in km/mol of cells, with p in e/√amu. For the strongest, at 947 cm⁻¹ (Au), that is 974.88 × 3.85178 = 3755.0 km/mol, or 1877.5 for each of the cell's 2 formula units.

| cm⁻¹ | µm | Symmetry | Strength (km/mol per formula unit) | Share of all (%) | Share along x, y, z (%) | Kinetic energy and motion |
| --- | --- | --- | --- | --- | --- | --- |
| 43.5 | 229.7 | Au | 0.929 | 0.0 | 12 88 0 | Pb 83% |
| 55.8 | 179.1 | Au | 30.4 | 0.1 | 49 35 16 | Pb 63% |
| 60.0 | 166.7 | Au | 68.2 | 0.3 | 94 0 6 | Pb 85% |
| 62.9 | 159.1 | Au | 35.2 | 0.2 | 14 86 0 | Pb 78% |
| 64.6 | 154.9 | Au | 43.6 | 0.2 | 2 82 16 | Pb 59%, Cd 20% |
| 70.1 | 142.7 | Au | 47.0 | 0.2 | 87 9 3 | Pb 51%, Cd 33% |
| 77.8 | 128.6 | Au | 18.6 | 0.1 | 24 1 75 | Pb 72% |
| 85.0 | 117.6 | Au | 80.1 | 0.4 | 84 8 8 | Pb 47%, Sr 20%, Cd 16% |
| 93.0 | 107.5 | Au | 58.0 | 0.3 | 28 29 43 | Pb 60% |
| 102.5 | 97.6 | Au | 56.4 | 0.3 | 51 16 33 | O 31%, Sr 28%, Cd 23% |
| 103.8 | 96.3 | Au | 73.0 | 0.3 | 30 43 26 | O 37%, Sr 36% |
| 110.3 | 90.6 | Au | 116 | 0.5 | 0 1 99 | Sr 41%, O 19%, Cd 18% |
| 114.2 | 87.6 | Au | 304 | 1.4 | 1 79 19 | Pb 34%, O 26%, Sr 24% |
| 117.2 | 85.3 | Au | 64.5 | 0.3 | 4 72 24 | Sr 44%, O 24% |
| 125.1 | 79.9 | Au | 32.6 | 0.2 | 69 31 0 | O 55%, Si 19% |
| 135.2 | 74.0 | Au | 421 | 2.0 | 98 1 1 | O 50%, Sr 23% |
| 139.5 | 71.7 | Au | 61.6 | 0.3 | 95 3 1 | O 47%, Cd 19% |
| 145.0 | 69.0 | Au | 154 | 0.7 | 4 92 3 | O 37%, Sr 34% |
| 149.0 | 67.1 | Au | 34.9 | 0.2 | 1 30 68 | O 55% |
| 159.4 | 62.7 | Au | 73.6 | 0.3 | 69 9 22 | O 67%, Si 23% |
| 166.2 | 60.2 | Au | 252 | 1.2 | 0 36 64 | O 50%, Sr 21%, Si 15% |
| 175.2 | 57.1 | Au | 19.0 | 0.1 | 67 22 11 | O 44%, Sr 30% |
| 179.1 | 55.8 | Au | 163 | 0.8 | 75 14 10 | O 61%, Si 19%, Sr 17% |
| 190.7 | 52.4 | Au | 88.5 | 0.4 | 43 5 52 | O 46%, Sr 33%, Si 16% |
| 193.9 | 51.6 | Au | 87.8 | 0.4 | 50 42 8 | O 54%, Sr 27%, Si 17% |
| 200.2 | 49.9 | Au | 248 | 1.1 | 71 4 25 | O 50%, Sr 24%, Si 16% |
| 202.2 | 49.5 | Au | 29.7 | 0.1 | 35 63 3 | O 60%, Si 20%; turns Si₃O₉ groups |
| 210.3 | 47.6 | Au | 44.9 | 0.2 | 0 87 13 | O 77% |
| 217.5 | 46.0 | Au | 236 | 1.1 | 13 1 86 | O 79%; stretches Pb–O |
| 226.2 | 44.2 | Au | 190 | 0.9 | 4 4 92 | O 73%, Si 18%; stretches Pb–O |
| 229.2 | 43.6 | Au | 371 | 1.7 | 3 6 91 | O 62%, Sr 23% |
| 252.0 | 39.7 | Au | 3.59 | 0.0 | 16 44 40 | O 82%, Si 17%; bends Si₃O₉ groups |
| 266.4 | 37.5 | Au | 21.7 | 0.1 | 21 32 47 | O 84%; bends Si₃O₉ groups |
| 278.0 | 36.0 | Au | 50.3 | 0.2 | 97 1 2 | O 89%; bends Si₃O₉ groups |
| 280.2 | 35.7 | Au | 81.3 | 0.4 | 79 8 13 | O 87%; bends Si₃O₉ groups |
| 289.3 | 34.6 | Au | 170 | 0.8 | 27 73 0 | O 87%; bends Si₃O₉ groups |
| 292.2 | 34.2 | Au | 53.9 | 0.2 | 7 83 10 | O 94%; bends Si₃O₉ groups |
| 300.5 | 33.3 | Au | 63.7 | 0.3 | 8 90 2 | O 85%; bends Si₃O₉ groups |
| 305.9 | 32.7 | Au | 58.6 | 0.3 | 87 7 6 | O 88%; bends Si₃O₉ groups |
| 307.5 | 32.5 | Au | 30.3 | 0.1 | 58 0 42 | O 96%; bends Si₃O₉ groups |
| 313.6 | 31.9 | Au | 116 | 0.5 | 91 5 4 | O 89%; bends Si₃O₉ groups |
| 325.5 | 30.7 | Au | 56.1 | 0.3 | 91 2 7 | O 90%; bends Si₃O₉ groups |
| 343.8 | 29.1 | Au | 103 | 0.5 | 3 91 6 | O 90%; bends Si₃O₉ groups |
| 359.5 | 27.8 | Au | 6.88 | 0.0 | 14 67 19 | O 77%, Si 21%; bends Si₃O₉ groups |
| 368.0 | 27.2 | Au | 93.2 | 0.4 | 64 25 11 | O 78%, Si 21%; bends Si₃O₉ groups |
| 371.2 | 26.9 | Au | 130 | 0.6 | 73 16 11 | O 81%, Si 18%; bends Si₃O₉ groups |
| 379.7 | 26.3 | Au | 33.6 | 0.2 | 7 7 86 | O 86%; bends Si₃O₉ groups |
| 397.7 | 25.1 | Au | 220 | 1.0 | 0 93 7 | O 71%, Si 27%; bends Si₃O₉ groups |
| 402.8 | 24.8 | Au | 8.66 | 0.0 | 27 15 58 | O 73%, Si 27%; bends Si₃O₉ groups |
| 443.4 | 22.6 | Au | 253 | 1.2 | 75 25 0 | O 62%, Si 37%; bends Si₃O₉ groups |
| 448.0 | 22.3 | Au | 321 | 1.5 | 29 70 0 | O 71%, Si 29%; bends Si₃O₉ groups |
| 449.8 | 22.2 | Au | 137 | 0.6 | 33 66 2 | O 64%, Si 36%; bends Si₃O₉ groups |
| 452.5 | 22.1 | Au | 300 | 1.4 | 21 78 1 | O 75%, Si 24%; bends Si₃O₉ groups |
| 455.5 | 22.0 | Au | 823 | 3.8 | 79 21 1 | O 70%, Si 30%; bends Si₃O₉ groups |
| 456.9 | 21.9 | Au | 21.9 | 0.1 | 65 33 2 | O 76%, Si 23%; bends Si₃O₉ groups |
| 463.4 | 21.6 | Au | 1.08 | 0.0 | 54 45 0 | O 74%, Si 26%; bends Si₃O₉ groups |
| 468.5 | 21.3 | Au | 54.9 | 0.3 | 3 72 25 | O 85%; bends Si₃O₉ groups |
| 478.6 | 20.9 | Au | 273 | 1.3 | 96 0 4 | O 79%, Si 20%; bends Si₃O₉ groups |
| 484.5 | 20.6 | Au | 65.8 | 0.3 | 49 24 27 | O 89%; bends Si₃O₉ groups |
| 491.5 | 20.3 | Au | 235 | 1.1 | 1 59 40 | O 82%, Si 17%; bends Si₃O₉ groups |
| 502.0 | 19.9 | Au | 25.2 | 0.1 | 4 7 89 | O 85%; bends Si₃O₉ groups |
| 562.4 | 17.8 | Au | 55.4 | 0.3 | 3 58 39 | O 72%, Si 28%; bends Si₃O₉ groups |
| 567.2 | 17.6 | Au | 26.1 | 0.1 | 2 92 6 | O 68%, Si 32%; bends Si₃O₉ groups |
| 652.7 | 15.3 | Au | 302 | 1.4 | 3 6 91 | O 80%, Si 20%; stretches Si–O symmetrically |
| 660.6 | 15.1 | Au | 26.2 | 0.1 | 19 13 67 | O 83%, Si 16%; stretches Si–O symmetrically |
| 687.5 | 14.5 | Au | 465 | 2.2 | 100 0 0 | Si 51%, O 49%; stretches Si–O |
| 698.0 | 14.3 | Au | 445 | 2.1 | 99 1 0 | Si 51%, O 49%; stretches Si–O |
| 727.1 | 13.8 | Au | 734 | 3.4 | 0 100 0 | Si 50%, O 50%; stretches Si–O |
| 740.5 | 13.5 | Au | 409 | 1.9 | 0 99 1 | O 54%, Si 46%; stretches Si–O |
| 846.8 | 11.8 | Au | 71.8 | 0.3 | 55 43 3 | O 81%, Si 19%; stretches Si–O out of phase |
| 869.9 | 11.5 | Au | 24.2 | 0.1 | 70 15 14 | O 78%, Si 22%; stretches Si–O out of phase |
| 900.4 | 11.1 | Au | 64.7 | 0.3 | 54 5 41 | O 78%, Si 22%; stretches Si–O |
| 903.9 | 11.1 | Au | 431 | 2.0 | 37 62 1 | O 79%, Si 21%; stretches Si–O |
| 916.7 | 10.9 | Au | 109 | 0.5 | 0 51 48 | O 81%, Si 18%; stretches Si–O |
| 919.7 | 10.9 | Au | 396 | 1.8 | 14 71 15 | O 68%, Si 32%; stretches Si–O |
| 927.9 | 10.8 | Au | 765 | 3.5 | 12 85 3 | O 68%, Si 32%; stretches Si–O |
| 933.7 | 10.7 | Au | 943 | 4.4 | 66 33 1 | O 72%, Si 28%; stretches Si–O |
| 936.6 | 10.7 | Au | 1079 | 5.0 | 42 26 32 | O 64%, Si 36%; stretches Si–O |
| 946.5 | 10.6 | Au | 1878 | 8.7 | 10 10 81 | O 62%, Si 38%; stretches Si–O |
| 949.6 | 10.5 | Au | 1002 | 4.6 | 19 39 42 | O 66%, Si 34%; stretches Si–O |
| 951.3 | 10.5 | Au | 1534 | 7.1 | 1 84 15 | O 69%, Si 31%; stretches Si–O |
| 953.7 | 10.5 | Au | 1856 | 8.6 | 98 1 1 | O 59%, Si 41%; stretches Si–O out of phase |
| 973.9 | 10.3 | Au | 30.2 | 0.1 | 6 1 93 | O 59%, Si 41%; stretches Si–O |
| 981.6 | 10.2 | Au | 138 | 0.6 | 59 35 6 | O 58%, Si 42%; stretches Si–O |
| 999.1 | 10.0 | Au | 368 | 1.7 | 24 1 75 | O 56%, Si 44%; stretches Si–O |
| 1009.8 | 9.9 | Au | 1085 | 5.0 | 0 8 92 | O 54%, Si 46%; stretches Si–O out of phase |
| 1068.3 | 9.4 | Au | 27.6 | 0.1 | 1 12 87 | O 53%, Si 47%; stretches Si–O out of phase |

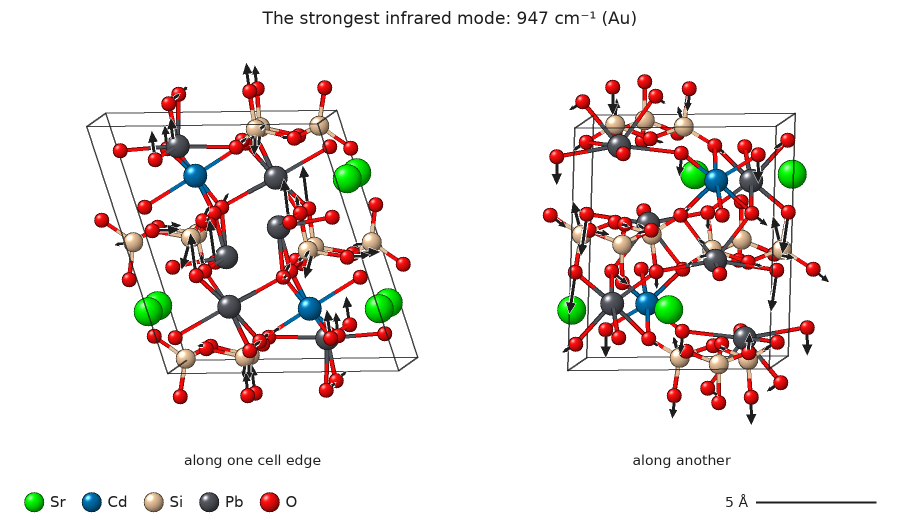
The strongest infrared mode of ordering F1-13 (P-1), at 947 cm⁻¹ (Au). Its kinetic energy and motion: O 62%, Si 38%; stretches Si–O. The arrows give the atoms' displacements, much enlarged and seen along two edges of the cell. Those under 15% of the largest are left out.

#### The spectrum

A line's oscillator tensor is S(αβ) = 4π(e²/4πε₀) p(α) p(β)/V, with e²/4πε₀ = 14.400 eV Å and V = 826.19 Å³, times 521.47² to put it in cm⁻². With ε∞, from the permittivity's run, in the last row:

| cm⁻¹ | S xx | yy | zz | yz | xz | xy |
| --- | --- | --- | --- | --- | --- | --- |
| 43.5 | 13 | 100 | 0 | -3 | -1 | 36 |
| 55.8 | 1812 | 1293 | 604 | 884 | -1047 | -1531 |
| 60.0 | 7851 | 11 | 472 | -73 | -1925 | 297 |
| 62.9 | 609 | 3687 | 4 | -118 | 48 | -1499 |
| 64.6 | 98 | 4394 | 838 | 1919 | 287 | 657 |
| 70.1 | 5020 | 526 | 196 | 321 | 993 | 1625 |
| 77.8 | 540 | 31 | 1699 | 231 | -958 | -130 |
| 85.0 | 8226 | 760 | 806 | -783 | -2575 | 2500 |
| 93.0 | 1962 | 2050 | 3076 | 2511 | -2457 | -2006 |
| 102.5 | 3491 | 1102 | 2299 | 1592 | -2833 | -1961 |
| 103.8 | 2704 | 3867 | 2347 | -3013 | -2519 | 3234 |
| 110.3 | 0 | 79 | 14093 | -1058 | 28 | -2 |
| 114.2 | 404 | 29491 | 7217 | 14589 | 1708 | 3452 |
| 117.2 | 323 | 5637 | 1920 | -3290 | -788 | 1350 |
| 125.1 | 2748 | 1225 | 12 | 123 | 185 | 1835 |
| 135.2 | 50424 | 742 | 335 | -498 | 4108 | -6116 |
| 139.5 | 7159 | 254 | 108 | 166 | 880 | 1349 |
| 145.0 | 802 | 17379 | 655 | -3375 | 725 | -3733 |
| 149.0 | 58 | 1295 | 2913 | 1942 | -412 | -275 |
| 159.4 | 6237 | 793 | 1965 | -1248 | 3501 | -2223 |
| 166.2 | 11 | 11092 | 19649 | -14763 | -473 | 355 |
| 175.2 | 1549 | 512 | 267 | -370 | 643 | -891 |
| 179.1 | 15000 | 2880 | 2021 | -2413 | -5506 | 6573 |
| 190.7 | 4663 | 563 | 5587 | -1773 | -5104 | 1620 |
| 193.9 | 5347 | 4480 | 904 | -2013 | 2199 | -4894 |
| 200.2 | 21626 | 1122 | 7555 | 2912 | 12783 | 4926 |
| 202.2 | 1264 | 2273 | 93 | 460 | 343 | 1695 |
| 210.3 | 1 | 4777 | 708 | 1839 | 28 | 72 |
| 217.5 | 3783 | 244 | 24805 | -2461 | 9688 | -961 |
| 226.2 | 992 | 898 | 21266 | -4371 | -4592 | 944 |
| 229.2 | 1288 | 2793 | 41216 | 10730 | -7286 | -1897 |
| 252.0 | 70 | 193 | 175 | -184 | -111 | 116 |
| 266.4 | 558 | 843 | 1253 | 1028 | -836 | -686 |
| 278.0 | 5989 | 32 | 127 | 64 | -872 | -440 |
| 280.2 | 7815 | 827 | 1288 | 1032 | 3172 | 2542 |
| 289.3 | 5562 | 15136 | 58 | -939 | -569 | 9175 |
| 292.2 | 487 | 5472 | 626 | -1851 | 552 | -1632 |
| 300.5 | 618 | 7022 | 138 | -984 | 292 | -2083 |
| 305.9 | 6257 | 498 | 400 | 446 | -1582 | -1766 |
| 307.5 | 2155 | 10 | 1536 | -126 | 1819 | -149 |
| 313.6 | 12868 | 667 | 624 | 645 | -2833 | -2931 |
| 325.5 | 6254 | 113 | 492 | -236 | -1754 | 841 |
| 343.8 | 375 | 11470 | 777 | 2985 | -539 | -2073 |
| 359.5 | 119 | 559 | 162 | -301 | -139 | 258 |
| 368.0 | 7335 | 2853 | 1200 | -1851 | 2967 | -4575 |
| 371.2 | 11585 | 2595 | 1757 | -2135 | -4512 | 5483 |
| 379.7 | 281 | 282 | 3547 | -1001 | -998 | 281 |
| 397.7 | 30 | 25121 | 1758 | 6646 | 229 | 867 |
| 402.8 | 282 | 164 | 613 | -317 | -416 | 215 |
| 443.4 | 23070 | 7733 | 55 | -650 | -1123 | 13356 |
| 448.0 | 11537 | 27613 | 85 | -1529 | -988 | 17849 |
| 449.8 | 5479 | 11052 | 267 | -1719 | 1210 | -7782 |
| 452.5 | 7759 | 28464 | 374 | -3263 | -1703 | 14861 |
| 455.5 | 79095 | 20638 | 863 | -4221 | 8263 | -40403 |
| 456.9 | 1731 | 884 | 64 | -237 | 332 | -1237 |
| 463.4 | 72 | 60 | 0 | 4 | -4 | -65 |
| 468.5 | 216 | 4843 | 1654 | -2830 | 597 | -1022 |
| 478.6 | 32077 | 75 | 1172 | 296 | 6131 | 1548 |
| 484.5 | 3972 | 1905 | 2168 | -2033 | -2935 | 2751 |
| 491.5 | 185 | 16975 | 11611 | 14039 | -1466 | -1773 |
| 502.0 | 123 | 214 | 2738 | 766 | -580 | -162 |
| 562.4 | 214 | 3899 | 2658 | -3219 | 753 | -912 |
| 567.2 | 65 | 2931 | 190 | -747 | 111 | -437 |
| 652.7 | 1113 | 2269 | 33477 | -8716 | 6104 | -1589 |
| 660.6 | 611 | 430 | 2158 | 963 | -1149 | -513 |
| 687.5 | 56532 | 16 | 218 | 59 | -3511 | -957 |
| 698.0 | 53866 | 442 | 18 | 90 | 996 | 4881 |
| 727.1 | 9 | 89556 | 158 | 3760 | -38 | -909 |
| 740.5 | 68 | 49245 | 604 | 5455 | 203 | 1830 |
| 846.8 | 4805 | 3742 | 233 | -933 | -1058 | 4240 |
| 869.9 | 2072 | 455 | 424 | -439 | 938 | -971 |
| 900.4 | 4291 | 399 | 3214 | -1132 | -3714 | 1308 |
| 903.9 | 19480 | 32534 | 684 | 4717 | 3650 | 25174 |
| 916.7 | 22 | 6848 | 6430 | -6636 | 380 | -392 |
| 919.7 | 6843 | 34221 | 7290 | 15795 | 7063 | 15303 |
| 927.9 | 11005 | 79714 | 2785 | 14900 | -5536 | -29619 |
| 933.7 | 75804 | 38241 | 1174 | 6700 | 9434 | 53841 |
| 936.6 | 55638 | 33795 | 42386 | 37847 | -48562 | -43362 |
| 946.5 | 22368 | 21925 | 185113 | 63708 | 64347 | 22145 |
| 949.6 | 23193 | 48002 | 51216 | -49583 | 34465 | -33366 |
| 951.3 | 1518 | 157186 | 28715 | -67184 | -6603 | 15449 |
| 953.7 | 221627 | 2917 | 2267 | 2571 | -22414 | -25425 |
| 973.9 | 236 | 25 | 3431 | 296 | 900 | 78 |
| 981.6 | 9905 | 5904 | 1096 | -2544 | 3295 | -7647 |
| 999.1 | 10924 | 419 | 33589 | -3753 | -19156 | 2140 |
| 1009.8 | 137 | 10368 | 122018 | -35567 | -4092 | 1193 |
| 1068.3 | 31 | 393 | 2953 | -1077 | -305 | 111 |
| ε∞ | 3.472 | 3.379 | 3.288 | -0.014 | -0.007 | 0.016 |

Each line is a damped oscillator, which adds S/(ω₀² − ω² − iγω) to ε∞. A harmonic calculation gives no γ, so for drawing and tabulating the curves it is set to 3 cm⁻¹ plus 2% of ω₀, which is a setting and not a result. The peaks' heights rest on that, and their areas don't. With the complex index N = √ε, the reflectivity at normal incidence is |(N − 1)/(N + 1)|² and the absorption coefficient is 4πω Im N, with ω in cm⁻¹. Where a line is strong enough for its longitudinal frequency to lie well above it compared with the damping, the real part of the permittivity along its polarisation is negative over much of the range between the two, so light of that polarisation is strongly reflected there (a reststrahlen band), with a peak reflectivity that depends on the assumed damping. The permittivity has off-diagonal entries, which mix the polarisations, so these curves from its diagonal are approximate.

| cm⁻¹ | ε xx (real, imaginary) | ε yy (real, imaginary) | ε zz (real, imaginary) | Reflectivity along x, y, z (%) | Mean absorption (cm⁻¹) |
| --- | --- | --- | --- | --- | --- |
| 15 | 17.21, 0.12 | 13.71, 0.08 | 11.04, 0.04 | 37.4 33.0 28.9 | 1.99 |
| 30 | 18.57, 0.33 | 14.63, 0.22 | 11.47, 0.11 | 38.9 34.3 29.6 | 10.5 |
| 45 | 22.70, 1.25 | 16.79, 1.08 | 12.57, 0.30 | 42.7 37.0 31.4 | 57.6 |
| 60 | 17.69, 34.69 | 24.25, 9.31 | 12.81, 3.26 | 57.9 45.8 32.7 | 1166 |
| 75 | 9.58, 5.54 | 8.71, 2.00 | 14.83, 2.82 | 30.5 25.2 35.1 | 491 |
| 90 | 7.06, 6.70 | 16.40, 3.48 | 16.59, 4.26 | 29.9 37.1 37.6 | 792 |
| 105 | 6.69, 9.05 | 18.71, 11.79 | 16.84, 12.16 | 34.3 43.8 43.0 | 1855 |
| 120 | 19.64, 4.30 | -13.81, 13.65 | -4.37, 5.65 | 40.6 71.8 55.1 | 3498 |
| 135 | 14.89, 68.60 | 5.31, 4.14 | 5.79, 1.65 | 69.0 22.4 18.2 | 3643 |
| 150 | -4.67, 4.36 | -5.06, 7.47 | 8.23, 4.50 | 59.9 56.1 27.2 | 3621 |
| 165 | 1.44, 3.40 | 4.31, 10.48 | 12.22, 17.65 | 18.8 37.6 46.5 | 3514 |
| 180 | 1.36, 13.89 | 0.46, 3.63 | 4.82, 3.73 | 46.0 23.8 20.6 | 3449 |
| 195 | 4.49, 10.94 | 2.08, 4.41 | 7.81, 5.23 | 38.4 22.3 27.9 | 3258 |
| 210 | -3.53, 3.08 | 1.87, 4.03 | 13.00, 6.00 | 57.8 21.0 34.9 | 3493 |
| 225 | -0.12, 2.00 | 3.19, 1.71 | 10.81, 25.31 | 21.5 11.2 53.0 | 4133 |
| 240 | 1.74, 0.63 | 3.08, 0.52 | -10.59, 4.04 | 3.1 7.9 82.0 | 3715 |
| 255 | 3.82, 0.59 | 4.51, 0.46 | -3.47, 1.10 | 10.8 13.1 77.6 | 2289 |
| 270 | 6.24, 1.62 | 5.77, 0.86 | -1.19, 0.89 | 19.3 17.3 52.8 | 1872 |
| 285 | 3.30, 3.74 | 8.68, 4.15 | -0.02, 0.66 | 19.1 27.4 18.9 | 2614 |
| 300 | 5.02, 2.57 | 2.06, 4.21 | 1.06, 0.56 | 18.0 21.5 1.7 | 2474 |
| 315 | 1.53, 5.38 | 3.01, 0.95 | 1.10, 0.57 | 27.2 8.4 1.7 | 2589 |
| 330 | 1.50, 1.79 | 4.83, 0.74 | 1.73, 0.29 | 9.3 14.3 2.1 | 1278 |
| 345 | 3.67, 0.74 | 3.94, 3.52 | 2.21, 0.39 | 10.4 18.8 4.2 | 1651 |
| 360 | 5.74, 1.44 | 4.80, 1.07 | 2.80, 0.39 | 17.8 14.6 6.6 | 993 |
| 375 | 2.22, 2.96 | 4.95, 1.35 | 2.68, 1.01 | 15.5 15.4 7.4 | 2301 |
| 390 | 4.16, 0.68 | 7.40, 2.36 | 2.44, 0.46 | 12.1 22.8 5.2 | 1214 |
| 405 | 5.68, 0.67 | 2.90, 2.51 | 2.44, 0.39 | 16.9 13.7 5.1 | 1610 |
| 420 | 7.61, 1.05 | 5.74, 1.12 | 2.87, 0.14 | 22.2 17.4 6.7 | 817 |
| 435 | 11.43, 3.54 | 9.21, 2.81 | 3.23, 0.15 | 30.9 26.8 8.2 | 1851 |
| 450 | 9.31, 14.55 | 5.18, 14.18 | 3.56, 0.37 | 43.0 43.3 9.6 | 8143 |
| 465 | -3.72, 6.26 | -2.07, 3.97 | 3.75, 0.52 | 51.3 42.8 10.4 | 8354 |
| 480 | -2.35, 6.69 | 0.96, 1.88 | 4.05, 1.02 | 44.9 11.3 12.1 | 6400 |
| 495 | -1.70, 1.41 | -0.10, 2.60 | 2.43, 1.78 | 52.1 23.3 9.8 | 6425 |
| 510 | 0.16, 0.57 | 1.08, 0.59 | 2.48, 0.45 | 12.9 1.9 5.4 | 1877 |
| 525 | 1.18, 0.34 | 2.02, 0.32 | 2.98, 0.17 | 0.7 3.3 7.1 | 686 |
| 540 | 1.85, 0.24 | 2.65, 0.27 | 3.29, 0.13 | 2.5 5.8 8.4 | 465 |
| 555 | 2.36, 0.21 | 3.22, 0.48 | 3.57, 0.25 | 4.5 8.4 9.5 | 622 |
| 570 | 2.73, 0.19 | 2.78, 0.67 | 3.39, 0.25 | 6.1 7.0 8.8 | 777 |
| 585 | 3.10, 0.16 | 3.17, 0.22 | 3.64, 0.12 | 7.6 7.9 9.7 | 346 |
| 600 | 3.45, 0.17 | 3.53, 0.16 | 3.87, 0.13 | 9.1 9.4 10.7 | 306 |
| 615 | 3.82, 0.20 | 3.85, 0.16 | 4.16, 0.19 | 10.5 10.6 11.7 | 353 |
| 630 | 4.25, 0.26 | 4.16, 0.18 | 4.62, 0.41 | 12.1 11.7 13.4 | 538 |
| 645 | 4.82, 0.43 | 4.52, 0.30 | 5.33, 1.76 | 14.1 13.0 17.1 | 1478 |
| 660 | 5.53, 0.81 | 4.65, 0.39 | 2.15, 1.98 | 16.6 13.5 10.4 | 2445 |
| 675 | 7.07, 2.16 | 5.14, 0.37 | 2.72, 0.46 | 21.9 15.1 6.3 | 1761 |
| 690 | 4.40, 6.99 | 5.87, 0.59 | 3.18, 0.22 | 29.6 17.4 8.0 | 4545 |
| 705 | -0.52, 3.69 | 7.05, 1.28 | 3.46, 0.14 | 30.3 21.0 9.1 | 5129 |
| 720 | 1.05, 0.97 | 8.69, 4.96 | 3.67, 0.12 | 4.4 28.6 9.9 | 3862 |
| 735 | 2.07, 0.46 | 2.21, 6.63 | 3.83, 0.14 | 3.8 30.1 10.5 | 5357 |
| 750 | 2.68, 0.30 | -0.01, 2.73 | 3.94, 0.12 | 6.0 23.1 10.9 | 4057 |
| 765 | 3.11, 0.23 | 1.62, 0.90 | 4.10, 0.10 | 7.7 4.0 11.5 | 1390 |
| 780 | 3.48, 0.21 | 2.60, 0.50 | 4.26, 0.11 | 9.2 5.9 12.1 | 771 |
| 795 | 3.81, 0.21 | 3.26, 0.37 | 4.44, 0.12 | 10.4 8.4 12.7 | 616 |
| 810 | 4.15, 0.23 | 3.79, 0.33 | 4.63, 0.15 | 11.7 10.4 13.4 | 602 |
| 825 | 4.54, 0.30 | 4.31, 0.37 | 4.87, 0.18 | 13.1 12.3 14.2 | 688 |
| 840 | 4.97, 0.51 | 4.84, 0.53 | 5.15, 0.24 | 14.6 14.2 15.1 | 1009 |
| 855 | 5.20, 0.60 | 5.24, 0.63 | 5.49, 0.31 | 15.4 15.6 16.2 | 1207 |
| 870 | 5.83, 0.75 | 6.07, 0.80 | 5.95, 0.45 | 17.4 18.1 17.6 | 1487 |
| 885 | 6.77, 1.10 | 7.30, 1.37 | 6.63, 0.69 | 20.2 21.6 19.6 | 2213 |
| 900 | 7.80, 2.46 | 8.66, 3.42 | 7.56, 1.32 | 23.8 26.5 22.2 | 4687 |
| 915 | 8.78, 3.65 | 9.06, 6.11 | 8.83, 2.63 | 26.9 30.7 25.9 | 7696 |
| 930 | 9.57, 8.80 | 6.24, 10.56 | 10.37, 5.86 | 35.1 37.1 31.8 | 15285 |
| 945 | 4.82, 12.43 | 2.38, 12.31 | 5.66, 13.69 | 40.8 42.5 42.4 | 25555 |
| 960 | -5.36, 10.28 | -5.76, 7.58 | -2.61, 6.65 | 56.2 58.6 46.0 | 31695 |
| 975 | -3.85, 3.51 | -3.48, 2.67 | 0.07, 2.98 | 58.0 60.0 23.4 | 21714 |
| 990 | -2.10, 1.92 | -1.82, 1.43 | 2.34, 3.25 | 51.8 53.8 16.8 | 16256 |
| 1005 | -1.26, 1.21 | -0.76, 1.10 | 1.48, 6.18 | 47.2 37.0 30.0 | 16040 |
| 1020 | -0.45, 0.62 | -0.40, 0.71 | -2.37, 3.62 | 37.7 33.3 45.8 | 14466 |
| 1035 | 0.18, 0.39 | 0.17, 0.40 | -1.17, 1.30 | 13.0 13.4 43.7 | 8358 |
| 1050 | 0.62, 0.28 | 0.59, 0.28 | -0.17, 0.68 | 2.1 2.3 24.4 | 4433 |
| 1065 | 0.95, 0.21 | 0.91, 0.22 | 0.43, 0.51 | 0.3 0.4 5.9 | 2512 |
| 1080 | 1.20, 0.16 | 1.15, 0.17 | 0.77, 0.33 | 0.3 0.3 1.3 | 1535 |
| 1095 | 1.41, 0.13 | 1.35, 0.13 | 1.09, 0.22 | 0.8 0.6 0.3 | 1003 |
| 1110 | 1.58, 0.11 | 1.52, 0.11 | 1.34, 0.17 | 1.3 1.1 0.7 | 740 |
| 1125 | 1.72, 0.09 | 1.66, 0.09 | 1.53, 0.13 | 1.9 1.6 1.2 | 581 |
| 1140 | 1.84, 0.08 | 1.78, 0.08 | 1.69, 0.11 | 2.3 2.1 1.7 | 473 |
| 1155 | 1.95, 0.07 | 1.88, 0.07 | 1.82, 0.09 | 2.8 2.5 2.2 | 396 |
| 1170 | 2.04, 0.06 | 1.97, 0.06 | 1.93, 0.08 | 3.1 2.8 2.7 | 337 |
| 1185 | 2.13, 0.05 | 2.06, 0.05 | 2.03, 0.06 | 3.5 3.2 3.1 | 292 |
| 1200 | 2.20, 0.05 | 2.13, 0.05 | 2.11, 0.06 | 3.8 3.5 3.4 | 257 |
| 1215 | 2.26, 0.04 | 2.19, 0.04 | 2.19, 0.05 | 4.1 3.8 3.7 | 228 |
| 1230 | 2.32, 0.04 | 2.25, 0.04 | 2.25, 0.04 | 4.3 4.0 4.0 | 204 |
| 1245 | 2.38, 0.03 | 2.31, 0.03 | 2.31, 0.04 | 4.5 4.2 4.2 | 184 |

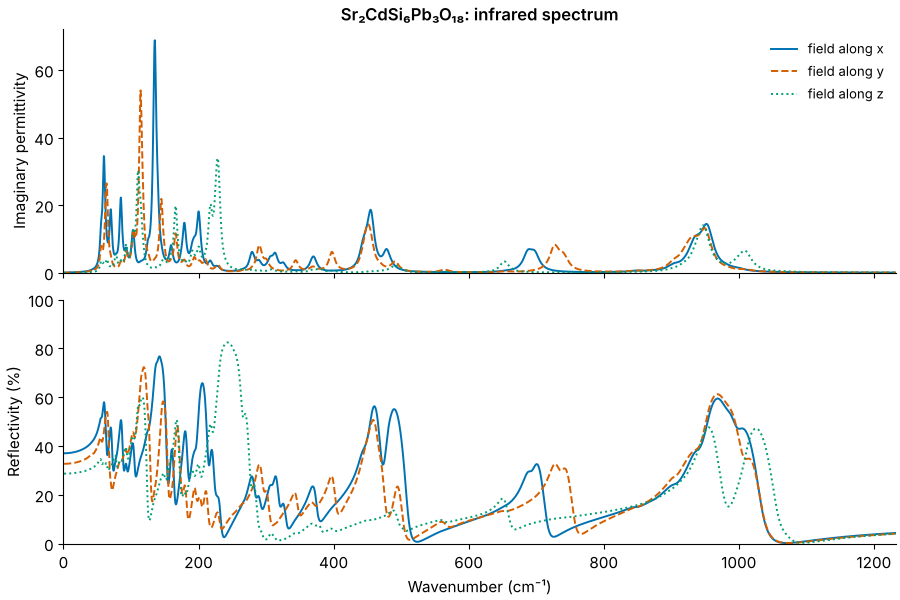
The imaginary permittivity (top) and the reflectivity at normal incidence (bottom) of ordering F1-13 (P-1), for light polarised along each Cartesian axis. Each line has an assumed width of 3 cm⁻¹ plus 2% of its frequency.

Without damping, the widest bands of negative permittivity are 999–1032 cm⁻¹ along x; 952–980 cm⁻¹ along y; 1010–1055 cm⁻¹ along z.

#### Error bars

The whole strength is 21578 ± 154 km/mol per formula unit. Worked out again, it changes by 153.7 with the Born charges raised by the program's estimate of their error.

The error bars are numerical, and rounded up. They leave out the functional's own error, which is usually the larger, and all effects of temperature.

### The polymorph's average

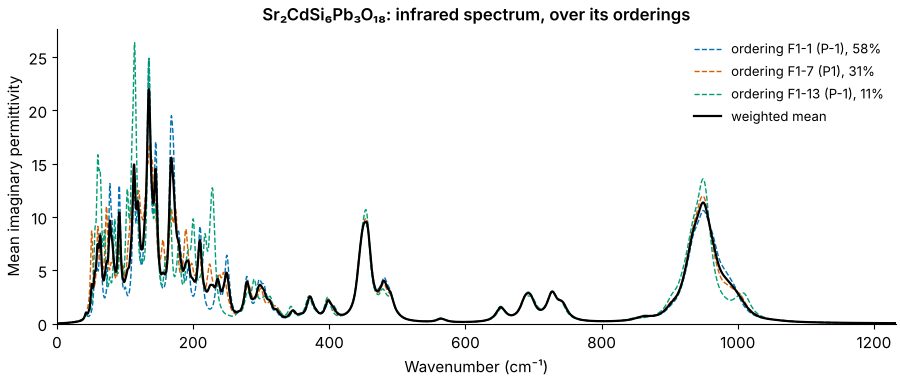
The infrared spectrum of each ordering that was calculated, with the share of the polymorph that it stands for at 300 K, and their mean, weighted by those shares alone. Real disorder would also widen the lines.

### Limits

Widths are assumed. Overtones, combinations, free carriers and the shifts that a powder's grains cause are left out.

## Raman spectrum: polymorph F1 of Sr2CdSi6Pb3O18

Polymorph F1 of Sr2CdSi6Pb3O18 has several orderings, and each that is calculated stands for those nearest to it. At 300 K, ordering F1-1 (P-1) stands for 58%, ordering F1-7 (P1) stands for 31% and ordering F1-13 (P-1) stands for 11% of the polymorph.

### Ordering F1-1 (P-1)

#### The Raman tensors

A vibration scatters light if it changes the polarisability. The modes are from r²SCAN+rVV10. Third-order perturbation theory in r²SCAN, in our DFT code, gives how a shift of each atom changes the cell's polarisability. It also gives an estimate of its own error.

It returned these slopes of the polarisability in Å², for a shift of each atom along each axis, and 0.02 Å² as its estimate of any one's error. They were then made to sum to zero over the atoms, and averaged over the symmetry.

| Atom | Shift | xx | yy | zz | yz | xz | xy |
| --- | --- | --- | --- | --- | --- | --- | --- |
| O1 | x | -0.4396 | 0.2162 | -0.6688 | -0.3718 | -0.0987 | -1.0187 |
| O1 | y | -2.2649 | -1.7745 | -0.8415 | -0.1456 | -0.1003 | 0.4909 |
| O1 | z | -1.1140 | -1.4470 | -1.6099 | -0.3784 | 0.0100 | 0.3051 |
| O2 | x | 0.4396 | -0.2162 | 0.6688 | 0.3718 | 0.0987 | 1.0187 |
| O2 | y | 2.2649 | 1.7745 | 0.8415 | 0.1456 | 0.1003 | -0.4909 |
| O2 | z | 1.1140 | 1.4470 | 1.6099 | 0.3784 | -0.0100 | -0.3051 |
| O3 | x | -1.2818 | 0.3550 | -2.2470 | 0.2883 | 0.2435 | 0.0347 |
| O3 | y | -0.6829 | -1.0457 | -1.3662 | -1.0020 | 0.4759 | -0.2769 |
| O3 | z | -2.4488 | -1.3411 | -1.8735 | -0.1225 | -0.4494 | 0.2005 |
| O4 | x | 0.0588 | 0.8408 | 0.2486 | -0.1656 | -1.1176 | -0.3134 |
| O4 | y | -1.2923 | 1.3257 | 0.8237 | 0.1005 | 0.4175 | -0.0510 |
| O4 | z | -1.7702 | -3.2497 | -1.6048 | -0.5188 | -0.6066 | -0.1160 |
| O5 | x | 1.6328 | 0.7699 | 2.4935 | -0.3599 | -0.1892 | -0.0911 |
| O5 | y | -0.6864 | -1.5723 | -1.6411 | 0.2370 | -0.3949 | -0.4664 |
| O5 | z | -3.1894 | -2.3403 | -2.0766 | 0.5921 | 0.6586 | -0.9357 |
| O6 | x | 1.2818 | -0.3550 | 2.2470 | -0.2883 | -0.2435 | -0.0347 |
| O6 | y | 0.6829 | 1.0457 | 1.3662 | 1.0020 | -0.4759 | 0.2769 |
| O6 | z | 2.4488 | 1.3411 | 1.8735 | 0.1225 | 0.4494 | -0.2005 |
| O7 | x | -1.4538 | 0.3247 | -0.2178 | -0.0964 | -0.0333 | -0.8041 |
| O7 | y | -1.3524 | 1.3953 | 0.4292 | 0.6145 | -0.6948 | -0.2223 |
| O7 | z | 4.4225 | 1.6807 | 1.9291 | -0.1037 | 1.1520 | -0.1430 |
| O8 | x | -1.3814 | -0.6983 | -2.3114 | -0.0033 | -0.4634 | -0.0533 |
| O8 | y | -0.0352 | 1.4009 | 0.3110 | 0.5466 | 0.7060 | 0.7918 |
| O8 | z | 3.2284 | 2.8600 | 3.6015 | -0.1071 | -0.5475 | 0.5408 |
| O9 | x | -2.7224 | -1.4663 | -1.2067 | -0.0915 | -0.2141 | -0.2034 |
| O9 | y | 0.0261 | 2.7841 | 0.2511 | -0.7942 | 0.0485 | -0.2299 |
| O9 | z | -0.2875 | -1.4240 | -1.3356 | 0.3159 | -0.1171 | -0.3515 |
| O10 | x | 2.7224 | 1.4663 | 1.2067 | 0.0915 | 0.2141 | 0.2034 |
| O10 | y | -0.0261 | -2.7841 | -0.2511 | 0.7942 | -0.0485 | 0.2299 |
| O10 | z | 0.2875 | 1.4240 | 1.3356 | -0.3159 | 0.1171 | 0.3515 |
| O11 | x | 2.7360 | 1.5842 | 1.3097 | 0.0804 | -0.2405 | -0.0631 |
| O11 | y | 0.0879 | 2.4264 | 0.0241 | -0.3316 | 0.2086 | 0.2065 |
| O11 | z | -0.1083 | -0.9122 | -0.9699 | 0.5170 | 0.1761 | 0.4244 |
| O12 | x | -1.5235 | -0.5051 | -0.8332 | -0.1046 | -0.7230 | 0.4492 |
| O12 | y | -0.3576 | -1.2837 | -0.5650 | -1.0311 | 0.1152 | -0.5017 |
| O12 | z | -3.3340 | -1.5720 | -2.1995 | -0.0291 | 0.8717 | -0.7465 |
| O13 | x | -0.8045 | -0.3321 | -0.2943 | -0.4352 | -0.3672 | 0.9665 |
| O13 | y | 2.4409 | 0.0937 | 0.9656 | -0.3255 | -0.8738 | 0.0418 |
| O13 | z | -3.1300 | -3.4006 | -2.0938 | -1.2180 | 1.0649 | -0.6962 |
| O14 | x | 0.5365 | -0.5516 | -0.2598 | 0.8041 | -0.0960 | 1.1801 |
| O14 | y | 2.1989 | 0.1103 | 0.7499 | -0.7657 | 0.5663 | -0.1183 |
| O14 | z | -3.1901 | -3.6191 | -2.5931 | -1.4544 | -0.9209 | 0.1411 |
| O15 | x | 0.3290 | -0.3705 | -0.6164 | 0.3754 | 0.3609 | -0.7173 |
| O15 | y | -1.1105 | 0.7620 | -0.4177 | 0.6947 | 0.5557 | 0.1239 |
| O15 | z | 4.0982 | 2.8540 | 2.4063 | 0.4932 | -0.9089 | 0.0366 |
| O16 | x | -0.0588 | -0.8408 | -0.2486 | 0.1656 | 1.1176 | 0.3134 |
| O16 | y | 1.2923 | -1.3257 | -0.8237 | -0.1005 | -0.4175 | 0.0510 |
| O16 | z | 1.7702 | 3.2497 | 1.6048 | 0.5188 | 0.6066 | 0.1160 |
| O17 | x | 1.5235 | 0.5051 | 0.8332 | 0.1046 | 0.7230 | -0.4492 |
| O17 | y | 0.3576 | 1.2837 | 0.5650 | 1.0311 | -0.1152 | 0.5017 |
| O17 | z | 3.3340 | 1.5720 | 2.1995 | 0.0291 | -0.8717 | 0.7465 |
| O18 | x | -1.6709 | -1.8344 | -1.4195 | 0.3731 | 0.2551 | -0.6630 |
| O18 | y | -0.0255 | -2.3703 | -0.8285 | 1.3151 | 0.0752 | -0.2520 |
| O18 | z | -0.1489 | 1.1404 | 1.1922 | -0.7549 | -0.4627 | 0.1269 |
| O19 | x | 0.0824 | -0.0404 | -0.0142 | -0.2820 | -0.5627 | -1.3408 |
| O19 | y | -2.7596 | -1.4756 | -1.1135 | 0.0432 | -0.1058 | 0.7620 |
| O19 | z | -1.0429 | -1.1305 | -1.5953 | 0.1483 | -0.0811 | 0.3293 |
| O20 | x | -0.0824 | 0.0404 | 0.0142 | 0.2820 | 0.5627 | 1.3408 |
| O20 | y | 2.7596 | 1.4756 | 1.1135 | -0.0432 | 0.1058 | -0.7620 |
| O20 | z | 1.0429 | 1.1305 | 1.5953 | -0.1483 | 0.0811 | -0.3293 |
| O21 | x | -1.1737 | -0.6387 | -3.0133 | -0.4100 | 0.5526 | -0.4133 |
| O21 | y | -0.9022 | -1.2013 | -1.6125 | -1.6102 | 0.9277 | -0.3545 |
| O21 | z | -2.3395 | -2.2475 | -2.5053 | -0.9267 | -0.5040 | 0.0795 |
| O22 | x | 0.0578 | -0.5691 | -0.1537 | 0.0849 | -1.2440 | -0.0421 |
| O22 | y | -0.9899 | 3.0609 | 0.7573 | -0.6972 | -0.3111 | -0.3771 |
| O22 | z | -1.6343 | -2.9100 | -1.5001 | -0.0950 | 0.5168 | -0.0388 |
| O23 | x | 1.3814 | 0.6983 | 2.3114 | 0.0033 | 0.4634 | 0.0533 |
| O23 | y | 0.0352 | -1.4009 | -0.3110 | -0.5466 | -0.7060 | -0.7918 |
| O23 | z | -3.2284 | -2.8600 | -3.6015 | 0.1071 | 0.5475 | -0.5408 |
| O24 | x | 1.1737 | 0.6387 | 3.0133 | 0.4100 | -0.5526 | 0.4133 |
| O24 | y | 0.9022 | 1.2013 | 1.6125 | 1.6102 | -0.9277 | 0.3545 |
| O24 | z | 2.3395 | 2.2475 | 2.5053 | 0.9267 | 0.5040 | -0.0795 |
| O25 | x | -0.5365 | 0.5516 | 0.2598 | -0.8041 | 0.0960 | -1.1801 |
| O25 | y | -2.1989 | -0.1103 | -0.7499 | 0.7657 | -0.5663 | 0.1183 |
| O25 | z | 3.1901 | 3.6191 | 2.5931 | 1.4544 | 0.9209 | -0.1411 |
| O26 | x | -1.6328 | -0.7699 | -2.4935 | 0.3599 | 0.1892 | 0.0911 |
| O26 | y | 0.6864 | 1.5723 | 1.6411 | -0.2370 | 0.3949 | 0.4664 |
| O26 | z | 3.1894 | 2.3403 | 2.0766 | -0.5921 | -0.6586 | 0.9357 |
| O27 | x | -2.1349 | -1.5485 | -1.5708 | 0.1965 | -0.2788 | 0.3789 |
| O27 | y | -0.0555 | 2.4201 | 0.0713 | -0.9615 | 0.0868 | -0.5194 |
| O27 | z | 0.2943 | -0.7993 | -0.8767 | 0.6631 | -0.4542 | 0.3375 |
| O28 | x | 2.1349 | 1.5485 | 1.5708 | -0.1965 | 0.2788 | -0.3789 |
| O28 | y | 0.0555 | -2.4201 | -0.0713 | 0.9615 | -0.0868 | 0.5194 |
| O28 | z | -0.2943 | 0.7993 | 0.8767 | -0.6631 | 0.4542 | -0.3375 |
| O29 | x | 1.6709 | 1.8344 | 1.4195 | -0.3731 | -0.2551 | 0.6630 |
| O29 | y | 0.0255 | 2.3703 | 0.8285 | -1.3151 | -0.0752 | 0.2520 |
| O29 | z | 0.1489 | -1.1404 | -1.1922 | 0.7549 | 0.4627 | -0.1269 |
| O30 | x | 1.5558 | 0.3884 | 0.7671 | 0.0942 | -0.8972 | 0.3946 |
| O30 | y | -0.3947 | -1.4537 | -0.7181 | -0.7896 | -0.1863 | 0.3325 |
| O30 | z | -3.1664 | -1.2728 | -2.3678 | 0.2133 | -0.7119 | 0.5982 |
| O31 | x | -0.3290 | 0.3705 | 0.6164 | -0.3754 | -0.3609 | 0.7173 |
| O31 | y | 1.1105 | -0.7620 | 0.4177 | -0.6947 | -0.5557 | -0.1239 |
| O31 | z | -4.0982 | -2.8540 | -2.4063 | -0.4932 | 0.9089 | -0.0366 |
| O32 | x | 1.4538 | -0.3247 | 0.2178 | 0.0964 | 0.0333 | 0.8041 |
| O32 | y | 1.3524 | -1.3953 | -0.4292 | -0.6145 | 0.6948 | 0.2223 |
| O32 | z | -4.4225 | -1.6807 | -1.9291 | 0.1037 | -1.1520 | 0.1430 |
| O33 | x | 0.8045 | 0.3321 | 0.2943 | 0.4352 | 0.3672 | -0.9665 |
| O33 | y | -2.4409 | -0.0937 | -0.9656 | 0.3255 | 0.8738 | -0.0418 |
| O33 | z | 3.1300 | 3.4006 | 2.0938 | 1.2180 | -1.0649 | 0.6962 |
| O34 | x | -0.0578 | 0.5691 | 0.1537 | -0.0849 | 1.2440 | 0.0421 |
| O34 | y | 0.9899 | -3.0609 | -0.7573 | 0.6972 | 0.3111 | 0.3771 |
| O34 | z | 1.6343 | 2.9100 | 1.5001 | 0.0950 | -0.5168 | 0.0388 |
| O35 | x | -1.5558 | -0.3884 | -0.7671 | -0.0942 | 0.8972 | -0.3946 |
| O35 | y | 0.3947 | 1.4537 | 0.7181 | 0.7896 | 0.1863 | -0.3325 |
| O35 | z | 3.1664 | 1.2728 | 2.3678 | -0.2133 | 0.7119 | -0.5982 |
| O36 | x | -2.7360 | -1.5842 | -1.3097 | -0.0804 | 0.2405 | 0.0631 |
| O36 | y | -0.0879 | -2.4264 | -0.0241 | 0.3316 | -0.2086 | -0.2065 |
| O36 | z | 0.1083 | 0.9122 | 0.9699 | -0.5170 | -0.1761 | -0.4244 |
| Si1 | x | 0.9061 | -0.4598 | 2.4655 | 0.6710 | -1.3500 | 0.7091 |
| Si1 | y | 1.5056 | -2.4006 | 1.8865 | 0.6610 | -0.6485 | 0.6496 |
| Si1 | z | -2.7323 | -2.7108 | -1.6069 | -1.9250 | -1.7140 | -0.9927 |
| Si2 | x | -0.8983 | -1.0021 | -2.5775 | 0.7543 | -0.2596 | -0.7711 |
| Si2 | y | 1.4441 | -5.2580 | 2.0163 | -0.7136 | 0.4501 | -0.3127 |
| Si2 | z | -2.8397 | -0.9114 | -1.4493 | -1.0645 | 1.4125 | 0.9304 |
| Si3 | x | -0.0811 | -0.1030 | -0.4487 | -0.1359 | 0.2778 | -0.0113 |
| Si3 | y | -0.3994 | -2.4890 | 0.1654 | -1.6022 | -0.2488 | -0.5796 |
| Si3 | z | -1.9192 | 1.7363 | -1.2736 | 0.6696 | 1.5731 | -1.0163 |
| Si4 | x | 0.0811 | 0.1030 | 0.4487 | 0.1359 | -0.2778 | 0.0113 |
| Si4 | y | 0.3994 | 2.4890 | -0.1654 | 1.6022 | 0.2488 | 0.5796 |
| Si4 | z | 1.9192 | -1.7363 | 1.2736 | -0.6696 | -1.5731 | 1.0163 |
| Si5 | x | -0.1462 | 0.8072 | -2.8965 | -0.6032 | 1.2923 | -0.9791 |
| Si5 | y | -1.4804 | 2.0431 | -1.6329 | -0.7042 | 1.1533 | -0.3512 |
| Si5 | z | 4.0284 | 0.0398 | 0.5795 | -0.7991 | 2.4627 | 0.7041 |
| Si6 | x | -0.2476 | 0.9123 | 1.5000 | -0.1413 | 1.3704 | 1.9691 |
| Si6 | y | -1.0325 | 3.2137 | -0.6759 | -0.2742 | -1.1018 | -0.3030 |
| Si6 | z | 2.4823 | 2.4663 | 1.3761 | 1.2095 | -1.7896 | -0.3091 |
| Si7 | x | 0.1462 | -0.8072 | 2.8965 | 0.6032 | -1.2923 | 0.9791 |
| Si7 | y | 1.4804 | -2.0431 | 1.6329 | 0.7042 | -1.1533 | 0.3512 |
| Si7 | z | -4.0284 | -0.0398 | -0.5795 | 0.7991 | -2.4627 | -0.7041 |
| Si8 | x | 0.2476 | -0.9123 | -1.5000 | 0.1413 | -1.3704 | -1.9691 |
| Si8 | y | 1.0325 | -3.2137 | 0.6759 | 0.2742 | 1.1018 | 0.3030 |
| Si8 | z | -2.4823 | -2.4663 | -1.3761 | -1.2095 | 1.7896 | 0.3091 |
| Si9 | x | 0.4088 | 0.0381 | 0.5511 | 0.1562 | 0.1898 | 0.1252 |
| Si9 | y | -0.2660 | -2.4089 | 0.2814 | -0.9658 | 0.2364 | 0.3676 |
| Si9 | z | -1.8650 | 2.4054 | -1.6601 | 0.6760 | -1.3893 | 0.7547 |
| Si10 | x | -0.4088 | -0.0381 | -0.5511 | -0.1562 | -0.1898 | -0.1252 |
| Si10 | y | 0.2660 | 2.4089 | -0.2814 | 0.9658 | -0.2364 | -0.3676 |
| Si10 | z | 1.8650 | -2.4054 | 1.6601 | -0.6760 | 1.3893 | -0.7547 |
| Si11 | x | -0.9061 | 0.4598 | -2.4655 | -0.6710 | 1.3500 | -0.7091 |
| Si11 | y | -1.5056 | 2.4006 | -1.8865 | -0.6610 | 0.6485 | -0.6496 |
| Si11 | z | 2.7323 | 2.7108 | 1.6069 | 1.9250 | 1.7140 | 0.9927 |
| Si12 | x | 0.8983 | 1.0021 | 2.5775 | -0.7543 | 0.2596 | 0.7711 |
| Si12 | y | -1.4441 | 5.2580 | -2.0163 | 0.7136 | -0.4501 | 0.3127 |
| Si12 | z | 2.8397 | 0.9114 | 1.4493 | 1.0645 | -1.4125 | -0.9304 |
| Sr1 | x | -1.1848 | 0.2892 | -1.2947 | -0.0501 | -0.1831 | -0.0728 |
| Sr1 | y | 0.0595 | -0.3879 | -0.0010 | -0.1744 | -0.2539 | 0.4500 |
| Sr1 | z | 0.1396 | -0.2136 | -0.0884 | -0.1393 | 0.0162 | -0.8629 |
| Sr2 | x | 1.1848 | -0.2892 | 1.2947 | 0.0501 | 0.1831 | 0.0728 |
| Sr2 | y | -0.0595 | 0.3879 | 0.0010 | 0.1744 | 0.2539 | -0.4500 |
| Sr2 | z | -0.1396 | 0.2136 | 0.0884 | 0.1393 | -0.0162 | 0.8629 |
| Sr3 | x | -0.2965 | 0.1122 | -0.4548 | 0.3092 | 0.6055 | 0.8389 |
| Sr3 | y | -0.3487 | -1.1290 | 0.0569 | -0.7082 | -0.4444 | 0.1683 |
| Sr3 | z | 0.1898 | -0.9648 | 0.7123 | -0.0430 | -0.2505 | 0.2262 |
| Sr4 | x | 0.2965 | -0.1122 | 0.4548 | -0.3092 | -0.6055 | -0.8389 |
| Sr4 | y | 0.3487 | 1.1290 | -0.0569 | 0.7082 | 0.4444 | -0.1683 |
| Sr4 | z | -0.1898 | 0.9648 | -0.7123 | 0.0430 | 0.2505 | -0.2262 |
| Cd1 | x | 0.1573 | -0.0243 | -0.3922 | -0.4715 | 0.8053 | 0.4010 |
| Cd1 | y | -0.0980 | -1.2442 | -0.3231 | -0.7120 | -0.0789 | 0.3333 |
| Cd1 | z | 0.4998 | -0.3849 | -0.1950 | -0.0973 | -0.2067 | -0.0595 |
| Cd2 | x | -0.1573 | 0.0243 | 0.3922 | 0.4715 | -0.8053 | -0.4010 |
| Cd2 | y | 0.0980 | 1.2442 | 0.3231 | 0.7120 | 0.0789 | -0.3333 |
| Cd2 | z | -0.4998 | 0.3849 | 0.1950 | 0.0973 | 0.2067 | 0.0595 |
| Pb1 | x | 0.0189 | -0.2274 | -0.4141 | 0.1576 | -1.0330 | -1.0381 |
| Pb1 | y | 1.0615 | 7.1702 | 0.9093 | -0.0639 | -0.3804 | 0.6968 |
| Pb1 | z | -3.0133 | -1.4628 | -5.7112 | 0.8178 | -0.4156 | -0.0772 |
| Pb2 | x | -0.1720 | -0.2052 | 0.3031 | -0.5504 | 0.2150 | 0.1241 |
| Pb2 | y | -3.2576 | -11.3697 | -0.9596 | 0.9078 | -0.0549 | -1.0852 |
| Pb2 | z | 2.7774 | 0.6335 | 4.8108 | -1.3611 | 0.2381 | 0.2723 |
| Pb3 | x | 0.1720 | 0.2052 | -0.3031 | 0.5504 | -0.2150 | -0.1241 |
| Pb3 | y | 3.2576 | 11.3697 | 0.9596 | -0.9078 | 0.0549 | 1.0852 |
| Pb3 | z | -2.7774 | -0.6335 | -4.8108 | 1.3611 | -0.2381 | -0.2723 |
| Pb4 | x | -0.0189 | 0.2274 | 0.4141 | -0.1576 | 1.0330 | 1.0381 |
| Pb4 | y | -1.0615 | -7.1702 | -0.9093 | 0.0639 | 0.3804 | -0.6968 |
| Pb4 | z | 3.0133 | 1.4628 | 5.7112 | -0.8178 | 0.4156 | 0.0772 |
| Pb5 | x | -5.3296 | -0.6301 | -3.2167 | -0.2863 | 0.2780 | -0.4546 |
| Pb5 | y | -0.7846 | -1.0706 | -1.2135 | -0.2036 | 0.1891 | -0.9826 |
| Pb5 | z | -0.1130 | 0.0460 | 0.1578 | -0.3620 | -1.1252 | -0.1687 |
| Pb6 | x | 5.3296 | 0.6301 | 3.2167 | 0.2863 | -0.2780 | 0.4546 |
| Pb6 | y | 0.7846 | 1.0706 | 1.2135 | 0.2036 | -0.1891 | 0.9826 |
| Pb6 | z | 0.1130 | -0.0460 | -0.1578 | 0.3620 | 1.1252 | 0.1687 |

Summing over the atoms with a mode's eigenvector, over the roots of the masses, gives its Raman tensor, in Å²/√amu. A degenerate mode has one for each partner.

| cm⁻¹ | Symmetry | xx | yy | zz | yz | xz | xy |
| --- | --- | --- | --- | --- | --- | --- | --- |
| 43.9 | Ag | 0.111 | 0.009 | 0.120 | 0.026 | 0.023 | -0.003 |
| 48.6 | Ag | -0.146 | -0.074 | -0.248 | -0.035 | -0.017 | 0.013 |
| 53.5 | Ag | 0.145 | 0.164 | 0.134 | -0.039 | 0.052 | 0.055 |
| 56.6 | Ag | -0.124 | 0.046 | -0.019 | -0.023 | 0.034 | -0.015 |
| 62.5 | Ag | 0.043 | 0.165 | 0.067 | 0.001 | 0.042 | 0.112 |
| 67.6 | Ag | -0.356 | -0.217 | -0.089 | -0.042 | 0.048 | -0.047 |
| 71.4 | Ag | 0.035 | -0.121 | 0.005 | 0.040 | 0.122 | -0.144 |
| 74.3 | Ag | -0.011 | 0.020 | 0.116 | 0.026 | 0.020 | -0.069 |
| 79.2 | Ag | -0.019 | 0.533 | -0.120 | -0.020 | -0.029 | 0.094 |
| 88.1 | Ag | 0.105 | 0.085 | -0.105 | 0.031 | -0.011 | -0.025 |
| 91.3 | Ag | 0.130 | 0.714 | 0.045 | -0.109 | 0.076 | 0.129 |
| 100.7 | Ag | -0.309 | -0.352 | -0.359 | 0.028 | 0.076 | 0.093 |
| 104.6 | Ag | -0.166 | 0.266 | -0.040 | -0.136 | -0.041 | -0.083 |
| 112.1 | Ag | 0.160 | 0.366 | 0.730 | -0.314 | 0.094 | 0.076 |
| 113.9 | Ag | 0.124 | 0.018 | -0.153 | -0.004 | -0.168 | -0.136 |
| 122.0 | Ag | -0.186 | -0.118 | -0.298 | 0.021 | 0.189 | 0.004 |
| 129.6 | Ag | -0.111 | 0.235 | 0.112 | -0.096 | -0.074 | -0.054 |
| 131.1 | Ag | 0.158 | -0.422 | 0.059 | -0.155 | 0.231 | 0.053 |
| 136.2 | Ag | 0.114 | 0.129 | -0.009 | -0.025 | -0.022 | 0.081 |
| 141.6 | Ag | -0.020 | -0.027 | 0.009 | -0.061 | 0.100 | 0.163 |
| 152.7 | Ag | 0.203 | -0.022 | 0.035 | 0.131 | 0.068 | 0.057 |
| 160.8 | Ag | -0.563 | -0.733 | -0.033 | -0.056 | 0.010 | -0.003 |
| 163.2 | Ag | -0.049 | -0.230 | 0.037 | -0.159 | 0.095 | -0.094 |
| 172.3 | Ag | 0.100 | -0.332 | -0.640 | 0.115 | 0.159 | -0.042 |
| 173.1 | Ag | -0.101 | 0.010 | 0.280 | -0.058 | -0.117 | 0.151 |
| 178.4 | Ag | 0.029 | 0.057 | 0.217 | -0.029 | 0.218 | -0.052 |
| 185.0 | Ag | -0.109 | 0.050 | -0.019 | -0.180 | -0.095 | 0.102 |
| 197.5 | Ag | -0.218 | 0.131 | 0.042 | 0.005 | 0.051 | -0.084 |
| 205.5 | Ag | 0.092 | -0.156 | -0.057 | -0.017 | -0.010 | -0.195 |
| 208.2 | Ag | 0.604 | 0.531 | 0.151 | 0.102 | -0.004 | 0.190 |
| 213.0 | Ag | 0.009 | -0.291 | -0.175 | -0.078 | 0.037 | -0.145 |
| 225.6 | Ag | 0.551 | 0.421 | 0.216 | 0.119 | 0.129 | 0.153 |
| 229.5 | Ag | 1.238 | 0.739 | 0.510 | 0.332 | 0.077 | 0.087 |
| 235.9 | Ag | -0.013 | -0.195 | -0.337 | -0.086 | 0.258 | 0.461 |
| 242.4 | Ag | 0.207 | -0.271 | -0.139 | -0.014 | 0.100 | -0.025 |
| 252.1 | Ag | 0.692 | 0.294 | 0.414 | -0.129 | 0.080 | -0.194 |
| 282.1 | Ag | 0.182 | -0.189 | 0.063 | -0.212 | 0.074 | -0.182 |
| 283.4 | Ag | 0.380 | -0.215 | 0.302 | -0.096 | -0.367 | 0.204 |
| 289.1 | Ag | -0.212 | 0.341 | 0.109 | 0.015 | -0.037 | 0.267 |
| 290.5 | Ag | 0.489 | -0.634 | 0.058 | -0.155 | -0.414 | -0.004 |
| 302.5 | Ag | 0.058 | -0.491 | -0.210 | -0.260 | 0.272 | 0.129 |
| 306.1 | Ag | 0.210 | 0.005 | 0.232 | -0.229 | 0.350 | 0.005 |
| 309.0 | Ag | 0.016 | -0.373 | -0.122 | -0.236 | 0.338 | 0.114 |
| 317.6 | Ag | -0.013 | -0.198 | -0.183 | 0.077 | 0.225 | 0.047 |
| 325.7 | Ag | -0.003 | -0.495 | -0.070 | -0.450 | -0.230 | -0.323 |
| 332.8 | Ag | 0.050 | -0.251 | -0.025 | -0.281 | 0.106 | -0.251 |
| 359.7 | Ag | -0.006 | -0.091 | -0.118 | -0.062 | -0.332 | 0.038 |
| 376.1 | Ag | 0.411 | 0.222 | 0.186 | -0.121 | 0.029 | 0.074 |
| 380.7 | Ag | -0.335 | -0.143 | -0.150 | 0.301 | 0.067 | -0.032 |
| 384.2 | Ag | -0.292 | -0.250 | -0.043 | -0.062 | 0.081 | 0.090 |
| 399.6 | Ag | -0.101 | -0.035 | 0.057 | 0.072 | -0.011 | -0.121 |
| 418.4 | Ag | 0.551 | 0.407 | 0.094 | 0.450 | 0.025 | -0.010 |
| 426.9 | Ag | 0.081 | 0.500 | -0.122 | 0.280 | 0.040 | -0.020 |
| 432.7 | Ag | -0.320 | -0.317 | -0.216 | -0.222 | -0.005 | 0.009 |
| 448.1 | Ag | -0.269 | -0.232 | -0.160 | -0.175 | 0.138 | 0.005 |
| 449.0 | Ag | 0.096 | -0.070 | -0.033 | 0.111 | 0.044 | -0.062 |
| 462.0 | Ag | -0.301 | -0.373 | 0.001 | -0.044 | 0.050 | -0.047 |
| 463.6 | Ag | -0.198 | 0.270 | -0.168 | 0.190 | 0.108 | -0.156 |
| 471.2 | Ag | 0.093 | 0.016 | 0.000 | 0.090 | -0.492 | 0.388 |
| 481.4 | Ag | 0.273 | 0.200 | 0.024 | -0.125 | 0.018 | -0.032 |
| 481.8 | Ag | -0.541 | -0.184 | -0.419 | 0.281 | 0.107 | 0.032 |
| 487.9 | Ag | 0.309 | 0.367 | 0.072 | -0.105 | 0.014 | -0.005 |
| 494.7 | Ag | -0.181 | 0.033 | 0.134 | 0.105 | 0.072 | -0.133 |
| 497.2 | Ag | 0.231 | 0.226 | 0.106 | 0.089 | -0.007 | -0.121 |
| 568.8 | Ag | 0.220 | -0.474 | -0.224 | -0.023 | 0.055 | 0.136 |
| 576.8 | Ag | -0.206 | 0.224 | -0.139 | -0.046 | 0.042 | 0.086 |
| 648.0 | Ag | 1.988 | 2.802 | 1.694 | -0.283 | -0.009 | -0.089 |
| 653.2 | Ag | -0.996 | -1.225 | -0.591 | 0.175 | -0.131 | 0.309 |
| 726.4 | Ag | 0.420 | -0.463 | 0.221 | -0.126 | 0.008 | -0.089 |
| 732.3 | Ag | 0.128 | 0.618 | 0.195 | 0.001 | -0.475 | 0.266 |
| 743.0 | Ag | 0.719 | -0.274 | 0.233 | 0.184 | 0.089 | -0.310 |
| 747.3 | Ag | 0.743 | 0.160 | 0.205 | 0.234 | -0.095 | 0.043 |
| 861.5 | Ag | -0.329 | 0.305 | -0.109 | -0.019 | 0.024 | -0.083 |
| 869.9 | Ag | -0.143 | -0.339 | -0.096 | -0.034 | 0.120 | 0.162 |
| 905.2 | Ag | 0.267 | -0.575 | 0.084 | -0.175 | 0.397 | -0.099 |
| 908.1 | Ag | 0.383 | -0.313 | 0.097 | 0.242 | -0.108 | 0.528 |
| 912.3 | Ag | 0.553 | -0.284 | 0.396 | 0.261 | 0.056 | -0.148 |
| 917.2 | Ag | 0.471 | 0.043 | 0.268 | -0.328 | 0.043 | -0.121 |
| 932.4 | Ag | 0.193 | -0.024 | 0.068 | 0.240 | 0.624 | 0.499 |
| 942.4 | Ag | 0.055 | -0.859 | -0.303 | -0.131 | -0.034 | -0.187 |
| 945.7 | Ag | -0.557 | 0.643 | -0.220 | 0.317 | -0.386 | -0.110 |
| 950.0 | Ag | 1.495 | 0.825 | 0.387 | 0.065 | -0.104 | -0.145 |
| 950.7 | Ag | 1.037 | -0.225 | 0.118 | 0.585 | 0.196 | -0.090 |
| 956.4 | Ag | -1.237 | -2.486 | -1.023 | -0.191 | -0.488 | -0.165 |
| 964.5 | Ag | -0.030 | 0.397 | 0.522 | 0.658 | -0.886 | -0.001 |
| 967.6 | Ag | -1.144 | -1.145 | -0.506 | -0.401 | 0.219 | -0.050 |
| 986.2 | Ag | 1.172 | -0.284 | 1.054 | 0.287 | 0.432 | -0.062 |
| 993.8 | Ag | -2.590 | -0.061 | -2.582 | -0.056 | 0.534 | -0.512 |
| 1011.4 | Ag | -0.275 | -0.229 | -0.396 | -0.011 | 0.136 | -0.295 |
| 1017.1 | Ag | 0.589 | 0.864 | 1.720 | 0.455 | 0.118 | 0.240 |

#### The lines of a powder

A powder sees only a tensor's mean a and its anisotropy γ, summed in squares over any partners. The activity, here for each primitive cell, is 45a² + 7γ², and the depolarisation ratio is 3γ²/(45a² + 4γ²), which is 0.75 unless the mode keeps the whole symmetry. For the strongest line, at 648 cm⁻¹ (Ag), a² = 4.6713 and γ² = 1.2526 Å⁴/amu, so 45a² + 7γ² = 218.98. A line's area is the activity times (ν₀ − ν)⁴ (n + 1)/ν, where ν₀ is the laser's 18,797 cm⁻¹ and n is the mode's occupation, here 0.047 at 300 K. As the share of the light that is sent straight back, this line's is 27.0 × 10⁻⁹ per cm and steradian.

| cm⁻¹ | Symmetry | a² | γ² | Activity (Å⁴/amu) | Depolarisation | Area (strongest = 100) | Kinetic energy and motion |
| --- | --- | --- | --- | --- | --- | --- | --- |
| 43.9 | Ag | 0.0064 | 0.0151 | 0.394 | 0.13 | 15.2 | Pb 74% |
| 48.6 | Ag | 0.0243 | 0.0281 | 1.29 | 0.07 | 41.2 | Pb 84% |
| 53.5 | Ag | 0.0218 | 0.0224 | 1.14 | 0.06 | 30.2 | Pb 57%, Cd 23% |
| 56.6 | Ag | 0.0010 | 0.0276 | 0.241 | 0.53 | 5.7 | Pb 81% |
| 62.5 | Ag | 0.0084 | 0.0557 | 0.769 | 0.28 | 15.2 | Pb 69% |
| 67.6 | Ag | 0.0487 | 0.0723 | 2.70 | 0.09 | 46.2 | Pb 85% |
| 71.4 | Ag | 0.0007 | 0.132 | 0.955 | 0.71 | 14.8 | Pb 53%, Sr 16%, Cd 16% |
| 74.3 | Ag | 0.0018 | 0.0306 | 0.293 | 0.46 | 4.2 | Pb 45%, Cd 24%, Sr 23% |
| 79.2 | Ag | 0.0172 | 0.401 | 3.58 | 0.51 | 45.8 | Pb 83% |
| 88.1 | Ag | 0.0008 | 0.0454 | 0.355 | 0.62 | 3.7 | Pb 56% |
| 91.3 | Ag | 0.0879 | 0.500 | 7.46 | 0.25 | 73.5 | Pb 71%, Cd 16% |
| 100.7 | Ag | 0.116 | 0.0480 | 5.55 | 0.03 | 45.8 | Sr 37%, O 22%, Pb 18% |
| 104.6 | Ag | 0.0004 | 0.229 | 1.62 | 0.74 | 12.5 | Cd 32%, O 23%, Pb 18% |
| 112.1 | Ag | 0.175 | 0.589 | 12.0 | 0.17 | 81.8 | O 34%, Cd 19%, Pb 17% |
| 113.9 | Ag | 0 | 0.199 | 1.39 | 0.75 | 9.2 | Sr 45%, O 29% |
| 122.0 | Ag | 0.0403 | 0.133 | 2.74 | 0.17 | 16.1 | Sr 49%, O 27% |
| 129.6 | Ag | 0.0062 | 0.146 | 1.30 | 0.51 | 6.9 | O 37%, Sr 28%, Cd 18% |
| 131.1 | Ag | 0.0046 | 0.529 | 3.91 | 0.68 | 20.2 | O 43%, Sr 28%, Si 17% |
| 136.2 | Ag | 0.0061 | 0.0403 | 0.555 | 0.28 | 2.7 | O 50%, Sr 20% |
| 141.6 | Ag | 0.0002 | 0.122 | 0.863 | 0.74 | 3.9 | O 55%, Sr 23%, Si 16% |
| 152.7 | Ag | 0.0052 | 0.116 | 1.05 | 0.50 | 4.2 | O 58%, Si 26%; shifts Si₃O₉ groups |
| 160.8 | Ag | 0.196 | 0.409 | 11.7 | 0.12 | 42.5 | O 51%, Sr 23%, Si 22% |
| 163.2 | Ag | 0.0065 | 0.185 | 1.59 | 0.54 | 5.6 | O 62%, Si 15% |
| 172.3 | Ag | 0.0846 | 0.535 | 7.55 | 0.27 | 24.5 | O 48%, Sr 34% |
| 173.1 | Ag | 0.0040 | 0.235 | 1.82 | 0.63 | 5.9 | O 39%, Sr 23%, Si 18% |
| 178.4 | Ag | 0.0102 | 0.183 | 1.74 | 0.46 | 5.3 | O 55%, Si 22%, Sr 18%; turns Si₃O₉ groups |
| 185.0 | Ag | 0.0007 | 0.174 | 1.25 | 0.72 | 3.6 | O 45%, Sr 23%, Si 16% |
| 197.5 | Ag | 0.0002 | 0.128 | 0.904 | 0.73 | 2.3 | O 62%, Si 20% |
| 205.5 | Ag | 0.0016 | 0.162 | 1.21 | 0.67 | 2.9 | O 63%, Sr 18%, Si 17% |
| 208.2 | Ag | 0.184 | 0.317 | 10.5 | 0.10 | 24.8 | O 71%, Si 16% |
| 213.0 | Ag | 0.0232 | 0.154 | 2.12 | 0.28 | 4.8 | O 77%, Si 16% |
| 225.6 | Ag | 0.157 | 0.248 | 8.80 | 0.09 | 18.3 | O 83%; bends Si₃O₉ groups |
| 229.5 | Ag | 0.687 | 0.787 | 36.4 | 0.07 | 73.6 | O 82%; bends Si₃O₉ groups |
| 235.9 | Ag | 0.0330 | 0.939 | 8.06 | 0.54 | 15.6 | O 64% |
| 242.4 | Ag | 0.0046 | 0.216 | 1.71 | 0.61 | 3.2 | O 78%; bends Si₃O₉ groups |
| 252.1 | Ag | 0.218 | 0.307 | 11.9 | 0.08 | 20.8 | O 79%; bends Si₃O₉ groups |
| 282.1 | Ag | 0.0004 | 0.358 | 2.52 | 0.74 | 3.7 | O 87%; bends Si₃O₉ groups |
| 283.4 | Ag | 0.0242 | 0.872 | 7.19 | 0.57 | 10.5 | O 87%; bends Si₃O₉ groups |
| 289.1 | Ag | 0.0063 | 0.450 | 3.43 | 0.65 | 4.8 | O 90%; bends Si₃O₉ groups |
| 290.5 | Ag | 0.0008 | 1.55 | 10.9 | 0.75 | 15.2 | O 86%; bends Si₃O₉ groups |
| 302.5 | Ag | 0.0460 | 0.702 | 6.98 | 0.43 | 9.2 | O 93%; bends Si₃O₉ groups |
| 306.1 | Ag | 0.0223 | 0.572 | 5.01 | 0.52 | 6.5 | O 91%; bends Si₃O₉ groups |
| 309.0 | Ag | 0.0255 | 0.666 | 5.81 | 0.52 | 7.4 | O 88%; bends Si₃O₉ groups |
| 317.6 | Ag | 0.0172 | 0.208 | 2.23 | 0.39 | 2.7 | O 88%; bends Si₃O₉ groups |
| 325.7 | Ag | 0.0359 | 1.29 | 10.7 | 0.57 | 12.6 | O 93%; bends Si₃O₉ groups |
| 332.8 | Ag | 0.0057 | 0.534 | 3.99 | 0.67 | 4.6 | O 91%; bends Si₃O₉ groups |
| 359.7 | Ag | 0.0051 | 0.356 | 2.72 | 0.65 | 2.8 | O 81%, Si 18%; bends Si₃O₉ groups |
| 376.1 | Ag | 0.0745 | 0.106 | 4.09 | 0.08 | 3.9 | O 83%, Si 16%; bends Si₃O₉ groups |
| 380.7 | Ag | 0.0439 | 0.325 | 4.25 | 0.30 | 4.0 | O 81%, Si 18%; bends Si₃O₉ groups |
| 384.2 | Ag | 0.0379 | 0.109 | 2.47 | 0.15 | 2.3 | O 77%, Si 22%; bends Si₃O₉ groups |
| 399.6 | Ag | 0.0007 | 0.0787 | 0.582 | 0.68 | 0.5 | O 69%, Si 30%; bends Si₃O₉ groups |
| 418.4 | Ag | 0.123 | 0.773 | 10.9 | 0.27 | 9.0 | O 76%, Si 21%; bends Si₃O₉ groups |
| 426.9 | Ag | 0.0235 | 0.542 | 4.85 | 0.50 | 3.9 | O 66%, Si 33%; bends Si₃O₉ groups |
| 432.7 | Ag | 0.0808 | 0.159 | 4.75 | 0.11 | 3.7 | O 71%, Si 29%; bends Si₃O₉ groups |
| 448.1 | Ag | 0.0487 | 0.158 | 3.30 | 0.17 | 2.5 | O 74%, Si 25%; bends Si₃O₉ groups |
| 449.0 | Ag | 0 | 0.0774 | 0.542 | 0.75 | 0.4 | O 72%, Si 28%; bends Si₃O₉ groups |
| 462.0 | Ag | 0.0503 | 0.138 | 3.23 | 0.15 | 2.3 | O 75%, Si 24%; bends Si₃O₉ groups |
| 463.6 | Ag | 0.0010 | 0.422 | 3.00 | 0.73 | 2.1 | O 72%, Si 27%; bends Si₃O₉ groups |
| 471.2 | Ag | 0.0013 | 1.21 | 8.52 | 0.74 | 5.9 | O 70%, Si 29%; bends Si₃O₉ groups |
| 481.4 | Ag | 0.0275 | 0.0999 | 1.94 | 0.18 | 1.3 | O 82%, Si 18%; bends Si₃O₉ groups |
| 481.8 | Ag | 0.145 | 0.373 | 9.15 | 0.14 | 6.2 | O 78%, Si 21%; bends Si₃O₉ groups |
| 487.9 | Ag | 0.0622 | 0.107 | 3.55 | 0.10 | 2.4 | O 82%, Si 18%; bends Si₃O₉ groups |
| 494.7 | Ag | 0 | 0.179 | 1.26 | 0.75 | 0.8 | O 86%; bends Si₃O₉ groups |
| 497.2 | Ag | 0.0352 | 0.0826 | 2.16 | 0.13 | 1.4 | O 80%, Si 19%; bends Si₃O₉ groups |
| 568.8 | Ag | 0.0254 | 0.437 | 4.20 | 0.45 | 2.3 | O 70%, Si 30%; bends Si₃O₉ groups |
| 576.8 | Ag | 0.0016 | 0.194 | 1.43 | 0.69 | 0.8 | O 74%, Si 25%; bends Si₃O₉ groups |
| 648.0 | Ag | 4.67 | 1.25 | 219 | 0.02 | 100.0 | O 81%, Si 19%; stretches Si–O symmetrically |
| 653.2 | Ag | 0.879 | 0.739 | 44.7 | 0.05 | 20.2 | O 79%, Si 20%; stretches Si–O symmetrically |
| 726.4 | Ag | 0.0035 | 0.714 | 5.16 | 0.71 | 2.0 | O 52%, Si 48%; stretches Si–O |
| 732.3 | Ag | 0.0983 | 1.10 | 12.1 | 0.37 | 4.7 | O 50%, Si 49%; stretches Si–O |
| 743.0 | Ag | 0.0510 | 1.15 | 10.4 | 0.50 | 4.0 | O 56%, Si 44%; stretches Si–O |
| 747.3 | Ag | 0.136 | 0.512 | 9.72 | 0.19 | 3.7 | O 53%, Si 46%; stretches Si–O |
| 861.5 | Ag | 0.0020 | 0.335 | 2.43 | 0.70 | 0.8 | O 78%, Si 22%; stretches Si–O out of phase |
| 869.9 | Ag | 0.0371 | 0.176 | 2.90 | 0.22 | 0.9 | O 77%, Si 23%; stretches Si–O out of phase |
| 905.2 | Ag | 0.0056 | 1.18 | 8.52 | 0.71 | 2.5 | O 68%, Si 32%; stretches Si–O |
| 908.1 | Ag | 0.0031 | 1.41 | 10.0 | 0.73 | 3.0 | O 67%, Si 33%; stretches Si–O |
| 912.3 | Ag | 0.0491 | 0.874 | 8.33 | 0.46 | 2.5 | O 72%, Si 28%; stretches Si–O |
| 917.2 | Ag | 0.0680 | 0.510 | 6.63 | 0.30 | 1.9 | O 70%, Si 30%; stretches Si–O |
| 932.4 | Ag | 0.0062 | 2.13 | 15.2 | 0.73 | 4.4 | O 73%, Si 27%; stretches Si–O |
| 942.4 | Ag | 0.136 | 0.796 | 11.7 | 0.26 | 3.3 | O 75%, Si 25%; stretches Si–O |
| 945.7 | Ag | 0.0020 | 1.94 | 13.6 | 0.74 | 3.9 | O 76%, Si 24%; stretches Si–O |
| 950.0 | Ag | 0.814 | 1.04 | 43.9 | 0.08 | 12.4 | O 58%, Si 42%; stretches Si–O |
| 950.7 | Ag | 0.0960 | 2.45 | 21.4 | 0.52 | 6.0 | O 70%, Si 30%; stretches Si–O |
| 956.4 | Ag | 2.50 | 2.78 | 132 | 0.07 | 36.8 | O 67%, Si 33%; stretches Si–O |
| 964.5 | Ag | 0.0878 | 3.91 | 31.3 | 0.60 | 8.6 | O 58%, Si 42%; stretches Si–O |
| 967.6 | Ag | 0.868 | 1.04 | 46.3 | 0.07 | 12.7 | O 58%, Si 42%; stretches Si–O |
| 986.2 | Ag | 0.419 | 2.78 | 38.3 | 0.28 | 10.3 | O 55%, Si 45%; stretches Si–O out of phase |
| 993.8 | Ag | 3.04 | 8.02 | 193 | 0.14 | 51.3 | O 58%, Si 42%; stretches Si–O |
| 1011.4 | Ag | 0.0899 | 0.340 | 6.43 | 0.19 | 1.7 | O 57%, Si 42%; stretches Si–O |
| 1017.1 | Ag | 1.12 | 1.88 | 63.5 | 0.10 | 16.4 | O 58%, Si 42%; stretches Si–O |

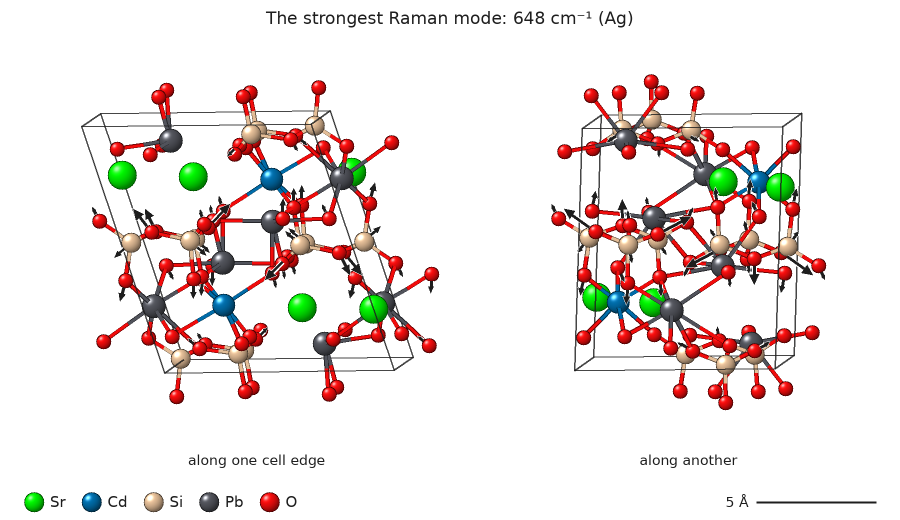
The strongest Raman mode of ordering F1-1 (P-1), at 648 cm⁻¹ (Ag). Its kinetic energy and motion: O 81%, Si 19%; stretches Si–O symmetrically. The arrows give the atoms' displacements, much enlarged and seen along two edges of the cell. Those under 15% of the largest are left out.

With each line a Lorentzian of 6 cm⁻¹, an assumed width, the spectrum's peaks are as follows, in % of the tallest.

| cm⁻¹ | Height |
| --- | --- |
| 49 | 55.2 |
| 53 | 48.9 |
| 68 | 61.6 |
| 79 | 57.0 |
| 91 | 82.7 |
| 101 | 62.9 |
| 112 | 93.6 |
| 122 | 29.1 |
| 131 | 31.6 |
| 140 | 10.4 |
| 161 | 48.1 |
| 172 | 34.2 |
| 184 | 8.5 |
| 208 | 29.7 |
| 230 | 81.0 |
| 252 | 22.8 |
| 284 | 17.4 |
| 290 | 22.1 |
| 303 | 15.0 |
| 306 | 15.2 |
| 318 | 6.4 |
| 326 | 14.0 |
| 332 | 7.2 |
| 360 | 3.4 |
| 377 | 5.7 |
| 380 | 6.3 |
| 400 | 1.3 |
| 418 | 9.4 |
| 427 | 5.7 |
| 432 | 5.1 |
| 448 | 3.5 |
| 463 | 5.2 |
| 471 | 7.0 |
| 482 | 8.4 |
| 496 | 2.7 |
| 569 | 2.5 |
| 576 | 1.3 |
| 648 | 100.0 |
| 732 | 5.5 |
| 744 | 5.6 |
| 746 | 5.3 |
| 862 | 1.0 |
| 870 | 1.2 |
| 908 | 5.6 |
| 916 | 3.8 |
| 932 | 6.2 |
| 951 | 27.2 |
| 956 | 41.2 |
| 966 | 21.0 |
| 994 | 51.0 |
| 1017 | 17.1 |

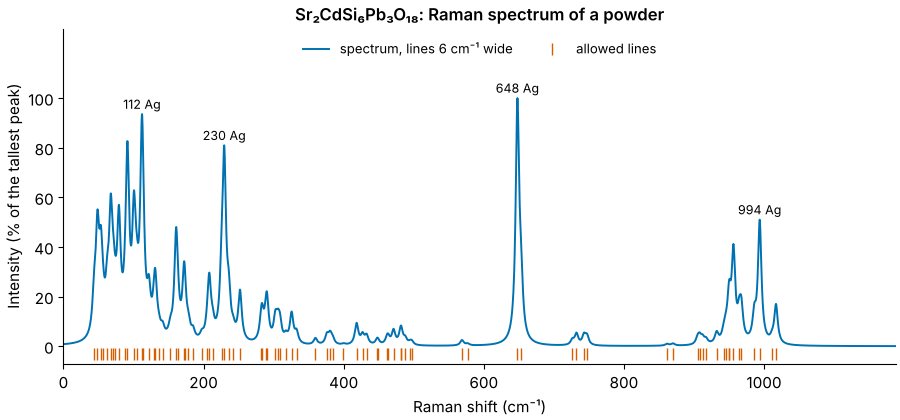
The Stokes Raman spectrum of a powder of ordering F1-1 (P-1), for a laser at 532 nm and 300 K, with resonance left out, with an assumed width of 6 cm⁻¹. The ticks mark every real line that symmetry allows.

#### Error bars

The program's estimate of 0.02 Å² is 0% of the largest slope, 11.4 Å². An area goes as a slope's square, so the strongest lines' areas are within about 1%, and weak lines' less well.

The error bars are numerical, and rounded up. They leave out the functional's own error, which is usually the larger, and all effects of temperature.

### Ordering F1-7 (P1)

#### The Raman tensors

A vibration scatters light if it changes the polarisability. The modes are from r²SCAN+rVV10. Third-order perturbation theory in r²SCAN, in our DFT code, gives how a shift of each atom changes the cell's polarisability. It also gives an estimate of its own error.

It returned these slopes of the polarisability in Å², for a shift of each atom along each axis, and 0.0306 Å² as its estimate of any one's error. They were then made to sum to zero over the atoms, and averaged over the symmetry.

| Atom | Shift | xx | yy | zz | yz | xz | xy |
| --- | --- | --- | --- | --- | --- | --- | --- |
| O1 | x | -0.1729 | 0.2281 | -0.3496 | -0.2250 | -0.4006 | -1.1794 |
| O1 | y | -2.4249 | -1.8100 | -0.6749 | -0.2735 | -0.1179 | 0.7586 |
| O1 | z | -1.1521 | -1.3996 | -1.4017 | -0.1832 | -0.0143 | 0.3374 |
| O2 | x | 0.2969 | -0.2086 | 0.7059 | 0.3075 | 0.0244 | 1.0584 |
| O2 | y | 2.2921 | 1.6099 | 0.8406 | 0.0091 | 0.0961 | -0.5971 |
| O2 | z | 1.1036 | 1.4428 | 1.5033 | 0.2915 | -0.0111 | -0.3798 |
| O3 | x | -1.1294 | 0.2658 | -2.6573 | 0.3055 | 0.1297 | -0.1339 |
| O3 | y | -0.7366 | -1.2523 | -1.6685 | -0.9910 | 0.5455 | -0.2825 |
| O3 | z | -2.8004 | -1.3647 | -2.1406 | -0.1886 | -0.5683 | 0.0901 |
| O4 | x | -0.1151 | 0.0997 | 0.0020 | -0.0069 | -0.8710 | -0.1984 |
| O4 | y | -1.8801 | 1.7474 | 0.5692 | -0.1268 | 0.1604 | -0.1274 |
| O4 | z | -1.0422 | -3.8050 | -1.5832 | -0.4031 | -0.0429 | 0.0463 |
| O5 | x | 1.5238 | 0.8791 | 2.8817 | -0.3516 | -0.0168 | -0.2259 |
| O5 | y | -0.5416 | -1.5991 | -1.6665 | 0.2843 | -0.4076 | -0.4819 |
| O5 | z | -3.4684 | -2.4799 | -2.4727 | 0.5333 | 0.5861 | -0.7695 |
| O6 | x | 1.1080 | 1.0148 | 2.4304 | 0.7175 | -0.5607 | -0.4146 |
| O6 | y | 0.3849 | 1.3847 | 1.1481 | 1.6404 | -0.4933 | -0.0140 |
| O6 | z | 1.9478 | 2.7491 | 1.7768 | 1.1104 | 0.5235 | -0.5436 |
| O7 | x | -1.6086 | 0.3469 | -0.3232 | -0.2311 | -0.0472 | -0.7385 |
| O7 | y | -1.5793 | 1.3428 | 0.2994 | 0.8231 | -0.8751 | -0.1985 |
| O7 | z | 4.5727 | 1.9254 | 2.2160 | -0.0628 | 1.2490 | -0.0659 |
| O8 | x | -1.6242 | -0.7530 | -2.6088 | -0.0370 | -0.3710 | -0.0065 |
| O8 | y | 0.0858 | 1.4125 | 0.3410 | 0.4744 | 0.7649 | 0.7658 |
| O8 | z | 3.3745 | 2.9282 | 3.3126 | -0.3131 | -0.6939 | 0.6510 |
| O9 | x | -2.6466 | -1.5267 | -0.9847 | -0.0725 | -0.3371 | -0.0929 |
| O9 | y | 0.0649 | 2.9957 | 0.2489 | -0.4186 | -0.2750 | -0.0839 |
| O9 | z | -0.1491 | -1.3483 | -1.1461 | 0.2654 | -0.1347 | -0.3159 |
| O10 | x | 2.6842 | 1.5928 | 1.4837 | 0.1574 | 0.1309 | 0.3318 |
| O10 | y | 0.2095 | -2.8587 | -0.1741 | 0.6435 | -0.0914 | 0.1704 |
| O10 | z | 0.2960 | 1.5100 | 1.3674 | -0.2981 | 0.1537 | 0.3774 |
| O11 | x | 2.4043 | 1.6260 | 1.4308 | -0.0375 | -0.1560 | -0.0492 |
| O11 | y | -0.2801 | 2.7229 | 0.1282 | -0.1319 | 0.2244 | 0.0879 |
| O11 | z | 0.0071 | -1.0123 | -0.8859 | 0.4618 | 0.1331 | 0.4775 |
| O12 | x | 0.0820 | 0.0930 | 0.1485 | -0.0385 | -1.0870 | 0.4718 |
| O12 | y | 0.2127 | -0.3602 | 0.2897 | -1.3501 | -0.1118 | -0.0733 |
| O12 | z | -3.0171 | -1.9950 | -3.5722 | -0.3736 | 0.0755 | 0.0413 |
| O13 | x | -0.7712 | -0.3839 | -0.1738 | -0.3859 | -0.3556 | 0.9867 |
| O13 | y | 2.2350 | -0.0421 | 0.7666 | -0.3256 | -0.8454 | 0.0201 |
| O13 | z | -2.8367 | -3.6840 | -2.0560 | -1.2922 | 0.8491 | -0.7547 |
| O14 | x | 0.6518 | -0.5310 | -0.7406 | 0.5403 | -0.4394 | 0.8807 |
| O14 | y | 1.6596 | -0.4768 | 0.2633 | -0.9790 | 0.6147 | -0.0631 |
| O14 | z | -4.0932 | -2.2275 | -2.7951 | 0.0129 | -1.0147 | -0.2301 |
| O15 | x | 1.6304 | -0.0921 | 0.1173 | 0.3188 | -0.3556 | -0.6205 |
| O15 | y | -1.8060 | 1.3996 | -0.3679 | 0.9079 | 1.2041 | -0.1771 |
| O15 | z | 5.5778 | 2.7571 | 2.3711 | -0.3689 | -2.2141 | 1.5548 |
| O16 | x | -0.1859 | -0.7863 | -0.1541 | 0.2584 | 1.1490 | 0.3679 |
| O16 | y | 1.7343 | -1.1957 | -0.3836 | 0.1338 | -0.2998 | -0.0963 |
| O16 | z | 1.9742 | 3.2931 | 1.5462 | 0.4850 | 0.5994 | 0.3597 |
| O17 | x | 1.4157 | 0.5690 | 0.6828 | 0.0564 | 0.6342 | -0.4989 |
| O17 | y | 0.1205 | 1.4636 | 0.3420 | 1.0887 | -0.1195 | 0.4446 |
| O17 | z | 3.2230 | 1.9054 | 2.3689 | 0.2395 | -0.8057 | 0.8539 |
| O18 | x | -1.9824 | -1.7402 | -1.2904 | -0.0997 | 0.1129 | -0.3148 |
| O18 | y | -0.0981 | -2.4695 | -0.6190 | 0.8638 | -0.0989 | 0.0066 |
| O18 | z | 0.2560 | 1.2397 | 1.2661 | -0.5673 | -0.3000 | -0.1528 |
| O19 | x | 0.0603 | -0.1197 | -0.0288 | -0.3309 | -0.8163 | -0.7440 |
| O19 | y | -2.4061 | -1.3416 | -1.1627 | 0.0915 | -0.1679 | 0.7017 |
| O19 | z | -0.2885 | -0.8972 | -1.5939 | -0.0527 | -0.0996 | 0.2962 |
| O20 | x | 0.2824 | 0.3365 | 0.1246 | 0.4957 | 0.5234 | 1.1622 |
| O20 | y | 2.6981 | 1.5351 | 0.8673 | -0.0891 | 0.2038 | -0.5228 |
| O20 | z | 0.8488 | 0.9896 | 1.2938 | -0.0116 | 0.1352 | -0.1851 |
| O21 | x | -1.7400 | -0.6547 | -3.2847 | 0.3350 | -0.3425 | 0.0771 |
| O21 | y | -1.2857 | -1.7502 | -2.0535 | -0.9650 | 0.4823 | 0.1183 |
| O21 | z | -2.5179 | -2.1053 | -2.1450 | -0.4566 | -1.3370 | 0.5129 |
| O22 | x | 0.0819 | -0.5818 | -0.1302 | 0.0848 | -1.1956 | -0.1507 |
| O22 | y | -1.1593 | 2.8092 | 0.6004 | -0.2728 | -0.1719 | -0.6408 |
| O22 | z | -1.7653 | -2.9525 | -1.3315 | -0.1138 | 0.4123 | 0.1747 |
| O23 | x | 1.5542 | 0.6527 | 3.2597 | -1.1367 | -0.5739 | 0.5406 |
| O23 | y | -0.5925 | -2.6857 | -1.0128 | 0.1541 | -0.2803 | -1.6155 |
| O23 | z | -3.5298 | -3.1275 | -3.7542 | 1.2015 | 1.5734 | -1.5597 |
| O24 | x | 1.1336 | 0.5022 | 3.2104 | 0.3469 | -0.5681 | 0.3892 |
| O24 | y | 1.1258 | 1.3593 | 1.8064 | 1.6579 | -0.9333 | 0.3412 |
| O24 | z | 2.5493 | 2.2639 | 2.5465 | 0.7706 | 0.4290 | -0.0171 |
| O25 | x | -1.6823 | 0.2892 | -0.2856 | -0.8062 | -0.6602 | -0.9548 |
| O25 | y | -3.1300 | 0.7250 | -0.8560 | 1.1096 | -1.3184 | 0.3704 |
| O25 | z | 4.6167 | 3.5650 | 2.5131 | 0.4339 | 2.0634 | -1.4208 |
| O26 | x | -1.4433 | -0.7026 | -2.2599 | 0.3323 | 0.0979 | -0.0710 |
| O26 | y | 0.4564 | 1.5249 | 1.3034 | -0.3279 | 0.3365 | 0.4405 |
| O26 | z | 3.1593 | 2.1621 | 2.3753 | -0.4188 | -0.6135 | 0.8818 |
| O27 | x | -2.3046 | -1.4281 | -1.4640 | -0.1592 | -0.1353 | 0.1720 |
| O27 | y | -0.0882 | 2.7218 | 0.1078 | -0.4378 | -0.2082 | -0.0556 |
| O27 | z | 0.0834 | -0.8659 | -1.1443 | 0.3668 | -0.1796 | -0.0975 |
| O28 | x | 2.3413 | 2.0378 | 1.3904 | -0.0950 | 0.2501 | -0.1827 |
| O28 | y | 0.1070 | -2.9719 | -0.4013 | 0.7990 | -0.2946 | 0.5330 |
| O28 | z | -0.4494 | 1.1799 | 0.6495 | -0.4169 | 0.4334 | -0.1663 |
| O29 | x | 2.0775 | 1.9408 | 1.3494 | -0.4717 | -0.3323 | 0.5517 |
| O29 | y | -0.1988 | 2.8834 | 0.5273 | -0.6052 | 0.0714 | 0.3135 |
| O29 | z | 0.4649 | -1.0378 | -0.7044 | 0.6708 | 0.2862 | 0.0386 |
| O30 | x | 1.3689 | 0.7487 | 0.7679 | 0.2412 | -0.7477 | 0.7840 |
| O30 | y | 0.1907 | -0.8170 | -0.0289 | -0.9852 | -0.1249 | 0.1448 |
| O30 | z | -2.7303 | -2.5942 | -2.4863 | -0.8048 | -0.4969 | 0.6268 |
| O31 | x | -0.2734 | 0.3159 | 0.6351 | -0.4058 | -0.3803 | 0.6458 |
| O31 | y | 1.0061 | -0.7988 | 0.3014 | -0.8849 | -0.6231 | -0.0406 |
| O31 | z | -4.1001 | -2.9211 | -2.5968 | -0.5489 | 1.0465 | 0.0066 |
| O32 | x | 1.3606 | -0.3638 | 0.1415 | 0.1491 | -0.0959 | 0.7151 |
| O32 | y | 1.2622 | -1.6319 | -0.3644 | -0.6665 | 0.7050 | 0.2040 |
| O32 | z | -4.3772 | -1.6746 | -1.8103 | 0.1159 | -1.1429 | 0.1654 |
| O33 | x | 1.3701 | 0.1875 | 0.4225 | 0.2196 | 0.3434 | -0.5548 |
| O33 | y | -1.9050 | 1.1282 | -0.2518 | 0.8471 | 0.9960 | 0.1208 |
| O33 | z | 4.4720 | 2.0430 | 2.4711 | 0.1202 | -1.2635 | 0.2287 |
| O34 | x | -0.1504 | -0.1860 | -0.0907 | 0.0053 | 0.9697 | -0.1197 |
| O34 | y | 1.1694 | -2.9407 | -0.6690 | 0.9601 | -0.1448 | 0.0562 |
| O34 | z | 0.9845 | 2.9423 | 1.5826 | -0.1294 | 0.0618 | 0.2044 |
| O35 | x | -0.0722 | 0.0842 | -0.0386 | -0.0245 | 1.1994 | -0.3341 |
| O35 | y | -0.0184 | 1.0668 | 0.3024 | 1.4179 | 0.0114 | 0.0229 |
| O35 | z | 2.7918 | 1.7112 | 3.5177 | 0.2144 | -0.0478 | 0.2423 |
| O36 | x | -2.5720 | -1.6148 | -1.1770 | -0.1044 | 0.2403 | -0.0895 |
| O36 | y | -0.3340 | -2.8608 | -0.2664 | 0.3599 | -0.2929 | -0.2357 |
| O36 | z | -0.0075 | 1.0511 | 0.9117 | -0.4008 | -0.2068 | -0.3814 |
| Si1 | x | 0.8612 | -0.1131 | 3.0404 | 0.4389 | -0.8687 | 0.2897 |
| Si1 | y | 1.7923 | -2.0617 | 2.0683 | -0.1682 | -0.2113 | -0.0038 |
| Si1 | z | -4.7418 | -2.7869 | -2.0873 | -0.7056 | -3.3732 | 0.6745 |
| Si2 | x | -0.7399 | -1.1321 | -3.1674 | 0.9649 | 0.0730 | -1.0085 |
| Si2 | y | 1.8226 | -4.9905 | 1.9690 | -1.1054 | 0.4233 | 0.1670 |
| Si2 | z | -4.7678 | -0.6459 | -2.2580 | 0.1488 | 3.2179 | -0.6831 |
| Si3 | x | 0.2099 | -0.0181 | -0.1295 | 0.2286 | 0.5468 | 0.1162 |
| Si3 | y | 1.1712 | -3.0443 | 0.4191 | -1.3456 | 0.1467 | -0.1410 |
| Si3 | z | -2.0733 | 1.8258 | -1.7247 | 0.3374 | 1.2331 | -1.2117 |
| Si4 | x | 0.2154 | -0.2317 | 0.1791 | 0.1730 | -0.3393 | 0.0037 |
| Si4 | y | 0.5091 | 2.4386 | -0.2599 | 1.6073 | 0.4835 | 0.6944 |
| Si4 | z | 0.8328 | -1.6735 | 1.8400 | -0.0812 | -0.3440 | -0.1991 |
| Si5 | x | -0.2611 | 0.8971 | -3.1859 | -0.5815 | 1.4233 | -0.9657 |
| Si5 | y | -1.6561 | 2.3314 | -1.7283 | -0.4245 | 1.2320 | -0.3445 |
| Si5 | z | 4.0233 | -0.0489 | 0.7943 | -0.6978 | 2.3254 | 0.6817 |
| Si6 | x | -0.2872 | 0.9734 | 1.4875 | -0.0991 | 1.1931 | 2.0249 |
| Si6 | y | -1.2273 | 3.1365 | -1.0488 | 0.3258 | -0.9180 | -0.5995 |
| Si6 | z | 2.1485 | 2.4346 | 1.6766 | 1.2663 | -1.5581 | -0.2526 |
| Si7 | x | 0.7310 | -0.3429 | 3.2695 | -0.3385 | 0.1968 | 0.0926 |
| Si7 | y | 1.9610 | -2.0429 | 2.2782 | -0.1085 | -0.0796 | -0.1219 |
| Si7 | z | -4.3146 | 0.1158 | -0.2715 | 0.1401 | -2.1697 | -1.1073 |
| Si8 | x | -0.5935 | -1.1323 | -3.2611 | 1.6389 | 0.4698 | -2.8262 |
| Si8 | y | 1.6669 | -3.4212 | 1.7484 | -0.4984 | 0.4212 | 0.1191 |
| Si8 | z | -4.2804 | -0.3091 | -0.9786 | -0.3675 | 1.9727 | 1.0682 |
| Si9 | x | 0.4174 | 0.0595 | 0.2522 | 0.3696 | 0.2536 | 0.0535 |
| Si9 | y | -0.1658 | -2.9106 | 0.2822 | -1.5539 | 0.5656 | 0.3712 |
| Si9 | z | -0.6897 | 2.2416 | -1.8628 | 0.0429 | -0.1132 | -0.4479 |
| Si10 | x | -0.0279 | 0.0626 | -0.3132 | 0.0302 | -0.2533 | -0.3024 |
| Si10 | y | -0.8387 | 2.8932 | -0.6359 | 0.2935 | 0.3045 | 0.0453 |
| Si10 | z | 1.5370 | -0.3982 | 1.9514 | 1.0845 | 0.8358 | -1.2085 |
| Si11 | x | -0.8732 | -1.4556 | -2.6521 | -1.8226 | 1.4848 | -0.2934 |
| Si11 | y | -1.3313 | 2.1774 | -0.9200 | -0.5861 | 1.1147 | -0.2678 |
| Si11 | z | 3.5310 | -0.1137 | 0.5496 | -0.7436 | 1.9073 | 1.6405 |
| Si12 | x | 0.9853 | 1.0228 | 2.6659 | -0.7050 | 0.2982 | 0.7907 |
| Si12 | y | -1.1438 | 4.9789 | -1.5980 | 0.8744 | -0.2330 | 0.2451 |
| Si12 | z | 3.0991 | 0.8572 | 1.3513 | 1.0182 | -1.5583 | -1.0376 |
| Sr1 | x | -1.3028 | 0.3558 | -1.4686 | -0.5224 | -0.1390 | -0.0349 |
| Sr1 | y | 0.2913 | -0.4491 | 0.0884 | -0.2390 | 0.0710 | 0.3116 |
| Sr1 | z | 0.1717 | -0.1595 | 0.0107 | -0.0848 | 0.2443 | -0.5728 |
| Sr2 | x | 1.1692 | -0.3489 | 1.0989 | 0.2388 | 0.0686 | 0.0630 |
| Sr2 | y | 0.0172 | 0.1730 | 0.0825 | -0.1120 | -0.1121 | -0.3379 |
| Sr2 | z | 0.2226 | -0.0477 | 0.1307 | -0.1666 | -0.1981 | 1.0523 |
| Sr3 | x | 1.3027 | -0.3649 | 1.4471 | 0.4752 | -0.0602 | 0.0572 |
| Sr3 | y | 0.4061 | -0.0639 | 0.4887 | -0.1639 | -0.1597 | -0.2460 |
| Sr3 | z | 0.2143 | -0.0862 | -0.0584 | -0.0391 | -0.3209 | 0.3408 |
| Sr4 | x | 0.1242 | -0.3157 | 0.5774 | -0.0812 | -0.6137 | -0.8358 |
| Sr4 | y | 0.2238 | 1.2159 | -0.1830 | 0.6114 | 0.1272 | -0.1729 |
| Sr4 | z | -0.2630 | 1.0719 | -0.3474 | 0.3597 | 0.1899 | -0.0108 |
| Cd1 | x | -0.0795 | 0.0113 | -0.4066 | -0.1402 | 0.9357 | 0.4503 |
| Cd1 | y | -0.2132 | -1.3551 | -0.4515 | -0.5234 | -0.4049 | 0.2766 |
| Cd1 | z | 0.6537 | -0.7174 | -0.2449 | -0.1734 | -0.3256 | -0.0219 |
| Cd2 | x | -0.0966 | -0.0661 | 0.4717 | 0.8659 | -0.7288 | -0.4163 |
| Cd2 | y | 0.3458 | 1.4234 | -0.0525 | 0.7065 | -0.2842 | -0.5714 |
| Cd2 | z | -0.7682 | 0.5653 | -0.0789 | 0.1377 | 0.0103 | 0.0625 |
| Pb1 | x | 0.2492 | 0.1492 | -0.3260 | 0.0560 | -0.8143 | -0.8537 |
| Pb1 | y | 1.5168 | 7.3879 | 0.2562 | -0.7346 | -0.5448 | 1.3594 |
| Pb1 | z | -3.2342 | -1.9576 | -4.8598 | 0.5909 | -0.4375 | -0.0837 |
| Pb2 | x | -0.0838 | -0.4156 | 0.4869 | -0.5953 | 0.1741 | 0.5611 |
| Pb2 | y | -3.5445 | -10.6311 | -1.0734 | 0.6185 | -0.1475 | -1.1154 |
| Pb2 | z | 3.1558 | 0.5485 | 3.7811 | -1.2080 | 0.1620 | 0.2073 |
| Pb3 | x | -0.0345 | 0.6477 | -0.7254 | 0.3377 | 0.0618 | 0.1310 |
| Pb3 | y | 2.8382 | 10.2623 | 1.0765 | -0.8711 | -0.2456 | 0.7905 |
| Pb3 | z | -2.1166 | -0.8044 | -5.3879 | 1.1039 | -0.4244 | -0.2099 |
| Pb4 | x | 0.8092 | 0.4505 | 1.1440 | -0.4231 | 0.0343 | 1.1526 |
| Pb4 | y | -0.4440 | -6.8820 | -0.5604 | 0.5555 | 0.3221 | -0.4417 |
| Pb4 | z | 3.3378 | 1.0876 | 7.1571 | -1.2298 | 0.4386 | 0.3074 |
| Pb5 | x | -5.2841 | -0.5237 | -2.8509 | -0.7568 | 0.1806 | -0.5688 |
| Pb5 | y | -0.7433 | -1.5628 | -0.6647 | -0.4679 | 0.6519 | -0.5539 |
| Pb5 | z | 0.3799 | -0.3691 | 0.2372 | -0.6245 | -0.8140 | -0.4846 |
| Pb6 | x | -0.3642 | -0.3064 | -0.7769 | 0.3964 | 1.4636 | 0.8591 |
| Pb6 | y | 0.1951 | -0.9731 | -0.0132 | -1.1253 | -0.6433 | 0.2225 |
| Pb6 | z | -0.0361 | -0.7973 | 0.7110 | 0.0026 | -0.3240 | 0.3687 |

Summing over the atoms with a mode's eigenvector, over the roots of the masses, gives its Raman tensor, in Å²/√amu. A degenerate mode has one for each partner.

| cm⁻¹ | Symmetry | xx | yy | zz | yz | xz | xy |
| --- | --- | --- | --- | --- | --- | --- | --- |
| 42.8 | A | 0.028 | 0.038 | 0.091 | 0.011 | 0.039 | 0.022 |
| 43.7 | A | -0.096 | -0.024 | -0.069 | -0.005 | -0.006 | -0.005 |
| 46.8 | A | 0.167 | 0.144 | 0.264 | 0.023 | 0.049 | 0.018 |
| 51.2 | A | -0.069 | 0.005 | -0.072 | -0.029 | -0.025 | -0.006 |
| 51.5 | A | 0.055 | 0.046 | -0.005 | -0.032 | 0.047 | 0.005 |
| 56.9 | A | -0.056 | 0.062 | 0.013 | -0.017 | -0.016 | 0.076 |
| 59.5 | A | -0.066 | -0.179 | -0.062 | 0.024 | -0.013 | -0.096 |
| 60.5 | A | 0.083 | 0.058 | -0.064 | 0.013 | -0.035 | 0.035 |
| 63.8 | A | -0.168 | -0.031 | 0.000 | -0.025 | -0.002 | -0.026 |
| 64.8 | A | 0.028 | -0.048 | 0.063 | -0.008 | -0.010 | 0.027 |
| 67.7 | A | -0.013 | -0.139 | -0.106 | -0.006 | -0.002 | -0.037 |
| 71.8 | A | 0.056 | 0.145 | -0.113 | -0.032 | -0.121 | 0.105 |
| 73.3 | A | -0.043 | -0.085 | 0.094 | -0.037 | 0.017 | -0.100 |
| 78.1 | A | 0.072 | 0.434 | -0.017 | -0.050 | 0.003 | 0.043 |
| 79.3 | A | 0.148 | -0.199 | 0.191 | 0.036 | 0.014 | -0.134 |
| 82.4 | A | -0.011 | 0.063 | -0.101 | 0.018 | 0.038 | -0.009 |
| 83.5 | A | 0.035 | 0.123 | -0.002 | -0.042 | 0.036 | 0.012 |
| 87.2 | A | 0.096 | -0.075 | -0.005 | 0.008 | 0.013 | -0.089 |
| 90.9 | A | 0.217 | 0.361 | 0.035 | -0.086 | 0.023 | 0.042 |
| 92.8 | A | -0.073 | -0.502 | 0.096 | -0.016 | 0.031 | 0.002 |
| 97.1 | A | 0.176 | 0.401 | 0.279 | -0.127 | 0.072 | -0.017 |
| 99.4 | A | 0.112 | 0.111 | 0.036 | 0.018 | -0.031 | -0.028 |
| 104.1 | A | 0.110 | -0.153 | 0.092 | 0.055 | 0.001 | 0.012 |
| 106.4 | A | -0.245 | -0.371 | -0.542 | 0.147 | -0.070 | -0.022 |
| 108.5 | A | 0.099 | 0.320 | 0.272 | -0.066 | 0.109 | 0.151 |
| 112.8 | A | -0.184 | -0.037 | 0.031 | -0.070 | 0.022 | -0.036 |
| 113.4 | A | -0.053 | 0.084 | 0.052 | -0.155 | -0.189 | 0.014 |
| 117.2 | A | 0.062 | -0.192 | -0.215 | 0.139 | 0.008 | -0.065 |
| 120.0 | A | -0.318 | -0.004 | 0.049 | -0.150 | 0.072 | 0.036 |
| 121.8 | A | 0.191 | 0.263 | 0.284 | -0.050 | -0.256 | -0.032 |
| 125.0 | A | 0.215 | 0.002 | 0.152 | 0.034 | -0.036 | 0.016 |
| 128.9 | A | 0.088 | -0.382 | 0.014 | -0.103 | 0.124 | 0.053 |
| 132.5 | A | 0.052 | -0.047 | 0.177 | -0.057 | -0.004 | -0.032 |
| 136.3 | A | -0.281 | 0.114 | -0.052 | 0.002 | -0.123 | -0.092 |
| 136.8 | A | 0.076 | 0.163 | -0.256 | 0.135 | -0.086 | 0.051 |
| 139.9 | A | -0.016 | 0.004 | 0.086 | -0.067 | -0.016 | 0.029 |
| 140.3 | A | 0.101 | 0.023 | 0.188 | -0.034 | 0.065 | 0.103 |
| 144.5 | A | -0.108 | -0.110 | -0.011 | 0.014 | 0.012 | -0.041 |
| 145.4 | A | -0.025 | 0.003 | 0.064 | -0.054 | -0.039 | 0.036 |
| 151.1 | A | 0.194 | 0.177 | 0.135 | 0.042 | -0.007 | 0.094 |
| 155.4 | A | -0.480 | -0.481 | 0.056 | -0.081 | 0.043 | 0.078 |
| 157.2 | A | -0.178 | -0.322 | -0.292 | 0.022 | -0.020 | -0.028 |
| 164.8 | A | -0.147 | -0.440 | -0.029 | -0.006 | 0.081 | -0.208 |
| 167.4 | A | -0.036 | -0.064 | 0.230 | -0.132 | 0.096 | -0.044 |
| 168.4 | A | 0.005 | -0.064 | -0.043 | 0.048 | 0.035 | 0.123 |
| 173.2 | A | -0.018 | 0.239 | 0.483 | -0.107 | -0.106 | 0.048 |
| 175.1 | A | -0.239 | -0.017 | 0.116 | 0.072 | -0.189 | 0.041 |
| 177.4 | A | -0.019 | -0.093 | 0.114 | 0.063 | 0.149 | -0.155 |
| 182.3 | A | -0.046 | -0.210 | -0.212 | 0.052 | 0.057 | -0.037 |
| 187.4 | A | 0.029 | -0.079 | -0.115 | -0.054 | -0.030 | -0.009 |
| 188.9 | A | -0.044 | -0.021 | 0.045 | 0.068 | 0.101 | -0.021 |
| 189.8 | A | 0.540 | 0.010 | -0.066 | -0.019 | 0.168 | 0.064 |
| 193.1 | A | -0.072 | 0.011 | -0.036 | -0.027 | 0.068 | 0.052 |
| 198.3 | A | 0.110 | -0.253 | -0.120 | 0.024 | 0.100 | 0.221 |
| 202.3 | A | 0.227 | -0.034 | 0.059 | -0.047 | -0.175 | -0.003 |
| 205.2 | A | 0.070 | 0.287 | 0.036 | 0.021 | -0.048 | 0.161 |
| 208.5 | A | -0.198 | 0.097 | 0.060 | -0.041 | -0.127 | 0.173 |
| 209.3 | A | 0.063 | 0.097 | 0.026 | 0.113 | 0.123 | 0.245 |
| 213.6 | A | -0.868 | -0.145 | -0.035 | -0.042 | -0.267 | -0.165 |
| 214.8 | A | -0.262 | -0.117 | -0.122 | -0.086 | -0.011 | -0.131 |
| 222.3 | A | -0.631 | -0.149 | -0.231 | -0.003 | 0.102 | 0.101 |
| 225.0 | A | -0.413 | -0.136 | -0.218 | 0.119 | 0.215 | -0.044 |
| 230.0 | A | -0.132 | -0.235 | -0.058 | -0.120 | -0.097 | 0.022 |
| 235.0 | A | -0.675 | -0.620 | -0.423 | -0.362 | 0.038 | 0.026 |
| 238.2 | A | -0.427 | -0.292 | 0.080 | -0.141 | -0.154 | -0.294 |
| 244.8 | A | 0.099 | 0.254 | 0.187 | -0.023 | -0.012 | 0.138 |
| 248.2 | A | -0.488 | -0.181 | -0.266 | 0.145 | 0.021 | 0.105 |
| 252.5 | A | 0.138 | 0.196 | 0.237 | -0.020 | 0.023 | -0.050 |
| 266.2 | A | -0.196 | 0.217 | -0.109 | 0.040 | 0.163 | -0.018 |
| 277.4 | A | 0.008 | 0.066 | -0.071 | 0.079 | 0.033 | -0.069 |
| 278.1 | A | 0.005 | -0.029 | 0.065 | -0.074 | -0.194 | 0.154 |
| 279.5 | A | -0.100 | -0.085 | 0.065 | 0.143 | -0.174 | 0.040 |
| 282.5 | A | -0.153 | 0.250 | -0.139 | 0.146 | 0.181 | -0.096 |
| 287.3 | A | -0.079 | 0.038 | -0.083 | -0.012 | 0.213 | -0.304 |
| 290.2 | A | 0.142 | -0.645 | -0.109 | -0.134 | 0.032 | -0.178 |
| 290.5 | A | -0.497 | 0.453 | -0.133 | 0.116 | 0.422 | 0.155 |
| 295.7 | A | -0.345 | 0.180 | -0.150 | 0.129 | 0.130 | -0.035 |
| 297.7 | A | 0.036 | 0.280 | -0.003 | 0.255 | -0.162 | 0.129 |
| 299.8 | A | 0.092 | -0.390 | -0.076 | -0.187 | 0.104 | -0.087 |
| 301.9 | A | -0.121 | 0.218 | -0.086 | 0.204 | -0.248 | -0.045 |
| 305.8 | A | 0.153 | -0.156 | -0.065 | -0.157 | 0.249 | 0.255 |
| 309.4 | A | -0.173 | -0.372 | -0.191 | -0.246 | 0.235 | 0.006 |
| 313.8 | A | 0.035 | 0.160 | 0.075 | -0.017 | 0.045 | 0.066 |
| 320.1 | A | -0.013 | 0.127 | 0.095 | 0.002 | -0.002 | 0.012 |
| 322.5 | A | -0.001 | -0.013 | 0.049 | 0.034 | 0.046 | 0.005 |
| 327.0 | A | -0.002 | 0.217 | 0.015 | 0.152 | 0.184 | 0.109 |
| 328.1 | A | 0.213 | -0.190 | 0.059 | -0.218 | 0.315 | -0.072 |
| 332.5 | A | -0.084 | 0.312 | 0.001 | 0.395 | 0.208 | 0.229 |
| 345.4 | A | -0.033 | 0.151 | -0.043 | 0.035 | -0.101 | 0.060 |
| 357.2 | A | 0.037 | -0.093 | -0.031 | -0.080 | -0.133 | 0.025 |
| 361.5 | A | -0.007 | -0.065 | 0.045 | 0.007 | 0.296 | -0.021 |
| 369.7 | A | -0.244 | -0.213 | -0.137 | 0.001 | 0.015 | -0.050 |
| 371.4 | A | -0.042 | -0.080 | -0.043 | -0.125 | 0.007 | 0.001 |
| 374.8 | A | -0.312 | -0.114 | -0.135 | 0.175 | 0.019 | -0.041 |
| 377.8 | A | 0.072 | -0.009 | -0.042 | -0.146 | -0.056 | -0.019 |
| 381.8 | A | 0.204 | 0.128 | 0.244 | -0.281 | 0.017 | 0.144 |
| 383.0 | A | 0.336 | 0.290 | 0.183 | -0.057 | -0.010 | -0.012 |
| 397.4 | A | -0.009 | -0.180 | 0.001 | 0.066 | -0.002 | -0.044 |
| 399.4 | A | 0.088 | -0.096 | -0.047 | -0.119 | 0.015 | 0.079 |
| 403.6 | A | 0.131 | 0.017 | 0.045 | 0.070 | 0.003 | 0.011 |
| 417.3 | A | -0.659 | -0.599 | -0.210 | -0.437 | 0.002 | -0.024 |
| 425.3 | A | -0.117 | -0.502 | -0.020 | -0.238 | -0.058 | 0.037 |
| 432.5 | A | 0.187 | 0.278 | 0.110 | 0.215 | 0.004 | 0.004 |
| 443.9 | A | -0.041 | -0.120 | 0.009 | -0.065 | -0.021 | 0.025 |
| 446.7 | A | 0.118 | 0.150 | 0.025 | 0.053 | 0.070 | -0.027 |
| 447.3 | A | -0.045 | 0.026 | -0.066 | 0.066 | -0.030 | -0.025 |
| 448.8 | A | 0.114 | 0.203 | 0.176 | 0.066 | -0.111 | 0.053 |
| 449.8 | A | 0.290 | 0.113 | 0.208 | 0.062 | -0.095 | 0.045 |
| 451.2 | A | 0.070 | -0.013 | 0.105 | 0.035 | 0.038 | -0.052 |
| 455.1 | A | -0.135 | -0.108 | 0.005 | 0.020 | 0.023 | 0.000 |
| 456.1 | A | 0.058 | 0.029 | 0.041 | 0.020 | 0.101 | 0.010 |
| 459.9 | A | -0.325 | -0.191 | -0.085 | -0.005 | -0.033 | 0.025 |
| 462.5 | A | 0.224 | -0.269 | 0.337 | -0.300 | -0.006 | -0.011 |
| 462.8 | A | 0.273 | 0.045 | 0.099 | -0.074 | -0.074 | 0.072 |
| 470.8 | A | -0.036 | 0.004 | -0.029 | 0.068 | -0.154 | 0.119 |
| 473.5 | A | 0.124 | 0.002 | -0.003 | 0.046 | -0.387 | 0.302 |
| 479.4 | A | -0.263 | -0.114 | -0.189 | 0.107 | -0.004 | -0.033 |
| 481.1 | A | -0.413 | -0.263 | -0.085 | 0.159 | 0.001 | 0.038 |
| 482.2 | A | 0.239 | -0.042 | 0.212 | -0.212 | -0.074 | 0.019 |
| 484.0 | A | 0.000 | -0.019 | 0.108 | 0.048 | 0.101 | -0.034 |
| 487.1 | A | 0.351 | 0.426 | 0.102 | -0.063 | -0.011 | -0.016 |
| 491.1 | A | 0.071 | 0.114 | 0.011 | 0.002 | 0.044 | -0.042 |
| 494.8 | A | 0.097 | -0.199 | -0.123 | -0.137 | -0.034 | 0.136 |
| 499.6 | A | 0.138 | 0.227 | 0.032 | 0.058 | 0.008 | -0.077 |
| 502.0 | A | -0.150 | 0.004 | -0.008 | 0.054 | 0.010 | -0.035 |
| 563.1 | A | -0.059 | -0.077 | -0.070 | -0.058 | -0.013 | 0.032 |
| 567.4 | A | 0.028 | -0.198 | 0.082 | 0.004 | 0.000 | 0.011 |
| 569.0 | A | 0.231 | -0.429 | -0.302 | 0.047 | 0.044 | 0.081 |
| 576.5 | A | -0.140 | 0.202 | -0.023 | -0.002 | 0.039 | 0.033 |
| 646.1 | A | -1.689 | -2.405 | -1.371 | 0.157 | -0.001 | 0.045 |
| 651.0 | A | 1.289 | 1.811 | 1.006 | -0.094 | 0.119 | -0.173 |
| 654.9 | A | 0.404 | 0.434 | 0.196 | -0.049 | 0.039 | -0.098 |
| 660.3 | A | -0.549 | -0.650 | -0.386 | -0.025 | 0.010 | 0.031 |
| 686.6 | A | 0.073 | 0.006 | -0.013 | 0.143 | 0.066 | -0.124 |
| 695.6 | A | 0.178 | -0.002 | 0.041 | 0.075 | -0.001 | 0.043 |
| 725.6 | A | -0.330 | 0.679 | -0.018 | 0.139 | -0.148 | 0.144 |
| 727.1 | A | -0.071 | 0.167 | 0.033 | 0.015 | 0.099 | -0.003 |
| 732.8 | A | -0.298 | -0.417 | -0.218 | 0.077 | 0.459 | -0.176 |
| 741.2 | A | -0.786 | 0.222 | -0.213 | -0.065 | -0.117 | 0.304 |
| 742.1 | A | -0.422 | 0.212 | -0.099 | -0.020 | -0.069 | 0.147 |
| 747.6 | A | -0.464 | -0.070 | -0.058 | -0.062 | 0.162 | -0.039 |
| 853.1 | A | 0.160 | -0.006 | 0.066 | 0.000 | -0.008 | -0.005 |
| 855.2 | A | -0.310 | 0.301 | -0.109 | 0.057 | -0.013 | -0.089 |
| 869.0 | A | 0.066 | -0.011 | 0.049 | -0.010 | -0.076 | 0.020 |
| 871.3 | A | -0.182 | -0.228 | -0.065 | 0.053 | 0.177 | 0.079 |
| 900.5 | A | -0.030 | 0.032 | -0.043 | -0.174 | 0.349 | -0.117 |
| 901.9 | A | -0.351 | 0.293 | -0.174 | -0.173 | 0.100 | 0.072 |
| 903.8 | A | 0.691 | -0.944 | 0.157 | -0.092 | 0.119 | 0.298 |
| 908.3 | A | -0.002 | 0.090 | -0.013 | -0.043 | 0.278 | -0.261 |
| 911.0 | A | -1.112 | 0.340 | -0.386 | -0.071 | -0.384 | 0.400 |
| 913.5 | A | 0.668 | -0.104 | 0.170 | -0.358 | -0.558 | 0.336 |
| 919.9 | A | 0.607 | -0.538 | 0.265 | -0.372 | -0.027 | 0.249 |
| 924.1 | A | 0.477 | -0.091 | 0.138 | -0.072 | 0.581 | -0.087 |
| 927.4 | A | -0.113 | 0.362 | -0.119 | 0.220 | 0.754 | 0.016 |
| 932.4 | A | -0.189 | 0.018 | -0.153 | 0.180 | -0.347 | -0.313 |
| 933.5 | A | -0.280 | 0.101 | -0.037 | -0.148 | 0.134 | -0.263 |
| 934.7 | A | 0.532 | -0.431 | -0.264 | 0.212 | 0.020 | -0.022 |
| 938.7 | A | -0.273 | 0.281 | 0.122 | 0.043 | 0.119 | 0.389 |
| 943.9 | A | -0.624 | 0.099 | -0.163 | 0.245 | -0.115 | -0.394 |
| 944.9 | A | -0.882 | -0.299 | -0.168 | 0.130 | 0.033 | -0.090 |
| 947.6 | A | -0.515 | 1.196 | 0.384 | -0.027 | -0.439 | 0.112 |
| 951.4 | A | 0.898 | 1.025 | 0.246 | -0.036 | 0.013 | 0.094 |
| 951.5 | A | 1.604 | 1.899 | 0.762 | 0.136 | 0.101 | 0.039 |
| 953.0 | A | 0.838 | 0.581 | 0.139 | 0.551 | -0.286 | -0.330 |
| 955.2 | A | -0.669 | -1.394 | -0.749 | 0.004 | -0.615 | -0.056 |
| 956.4 | A | 0.405 | 0.226 | 0.276 | 0.053 | -0.282 | 0.170 |
| 964.6 | A | 0.151 | 0.222 | 0.420 | 0.398 | -0.542 | 0.041 |
| 968.7 | A | 0.564 | 0.072 | 0.072 | -0.281 | 0.181 | 0.165 |
| 975.3 | A | -0.778 | -0.005 | -0.223 | -0.075 | 0.174 | -0.009 |
| 983.5 | A | 0.471 | 0.263 | 0.624 | -0.358 | -0.212 | 0.163 |
| 990.3 | A | 0.352 | -0.015 | 0.495 | 0.245 | 0.079 | -0.153 |
| 997.7 | A | -2.236 | -0.792 | -2.768 | -0.089 | 0.119 | -0.444 |
| 1003.7 | A | 0.153 | 0.585 | 0.556 | 0.005 | -0.022 | -0.206 |
| 1005.2 | A | 1.804 | -0.013 | 1.925 | 0.275 | -0.221 | 0.161 |
| 1011.7 | A | 0.738 | 0.415 | 1.119 | 0.038 | -0.167 | 0.279 |
| 1021.7 | A | 0.476 | -0.353 | -0.229 | 0.011 | -0.103 | -0.146 |
| 1061.9 | A | 0.208 | -0.269 | 0.476 | -0.079 | -0.023 | 0.022 |

#### The lines of a powder

A powder sees only a tensor's mean a and its anisotropy γ, summed in squares over any partners. The activity, here for each primitive cell, is 45a² + 7γ², and the depolarisation ratio is 3γ²/(45a² + 4γ²), which is 0.75 unless the mode keeps the whole symmetry. For the strongest line, at 646 cm⁻¹ (A), a² = 3.3180 and γ² = 0.9215 Å⁴/amu, so 45a² + 7γ² = 155.76. A line's area is the activity times (ν₀ − ν)⁴ (n + 1)/ν, where ν₀ is the laser's 18,797 cm⁻¹ and n is the mode's occupation, here 0.047 at 300 K. These modes include polar ones. Light that is sent straight back makes a wave along its own path, whose field mixes those modes and moves some of their scattering to other frequencies. So the waves were found for 300 directions, and each one's scattering was shared among the modes that it is made of, with a weight of 1/(1 + (Δ/15 cm⁻¹)⁴) for its distance Δ from each. That usually lowers a polar line's activity, and mixing can raise it. The depolarisation ratios are those of the plain tensors. For this line the activity that is seen becomes 167.38. As the share of the light that is sent straight back, this line's is 20.8 × 10⁻⁹ per cm and steradian.

| cm⁻¹ | Symmetry | a² | γ² | Activity (Å⁴/amu) | Activity seen | Depolarisation | Area (strongest = 100) | Kinetic energy and motion |
| --- | --- | --- | --- | --- | --- | --- | --- | --- |
| 42.8 | A | 0.0027 | 0.0098 | 0.191 | 0.193 | 0.18 | 10.2 | Pb 82% |
| 43.7 | A | 0.0040 | 0.0042 | 0.208 | 0.224 | 0.06 | 11.4 | Pb 73% |
| 46.8 | A | 0.0367 | 0.0217 | 1.80 | 1.77 | 0.04 | 78.9 | Pb 84% |
| 51.2 | A | 0.0021 | 0.0102 | 0.164 | 0.193 | 0.23 | 7.3 | Pb 77% |
| 51.5 | A | 0.0010 | 0.0130 | 0.137 | 0.133 | 0.40 | 4.9 | Pb 67%, Cd 20% |
| 56.9 | A | 0 | 0.0294 | 0.207 | 0.193 | 0.74 | 5.9 | Pb 69% |
| 59.5 | A | 0.0105 | 0.0433 | 0.775 | 0.714 | 0.20 | 20.2 | Pb 77% |
| 60.5 | A | 0.0007 | 0.0262 | 0.213 | 0.385 | 0.58 | 10.6 | Pb 76% |
| 63.8 | A | 0.0044 | 0.0280 | 0.392 | 0.345 | 0.27 | 8.6 | Pb 86% |
| 64.8 | A | 0.0002 | 0.0122 | 0.0946 | 0.112 | 0.63 | 2.7 | Pb 87% |
| 67.7 | A | 0.0074 | 0.0171 | 0.451 | 0.411 | 0.13 | 9.1 | Pb 65% |
| 71.8 | A | 0.0009 | 0.132 | 0.962 | 0.819 | 0.70 | 16.3 | Pb 43%, Cd 32% |
| 73.3 | A | 0.0001 | 0.0612 | 0.434 | 0.872 | 0.73 | 16.8 | Pb 38%, Cd 26%, Sr 22% |
| 78.1 | A | 0.0265 | 0.184 | 2.48 | 2.34 | 0.29 | 40.0 | Pb 89% |
| 79.3 | A | 0.0022 | 0.196 | 1.47 | 1.20 | 0.67 | 19.9 | Pb 57%, Cd 24% |
| 82.4 | A | 0.0003 | 0.0256 | 0.191 | 0.275 | 0.67 | 4.3 | Pb 42%, Sr 33% |
| 83.5 | A | 0.0027 | 0.0219 | 0.276 | 0.246 | 0.31 | 3.7 | Pb 49%, O 16%, Sr 16% |
| 87.2 | A | 0 | 0.0466 | 0.327 | 0.317 | 0.74 | 4.4 | Pb 44%, Cd 23%, Sr 18% |
| 90.9 | A | 0.0418 | 0.109 | 2.64 | 3.73 | 0.14 | 48.3 | Pb 71% |
| 92.8 | A | 0.0254 | 0.289 | 3.16 | 2.32 | 0.38 | 28.9 | Pb 54% |
| 97.1 | A | 0.0814 | 0.103 | 4.38 | 3.65 | 0.08 | 41.9 | Sr 27%, Pb 27%, Cd 19% |
| 99.4 | A | 0.0074 | 0.0119 | 0.418 | 0.657 | 0.09 | 7.2 | Sr 50%, O 30% |
| 104.1 | A | 0.0003 | 0.0742 | 0.531 | 0.678 | 0.72 | 6.9 | Sr 36%, O 28%, Pb 18% |
| 106.4 | A | 0.149 | 0.147 | 7.75 | 8.19 | 0.06 | 79.8 | Cd 25%, O 24%, Pb 21% |
| 108.5 | A | 0.0531 | 0.158 | 3.49 | 2.93 | 0.16 | 27.6 | O 35%, Sr 23%, Cd 15% |
| 112.8 | A | 0.0040 | 0.0562 | 0.575 | 0.867 | 0.41 | 7.6 | Sr 39%, O 23%, Cd 17% |
| 113.4 | A | 0.0008 | 0.196 | 1.40 | 1.27 | 0.72 | 11.1 | O 38%, Sr 21%, Pb 18% |
| 117.2 | A | 0.0132 | 0.141 | 1.58 | 1.87 | 0.37 | 15.3 | O 28%, Sr 27%, Pb 19% |
| 120.0 | A | 0.0083 | 0.206 | 1.81 | 1.84 | 0.52 | 14.5 | Sr 36%, O 32%, Pb 15% |
| 121.8 | A | 0.0604 | 0.215 | 4.22 | 3.42 | 0.18 | 26.2 | Sr 34%, O 33% |
| 125.0 | A | 0.0151 | 0.0443 | 0.991 | 1.33 | 0.15 | 9.7 | O 49%, Si 18% |
| 128.9 | A | 0.0087 | 0.278 | 2.34 | 2.07 | 0.56 | 14.3 | O 36%, Sr 25%, Cd 15% |
| 132.5 | A | 0.0037 | 0.0504 | 0.518 | 0.700 | 0.41 | 4.6 | O 44%, Sr 30%, Si 15% |
| 136.3 | A | 0.0053 | 0.189 | 1.56 | 1.28 | 0.57 | 8.1 | O 42%, Sr 28% |
| 136.8 | A | 0 | 0.231 | 1.62 | 1.59 | 0.75 | 10.0 | O 55%, Si 17% |
| 139.9 | A | 0.0006 | 0.0255 | 0.206 | 0.594 | 0.59 | 3.6 | O 47%, Sr 31% |
| 140.3 | A | 0.0109 | 0.0682 | 0.967 | 0.750 | 0.27 | 4.5 | O 47%, Sr 21% |
| 144.5 | A | 0.0059 | 0.0157 | 0.373 | 0.682 | 0.14 | 3.9 | O 37%, Sr 37% |
| 145.4 | A | 0.0002 | 0.0235 | 0.174 | 0.541 | 0.69 | 3.0 | O 52%, Sr 25% |
| 151.1 | A | 0.0285 | 0.0347 | 1.52 | 1.29 | 0.07 | 6.8 | O 48%, Sr 24%, Si 19% |
| 155.4 | A | 0.0912 | 0.331 | 6.42 | 5.05 | 0.18 | 25.4 | O 49%, Si 21%, Sr 18% |
| 157.2 | A | 0.0698 | 0.0224 | 3.30 | 3.79 | 0.02 | 18.7 | O 54%, Si 20% |
| 164.8 | A | 0.0422 | 0.284 | 3.89 | 3.14 | 0.28 | 14.3 | O 60%, Si 20% |
| 167.4 | A | 0.0019 | 0.165 | 1.24 | 1.39 | 0.67 | 6.1 | O 53% |
| 168.4 | A | 0.0012 | 0.0599 | 0.471 | 1.11 | 0.62 | 4.9 | O 58%, Si 19% |
| 173.2 | A | 0.0549 | 0.263 | 4.31 | 3.60 | 0.22 | 15.0 | O 49%, Sr 18%, Si 16% |
| 175.1 | A | 0.0022 | 0.224 | 1.67 | 1.75 | 0.68 | 7.2 | O 57%, Si 20%, Sr 15% |
| 177.4 | A | 0 | 0.184 | 1.29 | 1.63 | 0.75 | 6.5 | O 58%, Si 23%; turns Si₃O₉ groups |
| 182.3 | A | 0.0243 | 0.0488 | 1.44 | 1.24 | 0.11 | 4.8 | Sr 48%, O 30% |
| 187.4 | A | 0.0030 | 0.0285 | 0.336 | 0.742 | 0.34 | 2.7 | O 66%, Sr 16% |
| 188.9 | A | 0 | 0.0522 | 0.367 | 0.971 | 0.74 | 3.5 | O 41%, Sr 31%, Si 16% |
| 189.8 | A | 0.0261 | 0.424 | 4.14 | 1.98 | 0.44 | 7.1 | O 61%, Sr 18%, Si 18% |
| 193.1 | A | 0.0011 | 0.0294 | 0.253 | 0.651 | 0.53 | 2.3 | O 54%, Sr 26%, Si 17% |
| 198.3 | A | 0.0077 | 0.279 | 2.30 | 1.77 | 0.57 | 5.9 | O 66%, Si 18% |
| 202.3 | A | 0.0070 | 0.151 | 1.37 | 1.33 | 0.49 | 4.3 | O 58%, Sr 21%, Si 19% |
| 205.2 | A | 0.0171 | 0.142 | 1.76 | 2.12 | 0.32 | 6.7 | O 68%, Si 20% |
| 208.5 | A | 0.0002 | 0.220 | 1.55 | 2.41 | 0.74 | 7.4 | O 64%, Sr 18%, Si 16% |
| 209.3 | A | 0.0038 | 0.268 | 2.05 | 3.89 | 0.65 | 11.9 | O 73% |
| 213.6 | A | 0.122 | 0.915 | 11.9 | 6.79 | 0.30 | 20.1 | O 74%, Si 17% |
| 214.8 | A | 0.0279 | 0.0940 | 1.91 | 4.06 | 0.17 | 11.9 | O 79%; bends Si₃O₉ groups |
| 222.3 | A | 0.114 | 0.262 | 6.95 | 4.75 | 0.13 | 13.2 | O 73%, Si 17% |
| 225.0 | A | 0.0653 | 0.247 | 4.67 | 4.35 | 0.19 | 11.8 | O 60%, Sr 24% |
| 230.0 | A | 0.0200 | 0.0968 | 1.58 | 2.94 | 0.23 | 7.7 | O 79%, Si 16%; bends Si₃O₉ groups |
| 235.0 | A | 0.328 | 0.453 | 17.9 | 18.9 | 0.08 | 47.9 | O 80%; bends Si₃O₉ groups |
| 238.2 | A | 0.0453 | 0.596 | 6.21 | 4.66 | 0.40 | 11.6 | O 72% |
| 244.8 | A | 0.0323 | 0.0773 | 1.99 | 3.39 | 0.13 | 8.1 | O 74%, Si 15% |
| 248.2 | A | 0.0970 | 0.173 | 5.58 | 4.66 | 0.10 | 10.8 | O 79%; bends Si₃O₉ groups |
| 252.5 | A | 0.0363 | 0.0178 | 1.76 | 1.37 | 0.03 | 3.1 | O 81%, Si 16%; bends Si₃O₉ groups |
| 266.2 | A | 0.0009 | 0.228 | 1.64 | 1.51 | 0.72 | 3.2 | O 85%; bends Si₃O₉ groups |
| 277.4 | A | 0 | 0.0505 | 0.353 | 1.01 | 0.75 | 2.0 | O 90%; bends Si₃O₉ groups |
| 278.1 | A | 0.0002 | 0.207 | 1.46 | 1.36 | 0.74 | 2.6 | O 84%; bends Si₃O₉ groups |
| 279.5 | A | 0.0016 | 0.182 | 1.35 | 1.70 | 0.68 | 3.3 | O 89%; bends Si₃O₉ groups |
| 282.5 | A | 0.0002 | 0.347 | 2.43 | 1.96 | 0.75 | 3.7 | O 87%; bends Si₃O₉ groups |
| 287.3 | A | 0.0017 | 0.428 | 3.07 | 2.60 | 0.72 | 4.8 | O 87%; bends Si₃O₉ groups |
| 290.2 | A | 0.0416 | 0.637 | 6.33 | 6.69 | 0.43 | 12.2 | O 91%; bends Si₃O₉ groups |
| 290.5 | A | 0.0035 | 1.33 | 9.50 | 8.85 | 0.73 | 16.1 | O 91%; bends Si₃O₉ groups |
| 295.7 | A | 0.0110 | 0.316 | 2.71 | 2.77 | 0.54 | 4.9 | O 88%; bends Si₃O₉ groups |
| 297.7 | A | 0.0109 | 0.395 | 3.25 | 4.00 | 0.57 | 7.0 | O 91%; bends Si₃O₉ groups |
| 299.8 | A | 0.0156 | 0.340 | 3.08 | 2.96 | 0.49 | 5.1 | O 88%; bends Si₃O₉ groups |
| 301.9 | A | 0 | 0.419 | 2.93 | 2.56 | 0.75 | 4.4 | O 93%; bends Si₃O₉ groups |
| 305.8 | A | 0.0005 | 0.530 | 3.73 | 3.07 | 0.74 | 5.2 | O 88%; bends Si₃O₉ groups |
| 309.4 | A | 0.0603 | 0.383 | 5.40 | 4.62 | 0.27 | 7.7 | O 93%; bends Si₃O₉ groups |
| 313.8 | A | 0.0080 | 0.0319 | 0.585 | 1.23 | 0.20 | 2.0 | O 87%; bends Si₃O₉ groups |
| 320.1 | A | 0.0048 | 0.0166 | 0.334 | 0.296 | 0.17 | 0.5 | O 90%; bends Si₃O₉ groups |
| 322.5 | A | 0.0001 | 0.0129 | 0.0966 | 0.666 | 0.67 | 1.0 | O 87%; bends Si₃O₉ groups |
| 327.0 | A | 0.0059 | 0.251 | 2.02 | 2.09 | 0.59 | 3.2 | O 90%; bends Si₃O₉ groups |
| 328.1 | A | 0.0008 | 0.581 | 4.10 | 3.21 | 0.74 | 4.9 | O 90%; bends Si₃O₉ groups |
| 332.5 | A | 0.0058 | 0.886 | 6.47 | 6.56 | 0.70 | 9.8 | O 92%; bends Si₃O₉ groups |
| 345.4 | A | 0.0006 | 0.0813 | 0.597 | 0.579 | 0.69 | 0.8 | O 93%; bends Si₃O₉ groups |
| 357.2 | A | 0.0009 | 0.0866 | 0.645 | 0.565 | 0.68 | 0.8 | O 80%, Si 19%; bends Si₃O₉ groups |
| 361.5 | A | 0.0001 | 0.274 | 1.92 | 1.91 | 0.75 | 2.5 | O 78%, Si 20%; bends Si₃O₉ groups |
| 369.7 | A | 0.0393 | 0.0174 | 1.89 | 1.46 | 0.03 | 1.9 | O 79%, Si 20%; bends Si₃O₉ groups |
| 371.4 | A | 0.0030 | 0.0487 | 0.477 | 0.822 | 0.44 | 1.0 | O 82%, Si 17%; bends Si₃O₉ groups |
| 374.8 | A | 0.0351 | 0.134 | 2.51 | 2.47 | 0.19 | 3.1 | O 83%, Si 16%; bends Si₃O₉ groups |
| 377.8 | A | 0 | 0.0847 | 0.595 | 0.918 | 0.75 | 1.1 | O 86%; bends Si₃O₉ groups |
| 381.8 | A | 0.0368 | 0.309 | 3.82 | 3.48 | 0.32 | 4.2 | O 79%, Si 20%; bends Si₃O₉ groups |
| 383.0 | A | 0.0727 | 0.0292 | 3.47 | 3.42 | 0.03 | 4.2 | O 80%, Si 19%; bends Si₃O₉ groups |
| 397.4 | A | 0.0039 | 0.0497 | 0.525 | 0.591 | 0.40 | 0.7 | O 70%, Si 28%; bends Si₃O₉ groups |
| 399.4 | A | 0.0003 | 0.0897 | 0.643 | 0.622 | 0.72 | 0.7 | O 70%, Si 28%; bends Si₃O₉ groups |
| 403.6 | A | 0.0041 | 0.0258 | 0.367 | 0.402 | 0.27 | 0.5 | O 69%, Si 30%; bends Si₃O₉ groups |
| 417.3 | A | 0.239 | 0.752 | 16.0 | 16.0 | 0.16 | 17.1 | O 80%, Si 18%; bends Si₃O₉ groups |
| 425.3 | A | 0.0454 | 0.380 | 4.70 | 4.68 | 0.32 | 4.9 | O 64%, Si 35%; bends Si₃O₉ groups |
| 432.5 | A | 0.0367 | 0.160 | 2.77 | 2.78 | 0.21 | 2.8 | O 70%, Si 30%; bends Si₃O₉ groups |
| 443.9 | A | 0.0025 | 0.0284 | 0.313 | 0.220 | 0.37 | 0.2 | O 63%, Si 37%; bends Si₃O₉ groups |
| 446.7 | A | 0.0095 | 0.0378 | 0.694 | 0.634 | 0.20 | 0.6 | O 64%, Si 35%; bends Si₃O₉ groups |
| 447.3 | A | 0.0008 | 0.0246 | 0.207 | 0.555 | 0.55 | 0.5 | O 72%, Si 28%; bends Si₃O₉ groups |
| 448.8 | A | 0.0270 | 0.0652 | 1.67 | 1.30 | 0.13 | 1.3 | O 73%, Si 26%; bends Si₃O₉ groups |
| 449.8 | A | 0.0416 | 0.0678 | 2.34 | 2.18 | 0.10 | 2.1 | O 73%, Si 27%; bends Si₃O₉ groups |
| 451.2 | A | 0.0029 | 0.0270 | 0.320 | 0.577 | 0.34 | 0.6 | O 74%, Si 25%; bends Si₃O₉ groups |
| 455.1 | A | 0.0063 | 0.0194 | 0.419 | 0.420 | 0.16 | 0.4 | O 75%, Si 24%; bends Si₃O₉ groups |
| 456.1 | A | 0.0018 | 0.0326 | 0.311 | 0.511 | 0.46 | 0.5 | O 69%, Si 30%; bends Si₃O₉ groups |
| 459.9 | A | 0.0401 | 0.0486 | 2.14 | 2.15 | 0.07 | 2.0 | O 74%, Si 25%; bends Si₃O₉ groups |
| 462.5 | A | 0.0095 | 0.582 | 4.50 | 4.06 | 0.63 | 3.8 | O 72%, Si 27%; bends Si₃O₉ groups |
| 462.8 | A | 0.0193 | 0.0911 | 1.51 | 1.53 | 0.22 | 1.4 | O 72%, Si 27%; bends Si₃O₉ groups |
| 470.8 | A | 0.0004 | 0.129 | 0.920 | 1.27 | 0.72 | 1.2 | O 81%, Si 18%; bends Si₃O₉ groups |
| 473.5 | A | 0.0017 | 0.745 | 5.29 | 4.62 | 0.73 | 4.2 | O 75%, Si 24%; bends Si₃O₉ groups |
| 479.4 | A | 0.0356 | 0.0538 | 1.98 | 1.81 | 0.09 | 1.6 | O 79%, Si 20%; bends Si₃O₉ groups |
| 481.1 | A | 0.0644 | 0.161 | 4.02 | 3.91 | 0.14 | 3.4 | O 84%, Si 15%; bends Si₃O₉ groups |
| 482.2 | A | 0.0186 | 0.224 | 2.41 | 2.51 | 0.39 | 2.2 | O 78%, Si 21%; bends Si₃O₉ groups |
| 484.0 | A | 0.0009 | 0.0551 | 0.425 | 0.819 | 0.64 | 0.7 | O 88%; bends Si₃O₉ groups |
| 487.1 | A | 0.0857 | 0.0993 | 4.55 | 3.70 | 0.07 | 3.2 | O 83%, Si 17%; bends Si₃O₉ groups |
| 491.1 | A | 0.0043 | 0.0191 | 0.325 | 0.810 | 0.21 | 0.7 | O 81%, Si 18%; bends Si₃O₉ groups |
| 494.8 | A | 0.0056 | 0.185 | 1.55 | 1.45 | 0.56 | 1.2 | O 86%; bends Si₃O₉ groups |
| 499.6 | A | 0.0175 | 0.0565 | 1.18 | 1.14 | 0.17 | 1.0 | O 80%, Si 19%; bends Si₃O₉ groups |
| 502.0 | A | 0.0026 | 0.0351 | 0.364 | 0.359 | 0.41 | 0.3 | O 85%; bends Si₃O₉ groups |
| 563.1 | A | 0.0047 | 0.0142 | 0.313 | 0.293 | 0.16 | 0.2 | O 72%, Si 28%; bends Si₃O₉ groups |
| 567.4 | A | 0.0009 | 0.0666 | 0.506 | 0.547 | 0.65 | 0.4 | O 69%, Si 31%; bends Si₃O₉ groups |
| 569.0 | A | 0.0278 | 0.401 | 4.06 | 4.03 | 0.42 | 2.8 | O 71%, Si 29%; bends Si₃O₉ groups |
| 576.5 | A | 0.0002 | 0.0982 | 0.695 | 0.688 | 0.74 | 0.5 | O 74%, Si 26%; bends Si₃O₉ groups |
| 646.1 | A | 3.32 | 0.921 | 156 | 167 | 0.02 | 100.0 | O 80%, Si 20%; stretches Si–O symmetrically |
| 651.0 | A | 1.87 | 0.659 | 88.9 | 74.5 | 0.02 | 44.1 | O 80%, Si 20%; stretches Si–O symmetrically |
| 654.9 | A | 0.119 | 0.0908 | 5.98 | 9.17 | 0.05 | 5.4 | O 80%, Si 19%; stretches Si–O symmetrically |
| 660.3 | A | 0.279 | 0.0583 | 13.0 | 12.2 | 0.01 | 7.1 | O 83%, Si 17%; stretches Si–O symmetrically |
| 686.6 | A | 0.0005 | 0.126 | 0.905 | 0.686 | 0.72 | 0.4 | Si 52%, O 48%; stretches Si–O |
| 695.6 | A | 0.0053 | 0.0489 | 0.579 | 0.676 | 0.34 | 0.4 | Si 52%, O 48%; stretches Si–O |
| 725.6 | A | 0.0122 | 0.986 | 7.45 | 7.35 | 0.66 | 3.8 | O 52%, Si 48%; stretches Si–O |
| 727.1 | A | 0.0018 | 0.0734 | 0.597 | 0.945 | 0.59 | 0.5 | Si 51%, O 49%; stretches Si–O |
| 732.8 | A | 0.0966 | 0.772 | 9.75 | 9.17 | 0.31 | 4.7 | O 51%, Si 49%; stretches Si–O |
| 741.2 | A | 0.0670 | 1.10 | 10.7 | 11.1 | 0.44 | 5.6 | O 55%, Si 45%; stretches Si–O |
| 742.1 | A | 0.0106 | 0.383 | 3.16 | 3.08 | 0.57 | 1.5 | O 55%, Si 45%; stretches Si–O |
| 747.6 | A | 0.0389 | 0.254 | 3.53 | 3.26 | 0.28 | 1.6 | O 53%, Si 47%; stretches Si–O |
| 853.1 | A | 0.0054 | 0.0209 | 0.389 | 0.579 | 0.19 | 0.2 | O 80%, Si 20%; stretches Si–O out of phase |
| 855.2 | A | 0.0016 | 0.325 | 2.35 | 2.13 | 0.71 | 0.9 | O 79%, Si 21%; stretches Si–O out of phase |
| 869.0 | A | 0.0012 | 0.0236 | 0.219 | 0.213 | 0.48 | 0.1 | O 77%, Si 23%; stretches Si–O out of phase |
| 871.3 | A | 0.0250 | 0.142 | 2.12 | 2.13 | 0.25 | 0.9 | O 77%, Si 23%; stretches Si–O out of phase |
| 900.5 | A | 0.0002 | 0.502 | 3.52 | 3.79 | 0.75 | 1.5 | O 76%, Si 24%; stretches Si–O |
| 901.9 | A | 0.0060 | 0.467 | 3.54 | 3.43 | 0.66 | 1.3 | O 75%, Si 25%; stretches Si–O |
| 903.8 | A | 0.0010 | 2.42 | 17.0 | 17.1 | 0.75 | 6.7 | O 67%, Si 33%; stretches Si–O |
| 908.3 | A | 0.0006 | 0.451 | 3.19 | 2.83 | 0.74 | 1.1 | O 69%, Si 31%; stretches Si–O |
| 911.0 | A | 0.149 | 2.52 | 24.3 | 23.5 | 0.45 | 9.1 | O 70%, Si 30%; stretches Si–O |
| 913.5 | A | 0.0599 | 2.12 | 17.5 | 17.5 | 0.57 | 6.7 | O 70%, Si 30%; stretches Si–O |
| 919.9 | A | 0.0124 | 1.64 | 12.0 | 12.3 | 0.69 | 4.7 | O 74%, Si 26%; stretches Si–O |
| 924.1 | A | 0.0305 | 1.30 | 10.5 | 9.38 | 0.59 | 3.6 | O 74%, Si 26%; stretches Si–O |
| 927.4 | A | 0.0019 | 2.08 | 14.7 | 14.6 | 0.74 | 5.5 | O 72%, Si 28%; stretches Si–O |
| 932.4 | A | 0.0116 | 0.790 | 6.05 | 5.18 | 0.64 | 1.9 | O 73%, Si 27%; stretches Si–O |
| 933.5 | A | 0.0052 | 0.438 | 3.30 | 4.00 | 0.66 | 1.5 | O 75%, Si 25%; stretches Si–O |
| 934.7 | A | 0.0029 | 0.932 | 6.66 | 6.18 | 0.72 | 2.3 | O 75%, Si 25%; stretches Si–O |
| 938.7 | A | 0.0019 | 0.746 | 5.31 | 4.88 | 0.73 | 1.8 | O 67%, Si 33%; stretches Si–O |
| 943.9 | A | 0.0526 | 1.09 | 9.97 | 11.0 | 0.49 | 4.1 | O 69%, Si 31%; stretches Si–O |
| 944.9 | A | 0.202 | 0.511 | 12.7 | 12.0 | 0.14 | 4.4 | O 62%, Si 38%; stretches Si–O |
| 947.6 | A | 0.126 | 2.82 | 25.4 | 25.3 | 0.50 | 9.3 | O 70%, Si 30%; stretches Si–O |
| 951.4 | A | 0.522 | 0.554 | 27.4 | 45.1 | 0.06 | 16.5 | O 69%, Si 31%; stretches Si–O |
| 951.5 | A | 2.02 | 1.13 | 98.9 | 69.2 | 0.04 | 25.3 | O 68%, Si 32%; stretches Si–O |
| 953.0 | A | 0.270 | 1.86 | 25.1 | 42.6 | 0.28 | 15.5 | O 62%, Si 37%; stretches Si–O |
| 955.2 | A | 0.879 | 1.62 | 50.9 | 39.2 | 0.11 | 14.3 | O 66%, Si 34%; stretches Si–O |
| 956.4 | A | 0.0912 | 0.360 | 6.63 | 12.1 | 0.19 | 4.4 | O 59%, Si 41%; stretches Si–O |
| 964.6 | A | 0.0701 | 1.42 | 13.1 | 10.8 | 0.48 | 3.9 | O 58%, Si 42%; stretches Si–O |
| 968.7 | A | 0.0557 | 0.659 | 7.12 | 7.23 | 0.38 | 2.6 | O 59%, Si 41%; stretches Si–O |
| 975.3 | A | 0.113 | 0.584 | 9.15 | 8.20 | 0.24 | 2.9 | O 59%, Si 41%; stretches Si–O |
| 983.5 | A | 0.205 | 0.697 | 14.1 | 10.7 | 0.17 | 3.7 | O 58%, Si 42%; stretches Si–O |
| 990.3 | A | 0.0768 | 0.476 | 6.78 | 18.2 | 0.27 | 6.3 | O 55%, Si 44%; stretches Si–O |
| 997.7 | A | 3.73 | 3.79 | 194 | 152 | 0.06 | 52.5 | O 59%, Si 41%; stretches Si–O |
| 1003.7 | A | 0.186 | 0.305 | 10.5 | 33.1 | 0.10 | 11.3 | O 56%, Si 44%; stretches Si–O |
| 1005.2 | A | 1.53 | 3.99 | 97.0 | 97.0 | 0.14 | 33.1 | O 57%, Si 43%; stretches Si–O |
| 1011.7 | A | 0.573 | 0.694 | 30.6 | 31.1 | 0.07 | 10.5 | O 56%, Si 44%; stretches Si–O |
| 1021.7 | A | 0.0013 | 0.696 | 4.93 | 5.66 | 0.74 | 1.9 | O 55%, Si 45%; stretches Si–O out of phase |
| 1061.9 | A | 0.0191 | 0.449 | 4.00 | 3.58 | 0.51 | 1.1 | O 54%, Si 46%; stretches Si–O out of phase |

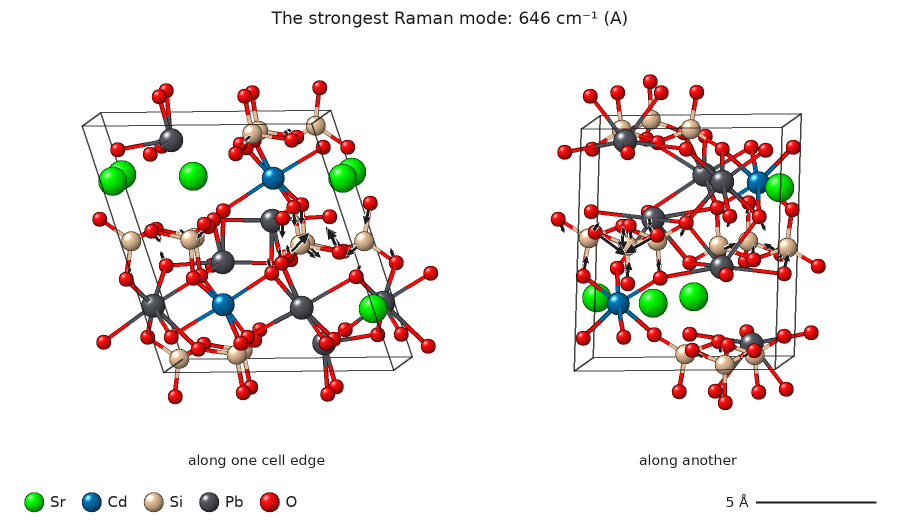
The strongest Raman mode of ordering F1-7 (P1), at 646 cm⁻¹ (A). Its kinetic energy and motion: O 80%, Si 20%; stretches Si–O symmetrically. The arrows give the atoms' displacements, much enlarged and seen along two edges of the cell. Those under 15% of the largest are left out.

With each line a Lorentzian of 6 cm⁻¹, an assumed width, the spectrum's peaks are as follows, in % of the tallest.

| cm⁻¹ | Height |
| --- | --- |
| 47 | 80.3 |
| 60 | 41.2 |
| 74 | 47.1 |
| 78 | 65.0 |
| 92 | 78.3 |
| 97 | 67.9 |
| 107 | 100.0 |
| 121 | 50.2 |
| 136 | 27.2 |
| 156 | 40.7 |
| 166 | 25.5 |
| 174 | 26.1 |
| 189 | 16.1 |
| 210 | 29.5 |
| 214 | 35.2 |
| 224 | 26.0 |
| 235 | 50.1 |
| 245 | 17.9 |
| 266 | 5.4 |
| 290 | 29.8 |
| 297 | 18.6 |
| 306 | 12.2 |
| 308 | 11.9 |
| 328 | 10.3 |
| 332 | 11.2 |
| 345 | 2.1 |
| 362 | 3.4 |
| 375 | 5.4 |
| 382 | 8.1 |
| 399 | 2.2 |
| 403 | 1.9 |
| 417 | 15.2 |
| 425 | 6.7 |
| 432 | 4.0 |
| 450 | 4.8 |
| 462 | 6.5 |
| 474 | 5.8 |
| 481 | 7.4 |
| 569 | 3.0 |
| 646 | 94.0 |
| 686 | 1.3 |
| 695 | 1.0 |
| 726 | 4.6 |
| 733 | 5.4 |
| 741 | 6.8 |
| 855 | 1.2 |
| 871 | 1.2 |
| 904 | 9.6 |
| 912 | 14.0 |
| 920 | 8.8 |
| 927 | 9.7 |
| 934 | 9.1 |
| 952 | 56.5 |
| 975 | 6.2 |
| 998 | 51.1 |
| 1005 | 44.2 |
| 1062 | 1.3 |

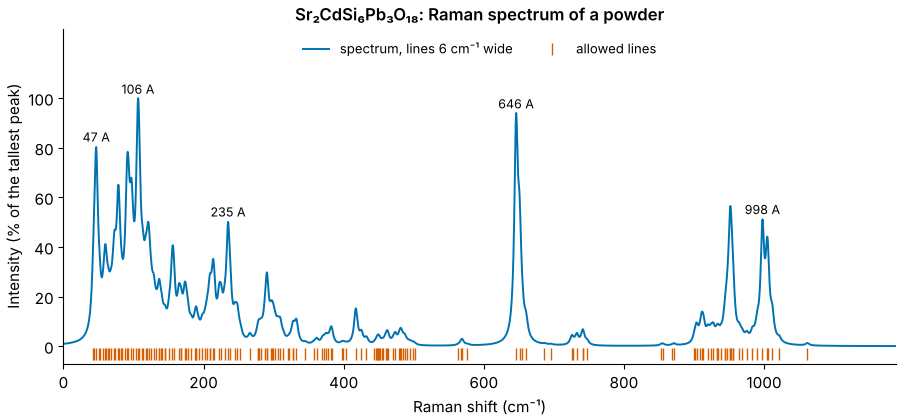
The Stokes Raman spectrum of a powder of ordering F1-7 (P1), for a laser at 532 nm and 300 K, with resonance left out, with an assumed width of 6 cm⁻¹. The ticks mark every real line that symmetry allows.

#### Error bars

The program's estimate of 0.0306 Å² is 0% of the largest slope, 10.6 Å². An area goes as a slope's square, so the strongest lines' areas are within about 1%, and weak lines' less well.

The error bars are numerical, and rounded up. They leave out the functional's own error, which is usually the larger, and all effects of temperature.

### Ordering F1-13 (P-1)

#### The Raman tensors

A vibration scatters light if it changes the polarisability. The modes are from r²SCAN+rVV10. Third-order perturbation theory in r²SCAN, in our DFT code, gives how a shift of each atom changes the cell's polarisability. It also gives an estimate of its own error.

It returned these slopes of the polarisability in Å², for a shift of each atom along each axis, and 0.164 Å² as its estimate of any one's error. They were then made to sum to zero over the atoms, and averaged over the symmetry.

| Atom | Shift | xx | yy | zz | yz | xz | xy |
| --- | --- | --- | --- | --- | --- | --- | --- |
| O1 | x | -0.3245 | -0.3411 | -0.1824 | -0.5563 | -0.8656 | -0.5950 |
| O1 | y | -2.2559 | -1.3316 | -0.8655 | 0.1695 | -0.2596 | 0.4600 |
| O1 | z | -0.1184 | -0.8256 | -1.3451 | -0.1768 | -0.0924 | 0.2048 |
| O2 | x | 0.3245 | 0.3411 | 0.1824 | 0.5563 | 0.8656 | 0.5950 |
| O2 | y | 2.2559 | 1.3316 | 0.8655 | -0.1695 | 0.2596 | -0.4600 |
| O2 | z | 0.1184 | 0.8256 | 1.3451 | 0.1768 | 0.0924 | -0.2048 |
| O3 | x | -1.6238 | -0.5264 | -3.4823 | 0.4178 | -0.2958 | 0.0827 |
| O3 | y | -1.4847 | -1.8996 | -2.4460 | -1.0146 | 0.3783 | 0.1368 |
| O3 | z | -2.7794 | -2.1686 | -2.2746 | -0.2266 | -1.2379 | 0.4603 |
| O4 | x | 0.1063 | 0.1685 | 0.0694 | -0.0378 | -0.9252 | 0.0663 |
| O4 | y | -1.4131 | 2.6793 | 0.3421 | -0.5979 | 0.2603 | -0.2691 |
| O4 | z | -1.0174 | -2.9278 | -1.3694 | 0.1948 | -0.1077 | -0.0323 |
| O5 | x | 1.8259 | 0.7820 | 3.5555 | -1.2334 | -0.7910 | 0.5534 |
| O5 | y | -0.7205 | -2.7273 | -1.0952 | 0.3005 | -0.2766 | -1.6278 |
| O5 | z | -3.7915 | -3.3281 | -3.5843 | 1.5386 | 1.8543 | -1.7615 |
| O6 | x | 1.6238 | 0.5264 | 3.4823 | -0.4178 | 0.2958 | -0.0827 |
| O6 | y | 1.4847 | 1.8996 | 2.4460 | 1.0146 | -0.3783 | -0.1368 |
| O6 | z | 2.7794 | 2.1686 | 2.2746 | 0.2266 | 1.2379 | -0.4603 |
| O7 | x | -1.8163 | 0.4021 | 0.3417 | -0.4541 | -0.4404 | -0.7023 |
| O7 | y | -2.5002 | 1.1267 | -0.6069 | 1.0964 | -1.3991 | 0.1085 |
| O7 | z | 5.6621 | 2.2673 | 2.9897 | -0.8007 | 2.4400 | -1.0306 |
| O8 | x | -1.3056 | -0.7781 | -2.6431 | 0.3367 | -0.0698 | 0.0685 |
| O8 | y | 0.2463 | 1.4975 | 1.3559 | -0.3928 | 0.3416 | 0.4212 |
| O8 | z | 3.5030 | 2.2973 | 2.7590 | -0.3548 | -0.5098 | 0.6939 |
| O9 | x | -2.5361 | -1.7925 | -1.2786 | -0.2469 | -0.1052 | -0.0485 |
| O9 | y | -0.1400 | 3.2949 | 0.2898 | -0.3184 | -0.0889 | -0.0989 |
| O9 | z | 0.1663 | -1.3395 | -0.9593 | 0.1378 | -0.1480 | -0.3002 |
| O10 | x | 2.5361 | 1.7925 | 1.2786 | 0.2469 | 0.1052 | 0.0485 |
| O10 | y | 0.1400 | -3.2949 | -0.2898 | 0.3184 | 0.0889 | 0.0989 |
| O10 | z | -0.1663 | 1.3395 | 0.9593 | -0.1378 | 0.1480 | 0.3002 |
| O11 | x | 2.4236 | 1.9164 | 1.2932 | 0.0180 | -0.2815 | 0.1283 |
| O11 | y | -0.1364 | 3.0105 | 0.3991 | -0.1365 | 0.3037 | 0.0454 |
| O11 | z | -0.0244 | -1.3501 | -0.9209 | 0.4645 | 0.1520 | 0.3972 |
| O12 | x | 0.0429 | -0.0151 | 0.0394 | -0.0385 | -0.8798 | 0.8416 |
| O12 | y | 0.5959 | -0.3388 | 0.3192 | -1.4588 | -0.0356 | -0.0843 |
| O12 | z | -2.3613 | -3.4733 | -3.5720 | -1.5721 | 0.1452 | -0.1288 |
| O13 | x | -1.4365 | 0.1211 | -0.0767 | -0.3576 | 0.3920 | 0.6136 |
| O13 | y | 1.8330 | -1.4250 | 0.4080 | -1.0855 | -1.3782 | 0.2880 |
| O13 | z | -5.5841 | -2.9234 | -2.6752 | 0.3725 | 2.4682 | -1.4631 |
| O14 | x | 1.5026 | -0.3404 | 0.1978 | 0.2904 | -0.0518 | 0.6469 |
| O14 | y | 1.5187 | -1.5312 | -0.2684 | -0.8833 | 0.8538 | 0.1575 |
| O14 | z | -4.5157 | -1.9278 | -2.0895 | 0.0484 | -1.2181 | 0.1000 |
| O15 | x | 1.3432 | 0.3258 | 0.2876 | 0.2112 | 0.2873 | -0.5940 |
| O15 | y | -1.6737 | 1.3022 | -0.2317 | 0.8795 | 0.8863 | 0.1055 |
| O15 | z | 4.2368 | 2.1340 | 2.3923 | 0.2484 | -1.0779 | 0.2297 |
| O16 | x | -0.1063 | -0.1685 | -0.0694 | 0.0378 | 0.9252 | -0.0663 |
| O16 | y | 1.4131 | -2.6793 | -0.3421 | 0.5979 | -0.2603 | 0.2691 |
| O16 | z | 1.0174 | 2.9278 | 1.3694 | -0.1948 | 0.1077 | 0.0323 |
| O17 | x | -0.0429 | 0.0151 | -0.0394 | 0.0385 | 0.8798 | -0.8416 |
| O17 | y | -0.5959 | 0.3388 | -0.3192 | 1.4588 | 0.0356 | 0.0843 |
| O17 | z | 2.3613 | 3.4733 | 3.5720 | 1.5721 | -0.1452 | 0.1288 |
| O18 | x | -2.2690 | -1.7113 | -1.3140 | 0.0330 | 0.1667 | -0.1243 |
| O18 | y | 0.0557 | -3.1391 | -0.3144 | 0.1462 | -0.2770 | -0.1076 |
| O18 | z | -0.1769 | 1.1070 | 0.8090 | -0.3613 | -0.1540 | -0.4148 |
| O19 | x | -0.0198 | 0.2280 | -0.4481 | -0.1539 | -0.3239 | -1.2491 |
| O19 | y | -2.4146 | -1.6342 | -0.6038 | -0.1385 | -0.1115 | 0.8702 |
| O19 | z | -1.1420 | -1.4115 | -1.3379 | -0.1001 | -0.0247 | 0.4021 |
| O20 | x | 0.0198 | -0.2280 | 0.4481 | 0.1539 | 0.3239 | 1.2491 |
| O20 | y | 2.4146 | 1.6342 | 0.6038 | 0.1385 | 0.1115 | -0.8702 |
| O20 | z | 1.1420 | 1.4115 | 1.3379 | 0.1001 | 0.0247 | -0.4021 |
| O21 | x | -0.8475 | -1.0442 | -2.8244 | -0.6662 | 0.5227 | 0.1881 |
| O21 | y | -0.4150 | -1.6977 | -1.5714 | -1.6659 | 0.6076 | -0.1093 |
| O21 | z | -2.3143 | -2.8143 | -2.0016 | -1.1598 | -0.5019 | 0.3773 |
| O22 | x | 0.0520 | 0.1306 | 0.0501 | -0.0167 | -0.8429 | -0.1764 |
| O22 | y | -2.4180 | 1.5471 | 0.1610 | -0.3848 | 0.0853 | -0.0438 |
| O22 | z | -1.1125 | -3.8291 | -1.5383 | -0.3492 | -0.0573 | -0.0652 |
| O23 | x | 1.3056 | 0.7781 | 2.6431 | -0.3367 | 0.0698 | -0.0685 |
| O23 | y | -0.2463 | -1.4975 | -1.3559 | 0.3928 | -0.3416 | -0.4212 |
| O23 | z | -3.5030 | -2.2973 | -2.7590 | 0.3548 | 0.5098 | -0.6939 |
| O24 | x | 0.8475 | 1.0442 | 2.8244 | 0.6662 | -0.5227 | -0.1881 |
| O24 | y | 0.4150 | 1.6977 | 1.5714 | 1.6659 | -0.6076 | 0.1093 |
| O24 | z | 2.3143 | 2.8143 | 2.0016 | 1.1598 | 0.5019 | -0.3773 |
| O25 | x | -1.5026 | 0.3404 | -0.1978 | -0.2904 | 0.0518 | -0.6469 |
| O25 | y | -1.5187 | 1.5312 | 0.2684 | 0.8833 | -0.8538 | -0.1575 |
| O25 | z | 4.5157 | 1.9278 | 2.0895 | -0.0484 | 1.2181 | -0.1000 |
| O26 | x | -1.8259 | -0.7820 | -3.5555 | 1.2334 | 0.7910 | -0.5534 |
| O26 | y | 0.7205 | 2.7273 | 1.0952 | -0.3005 | 0.2766 | 1.6278 |
| O26 | z | 3.7915 | 3.3281 | 3.5843 | -1.5386 | -1.8543 | 1.7615 |
| O27 | x | -2.6413 | -1.7084 | -1.3093 | -0.1751 | -0.2555 | -0.2327 |
| O27 | y | -0.1638 | 3.1259 | 0.1946 | -0.2056 | -0.1774 | -0.0373 |
| O27 | z | -0.1321 | -1.4414 | -1.1806 | 0.2647 | -0.1380 | -0.3419 |
| O28 | x | 2.6413 | 1.7084 | 1.3093 | 0.1751 | 0.2555 | 0.2327 |
| O28 | y | 0.1638 | -3.1259 | -0.1946 | 0.2056 | 0.1774 | 0.0373 |
| O28 | z | 0.1321 | 1.4414 | 1.1806 | -0.2647 | 0.1380 | 0.3419 |
| O29 | x | 2.2690 | 1.7113 | 1.3140 | -0.0330 | -0.1667 | 0.1243 |
| O29 | y | -0.0557 | 3.1391 | 0.3144 | -0.1462 | 0.2770 | 0.1076 |
| O29 | z | 0.1769 | -1.1070 | -0.8090 | 0.3613 | 0.1540 | 0.4148 |
| O30 | x | 0.1186 | 0.0613 | 0.1053 | 0.0356 | -0.9308 | 0.4464 |
| O30 | y | 0.5049 | -0.4895 | 0.3468 | -1.3688 | -0.0743 | -0.0197 |
| O30 | z | -2.8883 | -2.4329 | -3.4774 | -0.6235 | 0.0248 | -0.0036 |
| O31 | x | -1.3432 | -0.3258 | -0.2876 | -0.2112 | -0.2873 | 0.5940 |
| O31 | y | 1.6737 | -1.3022 | 0.2317 | -0.8795 | -0.8863 | -0.1055 |
| O31 | z | -4.2368 | -2.1340 | -2.3923 | -0.2484 | 1.0779 | -0.2297 |
| O32 | x | 1.8163 | -0.4021 | -0.3417 | 0.4541 | 0.4404 | 0.7023 |
| O32 | y | 2.5002 | -1.1267 | 0.6069 | -1.0964 | 1.3991 | -0.1085 |
| O32 | z | -5.6621 | -2.2673 | -2.9897 | 0.8007 | -2.4400 | 1.0306 |
| O33 | x | 1.4365 | -0.1211 | 0.0767 | 0.3576 | -0.3920 | -0.6136 |
| O33 | y | -1.8330 | 1.4250 | -0.4080 | 1.0855 | 1.3782 | -0.2880 |
| O33 | z | 5.5841 | 2.9234 | 2.6752 | -0.3725 | -2.4682 | 1.4631 |
| O34 | x | -0.0520 | -0.1306 | -0.0501 | 0.0167 | 0.8429 | 0.1764 |
| O34 | y | 2.4180 | -1.5471 | -0.1610 | 0.3848 | -0.0853 | 0.0438 |
| O34 | z | 1.1125 | 3.8291 | 1.5383 | 0.3492 | 0.0573 | 0.0652 |
| O35 | x | -0.1186 | -0.0613 | -0.1053 | -0.0356 | 0.9308 | -0.4464 |
| O35 | y | -0.5049 | 0.4895 | -0.3468 | 1.3688 | 0.0743 | 0.0197 |
| O35 | z | 2.8883 | 2.4329 | 3.4774 | 0.6235 | -0.0248 | 0.0036 |
| O36 | x | -2.4236 | -1.9164 | -1.2932 | -0.0180 | 0.2815 | -0.1283 |
| O36 | y | 0.1364 | -3.0105 | -0.3991 | 0.1365 | -0.3037 | -0.0454 |
| O36 | z | 0.0244 | 1.3501 | 0.9209 | -0.4645 | -0.1520 | -0.3972 |
| Si1 | x | 0.7600 | -0.4440 | 3.6733 | -0.3902 | 0.0927 | 0.1314 |
| Si1 | y | 2.0795 | -2.4054 | 2.3718 | -0.4349 | -0.2249 | -0.0978 |
| Si1 | z | -4.3404 | 0.1420 | -0.3771 | 0.0234 | -2.0566 | -1.0546 |
| Si2 | x | -0.5325 | -1.3388 | -3.1840 | 1.6339 | 0.6622 | -2.8823 |
| Si2 | y | 1.8365 | -3.3042 | 1.9897 | -1.1645 | 0.1618 | 0.4474 |
| Si2 | z | -4.0099 | 0.0677 | -1.1849 | -0.4791 | 1.7419 | 1.0142 |
| Si3 | x | 0.0149 | 0.0320 | 0.0791 | 0.1588 | 0.3522 | 0.2726 |
| Si3 | y | 1.0878 | -3.6070 | 0.6553 | -0.9675 | -0.0884 | -0.1424 |
| Si3 | z | -0.4002 | 0.0421 | -2.4538 | -2.1516 | 0.1636 | -0.0274 |
| Si4 | x | -0.0149 | -0.0320 | -0.0791 | -0.1588 | -0.3522 | -0.2726 |
| Si4 | y | -1.0878 | 3.6070 | -0.6553 | 0.9675 | 0.0884 | 0.1424 |
| Si4 | z | 0.4002 | -0.0421 | 2.4538 | 2.1516 | -0.1636 | 0.0274 |
| Si5 | x | -0.8024 | -1.5192 | -3.4076 | -1.6042 | 1.0097 | -0.0702 |
| Si5 | y | -1.5756 | 1.9346 | -1.2493 | 0.2472 | 0.6039 | 0.2725 |
| Si5 | z | 5.7962 | -0.0960 | 1.4864 | -1.6242 | 3.9330 | 0.0833 |
| Si6 | x | 0.8828 | 1.1858 | 3.2990 | -0.9856 | -0.1636 | 1.0513 |
| Si6 | y | -1.4563 | 4.8556 | -1.5951 | 1.3157 | -0.2115 | -0.2246 |
| Si6 | z | 5.0518 | 0.7635 | 2.3006 | -0.1815 | -3.4586 | 0.5603 |
| Si7 | x | 0.8024 | 1.5192 | 3.4076 | 1.6042 | -1.0097 | 0.0702 |
| Si7 | y | 1.5756 | -1.9346 | 1.2493 | -0.2472 | -0.6039 | -0.2725 |
| Si7 | z | -5.7962 | 0.0960 | -1.4864 | 1.6242 | -3.9330 | -0.0833 |
| Si8 | x | -0.8828 | -1.1858 | -3.2990 | 0.9856 | 0.1636 | -1.0513 |
| Si8 | y | 1.4563 | -4.8556 | 1.5951 | -1.3157 | 0.2115 | 0.2246 |
| Si8 | z | -5.0518 | -0.7635 | -2.3006 | 0.1815 | 3.4586 | -0.5603 |
| Si9 | x | 0.1054 | 0.1229 | 0.0411 | 0.2263 | 0.6141 | 0.1725 |
| Si9 | y | 1.2420 | -3.0525 | 0.5721 | -1.2965 | 0.0075 | -0.1527 |
| Si9 | z | -1.0775 | 1.6173 | -2.1367 | -0.2728 | 0.0694 | -0.0132 |
| Si10 | x | -0.1054 | -0.1229 | -0.0411 | -0.2263 | -0.6141 | -0.1725 |
| Si10 | y | -1.2420 | 3.0525 | -0.5721 | 1.2965 | -0.0075 | 0.1527 |
| Si10 | z | 1.0775 | -1.6173 | 2.1367 | 0.2728 | -0.0694 | 0.0132 |
| Si11 | x | -0.7600 | 0.4440 | -3.6733 | 0.3902 | -0.0927 | -0.1314 |
| Si11 | y | -2.0795 | 2.4054 | -2.3718 | 0.4349 | 0.2249 | 0.0978 |
| Si11 | z | 4.3404 | -0.1420 | 0.3771 | -0.0234 | 2.0566 | 1.0546 |
| Si12 | x | 0.5325 | 1.3388 | 3.1840 | -1.6339 | -0.6622 | 2.8823 |
| Si12 | y | -1.8365 | 3.3042 | -1.9897 | 1.1645 | -0.1618 | -0.4474 |
| Si12 | z | 4.0099 | -0.0677 | 1.1849 | 0.4791 | -1.7419 | -1.0142 |
| Sr1 | x | -1.3709 | 0.4336 | -1.3792 | -0.6943 | -0.0083 | -0.1482 |
| Sr1 | y | -0.3362 | -0.1666 | -0.2657 | -0.0919 | 0.5006 | 0.3994 |
| Sr1 | z | 0.1973 | -0.1340 | 0.1878 | -0.2381 | 0.4625 | -0.5104 |
| Sr2 | x | 1.3709 | -0.4336 | 1.3792 | 0.6943 | 0.0083 | 0.1482 |
| Sr2 | y | 0.3362 | 0.1666 | 0.2657 | 0.0919 | -0.5006 | -0.3994 |
| Sr2 | z | -0.1973 | 0.1340 | -0.1878 | 0.2381 | -0.4625 | 0.5104 |
| Sr3 | x | -1.2939 | 0.3805 | -1.3715 | -0.7587 | -0.0497 | -0.0154 |
| Sr3 | y | 0.2170 | -0.2654 | -0.0758 | 0.0261 | 0.4686 | 0.2369 |
| Sr3 | z | -0.2069 | 0.0733 | -0.0926 | 0.2444 | 0.4823 | -0.7056 |
| Sr4 | x | 1.2939 | -0.3805 | 1.3715 | 0.7587 | 0.0497 | 0.0154 |
| Sr4 | y | -0.2170 | 0.2654 | 0.0758 | -0.0261 | -0.4686 | -0.2369 |
| Sr4 | z | 0.2069 | -0.0733 | 0.0926 | -0.2444 | -0.4823 | 0.7056 |
| Cd1 | x | -0.1661 | 0.0592 | -0.5194 | -0.5460 | 0.8413 | 0.4761 |
| Cd1 | y | -0.4420 | -1.4261 | 0.0639 | -0.4635 | -0.0070 | 0.4836 |
| Cd1 | z | 0.8796 | -0.8784 | -0.0273 | -0.1662 | -0.1059 | -0.0396 |
| Cd2 | x | 0.1661 | -0.0592 | 0.5194 | 0.5460 | -0.8413 | -0.4761 |
| Cd2 | y | 0.4420 | 1.4261 | -0.0639 | 0.4635 | 0.0070 | -0.4836 |
| Cd2 | z | -0.8796 | 0.8784 | 0.0273 | 0.1662 | 0.1059 | 0.0396 |
| Pb1 | x | -0.1679 | 0.6680 | -0.8371 | 0.4723 | 0.1116 | -0.2912 |
| Pb1 | y | 3.1114 | 9.7614 | 1.2266 | -0.5533 | -0.1682 | 0.7792 |
| Pb1 | z | -2.6494 | -0.6394 | -4.2302 | 0.9654 | -0.4050 | -0.1925 |
| Pb2 | x | 0.5281 | 0.0698 | 0.9668 | -0.3100 | -0.1764 | 0.9754 |
| Pb2 | y | -0.9208 | -7.2433 | -0.0407 | 1.1510 | 0.4450 | -1.1069 |
| Pb2 | z | 3.5987 | 1.5471 | 6.2105 | -1.0555 | 0.4871 | 0.3133 |
| Pb3 | x | -0.1876 | 0.0861 | -1.0484 | 0.1941 | 1.4411 | 0.6997 |
| Pb3 | y | 0.3607 | -1.3957 | 0.4310 | -1.0625 | -0.1376 | 0.4296 |
| Pb3 | z | 0.1584 | -0.9226 | 0.2098 | -0.4075 | -0.3109 | 0.2108 |
| Pb4 | x | 0.1876 | -0.0861 | 1.0484 | -0.1941 | -1.4411 | -0.6997 |
| Pb4 | y | -0.3607 | 1.3957 | -0.4310 | 1.0625 | 0.1376 | -0.4296 |
| Pb4 | z | -0.1584 | 0.9226 | -0.2098 | 0.4075 | 0.3109 | -0.2108 |
| Pb5 | x | -0.5281 | -0.0698 | -0.9668 | 0.3100 | 0.1764 | -0.9754 |
| Pb5 | y | 0.9208 | 7.2433 | 0.0407 | -1.1510 | -0.4450 | 1.1069 |
| Pb5 | z | -3.5987 | -1.5471 | -6.2105 | 1.0555 | -0.4871 | -0.3133 |
| Pb6 | x | 0.1679 | -0.6680 | 0.8371 | -0.4723 | -0.1116 | 0.2912 |
| Pb6 | y | -3.1114 | -9.7614 | -1.2266 | 0.5533 | 0.1682 | -0.7792 |
| Pb6 | z | 2.6494 | 0.6394 | 4.2302 | -0.9654 | 0.4050 | 0.1925 |

Summing over the atoms with a mode's eigenvector, over the roots of the masses, gives its Raman tensor, in Å²/√amu. A degenerate mode has one for each partner.

| cm⁻¹ | Symmetry | xx | yy | zz | yz | xz | xy |
| --- | --- | --- | --- | --- | --- | --- | --- |
| 43.2 | Ag | 0.109 | 0.110 | 0.118 | -0.008 | 0.047 | 0.034 |
| 45.0 | Ag | -0.121 | -0.157 | -0.220 | -0.026 | -0.067 | -0.038 |
| 50.6 | Ag | -0.005 | 0.007 | -0.041 | -0.042 | 0.038 | -0.044 |
| 54.5 | Ag | -0.025 | -0.002 | -0.062 | -0.008 | -0.025 | -0.009 |
| 59.4 | Ag | 0.083 | -0.173 | 0.033 | 0.045 | 0.059 | -0.128 |
| 65.3 | Ag | 0.096 | 0.000 | 0.084 | 0.019 | 0.054 | -0.094 |
| 73.3 | Ag | -0.044 | 0.115 | -0.241 | -0.054 | -0.079 | 0.156 |
| 76.7 | Ag | -0.021 | -0.437 | 0.102 | 0.067 | -0.006 | -0.091 |
| 85.5 | Ag | 0.102 | 0.149 | 0.200 | -0.074 | -0.021 | -0.054 |
| 92.0 | Ag | 0.177 | 0.457 | -0.057 | -0.066 | -0.030 | -0.020 |
| 92.9 | Ag | -0.189 | -0.278 | -0.096 | 0.075 | -0.066 | 0.035 |
| 97.9 | Ag | -0.044 | 0.268 | -0.203 | 0.048 | -0.045 | -0.014 |
| 102.4 | Ag | 0.417 | 0.733 | 0.643 | -0.151 | 0.124 | 0.114 |
| 109.6 | Ag | 0.088 | 0.169 | -0.180 | 0.089 | 0.044 | -0.044 |
| 115.6 | Ag | 0.022 | -0.144 | 0.022 | 0.000 | -0.131 | -0.050 |
| 121.7 | Ag | 0.401 | 0.409 | 0.147 | 0.028 | -0.331 | 0.060 |
| 125.8 | Ag | -0.423 | 0.287 | 0.254 | -0.276 | -0.171 | 0.044 |
| 129.3 | Ag | 0.187 | -0.358 | 0.192 | -0.140 | 0.016 | 0.028 |
| 137.7 | Ag | -0.270 | -0.150 | -0.087 | -0.017 | -0.012 | -0.172 |
| 142.8 | Ag | -0.275 | -0.351 | 0.100 | -0.147 | 0.070 | -0.064 |
| 145.2 | Ag | -0.079 | -0.228 | -0.021 | -0.053 | -0.050 | -0.074 |
| 151.5 | Ag | -0.419 | -0.291 | -0.014 | -0.049 | -0.035 | 0.075 |
| 156.4 | Ag | -0.489 | -0.315 | -0.405 | 0.028 | -0.035 | -0.037 |
| 171.5 | Ag | -0.108 | -0.365 | -0.432 | 0.162 | 0.003 | -0.160 |
| 173.7 | Ag | 0.079 | 0.123 | -0.302 | -0.076 | -0.063 | 0.376 |
| 179.4 | Ag | 0.297 | 0.181 | -0.293 | -0.064 | -0.037 | 0.038 |
| 191.6 | Ag | -0.556 | 0.042 | 0.197 | 0.001 | -0.355 | -0.011 |
| 199.7 | Ag | 0.279 | -0.326 | -0.206 | -0.018 | 0.179 | 0.129 |
| 204.6 | Ag | 0.799 | 0.025 | 0.226 | -0.123 | -0.153 | -0.340 |
| 207.0 | Ag | 0.563 | 0.086 | -0.061 | 0.068 | 0.088 | 0.267 |
| 209.4 | Ag | -0.631 | 0.109 | -0.085 | 0.057 | -0.077 | -0.231 |
| 215.3 | Ag | 0.419 | 0.066 | -0.084 | -0.065 | 0.197 | -0.086 |
| 225.4 | Ag | -0.544 | -0.321 | -0.331 | 0.138 | 0.443 | -0.143 |
| 231.6 | Ag | -0.128 | 0.131 | -0.085 | 0.047 | 0.277 | 0.121 |
| 244.8 | Ag | -0.615 | -0.586 | -0.340 | -0.248 | -0.075 | -0.137 |
| 245.6 | Ag | 0.129 | 0.229 | -0.056 | 0.501 | 0.095 | 0.077 |
| 279.4 | Ag | 0.131 | -0.220 | 0.270 | -0.104 | -0.405 | 0.270 |
| 282.6 | Ag | 0.307 | 0.316 | 0.071 | -0.096 | -0.122 | 0.210 |
| 286.5 | Ag | 0.279 | -0.116 | 0.138 | 0.028 | -0.221 | 0.179 |
| 291.3 | Ag | -0.591 | 0.790 | -0.143 | 0.172 | 0.315 | 0.227 |
| 298.0 | Ag | 0.074 | 0.778 | 0.101 | 0.426 | -0.277 | 0.240 |
| 301.3 | Ag | 0.060 | 0.180 | 0.081 | 0.177 | -0.157 | -0.220 |
| 308.1 | Ag | -0.297 | -0.009 | -0.041 | 0.211 | -0.362 | -0.254 |
| 323.0 | Ag | -0.233 | 0.442 | 0.014 | 0.319 | -0.130 | 0.111 |
| 329.8 | Ag | -0.119 | -0.073 | -0.086 | -0.041 | -0.338 | 0.014 |
| 337.2 | Ag | 0.119 | -0.120 | 0.007 | -0.230 | -0.212 | -0.104 |
| 361.8 | Ag | -0.012 | 0.031 | -0.066 | -0.062 | -0.329 | 0.010 |
| 374.2 | Ag | 0.295 | 0.043 | 0.203 | -0.345 | 0.007 | 0.070 |
| 380.2 | Ag | 0.268 | 0.230 | 0.232 | -0.332 | -0.047 | 0.110 |
| 381.2 | Ag | -0.055 | 0.013 | 0.011 | -0.052 | -0.036 | 0.060 |
| 397.5 | Ag | 0.061 | -0.020 | 0.041 | 0.156 | -0.046 | -0.034 |
| 415.4 | Ag | 0.621 | 0.872 | 0.262 | 0.419 | -0.069 | 0.020 |
| 422.7 | Ag | 0.190 | 0.570 | 0.145 | 0.251 | 0.096 | -0.072 |
| 433.2 | Ag | -0.086 | -0.216 | -0.044 | -0.171 | -0.018 | 0.005 |
| 448.6 | Ag | 0.013 | -0.038 | -0.100 | -0.021 | 0.022 | -0.089 |
| 450.8 | Ag | 0.388 | 0.229 | 0.337 | 0.006 | -0.081 | 0.109 |
| 459.2 | Ag | 0.684 | 0.167 | 0.368 | -0.134 | 0.072 | -0.052 |
| 460.9 | Ag | 0.202 | -0.254 | 0.408 | -0.345 | -0.064 | -0.036 |
| 474.5 | Ag | -0.034 | -0.015 | 0.097 | -0.094 | 0.349 | -0.250 |
| 478.9 | Ag | 0.500 | 0.170 | 0.106 | -0.212 | -0.034 | 0.074 |
| 483.0 | Ag | -0.030 | 0.177 | -0.074 | 0.193 | 0.091 | -0.099 |
| 487.0 | Ag | 0.359 | 0.449 | 0.048 | -0.018 | -0.039 | -0.016 |
| 495.3 | Ag | 0.056 | -0.338 | -0.096 | -0.207 | -0.029 | 0.110 |
| 502.0 | Ag | 0.039 | 0.196 | -0.038 | 0.023 | 0.034 | -0.057 |
| 568.6 | Ag | 0.223 | -0.482 | -0.305 | 0.136 | 0.050 | 0.017 |
| 576.3 | Ag | 0.058 | -0.249 | -0.036 | -0.066 | -0.056 | 0.044 |
| 647.2 | Ag | 1.925 | 2.784 | 1.478 | -0.036 | 0.028 | -0.117 |
| 654.4 | Ag | 1.185 | 1.619 | 0.859 | 0.008 | 0.081 | -0.068 |
| 725.1 | Ag | 0.254 | -0.881 | -0.164 | -0.166 | 0.180 | -0.142 |
| 733.1 | Ag | 0.478 | 0.239 | 0.229 | -0.193 | -0.488 | 0.105 |
| 739.9 | Ag | -0.961 | 0.358 | -0.218 | 0.082 | -0.189 | 0.359 |
| 748.2 | Ag | 0.231 | -0.022 | -0.040 | -0.075 | -0.207 | 0.024 |
| 848.4 | Ag | -0.336 | 0.155 | -0.129 | 0.057 | -0.038 | -0.062 |
| 871.6 | Ag | 0.284 | 0.085 | 0.065 | -0.137 | -0.308 | 0.016 |
| 900.5 | Ag | -0.973 | 1.399 | -0.277 | 0.252 | -0.086 | -0.027 |
| 909.8 | Ag | 0.498 | -0.707 | 0.167 | -0.118 | 0.427 | -0.202 |
| 911.3 | Ag | -1.828 | 0.540 | -0.556 | 0.008 | 0.160 | 0.115 |
| 915.5 | Ag | 1.109 | -0.933 | 0.241 | -0.849 | -0.652 | 0.786 |
| 927.9 | Ag | -0.677 | 0.516 | 0.302 | -0.094 | -1.189 | 0.103 |
| 929.1 | Ag | -0.075 | 0.298 | 0.301 | -0.148 | 0.932 | 0.116 |
| 940.6 | Ag | -0.123 | 0.886 | 0.282 | 0.469 | -0.773 | 0.613 |
| 944.9 | Ag | -1.968 | -0.377 | -0.297 | 0.560 | -0.697 | -0.248 |
| 948.7 | Ag | -1.618 | -2.493 | -1.221 | 0.210 | -0.195 | -0.115 |
| 953.2 | Ag | -0.090 | -0.197 | 0.447 | 0.014 | 0.404 | -0.138 |
| 955.7 | Ag | 1.531 | 0.109 | 0.071 | 0.312 | -0.438 | -0.313 |
| 970.0 | Ag | -0.122 | -0.457 | 0.073 | -0.505 | 0.018 | 0.301 |
| 994.3 | Ag | -2.069 | -1.078 | -2.797 | 0.188 | 0.356 | -0.573 |
| 1000.8 | Ag | 1.082 | 0.800 | 1.679 | -0.518 | -0.010 | 0.161 |
| 1007.3 | Ag | 1.593 | 0.492 | 2.245 | 0.580 | -0.148 | 0.087 |
| 1032.3 | Ag | 1.473 | -0.053 | 1.285 | 0.395 | -0.056 | -0.014 |

#### The lines of a powder

A powder sees only a tensor's mean a and its anisotropy γ, summed in squares over any partners. The activity, here for each primitive cell, is 45a² + 7γ², and the depolarisation ratio is 3γ²/(45a² + 4γ²), which is 0.75 unless the mode keeps the whole symmetry. For the strongest line, at 102 cm⁻¹ (Ag), a² = 0.3574 and γ² = 0.2332 Å⁴/amu, so 45a² + 7γ² = 17.71. A line's area is the activity times (ν₀ − ν)⁴ (n + 1)/ν, where ν₀ is the laser's 18,797 cm⁻¹ and n is the mode's occupation, here 1.576 at 300 K. As the share of the light that is sent straight back, this line's is 38.5 × 10⁻⁹ per cm and steradian.

| cm⁻¹ | Symmetry | a² | γ² | Activity (Å⁴/amu) | Depolarisation | Area (strongest = 100) | Kinetic energy and motion |
| --- | --- | --- | --- | --- | --- | --- | --- |
| 43.2 | Ag | 0.0126 | 0.0105 | 0.641 | 0.05 | 18.0 | Pb 68% |
| 45.0 | Ag | 0.0275 | 0.0272 | 1.43 | 0.06 | 37.2 | Pb 88% |
| 50.6 | Ag | 0.0002 | 0.0173 | 0.129 | 0.68 | 2.7 | Pb 81% |
| 54.5 | Ag | 0.0009 | 0.0051 | 0.0756 | 0.25 | 1.4 | Pb 60%, Cd 30% |
| 59.4 | Ag | 0.0004 | 0.121 | 0.861 | 0.73 | 13.3 | Pb 86% |
| 65.3 | Ag | 0.0036 | 0.0445 | 0.474 | 0.39 | 6.1 | Pb 80% |
| 73.3 | Ag | 0.0032 | 0.195 | 1.51 | 0.63 | 15.7 | Pb 49%, Cd 33% |
| 76.7 | Ag | 0.0140 | 0.278 | 2.57 | 0.48 | 24.6 | Pb 82% |
| 85.5 | Ag | 0.0225 | 0.0336 | 1.25 | 0.09 | 9.8 | Sr 26%, Cd 24%, Pb 23% |
| 92.0 | Ag | 0.0370 | 0.216 | 3.17 | 0.26 | 21.8 | Pb 73% |
| 92.9 | Ag | 0.0352 | 0.0585 | 1.99 | 0.10 | 13.4 | Sr 59% |
| 97.9 | Ag | 0.0001 | 0.186 | 1.30 | 0.75 | 8.0 | Pb 65% |
| 102.4 | Ag | 0.357 | 0.233 | 17.7 | 0.04 | 100.0 | O 32%, Pb 30% |
| 109.6 | Ag | 0.0006 | 0.135 | 0.976 | 0.71 | 4.9 | O 36%, Sr 28%, Si 18% |
| 115.6 | Ag | 0.0011 | 0.0865 | 0.655 | 0.66 | 3.0 | Sr 46%, O 23% |
| 121.7 | Ag | 0.102 | 0.408 | 7.44 | 0.20 | 30.9 | Sr 44%, O 40% |
| 125.8 | Ag | 0.0016 | 0.805 | 5.70 | 0.73 | 22.3 | Sr 41%, O 31% |
| 129.3 | Ag | 0 | 0.362 | 2.54 | 0.75 | 9.5 | O 38%, Sr 25%, Si 18% |
| 137.7 | Ag | 0.0285 | 0.117 | 2.10 | 0.20 | 7.0 | O 55%, Si 21%, Sr 15% |
| 142.8 | Ag | 0.0306 | 0.266 | 3.24 | 0.33 | 10.2 | O 50%, Sr 23%, Si 17% |
| 145.2 | Ag | 0.0119 | 0.0666 | 1.00 | 0.25 | 3.1 | Sr 41%, O 36% |
| 151.5 | Ag | 0.0581 | 0.157 | 3.71 | 0.14 | 10.5 | O 56%, Si 23% |
| 156.4 | Ag | 0.163 | 0.0329 | 7.55 | 0.01 | 20.3 | O 45%, Sr 29% |
| 171.5 | Ag | 0.0910 | 0.243 | 5.80 | 0.14 | 13.3 | O 49%, Sr 19%, Si 18% |
| 173.7 | Ag | 0.0011 | 0.616 | 4.36 | 0.73 | 9.8 | O 61%, Si 25%; turns Si₃O₉ groups |
| 179.4 | Ag | 0.0038 | 0.314 | 2.37 | 0.66 | 5.1 | O 43%, Cd 21%, Sr 17% |
| 191.6 | Ag | 0.0112 | 0.852 | 6.46 | 0.65 | 12.4 | O 63%, Si 17% |
| 199.7 | Ag | 0.0071 | 0.455 | 3.51 | 0.64 | 6.3 | O 83%; bends Si₃O₉ groups |
| 204.6 | Ag | 0.123 | 0.947 | 12.1 | 0.31 | 20.9 | O 67%, Si 16% |
| 207.0 | Ag | 0.0383 | 0.569 | 5.71 | 0.43 | 9.6 | O 66%, Si 20% |
| 209.4 | Ag | 0.0410 | 0.629 | 6.25 | 0.43 | 10.3 | O 61%, Sr 20%, Si 18% |
| 215.3 | Ag | 0.0179 | 0.351 | 3.26 | 0.48 | 5.2 | O 71% |
| 225.4 | Ag | 0.159 | 0.755 | 12.4 | 0.22 | 18.3 | O 60%, Sr 26% |
| 231.6 | Ag | 0.0008 | 0.338 | 2.40 | 0.73 | 3.4 | O 80%, Si 16%; bends Si₃O₉ groups |
| 244.8 | Ag | 0.263 | 0.327 | 14.1 | 0.07 | 18.2 | O 82%; bends Si₃O₉ groups |
| 245.6 | Ag | 0.0102 | 0.861 | 6.49 | 0.66 | 8.3 | O 84%; bends Si₃O₉ groups |
| 279.4 | Ag | 0.0037 | 0.934 | 6.70 | 0.72 | 7.0 | O 89%; bends Si₃O₉ groups |
| 282.6 | Ag | 0.0535 | 0.263 | 4.25 | 0.23 | 4.4 | O 88%; bends Si₃O₉ groups |
| 286.5 | Ag | 0.0101 | 0.365 | 3.01 | 0.57 | 3.0 | O 86%; bends Si₃O₉ groups |
| 291.3 | Ag | 0.0003 | 2.03 | 14.2 | 0.75 | 14.0 | O 90%; bends Si₃O₉ groups |
| 298.0 | Ag | 0.101 | 1.42 | 14.5 | 0.42 | 13.8 | O 94%; bends Si₃O₉ groups |
| 301.3 | Ag | 0.0114 | 0.325 | 2.79 | 0.54 | 2.6 | O 94%; bends Si₃O₉ groups |
| 308.1 | Ag | 0.0134 | 0.795 | 6.16 | 0.63 | 5.6 | O 87%; bends Si₃O₉ groups |
| 323.0 | Ag | 0.0055 | 0.743 | 5.45 | 0.69 | 4.6 | O 90%; bends Si₃O₉ groups |
| 329.8 | Ag | 0.0086 | 0.350 | 2.84 | 0.59 | 2.3 | O 88%; bends Si₃O₉ groups |
| 337.2 | Ag | 0 | 0.369 | 2.58 | 0.75 | 2.0 | O 91%; bends Si₃O₉ groups |
| 361.8 | Ag | 0.0002 | 0.345 | 2.42 | 0.74 | 1.7 | O 78%, Si 20%; bends Si₃O₉ groups |
| 374.2 | Ag | 0.0325 | 0.420 | 4.41 | 0.40 | 3.0 | O 83%, Si 16%; bends Si₃O₉ groups |
| 380.2 | Ag | 0.0592 | 0.374 | 5.29 | 0.27 | 3.5 | O 81%, Si 18%; bends Si₃O₉ groups |
| 381.2 | Ag | 0.0001 | 0.0271 | 0.194 | 0.72 | 0.1 | O 77%, Si 22%; bends Si₃O₉ groups |
| 397.5 | Ag | 0.0007 | 0.0881 | 0.650 | 0.68 | 0.4 | O 67%, Si 32%; bends Si₃O₉ groups |
| 415.4 | Ag | 0.342 | 0.824 | 21.2 | 0.13 | 12.4 | O 83%; bends Si₃O₉ groups |
| 422.7 | Ag | 0.0909 | 0.396 | 6.86 | 0.21 | 3.9 | O 63%, Si 36%; bends Si₃O₉ groups |
| 433.2 | Ag | 0.0133 | 0.113 | 1.39 | 0.32 | 0.8 | O 69%, Si 31%; bends Si₃O₉ groups |
| 448.6 | Ag | 0.0018 | 0.0360 | 0.331 | 0.48 | 0.2 | O 72%, Si 27%; bends Si₃O₉ groups |
| 450.8 | Ag | 0.101 | 0.0755 | 5.07 | 0.05 | 2.6 | O 72%, Si 27%; bends Si₃O₉ groups |
| 459.2 | Ag | 0.165 | 0.282 | 9.41 | 0.10 | 4.8 | O 73%, Si 26%; bends Si₃O₉ groups |
| 460.9 | Ag | 0.0140 | 0.717 | 5.65 | 0.61 | 2.9 | O 73%, Si 26%; bends Si₃O₉ groups |
| 474.5 | Ag | 0.0003 | 0.594 | 4.17 | 0.75 | 2.0 | O 73%, Si 26%; bends Si₃O₉ groups |
| 478.9 | Ag | 0.0668 | 0.288 | 5.03 | 0.21 | 2.4 | O 82%, Si 17%; bends Si₃O₉ groups |
| 483.0 | Ag | 0.0006 | 0.219 | 1.56 | 0.73 | 0.7 | O 76%, Si 23%; bends Si₃O₉ groups |
| 487.0 | Ag | 0.0814 | 0.139 | 4.64 | 0.10 | 2.2 | O 84%; bends Si₃O₉ groups |
| 495.3 | Ag | 0.0158 | 0.286 | 2.71 | 0.46 | 1.2 | O 87%; bends Si₃O₉ groups |
| 502.0 | Ag | 0.0043 | 0.0577 | 0.598 | 0.41 | 0.3 | O 80%, Si 19%; bends Si₃O₉ groups |
| 568.6 | Ag | 0.0355 | 0.467 | 4.87 | 0.40 | 1.9 | O 71%, Si 29%; bends Si₃O₉ groups |
| 576.3 | Ag | 0.0057 | 0.102 | 0.974 | 0.46 | 0.4 | O 73%, Si 26%; bends Si₃O₉ groups |
| 647.2 | Ag | 4.25 | 1.37 | 201 | 0.02 | 64.8 | O 81%, Si 19%; stretches Si–O symmetrically |
| 654.4 | Ag | 1.49 | 0.470 | 70.4 | 0.02 | 22.4 | O 81%, Si 19%; stretches Si–O symmetrically |
| 725.1 | Ag | 0.0696 | 1.23 | 11.7 | 0.46 | 3.3 | O 53%, Si 47%; stretches Si–O |
| 733.1 | Ag | 0.0996 | 0.919 | 10.9 | 0.34 | 3.0 | O 51%, Si 49%; stretches Si–O |
| 739.9 | Ag | 0.0748 | 1.83 | 16.2 | 0.51 | 4.4 | O 56%, Si 44%; stretches Si–O |
| 748.2 | Ag | 0.0032 | 0.216 | 1.65 | 0.64 | 0.4 | O 53%, Si 47%; stretches Si–O |
| 848.4 | Ag | 0.0107 | 0.208 | 1.94 | 0.48 | 0.4 | O 80%, Si 20%; stretches Si–O out of phase |
| 871.6 | Ag | 0.0209 | 0.387 | 3.65 | 0.47 | 0.8 | O 78%, Si 22%; stretches Si–O out of phase |
| 900.5 | Ag | 0.0025 | 4.68 | 32.8 | 0.75 | 7.0 | O 66%, Si 34%; stretches Si–O |
| 909.8 | Ag | 0.0002 | 1.87 | 13.1 | 0.75 | 2.8 | O 70%, Si 30%; stretches Si–O |
| 911.3 | Ag | 0.378 | 4.33 | 47.3 | 0.38 | 9.9 | O 66%, Si 34%; stretches Si–O |
| 915.5 | Ag | 0.0193 | 8.45 | 60.0 | 0.73 | 12.5 | O 71%, Si 29%; stretches Si–O |
| 927.9 | Ag | 0.0022 | 5.51 | 38.7 | 0.75 | 7.9 | O 72%, Si 28%; stretches Si–O |
| 929.1 | Ag | 0.0305 | 2.85 | 21.3 | 0.67 | 4.4 | O 75%, Si 25%; stretches Si–O |
| 940.6 | Ag | 0.121 | 4.35 | 35.9 | 0.57 | 7.2 | O 63%, Si 37%; stretches Si–O out of phase |
| 944.9 | Ag | 0.776 | 5.25 | 71.7 | 0.28 | 14.3 | O 64%, Si 36%; stretches Si–O |
| 948.7 | Ag | 3.16 | 1.56 | 153 | 0.03 | 30.4 | O 75%, Si 25%; stretches Si–O |
| 953.2 | Ag | 0.0029 | 0.904 | 6.46 | 0.72 | 1.3 | O 65%, Si 34%; stretches Si–O |
| 955.7 | Ag | 0.325 | 3.24 | 37.3 | 0.35 | 7.3 | O 62%, Si 38%; stretches Si–O |
| 970.0 | Ag | 0.0284 | 1.25 | 10.0 | 0.60 | 1.9 | O 59%, Si 41%; stretches Si–O out of phase |
| 994.3 | Ag | 3.92 | 3.70 | 203 | 0.06 | 37.9 | O 59%, Si 41%; stretches Si–O |
| 1000.8 | Ag | 1.41 | 1.49 | 73.8 | 0.06 | 13.7 | O 57%, Si 43%; stretches Si–O |
| 1007.3 | Ag | 2.08 | 3.45 | 118 | 0.10 | 21.7 | O 57%, Si 43%; stretches Si–O |
| 1032.3 | Ag | 0.813 | 2.56 | 54.5 | 0.16 | 9.7 | O 54%, Si 46%; stretches Si–O out of phase |

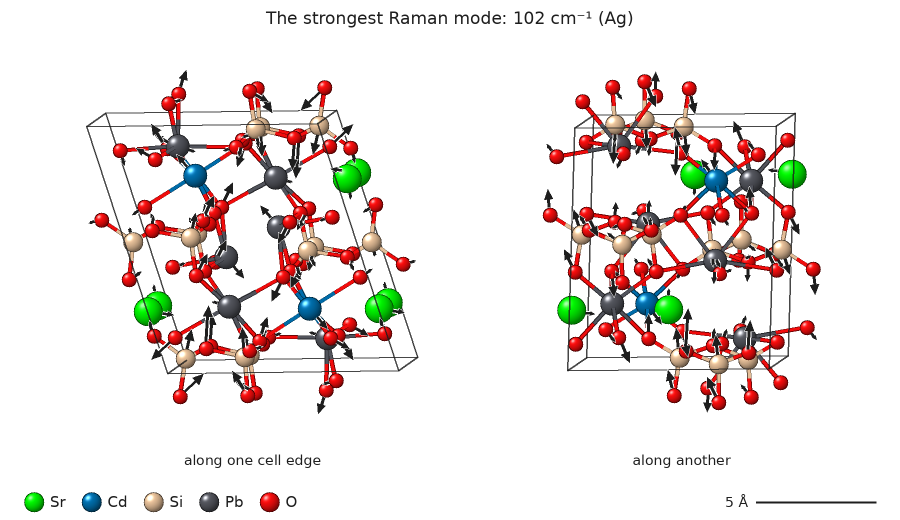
The strongest Raman mode of ordering F1-13 (P-1), at 102 cm⁻¹ (Ag). Its kinetic energy and motion: O 32%, Pb 30%. The arrows give the atoms' displacements, much enlarged and seen along two edges of the cell. Those under 15% of the largest are left out.

With each line a Lorentzian of 6 cm⁻¹, an assumed width, the spectrum's peaks are as follows, in % of the tallest.

| cm⁻¹ | Height |
| --- | --- |
| 44 | 49.4 |
| 60 | 18.3 |
| 65 | 14.2 |
| 76 | 34.5 |
| 92 | 44.8 |
| 102 | 100.0 |
| 122 | 42.0 |
| 138 | 14.9 |
| 143 | 17.7 |
| 156 | 24.4 |
| 172 | 22.0 |
| 192 | 15.3 |
| 205 | 31.7 |
| 225 | 19.9 |
| 245 | 25.3 |
| 280 | 10.9 |
| 291 | 17.3 |
| 298 | 17.2 |
| 308 | 7.7 |
| 323 | 5.5 |
| 330 | 3.7 |
| 337 | 2.9 |
| 362 | 2.2 |
| 374 | 3.8 |
| 380 | 4.3 |
| 398 | 1.1 |
| 416 | 12.2 |
| 422 | 5.7 |
| 433 | 1.6 |
| 451 | 3.6 |
| 460 | 7.2 |
| 476 | 3.3 |
| 479 | 3.7 |
| 486 | 3.0 |
| 495 | 1.8 |
| 569 | 1.9 |
| 647 | 62.7 |
| 654 | 29.8 |
| 725 | 3.7 |
| 733 | 4.0 |
| 740 | 4.8 |
| 848 | 0.6 |
| 872 | 1.1 |
| 901 | 8.2 |
| 912 | 16.5 |
| 915 | 16.8 |
| 928 | 13.5 |
| 948 | 36.1 |
| 970 | 3.8 |
| 994 | 38.6 |
| 1000 | 22.8 |
| 1007 | 24.4 |
| 1032 | 9.7 |

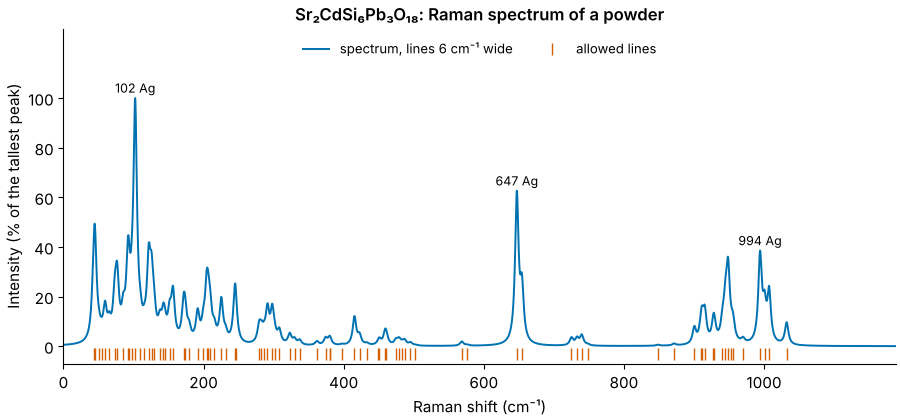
The Stokes Raman spectrum of a powder of ordering F1-13 (P-1), for a laser at 532 nm and 300 K, with resonance left out, with an assumed width of 6 cm⁻¹. The ticks mark every real line that symmetry allows.

#### Error bars

The program's estimate of 0.164 Å² is 2% of the largest slope, 9.76 Å². An area goes as a slope's square, so the strongest lines' areas are within about 4%, and weak lines' less well.

The error bars are numerical, and rounded up. They leave out the functional's own error, which is usually the larger, and all effects of temperature.

### The polymorph's average

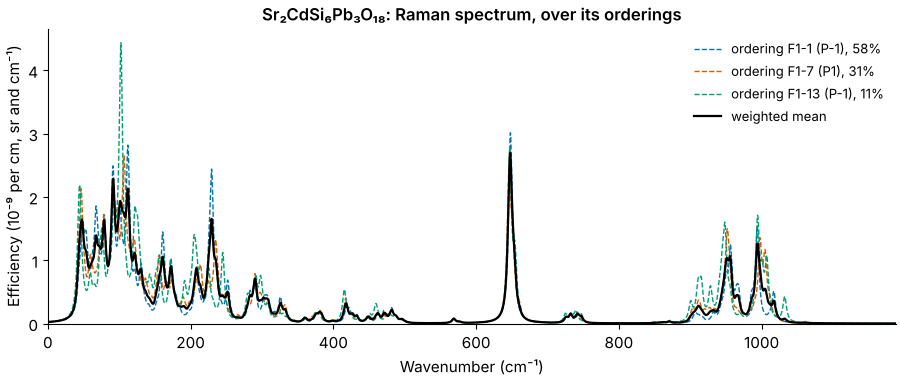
The Raman spectrum of each ordering that was calculated, with the share of the polymorph that it stands for at 300 K, and their mean, weighted by those shares alone. Real disorder would also widen the lines.


```
Our DFT code, r²SCAN, the Raman tensors by third-order perturbation theory: 60 atoms (P-1 at rest), 2×2×2 k-points, 500 eV, 20 s on one NVIDIA H100 GPU
Our DFT code, r²SCAN, the Raman tensors by third-order perturbation theory: 60 atoms (P1 at rest), 2×2×2 k-points, 500 eV, 25 s on one NVIDIA H100 GPU
Our DFT code, r²SCAN, the Raman tensors by third-order perturbation theory: 60 atoms (P-1 at rest), 2×2×2 k-points, 500 eV, 13 s on one NVIDIA H100 GPU
```

### Limits

The polarisability is the static one. Widths are assumed, and overtones and longitudinal lines are left out.

## Isotope shifts of the vibrations: polymorph F1 of Sr2CdSi6Pb3O18

### Ordering F1-1 (P-1)

It stands for 58% of the polymorph at 300 K. Its modes are its own, so what follows isn't averaged with other orderings.

The modes are from r²SCAN+rVV10, in our DFT code.

Changing an isotope changes the masses and leaves the force constants alone, so the shifts show which atoms each line belongs to. The dynamical matrix was built again from the force constants that were calculated for the vibrations at Γ, with each of the elements below in turn given another mass, and modes were paired by the overlap of their eigenvectors. A star marks a pair whose squared overlap is under 0.7, where the new mass mixes neighbouring modes and the shift means little. The masses are physical constants.

| Element | Usual mass (amu) | Substituted mass (amu) |
| --- | --- | --- |
| O | 15.999 | 17.999 |
| Si | 28.085 | 29.974 |
| Sr | 87.620 | 85.909 |
| Cd | 112.414 | 115.905 |

| cm⁻¹ | Symmetry | O's share (%), and shift with ¹⁸O (cm⁻¹) | Si's share (%), and shift with ³⁰Si (cm⁻¹) | Sr's share (%), and shift with ⁸⁶Sr (cm⁻¹) | Cd's share (%), and shift with ¹¹⁶Cd (cm⁻¹) |
| --- | --- | --- | --- | --- | --- |
| 42.5 | Au | 9, -0.25 | 6, -0.08 | 1, 0.01 | 1, -0.01 |
| 43.9 | Ag | 11, -0.30 | 4, -0.05 | 3, 0.01 | 9, -0.06 |
| 48.6 | Ag | 6, -0.19 | 3, -0.05 | 5, 0.02 | 2, -0.01 |
| 53.5 | Ag | 8, -0.26 | 4, -0.07 | 8, 0.04 | 23, -0.20 |
| 55.5 | Au | 9, -0.31 | 4, -0.07 | 7, 0.04 | 9, -0.08 |
| 56.6 | Ag | 3, -0.12 | 2, -0.04 | 4, 0.02 | 10, -0.08 |
| 58.9 | Au | 14, -0.52 | 8, -0.17 | 2, 0.01 | 5, -0.05 |
| 62.5 | Ag | 9, -0.34 | 5, -0.10 | 14, 0.09 | 3, -0.03 |
| 63.8 | Au | 7, -0.27 | 3, -0.06 | 4, 0.02 | 5, -0.05 |
| 66.3 | Au | 5, -0.18 | 2, -0.03 | 1, 0.01 | 4, -0.04 |
| 67.6 | Ag | 6, -0.26 | 2, -0.04 | 7, 0.05 | 1, -0.01 |
| 71.4 | Ag | 10, -0.44 | 5, -0.12 | 16, 0.11 | 16, -0.19 |
| 74.3 | Ag | 6, -0.26 | 3, -0.07 | 23, 0.17 | 24, -0.27 |
| 77.8 | Au | 8, -0.40 | 3, -0.09 | 21, 0.16 | 24, -0.29 |
| 79.2 | Ag | 4, -0.19 | 1, -0.04 | 7, 0.05 | 6, -0.06 |
| 81.3 | Au | 8, -0.39 | 4, -0.10 | 7, 0.06 | 12, -0.16 |
| 86.7 | Au | 7, -0.44 | 3, -0.10 | 18, 0.15 | 30, -0.39 |
| 88.1 | Ag | 14, -0.78 | 7, -0.21 | 13, 0.11 | 10, -0.15 |
| 91.0 | Au | 11, -0.67 | 4, -0.15 | 44, 0.38 | 2, -0.04 |
| 91.3 | Ag | 5, -0.27 | 3, -0.08 | 6, 0.05 | 16, -0.21 |
| 91.8 | Au | 20, -1.09 | 8, -0.22 | 27, 0.26 | 25, -0.32 |
| 100.6 | Au | 47, -2.79 | 12, -0.41 | 16, 0.16 | 12, -0.18 |
| 100.7 | Ag | 22, -1.42 | 11, -0.38 | 37, 0.37 | 11, -0.17 |
| 104.6 | Ag | 23, -1.45 | 9, -0.33 | 17, 0.18 | 32, -0.52 |
| 112.1 | Ag | 34, -2.57 | 17, -0.65 | 12, 0.13 | 19, -0.34 |
| 113.0 | Au | 25, -1.73 | 10, -0.37 | 19, 0.21 | 21, -0.38 |
| 113.9 | Ag | 29, -1.84 | 12, -0.43 | 45, 0.50 | 4, -0.07 |
| 119.2 | Au | 46, -3.43 | 21, -0.82 | 13, 0.15 | 6, -0.10 |
| 122.0 | Ag | 27, -2.17 | 9, -0.38 | 49, 0.58 | 5, -0.08 |
| 129.0 | Au | 32, -2.65 | 9, -0.37 | 41, 0.51 | 5, -0.11 |
| 129.6 | Ag | 37, -3.51 | 13, -0.62 | 28, 0.34 | 18, -0.36 |
| 131.1 | Ag | 43, -3.04 | 17, -0.69 | 28, 0.38 | 4, -0.07 |
| 134.3 | Au | 48, -3.88 | 13, -0.62 | 32, 0.41 | 0, -0.01 |
| 135.6 | Au | 40, -3.02 | 10, -0.44 | 20, 0.29 | 21, -0.45 |
| 136.2 | Ag | 50, -3.92 | 14, -0.64 | 20, 0.28 | 8, -0.17 |
| 138.4 | Au | 38, -3.19 | 9, -0.45 | 30, 0.42 | 16, -0.34 |
| 141.6 | Ag | 55, -4.33 | 16, -0.75 | 23, 0.33 | 5, -0.11 |
| 145.3 | Au | 36, -3.13 | 13, -0.65 | 29, 0.42 | 14, -0.30 |
| 147.9 | Au | 55, -4.67 | 20, -0.97 | 8, 0.11 | 0, 0.00 |
| 152.7 | Ag | 58, -5.19 | 26, -1.31 | 7, 0.11 | 4, -0.10 |
| 160.8 | Ag | 51, -4.78 | 22, -1.15 | 23, 0.37 | 1, -0.03 |
| 163.2 | Ag | 62, -5.95 | 15, -0.84 | 6, 0.09 | 13, -0.32 |
| 167.4 | Au | 64, -6.36 | 13, -0.72 | 15, 0.24 | 2, -0.07 |
| 168.4 | Au | 55, -5.32 | 18, -1.04 | 13, 0.23 | 7, -0.17 |
| 171.3 | Au | 57, -5.76 | 18, -1.04 | 10, 0.16 | 9, -0.23 |
| 172.3 | Ag | 48, -5.16 | 13, -0.81 | 34, 0.49 | 2, -0.07 |
| 173.1 | Ag | 39, -3.91 | 18, -1.00 | 23, 0.48 | 9, -0.22 |
| 178.4 | Ag | 55, -5.74 | 22, -1.26 | 18, 0.32 | 3, -0.07 |
| 178.9 | Au | 49, -5.81 | 21, -1.32 | 26, 0.42 | 4, -0.11 |
| 183.0 | Au | 33, -3.14 | 13, -0.74 | 40, 0.76 | 8, -0.21 |
| 185.0 | Ag | 45, -4.98 | 16, -0.98 | 23, 0.42 | 11, -0.30 |
| 187.4 | Au | 61, -6.70 | 13, -0.78 | 24, 0.44 | 0, 0.00 |
| 193.3 | Au | 58, -6.15 | 18, -1.15 | 20, 0.41 | 2, -0.07 |
| 197.5 | Ag | 62, -6.85 | 20, -1.33 | 14, 0.28 | 3, -0.08 |
| 205.0 | Au | 68, -8.14 | 21, -1.43 | 9, 0.18 | 1, -0.03 |
| 205.5 | Ag | 63, -7.50 | 17, -1.20 | 18, 0.38 | 0, 0.00 |
| 208.2 | Ag | 71, -8.75 | 16, -1.14 | 10, 0.21 | 1, -0.03 |
| 210.3 | Au | 73, -8.51 | 9, -0.62 | 16, 0.35 | 1, -0.02 |
| 213.0 | Ag | 77, -9.21 | 16, -1.11 | 4, 0.09 | 1, -0.04 |
| 218.7 | Au | 71, -8.98 | 18, -1.30 | 6, 0.14 | 2, -0.08 |
| 225.6 | Ag | 83, -10.70 | 13, -0.97 | 3, 0.06 | 1, -0.03 |
| 229.5 | Ag | 82, -10.84 | 13, -1.01 | 3, 0.08 | 0, 0.00 |
| 235.8 | Au | 66, -9.00 | 15, -1.22 | 13, 0.32 | 5, -0.17 |
| 235.9 | Ag | 64, -8.73 | 13, -1.06 | 15, 0.35 | 8, -0.27 |
| 242.4 | Ag | 78, -10.85 | 14, -1.12 | 6, 0.14 | 1, -0.04 |
| 249.5 | Au | 72, -10.56 | 13, -1.05 | 8, 0.20 | 7, -0.25 |
| 252.1 | Ag | 79, -11.47 | 10, -0.82 | 4, 0.10 | 6, -0.22 |
| 252.3 | Au | 81, -11.62 | 15, -1.27 | 1, 0.03 | 2, -0.06 |
| 267.1 | Au | 86, -13.26 | 11, -0.97 | 1, 0.03 | 1, -0.06 |
| 278.4 | Au | 86, -14.07* | 12, -1.15 | 1, 0.02 | 1, -0.04 |
| 279.0 | Au | 89, -13.96* | 11, -0.98 | 0, 0.01 | 0, 0.00 |
| 282.1 | Ag | 87, -14.21 | 10, -0.94 | 2, 0.06 | 0, -0.01 |
| 283.4 | Ag | 87, -14.17 | 10, -0.99 | 3, 0.07 | 0, 0.00 |
| 284.8 | Au | 93, -15.21 | 5, -0.44 | 1, 0.03 | 0, -0.02 |
| 289.1 | Ag | 90, -15.26 | 9, -0.92 | 1, 0.02 | 0, -0.02 |
| 290.5 | Ag | 86, -14.13 | 10, -0.93 | 1, 0.04 | 2, -0.09 |
| 295.9 | Au | 91, -15.53 | 7, -0.78 | 1, 0.04 | 0, -0.01 |
| 298.6 | Au | 86, -14.81 | 11, -1.05 | 1, 0.03 | 1, -0.05 |
| 302.5 | Ag | 93, -16.17 | 5, -0.54 | 0, 0.01 | 1, -0.05 |
| 304.3 | Au | 89, -15.56 | 10, -0.98 | 1, 0.03 | 0, -0.02 |
| 306.1 | Ag | 91, -16.07 | 7, -0.80 | 1, 0.04 | 0, -0.01 |
| 309.0 | Ag | 88, -15.65 | 10, -1.00 | 1, 0.03 | 0, -0.01 |
| 311.9 | Au | 87, -15.51 | 12, -1.18 | 1, 0.04 | 0, -0.01 |
| 317.6 | Ag | 88, -16.08 | 11, -1.16 | 1, 0.02 | 0, -0.02 |
| 322.2 | Au | 85, -15.88 | 12, -1.30 | 0, 0.02 | 2, -0.08 |
| 325.7 | Ag | 93, -17.24 | 6, -0.59 | 1, 0.03 | 1, -0.04 |
| 332.8 | Ag | 91, -17.42 | 6, -0.71 | 2, 0.05 | 1, -0.04 |
| 333.8 | Au | 94, -17.91 | 3, -0.35 | 2, 0.06 | 1, -0.05 |
| 347.6 | Au | 93, -18.62 | 5, -0.61 | 1, 0.04 | 0, 0.00 |
| 357.4 | Au | 80, -16.54 | 19, -2.26 | 1, 0.03 | 0, -0.02 |
| 359.7 | Ag | 81, -16.92 | 18, -2.12 | 1, 0.04 | 0, 0.00 |
| 370.7 | Au | 82, -18.32 | 17, -2.45 | 0, 0.01 | 0, -0.01 |
| 373.0 | Au | 81, -16.93 | 18, -1.99 | 0, 0.02 | 0, -0.01 |
| 376.1 | Ag | 83, -18.33 | 16, -2.05 | 0, 0.01 | 1, -0.04 |
| 380.2 | Au | 86, -18.86 | 13, -1.66 | 0, 0.02 | 0, -0.01 |
| 380.7 | Ag | 81, -18.03 | 18, -2.32 | 1, 0.04 | 0, -0.01 |
| 384.2 | Ag | 77, -17.09 | 22, -2.65 | 0, 0.02 | 0, -0.02 |
| 398.5 | Au | 71, -16.50 | 27, -3.57 | 1, 0.02 | 1, -0.04 |
| 399.6 | Ag | 69, -16.30 | 30, -3.95 | 0, 0.01 | 0, -0.02 |
| 406.4 | Au | 68, -16.12 | 30, -4.09 | 0, 0.02 | 1, -0.04 |
| 418.4 | Ag | 76, -18.58 | 21, -3.08 | 1, 0.03 | 1, -0.03 |
| 426.9 | Ag | 66, -16.31 | 33, -4.47 | 0, 0.01 | 0, 0.00 |
| 432.7 | Ag | 71, -17.86 | 29, -4.08 | 0, 0.01 | 0, -0.01 |
| 443.9 | Au | 63, -16.04 | 37, -5.42 | 0, 0.00 | 0, 0.00 |
| 444.1 | Au | 65, -15.26* | 35, -5.17* | 0, 0.00 | 0, -0.01 |
| 445.6 | Au | 73, -20.49* | 26, -3.46 | 0, 0.01 | 0, -0.01 |
| 448.1 | Ag | 74, -19.03 | 25, -3.62 | 0, 0.01 | 0, -0.01 |
| 449.0 | Ag | 72, -18.58 | 28, -4.08 | 0, 0.01 | 0, -0.01 |
| 449.7 | Au | 74, -19.19 | 25, -3.66 | 1, 0.03 | 0, 0.00 |
| 454.4 | Au | 74, -19.32 | 25, -3.74 | 0, 0.02 | 0, -0.02 |
| 456.7 | Au | 71, -19.15 | 28, -4.21 | 0, 0.01 | 0, 0.00 |
| 461.9 | Au | 69, -18.43 | 30, -4.41 | 1, 0.03 | 0, -0.02 |
| 462.0 | Ag | 75, -20.23 | 24, -3.71 | 0, 0.01 | 0, -0.03 |
| 463.6 | Ag | 72, -19.28 | 27, -4.12 | 0, 0.00 | 0, -0.02 |
| 471.2 | Ag | 70, -18.89 | 29, -4.44 | 0, 0.02 | 0, 0.00 |
| 473.2 | Au | 86, -23.22 | 14, -2.17 | 0, 0.00 | 0, -0.01 |
| 480.5 | Au | 79, -21.15* | 20, -3.13 | 0, 0.01 | 1, -0.05 |
| 481.4 | Ag | 82, -23.19 | 18, -2.15* | 0, 0.01 | 0, -0.02 |
| 481.8 | Ag | 78, -20.69 | 21, -3.87* | 0, 0.01 | 0, -0.03 |
| 484.0 | Au | 91, -25.62* | 9, -1.41 | 0, 0.01 | 0, -0.01 |
| 487.9 | Ag | 82, -23.01 | 18, -2.86 | 0, 0.01 | 0, -0.01 |
| 489.6 | Au | 81, -22.71 | 18, -2.93 | 0, 0.02 | 0, -0.02 |
| 494.7 | Ag | 86, -24.21 | 13, -2.16 | 0, 0.01 | 0, 0.00 |
| 497.2 | Ag | 80, -22.86 | 19, -2.97 | 0, 0.02 | 0, -0.01 |
| 501.9 | Au | 85, -24.67 | 14, -2.36 | 0, 0.01 | 0, -0.01 |
| 563.6 | Au | 72, -23.90 | 28, -5.39 | 0, 0.01 | 0, 0.00 |
| 568.4 | Au | 70, -23.42 | 30, -5.72 | 0, 0.00 | 0, -0.02 |
| 568.8 | Ag | 70, -23.82 | 30, -5.72 | 0, 0.01 | 0, 0.00 |
| 576.8 | Ag | 74, -25.30 | 25, -4.89 | 0, 0.02 | 0, -0.03 |
| 648.0 | Ag | 81, -29.69 | 19, -3.92 | 0, 0.00 | 0, 0.00 |
| 651.6 | Au | 79, -29.62 | 20, -4.25 | 0, 0.00 | 0, 0.00 |
| 653.2 | Ag | 79, -29.46 | 20, -4.14 | 0, 0.02 | 0, -0.01 |
| 659.7 | Au | 82, -30.94 | 18, -3.75 | 0, 0.01 | 0, -0.01 |
| 687.8 | Au | 48, -18.86 | 52, -11.52 | 0, 0.00 | 0, 0.00 |
| 695.1 | Au | 48, -19.06 | 52, -11.64 | 0, 0.00 | 0, 0.00 |
| 726.4 | Ag | 52, -22.18 | 48, -11.25 | 0, 0.00 | 0, 0.00 |
| 727.5 | Au | 49, -20.99 | 51, -11.87 | 0, 0.00 | 0, 0.00 |
| 732.3 | Ag | 50, -21.77 | 49, -11.72 | 0, 0.01 | 0, 0.00 |
| 743.0 | Ag | 56, -24.54 | 44, -10.69 | 0, 0.00 | 0, 0.00 |
| 743.1 | Au | 54, -23.62 | 46, -11.01 | 0, 0.00 | 0, 0.00 |
| 747.3 | Ag | 53, -23.59 | 46, -11.27 | 0, 0.00 | 0, 0.00 |
| 860.5 | Au | 80, -38.96 | 20, -5.59 | 0, 0.00 | 0, 0.00 |
| 861.5 | Ag | 78, -38.18 | 22, -5.98 | 0, 0.00 | 0, 0.00 |
| 867.6 | Au | 77, -37.91 | 23, -6.13 | 0, 0.00 | 0, 0.00 |
| 869.9 | Ag | 77, -38.03 | 23, -6.16 | 0, 0.00 | 0, 0.00 |
| 900.6 | Au | 73, -37.65* | 27, -8.09 | 0, 0.00 | 0, 0.00 |
| 905.2 | Ag | 68, -34.97 | 32, -9.34 | 0, 0.00 | 0, 0.00 |
| 906.2 | Au | 84, -44.40* | 16, -5.10 | 0, 0.00 | 0, 0.00 |
| 908.1 | Ag | 67, -33.07* | 33, -9.51 | 0, 0.00 | 0, 0.00 |
| 912.3 | Ag | 72, -39.24* | 28, -8.42 | 0, 0.00 | 0, 0.00 |
| 915.0 | Au | 68, -36.35 | 32, -9.57 | 0, 0.00 | 0, 0.00 |
| 917.2 | Ag | 70, -35.91 | 30, -8.48 | 0, 0.00 | 0, 0.00 |
| 922.8 | Au | 74, -38.80 | 26, -7.81 | 0, 0.00 | 0, 0.00 |
| 932.4 | Ag | 73, -37.22 | 27, -7.70 | 0, 0.00 | 0, 0.00 |
| 933.4 | Au | 69, -34.09 | 31, -9.19 | 0, 0.00 | 0, 0.00 |
| 933.6 | Au | 74, -38.41* | 26, -6.87 | 0, 0.00 | 0, 0.00 |
| 939.3 | Au | 72, -38.78 | 28, -8.71 | 0, 0.00 | 0, 0.00 |
| 942.4 | Ag | 75, -40.16 | 25, -7.50 | 0, 0.00 | 0, 0.00 |
| 945.7 | Ag | 76, -39.36 | 24, -7.22 | 0, 0.00 | 0, 0.00 |
| 948.4 | Au | 62, -31.96 | 38, -10.90 | 0, 0.00 | 0, 0.00 |
| 950.0 | Ag | 58, -30.92 | 42, -12.65 | 0, 0.00 | 0, 0.00 |
| 950.7 | Ag | 70, -39.34 | 30, -9.21 | 0, 0.00 | 0, 0.00 |
| 952.6 | Au | 72, -37.93 | 28, -8.87 | 0, 0.00 | 0, 0.00 |
| 956.4 | Ag | 67, -33.15 | 33, -8.71 | 0, 0.00 | 0, 0.00 |
| 958.8 | Au | 62, -32.00 | 38, -10.19 | 0, 0.00 | 0, 0.00 |
| 964.5 | Ag | 58, -31.04 | 42, -12.33 | 0, 0.00 | 0, 0.00 |
| 964.8 | Au | 59, -31.02 | 41, -12.09 | 0, 0.00 | 0, 0.00 |
| 967.6 | Ag | 58, -31.55 | 42, -12.60 | 0, 0.00 | 0, 0.00 |
| 977.0 | Au | 59, -31.99 | 41, -12.62 | 0, 0.00 | 0, 0.00 |
| 985.1 | Au | 57, -31.19 | 43, -13.26 | 0, 0.00 | 0, 0.00 |
| 986.2 | Ag | 55, -30.44 | 45, -13.81 | 0, 0.00 | 0, 0.00 |
| 993.8 | Ag | 58, -32.09 | 42, -13.07 | 0, 0.00 | 0, 0.00 |
| 995.5 | Au | 57, -31.22 | 43, -13.36 | 0, 0.00 | 0, 0.00 |
| 1009.3 | Au | 56, -31.44 | 44, -13.93 | 0, 0.00 | 0, 0.00 |
| 1011.4 | Ag | 57, -32.07 | 42, -13.38 | 0, 0.00 | 0, 0.00 |
| 1017.1 | Ag | 58, -32.27 | 42, -13.34 | 0, 0.00 | 0, 0.00 |
| 1052.2 | Au | 53, -31.47 | 47, -15.46 | 0, 0.00 | 0, 0.00 |

For a small change of mass, or a mode that the element dominates, and unless the mode mixes with a near one of its own symmetry, a shift is close to ω[√(1 − s(1 − m/m′)) − 1], where m and m′ are the two masses and s is the element's share of the kinetic energy. That is exact for a diatomic molecule, and for any mode to first order in the change of mass. For the mode at 942 cm⁻¹ (Ag) with ¹⁸O that is 942.4 × [√(1 − 0.750 × 0.1111) − 1] = -40.13 cm⁻¹, against -40.16 from the whole matrix. The shifts are harmonic, and leave out the change of volume and the disorder of a mixture of isotopes.

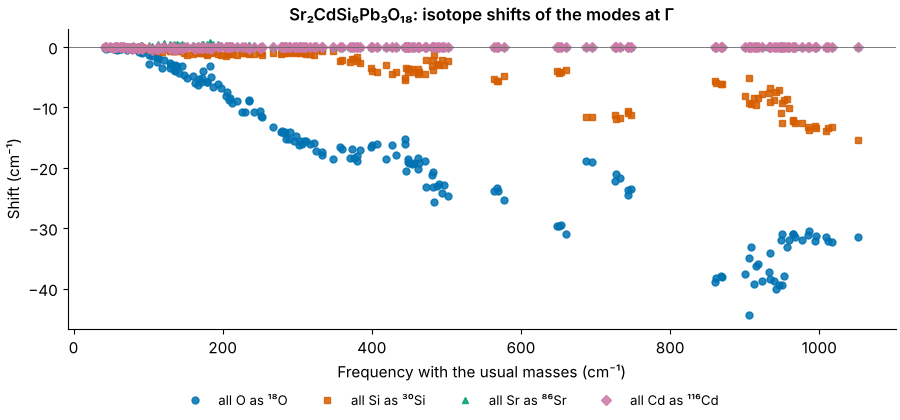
How far each real mode at Γ of ordering F1-1 (P-1) moves when all atoms of one element are given another isotope's mass.

### Ordering F1-7 (P1)

It stands for 31% of the polymorph at 300 K. Its modes are its own, so what follows isn't averaged with other orderings.

The modes are from r²SCAN+rVV10, in our DFT code.

Changing an isotope changes the masses and leaves the force constants alone, so the shifts show which atoms each line belongs to. The dynamical matrix was built again from the force constants that were calculated for the vibrations at Γ, with each of the elements below in turn given another mass, and modes were paired by the overlap of their eigenvectors. A star marks a pair whose squared overlap is under 0.7, where the new mass mixes neighbouring modes and the shift means little. The masses are physical constants.

| Element | Usual mass (amu) | Substituted mass (amu) |
| --- | --- | --- |
| O | 15.999 | 17.999 |
| Si | 28.085 | 29.974 |
| Sr | 87.620 | 85.909 |
| Cd | 112.414 | 115.905 |

| cm⁻¹ | Symmetry | O's share (%), and shift with ¹⁸O (cm⁻¹) | Si's share (%), and shift with ³⁰Si (cm⁻¹) | Sr's share (%), and shift with ⁸⁶Sr (cm⁻¹) | Cd's share (%), and shift with ¹¹⁶Cd (cm⁻¹) |
| --- | --- | --- | --- | --- | --- |
| 42.8 | A | 10, -0.26 | 5, -0.08 | 1, 0.01 | 2, -0.01 |
| 43.7 | A | 11, -0.30 | 4, -0.05 | 4, 0.02 | 8, -0.06 |
| 46.8 | A | 8, -0.22 | 4, -0.06 | 3, 0.02 | 1, -0.01 |
| 51.2 | A | 6, -0.20 | 3, -0.06 | 4, 0.02 | 9, -0.09 |
| 51.5 | A | 7, -0.22 | 4, -0.06 | 3, 0.01 | 20, -0.13 |
| 56.9 | A | 10, -0.37 | 5, -0.10 | 7, 0.04 | 9, -0.08 |
| 59.5 | A | 9, -0.34 | 5, -0.10 | 6, 0.04 | 2, -0.02 |
| 60.5 | A | 8, -0.29 | 4, -0.07 | 3, 0.02 | 9, -0.09 |
| 63.8 | A | 5, -0.18 | 3, -0.07 | 4, 0.02 | 2, -0.02 |
| 64.8 | A | 5, -0.19 | 2, -0.04 | 3, 0.02 | 4, -0.04 |
| 67.7 | A | 6, -0.26 | 2, -0.06 | 12, 0.08 | 15, -0.16 |
| 71.8 | A | 10, -0.47 | 5, -0.12 | 10, 0.07 | 32, -0.35 |
| 73.3 | A | 10, -0.42 | 4, -0.11 | 22, 0.15 | 26, -0.30 |
| 78.1 | A | 3, -0.16 | 2, -0.04 | 4, 0.03 | 2, -0.03 |
| 79.3 | A | 8, -0.40 | 3, -0.09 | 8, 0.06 | 24, -0.30 |
| 82.4 | A | 9, -0.47 | 5, -0.15 | 33, 0.26 | 11, -0.13 |
| 83.5 | A | 16, -0.85 | 6, -0.16 | 16, 0.13 | 13, -0.17 |
| 87.2 | A | 10, -0.55 | 5, -0.14 | 18, 0.16 | 23, -0.31 |
| 90.9 | A | 13, -0.77 | 5, -0.16 | 8, 0.07 | 3, -0.04 |
| 92.8 | A | 13, -0.77 | 6, -0.20 | 12, 0.11 | 14, -0.20 |
| 97.1 | A | 18, -1.24 | 7, -0.24 | 27, 0.26 | 19, -0.29 |
| 99.4 | A | 30, -1.81 | 8, -0.28 | 50, 0.48 | 1, -0.02 |
| 104.1 | A | 28, -1.62 | 11, -0.37 | 36, 0.38 | 7, -0.12 |
| 106.4 | A | 24, -1.65 | 10, -0.35 | 20, 0.20 | 25, -0.41 |
| 108.5 | A | 35, -2.22 | 14, -0.52 | 23, 0.25 | 15, -0.26 |
| 112.8 | A | 23, -1.46 | 9, -0.34 | 39, 0.43 | 17, -0.31 |
| 113.4 | A | 38, -2.80 | 17, -0.65 | 21, 0.23 | 5, -0.08 |
| 117.2 | A | 28, -2.11 | 11, -0.44 | 27, 0.31 | 15, -0.27 |
| 120.0 | A | 32, -2.42 | 9, -0.38 | 36, 0.42 | 7, -0.14 |
| 121.8 | A | 33, -2.42 | 10, -0.41 | 34, 0.41 | 10, -0.18 |
| 125.0 | A | 49, -3.70 | 18, -0.73 | 12, 0.14 | 9, -0.18 |
| 128.9 | A | 36, -3.02 | 15, -0.63 | 25, 0.31 | 15, -0.30 |
| 132.5 | A | 44, -3.25 | 15, -0.67 | 30, 0.39 | 5, -0.11 |
| 136.3 | A | 42, -3.41* | 11, -0.54 | 28, 0.35 | 13, -0.28 |
| 136.8 | A | 55, -4.69* | 17, -0.74 | 14, 0.22 | 4, -0.09 |
| 139.9 | A | 47, -3.80 | 14, -0.62 | 31, 0.41 | 4, -0.09 |
| 140.3 | A | 47, -3.81 | 13, -0.64 | 21, 0.32 | 12, -0.24 |
| 144.5 | A | 37, -3.06 | 12, -0.57 | 37, 0.51 | 9, -0.20 |
| 145.4 | A | 52, -4.45 | 13, -0.62 | 25, 0.37 | 4, -0.08 |
| 151.1 | A | 48, -4.22 | 19, -0.94 | 24, 0.36 | 3, -0.06 |
| 155.4 | A | 49, -4.40 | 21, -1.09 | 18, 0.28 | 4, -0.10 |
| 157.2 | A | 54, -4.93 | 20, -1.03 | 10, 0.16 | 1, -0.03 |
| 164.8 | A | 60, -5.74 | 20, -1.11 | 8, 0.13 | 6, -0.15 |
| 167.4 | A | 53, -5.18 | 14, -0.77 | 15, 0.25 | 15, -0.39 |
| 168.4 | A | 58, -5.84 | 19, -1.08 | 12, 0.20 | 7, -0.18 |
| 173.2 | A | 49, -4.97 | 16, -0.92 | 18, 0.31 | 12, -0.32 |
| 175.1 | A | 57, -5.96 | 20, -1.19 | 15, 0.27 | 4, -0.11 |
| 177.4 | A | 58, -5.98 | 23, -1.37 | 14, 0.24 | 2, -0.06 |
| 182.3 | A | 30, -4.03 | 9, -0.55 | 48, 0.85 | 10, -0.25 |
| 187.4 | A | 66, -7.16 | 14, -0.88 | 16, 0.30 | 2, -0.05 |
| 188.9 | A | 41, -4.26 | 16, -1.01 | 31, 0.59 | 9, -0.26 |
| 189.8 | A | 61, -6.63 | 18, -1.11 | 18, 0.37 | 1, -0.02 |
| 193.1 | A | 54, -5.60 | 17, -1.12 | 26, 0.51 | 2, -0.06 |
| 198.3 | A | 66, -7.75 | 18, -1.21 | 7, 0.13 | 7, -0.20 |
| 202.3 | A | 58, -6.69 | 19, -1.29 | 21, 0.44 | 1, -0.02 |
| 205.2 | A | 68, -7.92 | 20, -1.31 | 10, 0.21 | 1, -0.04 |
| 208.5 | A | 64, -7.23* | 16, -1.11 | 18, 0.36 | 1, -0.04 |
| 209.3 | A | 73, -9.20* | 13, -0.93 | 8, 0.17 | 4, -0.13 |
| 213.6 | A | 74, -9.17 | 17, -1.22 | 7, 0.15 | 1, -0.04 |
| 214.8 | A | 79, -9.66 | 10, -0.65 | 9, 0.20 | 1, -0.05 |
| 222.3 | A | 73, -9.37 | 17, -1.23 | 4, 0.08 | 5, -0.17 |
| 225.0 | A | 60, -7.59 | 11, -0.86 | 24, 0.55 | 3, -0.10 |
| 230.0 | A | 79, -10.48 | 16, -1.18 | 2, 0.04 | 2, -0.07 |
| 235.0 | A | 80, -11.08 | 12, -0.90 | 6, 0.14 | 2, -0.07 |
| 238.2 | A | 72, -9.58 | 12, -0.93 | 12, 0.29 | 4, -0.15 |
| 244.8 | A | 74, -10.51 | 15, -1.22 | 7, 0.16 | 3, -0.13 |
| 248.2 | A | 79, -11.21 | 12, -1.02 | 3, 0.09 | 4, -0.16 |
| 252.5 | A | 81, -11.75 | 16, -1.31 | 1, 0.03 | 2, -0.06 |
| 266.2 | A | 85, -13.11 | 12, -1.04 | 1, 0.03 | 1, -0.05 |
| 277.4 | A | 90, -14.37 | 9, -0.86 | 0, 0.01 | 0, -0.02 |
| 278.1 | A | 84, -13.52 | 13, -1.24 | 1, 0.03 | 1, -0.04 |
| 279.5 | A | 89, -14.31 | 9, -0.83 | 1, 0.03 | 1, -0.04 |
| 282.5 | A | 87, -14.23 | 11, -1.04 | 1, 0.04 | 0, 0.00 |
| 287.3 | A | 87, -14.65 | 11, -1.08 | 1, 0.02 | 1, -0.03 |
| 290.2 | A | 91, -15.23 | 7, -0.74 | 1, 0.04 | 0, -0.01 |
| 290.5 | A | 91, -14.96 | 7, -0.60 | 1, 0.03 | 1, -0.06 |
| 295.7 | A | 88, -14.97 | 11, -1.06 | 1, 0.03 | 0, -0.02 |
| 297.7 | A | 91, -15.75 | 8, -0.82 | 1, 0.02 | 0, -0.01 |
| 299.8 | A | 88, -15.29 | 9, -0.84 | 1, 0.03 | 1, -0.06 |
| 301.9 | A | 93, -15.99 | 6, -0.55 | 0, 0.01 | 0, -0.01 |
| 305.8 | A | 88, -15.44 | 10, -1.03 | 1, 0.02 | 1, -0.03 |
| 309.4 | A | 93, -16.46 | 6, -0.56 | 1, 0.03 | 1, -0.02 |
| 313.8 | A | 87, -15.77 | 11, -1.15 | 1, 0.03 | 1, -0.03 |
| 320.1 | A | 90, -16.60 | 8, -0.94 | 1, 0.02 | 1, -0.04 |
| 322.5 | A | 87, -16.13 | 10, -1.03 | 1, 0.03 | 2, -0.08 |
| 327.0 | A | 90, -16.92 | 8, -0.93 | 1, 0.03 | 1, -0.04 |
| 328.1 | A | 90, -16.86 | 8, -0.86 | 1, 0.03 | 1, -0.05 |
| 332.5 | A | 92, -17.52 | 7, -0.77 | 1, 0.04 | 0, -0.01 |
| 345.4 | A | 93, -18.34 | 6, -0.71 | 1, 0.03 | 0, -0.01 |
| 357.2 | A | 80, -16.52 | 19, -2.26 | 1, 0.04 | 0, -0.01 |
| 361.5 | A | 78, -16.47 | 20, -2.39 | 1, 0.05 | 0, -0.01 |
| 369.7 | A | 79, -17.98* | 20, -2.80 | 0, 0.02 | 0, -0.01 |
| 371.4 | A | 82, -16.65* | 17, -1.82 | 0, 0.02 | 0, -0.02 |
| 374.8 | A | 83, -18.26 | 16, -2.02 | 0, 0.01 | 0, -0.03 |
| 377.8 | A | 86, -18.82 | 13, -1.68 | 1, 0.02 | 0, -0.01 |
| 381.8 | A | 79, -17.93 | 20, -2.65 | 0, 0.02 | 0, -0.02 |
| 383.0 | A | 80, -17.40 | 19, -2.27 | 0, 0.02 | 0, -0.01 |
| 397.4 | A | 70, -16.69 | 28, -3.80 | 0, 0.02 | 1, -0.03 |
| 399.4 | A | 70, -16.25 | 28, -3.61 | 0, 0.01 | 1, -0.04 |
| 403.6 | A | 69, -16.23 | 30, -3.93 | 0, 0.01 | 0, -0.02 |
| 417.3 | A | 80, -19.35 | 18, -2.62 | 1, 0.03 | 0, -0.02 |
| 425.3 | A | 64, -15.71 | 35, -4.70 | 0, 0.01 | 0, 0.00 |
| 432.5 | A | 70, -17.57 | 30, -4.23 | 0, 0.01 | 0, -0.01 |
| 443.9 | A | 63, -15.59* | 37, -5.35 | 0, 0.01 | 0, 0.00 |
| 446.7 | A | 64, -15.23* | 35, -5.38 | 0, 0.00 | 0, -0.01 |
| 447.3 | A | 72, -20.07* | 28, -3.79 | 0, 0.01 | 0, -0.01 |
| 448.8 | A | 73, -19.32 | 26, -3.83 | 0, 0.01 | 0, -0.01 |
| 449.8 | A | 73, -19.43* | 27, -3.86 | 0, 0.01 | 0, -0.01 |
| 451.2 | A | 74, -19.15 | 25, -3.58 | 1, 0.03 | 0, -0.01 |
| 455.1 | A | 75, -19.76 | 24, -3.54 | 0, 0.01 | 0, -0.02 |
| 456.1 | A | 69, -18.48 | 30, -4.46 | 0, 0.01 | 0, -0.01 |
| 459.9 | A | 74, -19.81 | 25, -3.80 | 0, 0.01 | 0, -0.03 |
| 462.5 | A | 72, -19.35 | 27, -4.16 | 0, 0.00 | 0, -0.01 |
| 462.8 | A | 72, -19.17* | 27, -4.08 | 0, 0.01 | 0, -0.02 |
| 470.8 | A | 81, -22.42 | 18, -3.01 | 0, 0.01 | 0, -0.01 |
| 473.5 | A | 75, -19.94 | 24, -3.42 | 0, 0.02 | 0, 0.00 |
| 479.4 | A | 79, -22.38* | 20, -3.18 | 0, 0.00 | 1, -0.05 |
| 481.1 | A | 84, -22.97* | 15, -2.55* | 0, 0.01 | 0, -0.01 |
| 482.2 | A | 78, -20.64* | 21, -3.11* | 0, 0.01 | 1, -0.04 |
| 484.0 | A | 88, -24.69* | 11, -1.57 | 0, 0.01 | 0, -0.02 |
| 487.1 | A | 83, -23.26 | 17, -2.67 | 0, 0.02 | 0, 0.00 |
| 491.1 | A | 81, -23.00 | 18, -2.83 | 0, 0.02 | 0, -0.02 |
| 494.8 | A | 86, -24.24 | 13, -2.02 | 0, 0.01 | 0, 0.00 |
| 499.6 | A | 80, -23.05 | 19, -3.14 | 0, 0.02 | 0, -0.01 |
| 502.0 | A | 85, -24.69 | 14, -2.36 | 0, 0.00 | 0, -0.01 |
| 563.1 | A | 72, -23.91 | 28, -5.35 | 0, 0.00 | 0, 0.00 |
| 567.4 | A | 69, -23.12 | 31, -5.85 | 0, 0.00 | 0, -0.01 |
| 569.0 | A | 71, -24.00 | 29, -5.62 | 0, 0.00 | 0, 0.00 |
| 576.5 | A | 74, -25.13 | 26, -4.97 | 0, 0.01 | 0, -0.03 |
| 646.1 | A | 80, -29.51 | 20, -3.98 | 0, 0.01 | 0, -0.01 |
| 651.0 | A | 80, -29.48 | 20, -4.16 | 0, 0.01 | 0, 0.00 |
| 654.9 | A | 80, -30.08 | 19, -4.02 | 0, 0.01 | 0, -0.01 |
| 660.3 | A | 83, -31.27 | 17, -3.59 | 0, 0.01 | 0, -0.01 |
| 686.6 | A | 48, -18.99 | 52, -11.33 | 0, 0.00 | 0, 0.00 |
| 695.6 | A | 48, -19.26 | 52, -11.56 | 0, 0.00 | 0, 0.00 |
| 725.6 | A | 52, -22.28 | 48, -11.20 | 0, 0.00 | 0, 0.00 |
| 727.1 | A | 49, -20.99 | 51, -11.84 | 0, 0.00 | 0, 0.00 |
| 732.8 | A | 51, -21.95 | 49, -11.59 | 0, 0.01 | 0, 0.00 |
| 741.2 | A | 55, -24.39 | 45, -10.83 | 0, 0.00 | 0, 0.00 |
| 742.1 | A | 55, -23.64 | 45, -10.82 | 0, 0.00 | 0, 0.00 |
| 747.6 | A | 53, -23.58 | 47, -11.32 | 0, 0.00 | 0, 0.00 |
| 853.1 | A | 80, -38.75 | 20, -5.46 | 0, 0.00 | 0, 0.00 |
| 855.2 | A | 79, -38.47 | 21, -5.63 | 0, 0.00 | 0, 0.00 |
| 869.0 | A | 77, -38.02 | 23, -6.14 | 0, 0.00 | 0, 0.00 |
| 871.3 | A | 77, -38.17 | 23, -6.16 | 0, 0.00 | 0, 0.00 |
| 900.5 | A | 76, -41.53* | 24, -7.76 | 0, 0.00 | 0, 0.00 |
| 901.9 | A | 75, -39.02* | 25, -8.34* | 0, 0.00 | 0, 0.00 |
| 903.8 | A | 67, -33.92 | 33, -8.24* | 0, 0.00 | 0, 0.00 |
| 908.3 | A | 69, -35.63* | 31, -9.04 | 0, 0.00 | 0, 0.00 |
| 911.0 | A | 70, -37.88* | 30, -8.94 | 0, 0.00 | 0, 0.00 |
| 913.5 | A | 70, -35.26* | 30, -8.75 | 0, 0.00 | 0, 0.00 |
| 919.9 | A | 74, -40.32 | 26, -8.25 | 0, 0.00 | 0, 0.00 |
| 924.1 | A | 74, -36.90* | 26, -7.15 | 0, 0.00 | 0, 0.00 |
| 927.4 | A | 72, -36.09 | 28, -7.65 | 0, 0.00 | 0, 0.00 |
| 932.4 | A | 73, -39.22* | 27, -7.96 | 0, 0.00 | 0, 0.00 |
| 933.5 | A | 75, -36.68* | 25, -7.19* | 0, 0.00 | 0, 0.00 |
| 934.7 | A | 75, -39.38 | 25, -7.91* | 0, 0.00 | 0, 0.00 |
| 938.7 | A | 67, -35.99 | 33, -10.29 | 0, 0.00 | 0, 0.00 |
| 943.9 | A | 69, -37.54* | 31, -8.87 | 0, 0.00 | 0, 0.00 |
| 944.9 | A | 62, -30.99* | 38, -10.63 | 0, 0.00 | 0, 0.00 |
| 947.6 | A | 70, -38.58* | 30, -10.01 | 0, 0.00 | 0, 0.00 |
| 951.4 | A | 69, -32.81* | 31, -8.61* | 0, 0.00 | 0, 0.00 |
| 951.5 | A | 68, -38.31* | 32, -6.78* | 0, 0.00 | 0, 0.00 |
| 953.0 | A | 62, -31.67* | 37, -12.87* | 0, 0.00 | 0, 0.00 |
| 955.2 | A | 66, -32.74* | 34, -9.03 | 0, 0.00 | 0, 0.00 |
| 956.4 | A | 59, -30.87 | 41, -12.40* | 0, 0.00 | 0, 0.00 |
| 964.6 | A | 58, -30.84 | 42, -12.60 | 0, 0.00 | 0, 0.00 |
| 968.7 | A | 59, -31.54 | 41, -12.48 | 0, 0.00 | 0, 0.00 |
| 975.3 | A | 59, -31.98 | 41, -12.55 | 0, 0.00 | 0, 0.00 |
| 983.5 | A | 58, -31.68 | 42, -12.86 | 0, 0.00 | 0, 0.00 |
| 990.3 | A | 55, -30.45 | 44, -13.76 | 0, 0.00 | 0, 0.00 |
| 997.7 | A | 59, -32.69 | 41, -12.76 | 0, 0.00 | 0, 0.00 |
| 1003.7 | A | 56, -31.74* | 44, -14.15 | 0, 0.00 | 0, 0.00 |
| 1005.2 | A | 57, -31.14* | 43, -13.12 | 0, 0.01 | 0, 0.00 |
| 1011.7 | A | 56, -31.17 | 44, -14.04 | 0, 0.00 | 0, 0.00 |
| 1021.7 | A | 55, -31.23 | 45, -14.37 | 0, 0.00 | 0, 0.00 |
| 1061.9 | A | 54, -31.80 | 46, -15.58 | 0, 0.00 | 0, 0.00 |

For a small change of mass, or a mode that the element dominates, and unless the mode mixes with a near one of its own symmetry, a shift is close to ω[√(1 − s(1 − m/m′)) − 1], where m and m′ are the two masses and s is the element's share of the kinetic energy. That is exact for a diatomic molecule, and for any mode to first order in the change of mass. For the mode at 920 cm⁻¹ (A) with ¹⁸O that is 919.9 × [√(1 − 0.741 × 0.1111) − 1] = -38.69 cm⁻¹, against -40.32 from the whole matrix. The shifts are harmonic, and leave out the change of volume and the disorder of a mixture of isotopes.

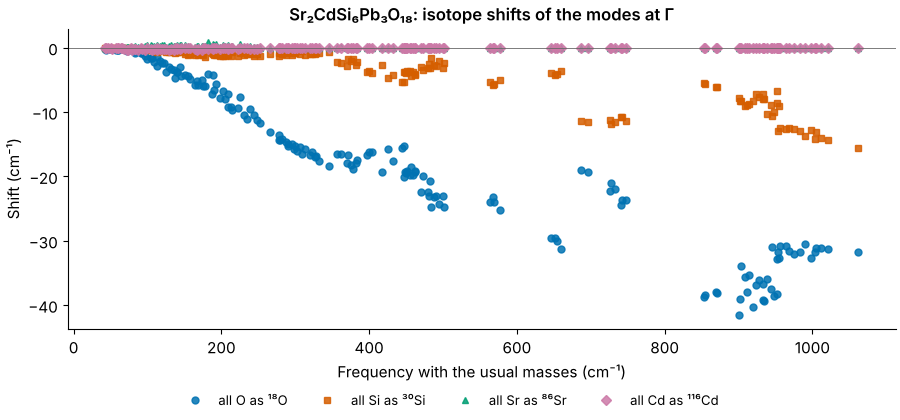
How far each real mode at Γ of ordering F1-7 (P1) moves when all atoms of one element are given another isotope's mass.

### Ordering F1-13 (P-1)

It stands for 11% of the polymorph at 300 K. Its modes are its own, so what follows isn't averaged with other orderings.

The modes are from r²SCAN+rVV10, in our DFT code.

Changing an isotope changes the masses and leaves the force constants alone, so the shifts show which atoms each line belongs to. The dynamical matrix was built again from the force constants that were calculated for the vibrations at Γ, with each of the elements below in turn given another mass, and modes were paired by the overlap of their eigenvectors. A star marks a pair whose squared overlap is under 0.7, where the new mass mixes neighbouring modes and the shift means little. The masses are physical constants.

| Element | Usual mass (amu) | Substituted mass (amu) |
| --- | --- | --- |
| O | 15.999 | 17.999 |
| Si | 28.085 | 29.974 |
| Sr | 87.620 | 85.909 |
| Cd | 112.414 | 115.905 |

| cm⁻¹ | Symmetry | O's share (%), and shift with ¹⁸O (cm⁻¹) | Si's share (%), and shift with ³⁰Si (cm⁻¹) | Sr's share (%), and shift with ⁸⁶Sr (cm⁻¹) | Cd's share (%), and shift with ¹¹⁶Cd (cm⁻¹) |
| --- | --- | --- | --- | --- | --- |
| 43.2 | Ag | 12, -0.33 | 5, -0.07 | 4, 0.02 | 11, -0.07 |
| 43.5 | Au | 10, -0.28 | 6, -0.08 | 1, 0.00 | 0, 0.00 |
| 45.0 | Ag | 6, -0.18 | 2, -0.03 | 4, 0.02 | 0, 0.00 |
| 50.6 | Ag | 7, -0.23 | 4, -0.06 | 2, 0.01 | 7, -0.05 |
| 54.5 | Ag | 3, -0.10 | 1, -0.02 | 6, 0.03 | 30, -0.26 |
| 55.8 | Au | 13, -0.45 | 7, -0.12 | 13, 0.07 | 5, -0.04 |
| 59.4 | Ag | 4, -0.14 | 2, -0.03 | 4, 0.02 | 5, -0.04 |
| 60.0 | Au | 9, -0.34 | 4, -0.08 | 1, 0.00 | 2, -0.01 |
| 62.9 | Au | 6, -0.24 | 2, -0.05 | 2, 0.01 | 12, -0.13 |
| 64.6 | Au | 8, -0.31 | 4, -0.08 | 10, 0.07 | 20, -0.19 |
| 65.3 | Ag | 7, -0.31 | 5, -0.10 | 2, 0.02 | 5, -0.06 |
| 70.1 | Au | 7, -0.28 | 3, -0.07 | 7, 0.05 | 33, -0.34 |
| 73.3 | Ag | 7, -0.34 | 4, -0.11 | 7, 0.05 | 33, -0.36 |
| 76.7 | Ag | 6, -0.30 | 2, -0.07 | 3, 0.03 | 6, -0.07 |
| 77.8 | Au | 7, -0.35 | 5, -0.12 | 10, 0.08 | 6, -0.07 |
| 85.0 | Au | 12, -0.61 | 5, -0.14 | 20, 0.17 | 16, -0.21 |
| 85.5 | Ag | 20, -1.07 | 7, -0.19 | 26, 0.22 | 24, -0.32 |
| 92.0 | Ag | 10, -0.69 | 6, -0.18 | 5, 0.03 | 7, -0.10 |
| 92.9 | Ag | 13, -0.68 | 7, -0.23 | 59, 0.55 | 8, -0.12 |
| 93.0 | Au | 15, -0.90 | 5, -0.17 | 13, 0.12 | 6, -0.09 |
| 97.9 | Ag | 8, -0.51 | 3, -0.09 | 10, 0.10 | 14, -0.21 |
| 102.4 | Ag | 32, -1.96 | 14, -0.48 | 10, 0.10 | 14, -0.23 |
| 102.5 | Au | 31, -2.33 | 11, -0.39 | 28, 0.27 | 23, -0.37 |
| 103.8 | Au | 37, -2.02 | 13, -0.45 | 36, 0.36 | 4, -0.06 |
| 109.6 | Ag | 36, -2.41 | 18, -0.67 | 28, 0.30 | 3, -0.04 |
| 110.3 | Au | 19, -1.23 | 7, -0.27 | 41, 0.43 | 18, -0.31 |
| 114.2 | Au | 26, -1.82 | 9, -0.34 | 24, 0.26 | 7, -0.11 |
| 115.6 | Ag | 23, -1.66 | 8, -0.29 | 46, 0.52 | 14, -0.24 |
| 117.2 | Au | 24, -1.73 | 12, -0.45 | 44, 0.53 | 10, -0.18 |
| 121.7 | Ag | 40, -3.10 | 9, -0.38 | 44, 0.52 | 4, -0.08 |
| 125.1 | Au | 55, -4.10 | 19, -0.79 | 5, 0.06 | 8, -0.16 |
| 125.8 | Ag | 31, -2.44 | 13, -0.55 | 41, 0.50 | 9, -0.17 |
| 129.3 | Ag | 38, -3.04 | 18, -0.77 | 25, 0.32 | 12, -0.23 |
| 135.2 | Au | 50, -4.09 | 13, -0.60 | 23, 0.29 | 4, -0.08 |
| 137.7 | Ag | 55, -4.51 | 21, -0.95 | 15, 0.20 | 5, -0.09 |
| 139.5 | Au | 47, -3.73 | 9, -0.40 | 13, 0.19 | 19, -0.40 |
| 142.8 | Ag | 50, -4.20 | 17, -0.80 | 23, 0.32 | 3, -0.06 |
| 145.0 | Au | 37, -3.25 | 11, -0.53 | 34, 0.48 | 14, -0.31 |
| 145.2 | Ag | 36, -2.98 | 14, -0.67 | 41, 0.61 | 3, -0.06 |
| 149.0 | Au | 55, -4.78 | 13, -0.64 | 14, 0.20 | 7, -0.14 |
| 151.5 | Ag | 56, -5.03 | 23, -1.14 | 7, 0.11 | 5, -0.12 |
| 156.4 | Ag | 45, -3.84 | 14, -0.73 | 29, 0.46 | 4, -0.09 |
| 159.4 | Au | 67, -6.26 | 23, -1.25 | 4, 0.06 | 3, -0.06 |
| 166.2 | Au | 50, -5.03 | 15, -0.84 | 21, 0.34 | 3, -0.07 |
| 171.5 | Ag | 49, -5.10 | 18, -1.04 | 19, 0.32 | 12, -0.32 |
| 173.7 | Ag | 61, -6.18 | 25, -1.44 | 8, 0.14 | 1, -0.04 |
| 175.2 | Au | 44, -5.06 | 9, -0.57 | 30, 0.51 | 13, -0.34 |
| 179.1 | Au | 61, -6.38 | 19, -1.16 | 17, 0.31 | 1, -0.04 |
| 179.4 | Ag | 43, -4.53 | 15, -0.87 | 17, 0.31 | 21, -0.57 |
| 190.7 | Au | 46, -5.00 | 16, -1.04 | 33, 0.64 | 2, -0.05 |
| 191.6 | Ag | 63, -7.03 | 17, -1.10 | 15, 0.28 | 4, -0.12 |
| 193.9 | Au | 54, -5.71 | 17, -1.09 | 27, 0.54 | 1, -0.02 |
| 199.7 | Ag | 83, -9.53 | 10, -0.66 | 5, 0.10 | 1, -0.03 |
| 200.2 | Au | 50, -5.59 | 16, -1.08 | 24, 0.48 | 10, -0.31 |
| 202.2 | Au | 60, -7.01 | 20, -1.37 | 15, 0.31 | 4, -0.11 |
| 204.6 | Ag | 67, -8.10 | 16, -1.11 | 7, 0.13 | 9, -0.26 |
| 207.0 | Ag | 66, -7.76 | 20, -1.38 | 5, 0.11 | 8, -0.23 |
| 209.4 | Ag | 61, -7.57 | 18, -1.27 | 20, 0.41 | 1, -0.02 |
| 210.3 | Au | 77, -9.21 | 12, -0.85 | 9, 0.19 | 1, -0.02 |
| 215.3 | Ag | 71, -8.56 | 15, -1.06 | 14, 0.30 | 0, -0.01 |
| 217.5 | Au | 79, -9.89 | 14, -0.97 | 2, 0.05 | 4, -0.12 |
| 225.4 | Ag | 60, -7.64 | 11, -0.81 | 26, 0.59 | 2, -0.06 |
| 226.2 | Au | 73, -9.52 | 18, -1.35 | 4, 0.08 | 4, -0.14 |
| 229.2 | Au | 62, -8.05 | 9, -0.70 | 23, 0.52 | 5, -0.16 |
| 231.6 | Ag | 80, -10.64 | 16, -1.19 | 3, 0.06 | 1, -0.02 |
| 244.8 | Ag | 82, -11.58 | 15, -1.20 | 3, 0.06 | 0, -0.02 |
| 245.6 | Ag | 84, -11.75 | 11, -0.87 | 2, 0.06 | 2, -0.08 |
| 252.0 | Au | 82, -12.00 | 17, -1.39 | 0, 0.00 | 0, -0.02 |
| 266.4 | Au | 84, -12.99 | 13, -1.12 | 1, 0.03 | 2, -0.06 |
| 278.0 | Au | 89, -14.30 | 10, -0.96 | 0, 0.01 | 0, -0.01 |
| 279.4 | Ag | 89, -14.35 | 9, -0.87 | 1, 0.04 | 0, -0.01 |
| 280.2 | Au | 87, -13.96 | 12, -1.12 | 0, 0.01 | 1, -0.03 |
| 282.6 | Ag | 88, -14.28 | 9, -0.82 | 1, 0.04 | 2, -0.08 |
| 286.5 | Ag | 86, -14.29 | 12, -1.12 | 1, 0.03 | 1, -0.04 |
| 289.3 | Au | 87, -14.57 | 11, -1.09 | 1, 0.03 | 1, -0.03 |
| 291.3 | Ag | 90, -15.07 | 8, -0.77 | 1, 0.04 | 1, -0.03 |
| 292.2 | Au | 94, -15.75 | 4, -0.42 | 1, 0.03 | 0, -0.01 |
| 298.0 | Ag | 94, -16.23 | 4, -0.47 | 0, 0.01 | 0, -0.01 |
| 300.5 | Au | 85, -14.84 | 14, -1.43 | 0, 0.01 | 0, -0.01 |
| 301.3 | Ag | 94, -16.04 | 5, -0.45 | 0, 0.01 | 1, -0.06 |
| 305.9 | Au | 88, -15.57 | 9, -0.90 | 0, 0.01 | 2, -0.11 |
| 307.5 | Au | 96, -16.71 | 4, -0.36 | 0, 0.01 | 0, 0.00 |
| 308.1 | Ag | 87, -15.47 | 11, -1.09 | 1, 0.03 | 1, -0.03 |
| 313.6 | Au | 89, -16.03 | 9, -0.95 | 1, 0.03 | 1, -0.03 |
| 323.0 | Ag | 90, -16.71 | 8, -0.91 | 0, 0.00 | 1, -0.06 |
| 325.5 | Au | 90, -16.76 | 8, -0.82 | 1, 0.03 | 1, -0.07 |
| 329.8 | Ag | 88, -16.81 | 10, -1.12 | 1, 0.03 | 1, -0.03 |
| 337.2 | Ag | 91, -17.73 | 8, -0.91 | 1, 0.03 | 0, -0.01 |
| 343.8 | Au | 90, -17.79 | 8, -0.93 | 1, 0.04 | 0, -0.02 |
| 359.5 | Au | 77, -16.13 | 21, -2.53 | 1, 0.04 | 0, -0.03 |
| 361.8 | Ag | 78, -16.40 | 20, -2.41 | 2, 0.06 | 0, -0.01 |
| 368.0 | Au | 78, -17.36 | 21, -2.67 | 1, 0.02 | 0, -0.01 |
| 371.2 | Au | 81, -16.83 | 18, -2.06 | 1, 0.03 | 0, -0.01 |
| 374.2 | Ag | 83, -18.22 | 16, -2.00 | 0, 0.01 | 1, -0.03 |
| 379.7 | Au | 86, -19.08 | 13, -1.70 | 0, 0.01 | 0, 0.00 |
| 380.2 | Ag | 81, -18.05 | 18, -2.45 | 1, 0.02 | 0, -0.02 |
| 381.2 | Ag | 77, -16.94 | 22, -2.56 | 0, 0.01 | 0, -0.02 |
| 397.5 | Ag | 67, -15.69 | 32, -4.16 | 0, 0.01 | 0, -0.03 |
| 397.7 | Au | 71, -16.68 | 27, -3.55 | 0, 0.02 | 1, -0.06 |
| 402.8 | Au | 73, -16.90 | 27, -3.46 | 0, 0.00 | 0, 0.00 |
| 415.4 | Ag | 83, -20.29 | 15, -2.28 | 0, 0.02 | 0, -0.01 |
| 422.7 | Ag | 63, -15.16 | 36, -4.75 | 0, 0.01 | 0, 0.00 |
| 433.2 | Ag | 69, -17.42 | 31, -4.36 | 0, 0.01 | 0, -0.01 |
| 443.4 | Au | 62, -16.35 | 37, -5.40 | 0, 0.01 | 0, 0.00 |
| 448.0 | Au | 71, -18.32 | 29, -4.51 | 0, 0.02 | 0, -0.01 |
| 448.6 | Ag | 72, -18.97 | 27, -4.08 | 0, 0.00 | 0, -0.02 |
| 449.8 | Au | 64, -16.15 | 36, -4.87 | 0, 0.01 | 0, 0.00 |
| 450.8 | Ag | 72, -18.62 | 27, -3.97 | 0, 0.01 | 0, -0.01 |
| 452.5 | Au | 75, -19.93 | 24, -3.55 | 0, 0.02 | 0, -0.01 |
| 455.5 | Au | 70, -18.09* | 30, -4.37 | 0, 0.01 | 0, 0.00 |
| 456.9 | Au | 76, -20.37* | 23, -3.42 | 0, 0.01 | 0, -0.02 |
| 459.2 | Ag | 73, -19.69 | 26, -3.92 | 0, 0.00 | 1, -0.04 |
| 460.9 | Ag | 73, -19.54 | 26, -3.93 | 0, 0.00 | 0, -0.01 |
| 463.4 | Au | 74, -19.70 | 26, -3.89 | 0, 0.01 | 0, -0.01 |
| 468.5 | Au | 85, -22.77 | 15, -2.23 | 0, 0.01 | 0, -0.01 |
| 474.5 | Ag | 73, -20.05 | 26, -3.85 | 0, 0.02 | 0, 0.00 |
| 478.6 | Au | 79, -22.04 | 20, -3.12 | 0, 0.00 | 1, -0.06 |
| 478.9 | Ag | 82, -22.37 | 17, -2.63 | 0, 0.01 | 0, -0.01 |
| 483.0 | Ag | 76, -20.99 | 23, -3.46 | 0, 0.00 | 1, -0.05 |
| 484.5 | Au | 89, -24.41 | 10, -1.57 | 0, 0.01 | 0, -0.01 |
| 487.0 | Ag | 84, -23.67 | 15, -2.42 | 0, 0.02 | 0, 0.00 |
| 491.5 | Au | 82, -23.24 | 17, -2.70 | 1, 0.03 | 0, -0.02 |
| 495.3 | Ag | 87, -24.34 | 13, -1.97 | 0, 0.02 | 0, 0.00 |
| 502.0 | Au | 85, -24.57 | 15, -2.45 | 0, 0.00 | 0, -0.01 |
| 502.0 | Ag | 80, -23.29 | 19, -3.14 | 1, 0.03 | 0, -0.01 |
| 562.4 | Au | 72, -23.95 | 28, -5.28 | 0, 0.00 | 0, 0.00 |
| 567.2 | Au | 68, -22.89 | 32, -5.98 | 0, 0.00 | 0, -0.02 |
| 568.6 | Ag | 71, -24.09 | 29, -5.57 | 0, 0.00 | 0, 0.00 |
| 576.3 | Ag | 73, -24.93 | 26, -5.05 | 0, 0.01 | 0, -0.03 |
| 647.2 | Ag | 81, -29.73 | 19, -3.88 | 0, 0.01 | 0, -0.01 |
| 652.7 | Au | 80, -29.95 | 20, -4.17 | 0, 0.01 | 0, 0.00 |
| 654.4 | Ag | 81, -29.96 | 19, -3.92 | 0, 0.01 | 0, -0.01 |
| 660.6 | Au | 83, -31.53 | 16, -3.46 | 0, 0.00 | 0, -0.01 |
| 687.5 | Au | 49, -19.38 | 51, -11.07 | 0, 0.00 | 0, 0.00 |
| 698.0 | Au | 49, -19.64 | 51, -11.43 | 0, 0.00 | 0, 0.00 |
| 725.1 | Ag | 53, -22.35 | 47, -11.13 | 0, 0.00 | 0, 0.00 |
| 727.1 | Au | 50, -21.13 | 50, -11.79 | 0, 0.00 | 0, 0.00 |
| 733.1 | Ag | 51, -22.02 | 49, -11.55 | 0, 0.01 | 0, 0.00 |
| 739.9 | Ag | 56, -24.57 | 44, -10.53 | 0, 0.00 | 0, 0.00 |
| 740.5 | Au | 54, -23.28 | 46, -11.12 | 0, 0.00 | 0, 0.00 |
| 748.2 | Ag | 53, -23.58 | 47, -11.35 | 0, 0.00 | 0, 0.00 |
| 846.8 | Au | 81, -38.80 | 19, -5.22 | 0, 0.00 | 0, 0.00 |
| 848.4 | Ag | 80, -38.30 | 20, -5.46 | 0, 0.00 | 0, 0.00 |
| 869.9 | Au | 78, -38.15 | 22, -6.12 | 0, 0.00 | 0, 0.00 |
| 871.6 | Ag | 78, -38.42 | 22, -6.09 | 0, 0.00 | 0, 0.00 |
| 900.4 | Au | 78, -41.58 | 22, -6.88 | 0, 0.00 | 0, 0.00 |
| 900.5 | Ag | 66, -33.74 | 34, -9.61 | 0, 0.00 | 0, 0.00 |
| 903.9 | Au | 79, -41.07 | 21, -6.55 | 0, 0.00 | 0, 0.00 |
| 909.8 | Ag | 70, -37.27 | 30, -8.94 | 0, 0.00 | 0, 0.00 |
| 911.3 | Ag | 66, -34.90* | 34, -9.75 | 0, 0.00 | 0, 0.00 |
| 915.5 | Ag | 71, -36.24* | 29, -8.62 | 0, 0.00 | 0, 0.00 |
| 916.7 | Au | 81, -42.69 | 18, -3.78* | 0, 0.00 | 0, 0.00 |
| 919.7 | Au | 68, -34.94 | 32, -10.53* | 0, 0.00 | 0, 0.00 |
| 927.9 | Ag | 72, -39.66* | 28, -8.63 | 0, 0.00 | 0, 0.00 |
| 927.9 | Au | 68, -35.55* | 32, -9.15 | 0, 0.00 | 0, 0.00 |
| 929.1 | Ag | 75, -35.44* | 25, -6.65 | 0, 0.00 | 0, 0.00 |
| 933.7 | Au | 72, -37.13* | 28, -8.47 | 0, 0.00 | 0, 0.00 |
| 936.6 | Au | 64, -34.14 | 36, -10.71 | 0, 0.00 | 0, 0.00 |
| 940.6 | Ag | 63, -34.58 | 37, -11.17 | 0, 0.00 | 0, 0.00 |
| 944.9 | Ag | 64, -30.98* | 36, -10.65 | 0, 0.00 | 0, 0.00 |
| 946.5 | Au | 62, -35.68* | 38, -12.03 | 0, 0.00 | 0, 0.00 |
| 948.7 | Ag | 75, -42.07* | 25, -7.98 | 0, 0.00 | 0, 0.00 |
| 949.6 | Au | 66, -32.81 | 34, -10.13 | 0, 0.00 | 0, 0.00 |
| 951.3 | Au | 69, -32.67* | 31, -7.32 | 0, 0.00 | 0, 0.00 |
| 953.2 | Ag | 65, -33.27 | 34, -9.89 | 0, 0.00 | 0, 0.00 |
| 953.7 | Au | 59, -30.76 | 41, -12.02 | 0, 0.00 | 0, 0.00 |
| 955.7 | Ag | 62, -31.65 | 38, -10.30* | 0, 0.00 | 0, 0.00 |
| 970.0 | Ag | 59, -31.75 | 41, -12.44 | 0, 0.00 | 0, 0.00 |
| 973.9 | Au | 59, -31.98 | 41, -12.46 | 0, 0.00 | 0, 0.00 |
| 981.6 | Au | 58, -31.24 | 42, -12.96 | 0, 0.00 | 0, 0.00 |
| 994.3 | Ag | 59, -32.53 | 41, -12.52 | 0, 0.01 | 0, 0.00 |
| 999.1 | Au | 56, -30.92 | 44, -13.88 | 0, 0.00 | 0, 0.00 |
| 1000.8 | Ag | 57, -32.06 | 43, -13.88 | 0, 0.00 | 0, 0.00 |
| 1007.3 | Ag | 57, -31.26 | 43, -13.09 | 0, 0.00 | 0, 0.00 |
| 1009.8 | Au | 54, -30.25 | 46, -14.68 | 0, 0.00 | 0, 0.00 |
| 1032.3 | Ag | 54, -31.18 | 46, -14.90 | 0, 0.01 | 0, 0.00 |
| 1068.3 | Au | 53, -31.87 | 47, -15.74 | 0, 0.00 | 0, 0.00 |

For a small change of mass, or a mode that the element dominates, and unless the mode mixes with a near one of its own symmetry, a shift is close to ω[√(1 − s(1 − m/m′)) − 1], where m and m′ are the two masses and s is the element's share of the kinetic energy. That is exact for a diatomic molecule, and for any mode to first order in the change of mass. For the mode at 917 cm⁻¹ (Au) with ¹⁸O that is 916.7 × [√(1 − 0.815 × 0.1111) − 1] = -42.50 cm⁻¹, against -42.69 from the whole matrix. The shifts are harmonic, and leave out the change of volume and the disorder of a mixture of isotopes.

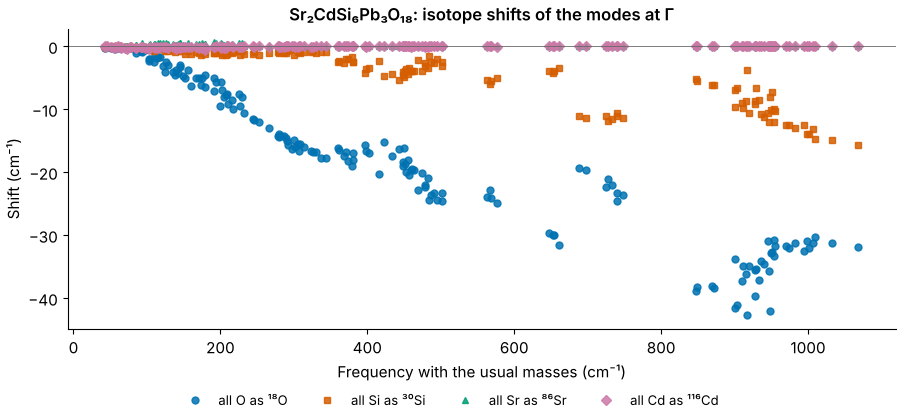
How far each real mode at Γ of ordering F1-13 (P-1) moves when all atoms of one element are given another isotope's mass.

## The vibrations under pressure: polymorph F1 of Sr2CdSi6Pb3O18

### Ordering F1-1 (P-1)

It stands for 58% of the polymorph at 300 K. Its modes are its own, so what follows isn't averaged with other orderings.

The modes are from r²SCAN+rVV10, in our DFT code.

Pressure shortens bonds and usually raises their frequencies, and a mode that falls instead may point to a coming distortion. The elastic constants and the atoms' shifts under strain, from strained cells, gave the cell and the atoms for a small pressure of each sign. Each of those cells then had its force constants calculated as the relaxed one had, by displacements of 0.015 Å in r²SCAN+rVV10, in our DFT code.

### The squeezed cell

Its vectors, as rows in Å, are:

```
 8.4158   0.0046   0.0038
-1.6898   9.4613   0.0034
-0.0407  -3.4249  10.2907
```

It returned this stress in GPa, positive in tension:

```
-0.8765  -0.0001  -0.0018
-0.0001  -0.8878  -0.0002
-0.0018  -0.0002  -0.8762
```

So its pressure is +0.8800 GPa from the relaxed cell's 0.0002, at a volume -1.20% from it. The largest force left on an atom is 3.6 meV/Å. Its displaced cells returned these forces in eV/Å, with the shifts in Å:

```
at rest
O1 -0.00108 0.00170 -0.00084
O2 0.00108 -0.00170 0.00084
O3 0.00108 -0.00047 0.00095
O4 0.00031 -0.00112 0.00130
O5 -0.00069 0.00129 0.00026
O6 -0.00108 0.00047 -0.00095
O7 0.00106 0.00044 -0.00277
O8 0.00189 -0.00303 0.00010
O9 0.00010 -0.00096 0.00000
O10 -0.00010 0.00096 0.00000
O11 -0.00021 -0.00085 0.00075
O12 -0.00015 0.00049 0.00125
O13 0.00059 -0.00079 0.00143
O14 -0.00093 0.00036 0.00152
O15 -0.00052 0.00046 -0.00181
O16 -0.00031 0.00112 -0.00130
O17 0.00015 -0.00049 -0.00125
O18 0.00084 0.00038 -0.00078
O19 -0.00028 0.00075 0.00001
O20 0.00028 -0.00075 -0.00001
O21 0.00106 0.00121 0.00128
O22 -0.00035 -0.00157 0.00193
O23 -0.00189 0.00303 -0.00010
O24 -0.00106 -0.00121 -0.00128
O25 0.00093 -0.00036 -0.00152
O26 0.00069 -0.00129 -0.00026
O27 0.00045 -0.00033 -0.00020
O28 -0.00045 0.00033 0.00020
O29 -0.00084 -0.00038 0.00078
O30 0.00006 0.00053 0.00093
O31 0.00052 -0.00046 0.00181
O32 -0.00106 -0.00044 0.00277
O33 -0.00059 0.00079 -0.00143
O34 0.00035 0.00157 -0.00193
O35 -0.00006 -0.00053 -0.00093
O36 0.00021 0.00085 -0.00075
Si1 0.00014 0.00078 0.00189
Si2 0.00080 0.00159 0.00094
Si3 -0.00058 -0.00099 0.00011
Si4 0.00058 0.00099 -0.00011
Si5 -0.00134 0.00000 -0.00263
Si6 -0.00123 -0.00039 -0.00199
Si7 0.00134 0.00000 0.00263
Si8 0.00123 0.00039 0.00199
Si9 -0.00059 -0.00113 0.00053
Si10 0.00059 0.00113 -0.00053
Si11 -0.00014 -0.00078 -0.00189
Si12 -0.00080 -0.00159 -0.00094
Sr1 -0.00005 -0.00068 0.00061
Sr2 0.00005 0.00068 -0.00061
Sr3 -0.00085 0.00177 0.00041
Sr4 0.00085 -0.00177 -0.00041
Cd1 -0.00109 0.00290 0.00062
Cd2 0.00109 -0.00290 -0.00062
Pb1 -0.00027 -0.00280 -0.00219
Pb2 -0.00010 0.00212 0.00139
Pb3 0.00010 -0.00212 -0.00139
Pb4 0.00027 0.00280 0.00219
Pb5 0.00158 0.00155 -0.00184
Pb6 -0.00158 -0.00155 0.00184

O1 moved by 0.01500 0.00001 0.00001
O1 -0.61128 -0.01786 -0.02882
O2 0.00316 -0.00027 0.00050
O3 0.00069 -0.00118 0.00215
O4 0.00173 -0.00092 0.00152
O5 -0.00079 0.00213 -0.00099
O6 0.00129 0.00076 0.00019
O7 0.02235 -0.00774 -0.03603
O8 0.00416 -0.00299 0.00175
O9 0.00180 -0.04023 -0.00640
O10 0.00104 0.00030 -0.00061
O11 0.00063 -0.00113 0.00013
O12 -0.00219 0.00007 0.00116
O13 0.00428 0.00013 0.00135
O14 -0.00069 0.00223 0.00344
O15 0.00014 0.00045 -0.00096
O16 -0.00086 0.00062 -0.00127
O17 0.00153 0.00012 -0.00134
O18 0.00291 0.00154 -0.00078
O19 0.00077 0.00078 0.00030
O20 -0.00066 -0.00118 -0.00127
O21 0.05706 0.00127 0.00097
O22 -0.00513 -0.00926 0.00284
O23 0.05734 0.00328 0.00764
O24 -0.00454 -0.00078 -0.00147
O25 0.00134 -0.00070 -0.00165
O26 -0.00054 -0.00058 0.00245
O27 0.00134 -0.00023 0.00050
O28 -0.00059 0.00016 -0.00014
O29 -0.00264 0.03270 0.00801
O30 0.00314 0.00037 0.00105
O31 -0.00056 -0.00104 0.00164
O32 -0.00346 0.00268 0.00257
O33 0.01347 0.01050 0.03200
O34 0.00475 0.00158 -0.00159
O35 -0.00605 -0.00137 -0.00115
O36 -0.00066 0.00092 -0.00084
Si1 -0.00065 0.00124 0.00160
Si2 -0.00032 0.00129 0.00064
Si3 -0.00224 -0.00089 0.00004
Si4 0.00147 0.00162 0.00002
Si5 -0.00008 -0.00211 -0.00030
Si6 -0.00472 -0.00173 -0.00203
Si7 0.22505 -0.07094 -0.05204
Si8 0.23515 0.09178 0.07789
Si9 0.03065 0.00343 0.00128
Si10 -0.00476 0.00120 -0.00044
Si11 -0.00189 -0.00078 -0.00242
Si12 0.00287 -0.00207 -0.00053
Sr1 -0.00047 0.00349 0.00468
Sr2 0.00005 0.00326 -0.00254
Sr3 -0.01130 0.00198 0.00076
Sr4 0.00186 -0.00145 -0.00081
Cd1 0.00943 0.00218 0.00253
Cd2 -0.00179 -0.01066 -0.00560
Pb1 0.00375 0.00972 -0.00523
Pb2 0.00300 0.00261 0.00104
Pb3 -0.00143 -0.00257 -0.00236
Pb4 -0.02601 0.00227 0.00064
Pb5 -0.00072 -0.00008 -0.00001
Pb6 -0.00118 -0.00790 -0.00365

O1 moved by -0.01500 -0.00001 -0.00001
O1 0.61272 -0.00104 0.00928
O2 -0.00098 -0.00316 0.00118
O3 0.00144 0.00024 -0.00025
O4 -0.00111 -0.00132 0.00107
O5 -0.00056 0.00044 0.00152
O6 -0.00346 0.00017 -0.00214
O7 -0.02017 0.00878 0.03084
O8 -0.00041 -0.00308 -0.00155
O9 -0.00143 0.03852 0.00645
O10 -0.00123 0.00165 0.00060
O11 -0.00105 -0.00057 0.00139
O12 0.00189 0.00092 0.00134
O13 -0.00311 -0.00174 0.00152
O14 -0.00118 -0.00152 -0.00041
O15 -0.00115 0.00048 -0.00268
O16 0.00024 0.00162 -0.00132
O17 -0.00124 -0.00111 -0.00117
O18 -0.00123 -0.00080 -0.00078
O19 -0.00133 0.00072 -0.00026
O20 0.00120 -0.00032 0.00124
O21 -0.05633 0.00118 0.00156
O22 0.00442 0.00607 0.00103
O23 -0.05961 0.00289 -0.00774
O24 0.00243 -0.00157 -0.00113
O25 0.00049 -0.00001 -0.00142
O26 0.00195 -0.00200 -0.00297
O27 -0.00043 -0.00043 -0.00088
O28 -0.00032 0.00050 0.00053
O29 0.00070 -0.03348 -0.00641
O30 -0.00301 0.00071 0.00081
O31 0.00160 0.00012 0.00198
O32 0.00136 -0.00356 0.00299
O33 -0.01487 -0.00881 -0.03469
O34 -0.00405 0.00162 -0.00226
O35 0.00594 0.00030 -0.00072
O36 0.00108 0.00078 -0.00066
Si1 0.00096 0.00033 0.00219
Si2 0.00190 0.00191 0.00124
Si3 0.00108 -0.00110 0.00018
Si4 -0.00030 0.00037 -0.00024
Si5 -0.00269 0.00210 -0.00499
Si6 0.00227 0.00097 -0.00196
Si7 -0.24489 0.08163 0.06529
Si8 -0.21367 -0.08022 -0.06471
Si9 -0.03191 -0.00555 -0.00018
Si10 0.00594 0.00102 -0.00061
Si11 0.00165 -0.00078 -0.00133
Si12 -0.00447 -0.00113 -0.00135
Sr1 0.00035 -0.00486 -0.00345
Sr2 0.00003 -0.00189 0.00132
Sr3 0.00961 0.00149 0.00015
Sr4 -0.00014 -0.00209 0.00000
Cd1 -0.01164 0.00360 -0.00121
Cd2 0.00394 0.00495 0.00443
Pb1 -0.00413 -0.01528 0.00085
Pb2 -0.00321 0.00166 0.00172
Pb3 0.00162 -0.00167 -0.00042
Pb4 0.02657 0.00334 0.00352
Pb5 0.00391 0.00319 -0.00369
Pb6 -0.00196 0.00483 0.00736

O1 moved by -0.00264 0.01477 0.00001
O1 0.10168 -0.21168 -0.08055
O2 0.00213 -0.00103 0.00028
O3 0.00121 -0.00060 0.00017
O4 0.00025 -0.00046 0.00168
O5 -0.00080 0.00097 -0.00021
O6 -0.00142 0.00025 -0.00054
O7 -0.00562 -0.00858 0.00436
O8 -0.00112 -0.00246 -0.00286
O9 -0.02374 0.04165 0.00683
O10 0.00015 0.00549 0.00030
O11 -0.00043 -0.00081 0.00095
O12 -0.00009 0.00058 0.00214
O13 -0.00247 0.00161 0.00150
O14 -0.00109 0.00065 0.00176
O15 -0.00091 0.00012 -0.00262
O16 -0.00032 0.00149 -0.00167
O17 0.00076 0.00060 -0.00136
O18 0.00138 0.00387 -0.00020
O19 -0.00044 0.00045 -0.00040
O20 0.00000 -0.00059 0.00150
O21 0.00092 -0.00714 0.00132
O22 0.00075 0.01511 -0.00128
O23 -0.01833 -0.00457 -0.00218
O24 0.00005 0.00421 -0.00550
O25 0.00107 -0.00065 -0.00173
O26 0.00164 -0.00146 0.00183
O27 0.00058 -0.00054 0.00001
O28 -0.00069 0.00163 0.00055
O29 0.02138 0.03126 0.00791
O30 -0.00093 0.00177 0.00027
O31 0.00055 0.00010 0.00273
O32 0.00095 0.00468 0.00307
O33 -0.00052 -0.01108 -0.00636
O34 -0.00035 0.00076 -0.00123
O35 0.00097 0.00330 0.00473
O36 0.00010 0.00200 -0.00005
Si1 0.00010 0.00123 0.00217
Si2 0.00113 0.00198 0.00131
Si3 -0.00044 -0.00138 0.00008
Si4 0.00080 -0.00072 -0.00104
Si5 -0.00621 -0.00699 -0.00047
Si6 -0.00011 -0.00426 -0.00096
Si7 -0.12399 0.10325 0.04239
Si8 0.04778 0.08166 0.02862
Si9 -0.00430 -0.02459 -0.00620
Si10 0.00067 -0.00157 -0.00238
Si11 0.00093 -0.00164 -0.00313
Si12 -0.00109 -0.00248 -0.00336
Sr1 0.00119 -0.00200 -0.00265
Sr2 0.00110 -0.00429 0.00151
Sr3 0.00090 0.00413 0.00059
Sr4 0.00138 -0.00375 0.00046
Cd1 -0.00299 0.00603 0.00364
Cd2 -0.00140 -0.00261 -0.00220
Pb1 0.00583 -0.01547 0.00182
Pb2 -0.00060 0.00320 0.00294
Pb3 -0.00016 -0.00222 -0.00196
Pb4 0.00484 0.00487 0.00472
Pb5 0.00051 -0.00267 -0.00022
Pb6 -0.00315 -0.00058 -0.00083

O1 moved by 0.00264 -0.01477 -0.00001
O1 -0.09717 0.21480 0.07695
O2 0.00001 -0.00235 0.00141
O3 0.00095 -0.00033 0.00173
O4 0.00037 -0.00180 0.00090
O5 -0.00057 0.00162 0.00073
O6 -0.00074 0.00070 -0.00137
O7 0.00789 0.00932 -0.01000
O8 0.00493 -0.00357 0.00313
O9 0.02305 -0.04235 -0.00673
O10 -0.00038 -0.00358 -0.00029
O11 0.00001 -0.00089 0.00054
O12 -0.00020 0.00040 0.00034
O13 0.00372 -0.00320 0.00137
O14 -0.00075 0.00005 0.00127
O15 -0.00013 0.00078 -0.00101
O16 -0.00030 0.00074 -0.00095
O17 -0.00046 -0.00159 -0.00118
O18 0.00032 -0.00313 -0.00134
O19 -0.00011 0.00106 0.00042
O20 0.00056 -0.00090 -0.00154
O21 0.00127 0.00955 0.00124
O22 -0.00145 -0.01835 0.00513
O23 0.01455 0.01074 0.00192
O24 -0.00220 -0.00673 0.00305
O25 0.00079 -0.00008 -0.00132
O26 -0.00027 -0.00110 -0.00236
O27 0.00033 -0.00013 -0.00042
O28 -0.00022 -0.00096 -0.00018
O29 -0.02243 -0.03141 -0.00628
O30 0.00104 -0.00073 0.00159
O31 0.00048 -0.00102 0.00088
O32 -0.00311 -0.00563 0.00247
O33 -0.00090 0.01259 0.00324
O34 0.00105 0.00233 -0.00261
O35 -0.00106 -0.00438 -0.00652
O36 0.00032 -0.00031 -0.00147
Si1 0.00018 0.00034 0.00163
Si2 0.00047 0.00121 0.00058
Si3 -0.00072 -0.00059 0.00018
Si4 0.00037 0.00272 0.00086
Si5 0.00358 0.00700 -0.00481
Si6 -0.00237 0.00347 -0.00304
Si7 0.11978 -0.10290 -0.03499
Si8 -0.04480 -0.08233 -0.02470
Si9 0.00295 0.02238 0.00719
Si10 0.00055 0.00388 0.00129
Si11 -0.00122 0.00005 -0.00063
Si12 -0.00051 -0.00072 0.00150
Sr1 -0.00128 0.00068 0.00386
Sr2 -0.00098 0.00566 -0.00267
Sr3 -0.00260 -0.00055 0.00021
Sr4 0.00031 0.00021 -0.00132
Cd1 0.00081 -0.00033 -0.00239
Cd2 0.00359 -0.00324 0.00098
Pb1 -0.00636 0.00980 -0.00628
Pb2 0.00039 0.00107 -0.00016
Pb3 0.00037 -0.00202 -0.00083
Pb4 -0.00429 0.00069 -0.00033
Pb5 0.00263 0.00578 -0.00342
Pb6 -0.00003 -0.00241 0.00454

O1 moved by -0.00006 -0.00474 0.01423
O1 -0.01445 -0.00822 -0.12863
O2 0.00029 -0.00261 0.00016
O3 0.00033 -0.00178 0.00422
O4 0.00075 -0.00064 0.00236
O5 0.00026 -0.00026 0.00357
O6 -0.00083 0.00072 -0.00006
O7 -0.02727 0.01156 0.01484
O8 0.00136 -0.00401 -0.00097
O9 0.00874 -0.01692 -0.01253
O10 -0.00035 -0.00023 -0.00117
O11 -0.00040 -0.00133 0.00190
O12 -0.00025 0.00130 0.00402
O13 0.00075 -0.00097 0.00053
O14 -0.00118 0.00211 0.00419
O15 -0.00008 0.00001 -0.00043
O16 -0.00038 -0.00084 -0.00042
O17 0.00002 -0.00044 -0.00027
O18 0.00040 -0.00004 -0.00187
O19 -0.00008 0.00059 0.00049
O20 -0.00099 0.00031 0.00133
O21 0.01178 0.00398 -0.00820
O22 -0.00055 -0.00424 0.00207
O23 -0.01095 0.00582 -0.01054
O24 -0.00121 -0.00702 -0.00096
O25 0.00046 -0.00094 -0.00027
O26 0.00206 0.00020 0.00284
O27 0.00078 -0.00069 0.00098
O28 -0.00054 0.00057 0.00120
O29 -0.00771 -0.01419 -0.01234
O30 0.00028 0.00014 0.00003
O31 0.00028 0.00029 0.00380
O32 -0.00128 -0.00045 0.00063
O33 0.02754 0.01486 0.02312
O34 0.00002 0.00313 -0.00349
O35 -0.00046 -0.00083 -0.00498
O36 -0.00024 0.00156 0.00017
Si1 0.00009 0.00190 -0.00010
Si2 0.00060 0.00266 -0.00071
Si3 -0.00080 -0.00129 -0.00151
Si4 0.00100 0.00151 -0.00367
Si5 0.00153 0.00319 0.00076
Si6 -0.00070 0.00040 -0.00081
Si7 -0.03773 0.00117 0.06422
Si8 0.04835 0.00926 0.07005
Si9 0.00000 0.00573 0.00651
Si10 0.00064 0.00048 0.00226
Si11 0.00120 -0.00144 -0.00409
Si12 0.00024 -0.00385 -0.00396
Sr1 0.00026 -0.00443 -0.00095
Sr2 -0.00077 0.00206 -0.00134
Sr3 -0.00087 0.00213 -0.00038
Sr4 0.00043 -0.00099 -0.00139
Cd1 -0.00056 0.00751 -0.00881
Cd2 -0.00055 -0.00505 -0.00035
Pb1 -0.00032 -0.00382 0.00171
Pb2 -0.00019 0.00608 -0.00449
Pb3 -0.00120 -0.00259 -0.00308
Pb4 0.00136 0.00461 0.00841
Pb5 0.00247 0.00298 -0.00243
Pb6 -0.00137 -0.00867 -0.00115

O1 moved by 0.00006 0.00474 -0.01423
O1 0.01165 0.01206 0.12851
O2 0.00186 -0.00080 0.00151
O3 0.00186 0.00084 -0.00233
O4 -0.00013 -0.00161 0.00023
O5 -0.00167 0.00285 -0.00307
O6 -0.00133 0.00023 -0.00183
O7 0.02887 -0.01045 -0.02005
O8 0.00241 -0.00205 0.00117
O9 -0.00848 0.01492 0.01266
O10 0.00014 0.00214 0.00115
O11 -0.00003 -0.00036 -0.00039
O12 -0.00004 -0.00031 -0.00152
O13 0.00043 -0.00060 0.00233
O14 -0.00067 -0.00139 -0.00114
O15 -0.00097 0.00092 -0.00317
O16 -0.00025 0.00312 -0.00215
O17 0.00026 -0.00055 -0.00222
O18 0.00128 0.00078 0.00030
O19 -0.00047 0.00091 -0.00047
O20 0.00157 -0.00183 -0.00137
O21 -0.00963 -0.00158 0.01080
O22 -0.00016 0.00105 0.00179
O23 0.00713 0.00022 0.01033
O24 -0.00092 0.00449 -0.00156
O25 0.00141 0.00023 -0.00276
O26 -0.00071 -0.00280 -0.00339
O27 0.00013 0.00004 -0.00137
O28 -0.00036 0.00008 -0.00081
O29 0.00594 0.01332 0.01398
O30 -0.00015 0.00091 0.00183
O31 0.00076 -0.00121 -0.00019
O32 -0.00084 -0.00044 0.00491
O33 -0.02813 -0.01301 -0.02546
O34 0.00068 0.00002 -0.00039
O35 0.00033 -0.00025 0.00308
O36 0.00066 0.00013 -0.00167
Si1 0.00017 -0.00034 0.00387
Si2 0.00102 0.00052 0.00257
Si3 -0.00036 -0.00070 0.00173
Si4 0.00017 0.00047 0.00345
Si5 -0.00418 -0.00318 -0.00600
Si6 -0.00175 -0.00118 -0.00315
Si7 0.04167 -0.00162 -0.06029
Si8 -0.04650 -0.00866 -0.06748
Si9 -0.00120 -0.00785 -0.00538
Si10 0.00055 0.00179 -0.00329
Si11 -0.00150 -0.00012 0.00031
Si12 -0.00185 0.00069 0.00210
Sr1 -0.00036 0.00307 0.00219
Sr2 0.00086 -0.00068 0.00009
Sr3 -0.00084 0.00142 0.00115
Sr4 0.00127 -0.00254 0.00058
Cd1 -0.00160 -0.00174 0.01003
Cd2 0.00275 -0.00074 -0.00090
Pb1 -0.00026 -0.00173 -0.00610
Pb2 0.00000 -0.00191 0.00735
Pb3 0.00142 -0.00164 0.00030
Pb4 -0.00082 0.00098 -0.00396
Pb5 0.00070 0.00012 -0.00129
Pb6 -0.00177 0.00555 0.00485

O3 moved by 0.01500 0.00001 0.00001
O1 -0.00145 0.00177 -0.00161
O2 0.00346 -0.00163 0.00113
O3 -0.36731 -0.12221 -0.20332
O4 0.00203 0.00306 0.00022
O5 0.02865 0.00209 -0.00889
O6 -0.00048 -0.00029 -0.00072
O7 0.00272 0.00017 -0.00220
O8 0.00147 -0.00404 -0.00248
O9 0.00032 -0.00164 -0.00081
O10 0.00122 0.00229 0.00042
O11 0.00659 0.00092 0.00136
O12 -0.00082 -0.00569 -0.00043
O13 0.00126 0.00096 0.00235
O14 -0.00064 -0.00239 0.00165
O15 0.01183 -0.00162 0.00205
O16 -0.00110 -0.00527 -0.00244
O17 0.00235 0.00142 0.00220
O18 0.00142 0.00012 -0.00063
O19 0.05750 0.00892 0.01452
O20 -0.00228 -0.00049 0.00044
O21 0.00338 0.00162 0.00137
O22 -0.00153 -0.00193 0.00207
O23 -0.00395 0.00335 0.00053
O24 0.00004 0.00437 0.00535
O25 0.00092 0.00714 0.03090
O26 0.00285 0.00184 0.00057
O27 0.01323 0.02462 0.00853
O28 -0.00308 -0.00055 -0.00007
O29 -0.00138 -0.00135 0.00088
O30 0.00091 0.00091 0.00180
O31 0.00093 0.00133 0.00224
O32 0.00001 -0.00017 0.00435
O33 -0.00697 -0.00353 0.00230
O34 0.00060 0.00229 -0.00191
O35 -0.00090 -0.00103 -0.00178
O36 0.00078 0.00030 -0.00128
Si1 0.26633 0.10008 0.14222
Si2 -0.02996 -0.00043 -0.00448
Si3 -0.01182 -0.00962 -0.00326
Si4 0.00278 0.00535 0.00162
Si5 -0.00614 -0.00197 -0.00453
Si6 -0.00340 0.00020 -0.00217
Si7 -0.00103 -0.00035 0.00204
Si8 0.00296 0.00076 0.00006
Si9 0.00020 0.00040 0.00169
Si10 -0.00055 0.00073 -0.00130
Si11 0.00189 0.00077 -0.00379
Si12 0.00088 -0.00300 -0.00040
Sr1 -0.00206 -0.00057 0.00081
Sr2 -0.00253 0.00160 -0.00038
Sr3 -0.00409 0.00379 -0.00311
Sr4 0.00819 0.00009 0.00112
Cd1 0.01706 -0.00484 0.01247
Cd2 -0.00065 -0.00401 -0.00070
Pb1 0.00296 -0.00313 -0.00260
Pb2 0.00609 0.00550 0.00386
Pb3 -0.00531 -0.00292 -0.00231
Pb4 -0.00166 0.00004 0.00616
Pb5 0.00446 -0.00268 -0.00611
Pb6 0.00282 -0.00145 0.00445

O3 moved by -0.01500 -0.00001 -0.00001
O1 -0.00070 0.00164 -0.00004
O2 -0.00130 -0.00178 0.00053
O3 0.35333 0.10953 0.19126
O4 -0.00142 -0.00533 0.00236
O5 -0.03049 0.00045 0.00951
O6 -0.00169 0.00123 -0.00118
O7 -0.00055 0.00069 -0.00333
O8 0.00227 -0.00203 0.00269
O9 -0.00011 -0.00028 0.00083
O10 -0.00142 -0.00036 -0.00042
O11 -0.00703 -0.00249 0.00017
O12 0.00055 0.00671 0.00294
O13 -0.00009 -0.00255 0.00051
O14 -0.00126 0.00310 0.00138
O15 -0.01281 0.00256 -0.00551
O16 0.00049 0.00754 -0.00014
O17 -0.00206 -0.00241 -0.00468
O18 0.00027 0.00064 -0.00094
O19 -0.05678 -0.00730 -0.01416
O20 0.00285 -0.00099 -0.00048
O21 -0.00126 0.00082 0.00119
O22 0.00084 -0.00121 0.00179
O23 0.00016 0.00272 -0.00073
O24 -0.00212 -0.00685 -0.00796
O25 0.00054 -0.00783 -0.03406
O26 -0.00145 -0.00443 -0.00109
O27 -0.01248 -0.02515 -0.00883
O28 0.00217 0.00122 0.00046
O29 -0.00030 0.00059 0.00071
O30 -0.00079 0.00015 0.00005
O31 0.00014 -0.00226 0.00137
O32 -0.00213 -0.00072 0.00120
O33 0.00581 0.00507 -0.00511
O34 0.00010 0.00086 -0.00195
O35 0.00078 0.00002 -0.00005
O36 -0.00035 0.00141 -0.00022
Si1 -0.24841 -0.08798 -0.12426
Si2 0.03146 0.00347 0.00618
Si3 0.01072 0.00762 0.00347
Si4 -0.00164 -0.00336 -0.00183
Si5 0.00344 0.00197 -0.00073
Si6 0.00097 -0.00099 -0.00179
Si7 0.00371 0.00036 0.00321
Si8 -0.00051 0.00002 0.00386
Si9 -0.00139 -0.00266 -0.00067
Si10 0.00174 0.00152 0.00025
Si11 -0.00213 -0.00235 0.00001
Si12 -0.00251 -0.00020 -0.00146
Sr1 0.00194 -0.00082 0.00042
Sr2 0.00263 -0.00025 -0.00085
Sr3 0.00243 -0.00027 0.00393
Sr4 -0.00652 -0.00347 -0.00185
Cd1 -0.02048 0.01150 -0.01256
Cd2 0.00283 -0.00178 -0.00053
Pb1 -0.00351 -0.00246 -0.00178
Pb2 -0.00689 -0.00134 -0.00055
Pb3 0.00550 -0.00122 -0.00050
Pb4 0.00222 0.00553 -0.00174
Pb5 -0.00130 0.00582 0.00245
Pb6 -0.00595 -0.00162 -0.00074

O3 moved by -0.00264 0.01477 0.00001
O1 -0.00172 0.00143 -0.00215
O2 0.00095 -0.00189 0.00098
O3 -0.04913 -0.14327 -0.05134
O4 0.00233 0.00402 0.00051
O5 -0.00696 -0.00230 0.00368
O6 -0.00193 0.00081 -0.00219
O7 0.00062 0.00088 -0.00358
O8 -0.00088 -0.00482 0.00433
O9 0.00049 -0.00016 0.00020
O10 0.00044 0.00182 0.00040
O11 0.00278 -0.00320 0.00087
O12 -0.00266 0.00811 0.00299
O13 -0.00014 -0.00042 0.00261
O14 -0.00489 0.00651 -0.00026
O15 0.00057 -0.00071 -0.00080
O16 -0.00283 -0.00074 0.00333
O17 0.00180 0.00135 0.00275
O18 0.00036 0.00179 -0.00078
O19 -0.01176 -0.00864 -0.00285
O20 0.00037 0.00136 -0.00177
O21 0.00134 0.00099 0.00057
O22 -0.00036 -0.00110 0.00291
O23 -0.00138 0.00225 -0.00185
O24 0.00200 -0.00442 0.00138
O25 0.00488 -0.01526 -0.00095
O26 0.00159 -0.00101 -0.00148
O27 0.02967 0.02675 0.01267
O28 -0.00024 0.00388 0.00107
O29 -0.00203 0.00141 0.00023
O30 0.00029 0.00071 0.00144
O31 0.00416 0.00453 -0.00097
O32 -0.00062 -0.00002 0.00376
O33 0.00227 0.00595 -0.00985
O34 0.00075 0.00194 -0.00231
O35 -0.00114 0.00645 0.00205
O36 -0.00071 0.00390 -0.00022
Si1 0.04960 0.08647 0.04153
Si2 0.00527 0.00400 -0.00024
Si3 -0.01196 -0.00883 -0.00377
Si4 0.00307 -0.00467 -0.00634
Si5 -0.00280 -0.00075 -0.00391
Si6 0.00131 -0.00174 -0.00367
Si7 0.00143 -0.00086 0.00409
Si8 0.00234 0.00016 0.00713
Si9 0.00011 -0.00234 -0.00227
Si10 0.00034 -0.00065 -0.00075
Si11 0.00172 -0.00596 0.00178
Si12 -0.00277 -0.00576 0.00299
Sr1 -0.00035 -0.00381 0.00125
Sr2 -0.00018 0.00089 -0.00160
Sr3 -0.00087 0.00216 0.00136
Sr4 -0.00257 0.02247 0.01054
Cd1 -0.01199 0.01716 -0.00882
Cd2 0.00109 -0.00349 -0.00077
Pb1 -0.00070 -0.00201 -0.00378
Pb2 -0.00178 0.01688 -0.00187
Pb3 0.00064 -0.00347 -0.00108
Pb4 -0.00086 0.00502 0.00323
Pb5 0.00203 0.00143 -0.00464
Pb6 -0.00042 -0.01116 0.00425

O3 moved by 0.00264 -0.01477 -0.00001
O1 -0.00045 0.00198 0.00046
O2 0.00121 -0.00151 0.00069
O3 0.05200 0.14563 0.05598
O4 -0.00170 -0.00626 0.00209
O5 0.00556 0.00486 -0.00314
O6 -0.00021 0.00015 0.00032
O7 0.00151 -0.00001 -0.00197
O8 0.00469 -0.00119 -0.00416
O9 -0.00030 -0.00178 -0.00022
O10 -0.00066 0.00010 -0.00042
O11 -0.00319 0.00144 0.00064
O12 0.00231 -0.00704 -0.00047
O13 0.00132 -0.00119 0.00022
O14 0.00310 -0.00585 0.00335
O15 -0.00161 0.00160 -0.00284
O16 0.00218 0.00298 -0.00586
O17 -0.00150 -0.00235 -0.00523
O18 0.00134 -0.00104 -0.00080
O19 0.01097 0.01015 0.00281
O20 0.00018 -0.00288 0.00179
O21 0.00077 0.00145 0.00198
O22 -0.00034 -0.00204 0.00092
O23 -0.00238 0.00382 0.00163
O24 -0.00417 0.00204 -0.00399
O25 -0.00323 0.01440 -0.00252
O26 -0.00022 -0.00153 0.00099
O27 -0.02826 -0.02703 -0.01286
O28 -0.00066 -0.00324 -0.00065
O29 0.00036 -0.00218 0.00130
O30 -0.00017 0.00034 0.00039
O31 -0.00319 -0.00551 0.00464
O32 -0.00151 -0.00087 0.00177
O33 -0.00343 -0.00437 0.00691
O34 -0.00005 0.00120 -0.00156
O35 0.00102 -0.00763 -0.00399
O36 0.00112 -0.00222 -0.00126
Si1 -0.04958 -0.08662 -0.03814
Si2 -0.00356 -0.00070 0.00213
Si3 0.01080 0.00690 0.00398
Si4 -0.00188 0.00667 0.00605
Si5 0.00013 0.00075 -0.00133
Si6 -0.00379 0.00095 -0.00027
Si7 0.00127 0.00088 0.00118
Si8 0.00012 0.00064 -0.00314
Si9 -0.00130 0.00011 0.00342
Si10 0.00084 0.00292 -0.00027
Si11 -0.00203 0.00442 -0.00563
Si12 0.00121 0.00258 -0.00495
Sr1 0.00029 0.00248 -0.00003
Sr2 0.00029 0.00051 0.00040
Sr3 -0.00080 0.00132 -0.00048
Sr4 0.00437 -0.02800 -0.01269
Cd1 0.00916 -0.01127 0.00941
Cd2 0.00109 -0.00230 -0.00047
Pb1 0.00016 -0.00360 -0.00057
Pb2 0.00151 -0.01266 0.00456
Pb3 -0.00044 -0.00082 -0.00173
Pb4 0.00140 0.00059 0.00113
Pb5 0.00112 0.00177 0.00101
Pb6 -0.00279 0.00810 -0.00053

O3 moved by -0.00006 -0.00474 0.01423
O1 0.00027 0.00124 0.00273
O2 0.00208 -0.00105 0.00187
O3 -0.14819 -0.03368 -0.20105
O4 -0.00049 -0.00164 0.00010
O5 0.00629 0.00427 -0.00985
O6 -0.00062 -0.00076 -0.00192
O7 0.00179 -0.00052 -0.00099
O8 -0.00061 -0.00144 0.00438
O9 0.00055 -0.00143 0.00241
O10 0.00113 0.00276 0.00119
O11 -0.00043 0.00055 -0.00109
O12 0.00130 -0.00416 -0.00475
O13 0.00059 0.00262 0.00595
O14 -0.00126 -0.00119 -0.00255
O15 -0.00588 0.00300 -0.00701
O16 -0.00108 0.00850 -0.00388
O17 0.00001 0.00020 -0.00323
O18 0.00030 0.00113 0.00076
O19 -0.00094 0.00319 -0.00955
O20 0.00073 -0.00347 -0.00033
O21 0.00161 0.00047 0.00493
O22 -0.00121 -0.00087 0.00430
O23 -0.00327 0.00253 0.00499
O24 0.00294 0.00464 0.00651
O25 0.02928 0.01682 0.04647
O26 -0.00086 -0.00531 -0.00113
O27 -0.00590 -0.00502 -0.01207
O28 -0.00034 0.00072 -0.00196
O29 -0.00036 -0.00300 0.00499
O30 0.00087 0.00131 0.00473
O31 0.00133 -0.00089 -0.00168
O32 0.00026 0.00024 0.00618
O33 -0.00517 -0.01079 0.01260
O34 -0.00001 0.00016 -0.00080
O35 0.00028 0.00088 0.00140
O36 0.00039 0.00080 -0.00246
Si1 0.11153 0.03363 0.13477
Si2 -0.00148 0.00194 0.00823
Si3 0.00203 -0.00102 0.00259
Si4 0.00041 -0.00266 0.00930
Si5 -0.00635 -0.00293 -0.00630
Si6 0.00062 -0.00179 -0.00611
Si7 0.00051 0.00160 -0.00214
Si8 -0.00041 0.00188 -0.00993
Si9 -0.00141 -0.00088 -0.00316
Si10 0.00038 0.00094 -0.00497
Si11 -0.00209 0.00142 0.00064
Si12 -0.00056 0.00152 0.00200
Sr1 -0.00135 0.00020 0.00176
Sr2 0.00036 -0.00194 -0.00310
Sr3 -0.00433 0.00640 -0.00589
Sr4 0.00081 -0.00160 0.00758
Cd1 0.00688 -0.00628 0.01614
Cd2 0.00085 -0.00234 -0.00268
Pb1 0.00079 -0.00373 -0.00705
Pb2 0.01036 -0.00406 0.02250
Pb3 0.00082 -0.00135 0.00130
Pb4 0.00478 0.00453 -0.00141
Pb5 0.00137 -0.00863 -0.00881
Pb6 0.00011 0.00438 0.00454

O3 moved by 0.00006 0.00474 -0.01423
O1 -0.00245 0.00216 -0.00440
O2 0.00008 -0.00236 -0.00018
O3 0.14982 0.02978 0.20243
O4 0.00110 -0.00066 0.00250
O5 -0.00770 -0.00172 0.01039
O6 -0.00154 0.00170 -0.00001
O7 0.00037 0.00138 -0.00451
O8 0.00440 -0.00465 -0.00417
O9 -0.00035 -0.00049 -0.00238
O10 -0.00134 -0.00083 -0.00119
O11 -0.00005 -0.00228 0.00258
O12 -0.00159 0.00517 0.00729
O13 0.00061 -0.00419 -0.00307
O14 -0.00061 0.00194 0.00560
O15 0.00473 -0.00204 0.00328
O16 0.00048 -0.00622 0.00124
O17 0.00028 -0.00120 0.00066
O18 0.00139 -0.00038 -0.00232
O19 -0.00007 -0.00177 0.00942
O20 -0.00017 0.00196 0.00029
O21 0.00052 0.00195 -0.00236
O22 0.00050 -0.00227 -0.00044
O23 -0.00048 0.00352 -0.00521
O24 -0.00510 -0.00716 -0.00915
O25 -0.02668 -0.01708 -0.04841
O26 0.00223 0.00270 0.00058
O27 0.00653 0.00405 0.01158
O28 -0.00057 -0.00006 0.00233
O29 -0.00134 0.00228 -0.00343
O30 -0.00074 -0.00024 -0.00287
O31 -0.00029 -0.00001 0.00529
O32 -0.00239 -0.00112 -0.00064
O33 0.00406 0.01258 -0.01565
O34 0.00072 0.00298 -0.00305
O35 -0.00039 -0.00191 -0.00322
O36 0.00004 0.00089 0.00095
Si1 -0.10854 -0.02991 -0.13148
Si2 0.00324 0.00132 -0.00620
Si3 -0.00306 -0.00086 -0.00227
Si4 0.00073 0.00468 -0.00950
Si5 0.00369 0.00293 0.00104
Si6 -0.00308 0.00101 0.00212
Si7 0.00220 -0.00159 0.00737
Si8 0.00286 -0.00109 0.01394
Si9 0.00023 -0.00139 0.00417
Si10 0.00080 0.00131 0.00389
Si11 0.00181 -0.00299 -0.00439
Si12 -0.00105 -0.00470 -0.00383
Sr1 0.00126 -0.00157 -0.00057
Sr2 -0.00025 0.00330 0.00190
Sr3 0.00261 -0.00285 0.00673
Sr4 0.00086 -0.00193 -0.00836
Cd1 -0.01057 0.01285 -0.01590
Cd2 0.00133 -0.00344 0.00146
Pb1 -0.00133 -0.00186 0.00270
Pb2 -0.01135 0.00808 -0.01848
Pb3 -0.00060 -0.00290 -0.00406
Pb4 -0.00429 0.00106 0.00577
Pb5 0.00179 0.01165 0.00514
Pb6 -0.00330 -0.00749 -0.00093

O4 moved by 0.01500 0.00001 0.00001
O1 0.00034 0.00189 -0.00031
O2 0.00053 -0.00181 0.00073
O3 0.00281 0.00190 0.00091
O4 -0.08649 -0.00773 0.01848
O5 0.00099 -0.00191 -0.00002
O6 -0.00186 -0.00220 -0.00265
O7 0.00191 -0.00227 -0.00515
O8 0.00206 -0.00327 0.00006
O9 0.00095 -0.00019 0.00024
O10 -0.00052 0.00178 -0.00132
O11 0.00442 -0.03526 0.00735
O12 0.00748 0.00108 -0.00179
O13 0.00051 -0.00102 0.00132
O14 0.00502 -0.00600 0.00045
O15 -0.00042 -0.00195 0.00031
O16 0.00128 0.00140 -0.00160
O17 -0.01246 0.00068 -0.00222
O18 -0.00038 -0.00042 0.00012
O19 -0.00516 0.00052 -0.00011
O20 0.00515 -0.00048 0.00061
O21 0.00062 0.00124 0.00100
O22 -0.00033 -0.00202 0.00293
O23 -0.00284 0.00324 0.00067
O24 -0.00044 -0.00084 -0.00128
O25 0.00153 0.00169 -0.00335
O26 -0.00025 0.00248 0.00273
O27 0.00425 0.02815 -0.00429
O28 0.00523 0.00140 -0.00181
O29 -0.00044 -0.00054 0.00198
O30 -0.00055 0.00063 0.00054
O31 0.01144 0.01077 0.00335
O32 -0.00096 -0.00032 0.00295
O33 0.00008 0.00707 0.00277
O34 -0.00342 0.00118 -0.00354
O35 0.01127 -0.00242 0.00241
O36 0.00754 -0.00096 0.00227
Si1 0.00192 -0.00834 0.00262
Si2 0.00127 0.01216 -0.00006
Si3 0.05202 0.01292 -0.01285
Si4 -0.00875 0.00219 0.00162
Si5 -0.00145 -0.00101 -0.00252
Si6 -0.00091 0.00071 -0.00194
Si7 0.00037 -0.00035 0.00446
Si8 0.00074 0.00024 -0.00188
Si9 -0.00151 -0.00156 -0.00258
Si10 0.00306 0.00063 0.00036
Si11 -0.00682 0.00256 0.00473
Si12 -0.00861 -0.00661 -0.01042
Sr1 0.00734 -0.00289 -0.00012
Sr2 0.00032 0.00117 -0.00250
Sr3 0.00001 0.00220 0.00038
Sr4 -0.00250 -0.00184 0.00050
Cd1 -0.00380 0.00237 0.00110
Cd2 0.00317 -0.00236 -0.00103
Pb1 -0.00094 -0.00296 -0.00264
Pb2 -0.00204 0.00075 0.00147
Pb3 0.01163 -0.00653 -0.00279
Pb4 0.00300 0.00339 0.00264
Pb5 0.00198 0.00127 -0.00067
Pb6 -0.00835 -0.00363 -0.00263

O4 moved by -0.01500 -0.00001 -0.00001
O1 -0.00250 0.00151 -0.00138
O2 0.00163 -0.00159 0.00094
O3 -0.00064 -0.00281 0.00101
O4 0.08591 0.00342 -0.01257
O5 -0.00241 0.00448 0.00055
O6 -0.00026 0.00317 0.00078
O7 0.00021 0.00310 -0.00042
O8 0.00173 -0.00279 0.00014
O9 -0.00076 -0.00174 -0.00026
O10 0.00030 0.00015 0.00130
O11 -0.00493 0.03342 -0.00585
O12 -0.00777 -0.00013 0.00436
O13 0.00069 -0.00056 0.00152
O14 -0.00701 0.00686 0.00259
O15 -0.00062 0.00290 -0.00394
O16 -0.00190 0.00082 -0.00097
O17 0.01283 -0.00144 -0.00062
O18 0.00209 0.00118 -0.00171
O19 0.00463 0.00098 0.00014
O20 -0.00459 -0.00101 -0.00060
O21 0.00149 0.00118 0.00155
O22 -0.00036 -0.00110 0.00087
O23 -0.00092 0.00282 -0.00089
O24 -0.00170 -0.00159 -0.00129
O25 0.00034 -0.00239 0.00030
O26 0.00157 -0.00504 -0.00322
O27 -0.00327 -0.02901 0.00392
O28 -0.00617 -0.00077 0.00225
O29 -0.00124 -0.00021 -0.00046
O30 0.00067 0.00044 0.00128
O31 -0.01020 -0.01146 0.00028
O32 -0.00117 -0.00057 0.00257
O33 -0.00125 -0.00559 -0.00568
O34 0.00412 0.00197 -0.00028
O35 -0.01145 0.00145 -0.00437
O36 -0.00705 0.00262 -0.00369
Si1 -0.00167 0.00979 0.00115
Si2 0.00033 -0.00911 0.00194
Si3 -0.05289 -0.01220 0.01117
Si4 0.00991 -0.00013 -0.00188
Si5 -0.00123 0.00099 -0.00272
Si6 -0.00155 -0.00151 -0.00201
Si7 0.00234 0.00037 0.00084
Si8 0.00171 0.00056 0.00591
Si9 0.00032 -0.00070 0.00376
Si10 -0.00188 0.00165 -0.00138
Si11 0.00653 -0.00417 -0.00861
Si12 0.00701 0.00335 0.00843
Sr1 -0.00635 0.00132 0.00045
Sr2 -0.00015 0.00019 0.00132
Sr3 -0.00172 0.00132 0.00047
Sr4 0.00420 -0.00175 -0.00131
Cd1 0.00164 0.00346 0.00010
Cd2 -0.00099 -0.00338 -0.00015
Pb1 0.00040 -0.00262 -0.00173
Pb2 0.00185 0.00347 0.00132
Pb3 -0.01133 0.00190 -0.00012
Pb4 -0.00247 0.00220 0.00172
Pb5 0.00107 0.00179 -0.00296
Pb6 0.00489 0.00055 0.00613

O4 moved by -0.00264 0.01477 0.00001
O1 -0.00113 0.00238 -0.00019
O2 0.00068 -0.00140 -0.00112
O3 0.00489 0.00499 0.00241
O4 0.01109 -0.47799 0.18562
O5 0.00104 0.01991 0.00037
O6 -0.00729 -0.00209 0.00600
O7 0.00025 0.00177 -0.00174
O8 0.00219 -0.00216 -0.00107
O9 0.00009 -0.00036 0.00017
O10 -0.00013 -0.00074 -0.00152
O11 -0.02812 0.06337 -0.01294
O12 -0.00186 -0.00060 0.00217
O13 0.00063 -0.00257 0.00013
O14 -0.01031 -0.00086 0.00059
O15 -0.00205 0.01136 -0.00392
O16 -0.00030 0.00307 -0.00139
O17 0.00477 0.00201 -0.02573
O18 0.00067 -0.00128 -0.00180
O19 -0.00539 0.01598 0.00118
O20 -0.00003 -0.00202 0.00184
O21 0.00072 0.00202 0.00310
O22 0.00035 -0.00255 0.00107
O23 -0.00137 0.00334 0.00083
O24 -0.00094 -0.00081 -0.00251
O25 0.00210 0.00558 -0.00498
O26 0.00834 -0.00425 0.00673
O27 0.02275 0.04268 -0.00796
O28 -0.00110 -0.00581 0.00046
O29 -0.00062 0.00048 0.00029
O30 -0.00019 0.00088 -0.00021
O31 0.00937 -0.00193 0.00195
O32 -0.00120 -0.00159 0.00168
O33 -0.00059 -0.00082 -0.00218
O34 0.00130 -0.00088 0.00100
O35 -0.00076 -0.00205 -0.00009
O36 -0.00146 -0.00520 -0.00160
Si1 0.00146 -0.02296 0.00214
Si2 0.00701 -0.03649 0.00167
Si3 -0.00356 0.29531 -0.15345
Si4 0.00236 0.00437 0.00167
Si5 -0.00220 0.00045 -0.00020
Si6 0.00008 0.00003 0.00064
Si7 0.00140 -0.00117 0.00123
Si8 0.00087 -0.00107 0.00220
Si9 -0.00072 -0.00153 0.00026
Si10 0.00077 0.00553 0.00182
Si11 0.00663 0.00691 -0.00575
Si12 -0.00639 0.00825 -0.00292
Sr1 0.00292 0.01094 -0.00204
Sr2 0.00336 -0.00006 0.00300
Sr3 0.00049 -0.00247 -0.00207
Sr4 0.00114 -0.00369 0.00280
Cd1 -0.00234 0.00067 0.00098
Cd2 0.00132 0.00322 -0.00359
Pb1 -0.00057 -0.00156 -0.00230
Pb2 -0.00483 -0.00375 -0.00020
Pb3 -0.00563 0.06685 0.00494
Pb4 -0.00008 0.00002 -0.00116
Pb5 -0.00428 0.00095 0.00338
Pb6 -0.00559 0.00940 0.00028

O4 moved by 0.00264 -0.01477 -0.00001
O1 -0.00102 0.00104 -0.00147
O2 0.00148 -0.00201 0.00276
O3 -0.00275 -0.00594 -0.00053
O4 -0.00851 0.49422 -0.20316
O5 -0.00226 -0.01723 0.00008
O6 0.00505 0.00295 -0.00783
O7 0.00187 -0.00083 -0.00380
O8 0.00158 -0.00390 0.00126
O9 0.00012 -0.00154 -0.00014
O10 -0.00006 0.00263 0.00150
O11 0.02849 -0.06624 0.01483
O12 0.00160 0.00166 0.00026
O13 0.00055 0.00098 0.00273
O14 0.00828 0.00155 0.00245
O15 0.00102 -0.01040 0.00044
O16 -0.00031 -0.00075 -0.00119
O17 -0.00449 -0.00258 0.02292
O18 0.00101 0.00199 0.00023
O19 0.00470 -0.01441 -0.00117
O20 0.00058 0.00050 -0.00186
O21 0.00142 0.00042 -0.00051
O22 -0.00105 -0.00061 0.00281
O23 -0.00243 0.00272 -0.00102
O24 -0.00118 -0.00163 -0.00007
O25 -0.00025 -0.00628 0.00200
O26 -0.00687 0.00155 -0.00719
O27 -0.02232 -0.04368 0.00781
O28 0.00022 0.00643 -0.00008
O29 -0.00107 -0.00121 0.00129
O30 0.00031 0.00019 0.00208
O31 -0.00826 0.00088 0.00167
O32 -0.00092 0.00069 0.00385
O33 -0.00059 0.00248 -0.00066
O34 -0.00059 0.00405 -0.00474
O35 0.00072 0.00092 -0.00167
O36 0.00183 0.00689 0.00007
Si1 -0.00111 0.02448 0.00161
Si2 -0.00538 0.03953 0.00019
Si3 0.00036 -0.32100 0.17231
Si4 -0.00121 -0.00246 -0.00187
Si5 -0.00051 -0.00043 -0.00503
Si6 -0.00252 -0.00079 -0.00459
Si7 0.00128 0.00114 0.00401
Si8 0.00159 0.00182 0.00173
Si9 -0.00046 -0.00075 0.00069
Si10 0.00042 -0.00318 -0.00289
Si11 -0.00691 -0.00832 0.00198
Si12 0.00485 -0.01128 0.00112
Sr1 -0.00294 -0.01228 0.00321
Sr2 -0.00322 0.00138 -0.00425
Sr3 -0.00216 0.00598 0.00280
Sr4 0.00058 0.00019 -0.00358
Cd1 0.00012 0.00507 0.00032
Cd2 0.00085 -0.00893 0.00238
Pb1 0.00004 -0.00401 -0.00208
Pb2 0.00453 0.00794 0.00294
Pb3 0.00563 -0.06470 -0.00686
Pb4 0.00063 0.00551 0.00557
Pb5 0.00735 0.00209 -0.00705
Pb6 0.00226 -0.01250 0.00338

O4 moved by -0.00006 -0.00474 0.01423
O1 -0.00093 0.00189 0.00013
O2 0.00127 -0.00213 0.00223
O3 -0.00126 -0.00331 -0.00103
O4 0.01732 0.35768 -0.27432
O5 -0.00056 -0.00526 -0.00038
O6 -0.00015 0.00567 -0.00423
O7 0.00096 0.00259 -0.00106
O8 0.00192 -0.00303 0.00177
O9 0.00029 -0.00121 0.00199
O10 -0.00013 -0.00144 0.00331
O11 0.01104 -0.02545 -0.00396
O12 0.00214 0.00320 -0.00647
O13 -0.00024 0.00016 0.00510
O14 0.00179 0.00017 -0.00241
O15 0.00054 -0.00464 -0.00185
O16 -0.00071 0.00034 -0.00319
O17 -0.00492 -0.03079 0.04477
O18 0.00145 -0.00139 0.00173
O19 0.00202 -0.00585 -0.00087
O20 0.00017 0.00028 -0.00185
O21 0.00135 0.00204 0.00287
O22 -0.00160 -0.00214 0.00594
O23 -0.00216 0.00343 0.00141
O24 -0.00116 -0.00154 0.00010
O25 0.00009 -0.00344 -0.00099
O26 0.00053 0.00507 -0.00342
O27 -0.00918 -0.02138 -0.00524
O28 -0.00315 0.00223 -0.00119
O29 -0.00139 -0.00139 0.00363
O30 0.00079 -0.00202 0.00785
O31 -0.00438 -0.00263 -0.00365
O32 -0.00011 -0.00020 0.00643
O33 -0.00038 0.00517 0.00137
O34 0.00141 0.00461 0.00964
O35 0.00183 -0.00397 0.00524
O36 0.00365 0.00281 -0.00219
Si1 0.00069 0.01238 0.00263
Si2 -0.00244 0.01727 0.00068
Si3 -0.01138 -0.27889 0.22169
Si4 0.00060 0.00247 0.00683
Si5 -0.00068 0.00272 -0.00650
Si6 -0.00193 0.00135 -0.00635
Si7 0.00136 -0.00047 0.00006
Si8 0.00076 0.00090 -0.00122
Si9 0.00017 -0.00011 -0.00692
Si10 -0.00036 0.00523 -0.01071
Si11 0.00147 -0.00690 0.00265
Si12 -0.00323 -0.00790 0.00518
Sr1 -0.00527 -0.00348 0.01085
Sr2 -0.00584 0.00330 -0.00551
Sr3 -0.00142 0.00367 -0.00064
Sr4 0.00114 0.00113 -0.00054
Cd1 -0.00076 0.00159 0.00205
Cd2 0.00084 -0.01019 -0.00592
Pb1 -0.00025 -0.00415 -0.00376
Pb2 0.00180 0.00434 0.00268
Pb3 0.00020 -0.01580 0.00712
Pb4 0.00031 -0.00117 0.00200
Pb5 0.01239 0.00583 -0.01046
Pb6 -0.00633 -0.00727 0.00690

O4 moved by 0.00006 0.00474 -0.01423
O1 -0.00123 0.00152 -0.00180
O2 0.00090 -0.00127 -0.00053
O3 0.00343 0.00236 0.00293
O4 -0.01619 -0.33491 0.26547
O5 -0.00085 0.00780 0.00088
O6 -0.00202 -0.00474 0.00230
O7 0.00117 -0.00171 -0.00448
O8 0.00184 -0.00303 -0.00154
O9 -0.00008 -0.00073 -0.00197
O10 -0.00006 0.00338 -0.00333
O11 -0.01147 0.02386 0.00525
O12 -0.00246 -0.00223 0.00901
O13 0.00141 -0.00172 -0.00221
O14 -0.00361 0.00052 0.00548
O15 -0.00157 0.00558 -0.00181
O16 0.00007 0.00190 0.00058
O17 0.00511 0.02899 -0.04608
O18 0.00022 0.00214 -0.00328
O19 -0.00256 0.00735 0.00088
O20 0.00038 -0.00177 0.00180
O21 0.00077 0.00039 -0.00031
O22 0.00088 -0.00099 -0.00206
O23 -0.00162 0.00262 -0.00161
O24 -0.00096 -0.00088 -0.00265
O25 0.00177 0.00272 -0.00210
O26 0.00087 -0.00767 0.00286
O27 0.01012 0.02083 0.00468
O28 0.00223 -0.00154 0.00156
O29 -0.00031 0.00062 -0.00205
O30 -0.00067 0.00306 -0.00598
O31 0.00537 0.00165 0.00732
O32 -0.00200 -0.00067 -0.00086
O33 -0.00079 -0.00359 -0.00423
O34 -0.00071 -0.00159 -0.01366
O35 -0.00194 0.00292 -0.00707
O36 -0.00323 -0.00109 0.00066
Si1 -0.00044 -0.01087 0.00118
Si2 0.00404 -0.01415 0.00124
Si3 0.00931 0.25306 -0.21029
Si4 0.00058 -0.00050 -0.00706
Si5 -0.00201 -0.00276 0.00121
Si6 -0.00052 -0.00216 0.00235
Si7 0.00132 0.00048 0.00520
Si8 0.00169 -0.00010 0.00518
Si9 -0.00135 -0.00214 0.00793
Si10 0.00155 -0.00299 0.00966
Si11 -0.00177 0.00531 -0.00637
Si12 0.00169 0.00472 -0.00698
Sr1 0.00568 0.00200 -0.00993
Sr2 0.00588 -0.00191 0.00430
Sr3 -0.00028 -0.00012 0.00148
Sr4 0.00056 -0.00466 -0.00032
Cd1 -0.00140 0.00421 -0.00084
Cd2 0.00132 0.00433 0.00468
Pb1 -0.00029 -0.00146 -0.00062
Pb2 -0.00200 -0.00009 0.00013
Pb3 0.00004 0.01143 -0.00994
Pb4 0.00023 0.00679 0.00235
Pb5 -0.00910 -0.00269 0.00674
Pb6 0.00306 0.00417 -0.00334

O5 moved by 0.01500 0.00001 0.00001
O1 -0.00120 0.00156 0.00014
O2 -0.00015 -0.00095 0.00255
O3 0.03087 -0.00157 0.00809
O4 0.00200 0.00089 0.00211
O5 -0.38412 0.10687 0.19922
O6 0.00109 0.00178 -0.00215
O7 -0.00411 0.00363 -0.00650
O8 0.00367 -0.00275 0.00053
O9 -0.00072 -0.00028 -0.00014
O10 -0.00142 -0.00012 -0.00010
O11 0.01462 -0.02565 -0.00822
O12 0.00057 0.00791 0.00304
O13 0.00138 -0.00045 0.00163
O14 0.00238 0.00164 0.00157
O15 0.00353 -0.00538 -0.03536
O16 -0.00124 0.00870 0.00104
O17 0.00318 -0.00204 -0.00592
O18 0.00119 0.00049 -0.00076
O19 0.05427 -0.00428 -0.01121
O20 0.00229 -0.00315 -0.00086
O21 -0.00077 0.00079 0.00040
O22 -0.00051 -0.00144 0.00178
O23 0.00094 0.00280 0.00003
O24 -0.00102 -0.00633 -0.00794
O25 0.01424 0.00267 -0.00528
O26 -0.00366 -0.00333 -0.00208
O27 0.00803 -0.00040 -0.00082
O28 0.00168 0.00202 0.00052
O29 -0.00039 0.00026 0.00135
O30 0.00102 -0.00019 -0.00007
O31 -0.00170 -0.00285 0.00197
O32 -0.00239 -0.00126 0.00097
O33 0.00024 0.00153 -0.00149
O34 0.00041 0.00102 -0.00163
O35 0.00014 -0.00088 -0.00053
O36 -0.00212 0.00078 -0.00039
Si1 -0.03046 0.00112 0.00580
Si2 0.26474 -0.09600 -0.12732
Si3 -0.01291 0.00561 0.00609
Si4 0.00201 -0.00392 -0.00152
Si5 0.00501 0.00182 -0.00078
Si6 -0.00256 -0.00073 -0.00309
Si7 0.00374 0.00008 0.00454
Si8 -0.00154 0.00070 0.00214
Si9 -0.00021 -0.00221 -0.00031
Si10 0.00103 0.00147 -0.00016
Si11 -0.00477 -0.00214 -0.00094
Si12 0.00114 0.00100 -0.00131
Sr1 0.00393 0.00090 -0.00190
Sr2 0.00378 0.00361 0.00283
Sr3 -0.00521 -0.00033 0.00415
Sr4 -0.00366 0.00164 0.00040
Cd1 0.02842 0.02031 -0.02785
Cd2 0.00202 -0.00244 0.00045
Pb1 -0.00222 -0.00262 -0.00114
Pb2 0.01002 -0.00235 0.00612
Pb3 0.00547 -0.00850 0.00145
Pb4 -0.00156 0.00472 -0.00188
Pb5 -0.00261 -0.00034 -0.00197
Pb6 -0.00584 -0.00346 0.00071

O5 moved by -0.01500 -0.00001 -0.00001
O1 -0.00097 0.00184 -0.00180
O2 0.00234 -0.00245 -0.00086
O3 -0.02826 0.00059 -0.00616
O4 -0.00138 -0.00308 0.00047
O5 0.40096 -0.11651 -0.21252
O6 -0.00322 -0.00083 0.00023
O7 0.00626 -0.00278 0.00105
O8 0.00011 -0.00331 -0.00034
O9 0.00091 -0.00167 0.00016
O10 0.00122 0.00205 0.00010
O11 -0.01490 0.02414 0.00982
O12 -0.00089 -0.00691 -0.00053
O13 -0.00019 -0.00112 0.00124
O14 -0.00419 -0.00094 0.00148
O15 -0.00421 0.00639 0.03179
O16 0.00058 -0.00642 -0.00363
O17 -0.00288 0.00106 0.00342
O18 0.00050 0.00026 -0.00080
O19 -0.05611 0.00589 0.01154
O20 -0.00174 0.00164 0.00083
O21 0.00290 0.00165 0.00217
O22 -0.00020 -0.00170 0.00208
O23 -0.00472 0.00326 -0.00025
O24 -0.00112 0.00389 0.00534
O25 -0.01248 -0.00339 0.00239
O26 0.00502 0.00074 0.00156
O27 -0.00711 -0.00013 0.00046
O28 -0.00259 -0.00135 -0.00014
O29 -0.00131 -0.00101 0.00021
O30 -0.00089 0.00124 0.00192
O31 0.00273 0.00189 0.00166
O32 0.00026 0.00037 0.00458
O33 -0.00147 0.00003 -0.00138
O34 0.00030 0.00213 -0.00223
O35 -0.00027 -0.00019 -0.00133
O36 0.00255 0.00092 -0.00111
Si1 0.03085 0.00028 -0.00224
Si2 -0.28288 0.11017 0.14358
Si3 0.01170 -0.00765 -0.00586
Si4 -0.00083 0.00592 0.00131
Si5 -0.00769 -0.00183 -0.00450
Si6 0.00008 -0.00006 -0.00088
Si7 -0.00103 -0.00007 0.00065
Si8 0.00400 0.00009 0.00182
Si9 -0.00096 -0.00004 0.00137
Si10 0.00015 0.00078 -0.00090
Si11 0.00448 0.00057 -0.00284
Si12 -0.00273 -0.00418 -0.00057
Sr1 -0.00403 -0.00225 0.00312
Sr2 -0.00367 -0.00222 -0.00403
Sr3 0.00348 0.00386 -0.00332
Sr4 0.00537 -0.00511 -0.00118
Cd1 -0.02940 -0.01342 0.02721
Cd2 0.00016 -0.00336 -0.00167
Pb1 0.00169 -0.00297 -0.00323
Pb2 -0.00948 0.00645 -0.00256
Pb3 -0.00532 0.00423 -0.00421
Pb4 0.00207 0.00084 0.00631
Pb5 0.00577 0.00342 -0.00173
Pb6 0.00268 0.00036 0.00298

O5 moved by -0.00264 0.01477 0.00001
O1 -0.00023 0.00155 -0.00267
O2 0.00200 -0.00188 0.00208
O3 -0.00331 -0.00370 0.00165
O4 -0.00314 0.01649 0.00035
O5 0.18199 -0.15072 -0.08992
O6 0.00161 0.00106 -0.00459
O7 0.00007 0.00263 -0.00995
O8 0.00150 -0.00381 0.00032
O9 0.00092 0.00000 -0.00130
O10 0.00016 0.00213 0.00055
O11 -0.03694 0.03523 0.01618
O12 0.00404 0.00683 0.00265
O13 0.00058 -0.00042 0.00165
O14 0.00367 0.00284 0.00164
O15 -0.00389 -0.01236 0.00791
O16 0.00356 -0.00245 0.00418
O17 -0.00293 0.00253 0.00278
O18 0.00093 0.00122 -0.00055
O19 -0.00945 -0.00493 0.00228
O20 -0.00021 0.00099 -0.00039
O21 0.00105 0.00043 -0.00076
O22 -0.00024 -0.00108 0.00219
O23 -0.00303 0.00302 -0.00124
O24 -0.00220 -0.00170 0.00162
O25 -0.00599 -0.00304 0.00113
O26 -0.00053 0.00017 -0.00195
O27 -0.00442 -0.00106 0.00010
O28 0.00051 0.00328 0.00113
O29 -0.00092 -0.00035 0.00011
O30 -0.00011 0.00074 0.00139
O31 -0.00089 0.00354 0.00132
O32 -0.00091 0.00013 0.00357
O33 -0.00053 0.00107 -0.00164
O34 0.00006 0.00258 -0.00229
O35 0.00019 0.00041 -0.00110
O36 0.00025 0.00474 0.00003
Si1 0.00698 0.00258 -0.00184
Si2 -0.14786 0.11592 0.08230
Si3 0.01487 -0.01524 -0.00276
Si4 -0.00219 -0.00388 -0.00604
Si5 -0.00188 -0.00092 -0.00509
Si6 -0.00221 -0.00069 -0.00255
Si7 -0.00062 0.00013 0.00760
Si8 0.00185 -0.00007 0.00350
Si9 -0.00125 -0.00134 0.00100
Si10 0.00042 -0.00078 -0.00090
Si11 -0.00099 -0.00425 -0.00081
Si12 0.00069 -0.00706 0.00086
Sr1 0.00034 -0.00754 0.00221
Sr2 -0.00074 -0.00047 -0.00374
Sr3 0.00070 0.00319 0.00082
Sr4 0.00338 -0.00214 -0.00240
Cd1 0.00716 0.01543 -0.01114
Cd2 0.00088 -0.00408 0.00062
Pb1 0.00040 -0.00297 -0.00235
Pb2 -0.00174 0.01832 -0.00542
Pb3 -0.00314 -0.01153 0.00302
Pb4 0.00279 0.00355 0.00491
Pb5 0.00253 0.00263 -0.00236
Pb6 -0.00360 -0.00488 0.00207

O5 moved by 0.00264 -0.01477 -0.00001
O1 -0.00193 0.00185 0.00099
O2 0.00017 -0.00151 -0.00040
O3 0.00548 0.00279 0.00023
O4 0.00377 -0.01882 0.00222
O5 -0.17606 0.15299 0.08597
O6 -0.00381 -0.00010 0.00275
O7 0.00208 -0.00177 0.00439
O8 0.00228 -0.00224 -0.00011
O9 -0.00072 -0.00194 0.00130
O10 -0.00036 -0.00019 -0.00056
O11 0.03570 -0.03613 -0.01433
O12 -0.00429 -0.00582 -0.00016
O13 0.00060 -0.00116 0.00122
O14 -0.00561 -0.00214 0.00141
O15 0.00307 0.01311 -0.01185
O16 -0.00417 0.00469 -0.00675
O17 0.00319 -0.00352 -0.00521
O18 0.00077 -0.00046 -0.00103
O19 0.00911 0.00633 -0.00229
O20 0.00075 -0.00247 0.00038
O21 0.00108 0.00201 0.00333
O22 -0.00047 -0.00206 0.00166
O23 -0.00073 0.00304 0.00103
O24 0.00008 -0.00068 -0.00420
O25 0.00786 0.00228 -0.00420
O26 0.00195 -0.00273 0.00146
O27 0.00526 0.00031 -0.00049
O28 -0.00143 -0.00263 -0.00073
O29 -0.00077 -0.00041 0.00144
O30 0.00024 0.00030 0.00044
O31 0.00195 -0.00450 0.00232
O32 -0.00121 -0.00102 0.00199
O33 -0.00066 0.00049 -0.00124
O34 0.00065 0.00055 -0.00159
O35 -0.00032 -0.00146 -0.00078
O36 0.00019 -0.00305 -0.00152
Si1 -0.00675 -0.00088 0.00564
Si2 0.14230 -0.11254 -0.07603
Si3 -0.01593 0.01327 0.00291
Si4 0.00332 0.00589 0.00577
Si5 -0.00081 0.00089 -0.00017
Si6 -0.00026 -0.00012 -0.00143
Si7 0.00331 -0.00012 -0.00235
Si8 0.00061 0.00087 0.00048
Si9 0.00008 -0.00090 0.00008
Si10 0.00076 0.00303 -0.00013
Si11 0.00075 0.00269 -0.00301
Si12 -0.00233 0.00385 -0.00279
Sr1 -0.00046 0.00615 -0.00093
Sr2 0.00084 0.00190 0.00253
Sr3 -0.00244 0.00029 0.00004
Sr4 -0.00170 -0.00144 0.00160
Cd1 -0.00917 -0.00992 0.01230
Cd2 0.00129 -0.00172 -0.00189
Pb1 -0.00094 -0.00263 -0.00204
Pb2 0.00170 -0.01414 0.00834
Pb3 0.00334 0.00722 -0.00582
Pb4 -0.00226 0.00207 -0.00054
Pb5 0.00064 0.00049 -0.00133
Pb6 0.00045 0.00183 0.00165

O5 moved by -0.00006 -0.00474 0.01423
O1 -0.00253 0.00109 0.00279
O2 0.00342 0.00078 0.00427
O3 -0.00799 0.00235 -0.00927
O4 0.00106 -0.00682 0.00095
O5 0.16002 -0.00806 -0.21657
O6 -0.00128 -0.00084 -0.00093
O7 0.00636 -0.00872 0.01292
O8 0.00224 -0.00219 0.00094
O9 -0.00054 -0.00372 0.00460
O10 0.00089 0.00301 0.00113
O11 0.00901 -0.00852 -0.01240
O12 -0.00269 -0.00668 -0.00537
O13 0.00097 0.00061 0.00400
O14 -0.00316 -0.00070 -0.00022
O15 -0.03130 0.01440 0.04130
O16 0.00130 0.00904 -0.00394
O17 0.00051 0.00004 -0.00277
O18 0.00102 0.00151 0.00022
O19 0.00235 0.00246 -0.01031
O20 0.00176 -0.00368 -0.00053
O21 0.00231 0.00108 0.00689
O22 -0.00032 -0.00085 0.00376
O23 -0.00184 0.00171 0.00376
O24 -0.00394 0.00550 0.00669
O25 0.00826 0.00367 -0.00718
O26 -0.00039 -0.00358 -0.00093
O27 0.00049 0.00030 -0.00218
O28 -0.00061 -0.00006 -0.00168
O29 -0.00097 -0.00117 0.00267
O30 -0.00050 0.00153 0.00499
O31 0.00134 -0.00103 -0.00074
O32 -0.00064 0.00083 0.00684
O33 -0.00094 -0.00047 -0.00054
O34 0.00112 -0.00013 -0.00085
O35 -0.00063 -0.00074 -0.00011
O36 0.00039 0.00075 -0.00267
Si1 0.00261 0.00197 0.01144
Si2 -0.11401 0.03364 0.13160
Si3 -0.00360 0.00129 0.00140
Si4 0.00044 -0.00267 0.01083
Si5 -0.00373 -0.00494 -0.00873
Si6 -0.00397 -0.00270 -0.00466
Si7 0.00366 0.00177 -0.01049
Si8 0.00165 0.00229 -0.00220
Si9 0.00013 -0.00097 -0.00188
Si10 -0.00013 0.00085 -0.00489
Si11 -0.00099 0.00084 -0.00075
Si12 -0.00092 0.00173 0.00137
Sr1 -0.00184 0.00418 0.00235
Sr2 -0.00047 -0.00595 -0.00550
Sr3 0.00248 0.00646 -0.00595
Sr4 0.00303 -0.00443 0.00209
Cd1 -0.02408 -0.01717 0.03330
Cd2 0.00110 -0.00221 -0.00342
Pb1 0.00143 -0.00306 -0.00571
Pb2 -0.00405 -0.00664 0.03298
Pb3 -0.00058 -0.00014 0.00099
Pb4 -0.00496 0.00406 -0.00183
Pb5 0.00127 -0.00218 -0.00493
Pb6 0.00099 0.00130 0.00308

O5 moved by 0.00006 0.00474 -0.01423
O1 0.00038 0.00231 -0.00446
O2 -0.00129 -0.00421 -0.00263
O3 0.01020 -0.00332 0.01121
O4 -0.00041 0.00455 0.00165
O5 -0.16299 0.00747 0.21802
O6 -0.00086 0.00179 -0.00101
O7 -0.00434 0.00977 -0.01866
O8 0.00153 -0.00387 -0.00072
O9 0.00075 0.00183 -0.00460
O10 -0.00110 -0.00109 -0.00113
O11 -0.00912 0.00652 0.01382
O12 0.00239 0.00771 0.00793
O13 0.00021 -0.00219 -0.00114
O14 0.00133 0.00144 0.00327
O15 0.02945 -0.01304 -0.04387
O16 -0.00196 -0.00677 0.00129
O17 -0.00019 -0.00103 0.00020
O18 0.00066 -0.00077 -0.00177
O19 -0.00246 -0.00103 0.01021
O20 -0.00119 0.00214 0.00048
O21 -0.00020 0.00133 -0.00435
O22 -0.00037 -0.00229 0.00010
O23 -0.00193 0.00435 -0.00396
O24 0.00186 -0.00801 -0.00933
O25 -0.00627 -0.00433 0.00403
O26 0.00175 0.00100 0.00037
O27 0.00048 -0.00098 0.00177
O28 -0.00029 0.00073 0.00207
O29 -0.00071 0.00043 -0.00109
O30 0.00061 -0.00046 -0.00313
O31 -0.00033 0.00011 0.00436
O32 -0.00149 -0.00171 -0.00132
O33 -0.00030 0.00201 -0.00226
O34 -0.00042 0.00328 -0.00299
O35 0.00052 -0.00032 -0.00172
O36 0.00002 0.00093 0.00116
Si1 -0.00249 -0.00035 -0.00750
Si2 0.11344 -0.02873 -0.13068
Si3 0.00228 -0.00318 -0.00106
Si4 0.00076 0.00470 -0.01104
Si5 0.00104 0.00497 0.00349
Si6 0.00154 0.00192 0.00069
Si7 -0.00098 -0.00176 0.01581
Si8 0.00078 -0.00150 0.00614
Si9 -0.00132 -0.00131 0.00291
Si10 0.00132 0.00140 0.00383
Si11 0.00068 -0.00241 -0.00301
Si12 -0.00066 -0.00490 -0.00322
Sr1 0.00178 -0.00556 -0.00120
Sr2 0.00056 0.00729 0.00431
Sr3 -0.00418 -0.00290 0.00679
Sr4 -0.00135 0.00090 -0.00295
Cd1 0.02471 0.02452 -0.03433
Cd2 0.00108 -0.00357 0.00222
Pb1 -0.00199 -0.00253 0.00134
Pb2 0.00500 0.01055 -0.02862
Pb3 0.00077 -0.00419 -0.00376
Pb4 0.00556 0.00153 0.00620
Pb5 0.00189 0.00525 0.00127
Pb6 -0.00417 -0.00439 0.00056

O7 moved by 0.01500 0.00001 0.00001
O1 0.02020 -0.00144 -0.03161
O2 -0.00131 -0.00006 0.00114
O3 0.00268 -0.00063 0.00165
O4 0.00117 -0.00179 0.00097
O5 -0.00587 -0.00067 0.00523
O6 0.00000 0.00112 0.00067
O7 -0.12110 0.02478 0.01886
O8 0.00527 0.00432 0.00165
O9 -0.01095 0.00364 -0.00670
O10 -0.00251 -0.00155 0.00026
O11 -0.00039 -0.00026 -0.00086
O12 0.00097 0.00503 0.00709
O13 0.00133 0.00038 0.00278
O14 -0.00055 0.00099 0.00242
O15 -0.00203 0.00054 -0.00060
O16 -0.00021 0.00100 -0.00033
O17 0.00034 -0.00027 -0.00144
O18 0.00154 -0.00011 -0.00044
O19 -0.00067 0.00114 -0.00126
O20 0.00046 -0.00070 -0.00016
O21 -0.00012 0.00868 0.03015
O22 0.00010 -0.00065 0.00131
O23 0.01228 -0.00120 0.00596
O24 -0.00105 -0.00812 -0.00445
O25 0.00208 -0.00041 -0.00058
O26 -0.00064 -0.00137 0.00016
O27 0.00154 -0.00028 -0.00030
O28 0.00055 0.00128 0.00142
O29 0.00139 0.00231 -0.00018
O30 -0.00008 -0.00068 0.00282
O31 -0.00021 -0.00180 0.00072
O32 -0.00268 -0.00047 0.00177
O33 0.02651 0.00262 -0.00481
O34 0.00860 -0.00770 -0.00047
O35 0.00064 0.00347 -0.00005
O36 -0.00067 0.00158 -0.00014
Si1 -0.00259 0.00030 0.00184
Si2 0.00515 -0.00133 0.00112
Si3 -0.00162 -0.00050 0.00084
Si4 0.00118 0.00066 -0.00391
Si5 0.00553 0.00262 -0.00093
Si6 0.00090 -0.00290 -0.00369
Si7 0.06791 0.00337 -0.03001
Si8 -0.02126 -0.00326 0.00623
Si9 -0.00195 -0.00688 0.00319
Si10 0.00148 0.00780 -0.00532
Si11 -0.00151 -0.00194 -0.00286
Si12 0.00004 -0.00229 -0.00018
Sr1 0.00908 -0.00566 -0.00186
Sr2 0.00136 0.00023 -0.00027
Sr3 -0.00249 0.00389 -0.00264
Sr4 -0.00100 -0.00179 -0.00043
Cd1 0.02691 -0.01743 0.01938
Cd2 0.00257 -0.00632 -0.00272
Pb1 -0.00568 -0.00136 -0.00267
Pb2 -0.00053 0.00242 0.00073
Pb3 0.00040 -0.00126 -0.00173
Pb4 -0.01239 0.00313 -0.00504
Pb5 -0.00011 0.00077 -0.00254
Pb6 -0.00805 -0.00496 0.00085

O7 moved by -0.01500 -0.00001 -0.00001
O1 -0.02231 0.00467 0.02940
O2 0.00352 -0.00333 0.00053
O3 -0.00058 -0.00030 0.00025
O4 -0.00052 -0.00045 0.00162
O5 0.00450 0.00324 -0.00471
O6 -0.00214 -0.00017 -0.00257
O7 0.12361 -0.02156 -0.02799
O8 -0.00152 -0.01053 -0.00147
O9 0.01094 -0.00587 0.00702
O10 0.00233 0.00347 -0.00026
O11 -0.00003 -0.00143 0.00237
O12 -0.00130 -0.00401 -0.00455
O13 -0.00013 -0.00196 0.00006
O14 -0.00131 -0.00026 0.00065
O15 0.00100 0.00039 -0.00300
O16 -0.00042 0.00124 -0.00225
O17 -0.00003 -0.00072 -0.00106
O18 0.00015 0.00088 -0.00113
O19 0.00013 0.00036 0.00131
O20 0.00009 -0.00080 0.00013
O21 0.00253 -0.00633 -0.02767
O22 -0.00084 -0.00258 0.00255
O23 -0.01614 0.00731 -0.00636
O24 -0.00110 0.00566 0.00187
O25 -0.00023 -0.00032 -0.00246
O26 0.00202 -0.00120 -0.00068
O27 -0.00063 -0.00037 -0.00007
O28 -0.00146 -0.00062 -0.00103
O29 -0.00316 -0.00301 0.00171
O30 0.00022 0.00174 -0.00099
O31 0.00123 0.00086 0.00288
O32 0.00054 -0.00041 0.00377
O33 -0.02752 -0.00095 0.00192
O34 -0.00803 0.01105 -0.00342
O35 -0.00082 -0.00453 -0.00184
O36 0.00109 0.00012 -0.00137
Si1 0.00288 0.00129 0.00190
Si2 -0.00359 0.00452 0.00074
Si3 0.00044 -0.00150 -0.00063
Si4 0.00000 0.00133 0.00368
Si5 -0.00822 -0.00265 -0.00433
Si6 -0.00344 0.00214 -0.00025
Si7 -0.06628 -0.00361 0.03739
Si8 0.02383 0.00402 -0.00212
Si9 0.00101 0.00474 -0.00203
Si10 -0.00036 -0.00560 0.00434
Si11 0.00123 0.00037 -0.00093
Si12 -0.00164 -0.00090 -0.00168
Sr1 -0.00912 0.00434 0.00314
Sr2 -0.00129 0.00118 -0.00097
Sr3 0.00073 -0.00035 0.00346
Sr4 0.00273 -0.00172 -0.00041
Cd1 -0.02762 0.02168 -0.01646
Cd2 -0.00040 0.00050 0.00147
Pb1 0.00519 -0.00418 -0.00167
Pb2 0.00035 0.00181 0.00205
Pb3 -0.00021 -0.00298 -0.00106
Pb4 0.01190 0.00218 0.00956
Pb5 0.00328 0.00233 -0.00114
Pb6 0.00492 0.00180 0.00278

O7 moved by -0.00264 0.01477 0.00001
O1 -0.01302 -0.00811 0.01249
O2 0.00453 0.00367 0.00267
O3 0.00052 -0.00003 -0.00004
O4 -0.00251 -0.00018 0.00387
O5 0.00337 0.00437 -0.00922
O6 -0.00099 0.00084 -0.00035
O7 0.04499 -0.12120 0.02910
O8 0.00204 -0.00203 0.00018
O9 0.01270 0.01914 -0.03338
O10 -0.00015 0.00699 -0.00079
O11 -0.00014 -0.00401 0.00195
O12 0.00217 -0.00373 0.00239
O13 0.00097 0.00034 0.00230
O14 -0.00073 0.00086 0.00159
O15 0.00028 -0.00092 -0.00432
O16 -0.00020 0.00002 -0.00159
O17 -0.00009 -0.00044 -0.00078
O18 0.00045 0.00434 -0.00102
O19 0.00021 0.00022 -0.00056
O20 0.00094 -0.00033 0.00110
O21 0.00877 -0.01157 0.01190
O22 0.00147 0.00485 0.00056
O23 -0.00238 0.00238 0.00181
O24 -0.00384 0.00830 0.00232
O25 0.00077 -0.00123 -0.00187
O26 0.00011 -0.00084 0.00115
O27 0.00003 -0.00213 -0.00023
O28 -0.00035 0.00081 0.00047
O29 0.00317 -0.00534 0.00058
O30 -0.00124 0.00134 -0.00087
O31 0.00168 0.00478 0.00629
O32 -0.00081 0.00172 0.00490
O33 -0.00637 -0.00667 0.00126
O34 -0.01061 0.00378 -0.00403
O35 0.00562 0.00506 -0.00044
O36 0.00062 0.00093 -0.00008
Si1 0.00087 0.00241 0.00289
Si2 -0.00378 0.00634 0.00375
Si3 0.00046 0.00131 -0.00127
Si4 0.00000 0.00133 -0.00105
Si5 -0.00327 -0.01088 -0.00604
Si6 -0.00494 -0.00437 -0.00329
Si7 -0.00811 0.06178 -0.01752
Si8 0.00436 0.00913 0.00160
Si9 -0.01523 -0.01081 0.00087
Si10 0.00290 -0.00564 0.00260
Si11 -0.00040 -0.00150 -0.00254
Si12 -0.00114 -0.00205 -0.00465
Sr1 -0.00626 0.02265 0.01024
Sr2 0.00142 -0.00178 0.00156
Sr3 -0.00027 0.00336 0.00052
Sr4 0.00133 -0.00615 0.00039
Cd1 -0.02369 0.02510 -0.01412
Cd2 0.00077 -0.00376 -0.00249
Pb1 0.00200 -0.00652 -0.00432
Pb2 0.00092 0.00237 0.00393
Pb3 0.00091 -0.00553 -0.00174
Pb4 0.00038 0.01433 0.00145
Pb5 0.00158 0.00109 -0.00123
Pb6 -0.00277 0.00183 0.00117

O7 moved by 0.00264 -0.01477 -0.00001
O1 0.01075 0.01162 -0.01410
O2 -0.00245 -0.00716 -0.00103
O3 0.00161 -0.00089 0.00192
O4 0.00308 -0.00207 -0.00124
O5 -0.00477 -0.00184 0.00983
O6 -0.00116 0.00012 -0.00151
O7 -0.04377 0.12117 -0.04017
O8 0.00173 -0.00398 0.00002
O9 -0.01232 -0.02090 0.03282
O10 -0.00006 -0.00507 0.00076
O11 -0.00030 0.00229 -0.00042
O12 -0.00243 0.00472 0.00013
O13 0.00021 -0.00189 0.00055
O14 -0.00112 -0.00014 0.00147
O15 -0.00133 0.00183 0.00073
O16 -0.00042 0.00222 -0.00099
O17 0.00038 -0.00055 -0.00170
O18 0.00121 -0.00359 -0.00056
O19 -0.00078 0.00128 0.00058
O20 -0.00038 -0.00116 -0.00110
O21 -0.00654 0.01416 -0.00897
O22 -0.00218 -0.00798 0.00328
O23 -0.00139 0.00367 -0.00201
O24 0.00179 -0.01084 -0.00494
O25 0.00109 0.00050 -0.00116
O26 0.00125 -0.00173 -0.00163
O27 0.00088 0.00145 -0.00016
O28 -0.00055 -0.00014 -0.00007
O29 -0.00486 0.00453 0.00097
O30 0.00136 -0.00029 0.00270
O31 -0.00062 -0.00561 -0.00260
O32 -0.00131 -0.00258 0.00061
O33 0.00521 0.00826 -0.00418
O34 0.01114 -0.00060 0.00014
O35 -0.00568 -0.00608 -0.00146
O36 -0.00019 0.00077 -0.00140
Si1 -0.00059 -0.00083 0.00088
Si2 0.00541 -0.00313 -0.00190
Si3 -0.00160 -0.00326 0.00146
Si4 0.00114 0.00066 0.00080
Si5 0.00059 0.01091 0.00085
Si6 0.00256 0.00356 -0.00066
Si7 0.01053 -0.06245 0.02567
Si8 -0.00176 -0.00824 0.00242
Si9 0.01406 0.00862 0.00026
Si10 -0.00169 0.00790 -0.00360
Si11 0.00011 -0.00008 -0.00127
Si12 -0.00047 -0.00115 0.00270
Sr1 0.00573 -0.02241 -0.00767
Sr2 -0.00132 0.00316 -0.00279
Sr3 -0.00147 0.00023 0.00025
Sr4 0.00035 0.00259 -0.00122
Cd1 0.02299 -0.01988 0.01666
Cd2 0.00142 -0.00211 0.00122
Pb1 -0.00256 0.00088 -0.00003
Pb2 -0.00114 0.00187 -0.00116
Pb3 -0.00068 0.00127 -0.00108
Pb4 0.00012 -0.00871 0.00300
Pb5 0.00159 0.00200 -0.00246
Pb6 -0.00039 -0.00488 0.00253

O7 moved by -0.00006 -0.00474 0.01423
O1 -0.03013 0.00620 0.01440
O2 -0.00009 -0.00327 -0.00182
O3 0.00167 -0.00127 0.00272
O4 -0.00108 -0.00079 0.00237
O5 -0.00528 -0.00721 0.01636
O6 0.00031 0.00154 0.00257
O7 0.01278 0.07494 -0.50613
O8 0.00144 -0.00483 -0.00173
O9 -0.01500 -0.03789 0.02985
O10 -0.00033 -0.00093 -0.00236
O11 -0.00385 0.00028 0.00604
O12 0.00575 0.00797 0.01101
O13 0.00111 0.00078 0.00025
O14 -0.00086 0.00060 0.00262
O15 -0.00228 0.00002 0.00536
O16 -0.00017 0.00048 0.00205
O17 -0.00062 0.00016 0.00223
O18 0.00099 -0.00057 -0.00207
O19 -0.00232 0.00037 0.00059
O20 0.00066 -0.00029 0.00120
O21 0.02319 0.01720 0.04012
O22 -0.00328 -0.00821 0.00210
O23 -0.00800 0.00477 -0.00742
O24 0.00023 -0.00761 -0.00776
O25 0.00234 -0.00049 0.00171
O26 -0.00076 -0.00097 0.00348
O27 -0.00011 0.00002 0.00053
O28 0.00123 0.00184 0.00309
O29 -0.00732 -0.00139 -0.00187
O30 0.00214 -0.00124 0.00101
O31 0.00080 0.00143 0.00492
O32 -0.00199 0.00077 0.00034
O33 0.00529 0.00610 -0.01287
O34 0.00381 0.00096 -0.00587
O35 -0.00172 -0.00251 -0.00867
O36 -0.00081 0.00198 0.00182
Si1 0.00013 0.00082 -0.00120
Si2 0.00835 0.00235 -0.00778
Si3 0.00301 -0.00360 -0.00411
Si4 0.00049 0.00071 -0.00911
Si5 0.00096 0.00247 0.00325
Si6 -0.00047 0.00062 0.00104
Si7 -0.03533 -0.04614 0.36414
Si8 0.02132 0.00300 0.01707
Si9 0.01767 0.01540 0.01264
Si10 -0.00123 0.00376 0.00233
Si11 -0.00161 -0.00279 -0.00390
Si12 0.00031 -0.00328 -0.00439
Sr1 -0.00161 0.00177 0.01088
Sr2 -0.00173 0.00395 -0.00629
Sr3 -0.00588 0.00469 -0.00562
Sr4 -0.00058 0.00002 0.00068
Cd1 0.02117 -0.01659 0.02435
Cd2 0.00118 -0.01046 -0.00594
Pb1 0.00072 -0.00395 0.00066
Pb2 -0.00249 0.00367 -0.00544
Pb3 0.00118 -0.00052 -0.00404
Pb4 -0.00096 -0.00180 0.02034
Pb5 0.00175 0.00194 -0.00525
Pb6 -0.00411 -0.00498 0.00549

O7 moved by 0.00006 0.00474 -0.01423
O1 0.02829 -0.00298 -0.01621
O2 0.00225 -0.00011 0.00351
O3 0.00045 0.00035 -0.00089
O4 0.00171 -0.00145 0.00019
O5 0.00388 0.00966 -0.01568
O6 -0.00249 -0.00060 -0.00450
O7 -0.01858 -0.07522 0.53915
O8 0.00235 -0.00115 0.00198
O9 0.01553 0.03692 -0.03066
O10 0.00012 0.00286 0.00237
O11 0.00338 -0.00194 -0.00445
O12 -0.00598 -0.00688 -0.00847
O13 0.00006 -0.00237 0.00265
O14 -0.00100 0.00011 0.00040
O15 0.00123 0.00090 -0.00896
O16 -0.00045 0.00178 -0.00465
O17 0.00090 -0.00114 -0.00474
O18 0.00070 0.00131 0.00053
O19 0.00173 0.00113 -0.00059
O20 -0.00011 -0.00121 -0.00124
O21 -0.02146 -0.01524 -0.03828
O22 0.00262 0.00516 0.00177
O23 0.00426 0.00126 0.00731
O24 -0.00235 0.00520 0.00520
O25 -0.00049 -0.00023 -0.00477
O26 0.00215 -0.00161 -0.00403
O27 0.00100 -0.00068 -0.00094
O28 -0.00214 -0.00118 -0.00270
O29 0.00570 0.00061 0.00347
O30 -0.00204 0.00230 0.00088
O31 0.00023 -0.00239 -0.00133
O32 -0.00012 -0.00165 0.00523
O33 -0.00649 -0.00456 0.01004
O34 -0.00304 0.00209 0.00207
O35 0.00160 0.00141 0.00688
O36 0.00123 -0.00027 -0.00333
Si1 0.00016 0.00075 0.00501
Si2 -0.00671 0.00087 0.00961
Si3 -0.00412 0.00157 0.00435
Si4 0.00067 0.00127 0.00890
Si5 -0.00364 -0.00251 -0.00856
Si6 -0.00196 -0.00143 -0.00507
Si7 0.04363 0.04841 -0.39693
Si8 -0.01894 -0.00218 -0.01326
Si9 -0.01905 -0.01777 -0.01179
Si10 0.00244 -0.00146 -0.00348
Si11 0.00135 0.00122 0.00014
Si12 -0.00192 0.00008 0.00255
Sr1 0.00150 -0.00307 -0.00969
Sr2 0.00185 -0.00262 0.00509
Sr3 0.00422 -0.00116 0.00645
Sr4 0.00228 -0.00357 -0.00149
Cd1 -0.02119 0.02102 -0.02191
Cd2 0.00098 0.00472 0.00473
Pb1 -0.00129 -0.00167 -0.00508
Pb2 0.00224 0.00057 0.00825
Pb3 -0.00097 -0.00370 0.00127
Pb4 0.00145 0.00737 -0.01610
Pb5 0.00141 0.00115 0.00156
Pb6 0.00094 0.00193 -0.00174

O8 moved by 0.01500 0.00001 0.00001
O1 0.00121 -0.00096 -0.00227
O2 0.06030 -0.00803 -0.01067
O3 0.00069 -0.00337 -0.00264
O4 0.00047 -0.00079 0.00146
O5 0.00109 0.00121 0.00063
O6 -0.00313 0.00061 -0.00237
O7 0.00442 0.00121 -0.00299
O8 -0.41708 0.14332 0.19204
O9 0.00221 0.00091 -0.00027
O10 0.00693 0.00048 -0.00069
O11 0.00024 -0.00067 0.00105
O12 -0.00097 0.00049 0.00230
O13 0.00473 -0.00964 -0.03116
O14 -0.00441 0.00168 0.00098
O15 0.00029 0.00038 -0.00159
O16 -0.00127 0.00149 -0.00146
O17 0.00096 -0.00090 -0.00247
O18 0.01334 -0.02325 -0.00751
O19 -0.00106 0.00127 0.00143
O20 -0.00081 -0.00152 0.00299
O21 0.00279 0.00266 0.00019
O22 -0.00038 0.00671 0.00365
O23 -0.00572 -0.00067 -0.00178
O24 0.02074 -0.00061 0.00072
O25 0.00011 -0.00210 -0.00372
O26 0.00352 -0.00195 -0.00043
O27 -0.00043 -0.00080 -0.00032
O28 -0.00183 0.00135 0.00048
O29 -0.00275 -0.00081 0.00109
O30 0.00216 -0.00092 -0.00331
O31 0.00587 0.00268 -0.00117
O32 0.01318 0.00160 -0.00302
O33 -0.00212 -0.00195 -0.00214
O34 0.00143 0.00499 -0.00176
O35 -0.00041 0.00349 -0.00094
O36 0.00039 0.00229 0.00057
Si1 0.00451 0.00201 0.00401
Si2 -0.00075 0.00150 -0.00022
Si3 -0.00055 -0.00154 0.00070
Si4 0.00179 -0.00117 -0.00168
Si5 -0.03102 0.00274 0.00270
Si6 0.30531 -0.12973 -0.13618
Si7 -0.00363 -0.00127 0.00394
Si8 0.00189 0.00371 0.00231
Si9 0.00031 -0.00703 0.00150
Si10 -0.01040 0.00731 0.00396
Si11 0.00454 -0.00137 -0.00188
Si12 -0.00381 -0.00156 -0.00048
Sr1 -0.00291 -0.00236 -0.00125
Sr2 -0.00359 -0.00132 -0.00090
Sr3 0.00006 0.00272 0.00120
Sr4 0.02220 0.00796 -0.01994
Cd1 -0.00459 0.00562 0.00140
Cd2 -0.00407 -0.00515 0.00312
Pb1 0.00591 -0.00511 0.00469
Pb2 -0.00124 0.00319 0.00214
Pb3 -0.00196 -0.00085 -0.00356
Pb4 0.00852 -0.00416 0.00602
Pb5 0.00590 0.00645 0.00338
Pb6 0.00286 -0.00047 0.00015

O8 moved by -0.01500 -0.00001 -0.00001
O1 -0.00337 0.00437 0.00060
O2 -0.05668 0.00449 0.01209
O3 0.00149 0.00243 0.00456
O4 0.00015 -0.00147 0.00114
O5 -0.00248 0.00137 -0.00008
O6 0.00098 0.00032 0.00048
O7 -0.00238 -0.00032 -0.00255
O8 0.40064 -0.13562 -0.17792
O9 -0.00201 -0.00285 0.00028
O10 -0.00715 0.00131 0.00066
O11 -0.00068 -0.00103 0.00045
O12 0.00069 0.00050 0.00020
O13 -0.00390 0.00800 0.03408
O14 0.00257 -0.00096 0.00206
O15 -0.00134 0.00054 -0.00203
O16 0.00065 0.00076 -0.00113
O17 -0.00067 -0.00008 -0.00003
O18 -0.01183 0.02389 0.00589
O19 0.00049 0.00023 -0.00143
O20 0.00138 0.00003 -0.00305
O21 -0.00069 -0.00022 0.00239
O22 -0.00029 -0.00990 0.00020
O23 0.00199 0.00671 0.00158
O24 -0.02315 -0.00180 -0.00324
O25 0.00175 0.00140 0.00068
O26 -0.00215 -0.00062 -0.00010
O27 0.00135 0.00013 -0.00007
O28 0.00093 -0.00070 -0.00010
O29 0.00107 0.00006 0.00047
O30 -0.00205 0.00197 0.00517
O31 -0.00487 -0.00361 0.00479
O32 -0.01523 -0.00248 0.00844
O33 0.00094 0.00357 -0.00073
O34 -0.00072 -0.00194 -0.00208
O35 0.00031 -0.00455 -0.00091
O36 0.00003 -0.00061 -0.00209
Si1 -0.00428 -0.00043 -0.00022
Si2 0.00240 0.00168 0.00210
Si3 -0.00062 -0.00043 -0.00048
Si4 -0.00064 0.00318 0.00147
Si5 0.02823 -0.00257 -0.00776
Si6 -0.28700 0.11591 0.11843
Si7 0.00633 0.00127 0.00131
Si8 0.00053 -0.00293 0.00169
Si9 -0.00152 0.00478 -0.00046
Si10 0.01167 -0.00501 -0.00503
Si11 -0.00485 -0.00020 -0.00188
Si12 0.00223 -0.00163 -0.00137
Sr1 0.00283 0.00102 0.00247
Sr2 0.00371 0.00271 -0.00031
Sr3 -0.00177 0.00082 -0.00039
Sr4 -0.02104 -0.01209 0.02020
Cd1 0.00243 0.00011 -0.00019
Cd2 0.00630 -0.00062 -0.00436
Pb1 -0.00726 -0.00035 -0.01004
Pb2 0.00104 0.00104 0.00064
Pb3 0.00218 -0.00338 0.00075
Pb4 -0.00787 0.00989 -0.00170
Pb5 -0.00276 -0.00339 -0.00710
Pb6 -0.00603 -0.00263 0.00355

O8 moved by -0.00264 0.01477 0.00001
O1 -0.00143 0.00271 -0.00143
O2 -0.00915 -0.00816 0.00322
O3 0.00016 -0.00196 0.00259
O4 0.00005 -0.00035 0.00155
O5 -0.00073 0.00056 0.00083
O6 -0.00041 -0.00030 -0.00145
O7 0.00784 0.00259 -0.00387
O8 0.20616 -0.17397 -0.09491
O9 0.00091 0.00233 -0.00009
O10 -0.00468 0.00115 -0.00019
O11 -0.00036 -0.00017 0.00201
O12 0.00074 0.00146 0.00129
O13 -0.00693 -0.01227 0.01631
O14 -0.00134 0.00197 -0.00086
O15 -0.00032 0.00078 -0.00138
O16 0.00007 0.00141 -0.00072
O17 -0.00059 -0.00009 0.00020
O18 -0.03673 0.03863 0.01079
O19 0.00002 0.00023 0.00146
O20 0.00077 -0.00054 -0.00228
O21 0.00299 0.00031 -0.00242
O22 0.00381 -0.00268 0.00728
O23 -0.00487 0.00719 -0.00290
O24 -0.00563 -0.00465 -0.00084
O25 0.00076 0.00072 -0.00052
O26 -0.00003 -0.00122 -0.00162
O27 0.00017 0.00079 0.00044
O28 0.00036 0.00055 -0.00019
O29 -0.00158 0.00463 0.00123
O30 -0.00296 0.00434 0.00452
O31 0.00186 0.00133 -0.00047
O32 -0.00774 -0.00217 0.00511
O33 -0.00240 0.00544 0.00003
O34 -0.00326 0.02162 -0.00531
O35 0.00192 0.00442 -0.00093
O36 0.00001 0.00093 -0.00178
Si1 0.00057 0.00037 -0.00056
Si2 -0.00004 0.00198 -0.00031
Si3 -0.00008 -0.00265 -0.00160
Si4 -0.00008 0.00129 0.00003
Si5 0.00594 0.00155 -0.00525
Si6 -0.16299 0.13271 0.07832
Si7 0.00062 -0.00321 0.00592
Si8 0.00574 -0.00593 0.00246
Si9 -0.00336 -0.00843 -0.00278
Si10 0.01741 -0.01516 -0.00053
Si11 -0.00203 -0.00085 0.00061
Si12 0.00047 -0.00214 0.00180
Sr1 -0.00166 -0.00410 -0.00016
Sr2 0.00078 0.00146 -0.00138
Sr3 -0.00147 0.00009 0.00225
Sr4 0.00518 0.00649 -0.00745
Cd1 -0.00016 0.00371 -0.00156
Cd2 0.00398 -0.00026 -0.00103
Pb1 -0.00154 0.01345 -0.00901
Pb2 0.00006 0.00189 0.00124
Pb3 0.00136 -0.00202 0.00040
Pb4 -0.00585 -0.00708 0.00787
Pb5 0.00080 -0.00115 -0.00686
Pb6 -0.00113 -0.00953 0.00288

O8 moved by 0.00264 -0.01477 -0.00001
O1 -0.00071 0.00065 -0.00027
O2 0.01101 0.00489 -0.00151
O3 0.00200 0.00100 -0.00067
O4 0.00058 -0.00188 0.00106
O5 -0.00065 0.00200 -0.00030
O6 -0.00175 0.00122 -0.00044
O7 -0.00559 -0.00170 -0.00169
O8 -0.21232 0.16920 0.10035
O9 -0.00070 -0.00424 0.00008
O10 0.00456 0.00088 0.00018
O11 -0.00007 -0.00152 -0.00048
O12 -0.00105 -0.00047 0.00125
O13 0.00789 0.01099 -0.01307
O14 -0.00053 -0.00122 0.00392
O15 -0.00071 0.00014 -0.00224
O16 -0.00069 0.00084 -0.00186
O17 0.00088 -0.00087 -0.00267
O18 0.03923 -0.03869 -0.01262
O19 -0.00058 0.00124 -0.00143
O20 -0.00022 -0.00096 0.00227
O21 -0.00084 0.00208 0.00492
O22 -0.00453 -0.00044 -0.00345
O23 0.00104 -0.00105 0.00261
O24 0.00347 0.00219 -0.00173
O25 0.00108 -0.00142 -0.00250
O26 0.00141 -0.00136 0.00110
O27 0.00074 -0.00146 -0.00080
O28 -0.00127 0.00012 0.00059
O29 -0.00013 -0.00536 0.00031
O30 0.00311 -0.00328 -0.00276
O31 -0.00079 -0.00222 0.00406
O32 0.00562 0.00133 0.00042
O33 0.00119 -0.00382 -0.00289
O34 0.00396 -0.01835 0.00146
O35 -0.00207 -0.00548 -0.00092
O36 0.00041 0.00078 0.00029
Si1 -0.00030 0.00123 0.00433
Si2 0.00165 0.00123 0.00218
Si3 -0.00109 0.00066 0.00178
Si4 0.00124 0.00068 -0.00029
Si5 -0.00856 -0.00169 -0.00001
Si6 0.17016 -0.13500 -0.08761
Si7 0.00204 0.00322 -0.00059
Si8 -0.00321 0.00672 0.00153
Si9 0.00221 0.00614 0.00389
Si10 -0.01635 0.01739 -0.00046
Si11 0.00176 -0.00072 -0.00442
Si12 -0.00208 -0.00105 -0.00367
Sr1 0.00154 0.00269 0.00134
Sr2 -0.00068 -0.00012 0.00016
Sr3 -0.00024 0.00345 -0.00138
Sr4 -0.00359 -0.00991 0.00673
Cd1 -0.00200 0.00213 0.00278
Cd2 -0.00177 -0.00546 -0.00024
Pb1 0.00087 -0.01899 0.00459
Pb2 -0.00027 0.00236 0.00155
Pb3 -0.00116 -0.00223 -0.00320
Pb4 0.00646 0.01296 -0.00343
Pb5 0.00236 0.00412 0.00316
Pb6 -0.00199 0.00644 0.00073

O8 moved by -0.00006 -0.00474 0.01423
O1 0.00046 -0.00106 -0.00249
O2 0.00788 0.00014 -0.00981
O3 -0.00107 0.00386 0.00615
O4 0.00035 -0.00253 0.00247
O5 -0.00037 0.00181 0.00098
O6 -0.00057 -0.00086 0.00389
O7 0.00016 0.00004 -0.00414
O8 0.13592 -0.01806 -0.19441
O9 0.00020 -0.00129 -0.00137
O10 0.00087 0.00183 -0.00221
O11 -0.00015 0.00041 0.00170
O12 -0.00057 0.00037 0.00272
O13 -0.02944 0.01717 0.04248
O14 0.00153 -0.00399 0.00856
O15 -0.00030 0.00108 0.00013
O16 0.00036 0.00204 0.00039
O17 -0.00074 0.00084 0.00298
O18 0.01259 -0.01070 -0.01355
O19 0.00159 0.00374 0.00362
O20 0.00022 -0.00166 0.00471
O21 0.00155 -0.00016 -0.00036
O22 -0.00029 0.00428 -0.00174
O23 -0.00230 -0.00099 -0.00209
O24 -0.00519 0.00054 -0.00842
O25 0.00071 0.00189 0.00333
O26 0.00087 -0.00234 0.00370
O27 0.00117 0.00119 0.00145
O28 -0.00050 -0.00067 0.00329
O29 -0.00035 -0.00123 -0.00157
O30 0.00068 0.00044 -0.00221
O31 -0.00500 -0.00557 0.00961
O32 0.00601 0.00286 -0.00397
O33 -0.00031 0.00060 -0.00455
O34 0.00120 -0.00097 -0.00202
O35 -0.00108 -0.00528 -0.00539
O36 0.00060 -0.00004 0.00217
Si1 -0.00001 -0.00303 -0.00484
Si2 -0.00206 -0.00078 -0.00115
Si3 -0.00094 -0.00103 -0.00450
Si4 0.00052 0.00034 -0.00322
Si5 -0.00169 0.00056 0.00744
Si6 -0.10297 0.03122 0.11412
Si7 0.00010 0.00118 0.00415
Si8 -0.00007 0.00317 0.00659
Si9 -0.00001 -0.00210 0.00915
Si10 -0.00450 0.00409 0.00203
Si11 0.00091 0.00100 -0.01047
Si12 -0.00279 0.00027 -0.00886
Sr1 0.00118 0.00146 0.00134
Sr2 -0.00032 -0.00229 -0.00233
Sr3 -0.00005 0.00296 -0.00142
Sr4 -0.01685 -0.01435 0.02498
Cd1 0.00086 0.00090 0.00215
Cd2 0.00517 0.00234 -0.00548
Pb1 -0.00075 -0.01023 0.03124
Pb2 0.00059 0.00131 -0.00169
Pb3 -0.00160 -0.00057 -0.00543
Pb4 -0.00005 0.00068 0.00744
Pb5 0.00113 -0.00811 -0.00719
Pb6 -0.00250 0.00332 0.00194

O8 moved by 0.00006 0.00474 -0.01423
O1 -0.00263 0.00450 0.00083
O2 -0.00616 -0.00347 0.01159
O3 0.00320 -0.00474 -0.00421
O4 0.00027 0.00027 0.00010
O5 -0.00101 0.00077 -0.00047
O6 -0.00158 0.00181 -0.00577
O7 0.00191 0.00083 -0.00140
O8 -0.13001 0.01391 0.19379
O9 -0.00001 -0.00063 0.00138
O10 -0.00115 0.00010 0.00222
O11 -0.00026 -0.00210 -0.00021
O12 0.00028 0.00062 -0.00024
O13 0.03132 -0.01920 -0.04048
O14 -0.00335 0.00464 -0.00547
O15 -0.00073 -0.00016 -0.00373
O16 -0.00099 0.00021 -0.00298
O17 0.00103 -0.00184 -0.00549
O18 -0.01120 0.01175 0.01200
O19 -0.00211 -0.00220 -0.00356
O20 0.00034 0.00016 -0.00473
O21 0.00055 0.00259 0.00296
O22 -0.00037 -0.00740 0.00565
O23 -0.00147 0.00709 0.00189
O24 0.00302 -0.00296 0.00582
O25 0.00115 -0.00260 -0.00635
O26 0.00048 -0.00023 -0.00420
O27 -0.00025 -0.00184 -0.00185
O28 -0.00040 0.00131 -0.00289
O29 -0.00134 0.00050 0.00314
O30 -0.00057 0.00063 0.00414
O31 0.00594 0.00457 -0.00591
O32 -0.00826 -0.00379 0.00961
O33 -0.00085 0.00097 0.00167
O34 -0.00051 0.00406 -0.00184
O35 0.00096 0.00420 0.00348
O36 -0.00017 0.00171 -0.00368
Si1 0.00027 0.00455 0.00858
Si2 0.00364 0.00395 0.00302
Si3 -0.00023 -0.00095 0.00473
Si4 0.00064 0.00167 0.00301
Si5 -0.00081 -0.00062 -0.01283
Si6 0.10141 -0.03309 -0.11648
Si7 0.00263 -0.00117 0.00108
Si8 0.00251 -0.00238 -0.00264
Si9 -0.00119 -0.00021 -0.00806
Si10 0.00584 -0.00191 -0.00319
Si11 -0.00121 -0.00255 0.00664
Si12 0.00120 -0.00344 0.00696
Sr1 -0.00125 -0.00280 -0.00007
Sr2 0.00043 0.00368 0.00109
Sr3 -0.00166 0.00057 0.00221
Sr4 0.01688 0.00992 -0.02426
Cd1 -0.00300 0.00488 -0.00087
Cd2 -0.00299 -0.00815 0.00421
Pb1 -0.00113 0.00487 -0.03724
Pb2 -0.00078 0.00292 0.00446
Pb3 0.00179 -0.00366 0.00264
Pb4 0.00059 0.00505 -0.00308
Pb5 0.00204 0.01122 0.00345
Pb6 -0.00070 -0.00637 0.00181

O9 moved by 0.01500 0.00001 0.00001
O1 0.00040 -0.02182 0.00037
O2 0.00222 -0.00121 0.00075
O3 0.00129 -0.00003 0.00158
O4 0.00117 -0.00099 0.00154
O5 -0.00150 0.00198 -0.00020
O6 0.00024 0.00126 0.00062
O7 -0.00980 0.01134 -0.01546
O8 0.00399 -0.00183 0.00062
O9 -0.28970 -0.14587 -0.06314
O10 0.00101 -0.00524 -0.00225
O11 0.00016 -0.00151 0.00089
O12 -0.00091 -0.00011 0.00152
O13 0.00307 0.00093 0.00114
O14 -0.00017 0.00081 0.00296
O15 -0.00054 0.00020 0.00150
O16 -0.00073 0.00101 -0.00138
O17 0.00216 -0.00013 -0.00141
O18 0.00462 0.00050 -0.00148
O19 0.00074 0.00083 0.00028
O20 0.00022 -0.00079 -0.00031
O21 0.01119 0.03274 0.00374
O22 0.00242 0.02150 -0.00082
O23 0.00516 -0.00045 -0.00015
O24 -0.00334 -0.00149 -0.00073
O25 0.00183 -0.00103 -0.00145
O26 -0.00063 -0.00126 0.00079
O27 0.00121 -0.00076 0.00036
O28 -0.00033 0.00041 0.00027
O29 0.05628 -0.00617 0.00879
O30 0.01385 -0.00466 0.00320
O31 -0.00041 -0.00068 0.00247
O32 -0.00348 -0.00091 0.00237
O33 0.00053 -0.00300 0.00373
O34 0.00800 0.00181 -0.00554
O35 0.00228 0.00870 0.01540
O36 -0.00035 0.00055 -0.00043
Si1 -0.00108 0.00104 0.00169
Si2 0.00055 0.00189 -0.00095
Si3 -0.00154 -0.00053 -0.00003
Si4 0.00113 0.00099 -0.00033
Si5 0.00177 0.00325 -0.00295
Si6 -0.00463 -0.00191 -0.00154
Si7 0.05852 0.00505 0.00624
Si8 -0.00606 0.02290 -0.00561
Si9 0.16683 0.08673 0.04933
Si10 -0.01203 0.00669 0.00387
Si11 -0.00152 -0.00127 -0.00304
Si12 0.00034 -0.00150 -0.00119
Sr1 0.00341 0.00201 0.00543
Sr2 0.00561 0.00560 -0.00206
Sr3 -0.00967 0.00049 -0.00359
Sr4 0.00126 -0.00415 -0.00222
Cd1 0.00261 0.00253 0.00083
Cd2 0.00159 -0.00728 -0.00358
Pb1 -0.00064 -0.00601 -0.00298
Pb2 0.00224 0.00212 0.00233
Pb3 -0.00013 -0.00269 -0.00195
Pb4 -0.00837 0.00003 0.00497
Pb5 -0.00561 -0.00021 0.00040
Pb6 -0.00673 -0.00039 -0.00321

O9 moved by -0.01500 -0.00001 -0.00001
O1 -0.00281 0.02508 -0.00216
O2 -0.00005 -0.00217 0.00094
O3 0.00086 -0.00091 0.00033
O4 -0.00054 -0.00126 0.00105
O5 0.00013 0.00061 0.00070
O6 -0.00240 -0.00032 -0.00253
O7 0.01209 -0.01017 0.00966
O8 -0.00023 -0.00422 -0.00041
O9 0.27821 0.13161 0.05850
O10 -0.00121 0.00724 0.00228
O11 -0.00058 -0.00019 0.00061
O12 0.00060 0.00108 0.00098
O13 -0.00189 -0.00249 0.00173
O14 -0.00169 -0.00009 0.00009
O15 -0.00048 0.00072 -0.00514
O16 0.00009 0.00123 -0.00122
O17 -0.00185 -0.00085 -0.00111
O18 -0.00293 0.00030 -0.00006
O19 -0.00128 0.00068 -0.00025
O20 0.00032 -0.00071 0.00029
O21 -0.00903 -0.03068 -0.00126
O22 -0.00312 -0.02431 0.00461
O23 -0.00892 0.00642 -0.00005
O24 0.00121 -0.00090 -0.00183
O25 0.00003 0.00030 -0.00162
O26 0.00201 -0.00131 -0.00131
O27 -0.00030 0.00009 -0.00075
O28 -0.00059 0.00026 0.00010
O29 -0.05590 0.00533 -0.00704
O30 -0.01393 0.00585 -0.00143
O31 0.00144 -0.00024 0.00115
O32 0.00136 0.00004 0.00318
O33 -0.00176 0.00450 -0.00657
O34 -0.00737 0.00128 0.00179
O35 -0.00251 -0.00969 -0.01711
O36 0.00078 0.00115 -0.00108
Si1 0.00135 0.00054 0.00211
Si2 0.00103 0.00130 0.00284
Si3 0.00036 -0.00144 0.00027
Si4 0.00004 0.00100 0.00011
Si5 -0.00447 -0.00331 -0.00232
Si6 0.00217 0.00108 -0.00244
Si7 -0.05577 -0.00338 -0.00142
Si8 0.00876 -0.02168 0.00961
Si9 -0.15820 -0.07881 -0.04310
Si10 0.01324 -0.00455 -0.00500
Si11 0.00125 -0.00031 -0.00074
Si12 -0.00194 -0.00170 -0.00069
Sr1 -0.00355 -0.00332 -0.00418
Sr2 -0.00555 -0.00418 0.00082
Sr3 0.00797 0.00311 0.00446
Sr4 0.00045 0.00060 0.00139
Cd1 -0.00471 0.00324 0.00045
Cd2 0.00057 0.00146 0.00234
Pb1 0.00013 0.00037 -0.00140
Pb2 -0.00242 0.00214 0.00044
Pb3 0.00032 -0.00156 -0.00084
Pb4 0.00881 0.00561 -0.00062
Pb5 0.00877 0.00324 -0.00401
Pb6 0.00359 -0.00270 0.00684

O9 moved by -0.00264 0.01477 0.00001
O1 -0.03960 0.04028 -0.00606
O2 0.00021 0.00262 0.00110
O3 0.00037 0.00014 0.00059
O4 0.00092 -0.00042 0.00124
O5 0.00014 0.00226 -0.00216
O6 -0.00002 0.00142 0.00099
O7 0.00761 0.01934 -0.03215
O8 0.00337 0.00037 0.00090
O9 -0.08701 -0.45307 0.02363
O10 -0.00651 0.00920 0.00404
O11 0.00039 -0.00205 -0.00077
O12 -0.00086 -0.00127 -0.00039
O13 0.00248 0.00283 0.00106
O14 -0.00014 0.00051 0.00235
O15 -0.00086 -0.00227 -0.00321
O16 0.00057 -0.00040 -0.00429
O17 -0.00035 0.00118 -0.00381
O18 0.00049 0.00099 -0.00029
O19 0.00004 0.00076 -0.00099
O20 0.00025 0.00018 0.00047
O21 0.02124 0.02784 0.00460
O22 0.03077 0.05024 -0.00509
O23 -0.00352 0.00375 0.00082
O24 -0.00184 0.00378 -0.00003
O25 0.00133 -0.00254 -0.00207
O26 -0.00014 -0.00032 0.00198
O27 0.00072 -0.00189 -0.00056
O28 -0.00040 0.00157 -0.00043
O29 -0.00372 -0.01804 0.00134
O30 -0.00635 -0.00130 0.00035
O31 -0.00029 -0.00007 0.00296
O32 -0.00311 0.00522 0.00273
O33 -0.00378 -0.00349 -0.00590
O34 0.00022 -0.00422 -0.00081
O35 0.01717 0.00080 0.02127
O36 0.00047 0.00262 -0.00204
Si1 -0.00006 0.00192 0.00334
Si2 -0.00006 0.00237 0.00351
Si3 -0.00125 0.00030 0.00289
Si4 0.00020 -0.00002 0.00249
Si5 -0.00022 -0.01122 -0.00258
Si6 -0.00341 -0.00485 -0.00221
Si7 0.00186 0.22421 -0.03611
Si8 0.02262 0.01639 0.00941
Si9 0.04619 0.10058 0.02177
Si10 0.00893 0.00614 -0.00437
Si11 -0.00099 -0.00274 -0.00300
Si12 0.00035 -0.00409 -0.00220
Sr1 0.00190 0.00713 -0.00120
Sr2 0.00657 0.00014 0.00823
Sr3 -0.00433 0.00687 -0.00389
Sr4 0.00081 -0.00568 -0.00308
Cd1 0.00381 -0.00095 0.00649
Cd2 0.00128 -0.01097 -0.00458
Pb1 0.00207 -0.02297 -0.00320
Pb2 0.00049 0.00549 0.00118
Pb3 -0.00004 -0.00316 -0.00267
Pb4 -0.00938 0.00231 0.00619
Pb5 -0.00219 0.00183 0.00147
Pb6 -0.00540 0.00442 0.00070

O9 moved by 0.00264 -0.01477 -0.00001
O1 0.03855 -0.03813 0.00441
O2 0.00194 -0.00604 0.00059
O3 0.00179 -0.00109 0.00132
O4 -0.00030 -0.00183 0.00134
O5 -0.00152 0.00031 0.00270
O6 -0.00216 -0.00048 -0.00292
O7 -0.00560 -0.01859 0.02711
O8 0.00041 -0.00645 -0.00066
O9 0.08580 0.47587 -0.03118
O10 0.00619 -0.00720 -0.00394
O11 -0.00081 0.00035 0.00228
O12 0.00058 0.00227 0.00288
O13 -0.00129 -0.00445 0.00180
O14 -0.00172 0.00020 0.00068
O15 -0.00016 0.00319 -0.00038
O16 -0.00119 0.00264 0.00170
O17 0.00061 -0.00217 0.00129
O18 0.00118 -0.00029 -0.00128
O19 -0.00060 0.00075 0.00103
O20 0.00031 -0.00168 -0.00051
O21 -0.01963 -0.02607 -0.00211
O22 -0.03076 -0.05264 0.00874
O23 -0.00023 0.00241 -0.00103
O24 -0.00028 -0.00623 -0.00251
O25 0.00052 0.00183 -0.00098
O26 0.00153 -0.00225 -0.00254
O27 0.00018 0.00124 0.00016
O28 -0.00050 -0.00092 0.00081
O29 0.00129 0.01750 0.00012
O30 0.00648 0.00231 0.00151
O31 0.00133 -0.00086 0.00064
O32 0.00099 -0.00613 0.00282
O33 0.00262 0.00517 0.00306
O34 0.00050 0.00739 -0.00307
O35 -0.01734 -0.00219 -0.02328
O36 -0.00003 -0.00093 0.00051
Si1 0.00034 -0.00035 0.00044
Si2 0.00166 0.00082 -0.00166
Si3 0.00010 -0.00229 -0.00264
Si4 0.00095 0.00203 -0.00270
Si5 -0.00246 0.01123 -0.00270
Si6 0.00096 0.00413 -0.00179
Si7 -0.00219 -0.24961 0.04742
Si8 -0.02036 -0.01620 -0.00548
Si9 -0.04309 -0.10080 -0.01915
Si10 -0.00771 -0.00380 0.00335
Si11 0.00072 0.00118 -0.00075
Si12 -0.00196 0.00090 0.00036
Sr1 -0.00206 -0.00853 0.00250
Sr2 -0.00658 0.00158 -0.00971
Sr3 0.00266 -0.00340 0.00474
Sr4 0.00088 0.00220 0.00226
Cd1 -0.00601 0.00674 -0.00530
Cd2 0.00090 0.00523 0.00341
Pb1 -0.00266 0.01746 -0.00120
Pb2 -0.00069 -0.00127 0.00158
Pb3 0.00024 -0.00107 -0.00010
Pb4 0.01001 0.00325 -0.00188
Pb5 0.00537 0.00133 -0.00518
Pb6 0.00230 -0.00756 0.00306

O9 moved by -0.00006 -0.00474 0.01423
O1 0.00521 -0.00391 -0.01012
O2 0.00071 -0.00295 -0.00035
O3 0.00052 -0.00063 0.00343
O4 0.00030 -0.00117 0.00334
O5 -0.00105 -0.00036 0.00524
O6 -0.00110 0.00058 -0.00032
O7 -0.00703 -0.03993 0.02714
O8 0.00102 -0.00432 -0.00160
O9 -0.01148 0.17576 -0.13436
O10 -0.00027 0.00215 -0.00285
O11 -0.00056 -0.00187 0.00343
O12 0.00034 0.00042 0.00568
O13 -0.00014 -0.00196 0.00026
O14 -0.00062 0.00079 0.00331
O15 0.00076 0.00167 0.00479
O16 -0.00180 -0.00005 0.00242
O17 0.00151 -0.00181 0.00164
O18 0.00115 0.00047 -0.00280
O19 0.00028 0.00069 0.00165
O20 -0.00008 -0.00076 0.00060
O21 0.00076 0.00341 -0.00822
O22 -0.01685 -0.03236 -0.00391
O23 -0.00245 0.00275 -0.00272
O24 -0.00034 -0.00309 -0.00351
O25 0.00060 -0.00003 -0.00028
O26 0.00094 -0.00108 0.00025
O27 0.00082 -0.00108 0.00145
O28 -0.00055 -0.00060 0.00169
O29 -0.00442 0.00682 -0.01137
O30 0.00620 -0.00034 -0.00228
O31 0.00030 0.00035 0.00403
O32 -0.00001 -0.00293 0.00023
O33 0.00117 0.00183 -0.00285
O34 -0.00294 0.00371 -0.00356
O35 0.01646 0.01811 0.01105
O36 -0.00033 -0.00074 0.00146
Si1 0.00017 0.00156 -0.00001
Si2 0.00126 0.00266 -0.00493
Si3 -0.00070 -0.00051 -0.00403
Si4 0.00133 0.00326 -0.00590
Si5 -0.00221 0.00173 0.00102
Si6 0.00002 0.00047 0.00045
Si7 -0.00101 -0.12502 0.07912
Si8 -0.00369 -0.00402 0.00464
Si9 0.02210 -0.00800 0.06268
Si10 0.00032 -0.00136 0.00782
Si11 0.00037 -0.00009 -0.00377
Si12 -0.00102 -0.00063 -0.00290
Sr1 0.00433 -0.00541 -0.00967
Sr2 -0.00593 0.00745 -0.00469
Sr3 -0.00408 -0.00185 0.00084
Sr4 0.00082 -0.00437 -0.00138
Cd1 -0.00710 0.00745 -0.00508
Cd2 0.00080 -0.00100 0.00008
Pb1 -0.00060 0.00589 -0.00003
Pb2 0.00227 0.00036 -0.00445
Pb3 -0.00010 -0.00300 -0.00248
Pb4 0.00742 0.00512 0.00505
Pb5 0.00347 0.00236 -0.00319
Pb6 -0.00528 -0.00057 -0.00117

O9 moved by 0.00006 0.00474 -0.01423
O1 -0.00747 0.00751 0.00829
O2 0.00145 -0.00048 0.00202
O3 0.00165 -0.00030 -0.00155
O4 0.00032 -0.00108 -0.00076
O5 -0.00034 0.00292 -0.00472
O6 -0.00106 0.00036 -0.00158
O7 0.00889 0.03970 -0.03183
O8 0.00275 -0.00174 0.00180
O9 0.01419 -0.17090 0.13568
O10 0.00009 -0.00027 0.00283
O11 0.00012 0.00019 -0.00193
O12 -0.00062 0.00059 -0.00319
O13 0.00132 0.00039 0.00261
O14 -0.00124 -0.00008 -0.00027
O15 -0.00183 -0.00077 -0.00847
O16 0.00120 0.00232 -0.00503
O17 -0.00126 0.00083 -0.00415
O18 0.00054 0.00027 0.00124
O19 -0.00086 0.00082 -0.00163
O20 0.00064 -0.00075 -0.00063
O21 0.00136 -0.00097 0.01074
O22 0.01627 0.02946 0.00789
O23 -0.00138 0.00335 0.00250
O24 -0.00178 0.00065 0.00093
O25 0.00127 -0.00068 -0.00275
O26 0.00044 -0.00150 -0.00077
O27 0.00008 0.00043 -0.00185
O28 -0.00035 0.00127 -0.00130
O29 0.00234 -0.00754 0.01290
O30 -0.00610 0.00138 0.00418
O31 0.00074 -0.00127 -0.00042
O32 -0.00211 0.00206 0.00535
O33 -0.00235 -0.00022 -0.00008
O34 0.00361 -0.00055 -0.00030
O35 -0.01645 -0.01891 -0.01285
O36 0.00077 0.00247 -0.00299
Si1 0.00010 0.00000 0.00378
Si2 0.00037 0.00052 0.00684
Si3 -0.00045 -0.00150 0.00427
Si4 -0.00018 -0.00131 0.00570
Si5 -0.00047 -0.00169 -0.00630
Si6 -0.00247 -0.00123 -0.00443
Si7 0.00303 0.11890 -0.07456
Si8 0.00623 0.00467 -0.00056
Si9 -0.02447 0.00524 -0.06269
Si10 0.00084 0.00362 -0.00889
Si11 -0.00065 -0.00148 0.00000
Si12 -0.00059 -0.00257 0.00103
Sr1 -0.00442 0.00398 0.01087
Sr2 0.00590 -0.00576 0.00310
Sr3 0.00241 0.00542 -0.00006
Sr4 0.00088 0.00087 0.00059
Cd1 0.00487 -0.00165 0.00631
Cd2 0.00137 -0.00482 -0.00134
Pb1 0.00006 -0.01149 -0.00433
Pb2 -0.00253 0.00391 0.00730
Pb3 0.00032 -0.00122 -0.00030
Pb4 -0.00680 0.00046 -0.00062
Pb5 -0.00029 0.00074 -0.00055
Pb6 0.00214 -0.00253 0.00491

O11 moved by 0.01500 0.00001 0.00001
O1 -0.00025 0.00163 -0.00105
O2 0.00021 -0.00196 0.00028
O3 0.00788 0.00373 0.00219
O4 0.00498 -0.02881 0.00384
O5 0.01409 -0.03315 -0.00158
O6 -0.00051 -0.00034 -0.00104
O7 0.00088 0.00049 -0.00656
O8 0.00235 -0.00309 0.00015
O9 0.00046 -0.00029 -0.00013
O10 -0.00067 0.00112 -0.00053
O11 -0.30704 0.14718 0.06310
O12 0.01432 0.00491 -0.00169
O13 0.00113 -0.00110 -0.00005
O14 -0.00023 0.00038 0.00128
O15 -0.00996 -0.01108 0.00781
O16 0.00702 0.00072 0.00229
O17 0.00499 -0.00999 -0.01924
O18 0.00052 0.00045 -0.00092
O19 0.00008 0.02299 0.00103
O20 0.00236 0.00025 -0.00020
O21 0.00006 0.00039 0.00075
O22 0.00062 -0.00142 0.00183
O23 -0.00169 0.00285 0.00024
O24 -0.00056 -0.00203 -0.00250
O25 0.00366 0.00391 -0.00587
O26 -0.00165 -0.00166 -0.00020
O27 0.05659 0.00603 -0.00332
O28 0.00359 0.00077 0.00061
O29 -0.00030 0.00001 0.00054
O30 -0.00066 0.00094 0.00056
O31 -0.00056 0.00037 0.00183
O32 -0.00193 -0.00019 0.00178
O33 0.00038 0.00148 -0.00081
O34 -0.00031 0.00150 -0.00194
O35 0.00233 -0.00041 -0.00062
O36 0.00382 0.01157 0.00425
Si1 -0.00746 -0.02223 0.00675
Si2 0.05560 -0.01007 -0.00016
Si3 0.17583 -0.08359 -0.04981
Si4 -0.01435 -0.00457 -0.00435
Si5 -0.00077 0.00039 -0.00129
Si6 -0.00049 -0.00027 -0.00087
Si7 0.00146 0.00026 0.00510
Si8 0.00046 -0.00003 0.00163
Si9 -0.00154 -0.00186 0.00039
Si10 0.00143 0.00118 -0.00016
Si11 -0.00305 -0.00056 -0.00108
Si12 0.00146 -0.00664 -0.00047
Sr1 0.00556 -0.00398 0.00090
Sr2 0.00374 -0.00175 -0.00573
Sr3 0.00093 0.00210 0.00053
Sr4 -0.00101 -0.00226 -0.00071
Cd1 -0.00831 0.00326 0.00505
Cd2 0.00201 0.00039 0.00138
Pb1 -0.00124 -0.00262 -0.00231
Pb2 -0.00875 0.00463 -0.00203
Pb3 0.00339 0.00697 -0.00097
Pb4 0.00266 0.00316 0.00107
Pb5 -0.00416 -0.00037 0.00247
Pb6 -0.00942 0.00033 -0.00143

O11 moved by -0.01500 -0.00001 -0.00001
O1 -0.00192 0.00177 -0.00063
O2 0.00195 -0.00143 0.00141
O3 -0.00573 -0.00476 -0.00029
O4 -0.00437 0.02696 -0.00132
O5 -0.01544 0.03529 0.00199
O6 -0.00164 0.00131 -0.00086
O7 0.00123 0.00039 0.00102
O8 0.00143 -0.00296 0.00007
O9 -0.00027 -0.00164 0.00013
O10 0.00047 0.00081 0.00053
O11 0.32076 -0.16212 -0.06707
O12 -0.01439 -0.00382 0.00409
O13 0.00005 -0.00046 0.00292
O14 -0.00163 0.00037 0.00178
O15 0.00875 0.01229 -0.01163
O16 -0.00757 0.00147 -0.00478
O17 -0.00463 0.00911 0.01695
O18 0.00118 0.00031 -0.00066
O19 -0.00034 -0.02156 -0.00112
O20 -0.00180 -0.00173 0.00018
O21 0.00205 0.00204 0.00181
O22 -0.00133 -0.00172 0.00202
O23 -0.00206 0.00320 -0.00045
O24 -0.00157 -0.00039 -0.00006
O25 -0.00177 -0.00471 0.00284
O26 0.00302 -0.00089 -0.00032
O27 -0.05782 -0.00682 0.00294
O28 -0.00450 -0.00007 -0.00019
O29 -0.00140 -0.00077 0.00102
O30 0.00080 0.00010 0.00128
O31 0.00159 -0.00128 0.00179
O32 -0.00018 -0.00070 0.00377
O33 -0.00156 0.00008 -0.00208
O34 0.00103 0.00163 -0.00193
O35 -0.00248 -0.00065 -0.00125
O36 -0.00340 -0.00974 -0.00568
Si1 0.00746 0.02425 -0.00293
Si2 -0.05433 0.01503 0.00167
Si3 -0.18899 0.09249 0.05606
Si4 0.01548 0.00644 0.00403
Si5 -0.00191 -0.00041 -0.00398
Si6 -0.00197 -0.00054 -0.00311
Si7 0.00124 -0.00025 0.00017
Si8 0.00198 0.00083 0.00237
Si9 0.00037 -0.00038 0.00068
Si10 -0.00026 0.00107 -0.00089
Si11 0.00276 -0.00105 -0.00271
Si12 -0.00306 0.00342 -0.00140
Sr1 -0.00564 0.00268 0.00028
Sr2 -0.00361 0.00318 0.00456
Sr3 -0.00269 0.00142 0.00034
Sr4 0.00271 -0.00130 -0.00012
Cd1 0.00617 0.00258 -0.00381
Cd2 0.00016 -0.00621 -0.00262
Pb1 0.00070 -0.00298 -0.00208
Pb2 0.00864 -0.00035 0.00481
Pb3 -0.00317 -0.01128 -0.00182
Pb4 -0.00216 0.00244 0.00328
Pb5 0.00731 0.00347 -0.00620
Pb6 0.00627 -0.00349 0.00521

O11 moved by -0.00264 0.01477 0.00001
O1 -0.00151 0.00171 -0.00131
O2 0.00130 -0.00049 0.00206
O3 0.00158 -0.00320 0.00154
O4 -0.03484 0.06322 -0.00547
O5 -0.02746 0.03813 0.00301
O6 -0.00174 0.00357 0.00002
O7 0.00166 -0.00260 -0.00195
O8 0.00199 -0.00231 0.00163
O9 -0.00061 -0.00240 -0.00148
O10 -0.00030 0.00266 -0.00101
O11 0.21161 -0.54388 -0.01193
O12 0.00052 -0.00408 0.00155
O13 -0.00028 -0.00073 0.00295
O14 -0.00218 0.00382 0.00138
O15 -0.00498 0.02644 -0.02994
O16 -0.00336 -0.00513 -0.00203
O17 -0.01795 0.00124 0.02485
O18 0.00087 0.00137 -0.00117
O19 0.03366 0.03314 -0.00023
O20 0.00106 0.00242 0.00077
O21 0.00064 0.00232 0.00075
O22 -0.00128 -0.00125 0.00159
O23 -0.00049 0.00338 -0.00095
O24 -0.00144 0.00048 0.00107
O25 0.00257 -0.00569 -0.00477
O26 0.00104 0.00264 0.00094
O27 -0.01517 -0.02032 0.00147
O28 -0.00081 0.00003 0.00039
O29 -0.00100 -0.00197 0.00036
O30 0.00086 -0.00092 -0.00038
O31 0.00181 0.00447 0.00202
O32 -0.00019 -0.00028 0.00418
O33 -0.00096 -0.00180 -0.00232
O34 -0.00051 -0.00010 -0.00485
O35 0.00057 0.00069 -0.00382
O36 0.01012 0.00780 0.00547
Si1 -0.01857 0.02474 0.00750
Si2 -0.02757 0.26060 -0.03534
Si3 -0.11803 0.12792 0.04165
Si4 -0.00320 0.01089 -0.00103
Si5 -0.00172 -0.00278 -0.00450
Si6 -0.00151 -0.00231 -0.00376
Si7 0.00179 0.00047 0.00340
Si8 0.00111 0.00188 0.00330
Si9 0.00028 0.00075 0.00367
Si10 0.00083 0.00013 0.00177
Si11 0.00088 -0.00415 -0.00263
Si12 -0.00245 -0.01070 -0.00191
Sr1 -0.00752 0.00424 0.00589
Sr2 -0.00258 0.00964 0.00075
Sr3 -0.00469 -0.00166 0.00572
Sr4 0.00023 -0.00632 -0.00160
Cd1 0.00450 0.00774 -0.00620
Cd2 0.00108 -0.00728 -0.00383
Pb1 -0.00024 -0.00380 -0.00349
Pb2 0.01159 0.00074 0.00671
Pb3 -0.00019 -0.02744 -0.00291
Pb4 -0.00081 0.00663 0.00078
Pb5 0.00753 0.00770 -0.00411
Pb6 0.00442 -0.00005 0.00576

O11 moved by 0.00264 -0.01477 -0.00001
O1 -0.00066 0.00170 -0.00036
O2 0.00085 -0.00292 -0.00040
O3 0.00061 0.00233 0.00037
O4 0.03448 -0.06410 0.00778
O5 0.02681 -0.03651 -0.00264
O6 -0.00044 -0.00265 -0.00189
O7 0.00044 0.00350 -0.00357
O8 0.00179 -0.00374 -0.00144
O9 0.00081 0.00047 0.00149
O10 0.00009 -0.00073 0.00099
O11 -0.20388 0.56804 0.00345
O12 -0.00091 0.00503 0.00100
O13 0.00146 -0.00085 -0.00011
O14 0.00027 -0.00312 0.00166
O15 0.00397 -0.02584 0.02690
O16 0.00272 0.00745 -0.00058
O17 0.01826 -0.00254 -0.02739
O18 0.00081 -0.00063 -0.00040
O19 -0.03496 -0.03228 0.00018
O20 -0.00050 -0.00395 -0.00079
O21 0.00148 0.00010 0.00183
O22 0.00058 -0.00190 0.00225
O23 -0.00328 0.00267 0.00076
O24 -0.00068 -0.00291 -0.00366
O25 -0.00072 0.00506 0.00173
O26 0.00035 -0.00525 -0.00143
O27 0.01676 0.01967 -0.00186
O28 -0.00009 0.00059 -0.00001
O29 -0.00068 0.00122 0.00120
O30 -0.00074 0.00199 0.00223
O31 -0.00075 -0.00543 0.00161
O32 -0.00194 -0.00061 0.00134
O33 -0.00021 0.00338 -0.00055
O34 0.00121 0.00323 0.00100
O35 -0.00067 -0.00175 0.00196
O36 -0.00958 -0.00616 -0.00689
Si1 0.01893 -0.02362 -0.00373
Si2 0.03235 -0.28826 0.04276
Si3 0.10569 -0.12403 -0.03696
Si4 0.00444 -0.00887 0.00088
Si5 -0.00097 0.00278 -0.00073
Si6 -0.00094 0.00153 -0.00018
Si7 0.00090 -0.00046 0.00184
Si8 0.00134 -0.00109 0.00067
Si9 -0.00147 -0.00301 -0.00261
Si10 0.00036 0.00214 -0.00281
Si11 -0.00113 0.00263 -0.00119
Si12 0.00082 0.00757 0.00001
Sr1 0.00752 -0.00527 -0.00496
Sr2 0.00272 -0.00832 -0.00188
Sr3 0.00301 0.00520 -0.00494
Sr4 0.00148 0.00280 0.00080
Cd1 -0.00672 -0.00203 0.00749
Cd2 0.00110 0.00155 0.00261
Pb1 -0.00031 -0.00179 -0.00088
Pb2 -0.01193 0.00346 -0.00400
Pb3 0.00040 0.02324 0.00008
Pb4 0.00133 -0.00107 0.00356
Pb5 -0.00442 -0.00465 0.00048
Pb6 -0.00756 -0.00296 -0.00210

O11 moved by -0.00006 -0.00474 0.01423
O1 -0.00159 0.00180 0.00049
O2 0.00098 -0.00141 0.00162
O3 0.00111 0.00039 -0.00107
O4 0.01736 -0.03202 -0.00533
O5 -0.00145 0.00458 -0.00931
O6 -0.00141 -0.00007 -0.00283
O7 -0.00064 0.00227 0.00269
O8 0.00210 -0.00202 0.00099
O9 0.00045 -0.00199 0.00268
O10 0.00030 -0.00075 0.00218
O11 0.01243 0.17422 -0.12429
O12 -0.00563 0.00037 -0.00180
O13 -0.00016 -0.00019 0.00403
O14 -0.00027 -0.00080 0.00014
O15 0.00836 -0.04002 0.01946
O16 0.00307 0.00287 -0.00280
O17 -0.01890 0.01813 0.01347
O18 0.00100 -0.00046 0.00073
O19 -0.00324 -0.00186 -0.01047
O20 0.00041 -0.00095 -0.00074
O21 0.00098 0.00085 0.00502
O22 -0.00026 -0.00177 0.00427
O23 -0.00110 0.00216 0.00281
O24 -0.00109 -0.00115 -0.00058
O25 0.00026 0.00049 -0.00287
O26 0.00107 -0.00173 -0.00229
O27 0.00623 0.00690 -0.01183
O28 -0.00093 0.00066 -0.00173
O29 -0.00103 -0.00112 0.00232
O30 -0.00039 0.00017 0.00526
O31 -0.00023 -0.00293 -0.00118
O32 -0.00071 0.00023 0.00520
O33 -0.00044 0.00122 -0.00060
O34 0.00203 0.00020 0.00182
O35 -0.00226 -0.00184 0.00228
O36 0.00152 0.00474 -0.00379
Si1 0.00373 -0.00394 0.00437
Si2 0.00681 -0.12824 0.07156
Si3 -0.02783 -0.00531 0.06182
Si4 0.00022 -0.00154 0.00816
Si5 -0.00079 0.00117 -0.00496
Si6 -0.00140 -0.00020 -0.00454
Si7 0.00137 0.00103 -0.00280
Si8 0.00086 0.00112 0.00071
Si9 -0.00056 -0.00040 -0.00395
Si10 -0.00015 0.00352 -0.00625
Si11 -0.00018 -0.00062 0.00064
Si12 0.00009 -0.00162 0.00283
Sr1 0.00478 0.00170 0.00031
Sr2 -0.00439 -0.00354 -0.01184
Sr3 0.00336 0.00563 -0.00451
Sr4 0.00136 -0.00003 0.00010
Cd1 0.00124 -0.00038 0.00163
Cd2 0.00062 -0.00619 -0.00259
Pb1 -0.00047 -0.00386 -0.00317
Pb2 -0.00616 0.00378 0.00425
Pb3 -0.00011 0.00725 0.00200
Pb4 -0.00306 -0.00018 -0.00359
Pb5 0.00589 0.00297 -0.00511
Pb6 -0.00317 -0.00132 0.00101

O11 moved by 0.00006 0.00474 -0.01423
O1 -0.00056 0.00161 -0.00218
O2 0.00118 -0.00200 0.00005
O3 0.00111 -0.00129 0.00298
O4 -0.01685 0.02998 0.00805
O5 0.00005 -0.00195 0.00980
O6 -0.00076 0.00100 0.00091
O7 0.00280 -0.00141 -0.00830
O8 0.00166 -0.00406 -0.00078
O9 -0.00023 0.00007 -0.00268
O10 -0.00051 0.00271 -0.00220
O11 -0.01560 -0.17080 0.12811
O12 0.00537 0.00059 0.00436
O13 0.00134 -0.00140 -0.00118
O14 -0.00158 0.00153 0.00291
O15 -0.00915 0.03989 -0.02248
O16 -0.00366 -0.00061 0.00020
O17 0.01901 -0.01881 -0.01585
O18 0.00068 0.00122 -0.00229
O19 0.00281 0.00361 0.01039
O20 0.00015 -0.00056 0.00071
O21 0.00115 0.00157 -0.00248
O22 -0.00043 -0.00136 -0.00043
O23 -0.00271 0.00391 -0.00304
O24 -0.00103 -0.00128 -0.00197
O25 0.00162 -0.00119 -0.00024
O26 0.00032 -0.00086 0.00176
O27 -0.00493 -0.00755 0.01145
O28 0.00002 -0.00001 0.00212
O29 -0.00065 0.00038 -0.00076
O30 0.00050 0.00091 -0.00343
O31 0.00126 0.00203 0.00484
O32 -0.00142 -0.00111 0.00033
O33 -0.00075 0.00037 -0.00225
O34 -0.00137 0.00296 -0.00570
O35 0.00220 0.00079 -0.00415
O36 -0.00114 -0.00310 0.00224
Si1 -0.00356 0.00538 -0.00050
Si2 -0.00440 0.12644 -0.07097
Si3 0.02792 0.00290 -0.06273
Si4 0.00098 0.00352 -0.00839
Si5 -0.00191 -0.00119 -0.00030
Si6 -0.00105 -0.00059 0.00058
Si7 0.00130 -0.00102 0.00810
Si8 0.00160 -0.00034 0.00325
Si9 -0.00064 -0.00187 0.00503
Si10 0.00136 -0.00130 0.00523
Si11 -0.00009 -0.00093 -0.00441
Si12 -0.00170 -0.00152 -0.00473
Sr1 -0.00465 -0.00250 0.00034
Sr2 0.00447 0.00485 0.01059
Sr3 -0.00503 -0.00209 0.00535
Sr4 0.00033 -0.00354 -0.00095
Cd1 -0.00344 0.00621 -0.00045
Cd2 0.00156 0.00042 0.00138
Pb1 -0.00007 -0.00172 -0.00120
Pb2 0.00590 0.00044 -0.00141
Pb3 0.00033 -0.01147 -0.00476
Pb4 0.00367 0.00582 0.00803
Pb5 -0.00275 0.00012 0.00148
Pb6 -0.00002 -0.00175 0.00261

O12 moved by 0.01500 0.00001 0.00001
O1 -0.00312 0.00139 -0.00106
O2 0.00247 -0.00082 0.00101
O3 0.00037 -0.00312 0.00159
O4 0.00792 -0.00151 0.00364
O5 0.00007 0.00565 -0.00097
O6 0.00112 0.00253 -0.00040
O7 0.00220 0.00295 0.00425
O8 0.00105 -0.00226 -0.00009
O9 -0.00065 -0.00183 0.00020
O10 0.00191 0.00086 0.00140
O11 0.01404 0.00239 -0.00385
O12 -0.11722 -0.00657 0.00901
O13 0.00066 0.00000 0.00071
O14 -0.00142 0.00384 0.00451
O15 0.00000 0.00192 -0.00351
O16 -0.01294 0.00365 -0.00601
O17 0.00320 -0.00075 -0.00157
O18 0.00349 0.00524 -0.00566
O19 0.00310 0.00129 0.00027
O20 -0.00564 -0.00141 -0.00005
O21 0.00215 0.00145 0.00230
O22 -0.00105 -0.00141 0.00118
O23 -0.00107 0.00242 -0.00124
O24 -0.00148 -0.00099 -0.00099
O25 0.00037 -0.00151 -0.00086
O26 0.00373 -0.00386 -0.00073
O27 0.01195 -0.00266 0.00308
O28 0.00089 0.01501 0.02201
O29 -0.00236 -0.00029 -0.00087
O30 0.00107 0.00074 -0.00065
O31 0.00142 -0.00610 0.00131
O32 -0.00087 -0.00064 0.00189
O33 -0.00206 -0.00262 -0.00535
O34 0.01237 0.00057 -0.00457
O35 -0.00761 -0.00145 -0.00020
O36 0.00508 -0.01662 -0.02643
Si1 -0.00235 0.00668 0.00065
Si2 -0.00344 -0.00623 0.00290
Si3 -0.01431 0.00105 -0.00006
Si4 0.05884 0.00262 0.00658
Si5 -0.00227 0.00008 -0.00221
Si6 -0.00097 -0.00501 -0.00160
Si7 0.00263 0.00064 -0.00135
Si8 0.00301 0.00165 0.00604
Si9 0.00220 -0.00150 0.00186
Si10 -0.00474 -0.00049 0.00235
Si11 0.00237 -0.01045 -0.00242
Si12 -0.00008 0.01306 -0.00040
Sr1 0.01031 -0.00514 0.00124
Sr2 -0.00133 -0.00093 0.00266
Sr3 -0.00169 0.00154 0.00108
Sr4 0.00386 -0.00165 -0.00120
Cd1 0.00597 0.00049 -0.00191
Cd2 -0.00090 -0.00313 0.00002
Pb1 0.00144 -0.00239 -0.00145
Pb2 0.00278 0.00141 0.00178
Pb3 -0.00508 -0.00378 -0.00220
Pb4 -0.00360 0.00427 0.00190
Pb5 0.00141 0.00307 -0.00196
Pb6 0.02279 0.00866 -0.00558

O12 moved by -0.01500 -0.00001 -0.00001
O1 0.00096 0.00201 -0.00063
O2 -0.00030 -0.00256 0.00067
O3 0.00174 0.00217 0.00032
O4 -0.00732 -0.00071 -0.00100
O5 -0.00140 -0.00309 0.00150
O6 -0.00330 -0.00162 -0.00151
O7 -0.00007 -0.00211 -0.00983
O8 0.00271 -0.00379 0.00029
O9 0.00086 -0.00009 -0.00022
O10 -0.00210 0.00112 -0.00145
O11 -0.01467 -0.00418 0.00546
O12 0.11652 0.00595 -0.00108
O13 0.00051 -0.00158 0.00212
O14 -0.00047 -0.00314 -0.00139
O15 -0.00100 -0.00101 -0.00009
O16 0.01236 -0.00122 0.00303
O17 -0.00291 -0.00022 -0.00089
O18 -0.00178 -0.00440 0.00401
O19 -0.00365 0.00017 -0.00024
O20 0.00619 -0.00011 0.00003
O21 -0.00003 0.00097 0.00024
O22 0.00035 -0.00173 0.00263
O23 -0.00270 0.00363 0.00101
O24 -0.00064 -0.00142 -0.00157
O25 0.00145 0.00078 -0.00217
O26 -0.00232 0.00127 0.00021
O27 -0.01087 0.00191 -0.00339
O28 -0.00192 -0.01430 -0.02148
O29 0.00066 -0.00046 0.00239
O30 -0.00096 0.00033 0.00244
O31 -0.00035 0.00518 0.00237
O32 -0.00124 -0.00024 0.00363
O33 0.00087 0.00416 0.00246
O34 -0.01163 0.00252 0.00064
O35 0.00745 0.00040 -0.00164
O36 -0.00456 0.01839 0.02510
Si1 0.00270 -0.00502 0.00311
Si2 0.00498 0.00952 -0.00106
Si3 0.01317 -0.00311 0.00020
Si4 -0.05767 -0.00092 -0.01024
Si5 -0.00045 -0.00014 -0.00303
Si6 -0.00147 0.00415 -0.00234
Si7 0.00005 -0.00063 0.00663
Si8 -0.00055 -0.00083 -0.00205
Si9 -0.00336 -0.00079 -0.00075
Si10 0.00589 0.00272 -0.00329
Si11 -0.00259 0.00904 -0.00138
Si12 -0.00157 -0.01611 -0.00150
Sr1 -0.01163 0.00444 -0.00086
Sr2 0.00136 0.00229 -0.00382
Sr3 -0.00002 0.00200 -0.00023
Sr4 -0.00214 -0.00190 0.00034
Cd1 -0.00815 0.00536 0.00310
Cd2 0.00306 -0.00266 -0.00123
Pb1 -0.00197 -0.00319 -0.00291
Pb2 -0.00298 0.00269 0.00099
Pb3 0.00527 -0.00050 -0.00063
Pb4 0.00414 0.00137 0.00250
Pb5 0.00184 0.00002 -0.00165
Pb6 -0.02434 -0.01080 0.00813

O12 moved by -0.00264 0.01477 0.00001
O1 -0.00114 0.00177 0.00004
O2 0.00144 -0.00065 0.00126
O3 -0.00485 0.00642 -0.00183
O4 -0.00044 -0.00209 0.00337
O5 0.00642 0.00810 -0.00438
O6 0.00040 0.00228 0.00042
O7 0.00529 -0.00342 0.00256
O8 0.00203 -0.00220 0.00032
O9 -0.00035 -0.00268 -0.00075
O10 -0.00010 0.00272 -0.00104
O11 0.00159 -0.00520 0.00021
O12 0.01455 -0.09081 -0.03815
O13 0.00051 -0.00140 0.00129
O14 0.00253 0.00333 0.00069
O15 0.00124 0.00046 -0.00381
O16 0.00295 0.00325 -0.03059
O17 -0.00065 -0.00277 -0.00130
O18 0.00098 0.00172 -0.00185
O19 -0.00075 0.00125 -0.00005
O20 0.00089 0.00252 0.00124
O21 0.00143 0.00183 0.00278
O22 -0.00044 -0.00151 -0.00075
O23 -0.00243 0.00345 0.00158
O24 -0.00140 0.00164 0.00068
O25 -0.00044 -0.00051 -0.00422
O26 -0.00136 0.00190 0.00129
O27 -0.00552 -0.00377 -0.00159
O28 0.00951 -0.00125 0.01697
O29 -0.00034 -0.00250 0.00020
O30 -0.00006 0.00075 -0.00079
O31 -0.00344 0.00683 0.00281
O32 -0.00087 -0.00031 0.00363
O33 -0.00667 -0.00481 0.00527
O34 0.00103 -0.00027 -0.00615
O35 0.00184 0.00097 -0.00856
O36 -0.01011 0.00405 0.02309
Si1 0.00673 0.00044 0.00535
Si2 -0.00554 0.00380 0.00356
Si3 0.00163 0.00696 0.00109
Si4 -0.00968 0.06710 0.04020
Si5 -0.00251 -0.00270 -0.00348
Si6 -0.00135 -0.00216 -0.00175
Si7 0.00161 0.00136 -0.00050
Si8 0.00070 0.00227 -0.00162
Si9 -0.00050 0.00095 0.00626
Si10 0.00067 -0.00050 0.00245
Si11 -0.00308 -0.00892 -0.00469
Si12 0.00245 -0.01435 -0.00478
Sr1 -0.00744 0.01172 -0.00168
Sr2 -0.00162 0.00408 0.00017
Sr3 -0.00088 0.00058 0.00093
Sr4 0.00096 -0.00878 0.00067
Cd1 -0.00212 0.00404 -0.00565
Cd2 0.00135 -0.00304 -0.00216
Pb1 -0.00007 -0.00345 -0.00410
Pb2 0.00015 -0.00754 0.00512
Pb3 0.00023 -0.00612 -0.00148
Pb4 0.00036 0.00455 0.00153
Pb5 0.00346 0.00533 -0.00041
Pb6 0.00124 0.01532 0.00110

O12 moved by 0.00264 -0.01477 -0.00001
O1 -0.00102 0.00163 -0.00172
O2 0.00072 -0.00276 0.00041
O3 0.00712 -0.00748 0.00381
O4 0.00105 -0.00018 -0.00077
O5 -0.00791 -0.00563 0.00499
O6 -0.00259 -0.00137 -0.00231
O7 -0.00321 0.00433 -0.00814
O8 0.00175 -0.00386 -0.00013
O9 0.00055 0.00076 0.00074
O10 -0.00011 -0.00080 0.00103
O11 -0.00196 0.00354 0.00129
O12 -0.01437 0.09402 0.04443
O13 0.00068 -0.00019 0.00156
O14 -0.00432 -0.00258 0.00240
O15 -0.00228 0.00048 0.00021
O16 -0.00362 -0.00087 0.02813
O17 0.00094 0.00178 -0.00121
O18 0.00070 -0.00098 0.00030
O19 0.00021 0.00027 0.00009
O20 -0.00032 -0.00406 -0.00125
O21 0.00070 0.00059 -0.00022
O22 -0.00026 -0.00162 0.00458
O23 -0.00134 0.00260 -0.00180
O24 -0.00073 -0.00406 -0.00326
O25 0.00230 -0.00019 0.00120
O26 0.00276 -0.00450 -0.00180
O27 0.00648 0.00314 0.00122
O28 -0.01039 0.00163 -0.01661
O29 -0.00134 0.00176 0.00135
O30 0.00018 0.00031 0.00263
O31 0.00439 -0.00768 0.00087
O32 -0.00125 -0.00058 0.00191
O33 0.00557 0.00642 -0.00823
O34 -0.00036 0.00341 0.00228
O35 -0.00193 -0.00200 0.00659
O36 0.01043 -0.00254 -0.02439
Si1 -0.00653 0.00107 -0.00162
Si2 0.00717 -0.00070 -0.00172
Si3 -0.00281 -0.00893 -0.00088
Si4 0.01099 -0.06619 -0.04337
Si5 -0.00017 0.00270 -0.00176
Si6 -0.00111 0.00139 -0.00221
Si7 0.00108 -0.00135 0.00578
Si8 0.00175 -0.00149 0.00562
Si9 -0.00069 -0.00321 -0.00517
Si10 0.00053 0.00275 -0.00350
Si11 0.00281 0.00752 0.00079
Si12 -0.00406 0.01127 0.00279
Sr1 0.00685 -0.01295 0.00255
Sr2 0.00169 -0.00272 -0.00136
Sr3 -0.00083 0.00296 -0.00010
Sr4 0.00073 0.00523 -0.00147
Cd1 -0.00008 0.00088 0.00634
Cd2 0.00083 -0.00275 0.00094
Pb1 -0.00047 -0.00213 -0.00025
Pb2 -0.00034 0.01172 -0.00241
Pb3 -0.00001 0.00191 -0.00133
Pb4 0.00018 0.00105 0.00285
Pb5 -0.00027 -0.00226 -0.00325
Pb6 -0.00441 -0.01854 0.00253

O12 moved by -0.00006 -0.00474 0.01423
O1 -0.00103 0.00255 0.00195
O2 0.00080 -0.00220 0.00164
O3 0.00143 -0.00113 -0.00377
O4 -0.00281 -0.00040 -0.00712
O5 -0.00132 0.00051 -0.00429
O6 0.00157 0.00419 -0.00189
O7 0.00512 0.00358 0.00552
O8 0.00289 -0.00314 0.00160
O9 0.00054 -0.00191 0.00416
O10 -0.00037 -0.00208 0.00232
O11 -0.00436 0.00014 -0.00199
O12 0.00732 -0.01201 -0.53379
O13 0.00098 0.00011 0.00556
O14 0.00004 -0.00093 -0.00784
O15 -0.00301 -0.00151 -0.00224
O16 -0.00138 -0.02358 0.04660
O17 -0.00010 0.00015 -0.00239
O18 -0.00041 -0.00468 0.00459
O19 -0.00059 -0.00012 -0.00150
O20 0.00135 0.00384 -0.00146
O21 0.00197 0.00245 0.00558
O22 -0.00012 -0.00330 0.00943
O23 -0.00292 0.00410 0.00404
O24 -0.00150 -0.00101 -0.00011
O25 0.00303 -0.00112 -0.00187
O26 -0.00327 0.00090 -0.00122
O27 0.00316 0.00131 -0.00357
O28 0.01448 0.02345 0.01700
O29 -0.00097 -0.00128 0.00547
O30 0.00143 -0.00138 0.00767
O31 0.00067 -0.00137 -0.00560
O32 -0.00132 -0.00006 0.00618
O33 -0.00438 0.00330 0.00620
O34 -0.00442 0.00281 0.00618
O35 -0.00055 -0.00766 0.01211
O36 -0.01406 0.02308 0.01515
Si1 -0.00223 0.00259 0.00486
Si2 0.00392 0.00459 0.00391
Si3 0.00039 -0.00710 0.00569
Si4 -0.00311 0.02050 0.40894
Si5 -0.00059 0.00222 -0.00556
Si6 -0.00202 0.00387 -0.00570
Si7 0.00219 -0.00004 -0.00499
Si8 0.00029 0.00005 -0.00614
Si9 -0.00116 0.00043 -0.01272
Si10 0.00249 0.00573 -0.01039
Si11 -0.00486 -0.01895 0.00811
Si12 0.00302 -0.01819 0.00797
Sr1 0.00725 -0.00697 0.01474
Sr2 0.00606 0.00188 -0.00858
Sr3 -0.00089 0.00268 -0.00333
Sr4 0.00018 0.00235 0.00262
Cd1 -0.00144 -0.00385 0.00762
Cd2 0.00141 -0.00419 -0.00378
Pb1 -0.00065 -0.00444 -0.00645
Pb2 -0.00058 0.01712 0.00411
Pb3 0.00176 0.00114 0.00259
Pb4 0.00027 -0.00221 0.00118
Pb5 -0.00610 0.00267 -0.01091
Pb6 -0.00352 -0.00749 0.01790

O12 moved by 0.00006 0.00474 -0.01423
O1 -0.00114 0.00085 -0.00363
O2 0.00136 -0.00121 0.00005
O3 0.00070 0.00024 0.00562
O4 0.00346 -0.00186 0.00973
O5 -0.00003 0.00212 0.00474
O6 -0.00373 -0.00324 -0.00003
O7 -0.00306 -0.00274 -0.01110
O8 0.00089 -0.00291 -0.00138
O9 -0.00034 -0.00004 -0.00414
O10 0.00017 0.00400 -0.00231
O11 0.00399 -0.00182 0.00343
O12 -0.00757 0.00566 0.50050
O13 0.00020 -0.00167 -0.00267
O14 -0.00193 0.00163 0.01087
O15 0.00195 0.00242 -0.00143
O16 0.00073 0.02524 -0.04792
O17 0.00040 -0.00114 -0.00016
O18 0.00209 0.00541 -0.00614
O19 0.00004 0.00163 0.00152
O20 -0.00079 -0.00534 0.00142
O21 0.00015 -0.00002 -0.00301
O22 -0.00058 0.00019 -0.00558
O23 -0.00085 0.00196 -0.00426
O24 -0.00063 -0.00140 -0.00243
O25 -0.00115 0.00040 -0.00122
O26 0.00464 -0.00347 0.00068
O27 -0.00231 -0.00197 0.00313
O28 -0.01524 -0.02253 -0.01656
O29 -0.00070 0.00052 -0.00390
O30 -0.00130 0.00243 -0.00579
O31 0.00040 0.00041 0.00919
O32 -0.00081 -0.00082 -0.00062
O33 0.00330 -0.00178 -0.00914
O34 0.00512 0.00032 -0.01003
O35 0.00047 0.00681 -0.01421
O36 0.01433 -0.02112 -0.01661
Si1 0.00251 -0.00105 -0.00101
Si2 -0.00232 -0.00143 -0.00197
Si3 -0.00156 0.00519 -0.00542
Si4 0.00392 -0.01212 -0.37343
Si5 -0.00210 -0.00223 0.00028
Si6 -0.00045 -0.00465 0.00171
Si7 0.00050 0.00007 0.01024
Si8 0.00216 0.00074 0.01010
Si9 -0.00004 -0.00264 0.01380
Si10 -0.00130 -0.00347 0.00930
Si11 0.00459 0.01738 -0.01182
Si12 -0.00464 0.01501 -0.00976
Sr1 -0.00806 0.00591 -0.01380
Sr2 -0.00591 -0.00052 0.00734
Sr3 -0.00081 0.00086 0.00416
Sr4 0.00153 -0.00590 -0.00347
Cd1 -0.00072 0.00959 -0.00649
Cd2 0.00076 -0.00161 0.00255
Pb1 0.00012 -0.00117 0.00206
Pb2 0.00037 -0.01274 -0.00123
Pb3 -0.00155 -0.00540 -0.00537
Pb4 0.00026 0.00780 0.00318
Pb5 0.00918 0.00040 0.00720
Pb6 0.00133 0.00484 -0.01476

O13 moved by 0.01500 0.00001 0.00001
O1 0.00260 -0.00074 -0.00147
O2 0.01521 0.00108 0.03136
O3 0.00176 -0.00110 0.00075
O4 0.00022 -0.00110 0.00043
O5 0.00009 0.00142 0.00072
O6 -0.00748 0.00223 -0.00527
O7 0.00178 0.00096 -0.00203
O8 0.00632 -0.00972 -0.03397
O9 0.00258 0.00139 0.00003
O10 0.00101 -0.00211 0.00086
O11 0.00033 -0.00164 -0.00029
O12 -0.00007 0.00042 0.00164
O13 -0.11017 -0.02753 0.00798
O14 -0.00223 0.00015 0.00001
O15 -0.00039 0.00023 -0.00213
O16 0.00038 0.00124 -0.00102
O17 -0.00131 -0.00700 -0.00750
O18 -0.01001 -0.00302 0.00411
O19 -0.00163 0.00041 0.00003
O20 -0.00008 -0.00096 0.00075
O21 0.00245 0.00830 0.00492
O22 0.00447 0.00457 0.00149
O23 -0.00339 0.00095 -0.00052
O24 0.00941 0.00173 -0.00359
O25 0.00008 0.00343 0.00216
O26 0.00152 -0.00107 -0.00050
O27 -0.00075 -0.00171 -0.00079
O28 -0.00056 0.00003 0.00135
O29 -0.00108 -0.00005 0.00005
O30 -0.00175 -0.00252 -0.00102
O31 0.00179 -0.00007 0.00095
O32 0.02605 -0.00155 0.00877
O33 -0.00084 0.00001 -0.00253
O34 0.00014 0.00017 -0.00142
O35 0.00016 0.00060 -0.00219
O36 0.00118 0.00064 -0.00066
Si1 0.00144 0.00277 0.00028
Si2 0.00144 0.00226 0.00112
Si3 0.00017 -0.00060 0.00374
Si4 -0.00066 0.00073 -0.00094
Si5 -0.01930 0.00304 -0.00850
Si6 0.06065 -0.00244 0.01078
Si7 -0.00518 -0.00223 0.00136
Si8 0.00102 0.00212 0.00323
Si9 -0.00134 -0.00607 0.00377
Si10 0.00021 0.00610 -0.00250
Si11 0.00363 0.00222 -0.00178
Si12 -0.00323 -0.00134 -0.00053
Sr1 -0.00092 -0.00059 0.00057
Sr2 -0.00401 0.00266 -0.00017
Sr3 0.00170 0.00066 0.00078
Sr4 -0.00117 -0.00400 0.00275
Cd1 -0.00271 0.00320 0.00089
Cd2 0.03406 0.01751 -0.01936
Pb1 -0.02080 -0.00352 -0.00055
Pb2 -0.00199 0.00150 0.00122
Pb3 -0.00001 -0.00229 -0.00061
Pb4 0.00612 0.00459 0.00153
Pb5 0.01331 0.00644 -0.00070
Pb6 -0.00021 -0.00082 0.00216

O13 moved by -0.01500 -0.00001 -0.00001
O1 -0.00479 0.00423 -0.00018
O2 -0.01314 -0.00433 -0.02926
O3 0.00041 0.00015 0.00117
O4 0.00040 -0.00115 0.00216
O5 -0.00148 0.00116 -0.00018
O6 0.00531 -0.00127 0.00335
O7 0.00032 -0.00007 -0.00349
O8 -0.00231 0.00377 0.03446
O9 -0.00239 -0.00333 -0.00002
O10 -0.00129 0.00399 -0.00084
O11 -0.00075 -0.00006 0.00179
O12 -0.00022 0.00057 0.00086
O13 0.11022 0.02316 -0.00106
O14 0.00037 0.00056 0.00303
O15 -0.00064 0.00069 -0.00150
O16 -0.00096 0.00101 -0.00154
O17 0.00161 0.00595 0.00491
O18 0.01153 0.00404 -0.00594
O19 0.00107 0.00109 0.00000
O20 0.00064 -0.00054 -0.00079
O21 -0.00036 -0.00582 -0.00234
O22 -0.00527 -0.00787 0.00240
O23 -0.00034 0.00514 0.00032
O24 -0.01162 -0.00418 0.00119
O25 0.00176 -0.00410 -0.00515
O26 -0.00020 -0.00152 0.00002
O27 0.00165 0.00105 0.00040
O28 -0.00035 0.00062 -0.00098
O29 -0.00058 -0.00068 0.00151
O30 0.00185 0.00355 0.00291
O31 -0.00075 -0.00085 0.00266
O32 -0.02798 0.00058 -0.00314
O33 -0.00033 0.00159 -0.00031
O34 0.00054 0.00301 -0.00243
O35 -0.00026 -0.00166 0.00037
O36 -0.00075 0.00105 -0.00086
Si1 -0.00116 -0.00119 0.00346
Si2 0.00017 0.00093 0.00076
Si3 -0.00133 -0.00138 -0.00350
Si4 0.00182 0.00130 0.00071
Si5 0.01678 -0.00302 0.00307
Si6 -0.06367 0.00215 -0.01756
Si7 0.00792 0.00223 0.00388
Si8 0.00139 -0.00141 0.00071
Si9 0.00010 0.00388 -0.00279
Si10 0.00120 -0.00393 0.00136
Si11 -0.00393 -0.00380 -0.00199
Si12 0.00163 -0.00187 -0.00132
Sr1 0.00083 -0.00078 0.00064
Sr2 0.00411 -0.00124 -0.00100
Sr3 -0.00340 0.00287 0.00006
Sr4 0.00283 0.00046 -0.00358
Cd1 0.00054 0.00257 0.00031
Cd2 -0.02996 -0.02164 0.01640
Pb1 0.01984 -0.00196 -0.00393
Pb2 0.00177 0.00273 0.00156
Pb3 0.00023 -0.00195 -0.00218
Pb4 -0.00558 0.00105 0.00285
Pb5 -0.01007 -0.00321 -0.00299
Pb6 -0.00299 -0.00230 0.00153

O13 moved by -0.00264 0.01477 0.00001
O1 -0.00081 0.00470 -0.00006
O2 0.00799 -0.01234 0.00650
O3 0.00268 0.00032 0.00474
O4 0.00010 -0.00294 0.00182
O5 -0.00050 0.00169 0.00177
O6 -0.00418 0.00458 -0.01091
O7 0.00209 0.00167 -0.00081
O8 -0.00750 -0.01514 0.02043
O9 0.00136 0.00257 0.00010
O10 -0.00399 -0.00345 -0.00076
O11 -0.00062 -0.00070 0.00157
O12 0.00061 0.00004 0.00195
O13 -0.00470 -0.11394 0.06470
O14 -0.00163 -0.00110 -0.00056
O15 -0.00038 0.00148 -0.00180
O16 0.00575 0.00057 0.00303
O17 -0.00292 -0.00555 0.00040
O18 -0.00592 0.01887 -0.03122
O19 -0.00240 0.00116 0.00252
O20 -0.00066 -0.00084 -0.00108
O21 0.00447 0.00977 0.00460
O22 0.00378 -0.00484 0.00039
O23 -0.00437 0.00756 0.00117
O24 -0.00352 -0.00228 0.00226
O25 -0.00241 0.01317 0.01135
O26 0.00127 -0.00092 -0.00136
O27 -0.00055 -0.00117 0.00168
O28 -0.00104 -0.00460 0.00002
O29 0.00046 0.00406 -0.00135
O30 -0.00422 0.00453 -0.00057
O31 0.00041 -0.00126 0.00186
O32 -0.00410 -0.00739 0.00488
O33 -0.00132 0.00295 0.00020
O34 -0.00165 0.00802 -0.00376
O35 0.00099 -0.00076 -0.00146
O36 0.00073 -0.00157 -0.00115
Si1 0.00163 0.00197 -0.00789
Si2 0.00148 0.00086 0.00012
Si3 0.00080 0.00075 -0.00234
Si4 0.00000 0.00680 -0.00209
Si5 0.00022 0.00737 -0.00299
Si6 -0.01455 0.07011 -0.06511
Si7 -0.00233 -0.00464 -0.00011
Si8 0.00262 -0.00641 0.00055
Si9 -0.00405 -0.00264 0.00143
Si10 0.01462 -0.00754 0.00212
Si11 0.00478 0.00337 0.00277
Si12 -0.00111 -0.00008 0.00005
Sr1 0.00019 -0.00088 0.00032
Sr2 0.00141 0.00274 0.00036
Sr3 0.00194 -0.00715 0.00347
Sr4 0.00100 -0.00024 -0.00239
Cd1 -0.00154 0.00195 -0.00207
Cd2 0.01106 0.00903 -0.00527
Pb1 0.01062 0.00612 -0.00386
Pb2 -0.00379 -0.00197 -0.00002
Pb3 -0.00120 -0.00185 0.00110
Pb4 0.00033 -0.00570 -0.00438
Pb5 0.00603 0.02432 0.00207
Pb6 -0.00343 -0.00320 0.00307

O13 moved by 0.00264 -0.01477 -0.00001
O1 -0.00135 -0.00131 -0.00162
O2 -0.00606 0.00890 -0.00510
O3 -0.00054 -0.00128 -0.00288
O4 0.00052 0.00070 0.00077
O5 -0.00089 0.00088 -0.00127
O6 0.00203 -0.00362 0.00892
O7 0.00004 -0.00079 -0.00472
O8 0.01142 0.00886 -0.02052
O9 -0.00114 -0.00448 -0.00008
O10 0.00379 0.00545 0.00076
O11 0.00020 -0.00099 -0.00007
O12 -0.00091 0.00095 0.00054
O13 0.00638 0.11341 -0.05868
O14 -0.00024 0.00183 0.00358
O15 -0.00065 -0.00056 -0.00183
O16 -0.00647 0.00169 -0.00567
O17 0.00324 0.00459 -0.00290
O18 0.00764 -0.01839 0.03034
O19 0.00186 0.00034 -0.00253
O20 0.00121 -0.00066 0.00106
O21 -0.00228 -0.00727 -0.00201
O22 -0.00450 0.00174 0.00348
O23 0.00053 -0.00147 -0.00133
O24 0.00135 -0.00015 -0.00482
O25 0.00430 -0.01406 -0.01453
O26 0.00010 -0.00168 0.00084
O27 0.00147 0.00051 -0.00209
O28 0.00011 0.00531 0.00034
O29 -0.00216 -0.00479 0.00293
O30 0.00437 -0.00352 0.00246
O31 0.00064 0.00035 0.00174
O32 0.00188 0.00654 0.00067
O33 0.00014 -0.00139 -0.00306
O34 0.00236 -0.00490 -0.00009
O35 -0.00112 -0.00028 -0.00040
O36 -0.00031 0.00329 -0.00036
Si1 -0.00137 -0.00040 0.01177
Si2 0.00012 0.00234 0.00178
Si3 -0.00198 -0.00275 0.00256
Si4 0.00119 -0.00487 0.00190
Si5 -0.00272 -0.00750 -0.00231
Si6 0.01181 -0.06973 0.05964
Si7 0.00500 0.00466 0.00534
Si8 -0.00013 0.00722 0.00340
Si9 0.00288 0.00034 -0.00038
Si10 -0.01346 0.00974 -0.00324
Si11 -0.00505 -0.00495 -0.00653
Si12 -0.00048 -0.00311 -0.00192
Sr1 -0.00029 -0.00050 0.00091
Sr2 -0.00132 -0.00141 -0.00161
Sr3 -0.00366 0.01068 -0.00264
Sr4 0.00068 -0.00334 0.00164
Cd1 -0.00062 0.00387 0.00333
Cd2 -0.00854 -0.01486 0.00376
Pb1 -0.01128 -0.01158 -0.00061
Pb2 0.00362 0.00625 0.00283
Pb3 0.00139 -0.00240 -0.00387
Pb4 0.00021 0.01134 0.00866
Pb5 -0.00325 -0.02290 -0.00692
Pb6 0.00028 0.00011 0.00063

O13 moved by -0.00006 -0.00474 0.01423
O1 -0.00146 0.00092 -0.00194
O2 0.02982 0.00266 0.02207
O3 0.00140 0.00062 0.00471
O4 0.00030 -0.00182 0.00442
O5 -0.00061 0.00139 0.00241
O6 0.00380 -0.00832 0.01406
O7 0.00199 0.00109 -0.00429
O8 -0.02661 0.01005 0.04022
O9 -0.00073 -0.00265 -0.00135
O10 0.00600 -0.00086 -0.00234
O11 -0.00152 0.00036 0.00355
O12 -0.00108 0.00038 0.00504
O13 0.01108 0.09996 -0.53640
O14 0.00088 0.00046 0.00837
O15 -0.00094 0.00044 -0.00102
O16 0.00173 0.00127 0.00013
O17 -0.00246 0.00728 0.00815
O18 0.01399 -0.03499 0.02530
O19 -0.00086 0.00137 0.00267
O20 0.00265 -0.00065 0.00046
O21 -0.00048 -0.00436 -0.00532
O22 -0.00224 -0.00301 -0.00168
O23 -0.00168 0.00299 -0.00318
O24 0.00339 -0.00002 -0.00525
O25 0.00004 0.00440 0.00593
O26 0.00040 -0.00163 0.00092
O27 0.00149 0.00001 0.00325
O28 0.00263 0.00255 0.00446
O29 -0.00053 -0.00071 -0.00264
O30 -0.00108 -0.00190 -0.00887
O31 -0.00099 -0.00096 0.00506
O32 -0.00493 0.00393 -0.00909
O33 -0.00140 0.00152 -0.00240
O34 0.00274 -0.00179 -0.00192
O35 -0.00077 -0.00263 -0.00092
O36 0.00059 0.00089 -0.00005
Si1 0.00033 0.00043 -0.00449
Si2 0.00110 0.00005 -0.00136
Si3 -0.00036 -0.00086 -0.00881
Si4 -0.00246 -0.00083 -0.00421
Si5 -0.02294 0.00401 0.01111
Si6 0.01744 -0.07193 0.39606
Si7 0.00351 0.00100 0.00664
Si8 0.00204 0.00042 0.00419
Si9 0.00074 0.00226 0.00369
Si10 -0.01787 0.01685 0.01157
Si11 -0.00762 -0.00105 -0.01114
Si12 -0.00072 -0.00176 -0.00371
Sr1 -0.00051 -0.00008 -0.00225
Sr2 0.00176 -0.00046 0.00225
Sr3 -0.00058 0.00490 0.00294
Sr4 0.00536 0.00116 -0.00786
Cd1 -0.00121 0.00177 -0.00153
Cd2 -0.01964 -0.01923 0.02102
Pb1 0.00455 -0.00772 0.01415
Pb2 -0.00146 0.00166 -0.00052
Pb3 0.00212 -0.00068 -0.00808
Pb4 -0.00118 -0.00578 0.00574
Pb5 0.00228 -0.00386 0.00626
Pb6 0.00079 0.00147 -0.00420

O13 moved by 0.00006 0.00474 -0.01423
O1 -0.00069 0.00245 0.00025
O2 -0.02723 -0.00585 -0.02007
O3 0.00077 -0.00155 -0.00276
O4 0.00033 -0.00045 -0.00182
O5 -0.00077 0.00119 -0.00187
O6 -0.00599 0.00943 -0.01614
O7 0.00015 -0.00020 -0.00128
O8 0.02981 -0.01569 -0.03921
O9 0.00093 0.00071 0.00134
O10 -0.00613 0.00281 0.00230
O11 0.00110 -0.00207 -0.00205
O12 0.00076 0.00058 -0.00252
O13 -0.01455 -0.09708 0.49940
O14 -0.00274 0.00026 -0.00533
O15 -0.00009 0.00048 -0.00259
O16 -0.00228 0.00096 -0.00267
O17 0.00282 -0.00842 -0.01074
O18 -0.01206 0.03489 -0.02614
O19 0.00028 0.00014 -0.00262
O20 -0.00212 -0.00084 -0.00048
O21 0.00259 0.00676 0.00788
O22 0.00155 -0.00009 0.00549
O23 -0.00210 0.00305 0.00295
O24 -0.00547 -0.00239 0.00261
O25 0.00178 -0.00496 -0.00883
O26 0.00099 -0.00096 -0.00139
O27 -0.00059 -0.00071 -0.00362
O28 -0.00361 -0.00195 -0.00418
O29 -0.00118 -0.00006 0.00418
O30 0.00122 0.00298 0.01064
O31 0.00202 0.00004 -0.00142
O32 0.00278 -0.00478 0.01455
O33 0.00021 0.00005 -0.00049
O34 -0.00199 0.00487 -0.00195
O35 0.00063 0.00156 -0.00096
O36 -0.00017 0.00079 -0.00145
Si1 -0.00003 0.00117 0.00814
Si2 0.00051 0.00315 0.00322
Si3 -0.00079 -0.00110 0.00902
Si4 0.00366 0.00291 0.00394
Si5 0.02009 -0.00403 -0.01618
Si6 -0.01702 0.06566 -0.36115
Si7 -0.00082 -0.00098 -0.00133
Si8 0.00044 0.00040 -0.00017
Si9 -0.00188 -0.00453 -0.00255
Si10 0.01882 -0.01446 -0.01246
Si11 0.00740 -0.00055 0.00740
Si12 -0.00087 -0.00143 0.00182
Sr1 0.00041 -0.00128 0.00346
Sr2 -0.00167 0.00181 -0.00349
Sr3 -0.00111 -0.00140 -0.00212
Sr4 -0.00361 -0.00470 0.00700
Cd1 -0.00097 0.00403 0.00276
Cd2 0.02363 0.01444 -0.02307
Pb1 -0.00515 0.00211 -0.01840
Pb2 0.00122 0.00255 0.00328
Pb3 -0.00196 -0.00357 0.00528
Pb4 0.00171 0.01135 -0.00130
Pb5 0.00092 0.00699 -0.00996
Pb6 -0.00392 -0.00450 0.00785

O14 moved by 0.01500 0.00001 0.00001
O1 -0.00083 0.00158 -0.00114
O2 0.00150 -0.00148 0.00040
O3 0.00140 -0.00447 -0.00071
O4 0.00639 -0.00959 0.00139
O5 0.00260 0.00665 -0.00033
O6 -0.00105 0.00463 0.02997
O7 0.00144 0.00071 -0.00262
O8 -0.00159 -0.00406 0.00231
O9 0.00086 -0.00003 0.00065
O10 0.00079 0.00153 -0.00017
O11 0.00048 -0.00198 0.00108
O12 -0.00061 0.00388 0.00343
O13 -0.00071 -0.00173 0.00301
O14 -0.11318 0.00663 0.02853
O15 0.00026 0.00192 -0.00077
O16 0.00030 0.00246 -0.00175
O17 -0.00040 -0.00198 0.00046
O18 0.00044 0.00065 -0.00100
O19 -0.00264 0.00188 -0.00006
O20 0.02212 -0.00028 -0.03156
O21 0.00178 0.00200 0.00274
O22 -0.00031 -0.00116 0.00265
O23 -0.00271 0.00273 -0.00043
O24 0.00456 -0.00360 0.00262
O25 -0.00004 -0.00086 -0.00201
O26 0.01408 -0.00598 0.00599
O27 -0.00164 -0.00208 0.00011
O28 -0.00960 0.00822 -0.00815
O29 -0.00147 0.00040 0.00093
O30 -0.00041 0.00117 0.00094
O31 0.02254 -0.00377 0.00157
O32 0.00009 -0.00040 0.00428
O33 -0.00141 -0.00272 -0.00351
O34 0.00046 0.00146 -0.00222
O35 -0.00151 0.00365 0.00182
O36 0.00296 0.00298 -0.00073
Si1 0.00479 0.00329 0.00251
Si2 0.00231 -0.00081 0.00036
Si3 0.00068 0.00587 -0.00419
Si4 -0.00285 -0.00532 0.00106
Si5 -0.00471 -0.00180 -0.00385
Si6 0.00111 -0.00169 -0.00288
Si7 -0.00008 -0.00084 0.00201
Si8 0.00166 -0.00023 0.00356
Si9 -0.00045 -0.00228 -0.00163
Si10 0.00009 0.00102 -0.00003
Si11 0.06624 0.00840 -0.03755
Si12 -0.02549 -0.00539 -0.00075
Sr1 -0.00438 -0.00203 0.00107
Sr2 -0.00114 0.00003 -0.00109
Sr3 0.00125 -0.00071 -0.00107
Sr4 0.02149 -0.01288 0.01432
Cd1 -0.00270 0.00354 0.00098
Cd2 -0.00111 -0.00031 -0.00431
Pb1 0.00030 -0.00277 -0.00231
Pb2 -0.00529 0.00261 0.00089
Pb3 -0.01036 0.00318 -0.00562
Pb4 0.00081 0.00362 0.00215
Pb5 0.00396 0.00118 -0.00122
Pb6 0.00890 -0.00463 -0.00012

O14 moved by -0.01500 -0.00001 -0.00001
O1 -0.00132 0.00183 -0.00052
O2 0.00065 -0.00192 0.00126
O3 0.00079 0.00354 0.00264
O4 -0.00564 0.00715 0.00123
O5 -0.00396 -0.00396 0.00085
O6 -0.00144 -0.00364 -0.03181
O7 0.00068 0.00018 -0.00295
O8 0.00539 -0.00198 -0.00213
O9 -0.00066 -0.00190 -0.00064
O10 -0.00101 0.00039 0.00014
O11 -0.00092 0.00025 0.00044
O12 0.00035 -0.00291 -0.00089
O13 0.00190 0.00015 -0.00017
O14 0.10997 -0.00779 -0.02269
O15 -0.00132 -0.00098 -0.00283
O16 -0.00089 -0.00013 -0.00084
O17 0.00067 0.00099 -0.00295
O18 0.00125 0.00009 -0.00057
O19 0.00204 -0.00038 0.00009
O20 -0.02153 -0.00109 0.03203
O21 0.00034 0.00042 -0.00018
O22 -0.00039 -0.00199 0.00120
O23 -0.00107 0.00334 0.00023
O24 -0.00672 0.00120 -0.00523
O25 0.00191 0.00014 -0.00103
O26 -0.01264 0.00332 -0.00633
O27 0.00253 0.00142 -0.00050
O28 0.00892 -0.00725 0.00830
O29 -0.00021 -0.00115 0.00064
O30 0.00051 -0.00012 0.00091
O31 -0.02152 0.00280 0.00209
O32 -0.00222 -0.00049 0.00126
O33 0.00026 0.00437 0.00069
O34 0.00020 0.00168 -0.00163
O35 0.00140 -0.00474 -0.00372
O36 -0.00246 -0.00132 -0.00075
Si1 -0.00454 -0.00171 0.00125
Si2 -0.00063 0.00396 0.00150
Si3 -0.00177 -0.00778 0.00434
Si4 0.00379 0.00720 -0.00139
Si5 0.00204 0.00180 -0.00137
Si6 -0.00357 0.00092 -0.00106
Si7 0.00277 0.00085 0.00326
Si8 0.00078 0.00103 0.00037
Si9 -0.00075 0.00004 0.00271
Si10 0.00111 0.00127 -0.00102
Si11 -0.06540 -0.00963 0.03192
Si12 0.02375 0.00223 -0.00130
Sr1 0.00428 0.00072 0.00019
Sr2 0.00124 0.00134 -0.00013
Sr3 -0.00294 0.00428 0.00191
Sr4 -0.02063 0.01020 -0.01632
Cd1 0.00050 0.00221 0.00028
Cd2 0.00336 -0.00550 0.00310
Pb1 -0.00086 -0.00284 -0.00204
Pb2 0.00503 0.00157 0.00186
Pb3 0.01174 -0.00701 0.00278
Pb4 -0.00025 0.00195 0.00223
Pb5 -0.00076 0.00187 -0.00243
Pb6 -0.01212 0.00153 0.00374

O14 moved by -0.00264 0.01477 0.00001
O1 0.00071 0.00235 0.00124
O2 0.00067 -0.00209 0.00019
O3 -0.00171 0.00595 0.00152
O4 -0.00702 -0.00199 0.00030
O5 0.00000 0.00305 0.00017
O6 0.00618 -0.01382 0.00654
O7 0.00160 0.00100 -0.00235
O8 0.00380 -0.00102 -0.00416
O9 0.00041 -0.00090 0.00042
O10 -0.00092 -0.00143 -0.00040
O11 -0.00032 0.00283 0.00065
O12 0.00336 0.00346 0.00077
O13 0.00063 -0.00211 0.00074
O14 0.02621 -0.11179 0.08921
O15 0.00002 0.00176 -0.00063
O16 0.00158 0.00718 -0.00231
O17 -0.00088 -0.00058 -0.00246
O18 0.00113 -0.00320 -0.00044
O19 0.00308 0.00759 0.00144
O20 -0.01084 -0.01211 0.01284
O21 0.00133 0.00206 0.00268
O22 -0.00009 -0.00296 0.00200
O23 -0.00346 0.00384 0.00250
O24 -0.00542 0.00227 -0.00594
O25 0.00060 0.00291 0.00084
O26 0.00132 -0.00259 0.00210
O27 -0.00074 0.00495 -0.00190
O28 0.01290 0.02369 -0.03049
O29 0.00025 -0.00094 0.00233
O30 -0.00089 0.00024 0.00123
O31 -0.00024 -0.00547 0.00295
O32 -0.00131 -0.00132 0.00207
O33 0.00323 0.01560 0.00851
O34 -0.00478 0.00149 0.00149
O35 0.00336 -0.00611 -0.00072
O36 0.00397 -0.00412 -0.00140
Si1 0.00154 -0.01101 -0.00039
Si2 -0.00345 -0.00271 -0.00055
Si3 0.00237 -0.00543 0.00208
Si4 -0.01367 -0.00713 -0.00089
Si5 0.00065 0.00265 -0.00110
Si6 -0.00338 0.00232 0.00054
Si7 0.00023 -0.00080 0.00168
Si8 0.00083 0.00066 -0.00647
Si9 -0.00219 0.00057 -0.00067
Si10 0.00143 0.00597 -0.00207
Si11 -0.00169 0.07259 -0.06836
Si12 0.00303 0.00663 -0.00031
Sr1 -0.00002 0.00161 0.00121
Sr2 -0.00018 0.00070 -0.00063
Sr3 -0.00119 0.00030 -0.00314
Sr4 -0.01573 0.01240 -0.01289
Cd1 -0.00227 -0.00254 0.00246
Cd2 0.00104 -0.00151 -0.00191
Pb1 -0.00059 -0.00300 -0.00058
Pb2 0.00178 -0.00210 -0.00051
Pb3 -0.00402 0.00991 -0.00341
Pb4 0.00230 -0.00165 0.00199
Pb5 0.00402 -0.00117 0.00007
Pb6 -0.00858 0.00507 0.00234

O14 moved by 0.00264 -0.01477 -0.00001
O1 -0.00289 0.00105 -0.00295
O2 0.00149 -0.00132 0.00148
O3 0.00381 -0.00685 0.00041
O4 0.00776 -0.00026 0.00230
O5 -0.00139 -0.00052 0.00037
O6 -0.00852 0.01467 -0.00887
O7 0.00051 -0.00012 -0.00321
O8 -0.00002 -0.00504 0.00433
O9 -0.00021 -0.00103 -0.00042
O10 0.00072 0.00337 0.00040
O11 -0.00009 -0.00451 0.00087
O12 -0.00368 -0.00248 0.00178
O13 0.00057 0.00056 0.00209
O14 -0.02727 0.11221 -0.08274
O15 -0.00105 -0.00085 -0.00297
O16 -0.00222 -0.00494 -0.00028
O17 0.00119 -0.00038 -0.00004
O18 0.00057 0.00399 -0.00116
O19 -0.00356 -0.00599 -0.00139
O20 0.01159 0.01054 -0.01304
O21 0.00079 0.00035 -0.00016
O22 -0.00061 -0.00017 0.00184
O23 -0.00030 0.00221 -0.00276
O24 0.00326 -0.00467 0.00334
O25 0.00125 -0.00363 -0.00385
O26 0.00005 0.00003 -0.00264
O27 0.00165 -0.00557 0.00153
O28 -0.01402 -0.02333 0.03152
O29 -0.00196 0.00019 -0.00081
O30 0.00102 0.00081 0.00060
O31 0.00131 0.00455 0.00072
O32 -0.00082 0.00044 0.00344
O33 -0.00446 -0.01422 -0.01148
O34 0.00555 0.00165 -0.00538
O35 -0.00353 0.00507 -0.00112
O36 -0.00356 0.00588 -0.00010
Si1 -0.00125 0.01248 0.00411
Si2 0.00499 0.00590 0.00239
Si3 -0.00354 0.00342 -0.00189
Si4 0.01484 0.00904 0.00064
Si5 -0.00332 -0.00266 -0.00414
Si6 0.00092 -0.00312 -0.00447
Si7 0.00249 0.00082 0.00361
Si8 0.00162 0.00014 0.01054
Si9 0.00103 -0.00284 0.00175
Si10 -0.00027 -0.00375 0.00105
Si11 0.00143 -0.07273 0.06297
Si12 -0.00480 -0.00993 -0.00162
Sr1 -0.00009 -0.00300 -0.00003
Sr2 0.00028 0.00066 -0.00057
Sr3 -0.00053 0.00332 0.00400
Sr4 0.01661 -0.01563 0.01116
Cd1 0.00014 0.00834 -0.00125
Cd2 0.00118 -0.00434 0.00076
Pb1 0.00005 -0.00260 -0.00374
Pb2 -0.00195 0.00639 0.00327
Pb3 0.00431 -0.01414 0.00053
Pb4 -0.00180 0.00726 0.00242
Pb5 -0.00087 0.00425 -0.00374
Pb6 0.00560 -0.00899 0.00057

O14 moved by -0.00006 -0.00474 0.01423
O1 0.00016 0.00206 0.00138
O2 0.00108 -0.00181 0.00224
O3 0.00208 -0.00400 -0.00376
O4 0.00128 -0.00137 -0.00270
O5 -0.00108 0.00049 -0.00138
O6 0.02762 0.01120 0.04482
O7 0.00171 0.00045 -0.00173
O8 0.00096 -0.00599 0.00753
O9 0.00131 0.00000 0.00197
O10 0.00019 0.00118 0.00120
O11 -0.00045 -0.00213 -0.00069
O12 0.00154 -0.00097 -0.00818
O13 -0.00077 -0.00256 0.00765
O14 0.02587 0.12669 -0.55632
O15 -0.00061 0.00083 -0.00367
O16 -0.00270 -0.00460 -0.00162
O17 0.00115 -0.00287 -0.00214
O18 -0.00081 0.00060 0.00297
O19 -0.00214 -0.00172 -0.00249
O20 -0.03023 0.00110 0.01811
O21 0.00244 0.00281 0.00522
O22 -0.00057 -0.00268 0.00494
O23 -0.00342 0.00337 0.00411
O24 0.00423 -0.00428 0.00603
O25 0.00062 0.00079 -0.00483
O26 -0.00397 0.00135 -0.00642
O27 -0.00062 -0.00073 -0.00481
O28 -0.01554 -0.03927 0.02485
O29 -0.00141 -0.00057 0.00395
O30 0.00130 0.00108 0.00527
O31 0.00008 0.00207 -0.00707
O32 -0.00017 -0.00035 0.00608
O33 0.00169 0.00936 0.00727
O34 -0.00235 0.00115 0.00040
O35 0.00130 0.00317 0.00431
O36 -0.00531 -0.00154 -0.00317
Si1 0.00034 0.00282 0.00771
Si2 0.00266 0.00309 0.00403
Si3 -0.00149 0.00219 0.00495
Si4 0.01758 0.01643 0.01394
Si5 -0.00370 -0.00131 -0.00671
Si6 0.00127 0.00138 -0.01052
Si7 -0.00098 -0.00132 0.00028
Si8 0.00184 0.00063 -0.00541
Si9 -0.00114 -0.00113 -0.00682
Si10 0.00249 0.00054 -0.00555
Si11 -0.04807 -0.08897 0.41827
Si12 0.01848 0.00201 0.01104
Sr1 -0.00149 -0.00171 0.00305
Sr2 0.00019 0.00140 -0.00283
Sr3 -0.00109 -0.00488 -0.00362
Sr4 0.02140 -0.01706 0.02314
Cd1 -0.00362 0.00388 0.00256
Cd2 -0.00608 0.00079 -0.00741
Pb1 0.00040 -0.00155 -0.00982
Pb2 0.00048 0.00137 0.00472
Pb3 -0.00104 -0.00896 0.01677
Pb4 0.00253 0.00303 -0.00045
Pb5 -0.00131 0.00632 -0.00740
Pb6 -0.00411 -0.01129 0.00677

O14 moved by 0.00006 0.00474 -0.01423
O1 -0.00231 0.00135 -0.00304
O2 0.00109 -0.00159 -0.00056
O3 0.00009 0.00307 0.00569
O4 -0.00071 -0.00079 0.00527
O5 -0.00033 0.00203 0.00190
O6 -0.02924 -0.00993 -0.04581
O7 0.00042 0.00044 -0.00380
O8 0.00280 -0.00003 -0.00737
O9 -0.00112 -0.00194 -0.00197
O10 -0.00039 0.00073 -0.00120
O11 0.00003 0.00044 0.00218
O12 -0.00186 0.00199 0.01065
O13 0.00196 0.00097 -0.00479
O14 -0.01962 -0.11939 0.51807
O15 -0.00042 0.00008 0.00003
O16 0.00205 0.00679 -0.00098
O17 -0.00083 0.00188 -0.00040
O18 0.00254 0.00010 -0.00458
O19 0.00159 0.00320 0.00253
O20 0.03045 -0.00245 -0.01798
O21 -0.00031 -0.00037 -0.00263
O22 -0.00014 -0.00047 -0.00109
O23 -0.00036 0.00270 -0.00429
O24 -0.00640 0.00190 -0.00865
O25 0.00123 -0.00153 0.00177
O26 0.00532 -0.00389 0.00581
O27 0.00156 0.00006 0.00441
O28 0.01438 0.03913 -0.02391
O29 -0.00026 -0.00020 -0.00237
O30 -0.00116 -0.00004 -0.00341
O31 0.00092 -0.00298 0.01068
O32 -0.00196 -0.00054 -0.00055
O33 -0.00285 -0.00766 -0.01007
O34 0.00300 0.00198 -0.00420
O35 -0.00143 -0.00432 -0.00621
O36 0.00568 0.00325 0.00164
Si1 -0.00009 -0.00121 -0.00391
Si2 -0.00107 0.00012 -0.00212
Si3 0.00029 -0.00423 -0.00464
Si4 -0.01628 -0.01439 -0.01402
Si5 0.00102 0.00133 0.00144
Si6 -0.00376 -0.00220 0.00660
Si7 0.00366 0.00133 0.00496
Si8 0.00062 0.00017 0.00930
Si9 -0.00006 -0.00109 0.00789
Si10 -0.00135 0.00179 0.00446
Si11 0.04136 0.08016 -0.38141
Si12 -0.02003 -0.00523 -0.01278
Sr1 0.00140 0.00033 -0.00188
Sr2 -0.00009 -0.00002 0.00163
Sr3 -0.00062 0.00839 0.00446
Sr4 -0.02120 0.01445 -0.02496
Cd1 0.00145 0.00188 -0.00134
Cd2 0.00820 -0.00658 0.00618
Pb1 -0.00092 -0.00406 0.00545
Pb2 -0.00067 0.00290 -0.00191
Pb3 0.00134 0.00469 -0.01947
Pb4 -0.00199 0.00252 0.00481
Pb5 0.00444 -0.00317 0.00370
Pb6 0.00093 0.00814 -0.00320

O15 moved by 0.01500 0.00001 0.00001
O1 -0.00044 0.00142 -0.00045
O2 0.00001 -0.00186 0.00054
O3 0.01344 0.00287 -0.00357
O4 0.00043 -0.00268 0.00189
O5 0.00304 -0.00158 -0.03274
O6 -0.00067 0.00427 0.00115
O7 -0.00045 0.00099 -0.00443
O8 0.00270 -0.00269 0.00045
O9 0.00007 -0.00132 0.00125
O10 -0.00102 -0.00002 -0.00056
O11 -0.00947 -0.00720 0.00798
O12 0.00034 0.00237 -0.00075
O13 0.00072 -0.00062 0.00105
O14 -0.00012 0.00105 0.00164
O15 -0.11034 -0.01428 -0.01689
O16 0.01060 0.01213 -0.00278
O17 0.00106 -0.00431 -0.00240
O18 0.00128 -0.00021 -0.00150
O19 0.01911 0.00104 0.03197
O20 0.00353 -0.00307 0.00004
O21 -0.00227 0.00176 -0.00029
O22 0.00032 -0.00089 0.00237
O23 0.00346 0.00533 -0.00504
O24 -0.00073 -0.00218 -0.00274
O25 0.02294 0.00282 -0.00085
O26 -0.00155 -0.00313 0.00000
O27 0.00301 -0.00239 0.00000
O28 0.00230 0.00312 0.00020
O29 0.00028 -0.00091 0.00077
O30 0.00074 -0.00305 -0.00285
O31 -0.00024 -0.00174 0.00075
O32 -0.00178 0.00059 0.00341
O33 0.00068 0.00091 -0.00297
O34 0.00020 0.00125 -0.00281
O35 0.00032 -0.00066 -0.00078
O36 -0.00088 0.00195 -0.00118
Si1 -0.02362 0.00404 0.00129
Si2 0.06567 -0.00554 0.02573
Si3 -0.00271 0.00503 -0.00207
Si4 0.00050 -0.00723 0.00483
Si5 0.00006 0.00120 -0.00218
Si6 -0.00071 -0.00011 -0.00183
Si7 0.00341 0.00209 0.00343
Si8 -0.00239 0.00182 0.00309
Si9 -0.00185 -0.00139 -0.00029
Si10 0.00131 0.00215 0.00209
Si11 -0.00530 -0.00286 -0.00239
Si12 -0.00024 0.00070 -0.00063
Sr1 0.00147 -0.00003 0.00050
Sr2 0.00993 0.00516 0.00156
Sr3 0.01837 0.01100 -0.01038
Sr4 -0.00146 -0.00132 0.00054
Cd1 -0.00395 0.00001 0.00487
Cd2 0.00298 -0.00289 -0.00050
Pb1 -0.00189 -0.00408 -0.00231
Pb2 -0.01848 0.00030 0.00434
Pb3 0.00536 -0.00175 -0.00207
Pb4 0.00129 0.00306 0.00238
Pb5 -0.00493 0.00316 -0.00208
Pb6 -0.00344 -0.00161 0.00215

O15 moved by -0.01500 -0.00001 -0.00001
O1 -0.00174 0.00198 -0.00122
O2 0.00216 -0.00155 0.00114
O3 -0.01121 -0.00375 0.00532
O4 0.00023 0.00040 0.00070
O5 -0.00470 0.00410 0.03309
O6 -0.00146 -0.00334 -0.00308
O7 0.00257 -0.00010 -0.00109
O8 0.00108 -0.00338 -0.00024
O9 0.00013 -0.00060 -0.00124
O10 0.00083 0.00195 0.00056
O11 0.00924 0.00524 -0.00623
O12 -0.00066 -0.00138 0.00323
O13 0.00047 -0.00094 0.00183
O14 -0.00171 -0.00033 0.00139
O15 0.10867 0.01692 0.01017
O16 -0.01105 -0.00964 0.00016
O17 -0.00071 0.00332 -0.00014
O18 0.00041 0.00096 -0.00005
O19 -0.01961 0.00036 -0.03240
O20 -0.00295 0.00149 -0.00008
O21 0.00442 0.00065 0.00287
O22 -0.00105 -0.00226 0.00148
O23 -0.00728 0.00070 0.00490
O24 -0.00141 -0.00025 0.00018
O25 -0.02111 -0.00348 -0.00223
O26 0.00289 0.00054 -0.00052
O27 -0.00202 0.00177 -0.00041
O28 -0.00320 -0.00243 0.00017
O29 -0.00199 0.00017 0.00080
O30 -0.00059 0.00414 0.00472
O31 0.00125 0.00079 0.00284
O32 -0.00033 -0.00150 0.00212
O33 -0.00186 0.00068 0.00011
O34 0.00051 0.00190 -0.00104
O35 -0.00045 -0.00041 -0.00107
O36 0.00128 -0.00027 -0.00033
Si1 0.02375 -0.00250 0.00266
Si2 -0.06324 0.00824 -0.02156
Si3 0.00132 -0.00693 0.00240
Si4 0.00073 0.00917 -0.00499
Si5 -0.00275 -0.00120 -0.00308
Si6 -0.00175 -0.00068 -0.00216
Si7 -0.00071 -0.00210 0.00180
Si8 0.00486 -0.00104 0.00085
Si9 0.00068 -0.00088 0.00134
Si10 -0.00013 0.00010 -0.00316
Si11 0.00497 0.00131 -0.00136
Si12 -0.00131 -0.00380 -0.00123
Sr1 -0.00154 -0.00130 0.00068
Sr2 -0.00988 -0.00373 -0.00269
Sr3 -0.02097 -0.00830 0.01226
Sr4 0.00317 -0.00220 -0.00134
Cd1 0.00185 0.00579 -0.00367
Cd2 -0.00082 -0.00289 -0.00073
Pb1 0.00136 -0.00149 -0.00208
Pb2 0.01896 0.00365 -0.00149
Pb3 -0.00516 -0.00256 -0.00071
Pb4 -0.00078 0.00252 0.00196
Pb5 0.00807 -0.00014 -0.00164
Pb6 0.00026 -0.00148 0.00152

O15 moved by -0.00264 0.01477 0.00001
O1 -0.00120 0.00142 -0.00149
O2 0.00069 -0.00121 0.00183
O3 -0.00313 -0.00258 0.00381
O4 -0.00210 0.00959 -0.00065
O5 -0.00726 -0.01191 0.01585
O6 0.00059 0.00512 -0.00001
O7 0.00141 -0.00103 -0.00337
O8 0.00167 -0.00278 0.00080
O9 -0.00015 -0.00369 0.00013
O10 -0.00015 0.00149 0.00106
O11 -0.01010 0.02452 -0.03434
O12 0.00121 0.00040 -0.00035
O13 0.00034 0.00016 0.00181
O14 0.00035 0.00180 0.00241
O15 0.00312 -0.11141 0.08048
O16 0.00873 -0.00027 -0.00303
O17 -0.00559 0.00647 0.00008
O18 0.00049 0.00113 -0.00004
O19 0.00243 -0.01075 0.00126
O20 0.00011 0.00195 0.00022
O21 0.00055 0.00241 -0.00225
O22 0.00221 -0.00133 0.00445
O23 0.00028 0.00495 -0.00370
O24 -0.00066 -0.00027 0.00057
O25 -0.00613 -0.00651 -0.00091
O26 -0.00123 0.00262 0.00028
O27 -0.00415 -0.00358 -0.00118
O28 0.00046 0.00385 0.00017
O29 -0.00056 -0.00208 0.00087
O30 -0.00253 -0.00186 0.00443
O31 -0.00059 0.00200 0.00252
O32 -0.00225 0.00436 0.00631
O33 -0.00043 0.00003 -0.00192
O34 0.00012 0.00059 -0.00166
O35 0.00021 -0.00056 -0.00056
O36 0.00122 0.00574 -0.00157
Si1 0.00497 0.00745 0.00328
Si2 -0.01675 0.07659 -0.06510
Si3 0.01611 -0.01467 0.00130
Si4 -0.00296 -0.00294 0.00174
Si5 -0.00124 -0.00104 -0.00608
Si6 -0.00125 -0.00131 -0.00273
Si7 0.00305 0.00214 0.00507
Si8 0.00036 0.00224 0.00285
Si9 -0.00093 0.00179 -0.00074
Si10 0.00095 0.00107 -0.00311
Si11 -0.00194 -0.00501 -0.00341
Si12 0.00059 -0.00833 -0.00155
Sr1 -0.00176 -0.00360 0.00306
Sr2 0.00187 0.01882 0.00620
Sr3 0.00770 0.01391 -0.00526
Sr4 0.00113 -0.00266 -0.00213
Cd1 -0.00047 0.00496 -0.00101
Cd2 0.00197 -0.00864 0.00059
Pb1 -0.00139 -0.00575 -0.00271
Pb2 0.00806 0.01551 -0.00037
Pb3 -0.00002 -0.01339 -0.00578
Pb4 0.00059 0.00352 0.00449
Pb5 0.00473 0.00282 -0.00305
Pb6 -0.00134 -0.00230 0.00216

O15 moved by 0.00264 -0.01477 -0.00001
O1 -0.00095 0.00199 -0.00019
O2 0.00147 -0.00218 -0.00014
O3 0.00532 0.00164 -0.00194
O4 0.00272 -0.01186 0.00323
O5 0.00571 0.01463 -0.01501
O6 -0.00280 -0.00421 -0.00191
O7 0.00073 0.00189 -0.00215
O8 0.00211 -0.00327 -0.00057
O9 0.00035 0.00174 -0.00011
O10 -0.00005 0.00044 -0.00105
O11 0.00961 -0.02585 0.03510
O12 -0.00150 0.00056 0.00285
O13 0.00084 -0.00175 0.00107
O14 -0.00222 -0.00108 0.00063
O15 -0.00471 0.11211 -0.08618
O16 -0.00934 0.00246 0.00044
O17 0.00583 -0.00739 -0.00259
O18 0.00119 -0.00037 -0.00152
O19 -0.00273 0.01221 -0.00098
O20 0.00045 -0.00344 -0.00024
O21 0.00156 0.00002 0.00484
O22 -0.00287 -0.00181 -0.00057
O23 -0.00403 0.00110 0.00349
O24 -0.00146 -0.00213 -0.00309
O25 0.00808 0.00578 -0.00217
O26 0.00266 -0.00523 -0.00083
O27 0.00504 0.00284 0.00078
O28 -0.00138 -0.00321 0.00021
O29 -0.00112 0.00132 0.00069
O30 0.00264 0.00289 -0.00257
O31 0.00164 -0.00291 0.00109
O32 0.00012 -0.00520 -0.00072
O33 -0.00076 0.00154 -0.00094
O34 0.00058 0.00253 -0.00220
O35 -0.00033 -0.00050 -0.00129
O36 -0.00077 -0.00406 0.00004
Si1 -0.00487 -0.00575 0.00058
Si2 0.01861 -0.07482 0.06772
Si3 -0.01722 0.01269 -0.00102
Si4 0.00409 0.00498 -0.00196
Si5 -0.00145 0.00101 0.00077
Si6 -0.00121 0.00051 -0.00126
Si7 -0.00036 -0.00213 0.00016
Si8 0.00208 -0.00144 0.00112
Si9 -0.00026 -0.00402 0.00178
Si10 0.00024 0.00120 0.00204
Si11 0.00169 0.00344 -0.00034
Si12 -0.00224 0.00513 -0.00029
Sr1 0.00165 0.00223 -0.00183
Sr2 -0.00142 -0.01625 -0.00633
Sr3 -0.00967 -0.01037 0.00633
Sr4 0.00057 -0.00092 0.00129
Cd1 -0.00165 0.00089 0.00218
Cd2 0.00022 0.00285 -0.00185
Pb1 0.00083 0.00013 -0.00169
Pb2 -0.00808 -0.01141 0.00325
Pb3 0.00024 0.00918 0.00308
Pb4 -0.00005 0.00210 -0.00014
Pb5 -0.00154 0.00030 -0.00062
Pb6 -0.00182 -0.00078 0.00153

O15 moved by -0.00006 -0.00474 0.01423
O1 -0.00025 0.00117 0.00050
O2 0.00110 -0.00099 0.00282
O3 0.00526 0.00162 -0.00425
O4 0.00308 -0.00617 0.00129
O5 -0.03045 0.00939 0.04062
O6 -0.00122 -0.00389 -0.00576
O7 0.00218 -0.00135 0.00395
O8 0.00211 -0.00268 0.00194
O9 0.00336 -0.00085 0.00630
O10 0.00060 0.00208 0.00233
O11 0.01263 -0.03394 0.02364
O12 -0.00223 -0.00182 0.00075
O13 0.00036 -0.00116 0.00210
O14 -0.00041 0.00116 -0.00018
O15 -0.00498 0.11212 -0.52187
O16 -0.00245 0.00125 -0.00597
O17 0.00144 -0.00166 -0.00871
O18 -0.00024 0.00162 0.00142
O19 0.02834 0.00340 0.01950
O20 -0.00003 -0.00203 -0.00112
O21 0.00172 -0.00276 0.00867
O22 0.00152 -0.00066 0.00329
O23 -0.00575 -0.00043 0.00823
O24 -0.00144 0.00054 0.00247
O25 0.00162 0.00245 -0.01029
O26 0.00161 -0.00288 -0.00316
O27 0.00612 -0.00238 -0.00215
O28 -0.00125 -0.00083 -0.00154
O29 -0.00037 -0.00011 0.00177
O30 -0.00478 0.00566 0.00814
O31 -0.00007 -0.00065 0.00010
O32 -0.00166 0.00204 0.00608
O33 -0.00153 0.00094 0.00203
O34 0.00051 0.00035 0.00139
O35 0.00055 -0.00015 0.00248
O36 -0.00002 -0.00059 -0.00340
Si1 -0.01894 0.00410 0.01432
Si2 0.03016 -0.08357 0.38448
Si3 -0.01722 0.01306 0.01231
Si4 0.00297 0.00319 0.00384
Si5 -0.00195 -0.00185 -0.00701
Si6 -0.00132 -0.00191 -0.00392
Si7 -0.00159 0.00340 -0.00684
Si8 0.00285 -0.00020 -0.00189
Si9 -0.00401 -0.00387 -0.00363
Si10 0.00084 0.00039 -0.00851
Si11 0.00140 0.00097 0.00214
Si12 -0.00094 0.00057 0.00185
Sr1 0.00183 0.00298 -0.00441
Sr2 0.00098 -0.00010 0.00890
Sr3 -0.01635 -0.00973 0.01794
Sr4 0.00073 -0.00357 -0.00189
Cd1 0.00541 0.00693 -0.00711
Cd2 0.00089 0.00038 0.00051
Pb1 -0.00031 -0.00244 -0.00388
Pb2 -0.00099 -0.00407 0.01947
Pb3 -0.00053 -0.00569 0.00485
Pb4 -0.00068 0.00456 -0.00536
Pb5 0.00388 -0.00081 0.00173
Pb6 -0.00209 -0.00052 -0.00133

O15 moved by 0.00006 0.00474 -0.01423
O1 -0.00189 0.00222 -0.00218
O2 0.00105 -0.00242 -0.00115
O3 -0.00314 -0.00259 0.00624
O4 -0.00248 0.00401 0.00131
O5 0.02963 -0.00710 -0.04090
O6 -0.00093 0.00482 0.00383
O7 -0.00006 0.00224 -0.00949
O8 0.00165 -0.00338 -0.00174
O9 -0.00311 -0.00104 -0.00622
O10 -0.00080 -0.00015 -0.00233
O11 -0.01328 0.03297 -0.02266
O12 0.00194 0.00281 0.00179
O13 0.00082 -0.00044 0.00075
O14 -0.00145 -0.00044 0.00324
O15 0.00986 -0.11820 0.56025
O16 0.00172 0.00089 0.00343
O17 -0.00113 0.00063 0.00624
O18 0.00193 -0.00086 -0.00298
O19 -0.02927 -0.00206 -0.01970
O20 0.00056 0.00055 0.00109
O21 0.00039 0.00514 -0.00606
O22 -0.00223 -0.00247 0.00054
O23 0.00195 0.00646 -0.00838
O24 -0.00067 -0.00298 -0.00505
O25 0.00021 -0.00319 0.00725
O26 -0.00021 0.00032 0.00262
O27 -0.00525 0.00170 0.00179
O28 0.00033 0.00147 0.00194
O29 -0.00131 -0.00062 -0.00021
O30 0.00486 -0.00453 -0.00627
O31 0.00110 -0.00025 0.00353
O32 -0.00045 -0.00296 -0.00056
O33 0.00035 0.00064 -0.00488
O34 0.00019 0.00280 -0.00524
O35 -0.00066 -0.00089 -0.00432
O36 0.00045 0.00228 0.00192
Si1 0.01927 -0.00251 -0.01068
Si2 -0.03317 0.09433 -0.42378
Si3 0.01619 -0.01511 -0.01223
Si4 -0.00182 -0.00114 -0.00415
Si5 -0.00074 0.00185 0.00177
Si6 -0.00113 0.00112 -0.00004
Si7 0.00424 -0.00336 0.01205
Si8 -0.00039 0.00098 0.00586
Si9 0.00279 0.00155 0.00469
Si10 0.00034 0.00184 0.00744
Si11 -0.00165 -0.00253 -0.00593
Si12 -0.00068 -0.00379 -0.00374
Sr1 -0.00194 -0.00438 0.00562
Sr2 -0.00086 0.00159 -0.01008
Sr3 0.01335 0.01247 -0.01633
Sr4 0.00097 0.00004 0.00105
Cd1 -0.00762 -0.00114 0.00834
Cd2 0.00128 -0.00613 -0.00171
Pb1 -0.00023 -0.00313 -0.00049
Pb2 0.00095 0.00832 -0.01674
Pb3 0.00073 0.00137 -0.00768
Pb4 0.00124 0.00104 0.00973
Pb5 -0.00071 0.00393 -0.00535
Pb6 -0.00107 -0.00258 0.00499

O18 moved by 0.01500 0.00001 0.00001
O1 0.00099 0.00260 -0.00100
O2 -0.00074 0.02027 0.00098
O3 0.00166 -0.00086 0.00026
O4 -0.00093 -0.00152 0.00182
O5 -0.00035 0.00143 0.00050
O6 -0.00161 -0.00084 -0.00086
O7 0.00176 0.00017 -0.00270
O8 0.01447 -0.03911 0.00064
O9 0.00387 -0.00066 0.00044
O10 0.05702 0.00851 -0.00082
O11 -0.00055 -0.00088 0.00092
O12 0.00250 0.00111 0.00015
O13 -0.01010 -0.00975 0.01231
O14 -0.00133 0.00057 -0.00017
O15 -0.00008 0.00018 -0.00304
O16 0.00009 0.00142 -0.00176
O17 -0.00137 -0.00025 -0.00132
O18 -0.32037 0.16763 0.04794
O19 -0.00121 0.00061 -0.00029
O20 0.00090 -0.00089 0.00018
O21 0.00128 0.00051 0.00082
O22 0.00673 -0.00131 0.00518
O23 -0.00379 0.00194 0.00005
O24 0.00501 0.00369 -0.00050
O25 0.00029 0.00066 -0.00179
O26 0.00114 -0.00128 -0.00039
O27 -0.00059 0.00044 -0.00127
O28 -0.00038 0.00069 -0.00024
O29 0.00174 0.00900 0.00379
O30 0.00473 -0.01279 -0.02029
O31 0.00165 0.00003 0.00249
O32 0.00119 0.00408 -0.00261
O33 -0.00084 0.00208 -0.00066
O34 0.00461 -0.02233 0.00231
O35 0.00980 0.00316 -0.00269
O36 0.00076 0.00078 -0.00097
Si1 0.00054 0.00044 0.00254
Si2 0.00160 0.00145 0.00176
Si3 0.00059 -0.00030 0.00001
Si4 -0.00005 0.00075 0.00112
Si5 -0.00849 -0.02404 0.00435
Si6 0.05517 -0.01644 -0.00191
Si7 -0.00141 0.00049 0.00328
Si8 0.00270 -0.00306 0.00246
Si9 -0.01423 -0.00707 -0.00307
Si10 0.19465 -0.09607 -0.04459
Si11 0.00008 -0.00058 -0.00057
Si12 -0.00175 -0.00146 -0.00141
Sr1 -0.00497 0.00188 -0.00347
Sr2 -0.00443 -0.00062 0.00293
Sr3 0.00016 0.00520 0.00236
Sr4 -0.00706 -0.00117 0.00388
Cd1 -0.00268 0.00169 -0.00020
Cd2 0.00399 -0.00253 -0.00021
Pb1 -0.00880 -0.00084 -0.00603
Pb2 -0.00111 0.00202 0.00137
Pb3 0.00193 -0.00197 -0.00253
Pb4 0.00535 0.01276 0.00229
Pb5 0.00895 -0.00312 -0.00521
Pb6 0.00129 -0.00652 0.00343

O18 moved by -0.01500 -0.00001 -0.00001
O1 -0.00315 0.00078 -0.00068
O2 0.00258 -0.02367 0.00079
O3 0.00050 -0.00008 0.00165
O4 0.00155 -0.00073 0.00079
O5 -0.00104 0.00114 0.00002
O6 -0.00053 0.00177 -0.00102
O7 0.00037 0.00069 -0.00284
O8 -0.01071 0.03349 -0.00035
O9 -0.00368 -0.00131 -0.00045
O10 -0.05515 -0.00641 0.00091
O11 0.00012 -0.00082 0.00060
O12 -0.00277 -0.00012 0.00236
O13 0.01144 0.00789 -0.00917
O14 -0.00052 0.00015 0.00323
O15 -0.00095 0.00073 -0.00058
O16 -0.00071 0.00083 -0.00083
O17 0.00165 -0.00072 -0.00118
O18 0.30693 -0.15271 -0.04553
O19 0.00065 0.00088 0.00031
O20 -0.00033 -0.00061 -0.00020
O21 0.00083 0.00189 0.00173
O22 -0.00752 -0.00179 -0.00143
O23 0.00003 0.00410 -0.00026
O24 -0.00714 -0.00603 -0.00206
O25 0.00156 -0.00137 -0.00125
O26 0.00022 -0.00130 -0.00013
O27 0.00150 -0.00110 0.00088
O28 -0.00052 -0.00002 0.00064
O29 -0.00343 -0.00989 -0.00228
O30 -0.00466 0.01370 0.02186
O31 -0.00062 -0.00094 0.00116
O32 -0.00336 -0.00488 0.00812
O33 -0.00034 -0.00050 -0.00220
O34 -0.00386 0.02510 -0.00609
O35 -0.01007 -0.00433 0.00090
O36 -0.00034 0.00092 -0.00053
Si1 -0.00028 0.00113 0.00123
Si2 0.00001 0.00175 0.00012
Si3 -0.00175 -0.00168 0.00020
Si4 0.00121 0.00123 -0.00135
Si5 0.00610 0.02358 -0.00961
Si6 -0.05738 0.01381 -0.00160
Si7 0.00412 -0.00043 0.00199
Si8 -0.00025 0.00388 0.00150
Si9 0.01308 0.00494 0.00422
Si10 -0.18048 0.08658 0.03889
Si11 -0.00038 -0.00100 -0.00323
Si12 0.00015 -0.00173 -0.00049
Sr1 0.00487 -0.00319 0.00462
Sr2 0.00453 0.00198 -0.00410
Sr3 -0.00187 -0.00165 -0.00152
Sr4 0.00875 -0.00243 -0.00475
Cd1 0.00051 0.00411 0.00143
Cd2 -0.00174 -0.00323 -0.00107
Pb1 0.00817 -0.00480 0.00166
Pb2 0.00091 0.00223 0.00142
Pb3 -0.00170 -0.00229 -0.00025
Pb4 -0.00483 -0.00708 0.00210
Pb5 -0.00582 0.00610 0.00148
Pb6 -0.00448 0.00344 0.00021

O18 moved by -0.00264 0.01477 0.00001
O1 -0.00030 0.00525 -0.00001
O2 0.03429 0.03191 -0.00094
O3 0.00072 0.00097 0.00232
O4 -0.00025 -0.00283 -0.00122
O5 -0.00064 0.00212 0.00170
O6 -0.00194 0.00233 -0.00317
O7 0.00047 0.00437 -0.00248
O8 -0.02390 0.03838 -0.00021
O9 -0.00047 -0.00034 0.00025
O10 -0.01593 -0.01912 0.00131
O11 -0.00009 0.00017 0.00020
O12 0.00413 0.00258 -0.00303
O13 -0.00096 0.01886 -0.03097
O14 -0.00057 -0.00322 0.00090
O15 -0.00118 0.00116 -0.00009
O16 -0.00054 0.00189 -0.00198
O17 0.00049 -0.00266 -0.00287
O18 0.20926 -0.56985 0.02051
O19 -0.00002 0.00204 0.00110
O20 0.00004 -0.00076 -0.00114
O21 0.00109 0.00577 0.00214
O22 -0.00245 -0.00729 0.00150
O23 -0.00199 0.00815 0.00059
O24 0.00038 -0.00348 -0.00005
O25 0.00180 -0.00096 -0.00180
O26 0.00124 -0.00115 -0.00102
O27 -0.00041 0.00204 -0.00195
O28 -0.00077 -0.00176 -0.00106
O29 0.00792 0.00789 0.00513
O30 -0.01894 0.00703 0.03103
O31 -0.00022 -0.00234 0.00136
O32 0.00116 -0.00573 0.00121
O33 -0.00024 0.00506 -0.00040
O34 -0.02712 0.04910 -0.01178
O35 0.00023 -0.00411 -0.00043
O36 0.00050 -0.00066 -0.00200
Si1 -0.00007 -0.00233 0.00089
Si2 0.00054 -0.00021 -0.00081
Si3 0.00010 -0.00159 0.00274
Si4 0.00087 0.00277 0.00453
Si5 -0.02140 0.02467 0.00031
Si6 -0.03217 0.30079 -0.05372
Si7 0.00126 -0.00524 0.00181
Si8 0.00088 -0.00890 0.00151
Si9 -0.00391 0.00755 -0.00097
Si10 -0.11234 0.12703 0.03111
Si11 0.00048 0.00056 0.00067
Si12 -0.00074 -0.00034 0.00052
Sr1 0.00419 -0.00009 0.00431
Sr2 0.00395 0.00485 -0.00204
Sr3 -0.00103 -0.00412 -0.00261
Sr4 0.00638 0.00247 -0.00686
Cd1 -0.00165 -0.00104 -0.00066
Cd2 -0.00407 -0.00641 0.00494
Pb1 0.01089 -0.00420 0.00417
Pb2 0.00022 0.00113 0.00057
Pb3 -0.00066 0.00074 -0.00124
Pb4 -0.00131 -0.02303 0.00125
Pb5 -0.00399 0.01571 -0.00101
Pb6 -0.01120 -0.00158 0.00793

O18 moved by 0.00264 -0.01477 -0.00001
O1 -0.00187 -0.00184 -0.00168
O2 -0.03143 -0.03468 0.00266
O3 0.00143 -0.00191 -0.00040
O4 0.00088 0.00059 0.00381
O5 -0.00074 0.00045 -0.00116
O6 -0.00022 -0.00137 0.00125
O7 0.00170 -0.00347 -0.00307
O8 0.02698 -0.04342 0.00048
O9 0.00066 -0.00154 -0.00024
O10 0.01507 0.02105 -0.00134
O11 -0.00034 -0.00186 0.00132
O12 -0.00444 -0.00160 0.00555
O13 0.00219 -0.02025 0.03333
O14 -0.00127 0.00394 0.00214
O15 0.00014 -0.00023 -0.00351
O16 -0.00007 0.00037 -0.00060
O17 -0.00021 0.00165 0.00038
O18 -0.21698 0.54458 -0.01094
O19 -0.00054 -0.00054 -0.00105
O20 0.00052 -0.00074 0.00110
O21 0.00105 -0.00333 0.00039
O22 0.00176 0.00410 0.00238
O23 -0.00180 -0.00206 -0.00083
O24 -0.00252 0.00099 -0.00252
O25 0.00005 0.00025 -0.00123
O26 0.00014 -0.00142 0.00049
O27 0.00132 -0.00269 0.00158
O28 -0.00013 0.00241 0.00145
O29 -0.00976 -0.00864 -0.00365
O30 0.01919 -0.00568 -0.02930
O31 0.00124 0.00142 0.00226
O32 -0.00328 0.00477 0.00435
O33 -0.00095 -0.00344 -0.00245
O34 0.02863 -0.04693 0.00818
O35 -0.00031 0.00310 -0.00146
O36 -0.00008 0.00236 0.00049
Si1 0.00035 0.00389 0.00286
Si2 0.00106 0.00340 0.00266
Si3 -0.00126 -0.00042 -0.00254
Si4 0.00030 -0.00077 -0.00477
Si5 0.01863 -0.02425 -0.00559
Si6 0.02680 -0.27032 0.04250
Si7 0.00141 0.00519 0.00348
Si8 0.00161 0.00966 0.00247
Si9 0.00266 -0.00989 0.00196
Si10 0.12562 -0.13139 -0.03559
Si11 -0.00076 -0.00213 -0.00444
Si12 -0.00086 -0.00284 -0.00239
Sr1 -0.00431 -0.00134 -0.00308
Sr2 -0.00382 -0.00346 0.00079
Sr3 -0.00068 0.00761 0.00344
Sr4 -0.00463 -0.00594 0.00600
Cd1 -0.00052 0.00683 0.00188
Cd2 0.00622 0.00062 -0.00615
Pb1 -0.01131 -0.00136 -0.00846
Pb2 -0.00042 0.00310 0.00221
Pb3 0.00087 -0.00497 -0.00151
Pb4 0.00184 0.02860 0.00314
Pb5 0.00712 -0.01256 -0.00278
Pb6 0.00807 -0.00164 -0.00421

O18 moved by -0.00006 -0.00474 0.01423
O1 -0.00146 0.00107 -0.00200
O2 -0.00257 -0.00576 -0.00897
O3 0.00130 -0.00088 0.00211
O4 0.00145 -0.00138 0.00431
O5 -0.00070 0.00125 0.00086
O6 -0.00069 -0.00054 0.00379
O7 0.00154 -0.00097 -0.00423
O8 0.00293 -0.00384 -0.00920
O9 -0.00061 -0.00081 -0.00201
O10 0.00882 0.00889 -0.01187
O11 -0.00035 -0.00157 0.00229
O12 -0.00633 -0.00209 0.00746
O13 0.00643 -0.03484 0.02689
O14 -0.00123 0.00181 0.00571
O15 -0.00102 0.00085 0.00012
O16 0.00089 0.00058 0.00171
O17 -0.00141 -0.00065 0.00368
O18 -0.00280 0.18857 -0.12612
O19 -0.00041 0.00052 0.00081
O20 0.00037 -0.00066 0.00121
O21 0.00046 -0.00057 -0.00094
O22 0.00210 0.00032 0.00023
O23 -0.00144 0.00196 -0.00253
O24 -0.00132 -0.00055 -0.00324
O25 0.00082 0.00130 0.00225
O26 0.00103 -0.00188 0.00169
O27 0.00194 -0.00319 0.00359
O28 0.00060 -0.00034 0.00354
O29 -0.00094 0.00120 -0.00283
O30 -0.01650 0.01974 0.01215
O31 0.00067 0.00020 0.00292
O32 -0.00281 0.00061 0.00084
O33 -0.00138 -0.00285 -0.00598
O34 0.01541 -0.02383 -0.00545
O35 -0.00350 -0.00079 -0.00382
O36 -0.00015 0.00089 0.00106
Si1 0.00076 0.00336 -0.00135
Si2 0.00061 0.00217 -0.00093
Si3 -0.00180 -0.00002 -0.00651
Si4 -0.00026 0.00097 -0.00760
Si5 0.00328 -0.00634 0.00088
Si6 0.00465 -0.13752 0.07429
Si7 0.00182 0.00073 0.00539
Si8 0.00186 0.00069 0.00628
Si9 -0.00033 -0.00330 0.00818
Si10 -0.01447 -0.00987 0.05538
Si11 -0.00101 -0.00030 -0.00734
Si12 -0.00104 -0.00169 -0.00251
Sr1 -0.00150 -0.00069 -0.00056
Sr2 0.00287 0.00118 -0.00230
Sr3 -0.00097 -0.00042 -0.00043
Sr4 0.00333 -0.00495 -0.00009
Cd1 -0.00035 0.00525 0.00101
Cd2 0.00724 0.00131 -0.00506
Pb1 -0.00564 -0.00088 -0.00030
Pb2 -0.00062 0.00147 0.00034
Pb3 -0.00151 -0.00362 -0.00638
Pb4 0.00007 0.01198 0.00495
Pb5 -0.00290 -0.00542 -0.01435
Pb6 0.00677 0.00417 -0.00102

O18 moved by 0.00006 0.00474 -0.01423
O1 -0.00071 0.00235 0.00032
O2 0.00462 0.00211 0.01079
O3 0.00085 -0.00008 -0.00021
O4 -0.00080 -0.00087 -0.00172
O5 -0.00068 0.00133 -0.00035
O6 -0.00147 0.00150 -0.00570
O7 0.00058 0.00185 -0.00132
O8 0.00085 -0.00226 0.00949
O9 0.00082 -0.00110 0.00201
O10 -0.00941 -0.00697 0.01180
O11 -0.00007 -0.00014 -0.00079
O12 0.00592 0.00304 -0.00489
O13 -0.00544 0.03430 -0.02474
O14 -0.00064 -0.00109 -0.00265
O15 -0.00002 0.00008 -0.00372
O16 -0.00153 0.00166 -0.00429
O17 0.00173 -0.00034 -0.00618
O18 0.00745 -0.19546 0.12351
O19 -0.00014 0.00098 -0.00079
O20 0.00017 -0.00084 -0.00123
O21 0.00167 0.00301 0.00352
O22 -0.00282 -0.00348 0.00364
O23 -0.00233 0.00411 0.00232
O24 -0.00087 -0.00192 0.00068
O25 0.00104 -0.00204 -0.00530
O26 0.00036 -0.00070 -0.00220
O27 -0.00101 0.00249 -0.00394
O28 -0.00152 0.00100 -0.00314
O29 -0.00071 -0.00187 0.00440
O30 0.01678 -0.01892 -0.01028
O31 0.00037 -0.00112 0.00068
O32 0.00068 -0.00152 0.00478
O33 0.00020 0.00439 0.00304
O34 -0.01454 0.02672 0.00151
O35 0.00333 -0.00025 0.00192
O36 0.00056 0.00081 -0.00255
Si1 -0.00048 -0.00175 0.00513
Si2 0.00099 0.00103 0.00279
Si3 0.00060 -0.00195 0.00672
Si4 0.00144 0.00102 0.00732
Si5 -0.00585 0.00648 -0.00625
Si6 -0.00808 0.14342 -0.07742
Si7 0.00087 -0.00074 -0.00013
Si8 0.00060 0.00004 -0.00227
Si9 -0.00088 0.00105 -0.00711
Si10 0.01410 0.01279 -0.05561
Si11 0.00075 -0.00128 0.00355
Si12 -0.00057 -0.00150 0.00065
Sr1 0.00142 -0.00070 0.00184
Sr2 -0.00275 0.00020 0.00104
Sr3 -0.00074 0.00392 0.00122
Sr4 -0.00160 0.00140 -0.00069
Cd1 -0.00181 0.00058 0.00025
Cd2 -0.00514 -0.00712 0.00382
Pb1 0.00515 -0.00470 -0.00413
Pb2 0.00042 0.00278 0.00244
Pb3 0.00167 -0.00064 0.00356
Pb4 0.00046 -0.00637 -0.00059
Pb5 0.00601 0.00861 0.01060
Pb6 -0.00988 -0.00728 0.00485

O19 moved by 0.01500 0.00001 0.00001
O1 -0.00003 0.00172 -0.00062
O2 0.00014 -0.00215 -0.00066
O3 0.05755 -0.00178 0.00025
O4 -0.00458 -0.00713 0.00169
O5 0.05513 0.00175 0.00317
O6 -0.00364 0.00012 -0.00061
O7 0.00065 0.00088 -0.00478
O8 0.00113 -0.00285 0.00211
O9 0.00111 -0.00046 0.00078
O10 -0.00016 0.00092 -0.00039
O11 -0.00013 0.03409 0.00921
O12 0.00323 0.00063 0.00098
O13 -0.00076 -0.00319 0.00003
O14 -0.00326 0.00333 0.00053
O15 0.01876 0.00658 0.03081
O16 0.00456 0.00171 -0.00119
O17 -0.00576 -0.00094 -0.00030
O18 -0.00009 0.00047 -0.00089
O19 -0.57169 -0.00826 -0.01188
O20 0.00224 -0.00005 -0.00008
O21 0.00011 0.00080 0.00148
O22 0.00117 -0.00129 0.00209
O23 -0.00295 0.00334 -0.00006
O24 0.00103 -0.00120 -0.00083
O25 0.02281 -0.00777 -0.03570
O26 0.00269 -0.00142 0.00125
O27 0.00091 -0.03861 -0.00850
O28 0.00124 -0.00056 -0.00032
O29 -0.00023 -0.00051 0.00085
O30 -0.00179 0.00083 0.00099
O31 0.00375 -0.00007 0.00164
O32 -0.00088 0.00026 0.00341
O33 -0.00094 -0.00021 0.00073
O34 -0.00045 0.00149 -0.00224
O35 0.00139 0.00032 -0.00020
O36 0.00229 0.00201 -0.00022
Si1 0.20885 -0.06350 -0.05388
Si2 0.21405 0.07735 0.06918
Si3 0.03142 0.00161 -0.00185
Si4 -0.00532 0.00054 0.00018
Si5 -0.00272 0.00006 -0.00230
Si6 0.00173 -0.00060 -0.00057
Si7 0.00049 0.00061 0.00335
Si8 0.00068 -0.00032 0.00051
Si9 -0.00230 -0.00176 -0.00027
Si10 0.00160 0.00110 -0.00012
Si11 0.00091 -0.00100 0.00045
Si12 -0.00353 -0.00274 -0.00133
Sr1 -0.00187 -0.00293 0.00335
Sr2 -0.00038 -0.00337 -0.00489
Sr3 0.00770 0.00166 0.00068
Sr4 -0.00352 -0.00952 -0.00474
Cd1 -0.01362 0.00285 0.00153
Cd2 0.00210 -0.00206 -0.00149
Pb1 -0.00168 -0.00274 -0.00294
Pb2 -0.02721 0.00196 0.00133
Pb3 0.00323 0.00727 -0.00422
Pb4 0.00485 0.00355 0.00228
Pb5 0.00266 0.00801 0.00329
Pb6 -0.00268 0.00120 -0.00004

O19 moved by -0.01500 -0.00001 -0.00001
O1 -0.00213 0.00168 -0.00106
O2 0.00200 -0.00125 0.00234
O3 -0.05675 0.00092 0.00162
O4 0.00521 0.00484 0.00090
O5 -0.05523 0.00090 -0.00261
O6 0.00148 0.00085 -0.00129
O7 0.00144 0.00002 -0.00079
O8 0.00267 -0.00320 -0.00190
O9 -0.00091 -0.00147 -0.00077
O10 -0.00006 0.00099 0.00039
O11 -0.00052 -0.03571 -0.00764
O12 -0.00352 0.00040 0.00154
O13 0.00194 0.00162 0.00283
O14 0.00142 -0.00259 0.00252
O15 -0.01995 -0.00554 -0.03411
O16 -0.00519 0.00059 -0.00139
O17 0.00606 -0.00006 -0.00222
O18 0.00177 0.00028 -0.00067
O19 0.57306 -0.01036 -0.00594
O20 -0.00167 -0.00146 0.00005
O21 0.00197 0.00161 0.00110
O22 -0.00187 -0.00185 0.00176
O23 -0.00077 0.00271 -0.00013
O24 -0.00315 -0.00125 -0.00177
O25 -0.02085 0.00719 0.03303
O26 -0.00133 -0.00117 -0.00178
O27 0.00020 0.03808 0.00817
O28 -0.00213 0.00123 0.00071
O29 -0.00146 -0.00024 0.00071
O30 0.00191 0.00023 0.00087
O31 -0.00272 -0.00088 0.00198
O32 -0.00125 -0.00115 0.00212
O33 -0.00022 0.00182 -0.00362
O34 0.00115 0.00162 -0.00161
O35 -0.00151 -0.00138 -0.00166
O36 -0.00187 -0.00032 -0.00128
Si1 -0.22956 0.07484 0.06611
Si2 -0.19333 -0.06467 -0.05877
Si3 -0.03260 -0.00346 0.00214
Si4 0.00649 0.00141 -0.00041
Si5 0.00006 -0.00005 -0.00294
Si6 -0.00417 -0.00020 -0.00341
Si7 0.00223 -0.00059 0.00194
Si8 0.00174 0.00113 0.00349
Si9 0.00111 -0.00051 0.00132
Si10 -0.00041 0.00117 -0.00094
Si11 -0.00122 -0.00058 -0.00423
Si12 0.00193 -0.00042 -0.00056
Sr1 0.00180 0.00157 -0.00215
Sr2 0.00049 0.00474 0.00369
Sr3 -0.00942 0.00188 0.00022
Sr4 0.00520 0.00608 0.00398
Cd1 0.01146 0.00286 -0.00017
Cd2 0.00008 -0.00373 0.00027
Pb1 0.00112 -0.00285 -0.00143
Pb2 0.02702 0.00230 0.00127
Pb3 -0.00292 -0.01147 0.00142
Pb4 -0.00432 0.00207 0.00206
Pb5 0.00048 -0.00493 -0.00697
Pb6 -0.00051 -0.00430 0.00371

O19 moved by -0.00264 0.01477 0.00001
O1 -0.00123 0.00140 -0.00115
O2 0.00082 -0.00154 0.00223
O3 -0.00097 -0.00822 0.00101
O4 0.00095 0.01503 -0.00059
O5 -0.01540 -0.00527 -0.00065
O6 -0.00038 0.00269 -0.00309
O7 0.00152 -0.00010 -0.00297
O8 0.00253 -0.00347 0.00269
O9 -0.00001 -0.00104 -0.00020
O10 -0.00014 0.00189 0.00036
O11 0.02198 0.02993 0.00875
O12 -0.00020 0.00105 0.00059
O13 0.00049 -0.00003 0.00243
O14 0.00058 0.00679 0.00148
O15 -0.00369 -0.01202 -0.00857
O16 -0.00091 -0.00022 -0.00064
O17 0.00055 0.00275 0.00443
O18 0.00088 0.00163 -0.00059
O19 0.10482 -0.19753 -0.07648
O20 0.00062 0.00008 -0.00069
O21 0.00166 0.00113 0.00019
O22 -0.00061 -0.00102 0.00210
O23 -0.00244 0.00305 -0.00103
O24 -0.00122 -0.00139 -0.00066
O25 -0.00243 -0.01035 0.00257
O26 -0.00200 0.00005 -0.00309
O27 -0.02307 0.04310 0.01008
O28 -0.00093 0.00432 0.00060
O29 -0.00109 -0.00039 0.00084
O30 0.00043 0.00040 0.00128
O31 -0.00227 0.00176 0.00126
O32 -0.00104 -0.00015 0.00328
O33 -0.00073 0.00083 -0.00177
O34 0.00036 0.00205 -0.00228
O35 -0.00095 0.00044 -0.00150
O36 0.00082 0.00400 0.00008
Si1 -0.11500 0.09923 0.04299
Si2 0.03657 0.07441 0.02081
Si3 -0.00570 -0.02272 -0.00768
Si4 0.00090 -0.00055 -0.00204
Si5 -0.00044 -0.00079 -0.00368
Si6 -0.00129 -0.00157 -0.00444
Si7 0.00122 0.00007 0.00285
Si8 0.00167 0.00078 0.00224
Si9 -0.00032 -0.00131 0.00101
Si10 0.00050 -0.00043 -0.00084
Si11 -0.00274 -0.00619 0.00122
Si12 0.00040 -0.00527 0.00008
Sr1 -0.00095 -0.00401 0.00245
Sr2 -0.00084 0.00142 -0.00216
Sr3 -0.00235 0.00301 0.00492
Sr4 -0.00293 -0.00296 -0.00284
Cd1 0.00066 0.00494 -0.00010
Cd2 0.00118 -0.00456 0.00002
Pb1 -0.00052 -0.00286 -0.00272
Pb2 0.00440 0.00346 0.00303
Pb3 0.00477 -0.01422 0.00241
Pb4 -0.00012 0.00501 0.00339
Pb5 0.00297 0.00090 -0.00545
Pb6 0.00069 -0.00745 0.00425

O19 moved by 0.00264 -0.01477 -0.00001
O1 -0.00093 0.00201 -0.00053
O2 0.00134 -0.00185 -0.00057
O3 0.00313 0.00725 0.00088
O4 -0.00031 -0.01738 0.00317
O5 0.01401 0.00793 0.00114
O6 -0.00178 -0.00177 0.00122
O7 0.00060 0.00098 -0.00257
O8 0.00124 -0.00258 -0.00250
O9 0.00020 -0.00089 0.00019
O10 -0.00007 0.00003 -0.00038
O11 -0.02177 -0.03105 -0.00716
O12 -0.00011 -0.00009 0.00191
O13 0.00069 -0.00157 0.00043
O14 -0.00246 -0.00615 0.00157
O15 0.00240 0.01295 0.00475
O16 0.00027 0.00241 -0.00193
O17 -0.00023 -0.00375 -0.00687
O18 0.00082 -0.00087 -0.00099
O19 -0.09871 0.19847 0.07457
O20 -0.00008 -0.00157 0.00067
O21 0.00046 0.00131 0.00237
O22 -0.00010 -0.00213 0.00175
O23 -0.00131 0.00301 0.00082
O24 -0.00091 -0.00103 -0.00190
O25 0.00446 0.00951 -0.00574
O26 0.00342 -0.00261 0.00262
O27 0.02309 -0.04246 -0.01023
O28 -0.00001 -0.00368 -0.00018
O29 -0.00060 -0.00037 0.00071
O30 -0.00030 0.00065 0.00056
O31 0.00337 -0.00269 0.00237
O32 -0.00107 -0.00075 0.00226
O33 -0.00045 0.00073 -0.00111
O34 0.00035 0.00107 -0.00159
O35 0.00081 -0.00150 -0.00038
O36 -0.00039 -0.00232 -0.00157
Si1 0.10900 -0.09743 -0.03699
Si2 -0.03498 -0.07257 -0.01919
Si3 0.00435 0.02077 0.00784
Si4 0.00029 0.00259 0.00177
Si5 -0.00226 0.00077 -0.00158
Si6 -0.00115 0.00077 0.00049
Si7 0.00148 -0.00007 0.00242
Si8 0.00078 0.00002 0.00176
Si9 -0.00086 -0.00093 0.00008
Si10 0.00068 0.00270 -0.00019
Si11 0.00251 0.00464 -0.00504
Si12 -0.00202 0.00209 -0.00198
Sr1 0.00084 0.00266 -0.00120
Sr2 0.00093 0.00001 0.00097
Sr3 0.00064 0.00046 -0.00408
Sr4 0.00467 -0.00062 0.00203
Cd1 -0.00282 0.00089 0.00129
Cd2 0.00099 -0.00123 -0.00128
Pb1 -0.00002 -0.00274 -0.00166
Pb2 -0.00457 0.00075 -0.00024
Pb3 -0.00461 0.00999 -0.00525
Pb4 0.00065 0.00061 0.00096
Pb5 0.00020 0.00226 0.00177
Pb6 -0.00381 0.00436 -0.00048

O19 moved by -0.00006 -0.00474 0.01423
O1 -0.00083 0.00145 -0.00039
O2 0.00004 -0.00048 0.00224
O3 0.01191 0.00179 -0.00855
O4 0.00029 -0.00488 0.00138
O5 -0.01009 0.00365 -0.00983
O6 -0.00071 -0.00188 -0.00114
O7 -0.00027 -0.00018 -0.00225
O8 0.00307 -0.00127 0.00327
O9 0.00033 -0.00189 0.00135
O10 -0.00037 0.00109 0.00066
O11 -0.00627 -0.01282 -0.01270
O12 -0.00010 0.00027 -0.00003
O13 0.00072 0.00154 0.00465
O14 -0.00134 -0.00054 -0.00046
O15 0.03014 0.01073 0.02050
O16 0.00016 0.00340 -0.00272
O17 0.00034 -0.00033 -0.00420
O18 0.00060 0.00095 0.00029
O19 -0.00136 -0.00893 -0.12871
O20 -0.00002 -0.00173 -0.00005
O21 -0.00081 -0.00006 0.00548
O22 -0.00046 -0.00106 0.00313
O23 0.00118 0.00133 0.00434
O24 -0.00110 -0.00094 -0.00084
O25 -0.02976 0.01045 0.01969
O26 0.00064 -0.00222 -0.00012
O27 0.00672 -0.01241 -0.01321
O28 -0.00036 -0.00005 -0.00089
O29 -0.00063 -0.00140 0.00163
O30 -0.00006 0.00101 0.00389
O31 0.00128 -0.00097 0.00097
O32 -0.00122 0.00045 0.00414
O33 0.00020 -0.00007 -0.00127
O34 0.00045 -0.00234 -0.00118
O35 0.00013 -0.00052 -0.00029
O36 -0.00029 0.00048 -0.00154
Si1 -0.04248 0.00410 0.06715
Si2 0.04277 0.00588 0.06874
Si3 -0.00043 0.00411 0.00499
Si4 0.00080 -0.00053 0.00291
Si5 -0.00002 -0.00103 -0.00394
Si6 -0.00033 -0.00271 -0.00594
Si7 0.00228 0.00202 0.00113
Si8 -0.00038 0.00228 0.00142
Si9 -0.00088 -0.00090 -0.00084
Si10 0.00076 0.00216 -0.00440
Si11 0.00096 0.00132 -0.00065
Si12 -0.00057 -0.00041 -0.00052
Sr1 0.00068 0.00091 0.00086
Sr2 -0.00017 -0.00364 -0.00308
Sr3 -0.00029 0.00697 -0.01103
Sr4 -0.00135 -0.00443 0.00053
Cd1 -0.00107 0.00293 0.00071
Cd2 0.00063 -0.00286 -0.00208
Pb1 -0.00124 -0.00387 -0.00388
Pb2 -0.00011 0.00321 0.00810
Pb3 -0.00016 -0.00067 0.00094
Pb4 -0.00010 0.00788 -0.00527
Pb5 0.00107 -0.00472 -0.00533
Pb6 -0.00252 0.00037 0.00229

O19 moved by 0.00006 0.00474 -0.01423
O1 -0.00133 0.00195 -0.00129
O2 0.00214 -0.00294 -0.00057
O3 -0.00975 -0.00275 0.01048
O4 0.00034 0.00257 0.00122
O5 0.00869 -0.00109 0.01036
O6 -0.00144 0.00279 -0.00077
O7 0.00242 0.00107 -0.00327
O8 0.00068 -0.00481 -0.00310
O9 -0.00012 -0.00002 -0.00134
O10 0.00018 0.00084 -0.00066
O11 0.00574 0.01095 0.01427
O12 -0.00020 0.00070 0.00255
O13 0.00047 -0.00313 -0.00180
O14 -0.00051 0.00126 0.00351
O15 -0.03055 -0.00960 -0.02367
O16 -0.00078 -0.00114 0.00010
O17 -0.00004 -0.00068 0.00164
O18 0.00108 -0.00021 -0.00185
O19 0.00052 0.01060 0.13033
O20 0.00056 0.00022 0.00002
O21 0.00299 0.00250 -0.00297
O22 -0.00025 -0.00209 0.00073
O23 -0.00504 0.00475 -0.00460
O24 -0.00103 -0.00148 -0.00171
O25 0.03103 -0.01098 -0.02235
O26 0.00075 -0.00036 -0.00041
O27 -0.00570 0.01157 0.01290
O28 -0.00055 0.00070 0.00127
O29 -0.00107 0.00067 -0.00006
O30 0.00018 0.00006 -0.00205
O31 -0.00025 0.00004 0.00265
O32 -0.00090 -0.00134 0.00141
O33 -0.00139 0.00165 -0.00157
O34 0.00025 0.00554 -0.00265
O35 -0.00025 -0.00054 -0.00154
O36 0.00071 0.00121 0.00003
Si1 0.04339 -0.00271 -0.06470
Si2 -0.04153 -0.00279 -0.06810
Si3 -0.00074 -0.00595 -0.00466
Si4 0.00037 0.00252 -0.00311
Si5 -0.00270 0.00103 -0.00133
Si6 -0.00213 0.00196 0.00199
Si7 0.00038 -0.00204 0.00411
Si8 0.00287 -0.00152 0.00252
Si9 -0.00030 -0.00136 0.00188
Si10 0.00042 0.00008 0.00336
Si11 -0.00122 -0.00286 -0.00311
Si12 -0.00103 -0.00276 -0.00135
Sr1 -0.00077 -0.00227 0.00031
Sr2 0.00027 0.00500 0.00189
Sr3 -0.00141 -0.00344 0.01180
Sr4 0.00308 0.00090 -0.00138
Cd1 -0.00111 0.00289 0.00046
Cd2 0.00154 -0.00291 0.00088
Pb1 0.00072 -0.00171 -0.00048
Pb2 -0.00010 0.00102 -0.00524
Pb3 0.00034 -0.00355 -0.00372
Pb4 0.00065 -0.00237 0.00972
Pb5 0.00208 0.00780 0.00168
Pb6 -0.00065 -0.00344 0.00134

O21 moved by 0.01500 0.00001 0.00001
O1 0.05626 0.01173 0.01415
O2 -0.00240 -0.00116 0.00082
O3 0.00340 0.00023 0.00177
O4 -0.00012 -0.00155 0.00146
O5 -0.00252 0.00095 0.00146
O6 0.00003 0.00379 0.00440
O7 -0.00042 0.00797 0.02322
O8 0.00363 -0.00078 0.00139
O9 0.01012 0.02165 0.00726
O10 -0.00237 -0.00023 0.00034
O11 -0.00120 -0.00145 0.00046
O12 0.00094 0.00106 0.00240
O13 0.00202 0.00290 0.00103
O14 -0.00021 0.00076 0.00312
O15 -0.00385 -0.00066 -0.00148
O16 0.00032 0.00136 -0.00132
O17 -0.00027 -0.00090 -0.00184
O18 0.00108 0.00045 -0.00140
O19 -0.00120 0.00119 -0.00184
O20 0.00236 -0.00054 0.00003
O21 -0.36542 -0.14184 -0.19840
O22 0.00182 0.00233 0.00083
O23 0.01994 0.00233 -0.00456
O24 -0.00049 -0.00286 -0.00052
O25 0.00654 -0.00375 0.00296
O26 0.00071 -0.00243 -0.00367
O27 0.00059 -0.00168 -0.00044
O28 0.00070 0.00121 0.00071
O29 0.00522 0.00224 0.00143
O30 -0.00076 -0.00279 0.00006
O31 0.00085 0.00001 0.00157
O32 -0.00107 -0.00327 0.00316
O33 0.00994 0.00021 0.00314
O34 -0.00051 -0.00403 -0.00264
O35 0.00247 0.00140 0.00257
O36 0.00071 0.00056 -0.00088
Si1 -0.00187 0.00097 0.00003
Si2 0.00437 0.00201 0.00075
Si3 0.00041 0.00054 0.00094
Si4 -0.00038 0.00088 -0.00093
Si5 0.00180 0.00274 -0.00519
Si6 0.00029 -0.00241 0.00019
Si7 0.26810 0.12369 0.13752
Si8 -0.02579 -0.00436 -0.00430
Si9 -0.01056 -0.00985 -0.00297
Si10 0.00238 0.00491 -0.00028
Si11 -0.00384 -0.00265 -0.00369
Si12 -0.00331 -0.00095 -0.00026
Sr1 0.00299 -0.00236 -0.00195
Sr2 0.00239 0.00019 0.00167
Sr3 0.02114 -0.00789 0.01548
Sr4 -0.00056 -0.00280 -0.00107
Cd1 -0.00479 0.00516 -0.00385
Cd2 0.00989 -0.00328 -0.00058
Pb1 -0.00716 -0.00237 -0.00279
Pb2 -0.00242 0.00026 0.00358
Pb3 0.00302 -0.00246 -0.00175
Pb4 0.00253 0.00476 0.00908
Pb5 -0.00056 0.00193 -0.00131
Pb6 -0.00488 -0.00108 0.00092

O21 moved by -0.01500 -0.00001 -0.00001
O1 -0.05711 -0.00815 -0.01548
O2 0.00458 -0.00220 0.00082
O3 -0.00125 -0.00118 0.00013
O4 0.00075 -0.00069 0.00114
O5 0.00114 0.00163 -0.00095
O6 -0.00214 -0.00286 -0.00631
O7 0.00222 -0.00708 -0.02889
O8 0.00016 -0.00528 -0.00118
O9 -0.01009 -0.02349 -0.00722
O10 0.00217 0.00217 -0.00035
O11 0.00079 -0.00025 0.00105
O12 -0.00125 -0.00008 0.00009
O13 -0.00080 -0.00448 0.00181
O14 -0.00165 -0.00004 -0.00006
O15 0.00284 0.00156 -0.00211
O16 -0.00095 0.00089 -0.00127
O17 0.00057 -0.00007 -0.00065
O18 0.00062 0.00032 -0.00017
O19 0.00066 0.00030 0.00188
O20 -0.00182 -0.00097 -0.00006
O21 0.35246 0.13096 0.18827
O22 -0.00254 -0.00549 0.00302
O23 -0.02396 0.00374 0.00439
O24 -0.00166 0.00042 -0.00204
O25 -0.00474 0.00306 -0.00603
O26 0.00061 -0.00015 0.00319
O27 0.00032 0.00103 0.00006
O28 -0.00161 -0.00055 -0.00032
O29 -0.00693 -0.00288 0.00015
O30 0.00090 0.00386 0.00179
O31 0.00018 -0.00093 0.00206
O32 -0.00111 0.00242 0.00235
O33 -0.01109 0.00139 -0.00588
O34 0.00123 0.00719 -0.00122
O35 -0.00261 -0.00246 -0.00442
O36 -0.00030 0.00114 -0.00063
Si1 0.00215 0.00059 0.00375
Si2 -0.00279 0.00118 0.00110
Si3 -0.00158 -0.00254 -0.00073
Si4 0.00155 0.00110 0.00072
Si5 -0.00445 -0.00275 -0.00003
Si6 -0.00279 0.00161 -0.00415
Si7 -0.24949 -0.11154 -0.11920
Si8 0.02815 0.00501 0.00811
Si9 0.00945 0.00758 0.00402
Si10 -0.00121 -0.00267 -0.00077
Si11 0.00355 0.00108 -0.00009
Si12 0.00175 -0.00225 -0.00161
Sr1 -0.00310 0.00102 0.00318
Sr2 -0.00229 0.00118 -0.00289
Sr3 -0.02367 0.01222 -0.01576
Sr4 0.00227 -0.00073 0.00024
Cd1 0.00268 0.00061 0.00509
Cd2 -0.00781 -0.00249 -0.00062
Pb1 0.00663 -0.00311 -0.00159
Pb2 0.00225 0.00398 -0.00078
Pb3 -0.00283 -0.00178 -0.00106
Pb4 -0.00247 0.00079 -0.00427
Pb5 0.00370 0.00113 -0.00237
Pb6 0.00173 -0.00204 0.00274

O21 moved by -0.00264 0.01477 0.00001
O1 -0.01114 -0.00840 -0.00338
O2 0.00208 0.00370 -0.00324
O3 0.00106 -0.00075 -0.00001
O4 0.00042 -0.00025 0.00239
O5 -0.00079 0.00049 -0.00038
O6 0.00424 -0.00235 0.00347
O7 0.00862 -0.01254 0.00550
O8 0.00299 -0.00404 -0.00174
O9 0.02979 0.02782 0.01203
O10 0.00001 0.00612 -0.00035
O11 -0.00085 0.00022 0.00074
O12 -0.00011 0.00104 0.00254
O13 0.00723 0.00827 -0.00098
O14 -0.00028 0.00127 0.00322
O15 0.00062 0.00195 -0.00554
O16 -0.00005 0.00156 -0.00148
O17 0.00043 0.00247 0.00001
O18 0.00012 0.00478 -0.00105
O19 -0.00051 0.00051 -0.00105
O20 -0.00007 -0.00096 0.00020
O21 -0.07044 -0.15161 -0.06112
O22 0.00150 0.00510 0.00080
O23 -0.00518 -0.00017 0.00141
O24 -0.00277 -0.00170 -0.00380
O25 -0.00244 0.00329 -0.00453
O26 -0.00433 -0.00248 0.00683
O27 0.00104 0.00054 -0.00012
O28 -0.00002 0.00172 0.00062
O29 0.00288 -0.00224 0.00095
O30 -0.00272 0.00622 0.00131
O31 -0.00049 0.00021 0.00392
O32 -0.00779 0.00836 -0.00116
O33 0.00046 0.00033 -0.00118
O34 -0.00219 0.00262 0.00218
O35 0.00225 0.00194 0.00297
O36 -0.00068 0.00245 -0.00016
Si1 -0.00039 0.00029 0.00410
Si2 0.00127 0.00109 0.00365
Si3 -0.00037 -0.00240 -0.00176
Si4 0.00084 -0.00094 -0.00124
Si5 0.00245 -0.00680 0.00456
Si6 -0.00577 -0.00549 0.00321
Si7 0.07335 0.10625 0.05720
Si8 0.00380 0.00336 0.00176
Si9 -0.01329 -0.01148 -0.00376
Si10 0.00271 -0.00709 -0.00381
Si11 -0.00226 -0.00235 -0.00337
Si12 0.00299 -0.00357 -0.00291
Sr1 0.00048 -0.00239 -0.00262
Sr2 0.00095 -0.00633 0.00069
Sr3 -0.01457 0.01554 -0.01079
Sr4 0.00095 -0.00240 -0.00038
Cd1 -0.00228 0.00502 0.00072
Cd2 -0.00275 0.00428 -0.00062
Pb1 0.00123 -0.00319 -0.00157
Pb2 -0.00058 0.00375 0.00246
Pb3 -0.00063 -0.00143 -0.00329
Pb4 -0.00039 0.01722 0.00045
Pb5 0.00152 -0.00445 -0.00263
Pb6 -0.00214 -0.00199 0.00018

O21 moved by 0.00264 -0.01477 -0.00001
O1 0.00869 0.01177 0.00162
O2 0.00007 -0.00720 0.00501
O3 0.00109 -0.00018 0.00190
O4 0.00021 -0.00201 0.00020
O5 -0.00059 0.00210 0.00087
O6 -0.00643 0.00331 -0.00544
O7 -0.00666 0.01319 -0.01140
O8 0.00077 -0.00198 0.00198
O9 -0.02906 -0.02929 -0.01185
O10 -0.00021 -0.00421 0.00037
O11 0.00043 -0.00192 0.00074
O12 -0.00020 -0.00007 -0.00007
O13 -0.00616 -0.00996 0.00388
O14 -0.00158 -0.00057 -0.00019
O15 -0.00165 -0.00103 0.00189
O16 -0.00057 0.00069 -0.00112
O17 -0.00013 -0.00345 -0.00253
O18 0.00156 -0.00405 -0.00049
O19 -0.00004 0.00100 0.00106
O20 0.00062 -0.00054 -0.00023
O21 0.07153 0.15663 0.06512
O22 -0.00219 -0.00822 0.00306
O23 0.00137 0.00622 -0.00159
O24 0.00067 -0.00069 0.00127
O25 0.00427 -0.00400 0.00145
O26 0.00576 -0.00006 -0.00743
O27 -0.00013 -0.00121 -0.00028
O28 -0.00090 -0.00107 -0.00024
O29 -0.00455 0.00142 0.00063
O30 0.00281 -0.00512 0.00055
O31 0.00153 -0.00114 -0.00032
O32 0.00580 -0.00937 0.00677
O33 -0.00166 0.00121 -0.00170
O34 0.00287 0.00051 -0.00596
O35 -0.00236 -0.00301 -0.00479
O36 0.00111 -0.00076 -0.00136
Si1 0.00066 0.00128 -0.00028
Si2 0.00033 0.00209 -0.00174
Si3 -0.00080 0.00043 0.00202
Si4 0.00033 0.00293 0.00105
Si5 -0.00519 0.00682 -0.00991
Si6 0.00337 0.00471 -0.00724
Si7 -0.06918 -0.10756 -0.05133
Si8 -0.00121 -0.00245 0.00223
Si9 0.01209 0.00926 0.00478
Si10 -0.00151 0.00934 0.00270
Si11 0.00200 0.00080 -0.00038
Si12 -0.00460 0.00039 0.00105
Sr1 -0.00060 0.00109 0.00386
Sr2 -0.00087 0.00769 -0.00187
Sr3 0.01218 -0.01186 0.01092
Sr4 0.00076 -0.00114 -0.00044
Cd1 0.00016 0.00070 0.00057
Cd2 0.00504 -0.01152 -0.00171
Pb1 -0.00177 -0.00246 -0.00282
Pb2 0.00039 0.00050 0.00033
Pb3 0.00083 -0.00282 0.00052
Pb4 0.00082 -0.01166 0.00385
Pb5 0.00167 0.00756 -0.00102
Pb6 -0.00101 -0.00105 0.00352

O21 moved by -0.00006 -0.00474 0.01423
O1 -0.00179 0.00429 -0.01051
O2 0.00081 -0.00767 0.00109
O3 0.00102 -0.00109 0.00463
O4 0.00004 0.00031 0.00308
O5 -0.00138 -0.00056 0.00529
O6 0.00343 0.00486 0.00635
O7 0.02638 0.01930 0.03765
O8 0.00038 -0.00657 -0.00230
O9 -0.00771 -0.00797 -0.01256
O10 0.00053 0.00067 -0.00170
O11 -0.00045 -0.00176 0.00432
O12 0.00075 0.00190 0.00560
O13 0.00181 -0.00012 -0.00308
O14 0.00019 0.00165 0.00534
O15 -0.00217 -0.00361 0.00547
O16 -0.00043 -0.00020 -0.00025
O17 0.00036 0.00053 0.00020
O18 0.00063 -0.00028 -0.00263
O19 0.00003 -0.00022 0.00435
O20 0.00070 -0.00002 0.00058
O21 -0.13750 -0.03582 -0.18036
O22 -0.00084 -0.00243 0.00098
O23 -0.00028 0.00485 -0.00717
O24 0.00018 -0.00327 -0.00248
O25 0.00536 -0.00510 0.00523
O26 -0.00398 0.00083 0.00619
O27 0.00025 -0.00087 0.00239
O28 0.00065 0.00219 0.00161
O29 -0.00170 0.00137 -0.00084
O30 0.00098 -0.00260 -0.00366
O31 -0.00056 0.00081 0.00540
O32 -0.00189 -0.00013 -0.00149
O33 -0.00388 0.00398 -0.00477
O34 -0.00067 0.00805 -0.00485
O35 -0.00042 0.00012 -0.00294
O36 -0.00069 0.00242 0.00045
Si1 0.00174 0.00227 -0.00493
Si2 0.00018 0.00346 -0.00758
Si3 -0.00032 -0.00237 -0.00311
Si4 0.00063 0.00060 -0.00472
Si5 -0.00506 0.00414 0.00119
Si6 0.00135 0.00300 0.00324
Si7 0.09725 0.03790 0.12500
Si8 0.00058 -0.00069 0.00785
Si9 0.00297 -0.00034 0.00311
Si10 0.00038 -0.00108 0.00691
Si11 -0.00428 -0.00422 -0.00575
Si12 0.00254 -0.00427 -0.00381
Sr1 0.00046 -0.00719 -0.00366
Sr2 0.00097 0.00353 0.00002
Sr3 0.01322 -0.00849 0.01910
Sr4 0.00098 -0.00069 -0.00253
Cd1 -0.00643 0.00834 -0.00588
Cd2 0.00084 -0.00866 0.00443
Pb1 -0.00004 -0.00217 0.00078
Pb2 0.00153 0.00431 -0.00241
Pb3 0.00027 -0.00258 -0.00667
Pb4 0.01336 -0.00032 0.01648
Pb5 0.00026 0.00312 -0.00050
Pb6 -0.00154 -0.00545 -0.00119

O21 moved by 0.00006 0.00474 -0.01423
O1 -0.00078 -0.00097 0.00868
O2 0.00135 0.00419 0.00061
O3 0.00112 0.00014 -0.00274
O4 0.00058 -0.00256 -0.00049
O5 0.00001 0.00313 -0.00478
O6 -0.00563 -0.00398 -0.00833
O7 -0.02369 -0.01793 -0.04237
O8 0.00339 0.00049 0.00248
O9 0.00764 0.00574 0.01248
O10 -0.00072 0.00126 0.00169
O11 0.00002 0.00008 -0.00281
O12 -0.00103 -0.00090 -0.00309
O13 -0.00062 -0.00144 0.00595
O14 -0.00206 -0.00094 -0.00231
O15 0.00115 0.00459 -0.00914
O16 -0.00019 0.00246 -0.00233
O17 -0.00006 -0.00151 -0.00268
O18 0.00105 0.00103 0.00106
O19 -0.00059 0.00172 -0.00432
O20 -0.00016 -0.00149 -0.00060
O21 0.14010 0.03587 0.18346
O22 0.00010 -0.00076 0.00289
O23 -0.00350 0.00119 0.00697
O24 -0.00231 0.00084 -0.00011
O25 -0.00356 0.00444 -0.00833
O26 0.00540 -0.00344 -0.00674
O27 0.00066 0.00023 -0.00278
O28 -0.00156 -0.00154 -0.00121
O29 -0.00006 -0.00215 0.00238
O30 -0.00084 0.00367 0.00555
O31 0.00160 -0.00173 -0.00179
O32 -0.00025 -0.00072 0.00702
O33 0.00261 -0.00238 0.00181
O34 0.00140 -0.00490 0.00094
O35 0.00027 -0.00119 0.00102
O36 0.00112 -0.00073 -0.00195
Si1 -0.00144 -0.00070 0.00872
Si2 0.00140 -0.00028 0.00949
Si3 -0.00084 0.00035 0.00331
Si4 0.00054 0.00138 0.00449
Si5 0.00235 -0.00414 -0.00640
Si6 -0.00380 -0.00380 -0.00718
Si7 -0.09299 -0.03626 -0.12080
Si8 0.00204 0.00155 -0.00373
Si9 -0.00401 -0.00180 -0.00196
Si10 0.00078 0.00336 -0.00797
Si11 0.00403 0.00267 0.00198
Si12 -0.00415 0.00109 0.00193
Sr1 -0.00056 0.00581 0.00491
Sr2 -0.00090 -0.00218 -0.00130
Sr3 -0.01631 0.01278 -0.01923
Sr4 0.00073 -0.00284 0.00173
Cd1 0.00424 -0.00253 0.00714
Cd2 0.00129 0.00279 -0.00571
Pb1 -0.00046 -0.00344 -0.00515
Pb2 -0.00176 -0.00008 0.00520
Pb3 -0.00008 -0.00164 0.00391
Pb4 -0.01339 0.00583 -0.01114
Pb5 0.00292 -0.00006 -0.00323
Pb6 -0.00161 0.00234 0.00490

O22 moved by 0.01500 0.00001 0.00001
O1 -0.00586 0.00198 -0.00097
O2 0.00548 -0.00162 0.00054
O3 -0.00011 -0.00070 -0.00004
O4 0.00032 -0.00041 0.00020
O5 -0.00084 0.00138 0.00031
O6 -0.00084 0.00093 -0.00119
O7 0.00154 0.00240 -0.00525
O8 0.00183 0.00121 0.00157
O9 0.00293 0.03077 -0.00690
O10 0.00755 0.00219 -0.00297
O11 0.00077 -0.00162 0.00057
O12 -0.00085 0.00028 0.00140
O13 0.00550 0.00433 0.00113
O14 -0.00089 0.00062 0.00137
O15 0.00017 0.00314 0.00105
O16 -0.00408 0.00142 -0.00006
O17 0.01219 0.00241 -0.00534
O18 0.00801 -0.00050 0.00159
O19 0.00124 0.00077 -0.00009
O20 -0.00053 -0.00089 0.00004
O21 0.00325 0.00350 0.00156
O22 -0.08469 0.00491 -0.01522
O23 -0.00082 -0.00044 -0.00036
O24 -0.00192 -0.00392 -0.00327
O25 0.00106 -0.00562 -0.00611
O26 0.00075 -0.00157 0.00044
O27 0.00076 -0.00002 -0.00125
O28 -0.00197 0.00143 -0.00092
O29 0.00337 -0.02800 0.00742
O30 0.00823 0.00014 0.00345
O31 0.00037 -0.00072 0.00188
O32 0.00718 -0.00991 0.00323
O33 -0.00079 -0.00127 0.00036
O34 0.00203 0.00210 -0.00173
O35 -0.01342 -0.00085 -0.00138
O36 -0.00045 -0.00014 0.00069
Si1 -0.00047 0.00053 0.00545
Si2 -0.00049 0.00205 -0.00137
Si3 -0.00156 -0.00054 0.00370
Si4 0.00339 0.00150 -0.00064
Si5 -0.00762 0.00522 0.00416
Si6 -0.00867 -0.00569 -0.00684
Si7 0.00254 -0.00968 0.00477
Si8 0.00244 0.00991 0.00094
Si9 0.05452 -0.01071 0.01016
Si10 -0.00928 0.00006 -0.00160
Si11 0.00015 -0.00176 -0.00183
Si12 -0.00040 -0.00055 -0.00115
Sr1 -0.00017 -0.00119 0.00238
Sr2 0.00897 0.00343 0.00166
Sr3 -0.00366 0.00223 -0.00018
Sr4 0.00294 -0.00165 -0.00021
Cd1 0.00006 0.00361 0.00145
Cd2 -0.00280 -0.00364 -0.00224
Pb1 0.01058 -0.00027 -0.00086
Pb2 0.00286 0.00198 0.00124
Pb3 -0.00073 -0.00268 -0.00137
Pb4 -0.00179 0.00168 0.00253
Pb5 -0.00652 0.00000 0.00337
Pb6 -0.00078 -0.00151 0.00070

O22 moved by -0.01500 -0.00001 -0.00001
O1 0.00370 0.00144 -0.00071
O2 -0.00333 -0.00177 0.00116
O3 0.00225 -0.00025 0.00192
O4 0.00030 -0.00183 0.00234
O5 -0.00052 0.00120 0.00020
O6 -0.00133 0.00002 -0.00072
O7 0.00059 -0.00148 -0.00031
O8 0.00191 -0.00724 -0.00133
O9 -0.00261 -0.03276 0.00689
O10 -0.00782 -0.00027 0.00305
O11 -0.00119 -0.00008 0.00090
O12 0.00055 0.00072 0.00106
O13 -0.00424 -0.00582 0.00172
O14 -0.00098 0.00009 0.00165
O15 -0.00119 -0.00227 -0.00470
O16 0.00346 0.00084 -0.00248
O17 -0.01182 -0.00329 0.00272
O18 -0.00625 0.00123 -0.00308
O19 -0.00180 0.00073 0.00011
O20 0.00108 -0.00061 -0.00007
O21 -0.00111 -0.00103 0.00103
O22 0.08517 -0.01022 0.02244
O23 -0.00298 0.00649 0.00015
O24 -0.00017 0.00152 0.00073
O25 0.00079 0.00482 0.00300
O26 0.00064 -0.00099 -0.00098
O27 0.00014 -0.00064 0.00082
O28 0.00103 -0.00075 0.00129
O29 -0.00511 0.02707 -0.00582
O30 -0.00811 0.00088 -0.00153
O31 0.00068 -0.00020 0.00171
O32 -0.00945 0.00921 0.00231
O33 -0.00039 0.00287 -0.00324
O34 -0.00133 0.00101 -0.00210
O35 0.01324 0.00002 -0.00085
O36 0.00089 0.00185 -0.00222
Si1 0.00075 0.00105 -0.00161
Si2 0.00208 0.00115 0.00329
Si3 0.00040 -0.00145 -0.00335
Si4 -0.00223 0.00051 0.00045
Si5 0.00492 -0.00529 -0.00952
Si6 0.00622 0.00483 0.00278
Si7 0.00012 0.00953 0.00050
Si8 0.00002 -0.00923 0.00305
Si9 -0.05597 0.01110 -0.01102
Si10 0.01047 0.00227 0.00051
Si11 -0.00041 0.00018 -0.00193
Si12 -0.00122 -0.00266 -0.00070
Sr1 -0.00001 -0.00018 -0.00112
Sr2 -0.01006 -0.00225 -0.00388
Sr3 0.00196 0.00135 0.00098
Sr4 -0.00124 -0.00183 -0.00056
Cd1 -0.00224 0.00216 -0.00020
Cd2 0.00498 -0.00221 0.00102
Pb1 -0.01113 -0.00555 -0.00355
Pb2 -0.00307 0.00226 0.00154
Pb3 0.00093 -0.00156 -0.00141
Pb4 0.00234 0.00391 0.00186
Pb5 0.00993 0.00306 -0.00720
Pb6 -0.00227 -0.00161 0.00305

O22 moved by -0.00264 0.01477 0.00001
O1 -0.00786 0.01707 0.00154
O2 0.00029 -0.00252 0.00225
O3 0.00094 -0.00002 0.00200
O4 -0.00015 -0.00231 0.00054
O5 -0.00054 0.00179 0.00118
O6 -0.00041 0.00089 -0.00222
O7 0.00192 0.00669 -0.00705
O8 0.01012 -0.00348 0.00609
O9 0.02186 0.04868 -0.01218
O10 -0.00116 -0.00503 0.00080
O11 -0.00024 -0.00035 0.00070
O12 0.00013 0.00062 -0.00055
O13 0.00589 -0.00392 -0.00074
O14 -0.00053 -0.00101 -0.00004
O15 0.00004 0.00037 -0.00125
O16 -0.00005 -0.00144 0.00092
O17 -0.00295 -0.00305 0.00012
O18 -0.00018 -0.00513 -0.00111
O19 -0.00027 0.00136 0.00078
O20 0.00036 -0.00025 -0.00398
O21 0.00451 0.00815 0.00282
O22 0.02207 -0.42747 0.20344
O23 0.00141 0.02432 0.00420
O24 -0.00648 -0.00069 0.00584
O25 0.00079 0.00050 -0.00117
O26 0.00013 -0.00032 -0.00187
O27 0.00004 0.00056 -0.00066
O28 0.00030 -0.00213 -0.00086
O29 -0.02468 0.04792 -0.01191
O30 -0.00001 -0.00091 0.00105
O31 0.00023 -0.00145 0.00017
O32 -0.01185 0.00177 0.00224
O33 -0.00196 0.00737 -0.00308
O34 0.00060 0.00296 -0.00214
O35 0.00002 0.00017 -0.02441
O36 0.00026 -0.00067 -0.00300
Si1 0.00045 -0.00061 0.00107
Si2 0.00054 0.00066 0.00047
Si3 -0.00035 -0.00121 -0.00051
Si4 -0.00036 0.00540 0.00329
Si5 0.00600 0.00594 -0.00830
Si6 -0.00724 0.00765 -0.00264
Si7 0.00337 -0.02564 0.00516
Si8 0.00891 -0.03160 0.00028
Si9 -0.01524 0.29014 -0.15688
Si10 0.00176 0.00536 0.00139
Si11 -0.00237 0.00031 0.00177
Si12 0.00143 -0.00154 0.00267
Sr1 -0.00367 -0.00056 0.00431
Sr2 -0.00526 0.01175 -0.00346
Sr3 -0.00269 -0.00125 0.00037
Sr4 0.00062 0.00364 -0.00393
Cd1 -0.00051 -0.00142 -0.00086
Cd2 0.00248 -0.00533 0.00236
Pb1 -0.00583 0.02400 -0.00672
Pb2 0.00012 -0.00011 -0.00131
Pb3 0.00019 -0.00121 -0.00087
Pb4 -0.00409 -0.00241 -0.00003
Pb5 0.00560 0.01197 -0.00345
Pb6 0.00356 -0.00297 0.00733

O22 moved by 0.00264 -0.01477 -0.00001
O1 0.00558 -0.01359 -0.00319
O2 0.00187 -0.00092 -0.00057
O3 0.00123 -0.00092 -0.00006
O4 0.00076 0.00004 0.00206
O5 -0.00085 0.00079 -0.00063
O6 -0.00174 0.00005 0.00029
O7 0.00019 -0.00580 0.00156
O8 -0.00625 -0.00267 -0.00581
O9 -0.02223 -0.05109 0.01245
O10 0.00102 0.00692 -0.00084
O11 -0.00019 -0.00133 0.00083
O12 -0.00043 0.00037 0.00307
O13 -0.00465 0.00226 0.00361
O14 -0.00133 0.00172 0.00308
O15 -0.00107 0.00060 -0.00236
O16 -0.00059 0.00372 -0.00340
O17 0.00320 0.00198 -0.00254
O18 0.00184 0.00586 -0.00047
O19 -0.00029 0.00016 -0.00073
O20 0.00020 -0.00126 0.00389
O21 -0.00241 -0.00574 -0.00027
O22 -0.02293 0.44435 -0.21933
O23 -0.00501 -0.01808 -0.00440
O24 0.00426 -0.00178 -0.00831
O25 0.00106 -0.00114 -0.00184
O26 0.00124 -0.00225 0.00132
O27 0.00088 -0.00120 0.00029
O28 -0.00120 0.00275 0.00123
O29 0.02354 -0.04945 0.01388
O30 0.00013 0.00202 0.00074
O31 0.00081 0.00051 0.00343
O32 0.00953 -0.00268 0.00329
O33 0.00077 -0.00578 0.00034
O34 0.00011 0.00024 -0.00171
O35 -0.00023 -0.00081 0.02223
O36 0.00015 0.00233 0.00148
Si1 -0.00018 0.00215 0.00266
Si2 0.00107 0.00250 0.00137
Si3 -0.00081 -0.00079 0.00064
Si4 0.00153 -0.00332 -0.00353
Si5 -0.00867 -0.00577 0.00304
Si6 0.00482 -0.00829 -0.00129
Si7 -0.00062 0.02561 0.00007
Si8 -0.00642 0.03232 0.00360
Si9 0.01419 -0.31554 0.17697
Si10 -0.00061 -0.00318 -0.00242
Si11 0.00207 -0.00185 -0.00551
Si12 -0.00301 -0.00162 -0.00449
Sr1 0.00352 -0.00085 -0.00309
Sr2 0.00539 -0.01032 0.00227
Sr3 0.00095 0.00472 0.00051
Sr4 0.00109 -0.00708 0.00313
Cd1 -0.00165 0.00719 0.00202
Cd2 -0.00029 -0.00043 -0.00354
Pb1 0.00532 -0.02584 0.00237
Pb2 -0.00033 0.00428 0.00410
Pb3 0.00001 -0.00301 -0.00191
Pb4 0.00457 0.00798 0.00434
Pb5 -0.00228 -0.00885 -0.00027
Pb6 -0.00664 -0.00020 -0.00366

O22 moved by -0.00006 -0.00474 0.01423
O1 0.00221 -0.00615 -0.00243
O2 0.00139 -0.00073 -0.00090
O3 0.00133 0.00038 0.00338
O4 0.00144 -0.00145 0.00540
O5 -0.00088 0.00135 0.00187
O6 -0.00129 -0.00005 0.00048
O7 0.00017 -0.00309 -0.00157
O8 0.00089 0.00228 -0.00378
O9 -0.00970 -0.02593 -0.00402
O10 -0.00368 0.00329 -0.00159
O11 -0.00035 -0.00130 0.00302
O12 -0.00089 -0.00224 0.00844
O13 -0.00182 -0.00167 -0.00194
O14 -0.00037 0.00099 0.00513
O15 -0.00032 0.00283 0.00005
O16 -0.00172 0.00436 0.01033
O17 -0.00207 -0.00436 0.00517
O18 0.00388 0.00234 -0.00247
O19 -0.00021 0.00075 0.00104
O20 0.00000 -0.00129 0.00186
O21 -0.00121 -0.00243 -0.00061
O22 -0.02061 0.35092 -0.28764
O23 -0.00282 -0.00679 -0.00265
O24 0.00003 0.00256 -0.00507
O25 0.00068 0.00295 0.00203
O26 0.00115 -0.00187 0.00119
O27 0.00145 -0.00184 0.00310
O28 -0.00101 -0.00132 0.00265
O29 0.01062 -0.02320 -0.00199
O30 -0.00208 0.00296 -0.00715
O31 -0.00023 -0.00002 0.00568
O32 0.00328 -0.00236 -0.00161
O33 0.00034 -0.00288 -0.00156
O34 0.00036 0.00093 -0.00398
O35 0.00403 -0.03048 0.04893
O36 0.00022 -0.00142 0.00270
Si1 0.00032 0.00174 -0.00184
Si2 0.00037 0.00148 -0.00171
Si3 -0.00150 -0.00018 -0.00781
Si4 0.00152 0.00480 -0.01079
Si5 -0.00063 -0.00638 0.00343
Si6 -0.00256 -0.00629 0.00351
Si7 0.00150 0.01297 0.00219
Si8 -0.00305 0.01610 0.00356
Si9 0.00807 -0.27472 0.22863
Si10 0.00051 0.00284 0.00668
Si11 0.00117 0.00129 -0.00617
Si12 -0.00183 0.00103 -0.00504
Sr1 0.00656 0.00182 -0.00524
Sr2 0.00713 -0.00167 0.01146
Sr3 0.00013 0.00079 0.00198
Sr4 0.00078 -0.01006 -0.00662
Cd1 -0.00110 0.00507 -0.00107
Cd2 0.00077 0.00017 -0.00049
Pb1 0.00251 -0.00887 0.00835
Pb2 -0.00030 -0.00185 0.00036
Pb3 -0.00025 -0.00326 -0.00314
Pb4 0.00180 0.00467 0.00368
Pb5 0.00792 -0.00112 0.00185
Pb6 -0.01207 0.00360 -0.00723

O22 moved by 0.00006 0.00474 -0.01423
O1 -0.00439 0.00958 0.00074
O2 0.00077 -0.00268 0.00258
O3 0.00083 -0.00132 -0.00147
O4 -0.00080 -0.00079 -0.00278
O5 -0.00051 0.00122 -0.00135
O6 -0.00086 0.00100 -0.00236
O7 0.00195 0.00398 -0.00401
O8 0.00288 -0.00839 0.00395
O9 0.00991 0.02413 0.00382
O10 0.00349 -0.00134 0.00155
O11 -0.00007 -0.00040 -0.00151
O12 0.00059 0.00320 -0.00591
O13 0.00300 0.00008 0.00484
O14 -0.00148 -0.00025 -0.00206
O15 -0.00072 -0.00191 -0.00366
O16 0.00111 -0.00223 -0.01309
O17 0.00235 0.00338 -0.00765
O18 -0.00219 -0.00157 0.00089
O19 -0.00034 0.00075 -0.00102
O20 0.00055 -0.00021 -0.00187
O21 0.00334 0.00486 0.00317
O22 0.01940 -0.32901 0.27901
O23 -0.00094 0.01286 0.00241
O24 -0.00217 -0.00502 0.00249
O25 0.00117 -0.00366 -0.00507
O26 0.00022 -0.00071 -0.00169
O27 -0.00052 0.00116 -0.00347
O28 0.00012 0.00199 -0.00226
O29 -0.01232 0.02252 0.00338
O30 0.00223 -0.00191 0.00904
O31 0.00125 -0.00089 -0.00205
O32 -0.00538 0.00143 0.00720
O33 -0.00152 0.00446 -0.00135
O34 0.00035 0.00221 0.00011
O35 -0.00409 0.02864 -0.04949
O36 0.00019 0.00314 -0.00421
Si1 -0.00005 -0.00016 0.00561
Si2 0.00124 0.00172 0.00358
Si3 0.00033 -0.00180 0.00799
Si4 -0.00036 -0.00283 0.01058
Si5 -0.00211 0.00641 -0.00864
Si6 0.00017 0.00551 -0.00745
Si7 0.00119 -0.01304 0.00310
Si8 0.00550 -0.01540 0.00045
Si9 -0.00831 0.24827 -0.21541
Si10 0.00067 -0.00062 -0.00774
Si11 -0.00144 -0.00288 0.00236
Si12 0.00023 -0.00425 0.00315
Sr1 -0.00660 -0.00317 0.00645
Sr2 -0.00761 0.00292 -0.01300
Sr3 -0.00184 0.00275 -0.00117
Sr4 0.00092 0.00645 0.00579
Cd1 -0.00107 0.00074 0.00232
Cd2 0.00140 -0.00595 -0.00077
Pb1 -0.00306 0.00343 -0.01273
Pb2 0.00009 0.00611 0.00241
Pb3 0.00046 -0.00100 0.00034
Pb4 -0.00126 0.00095 0.00071
Pb5 -0.00466 0.00421 -0.00566
Pb6 0.00878 -0.00664 0.01088

O27 moved by 0.01500 0.00001 0.00001
O1 -0.00019 0.00199 -0.00040
O2 0.00094 -0.00196 0.00066
O3 0.01393 0.03107 0.00496
O4 0.00410 0.02265 -0.00105
O5 0.00690 -0.00232 -0.00089
O6 -0.00371 0.00023 -0.00092
O7 0.00214 0.00020 -0.00345
O8 0.00100 -0.00347 0.00071
O9 0.00086 -0.00056 0.00053
O10 0.00003 0.00104 -0.00008
O11 0.05806 -0.00692 0.00487
O12 0.01117 -0.00351 0.00279
O13 -0.00061 -0.00204 0.00211
O14 -0.00301 -0.00122 -0.00017
O15 0.00198 -0.00380 0.00279
O16 0.00537 0.00145 -0.00395
O17 0.00151 0.00991 0.01800
O18 -0.00020 -0.00069 0.00041
O19 -0.00008 -0.02264 -0.00127
O20 0.00196 -0.00090 0.00004
O21 0.00118 0.00183 0.00127
O22 -0.00004 -0.00194 0.00284
O23 -0.00326 0.00361 0.00003
O24 0.00010 -0.00056 0.00011
O25 -0.00823 0.01181 -0.01345
O26 0.00282 0.00009 0.00003
O27 -0.31575 -0.16646 -0.07165
O28 0.00207 -0.00817 -0.00384
O29 -0.00077 -0.00070 0.00179
O30 -0.00109 0.00033 0.00135
O31 0.00327 0.00098 0.00146
O32 -0.00005 -0.00016 0.00465
O33 -0.00070 0.00018 0.00164
O34 -0.00115 0.00206 -0.00237
O35 0.00366 -0.00062 0.00133
O36 0.00426 0.00123 -0.00110
Si1 0.05658 0.01475 0.00362
Si2 -0.00729 0.02520 -0.00448
Si3 0.18826 0.09702 0.05691
Si4 -0.01375 0.00568 0.00511
Si5 -0.00238 -0.00030 -0.00402
Si6 -0.00065 0.00070 -0.00232
Si7 0.00012 -0.00042 0.00268
Si8 0.00150 -0.00021 -0.00062
Si9 -0.00131 -0.00100 -0.00203
Si10 0.00178 0.00061 -0.00069
Si11 0.00302 0.00325 -0.00175
Si12 -0.00454 -0.00315 -0.00105
Sr1 -0.00580 -0.00342 0.00518
Sr2 -0.00379 0.00161 -0.00425
Sr3 0.00155 0.00148 0.00006
Sr4 0.00113 -0.00406 -0.00155
Cd1 -0.00831 0.00245 -0.00222
Cd2 0.00160 -0.00582 -0.00323
Pb1 -0.00056 -0.00298 -0.00268
Pb2 -0.00947 -0.00049 0.00442
Pb3 0.00093 -0.00655 -0.00247
Pb4 0.00281 0.00285 0.00404
Pb5 0.00860 0.00609 0.00114
Pb6 0.00150 0.00470 0.00044

O27 moved by -0.01500 -0.00001 -0.00001
O1 -0.00196 0.00142 -0.00128
O2 0.00121 -0.00144 0.00102
O3 -0.01178 -0.03240 -0.00316
O4 -0.00343 -0.02452 0.00359
O5 -0.00825 0.00481 0.00141
O6 0.00154 0.00074 -0.00098
O7 -0.00003 0.00068 -0.00212
O8 0.00278 -0.00258 -0.00049
O9 -0.00066 -0.00137 -0.00053
O10 -0.00023 0.00089 0.00007
O11 -0.05636 0.00512 -0.00333
O12 -0.01166 0.00460 -0.00037
O13 0.00179 0.00045 0.00075
O14 0.00116 0.00195 0.00320
O15 -0.00305 0.00464 -0.00639
O16 -0.00604 0.00075 0.00144
O17 -0.00131 -0.01081 -0.02029
O18 0.00189 0.00145 -0.00198
O19 -0.00077 0.02405 0.00119
O20 -0.00140 -0.00057 -0.00006
O21 0.00092 0.00059 0.00128
O22 -0.00066 -0.00120 0.00101
O23 -0.00050 0.00245 -0.00024
O24 -0.00221 -0.00186 -0.00267
O25 0.01030 -0.01223 0.01017
O26 -0.00145 -0.00265 -0.00055
O27 0.30289 0.15231 0.06582
O28 -0.00299 0.00896 0.00430
O29 -0.00092 -0.00006 -0.00023
O30 0.00121 0.00071 0.00050
O31 -0.00223 -0.00187 0.00216
O32 -0.00207 -0.00073 0.00090
O33 -0.00048 0.00139 -0.00453
O34 0.00185 0.00107 -0.00150
O35 -0.00376 -0.00044 -0.00319
O36 -0.00383 0.00051 -0.00037
Si1 -0.05607 -0.01140 -0.00020
Si2 0.00915 -0.02156 0.00639
Si3 -0.17783 -0.08788 -0.05067
Si4 0.01494 -0.00381 -0.00544
Si5 -0.00031 0.00028 -0.00124
Si6 -0.00180 -0.00150 -0.00165
Si7 0.00257 0.00043 0.00261
Si8 0.00094 0.00100 0.00460
Si9 0.00012 -0.00125 0.00308
Si10 -0.00059 0.00164 -0.00035
Si11 -0.00330 -0.00487 -0.00202
Si12 0.00293 -0.00009 -0.00084
Sr1 0.00570 0.00200 -0.00390
Sr2 0.00389 -0.00023 0.00299
Sr3 -0.00320 0.00203 0.00081
Sr4 0.00056 0.00049 0.00071
Cd1 0.00611 0.00339 0.00347
Cd2 0.00058 0.00002 0.00198
Pb1 0.00002 -0.00262 -0.00171
Pb2 0.00916 0.00479 -0.00165
Pb3 -0.00070 0.00225 -0.00032
Pb4 -0.00225 0.00277 0.00031
Pb5 -0.00546 -0.00291 -0.00480
Pb6 -0.00470 -0.00779 0.00327

O27 moved by -0.00264 0.01477 0.00001
O1 -0.00114 0.00147 -0.00135
O2 0.00094 -0.00039 0.00154
O3 0.02305 0.02495 0.00597
O4 0.02812 0.04325 -0.00412
O5 -0.00215 0.00125 0.00089
O6 -0.00148 0.00391 0.00059
O7 0.00091 -0.00130 -0.00288
O8 0.00159 -0.00191 0.00190
O9 -0.00045 -0.00267 -0.00142
O10 -0.00005 0.00221 -0.00055
O11 -0.00430 -0.01855 0.00125
O12 -0.00440 -0.00266 0.00139
O13 -0.00055 -0.00165 0.00131
O14 -0.00229 0.00557 0.00305
O15 -0.00299 -0.00232 -0.00592
O16 -0.00024 -0.00484 -0.00084
O17 0.01430 -0.00137 0.01956
O18 0.00180 0.00307 -0.00311
O19 -0.03759 0.04026 -0.00044
O20 -0.00091 0.00311 0.00086
O21 -0.00029 0.00174 0.00092
O22 -0.00010 -0.00057 0.00051
O23 -0.00063 0.00332 -0.00101
O24 -0.00041 0.00022 0.00092
O25 0.01008 0.02225 -0.03152
O26 0.00198 0.00171 0.00038
O27 -0.10179 -0.48416 0.00009
O28 -0.00943 0.00850 0.00650
O29 -0.00051 -0.00234 -0.00077
O30 0.00020 -0.00096 -0.00053
O31 0.00278 0.00330 0.00203
O32 -0.00032 0.00014 0.00421
O33 -0.00085 -0.00411 -0.00130
O34 0.00170 -0.00077 -0.00431
O35 -0.00703 0.00256 -0.00668
O36 -0.00010 0.00055 -0.00042
Si1 0.00631 0.25312 -0.02752
Si2 0.02289 0.01609 0.00833
Si3 0.05718 0.10294 0.02772
Si4 0.00739 0.00835 -0.00272
Si5 -0.00194 -0.00237 -0.00396
Si6 -0.00038 -0.00418 -0.00264
Si7 0.00175 0.00161 0.00335
Si8 0.00054 0.00227 0.00397
Si9 -0.00076 0.00075 0.00671
Si10 -0.00063 0.00084 0.00213
Si11 0.00142 -0.01041 -0.00264
Si12 -0.00259 -0.00511 -0.00210
Sr1 -0.00263 0.00151 0.00268
Sr2 -0.00206 0.00409 -0.00025
Sr3 0.00258 -0.00181 0.00612
Sr4 0.00079 -0.01021 -0.00381
Cd1 -0.00459 0.00767 -0.00455
Cd2 0.00120 -0.00610 -0.00316
Pb1 -0.00058 -0.00399 -0.00341
Pb2 -0.01048 0.00169 0.00543
Pb3 0.00215 -0.02064 -0.00279
Pb4 0.00069 0.00676 -0.00021
Pb5 0.00503 0.01326 -0.00148
Pb6 0.00930 0.00113 0.00809

O27 moved by 0.00264 -0.01477 -0.00001
O1 -0.00103 0.00194 -0.00032
O2 0.00122 -0.00301 0.00012
O3 -0.02140 -0.02643 -0.00418
O4 -0.02679 -0.04488 0.00657
O5 0.00077 0.00142 -0.00036
O6 -0.00066 -0.00299 -0.00247
O7 0.00120 0.00219 -0.00266
O8 0.00219 -0.00414 -0.00172
O9 0.00065 0.00074 0.00142
O10 -0.00015 -0.00028 0.00053
O11 0.00314 0.01706 0.00021
O12 0.00410 0.00362 0.00114
O13 0.00175 0.00008 0.00152
O14 0.00044 -0.00489 0.00001
O15 0.00198 0.00335 0.00233
O16 -0.00038 0.00714 -0.00176
O17 -0.01405 0.00000 -0.02230
O18 -0.00009 -0.00231 0.00152
O19 0.03811 -0.04003 0.00033
O20 0.00145 -0.00463 -0.00089
O21 0.00242 0.00068 0.00165
O22 -0.00060 -0.00257 0.00332
O23 -0.00313 0.00273 0.00081
O24 -0.00173 -0.00265 -0.00351
O25 -0.00840 -0.02326 0.02904
O26 -0.00060 -0.00432 -0.00087
O27 0.10271 0.51213 -0.00595
O28 0.00834 -0.00776 -0.00597
O29 -0.00118 0.00159 0.00231
O30 -0.00008 0.00203 0.00236
O31 -0.00172 -0.00424 0.00160
O32 -0.00182 -0.00104 0.00130
O33 -0.00032 0.00569 -0.00155
O34 -0.00098 0.00390 0.00046
O35 0.00683 -0.00360 0.00478
O36 0.00050 0.00110 -0.00109
Si1 -0.00993 -0.27998 0.03555
Si2 -0.02148 -0.01350 -0.00651
Si3 -0.05443 -0.10346 -0.02617
Si4 -0.00623 -0.00631 0.00255
Si5 -0.00075 0.00236 -0.00127
Si6 -0.00207 0.00338 -0.00129
Si7 0.00095 -0.00160 0.00191
Si8 0.00191 -0.00147 0.00000
Si9 -0.00042 -0.00301 -0.00561
Si10 0.00180 0.00143 -0.00316
Si11 -0.00169 0.00886 -0.00115
Si12 0.00100 0.00197 0.00020
Sr1 0.00256 -0.00281 -0.00150
Sr2 0.00221 -0.00276 -0.00091
Sr3 -0.00430 0.00535 -0.00533
Sr4 0.00093 0.00671 0.00302
Cd1 0.00246 -0.00193 0.00581
Cd2 0.00097 0.00039 0.00196
Pb1 0.00005 -0.00160 -0.00095
Pb2 0.01037 0.00252 -0.00270
Pb3 -0.00197 0.01646 -0.00003
Pb4 -0.00016 -0.00120 0.00456
Pb5 -0.00196 -0.01024 -0.00210
Pb6 -0.01249 -0.00396 -0.00459

O27 moved by -0.00006 -0.00474 0.01423
O1 -0.00047 0.00208 0.00058
O2 0.00082 -0.00181 0.00172
O3 0.00142 0.00319 -0.00814
O4 -0.01255 -0.02487 -0.00454
O5 -0.00131 0.00173 -0.00179
O6 -0.00103 0.00016 -0.00333
O7 0.00093 0.00096 -0.00197
O8 0.00191 -0.00279 0.00133
O9 0.00075 -0.00070 0.00198
O10 -0.00004 -0.00002 0.00148
O11 -0.00562 0.00631 -0.01095
O12 0.00358 0.00093 -0.00246
O13 0.00047 0.00128 0.00543
O14 -0.00007 -0.00280 -0.00397
O15 0.00032 0.00073 -0.00306
O16 -0.00261 0.00295 -0.00270
O17 0.01623 0.01911 0.01441
O18 -0.00040 -0.00229 0.00300
O19 0.00386 -0.00220 -0.01014
O20 0.00006 -0.00171 -0.00129
O21 0.00125 0.00104 0.00399
O22 -0.00144 -0.00250 0.00538
O23 -0.00193 0.00257 0.00316
O24 -0.00086 -0.00121 -0.00049
O25 -0.00942 -0.04021 0.02314
O26 0.00046 -0.00139 -0.00204
O27 -0.01198 0.16266 -0.12063
O28 -0.00161 0.00353 -0.00240
O29 -0.00138 -0.00101 0.00411
O30 0.00111 0.00016 0.00560
O31 -0.00036 -0.00177 0.00002
O32 -0.00020 -0.00019 0.00524
O33 0.00058 0.00244 0.00266
O34 -0.00102 0.00110 0.00092
O35 0.00757 -0.00316 0.00613
O36 0.00045 0.00117 -0.00268
Si1 -0.00432 -0.11912 0.06606
Si2 -0.00355 -0.00208 0.00320
Si3 0.02115 -0.00681 0.05844
Si4 0.00193 -0.00110 0.00761
Si5 -0.00094 0.00098 -0.00492
Si6 -0.00143 0.00196 -0.00579
Si7 0.00088 -0.00034 0.00099
Si8 0.00140 0.00062 -0.00328
Si9 -0.00015 -0.00090 -0.00777
Si10 0.00202 0.00237 -0.00679
Si11 -0.00151 -0.00128 0.00291
Si12 0.00014 -0.00108 0.00187
Sr1 0.00090 -0.00092 0.00054
Sr2 -0.00286 0.00141 -0.00271
Sr3 -0.00499 0.00574 -0.00457
Sr4 0.00028 0.00119 0.00069
Cd1 -0.00258 0.00009 0.00199
Cd2 0.00089 -0.00701 -0.00257
Pb1 -0.00022 -0.00358 -0.00350
Pb2 0.00747 0.00352 0.00433
Pb3 0.00013 0.00488 0.00144
Pb4 0.00249 0.00033 -0.00252
Pb5 0.00644 -0.00409 -0.01453
Pb6 -0.01106 0.00175 0.00123

O27 moved by 0.00006 0.00474 -0.01423
O1 -0.00171 0.00132 -0.00227
O2 0.00135 -0.00159 -0.00004
O3 0.00076 -0.00406 0.01002
O4 0.01330 0.02282 0.00723
O5 -0.00013 0.00089 0.00231
O6 -0.00112 0.00077 0.00142
O7 0.00119 -0.00008 -0.00355
O8 0.00185 -0.00327 -0.00111
O9 -0.00056 -0.00124 -0.00199
O10 -0.00016 0.00196 -0.00148
O11 0.00480 -0.00800 0.01246
O12 -0.00391 0.00003 0.00503
O13 0.00072 -0.00285 -0.00257
O14 -0.00178 0.00355 0.00709
O15 -0.00137 0.00022 -0.00062
O16 0.00197 -0.00069 0.00009
O17 -0.01574 -0.01980 -0.01681
O18 0.00212 0.00308 -0.00460
O19 -0.00456 0.00397 0.01006
O20 0.00048 0.00018 0.00126
O21 0.00089 0.00139 -0.00144
O22 0.00073 -0.00063 -0.00155
O23 -0.00184 0.00348 -0.00337
O24 -0.00127 -0.00121 -0.00206
O25 0.01099 0.03842 -0.02559
O26 0.00092 -0.00119 0.00151
O27 0.01546 -0.15839 0.12231
O28 0.00073 -0.00292 0.00275
O29 -0.00031 0.00026 -0.00257
O30 -0.00098 0.00090 -0.00377
O31 0.00139 0.00085 0.00361
O32 -0.00192 -0.00070 0.00030
O33 -0.00180 -0.00086 -0.00557
O34 0.00175 0.00205 -0.00478
O35 -0.00784 0.00214 -0.00807
O36 -0.00003 0.00051 0.00116
Si1 0.00392 0.11623 -0.06364
Si2 0.00528 0.00513 -0.00123
Si3 -0.02360 0.00440 -0.05933
Si4 -0.00080 0.00310 -0.00784
Si5 -0.00176 -0.00100 -0.00034
Si6 -0.00102 -0.00278 0.00182
Si7 0.00182 0.00036 0.00426
Si8 0.00106 0.00019 0.00728
Si9 -0.00102 -0.00136 0.00890
Si10 -0.00086 -0.00012 0.00576
Si11 0.00124 -0.00022 -0.00672
Si12 -0.00174 -0.00208 -0.00373
Sr1 -0.00097 -0.00043 0.00060
Sr2 0.00297 -0.00004 0.00155
Sr3 0.00325 -0.00219 0.00542
Sr4 0.00144 -0.00477 -0.00155
Cd1 0.00042 0.00572 -0.00081
Cd2 0.00128 0.00123 0.00137
Pb1 -0.00031 -0.00201 -0.00086
Pb2 -0.00762 0.00070 -0.00148
Pb3 0.00007 -0.00913 -0.00421
Pb4 -0.00200 0.00530 0.00692
Pb5 -0.00331 0.00712 0.01090
Pb6 0.00789 -0.00463 0.00219

O30 moved by 0.01500 0.00001 0.00001
O1 0.00200 0.00124 -0.00075
O2 -0.00492 -0.00175 0.00039
O3 0.00193 -0.00009 0.00192
O4 -0.00030 -0.00149 0.00192
O5 0.00026 0.00128 -0.00033
O6 -0.00191 -0.00075 -0.00101
O7 0.00089 -0.00091 -0.00101
O8 0.00401 -0.00574 -0.00013
O9 0.01409 -0.00506 0.00524
O10 0.00222 0.01895 0.02341
O11 -0.00095 -0.00017 0.00050
O12 0.00087 0.00056 0.00269
O13 -0.00119 -0.00548 -0.00132
O14 -0.00138 -0.00069 0.00245
O15 0.00013 -0.00207 -0.00773
O16 0.01103 0.00237 0.00112
O17 -0.00736 0.00008 -0.00162
O18 0.00559 -0.01806 -0.02432
O19 -0.00213 0.00079 -0.00012
O20 0.00173 -0.00137 -0.00002
O21 0.00021 -0.00175 0.00125
O22 0.00783 -0.00017 0.00017
O23 -0.00222 0.00500 -0.00053
O24 0.00147 0.00157 -0.00070
O25 -0.00051 0.00286 0.00099
O26 0.00089 -0.00099 -0.00077
O27 -0.00069 -0.00040 0.00087
O28 0.00324 -0.00599 0.00616
O29 0.00903 0.00164 -0.00206
O30 -0.11514 0.00303 0.02254
O31 0.00090 -0.00012 0.00255
O32 -0.00035 0.00543 0.00301
O33 -0.00037 0.00189 -0.00180
O34 -0.01299 -0.00061 0.00134
O35 0.00296 -0.00011 -0.00041
O36 0.00261 0.00194 -0.00277
Si1 0.00142 0.00013 -0.00139
Si2 0.00174 0.00083 0.00465
Si3 0.00191 -0.00084 -0.00116
Si4 -0.00560 0.00157 -0.00281
Si5 0.00020 -0.01359 -0.00232
Si6 0.00083 0.01118 -0.00218
Si7 -0.00083 0.00814 0.00031
Si8 -0.00148 -0.00488 0.00315
Si9 -0.01402 -0.00407 -0.00033
Si10 0.06158 -0.00220 -0.02176
Si11 0.00065 0.00434 -0.00195
Si12 -0.00204 -0.00251 -0.00146
Sr1 -0.00105 0.00077 -0.00225
Sr2 0.01573 0.00681 -0.00530
Sr3 0.00604 0.00538 0.00247
Sr4 -0.00134 -0.00190 -0.00091
Cd1 -0.00204 0.00229 -0.00043
Cd2 0.00424 -0.00226 0.00056
Pb1 -0.00527 -0.00299 -0.00170
Pb2 -0.00361 0.00030 0.00122
Pb3 0.00157 -0.00160 -0.00161
Pb4 0.00258 0.00461 0.00202
Pb5 0.01904 -0.00159 0.00023
Pb6 -0.00173 -0.00280 0.00186

O30 moved by -0.01500 -0.00001 -0.00001
O1 -0.00415 0.00214 -0.00092
O2 0.00707 -0.00168 0.00129
O3 0.00023 -0.00086 -0.00004
O4 0.00093 -0.00076 0.00063
O5 -0.00164 0.00129 0.00084
O6 -0.00023 0.00174 -0.00088
O7 0.00119 0.00179 -0.00451
O8 -0.00020 -0.00033 0.00035
O9 -0.01369 0.00302 -0.00514
O10 -0.00255 -0.01697 -0.02328
O11 0.00052 -0.00152 0.00098
O12 -0.00116 0.00044 -0.00025
O13 0.00241 0.00389 0.00426
O14 -0.00046 0.00142 0.00056
O15 -0.00120 0.00294 0.00408
O16 -0.01168 -0.00018 -0.00379
O17 0.00769 -0.00106 -0.00087
O18 -0.00380 0.01894 0.02300
O19 0.00158 0.00071 0.00013
O20 -0.00117 -0.00011 -0.00001
O21 0.00188 0.00417 0.00132
O22 -0.00851 -0.00295 0.00374
O23 -0.00151 0.00107 0.00033
O24 -0.00361 -0.00403 -0.00186
O25 0.00240 -0.00361 -0.00404
O26 0.00047 -0.00158 0.00025
O27 0.00162 -0.00026 -0.00129
O28 -0.00419 0.00677 -0.00587
O29 -0.01084 -0.00246 0.00370
O30 0.11475 -0.00336 -0.01568
O31 0.00013 -0.00080 0.00104
O32 -0.00181 -0.00632 0.00260
O33 -0.00079 -0.00032 -0.00106
O34 0.01367 0.00392 -0.00562
O35 -0.00308 -0.00093 -0.00140
O36 -0.00219 -0.00018 0.00121
Si1 -0.00116 0.00145 0.00519
Si2 -0.00012 0.00236 -0.00275
Si3 -0.00308 -0.00118 0.00144
Si4 0.00680 0.00040 0.00271
Si5 -0.00284 0.01374 -0.00298
Si6 -0.00332 -0.01182 -0.00183
Si7 0.00358 -0.00804 0.00492
Si8 0.00387 0.00574 0.00080
Si9 0.01281 0.00176 0.00131
Si10 -0.06006 0.00404 0.01753
Si11 -0.00097 -0.00600 -0.00182
Si12 0.00045 -0.00073 -0.00039
Sr1 0.00103 -0.00214 0.00352
Sr2 -0.01425 -0.00469 0.00307
Sr3 -0.00772 -0.00179 -0.00167
Sr4 0.00305 -0.00164 0.00011
Cd1 -0.00013 0.00350 0.00168
Cd2 -0.00206 -0.00354 -0.00181
Pb1 0.00472 -0.00264 -0.00272
Pb2 0.00340 0.00399 0.00159
Pb3 -0.00136 -0.00263 -0.00116
Pb4 -0.00204 0.00085 0.00236
Pb5 -0.01714 0.00535 -0.00478
Pb6 -0.00152 -0.00031 0.00188

O30 moved by -0.00264 0.01477 0.00001
O1 -0.00179 0.00301 -0.00084
O2 0.00132 0.00198 0.00185
O3 0.00130 -0.00029 0.00166
O4 0.00052 -0.00070 -0.00135
O5 -0.00156 0.00138 0.00141
O6 -0.00144 0.00759 0.00279
O7 -0.00011 0.00129 -0.00471
O8 0.00010 0.00099 0.00123
O9 -0.00749 -0.00295 -0.00272
O10 0.00855 0.00079 0.01617
O11 0.00033 -0.00234 -0.00005
O12 -0.00012 0.00074 -0.00091
O13 -0.00212 0.00355 0.00055
O14 -0.00022 0.00037 0.00187
O15 -0.00416 -0.00208 0.00349
O16 -0.00423 -0.00092 -0.00591
O17 0.00056 0.00073 -0.00828
O18 -0.01313 0.00757 0.02489
O19 0.00035 0.00067 0.00050
O20 0.00085 0.00048 0.00037
O21 -0.00204 0.00679 -0.00026
O22 -0.00216 -0.00335 0.00425
O23 0.00211 0.00832 -0.00302
O24 0.00038 0.00109 0.00025
O25 0.00530 -0.00577 0.00030
O26 0.00032 -0.00047 -0.00010
O27 0.00047 -0.00184 -0.00128
O28 -0.00120 0.00451 -0.00259
O29 0.00111 -0.00366 0.00004
O30 0.02375 -0.11010 -0.06664
O31 0.00033 -0.00058 0.00203
O32 0.00278 0.00481 0.00283
O33 0.00048 0.00056 -0.00354
O34 0.00226 0.00248 -0.03304
O35 -0.00019 -0.00313 -0.00113
O36 -0.00010 0.00190 -0.00135
Si1 -0.00059 0.00238 0.00098
Si2 0.00101 0.00327 -0.00225
Si3 -0.00153 0.00026 0.00577
Si4 0.00200 -0.00069 0.00364
Si5 -0.00409 -0.00832 -0.00549
Si6 0.00229 -0.01403 -0.00338
Si7 0.00629 -0.00353 0.00545
Si8 -0.00330 -0.00005 0.00454
Si9 0.00206 0.00825 0.00137
Si10 -0.01144 0.07175 0.05872
Si11 -0.00312 -0.00529 -0.00313
Si12 -0.00088 -0.00307 -0.00072
Sr1 0.00202 0.00196 0.00234
Sr2 0.00517 0.01268 -0.00297
Sr3 -0.00122 0.01426 0.00387
Sr4 0.00092 -0.00195 -0.00201
Cd1 -0.00077 0.00154 0.00107
Cd2 0.00184 -0.00970 0.00082
Pb1 -0.00079 -0.00702 -0.00236
Pb2 0.00079 0.00451 0.00106
Pb3 0.00108 -0.00263 -0.00329
Pb4 0.00002 -0.00652 0.00553
Pb5 -0.00522 0.01708 -0.00151
Pb6 -0.00367 0.00144 0.00319

O30 moved by 0.00264 -0.01477 -0.00001
O1 -0.00037 0.00042 -0.00083
O2 0.00085 -0.00543 -0.00016
O3 0.00085 -0.00066 0.00022
O4 0.00011 -0.00155 0.00391
O5 0.00018 0.00119 -0.00091
O6 -0.00070 -0.00675 -0.00476
O7 0.00222 -0.00039 -0.00081
O8 0.00369 -0.00707 -0.00100
O9 0.00773 0.00108 0.00275
O10 -0.00871 0.00087 -0.01619
O11 -0.00075 0.00066 0.00154
O12 -0.00017 0.00025 0.00339
O13 0.00322 -0.00508 0.00234
O14 -0.00165 0.00034 0.00115
O15 0.00316 0.00305 -0.00714
O16 0.00356 0.00318 0.00331
O17 -0.00027 -0.00170 0.00571
O18 0.01465 -0.00700 -0.02613
O19 -0.00090 0.00083 -0.00049
O20 -0.00031 -0.00199 -0.00041
O21 0.00422 -0.00442 0.00288
O22 0.00144 0.00020 -0.00039
O23 -0.00593 -0.00231 0.00287
O24 -0.00253 -0.00356 -0.00280
O25 -0.00348 0.00508 -0.00339
O26 0.00107 -0.00211 -0.00043
O27 0.00044 0.00119 0.00088
O28 0.00028 -0.00386 0.00298
O29 -0.00277 0.00295 0.00152
O30 -0.02315 0.11392 0.07173
O31 0.00071 -0.00036 0.00157
O32 -0.00484 -0.00568 0.00276
O33 -0.00167 0.00103 0.00069
O34 -0.00160 0.00085 0.02919
O35 0.00006 0.00208 -0.00073
O36 0.00051 -0.00022 -0.00015
Si1 0.00086 -0.00083 0.00285
Si2 0.00059 -0.00010 0.00416
Si3 0.00036 -0.00226 -0.00554
Si4 -0.00082 0.00266 -0.00384
Si5 0.00140 0.00849 0.00011
Si6 -0.00475 0.01334 -0.00071
Si7 -0.00367 0.00348 -0.00024
Si8 0.00579 0.00077 -0.00060
Si9 -0.00323 -0.01051 -0.00032
Si10 0.01282 -0.07074 -0.06172
Si11 0.00289 0.00376 -0.00061
Si12 -0.00072 -0.00010 -0.00113
Sr1 -0.00207 -0.00334 -0.00107
Sr2 -0.00500 -0.01140 0.00166
Sr3 -0.00061 -0.01213 -0.00401
Sr4 0.00079 -0.00158 0.00120
Cd1 -0.00140 0.00425 0.00018
Cd2 0.00030 0.00393 -0.00205
Pb1 0.00027 0.00146 -0.00204
Pb2 -0.00099 -0.00027 0.00174
Pb3 -0.00090 -0.00159 0.00054
Pb4 0.00051 0.01205 -0.00123
Pb5 0.00791 -0.01386 -0.00254
Pb6 0.00048 -0.00453 0.00053

O30 moved by -0.00006 -0.00474 0.01423
O1 -0.00093 0.00071 -0.00195
O2 0.00116 0.00249 -0.00170
O3 0.00178 0.00010 0.00468
O4 -0.00007 -0.00239 0.00862
O5 -0.00141 0.00154 0.00407
O6 -0.00173 0.00103 0.00108
O7 0.00326 -0.00114 -0.00266
O8 -0.00169 -0.00138 -0.00251
O9 0.00387 -0.00023 -0.00274
O10 0.01244 0.02423 0.01346
O11 -0.00068 -0.00174 0.00493
O12 -0.00169 -0.00150 0.00795
O13 -0.00029 -0.00368 -0.00848
O14 -0.00112 0.00073 0.00580
O15 -0.00296 0.00414 0.00493
O16 0.00348 0.00303 0.00664
O17 0.00112 -0.00800 0.01166
O18 -0.01505 0.02475 0.01206
O19 -0.00031 0.00112 0.00295
O20 0.00070 -0.00153 0.00035
O21 0.00130 -0.00017 -0.00276
O22 0.00209 -0.00052 -0.00659
O23 -0.00316 0.00122 -0.00359
O24 0.00163 0.00220 -0.00234
O25 0.00221 0.00184 0.00321
O26 0.00118 -0.00165 0.00050
O27 0.00092 -0.00117 0.00434
O28 0.00171 -0.00577 0.00613
O29 -0.00375 0.00076 -0.00164
O30 0.01830 -0.03134 -0.51242
O31 0.00069 -0.00007 0.00522
O32 -0.00149 -0.00185 -0.00481
O33 -0.00217 0.00007 -0.00097
O34 0.00027 -0.02138 0.05024
O35 0.00026 0.00017 -0.00227
O36 0.00047 -0.00229 0.00187
Si1 0.00087 0.00092 -0.00514
Si2 0.00010 0.00184 -0.00623
Si3 -0.00003 0.00014 -0.01332
Si4 -0.00154 0.00456 -0.01002
Si5 -0.00542 -0.01631 0.00785
Si6 0.00188 -0.01635 0.01108
Si7 -0.00077 0.00248 0.00530
Si8 0.00398 0.00248 0.00363
Si9 -0.00081 -0.00757 0.00630
Si10 -0.00800 0.03138 0.38863
Si11 0.00023 0.00409 -0.00503
Si12 -0.00171 0.00092 -0.00348
Sr1 -0.00619 0.00032 -0.00738
Sr2 -0.00946 -0.00616 0.01479
Sr3 -0.00091 -0.00006 0.01127
Sr4 0.00095 -0.00302 -0.00366
Cd1 -0.00123 0.00386 -0.00317
Cd2 0.00192 0.00124 0.00254
Pb1 -0.00009 0.00065 0.00205
Pb2 -0.00036 -0.00237 -0.00046
Pb3 0.00033 -0.00333 -0.00504
Pb4 0.00089 0.01683 0.00335
Pb5 -0.00079 0.00141 0.00975
Pb6 0.00584 -0.00022 -0.00686

O30 moved by 0.00006 0.00474 -0.01423
O1 -0.00124 0.00271 0.00027
O2 0.00100 -0.00590 0.00336
O3 0.00037 -0.00104 -0.00278
O4 0.00069 0.00018 -0.00604
O5 0.00004 0.00103 -0.00355
O6 -0.00043 -0.00005 -0.00296
O7 -0.00112 0.00203 -0.00291
O8 0.00545 -0.00470 0.00270
O9 -0.00373 -0.00167 0.00268
O10 -0.01255 -0.02208 -0.01348
O11 0.00027 0.00003 -0.00342
O12 0.00139 0.00248 -0.00543
O13 0.00149 0.00209 0.01133
O14 -0.00074 0.00000 -0.00274
O15 0.00196 -0.00327 -0.00857
O16 -0.00409 -0.00080 -0.00924
O17 -0.00088 0.00722 -0.01441
O18 0.01664 -0.02380 -0.01367
O19 -0.00024 0.00037 -0.00292
O20 -0.00014 0.00003 -0.00037
O21 0.00083 0.00263 0.00529
O22 -0.00281 -0.00264 0.01048
O23 -0.00061 0.00487 0.00334
O24 -0.00376 -0.00463 -0.00023
O25 -0.00040 -0.00258 -0.00629
O26 0.00020 -0.00092 -0.00101
O27 -0.00002 0.00050 -0.00472
O28 -0.00260 0.00642 -0.00572
O29 0.00209 -0.00150 0.00316
O30 -0.01732 0.02393 0.48084
O31 0.00035 -0.00084 -0.00160
O32 -0.00066 0.00093 0.01035
O33 0.00097 0.00151 -0.00192
O34 0.00041 0.02395 -0.05273
O35 -0.00039 -0.00124 0.00037
O36 -0.00004 0.00398 -0.00336
Si1 -0.00059 0.00066 0.00892
Si2 0.00150 0.00137 0.00810
Si3 -0.00112 -0.00209 0.01357
Si4 0.00270 -0.00258 0.00978
Si5 0.00275 0.01634 -0.01306
Si6 -0.00436 0.01563 -0.01501
Si7 0.00346 -0.00252 0.00003
Si8 -0.00151 -0.00172 0.00040
Si9 -0.00036 0.00539 -0.00521
Si10 0.00826 -0.02151 -0.35646
Si11 -0.00052 -0.00565 0.00123
Si12 0.00010 -0.00411 0.00160
Sr1 0.00604 -0.00170 0.00858
Sr2 0.01039 0.00787 -0.01635
Sr3 -0.00080 0.00356 -0.01045
Sr4 0.00076 -0.00052 0.00284
Cd1 -0.00094 0.00194 0.00440
Cd2 0.00026 -0.00704 -0.00380
Pb1 -0.00044 -0.00625 -0.00642
Pb2 0.00015 0.00661 0.00324
Pb3 -0.00012 -0.00093 0.00224
Pb4 -0.00035 -0.01111 0.00110
Pb5 0.00328 0.00201 -0.01388
Pb6 -0.00891 -0.00289 0.01053

Si1 moved by 0.01500 0.00001 0.00001
O1 -0.00189 0.00152 -0.00095
O2 -0.00069 -0.00093 0.00251
O3 0.24954 0.09070 0.14310
O4 0.00215 0.00052 0.00243
O5 -0.03128 0.00282 0.00337
O6 0.00094 0.00273 -0.00224
O7 -0.00167 0.00070 -0.00270
O8 0.00628 -0.00181 0.00037
O9 -0.00112 -0.00138 -0.00011
O10 -0.00148 -0.00015 0.00016
O11 -0.00763 -0.02131 -0.00221
O12 -0.00269 0.00674 0.00087
O13 0.00189 0.00098 0.00221
O14 0.00374 0.00259 0.00252
O15 -0.02427 0.00126 -0.02182
O16 -0.00697 0.00678 0.00223
O17 0.00268 -0.00304 -0.00704
O18 0.00126 0.00023 -0.00017
O19 0.22964 -0.07880 -0.07352
O20 0.00133 -0.00323 0.00032
O21 -0.00094 0.00032 0.00265
O22 -0.00097 -0.00136 0.00218
O23 0.00281 0.00194 0.00066
O24 -0.00477 -0.00405 -0.00664
O25 0.06734 0.01004 -0.04622
O26 -0.00392 -0.00299 -0.00172
O27 0.05651 0.01681 0.00178
O28 0.00268 0.00245 -0.00053
O29 -0.00062 0.00030 0.00008
O30 0.00136 0.00002 0.00152
O31 -0.00461 -0.00323 0.00249
O32 -0.00243 -0.00095 0.00103
O33 0.00319 0.00646 -0.00745
O34 0.00064 -0.00063 -0.00128
O35 0.00073 -0.00344 -0.00150
O36 -0.00269 0.00132 -0.00065
Si1 -0.72169 -0.07656 -0.01152
Si2 0.11210 0.01681 0.01897
Si3 -0.00160 0.03269 0.00720
Si4 0.00540 -0.01016 -0.00093
Si5 0.00466 0.00143 -0.00105
Si6 -0.00283 -0.00122 -0.00450
Si7 0.00472 0.00066 0.00332
Si8 -0.00078 0.00141 0.00636
Si9 0.00032 -0.00135 0.00054
Si10 0.00100 0.00213 -0.00197
Si11 -0.00652 -0.00232 -0.00116
Si12 0.00219 0.00077 -0.00227
Sr1 0.00457 0.00198 -0.00167
Sr2 0.00424 0.00282 0.00263
Sr3 -0.00508 -0.00067 0.01077
Sr4 -0.00611 0.01220 0.00661
Cd1 0.02196 -0.00378 0.01489
Cd2 0.00188 -0.00274 0.00078
Pb1 -0.00191 -0.00313 -0.00079
Pb2 0.05651 0.01666 -0.02938
Pb3 0.00912 -0.01432 0.00186
Pb4 -0.00322 0.00702 -0.00735
Pb5 -0.00446 -0.00555 -0.00592
Pb6 -0.00856 -0.00470 -0.00120

Si1 moved by -0.01500 -0.00001 -0.00001
O1 -0.00028 0.00189 -0.00073
O2 0.00286 -0.00248 -0.00084
O3 -0.26519 -0.10227 -0.15556
O4 -0.00143 -0.00271 0.00014
O5 0.03004 -0.00018 -0.00277
O6 -0.00308 -0.00179 0.00034
O7 0.00380 0.00019 -0.00282
O8 -0.00251 -0.00425 -0.00017
O9 0.00131 -0.00055 0.00010
O10 0.00128 0.00207 -0.00017
O11 0.00728 0.01941 0.00372
O12 0.00237 -0.00582 0.00169
O13 -0.00070 -0.00253 0.00067
O14 -0.00559 -0.00189 0.00053
O15 0.02309 -0.00030 0.01810
O16 0.00639 -0.00459 -0.00490
O17 -0.00227 0.00207 0.00460
O18 0.00044 0.00051 -0.00139
O19 -0.20879 0.07058 0.06509
O20 -0.00081 0.00172 -0.00034
O21 0.00308 0.00211 -0.00009
O22 0.00024 -0.00178 0.00166
O23 -0.00658 0.00411 -0.00088
O24 0.00263 0.00160 0.00404
O25 -0.06430 -0.01035 0.04017
O26 0.00532 0.00044 0.00121
O27 -0.05613 -0.01990 -0.00214
O28 -0.00364 -0.00182 0.00092
O29 -0.00108 -0.00105 0.00148
O30 -0.00122 0.00104 0.00032
O31 0.00566 0.00230 0.00114
O32 0.00031 0.00006 0.00450
O33 -0.00438 -0.00488 0.00458
O34 0.00007 0.00377 -0.00257
O35 -0.00089 0.00238 -0.00037
O36 0.00312 0.00031 -0.00086
Si1 0.71717 0.10114 0.04102
Si2 -0.10902 -0.01392 -0.01741
Si3 -0.00008 -0.03446 -0.00691
Si4 -0.00421 0.01237 0.00068
Si5 -0.00734 -0.00143 -0.00420
Si6 0.00037 0.00043 0.00051
Si7 -0.00202 -0.00066 0.00194
Si8 0.00323 -0.00061 -0.00238
Si9 -0.00148 -0.00090 0.00054
Si10 0.00017 0.00013 0.00093
Si11 0.00626 0.00079 -0.00265
Si12 -0.00378 -0.00392 0.00038
Sr1 -0.00468 -0.00331 0.00285
Sr2 -0.00417 -0.00139 -0.00377
Sr3 0.00330 0.00415 -0.00986
Sr4 0.00785 -0.01570 -0.00743
Cd1 -0.02421 0.00952 -0.01384
Cd2 0.00027 -0.00306 -0.00200
Pb1 0.00138 -0.00245 -0.00357
Pb2 -0.05739 -0.01289 0.03261
Pb3 -0.00895 0.01010 -0.00468
Pb4 0.00372 -0.00144 0.01178
Pb5 0.00770 0.00857 0.00215
Pb6 0.00551 0.00157 0.00492

Si1 moved by -0.00264 0.01477 0.00001
O1 -0.00049 0.00226 0.00052
O2 0.00139 -0.00269 -0.00042
O3 0.04850 0.08651 0.04262
O4 -0.00886 -0.02664 0.00469
O5 0.00515 0.00283 0.00154
O6 0.00008 -0.00484 -0.00008
O7 0.00105 0.00194 -0.00224
O8 0.00231 -0.00347 -0.00394
O9 0.00056 0.00030 0.00123
O10 -0.00033 -0.00089 0.00001
O11 -0.02189 0.02287 0.00303
O12 0.00608 0.00011 0.00350
O13 0.00232 0.00044 0.00143
O14 0.00070 -0.01127 -0.00030
O15 0.00687 0.00750 0.00756
O16 0.00420 0.00838 -0.00553
O17 -0.00990 -0.01001 -0.02247
O18 0.00043 -0.00277 0.00071
O19 -0.10375 0.09977 0.04302
O20 -0.00009 -0.00576 0.00027
O21 0.00161 0.00091 0.00242
O22 -0.00050 -0.00304 0.00239
O23 -0.00329 0.00305 0.00154
O24 -0.00225 -0.00264 -0.00458
O25 -0.00170 0.07289 -0.05776
O26 0.00017 -0.00471 0.00044
O27 0.00537 0.28007 -0.03533
O28 0.00301 -0.00897 -0.00320
O29 -0.00068 0.00089 0.00187
O30 -0.00082 0.00212 0.00145
O31 -0.00061 -0.00457 0.00198
O32 -0.00196 -0.00127 0.00067
O33 0.00171 0.00451 0.00094
O34 -0.00066 0.00288 0.00043
O35 0.00489 -0.00363 0.00305
O36 0.00097 -0.00259 -0.00172
Si1 0.03368 -0.58173 0.00989
Si2 -0.03270 -0.03633 -0.01156
Si3 0.07452 0.05972 0.02040
Si4 -0.01269 0.00649 0.00700
Si5 -0.00083 0.00268 -0.00040
Si6 -0.00258 0.00368 -0.00005
Si7 0.00099 -0.00108 0.00162
Si8 0.00184 -0.00118 -0.00162
Si9 -0.00104 -0.00206 -0.00350
Si10 0.00135 0.00324 -0.00182
Si11 -0.00055 0.01465 -0.00483
Si12 0.00151 0.00481 -0.00076
Sr1 0.00147 0.00085 -0.00163
Sr2 0.00212 -0.00293 0.00070
Sr3 -0.00445 0.00481 -0.01322
Sr4 0.00803 0.01391 0.01178
Cd1 -0.00135 -0.00648 0.00431
Cd2 0.00047 0.00155 0.00134
Pb1 0.00046 -0.00183 -0.00058
Pb2 0.01080 -0.00621 -0.00583
Pb3 -0.00548 0.01513 -0.00147
Pb4 0.00261 -0.00407 0.00093
Pb5 -0.00368 -0.00607 0.01342
Pb6 -0.01409 0.01798 -0.01383

Si1 moved by 0.00264 -0.01477 -0.00001
O1 -0.00167 0.00114 -0.00219
O2 0.00076 -0.00073 0.00209
O3 -0.04584 -0.08571 -0.04029
O4 0.00960 0.02455 -0.00211
O5 -0.00645 -0.00024 -0.00100
O6 -0.00229 0.00578 -0.00186
O7 0.00107 -0.00104 -0.00330
O8 0.00145 -0.00261 0.00416
O9 -0.00035 -0.00221 -0.00122
O10 0.00013 0.00281 -0.00001
O11 0.02126 -0.02448 -0.00153
O12 -0.00632 0.00089 -0.00094
O13 -0.00113 -0.00200 0.00144
O14 -0.00260 0.01213 0.00336
O15 -0.00789 -0.00656 -0.01113
O16 -0.00478 -0.00604 0.00290
O17 0.01013 0.00895 0.01986
O18 0.00125 0.00352 -0.00226
O19 0.10939 -0.09883 -0.04533
O20 0.00070 0.00427 -0.00032
O21 0.00053 0.00151 0.00013
O22 -0.00021 -0.00011 0.00147
O23 -0.00050 0.00300 -0.00176
O24 0.00013 0.00017 0.00198
O25 0.00374 -0.07200 0.05246
O26 0.00121 0.00210 -0.00097
O27 -0.00049 -0.25119 0.03083
O28 -0.00389 0.00962 0.00355
O29 -0.00101 -0.00163 -0.00030
O30 0.00093 -0.00104 0.00041
O31 0.00168 0.00364 0.00165
O32 -0.00017 0.00038 0.00485
O33 -0.00288 -0.00287 -0.00380
O34 0.00135 0.00029 -0.00427
O35 -0.00500 0.00258 -0.00488
O36 -0.00053 0.00428 0.00021
Si1 -0.04470 0.54992 0.00241
Si2 0.03416 0.03934 0.01336
Si3 -0.07523 -0.06081 -0.02025
Si4 0.01372 -0.00448 -0.00718
Si5 -0.00185 -0.00267 -0.00484
Si6 0.00014 -0.00445 -0.00391
Si7 0.00170 0.00108 0.00364
Si8 0.00062 0.00197 0.00558
Si9 -0.00014 -0.00022 0.00452
Si10 -0.00017 -0.00099 0.00076
Si11 0.00028 -0.01627 0.00115
Si12 -0.00319 -0.00798 -0.00113
Sr1 -0.00158 -0.00222 0.00282
Sr2 -0.00202 0.00426 -0.00191
Sr3 0.00279 -0.00120 0.01414
Sr4 -0.00649 -0.01751 -0.01282
Cd1 -0.00080 0.01218 -0.00303
Cd2 0.00171 -0.00732 -0.00254
Pb1 -0.00100 -0.00375 -0.00377
Pb2 -0.01078 0.01055 0.00850
Pb3 0.00579 -0.01935 -0.00133
Pb4 -0.00208 0.00962 0.00353
Pb5 0.00684 0.00903 -0.01700
Pb6 0.01097 -0.02106 0.01743

Si1 moved by -0.00006 -0.00474 0.01423
O1 -0.00149 0.00175 -0.00317
O2 0.00056 -0.00272 -0.00149
O3 0.09553 0.02611 0.13305
O4 0.00389 0.00741 0.00097
O5 0.00314 -0.00221 0.00818
O6 -0.00340 0.00531 0.00245
O7 0.00119 0.00090 -0.00573
O8 0.00349 -0.00494 -0.00597
O9 -0.00017 0.00002 -0.00182
O10 -0.00104 0.00034 -0.00233
O11 0.01178 -0.00095 0.00472
O12 -0.00315 0.00340 0.00452
O13 -0.00154 -0.01101 -0.00816
O14 -0.00114 0.00189 0.00717
O15 -0.00216 -0.00067 0.00935
O16 0.00497 -0.00411 0.00353
O17 0.00273 -0.00003 0.01498
O18 0.00158 0.00056 -0.00481
O19 -0.03678 0.00176 0.06579
O20 0.00258 0.00444 0.00226
O21 -0.00078 0.00316 -0.00539
O22 0.00308 -0.00128 -0.00200
O23 -0.00169 0.00551 -0.00841
O24 -0.00216 -0.00233 -0.00437
O25 -0.03867 -0.09740 0.41621
O26 0.00204 0.00112 0.00116
O27 -0.00188 -0.11448 0.06571
O28 -0.00163 0.00251 0.00591
O29 0.00035 0.00185 -0.00405
O30 -0.00285 -0.00141 -0.00680
O31 0.00071 -0.00056 0.00523
O32 -0.00160 -0.00092 0.00127
O33 -0.00143 0.00373 -0.00955
O34 0.00070 0.00478 -0.00582
O35 -0.00176 -0.00059 -0.00571
O36 0.00092 0.00137 0.00190
Si1 0.01140 0.18946 -0.69927
Si2 -0.01094 0.00382 -0.01701
Si3 -0.02837 -0.02285 -0.02118
Si4 0.00341 0.00374 -0.01265
Si5 0.00016 0.00149 0.00009
Si6 -0.00303 0.00064 0.00706
Si7 0.00242 -0.00070 0.00685
Si8 0.00006 -0.00252 0.01214
Si9 -0.00198 -0.00248 0.00707
Si10 0.00103 -0.00022 0.00926
Si11 0.00109 -0.00844 -0.00808
Si12 -0.00401 -0.00466 -0.00583
Sr1 -0.00063 -0.00250 0.00228
Sr2 0.00130 0.00322 -0.00069
Sr3 0.01758 -0.01376 0.02256
Sr4 0.00291 0.00822 0.00211
Cd1 0.01076 0.00304 0.00790
Cd2 0.00354 -0.00314 -0.00085
Pb1 -0.00158 -0.00142 0.00171
Pb2 -0.03869 -0.00385 -0.01936
Pb3 0.00002 -0.00350 -0.00627
Pb4 -0.00476 0.00008 0.01585
Pb5 0.00148 0.03824 0.01897
Pb6 0.00292 -0.01422 0.00858

Si1 moved by 0.00006 0.00474 -0.01423
O1 -0.00066 0.00165 0.00152
O2 0.00158 -0.00066 0.00317
O3 -0.09558 -0.02884 -0.13023
O4 -0.00321 -0.00958 0.00157
O5 -0.00446 0.00481 -0.00766
O6 0.00122 -0.00432 -0.00432
O7 0.00091 -0.00004 0.00018
O8 0.00027 -0.00108 0.00620
O9 0.00037 -0.00196 0.00183
O10 0.00083 0.00158 0.00232
O11 -0.01213 -0.00067 -0.00322
O12 0.00286 -0.00240 -0.00206
O13 0.00272 0.00946 0.01105
O14 -0.00072 -0.00121 -0.00413
O15 0.00103 0.00158 -0.01284
O16 -0.00562 0.00639 -0.00609
O17 -0.00240 -0.00095 -0.01741
O18 0.00011 0.00019 0.00325
O19 0.03490 -0.00019 -0.06449
O20 -0.00199 -0.00591 -0.00226
O21 0.00285 -0.00074 0.00798
O22 -0.00379 -0.00186 0.00586
O23 -0.00203 0.00054 0.00824
O24 0.00004 -0.00008 0.00179
O25 0.03396 0.08922 -0.37776
O26 -0.00065 -0.00371 -0.00165
O27 0.00312 0.11794 -0.06496
O28 0.00071 -0.00181 -0.00551
O29 -0.00203 -0.00264 0.00566
O30 0.00299 0.00245 0.00867
O31 0.00034 -0.00039 -0.00161
O32 -0.00052 0.00004 0.00428
O33 0.00029 -0.00223 0.00678
O34 0.00000 -0.00169 0.00196
O35 0.00164 -0.00048 0.00384
O36 -0.00049 0.00034 -0.00339
Si1 -0.00105 -0.18300 0.65783
Si2 0.01230 -0.00061 0.01879
Si3 0.02711 0.02079 0.02140
Si4 -0.00219 -0.00181 0.01244
Si5 -0.00284 -0.00150 -0.00536
Si6 0.00060 -0.00145 -0.01105
Si7 0.00030 0.00075 -0.00159
Si8 0.00236 0.00337 -0.00828
Si9 0.00080 0.00024 -0.00602
Si10 0.00015 0.00250 -0.01033
Si11 -0.00137 0.00680 0.00426
Si12 0.00237 0.00147 0.00392
Sr1 0.00053 0.00115 -0.00102
Sr2 -0.00119 -0.00184 -0.00055
Sr3 -0.01917 0.01720 -0.02148
Sr4 -0.00122 -0.01179 -0.00284
Cd1 -0.01310 0.00271 -0.00662
Cd2 -0.00135 -0.00267 -0.00041
Pb1 0.00103 -0.00420 -0.00611
Pb2 0.03835 0.00809 0.02200
Pb3 0.00019 -0.00069 0.00345
Pb4 0.00540 0.00556 -0.01159
Pb5 0.00161 -0.03508 -0.02261
Pb6 -0.00609 0.01126 -0.00481

Si2 moved by 0.01500 0.00001 0.00001
O1 -0.00218 0.00184 -0.00102
O2 0.00474 -0.00135 0.00206
O3 -0.02971 -0.00143 -0.00195
O4 0.00073 0.00526 0.00000
O5 0.28310 -0.10282 -0.15868
O6 0.00060 -0.00125 -0.00125
O7 0.00543 -0.00344 0.00388
O8 0.00031 -0.00417 -0.00329
O9 -0.00013 -0.00187 0.00017
O10 0.00103 0.00233 0.00023
O11 0.05507 -0.02246 0.00007
O12 -0.00436 -0.00675 0.00216
O13 0.00122 -0.00001 0.00200
O14 0.00053 -0.00368 0.00216
O15 0.06350 -0.00578 0.02796
O16 -0.00817 -0.00602 -0.00633
O17 0.00083 0.00294 0.00396
O18 0.00164 0.00025 -0.00102
O19 0.19370 0.06889 0.06538
O20 -0.00246 -0.00001 0.00047
O21 0.00464 0.00233 0.00102
O22 -0.00163 -0.00208 0.00129
O23 -0.00491 0.00379 -0.00198
O24 -0.00358 0.00218 0.00334
O25 -0.02363 -0.00078 0.01849
O26 0.00264 0.00059 0.00024
O27 -0.00781 0.02065 0.00214
O28 -0.00420 -0.00220 0.00034
O29 -0.00179 -0.00048 0.00049
O30 0.00097 0.00091 0.00031
O31 0.00107 0.00106 0.00220
O32 -0.00022 -0.00064 0.00388
O33 -0.00302 0.00004 -0.00161
O34 0.00076 0.00390 -0.00224
O35 -0.00130 -0.00084 -0.00199
O36 0.00250 -0.00043 -0.00021
Si1 0.11001 -0.01362 -0.01485
Si2 -0.71174 0.10598 0.04953
Si3 0.00108 -0.03873 -0.00448
Si4 0.00619 0.01490 -0.00022
Si5 -0.00437 -0.00238 -0.00604
Si6 -0.00466 0.00070 -0.00087
Si7 -0.00017 -0.00100 -0.00167
Si8 0.00451 0.00018 0.00150
Si9 0.00060 -0.00015 0.00212
Si10 -0.00064 0.00002 0.00025
Si11 0.00287 0.00216 -0.00428
Si12 0.00017 -0.00278 -0.00064
Sr1 -0.00375 0.00015 0.00172
Sr2 -0.00480 0.00454 0.00335
Sr3 -0.00311 0.00476 -0.00956
Sr4 0.00958 0.00093 0.00174
Cd1 0.02167 0.00989 -0.01771
Cd2 -0.00049 -0.00414 -0.00101
Pb1 0.00307 -0.00239 -0.00210
Pb2 0.05607 -0.01383 0.03165
Pb3 -0.01626 -0.00832 -0.00062
Pb4 -0.00262 -0.00223 0.01133
Pb5 0.00676 -0.00088 -0.00569
Pb6 0.00411 -0.00224 0.00386

Si2 moved by -0.01500 -0.00001 -0.00001
O1 0.00003 0.00157 -0.00066
O2 -0.00260 -0.00206 -0.00040
O3 0.03172 0.00057 0.00393
O4 -0.00021 -0.00746 0.00257
O5 -0.26454 0.09412 0.14459
O6 -0.00279 0.00218 -0.00064
O7 -0.00330 0.00433 -0.00943
O8 0.00346 -0.00189 0.00349
O9 0.00035 -0.00004 -0.00016
O10 -0.00124 -0.00041 -0.00024
O11 -0.05487 0.01841 0.00152
O12 0.00406 0.00766 0.00040
O13 -0.00005 -0.00161 0.00084
O14 -0.00242 0.00437 0.00089
O15 -0.06540 0.00713 -0.03507
O16 0.00746 0.00818 0.00364
O17 -0.00066 -0.00391 -0.00639
O18 0.00004 0.00050 -0.00054
O19 -0.21369 -0.07684 -0.07384
O20 0.00302 -0.00148 -0.00049
O21 -0.00252 0.00009 0.00154
O22 0.00094 -0.00107 0.00255
O23 0.00112 0.00228 0.00176
O24 0.00148 -0.00462 -0.00595
O25 0.02563 0.00007 -0.02163
O26 -0.00123 -0.00316 -0.00075
O27 0.00864 -0.02150 -0.00252
O28 0.00327 0.00278 0.00004
O29 0.00011 -0.00027 0.00107
O30 -0.00088 0.00016 0.00153
O31 0.00000 -0.00200 0.00144
O32 -0.00190 -0.00025 0.00166
O33 0.00183 0.00154 -0.00124
O34 -0.00007 -0.00076 -0.00162
O35 0.00119 -0.00022 0.00013
O36 -0.00201 0.00210 -0.00128
Si1 -0.11117 0.01484 0.01825
Si2 0.71353 -0.07966 -0.02110
Si3 -0.00171 0.03697 0.00473
Si4 -0.00505 -0.01264 -0.00004
Si5 0.00168 0.00239 0.00080
Si6 0.00222 -0.00148 -0.00308
Si7 0.00285 0.00101 0.00693
Si8 -0.00206 0.00059 0.00247
Si9 -0.00179 -0.00211 -0.00106
Si10 0.00183 0.00224 -0.00129
Si11 -0.00311 -0.00368 0.00049
Si12 -0.00180 -0.00042 -0.00126
Sr1 0.00358 -0.00155 -0.00047
Sr2 0.00481 -0.00319 -0.00463
Sr3 0.00148 -0.00128 0.01046
Sr4 -0.00788 -0.00445 -0.00256
Cd1 -0.02373 -0.00416 0.01874
Cd2 0.00266 -0.00164 -0.00022
Pb1 -0.00363 -0.00320 -0.00226
Pb2 -0.05559 0.01755 -0.02843
Pb3 0.01647 0.00433 -0.00219
Pb4 0.00320 0.00781 -0.00689
Pb5 -0.00354 0.00406 0.00210
Pb6 -0.00725 -0.00081 -0.00022

Si2 moved by -0.00264 0.01477 0.00001
O1 -0.00119 0.00200 0.00041
O2 -0.00003 -0.00274 -0.00205
O3 0.00454 0.00171 0.00246
O4 0.01066 -0.03816 0.00580
O5 -0.14666 0.11464 0.08863
O6 -0.00272 -0.00364 0.00082
O7 -0.00260 0.00537 -0.00180
O8 0.00207 -0.00248 -0.00165
O9 0.00044 0.00004 0.00137
O10 -0.00020 -0.00176 0.00015
O11 -0.02416 0.29091 -0.04362
O12 -0.00718 0.00265 0.00449
O13 0.00115 -0.00155 -0.00049
O14 -0.00348 -0.00365 0.00137
O15 -0.01876 0.07696 -0.07524
O16 -0.00384 0.01131 -0.00402
O17 0.01445 -0.01137 -0.02282
O18 0.00056 -0.00143 -0.00075
O19 0.03387 0.07458 0.02125
O20 -0.00038 -0.00478 -0.00019
O21 0.00084 0.00058 0.00311
O22 0.00032 -0.00232 0.00164
O23 -0.00133 0.00236 0.00196
O24 0.00003 -0.00370 -0.00552
O25 0.00145 0.00736 0.00129
O26 0.00287 -0.00662 0.00141
O27 0.02500 0.01498 0.00205
O28 -0.00130 -0.00302 -0.00059
O29 -0.00054 0.00093 0.00116
O30 -0.00086 0.00202 0.00180
O31 0.00259 -0.00706 0.00191
O32 -0.00190 -0.00098 0.00063
O33 0.00010 0.00250 -0.00105
O34 0.00131 0.00140 0.00095
O35 -0.00071 -0.00212 0.00133
O36 -0.00515 -0.00896 -0.00425
Si1 -0.00396 -0.03206 -0.00457
Si2 0.21593 -0.62432 0.01800
Si3 -0.07886 0.07634 0.01990
Si4 0.01481 0.00274 0.00557
Si5 -0.00105 0.00347 0.00123
Si6 0.00074 0.00150 0.00080
Si7 0.00164 -0.00023 0.00079
Si8 0.00033 -0.00067 0.00128
Si9 -0.00114 -0.00259 -0.00188
Si10 0.00064 0.00423 -0.00182
Si11 0.00162 0.00550 -0.00237
Si12 -0.00212 0.01139 -0.00131
Sr1 0.00751 0.01441 -0.01303
Sr2 0.00530 -0.00320 0.01469
Sr3 0.00400 0.00394 -0.00899
Sr4 0.00028 0.00218 0.00163
Cd1 -0.00649 -0.00859 0.00946
Cd2 0.00125 0.00237 0.00079
Pb1 -0.00107 -0.00184 -0.00067
Pb2 -0.02929 -0.00041 -0.01545
Pb3 0.00014 0.04357 -0.00400
Pb4 -0.00176 -0.00218 -0.00276
Pb5 -0.00378 -0.00332 0.00226
Pb6 -0.00390 0.00180 -0.00148

Si2 moved by 0.00264 -0.01477 -0.00001
O1 -0.00096 0.00139 -0.00209
O2 0.00218 -0.00068 0.00374
O3 -0.00242 -0.00265 -0.00054
O4 -0.01015 0.03637 -0.00328
O5 0.15259 -0.11217 -0.09270
O6 0.00062 0.00458 -0.00279
O7 0.00470 -0.00443 -0.00377
O8 0.00170 -0.00360 0.00184
O9 -0.00022 -0.00194 -0.00134
O10 0.00000 0.00368 -0.00013
O11 0.02024 -0.26074 0.03970
O12 0.00685 -0.00160 -0.00196
O13 0.00005 -0.00002 0.00334
O14 0.00172 0.00439 0.00167
O15 0.01747 -0.07429 0.07030
O16 0.00323 -0.00897 0.00143
O17 -0.01404 0.01032 0.02016
O18 0.00113 0.00219 -0.00079
O19 -0.03403 -0.07174 -0.02115
O20 0.00093 0.00324 0.00013
O21 0.00129 0.00182 -0.00057
O22 -0.00102 -0.00082 0.00222
O23 -0.00247 0.00370 -0.00218
O24 -0.00215 0.00122 0.00291
O25 0.00030 -0.00801 -0.00422
O26 -0.00155 0.00403 -0.00200
O27 -0.02389 -0.01542 -0.00243
O28 0.00040 0.00372 0.00097
O29 -0.00115 -0.00166 0.00041
O30 0.00097 -0.00094 0.00008
O31 -0.00166 0.00615 0.00170
O32 -0.00024 0.00010 0.00489
O33 -0.00127 -0.00089 -0.00181
O34 -0.00061 0.00177 -0.00478
O35 0.00060 0.00106 -0.00315
O36 0.00553 0.01064 0.00274
Si1 0.00461 0.03319 0.00830
Si2 -0.21810 0.59164 -0.00502
Si3 0.07717 -0.07728 -0.01964
Si4 -0.01358 -0.00086 -0.00577
Si5 -0.00161 -0.00344 -0.00648
Si6 -0.00321 -0.00226 -0.00477
Si7 0.00105 0.00025 0.00448
Si8 0.00213 0.00145 0.00269
Si9 -0.00005 0.00030 0.00290
Si10 0.00054 -0.00199 0.00074
Si11 -0.00194 -0.00708 -0.00138
Si12 0.00057 -0.01455 -0.00052
Sr1 -0.00758 -0.01576 0.01416
Sr2 -0.00514 0.00448 -0.01579
Sr3 -0.00572 -0.00031 0.00980
Sr4 0.00144 -0.00562 -0.00247
Cd1 0.00425 0.01431 -0.00811
Cd2 0.00092 -0.00814 -0.00195
Pb1 0.00053 -0.00375 -0.00368
Pb2 0.02915 0.00487 0.01824
Pb3 0.00002 -0.04837 0.00136
Pb4 0.00232 0.00772 0.00722
Pb5 0.00689 0.00632 -0.00592
Pb6 0.00069 -0.00493 0.00509

Si2 moved by -0.00006 -0.00474 0.01423
O1 -0.00127 0.00189 -0.00276
O2 0.00160 -0.00365 -0.00208
O3 -0.00328 -0.00315 0.00715
O4 -0.00403 0.01103 -0.00021
O5 -0.09679 0.02334 0.12932
O6 -0.00015 0.00582 0.00273
O7 0.00214 0.00185 -0.01121
O8 0.00083 -0.00452 -0.00169
O9 -0.00179 0.00093 -0.00559
O10 -0.00038 0.00048 -0.00245
O11 0.00245 -0.12326 0.07335
O12 0.00423 0.00312 0.00405
O13 0.00055 -0.00135 -0.00052
O14 -0.00073 0.00036 0.00410
O15 0.02616 -0.08757 0.42492
O16 -0.00766 -0.00523 0.00477
O17 -0.00394 -0.00079 0.01305
O18 0.00167 -0.00056 -0.00314
O19 0.03765 0.00299 0.06832
O20 0.00030 0.00141 0.00074
O21 0.00073 0.00391 -0.00695
O22 -0.00270 -0.00212 -0.00087
O23 -0.00142 0.00591 -0.00765
O24 -0.00062 -0.00242 -0.00368
O25 0.00252 -0.00212 0.00858
O26 -0.00049 0.00199 0.00204
O27 -0.01209 -0.00020 0.00321
O28 -0.00005 0.00044 0.00286
O29 -0.00132 0.00053 -0.00046
O30 0.00382 -0.00244 -0.00729
O31 0.00009 0.00099 0.00436
O32 -0.00013 -0.00367 -0.00121
O33 -0.00029 0.00130 -0.00398
O34 -0.00019 0.00487 -0.00579
O35 -0.00029 0.00010 -0.00410
O36 0.00224 0.00322 0.00385
Si1 0.01226 0.00319 -0.01590
Si2 0.00411 0.21035 -0.70260
Si3 0.02873 -0.02378 -0.02042
Si4 -0.00387 0.00493 -0.01230
Si5 -0.00286 0.00208 0.00224
Si6 -0.00034 0.00193 0.00131
Si7 0.00283 -0.00340 0.01296
Si8 0.00104 -0.00050 0.00509
Si9 0.00166 -0.00113 0.00526
Si10 0.00023 0.00017 0.00859
Si11 -0.00215 -0.00302 -0.00650
Si12 -0.00014 -0.00600 -0.00412
Sr1 -0.00283 -0.01135 0.00687
Sr2 0.00377 0.02449 0.01445
Sr3 -0.02100 -0.01393 0.02229
Sr4 0.00109 -0.00067 -0.00029
Cd1 -0.01376 0.00363 0.00926
Cd2 0.00110 -0.00539 0.00040
Pb1 0.00047 -0.00158 -0.00002
Pb2 0.03569 -0.00351 -0.01794
Pb3 0.00158 -0.01175 -0.01236
Pb4 0.00594 0.00018 0.01587
Pb5 -0.00006 0.00589 -0.00187
Pb6 -0.00087 -0.00427 0.00394

Si2 moved by 0.00006 0.00474 -0.01423
O1 -0.00091 0.00151 0.00111
O2 0.00055 0.00028 0.00378
O3 0.00538 0.00223 -0.00527
O4 0.00459 -0.01321 0.00274
O5 0.09704 -0.02230 -0.12752
O6 -0.00201 -0.00485 -0.00459
O7 -0.00005 -0.00100 0.00577
O8 0.00296 -0.00151 0.00189
O9 0.00199 -0.00289 0.00564
O10 0.00017 0.00145 0.00244
O11 -0.00341 0.12642 -0.07082
O12 -0.00453 -0.00213 -0.00159
O13 0.00063 -0.00021 0.00340
O14 -0.00114 0.00033 -0.00105
O15 -0.02249 0.08074 -0.38650
O16 0.00702 0.00751 -0.00731
O17 0.00424 -0.00022 -0.01548
O18 0.00003 0.00132 0.00157
O19 -0.03713 -0.00145 -0.06707
O20 0.00028 -0.00292 -0.00075
O21 0.00135 -0.00149 0.00956
O22 0.00199 -0.00101 0.00473
O23 -0.00227 0.00014 0.00747
O24 -0.00151 0.00001 0.00111
O25 -0.00058 0.00141 -0.01151
O26 0.00187 -0.00459 -0.00253
O27 0.01293 -0.00037 -0.00361
O28 -0.00085 0.00023 -0.00247
O29 -0.00036 -0.00130 0.00202
O30 -0.00368 0.00348 0.00913
O31 0.00095 -0.00194 -0.00075
O32 -0.00200 0.00278 0.00676
O33 -0.00088 0.00026 0.00109
O34 0.00090 -0.00179 0.00193
O35 0.00015 -0.00117 0.00223
O36 -0.00180 -0.00151 -0.00533
Si1 -0.01174 -0.00162 0.01959
Si2 -0.00971 -0.20308 0.65865
Si3 -0.02980 0.02170 0.02062
Si4 0.00497 -0.00298 0.01209
Si5 0.00020 -0.00211 -0.00751
Si6 -0.00213 -0.00274 -0.00530
Si7 -0.00011 0.00346 -0.00781
Si8 0.00138 0.00133 -0.00110
Si9 -0.00284 -0.00112 -0.00420
Si10 0.00095 0.00211 -0.00965
Si11 0.00185 0.00145 0.00269
Si12 -0.00147 0.00282 0.00223
Sr1 0.00274 0.01010 -0.00561
Sr2 -0.00360 -0.02302 -0.01560
Sr3 0.01917 0.01736 -0.02127
Sr4 0.00062 -0.00284 -0.00048
Cd1 0.01184 0.00214 -0.00801
Cd2 0.00108 -0.00041 -0.00167
Pb1 -0.00101 -0.00403 -0.00437
Pb2 -0.03583 0.00772 0.02061
Pb3 -0.00138 0.00770 0.00953
Pb4 -0.00551 0.00545 -0.01162
Pb5 0.00318 -0.00280 -0.00185
Pb6 -0.00228 0.00120 -0.00020

Si3 moved by 0.01500 0.00001 0.00001
O1 -0.00274 0.00155 -0.00113
O2 0.00196 -0.00133 0.00140
O3 -0.01024 -0.01413 -0.00092
O4 0.05264 0.00465 -0.00598
O5 -0.01293 0.01466 0.00159
O6 0.00108 0.00336 -0.00015
O7 0.00004 0.00131 0.00127
O8 0.00191 -0.00252 -0.00010
O9 -0.00085 -0.00181 -0.00042
O10 0.00045 0.00068 0.00070
O11 0.18856 -0.08746 -0.05794
O12 -0.01391 0.00032 0.00223
O13 0.00132 0.00075 0.00218
O14 0.00026 0.00355 0.00169
O15 -0.00252 0.01706 -0.01390
O16 -0.00965 0.00135 -0.00129
O17 0.05846 -0.00083 -0.00647
O18 0.00201 0.00128 -0.00174
O19 0.03172 0.00141 0.00052
O20 -0.00563 -0.00156 -0.00006
O21 0.00206 0.00161 0.00169
O22 -0.00134 -0.00151 0.00098
O23 -0.00068 0.00258 -0.00032
O24 -0.00202 -0.00113 -0.00121
O25 -0.00240 -0.01542 0.01130
O26 0.00217 -0.00385 -0.00127
O27 0.17733 0.08345 0.05094
O28 -0.01472 0.00462 0.00299
O29 -0.00147 -0.00019 -0.00006
O30 0.00255 0.00002 0.00134
O31 0.00043 -0.00410 0.00316
O32 -0.00046 -0.00092 0.00253
O33 -0.00183 -0.00002 -0.00494
O34 0.00315 0.00112 -0.00109
O35 -0.00626 -0.00020 -0.00306
O36 -0.01481 -0.00578 -0.00341
Si1 -0.00071 0.07665 -0.00219
Si2 0.00229 -0.07747 0.00538
Si3 -0.51519 -0.00070 0.02290
Si4 0.03674 0.00125 -0.00106
Si5 -0.00119 0.00007 -0.00263
Si6 -0.00177 -0.00160 -0.00309
Si7 0.00217 0.00000 0.00032
Si8 0.00168 0.00116 0.00504
Si9 0.00088 -0.00070 0.00293
Si10 -0.00122 0.00165 -0.00112
Si11 0.00473 -0.01315 -0.00312
Si12 0.00475 0.01404 -0.00046
Sr1 0.01239 0.01336 -0.02178
Sr2 0.00373 -0.00060 0.01708
Sr3 -0.00529 0.00142 0.00056
Sr4 0.00251 -0.00072 -0.00005
Cd1 0.00786 0.00290 -0.00044
Cd2 -0.00155 -0.00420 -0.00037
Pb1 0.00107 -0.00265 -0.00173
Pb2 0.01327 0.00246 0.00149
Pb3 -0.00401 -0.00410 -0.00117
Pb4 -0.00568 0.00238 0.00146
Pb5 0.00405 0.00194 -0.02129
Pb6 0.01481 -0.01595 0.02230

Si3 moved by -0.01500 -0.00001 -0.00001
O1 0.00058 0.00185 -0.00055
O2 0.00019 -0.00208 0.00027
O3 0.01229 0.01302 0.00283
O4 -0.05227 -0.01020 0.01054
O5 0.01168 -0.01221 -0.00106
O6 -0.00335 -0.00245 -0.00176
O7 0.00210 -0.00041 -0.00681
O8 0.00184 -0.00355 0.00031
O9 0.00105 -0.00010 0.00042
O10 -0.00064 0.00125 -0.00070
O11 -0.17625 0.07454 0.05332
O12 0.01357 0.00071 0.00042
O13 -0.00018 -0.00234 0.00070
O14 -0.00218 -0.00289 0.00141
O15 0.00151 -0.01607 0.01028
O16 0.00901 0.00105 -0.00135
O17 -0.05807 -0.00076 0.00010
O18 -0.00033 -0.00053 0.00018
O19 -0.03229 0.00022 -0.00048
O20 0.00618 -0.00007 0.00003
O21 0.00007 0.00082 0.00087
O22 0.00062 -0.00163 0.00288
O23 -0.00311 0.00348 0.00010
O24 -0.00009 -0.00130 -0.00135
O25 0.00424 0.01474 -0.01435
O26 -0.00067 0.00125 0.00074
O27 -0.18877 -0.09565 -0.05740
O28 0.01397 -0.00410 -0.00268
O29 -0.00022 -0.00056 0.00163
O30 -0.00245 0.00104 0.00052
O31 0.00067 0.00311 0.00051
O32 -0.00163 0.00003 0.00303
O33 0.00064 0.00162 0.00208
O34 -0.00246 0.00203 -0.00279
O35 0.00614 -0.00086 0.00124
O36 0.01503 0.00730 0.00185
Si1 0.00084 -0.07528 0.00577
Si2 -0.00053 0.08042 -0.00372
Si3 0.51373 0.02618 -0.00781
Si4 -0.03554 0.00041 0.00071
Si5 -0.00151 -0.00008 -0.00264
Si6 -0.00067 0.00082 -0.00089
Si7 0.00050 0.00000 0.00493
Si8 0.00078 -0.00037 -0.00107
Si9 -0.00206 -0.00157 -0.00190
Si10 0.00241 0.00059 0.00008
Si11 -0.00488 0.01195 -0.00069
Si12 -0.00649 -0.01681 -0.00145
Sr1 -0.01249 -0.01464 0.02267
Sr2 -0.00371 0.00188 -0.01809
Sr3 0.00359 0.00213 0.00027
Sr4 -0.00081 -0.00278 -0.00079
Cd1 -0.01004 0.00285 0.00168
Cd2 0.00372 -0.00167 -0.00092
Pb1 -0.00161 -0.00294 -0.00261
Pb2 -0.01349 0.00172 0.00125
Pb3 0.00423 -0.00032 -0.00164
Pb4 0.00623 0.00323 0.00298
Pb5 -0.00070 0.00109 0.01778
Pb6 -0.01791 0.01291 -0.01887

Si3 moved by -0.00264 0.01477 0.00001
O1 -0.00069 0.00135 -0.00123
O2 0.00154 -0.00337 0.00074
O3 -0.00543 -0.00753 -0.00195
O4 0.00442 0.31980 -0.17922
O5 0.00802 -0.01424 -0.00197
O6 0.00283 -0.00497 -0.00651
O7 0.00174 0.00266 -0.00539
O8 0.00134 -0.00487 -0.00048
O9 0.00071 0.00056 0.00104
O10 -0.00020 0.00000 0.00190
O11 -0.11360 0.12098 0.04054
O12 0.00431 0.00885 -0.00250
O13 0.00084 0.00077 0.00203
O14 0.00559 -0.00343 0.00381
O15 0.00567 -0.01505 0.01075
O16 0.00246 0.00471 0.00146
O17 -0.00830 0.06604 0.03680
O18 0.00131 -0.00024 0.00023
O19 -0.00337 -0.02067 -0.00193
O20 0.00090 -0.00226 -0.00213
O21 0.00240 -0.00001 -0.00059
O22 0.00026 -0.00171 0.00290
O23 -0.00424 0.00303 -0.00080
O24 -0.00099 -0.00318 -0.00235
O25 -0.00461 -0.00693 0.00914
O26 -0.00441 -0.00661 -0.00583
O27 0.05749 0.10297 0.02391
O28 0.00679 0.00777 0.00026
O29 -0.00098 0.00131 0.00147
O30 -0.00020 0.00189 0.00243
O31 -0.00753 -0.00522 0.00201
O32 -0.00150 -0.00008 0.00261
O33 -0.00065 0.00672 -0.00084
O34 0.00034 0.00609 0.00335
O35 0.00160 -0.00215 0.00263
O36 -0.00258 0.01093 0.00004
Si1 0.03293 0.05354 0.00202
Si2 -0.03628 0.08533 -0.00042
Si3 0.07194 -0.71566 0.08458
Si4 -0.00537 -0.01649 -0.00696
Si5 -0.00090 0.00290 -0.00261
Si6 -0.00209 0.00227 -0.00211
Si7 0.00082 -0.00074 0.00375
Si8 0.00190 -0.00086 0.00067
Si9 -0.00104 -0.00305 -0.00323
Si10 0.00013 0.00140 -0.00494
Si11 -0.01215 0.00496 0.00232
Si12 0.01180 -0.00011 0.00452
Sr1 0.01148 -0.01818 -0.00377
Sr2 -0.00205 -0.00540 -0.01277
Sr3 -0.00045 0.00807 -0.00365
Sr4 0.00153 0.00459 -0.00129
Cd1 -0.00273 0.00281 0.00624
Cd2 0.00107 -0.00174 0.00963
Pb1 0.00014 -0.00221 -0.00084
Pb2 -0.00066 0.00865 -0.00085
Pb3 -0.00143 0.05341 -0.00087
Pb4 0.00173 0.00017 0.00997
Pb5 -0.00117 -0.00835 -0.00801
Pb6 -0.02042 -0.01924 -0.00770

Si3 moved by 0.00264 -0.01477 -0.00001
O1 -0.00148 0.00205 -0.00046
O2 0.00062 -0.00003 0.00094
O3 0.00757 0.00646 0.00387
O4 -0.00178 -0.29834 0.16303
O5 -0.00938 0.01667 0.00252
O6 -0.00499 0.00585 0.00461
O7 0.00039 -0.00179 -0.00018
O8 0.00243 -0.00118 0.00070
O9 -0.00051 -0.00250 -0.00105
O10 0.00000 0.00195 -0.00192
O11 0.12399 -0.12850 -0.04352
O12 -0.00461 -0.00784 0.00501
O13 0.00033 -0.00232 0.00084
O14 -0.00743 0.00415 -0.00071
O15 -0.00682 0.01604 -0.01439
O16 -0.00310 -0.00248 -0.00403
O17 0.00879 -0.06789 -0.04283
O18 0.00038 0.00101 -0.00180
O19 0.00287 0.02215 0.00197
O20 -0.00032 0.00077 0.00211
O21 -0.00028 0.00242 0.00313
O22 -0.00098 -0.00142 0.00097
O23 0.00047 0.00302 0.00057
O24 -0.00113 0.00076 -0.00021
O25 0.00655 0.00616 -0.01218
O26 0.00577 0.00400 0.00532
O27 -0.05985 -0.10447 -0.02574
O28 -0.00759 -0.00703 0.00013
O29 -0.00072 -0.00208 0.00009
O30 0.00034 -0.00086 -0.00058
O31 0.00856 0.00431 0.00165
O32 -0.00062 -0.00079 0.00294
O33 -0.00052 -0.00514 -0.00204
O34 0.00036 -0.00297 -0.00722
O35 -0.00173 0.00111 -0.00449
O36 0.00303 -0.00919 -0.00153
Si1 -0.03339 -0.05210 0.00161
Si2 0.03883 -0.08276 0.00198
Si3 -0.08324 0.69813 -0.05563
Si4 0.00648 0.01838 0.00665
Si5 -0.00179 -0.00293 -0.00265
Si6 -0.00037 -0.00308 -0.00186
Si7 0.00189 0.00076 0.00154
Si8 0.00055 0.00168 0.00332
Si9 -0.00013 0.00080 0.00429
Si10 0.00105 0.00085 0.00391
Si11 0.01173 -0.00647 -0.00610
Si12 -0.01332 -0.00313 -0.00642
Sr1 -0.01168 0.01674 0.00508
Sr2 0.00217 0.00685 0.01158
Sr3 -0.00128 -0.00454 0.00455
Sr4 0.00016 -0.00813 0.00044
Cd1 0.00057 0.00301 -0.00499
Cd2 0.00113 -0.00405 -0.01073
Pb1 -0.00068 -0.00340 -0.00352
Pb2 0.00048 -0.00439 0.00360
Pb3 0.00169 -0.05727 -0.00219
Pb4 -0.00120 0.00547 -0.00556
Pb5 0.00439 0.01150 0.00424
Pb6 0.01735 0.01601 0.01140

Si3 moved by -0.00006 -0.00474 0.01423
O1 -0.00118 0.00177 -0.00233
O2 0.00100 -0.00208 -0.00303
O3 0.00061 -0.00177 0.00298
O4 -0.01473 -0.24781 0.21394
O5 0.00298 0.00369 0.00158
O6 -0.00085 -0.00364 0.00831
O7 0.00160 -0.00150 -0.00680
O8 0.00263 -0.00399 -0.00481
O9 -0.00018 0.00125 -0.00358
O10 -0.00031 0.00373 -0.00563
O11 -0.02404 -0.00649 0.06286
O12 -0.00087 -0.00122 0.00823
O13 0.00387 -0.00313 -0.00825
O14 -0.00716 0.00255 0.00594
O15 -0.00455 0.00523 0.00746
O16 0.00101 0.00196 0.00546
O17 0.00704 0.02294 0.40949
O18 0.00054 0.00303 -0.00682
O19 -0.00310 -0.00030 0.00283
O20 0.00071 -0.00200 0.00309
O21 0.00137 -0.00010 -0.00190
O22 0.00286 -0.00149 -0.00621
O23 -0.00270 0.00295 -0.00302
O24 -0.00180 -0.00183 -0.00597
O25 0.00410 0.00211 0.00815
O26 0.00091 -0.00537 0.01055
O27 0.02232 -0.00328 0.05993
O28 0.00309 -0.00395 0.00722
O29 0.00041 0.00377 -0.00528
O30 -0.00122 0.00534 -0.01129
O31 0.00777 0.00388 0.00653
O32 -0.00453 -0.00207 -0.00667
O33 -0.00127 -0.00310 -0.00618
O34 -0.00032 0.00334 -0.01324
O35 -0.00283 0.00310 -0.01079
O36 -0.00198 -0.00362 0.00689
Si1 -0.00368 0.00017 -0.01240
Si2 0.00832 -0.00226 -0.01354
Si3 0.01997 0.28026 -0.80344
Si4 -0.00051 -0.00014 -0.01139
Si5 -0.00237 -0.00190 0.00686
Si6 -0.00026 -0.00163 0.00877
Si7 0.00115 -0.00104 0.00731
Si8 0.00237 -0.00271 0.00737
Si9 -0.00224 -0.00475 0.01369
Si10 0.00135 -0.00407 0.01569
Si11 0.00267 0.00482 -0.01348
Si12 -0.00527 0.00243 -0.01309
Sr1 -0.02419 -0.00349 0.01985
Sr2 0.02204 -0.00796 0.01404
Sr3 -0.00031 -0.00394 0.00076
Sr4 0.00089 -0.00510 0.00276
Cd1 -0.00162 0.00458 0.00184
Cd2 0.00237 0.02090 0.00871
Pb1 -0.00018 0.00167 0.00050
Pb2 -0.00268 -0.00141 -0.00365
Pb3 0.00080 -0.03960 -0.01147
Pb4 0.00039 0.00819 0.00863
Pb5 -0.03603 -0.01448 0.02653
Pb6 0.02586 -0.00045 0.01950

Si3 moved by 0.00006 0.00474 -0.01423
O1 -0.00099 0.00165 0.00067
O2 0.00115 -0.00133 0.00470
O3 0.00148 0.00073 -0.00108
O4 0.01633 0.26949 -0.22289
O5 -0.00426 -0.00116 -0.00106
O6 -0.00135 0.00461 -0.01019
O7 0.00051 0.00242 0.00125
O8 0.00115 -0.00206 0.00502
O9 0.00038 -0.00316 0.00359
O10 0.00010 -0.00186 0.00563
O11 0.02215 0.00611 -0.06027
O12 0.00060 0.00226 -0.00581
O13 -0.00275 0.00153 0.01118
O14 0.00527 -0.00187 -0.00294
O15 0.00346 -0.00422 -0.01095
O16 -0.00164 0.00029 -0.00801
O17 -0.00697 -0.01746 -0.37557
O18 0.00116 -0.00233 0.00526
O19 0.00253 0.00168 -0.00279
O20 -0.00016 0.00051 -0.00311
O21 0.00076 0.00253 0.00449
O22 -0.00356 -0.00167 0.01005
O23 -0.00107 0.00312 0.00283
O24 -0.00032 -0.00060 0.00340
O25 -0.00220 -0.00282 -0.01109
O26 0.00051 0.00280 -0.01106
O27 -0.01987 0.00396 -0.05916
O28 -0.00402 0.00462 -0.00680
O29 -0.00209 -0.00451 0.00685
O30 0.00137 -0.00431 0.01314
O31 -0.00671 -0.00484 -0.00295
O32 0.00246 0.00116 0.01226
O33 0.00010 0.00472 0.00332
O34 0.00104 -0.00021 0.00950
O35 0.00272 -0.00418 0.00897
O36 0.00239 0.00531 -0.00836
Si1 0.00412 0.00160 0.01595
Si2 -0.00686 0.00559 0.01515
Si3 -0.02195 -0.31560 0.77636
Si4 0.00169 0.00213 0.01117
Si5 -0.00030 0.00194 -0.01213
Si6 -0.00220 0.00088 -0.01277
Si7 0.00154 0.00102 -0.00206
Si8 0.00008 0.00348 -0.00341
Si9 0.00107 0.00248 -0.01267
Si10 -0.00017 0.00644 -0.01677
Si11 -0.00289 -0.00643 0.00972
Si12 0.00363 -0.00565 0.01124
Sr1 0.02455 0.00224 -0.01881
Sr2 -0.02171 0.00932 -0.01507
Sr3 -0.00139 0.00742 0.00004
Sr4 0.00082 0.00159 -0.00355
Cd1 -0.00056 0.00118 -0.00055
Cd2 -0.00021 -0.02670 -0.00996
Pb1 -0.00036 -0.00725 -0.00489
Pb2 0.00246 0.00564 0.00638
Pb3 -0.00060 0.03550 0.00868
Pb4 0.00015 -0.00270 -0.00428
Pb5 0.03883 0.01758 -0.02992
Pb6 -0.02937 -0.00261 -0.01586

Si5 moved by 0.01500 0.00001 0.00001
O1 0.00025 -0.00303 0.00060
O2 0.22454 -0.07828 -0.06340
O3 -0.00369 -0.00282 -0.00511
O4 0.00020 -0.00200 0.00171
O5 0.00566 0.00188 -0.00202
O6 -0.00345 0.00013 -0.00196
O7 0.00793 -0.00028 -0.00057
O8 -0.02783 -0.00101 0.00020
O9 0.00324 0.00074 -0.00034
O10 0.05721 0.01439 0.00206
O11 0.00036 -0.00113 0.00125
O12 -0.00105 -0.00085 0.00160
O13 -0.01739 -0.00251 -0.02180
O14 -0.00431 0.00178 -0.00052
O15 0.00088 0.00082 -0.00232
O16 -0.00129 0.00102 -0.00131
O17 0.00142 -0.00001 -0.00019
O18 -0.00648 -0.02113 -0.00320
O19 -0.00167 0.00142 0.00164
O20 -0.00059 -0.00104 0.00089
O21 0.00418 0.00566 -0.00114
O22 -0.00665 0.00481 0.00483
O23 -0.00688 0.00140 -0.00201
O24 0.26580 0.12371 0.14637
O25 -0.00049 -0.00174 -0.00442
O26 0.00308 -0.00285 0.00165
O27 -0.00058 -0.00112 -0.00003
O28 -0.00168 0.00052 -0.00024
O29 -0.00361 -0.00091 0.00108
O30 0.00152 -0.00201 -0.00425
O31 0.00259 0.00164 -0.00056
O32 0.06548 0.00208 -0.03599
O33 -0.00713 -0.00408 -0.00081
O34 0.00151 0.00377 -0.00100
O35 -0.00226 0.00417 -0.00163
O36 0.00033 0.00132 -0.00056
Si1 0.00613 0.00237 0.00401
Si2 -0.00222 0.00134 -0.00077
Si3 -0.00041 -0.00051 -0.00082
Si4 0.00141 0.00060 -0.00045
Si5 -0.73506 -0.10079 -0.04737
Si6 0.11040 0.01894 0.02228
Si7 -0.00845 -0.00183 0.00133
Si8 0.00576 0.00404 -0.00008
Si9 0.00258 -0.01052 0.00213
Si10 -0.00211 0.03353 0.00329
Si11 0.00323 -0.00054 -0.00068
Si12 -0.00233 -0.00156 0.00062
Sr1 -0.00398 -0.00151 -0.00136
Sr2 -0.00405 -0.00375 -0.00409
Sr3 0.00006 0.00197 0.00195
Sr4 0.02109 -0.00924 0.01408
Cd1 -0.00610 0.02208 0.01255
Cd2 -0.00624 -0.00443 0.01090
Pb1 0.05237 0.00941 -0.03173
Pb2 -0.00117 0.00249 0.00335
Pb3 -0.00232 0.00040 -0.00626
Pb4 0.01202 -0.01413 0.00416
Pb5 0.00641 0.00588 0.00402
Pb6 0.00386 0.00128 0.00045

Si5 moved by -0.01500 -0.00001 -0.00001
O1 -0.00237 0.00645 -0.00228
O2 -0.24542 0.08558 0.07306
O3 0.00589 0.00186 0.00707
O4 0.00041 -0.00025 0.00089
O5 -0.00705 0.00069 0.00257
O6 0.00129 0.00080 0.00007
O7 -0.00583 0.00120 -0.00499
O8 0.03141 -0.00516 -0.00003
O9 -0.00299 -0.00263 0.00034
O10 -0.05707 -0.01022 -0.00227
O11 -0.00079 -0.00057 0.00026
O12 0.00077 0.00185 0.00091
O13 0.01868 0.00092 0.02482
O14 0.00244 -0.00105 0.00356
O15 -0.00193 0.00010 -0.00129
O16 0.00068 0.00124 -0.00127
O17 -0.00116 -0.00100 -0.00230
O18 0.00811 0.02210 0.00164
O19 0.00111 0.00008 -0.00161
O20 0.00115 -0.00046 -0.00091
O21 -0.00207 -0.00322 0.00369
O22 0.00589 -0.00785 -0.00089
O23 0.00308 0.00462 0.00177
O24 -0.25178 -0.11387 -0.13568
O25 0.00235 0.00105 0.00141
O26 -0.00169 0.00029 -0.00220
O27 0.00149 0.00047 -0.00036
O28 0.00078 0.00014 0.00064
O29 0.00191 0.00023 0.00048
O30 -0.00152 0.00304 0.00603
O31 -0.00153 -0.00256 0.00418
O32 -0.06873 -0.00303 0.04445
O33 0.00597 0.00572 -0.00208
O34 -0.00090 -0.00069 -0.00284
O35 0.00214 -0.00515 -0.00026
O36 0.00011 0.00037 -0.00095
Si1 -0.00586 -0.00081 -0.00026
Si2 0.00383 0.00184 0.00263
Si3 -0.00074 -0.00148 0.00103
Si4 -0.00026 0.00139 0.00021
Si5 0.74072 0.07512 0.01820
Si6 -0.11447 -0.01942 -0.02608
Si7 0.01113 0.00177 0.00397
Si8 -0.00333 -0.00329 0.00410
Si9 -0.00381 0.00805 -0.00102
Si10 0.00383 -0.03146 -0.00437
Si11 -0.00351 -0.00102 -0.00310
Si12 0.00070 -0.00162 -0.00249
Sr1 0.00383 0.00017 0.00254
Sr2 0.00406 0.00512 0.00292
Sr3 -0.00175 0.00157 -0.00112
Sr4 -0.01930 0.00573 -0.01470
Cd1 0.00393 -0.01635 -0.01136
Cd2 0.00856 -0.00129 -0.01217
Pb1 -0.05229 -0.01458 0.02689
Pb2 0.00096 0.00174 -0.00058
Pb3 0.00257 -0.00463 0.00344
Pb4 -0.01144 0.01969 0.00026
Pb5 -0.00320 -0.00288 -0.00780
Pb6 -0.00700 -0.00443 0.00326

Si5 moved by -0.00264 0.01477 0.00001
O1 -0.00343 -0.00484 -0.00024
O2 -0.11868 0.10271 0.04502
O3 -0.00002 -0.00114 -0.00137
O4 -0.00066 -0.00072 0.00414
O5 -0.00001 0.00062 -0.00466
O6 -0.00102 -0.00040 0.00057
O7 0.00247 -0.00990 -0.00407
O8 0.00965 -0.00132 0.00140
O9 0.00278 -0.01191 -0.00168
O10 -0.00756 0.22323 -0.04499
O11 0.00009 -0.00351 0.00098
O12 0.00012 -0.00196 0.00259
O13 0.00671 0.00745 0.01234
O14 -0.00211 0.00243 0.00129
O15 0.00041 -0.00042 -0.00390
O16 -0.00049 -0.00008 -0.00219
O17 0.00053 0.00087 -0.00102
O18 -0.02123 0.02440 -0.00034
O19 0.00003 -0.00013 -0.00159
O20 0.00102 -0.00052 0.00199
O21 0.00326 -0.00591 0.00394
O22 0.00588 0.00406 -0.00290
O23 -0.00227 -0.00010 0.00030
O24 0.06966 0.10478 0.05568
O25 0.00035 -0.00107 -0.00270
O26 0.00035 -0.00087 0.00127
O27 0.00035 -0.00261 -0.00001
O28 -0.00066 0.00182 0.00041
O29 0.00008 -0.00541 -0.00021
O30 -0.01360 -0.00980 -0.01870
O31 0.00221 0.00166 0.00657
O32 -0.00964 0.06140 -0.01644
O33 -0.00165 -0.00339 -0.00221
O34 -0.00935 -0.02623 0.00228
O35 0.00825 -0.00343 0.00110
O36 0.00045 0.00127 0.00044
Si1 0.00049 0.00343 0.00404
Si2 -0.00102 0.00467 0.00441
Si3 -0.00054 0.00185 -0.00072
Si4 0.00043 0.00033 -0.00136
Si5 0.04677 -0.53367 -0.03419
Si6 -0.03404 -0.04126 -0.01573
Si7 0.00128 0.02169 -0.00128
Si8 0.00531 0.00847 0.00275
Si9 -0.01229 0.00696 0.00650
Si10 0.07459 0.06489 0.01929
Si11 -0.00008 -0.00179 -0.00317
Si12 -0.00153 -0.00202 -0.00490
Sr1 -0.00668 0.01484 -0.01096
Sr2 -0.00457 0.00045 0.01559
Sr3 -0.00130 0.00685 0.00142
Sr4 -0.00381 -0.01231 -0.00055
Cd1 0.00487 0.01473 0.01056
Cd2 -0.00112 -0.00171 -0.01493
Pb1 0.00974 -0.01230 -0.01159
Pb2 0.00038 0.00283 0.00331
Pb3 0.00263 -0.00673 -0.00437
Pb4 -0.00721 0.02160 0.00303
Pb5 0.00538 -0.00476 0.00099
Pb6 0.00002 0.00193 -0.00121

Si5 moved by 0.00264 -0.01477 -0.00001
O1 0.00117 0.00822 -0.00143
O2 0.11398 -0.10542 -0.04105
O3 0.00218 0.00023 0.00331
O4 0.00128 -0.00155 -0.00156
O5 -0.00137 0.00198 0.00519
O6 -0.00114 0.00135 -0.00246
O7 -0.00032 0.01070 -0.00153
O8 -0.00600 -0.00476 -0.00121
O9 -0.00260 0.00998 0.00170
O10 0.00431 -0.24777 0.05097
O11 -0.00050 0.00181 0.00051
O12 -0.00042 0.00294 -0.00012
O13 -0.00557 -0.00907 -0.00953
O14 0.00026 -0.00174 0.00177
O15 -0.00145 0.00134 0.00030
O16 -0.00013 0.00233 -0.00040
O17 -0.00026 -0.00189 -0.00151
O18 0.02311 -0.02376 -0.00120
O19 -0.00058 0.00164 0.00163
O20 -0.00047 -0.00097 -0.00203
O21 -0.00106 0.00831 -0.00131
O22 -0.00667 -0.00728 0.00681
O23 -0.00152 0.00621 -0.00050
O24 -0.07055 -0.10861 -0.05768
O25 0.00151 0.00035 -0.00033
O26 0.00104 -0.00169 -0.00180
O27 0.00055 0.00195 -0.00039
O28 -0.00025 -0.00118 -0.00003
O29 -0.00180 0.00466 0.00178
O30 0.01382 0.01092 0.02065
O31 -0.00118 -0.00261 -0.00296
O32 0.00716 -0.06315 0.02536
O33 0.00043 0.00497 -0.00067
O34 0.00996 0.02919 -0.00612
O35 -0.00846 0.00238 -0.00300
O36 -0.00001 0.00041 -0.00196
Si1 -0.00022 -0.00187 -0.00027
Si2 0.00261 -0.00149 -0.00254
Si3 -0.00063 -0.00383 0.00097
Si4 0.00072 0.00169 0.00116
Si5 -0.03992 0.56281 0.01641
Si6 0.03181 0.04067 0.01184
Si7 0.00140 -0.02151 0.00647
Si8 -0.00273 -0.00768 0.00125
Si9 0.01122 -0.00924 -0.00546
Si10 -0.07386 -0.06348 -0.02019
Si11 -0.00020 0.00023 -0.00060
Si12 -0.00008 -0.00117 0.00305
Sr1 0.00655 -0.01624 0.01225
Sr2 0.00468 0.00097 -0.01699
Sr3 -0.00042 -0.00333 -0.00064
Sr4 0.00550 0.00886 -0.00030
Cd1 -0.00694 -0.00895 -0.00918
Cd2 0.00327 -0.00422 0.01364
Pb1 -0.01051 0.00660 0.00735
Pb2 -0.00057 0.00140 -0.00055
Pb3 -0.00241 0.00252 0.00153
Pb4 0.00763 -0.01605 0.00137
Pb5 -0.00222 0.00793 -0.00469
Pb6 -0.00315 -0.00501 0.00494

Si5 moved by -0.00006 -0.00474 0.01423
O1 0.00178 0.00656 0.00308
O2 -0.03040 -0.00303 0.06166
O3 -0.00008 -0.00168 -0.00211
O4 0.00073 0.00116 -0.00272
O5 0.00048 -0.00060 -0.00482
O6 -0.00149 0.00208 -0.00571
O7 0.00181 0.00077 0.00239
O8 0.00607 -0.00536 0.00928
O9 -0.00124 0.00243 0.00422
O10 0.00180 -0.11778 0.07875
O11 0.00094 -0.00157 -0.00221
O12 0.00021 0.00060 -0.00236
O13 -0.00576 -0.00465 0.01245
O14 -0.00152 0.00087 -0.00193
O15 -0.00047 -0.00251 -0.00657
O16 0.00153 0.00048 -0.00392
O17 -0.00384 -0.00467 -0.01026
O18 0.01498 -0.00207 0.00416
O19 0.00002 0.00003 -0.00119
O20 0.00075 -0.00047 -0.00210
O21 -0.00226 0.00974 0.00652
O22 0.00450 -0.00809 0.00792
O23 -0.00023 0.00750 0.00253
O24 0.08291 0.03198 0.11935
O25 0.00061 -0.00109 -0.00366
O26 0.00249 0.00382 -0.01232
O27 -0.00076 -0.00108 -0.00307
O28 -0.00028 0.00055 -0.00126
O29 -0.00037 0.00057 0.00361
O30 0.00468 0.00137 0.01709
O31 0.00061 0.00126 -0.00823
O32 -0.03172 -0.04612 0.36402
O33 -0.00106 -0.00040 0.00181
O34 0.00536 0.01310 -0.00282
O35 -0.00481 0.00247 0.00188
O36 0.00247 0.00187 -0.00622
Si1 0.00115 0.00225 0.00460
Si2 -0.00169 0.00377 0.00583
Si3 -0.00061 -0.00193 0.00994
Si4 -0.00161 0.00191 0.00521
Si5 -0.00580 0.15289 -0.64150
Si6 -0.00900 0.00454 -0.02242
Si7 0.00071 -0.01075 -0.00523
Si8 -0.00128 -0.00256 -0.00429
Si9 0.00359 0.00095 -0.01121
Si10 -0.03310 -0.02626 -0.02316
Si11 0.00028 -0.00135 0.00238
Si12 -0.00454 -0.00400 0.00982
Sr1 0.00291 -0.01031 0.00763
Sr2 -0.00359 0.02293 0.01080
Sr3 0.00054 -0.00041 0.00104
Sr4 0.01561 -0.00242 0.00850
Cd1 0.00060 0.01230 0.00483
Cd2 0.02646 -0.02073 0.02704
Pb1 -0.03805 -0.01142 -0.02183
Pb2 -0.00015 0.00225 0.00524
Pb3 -0.00207 -0.00509 0.00970
Pb4 -0.00004 0.00147 -0.00289
Pb5 0.00355 0.00737 -0.00194
Pb6 -0.00231 -0.00341 0.00463

Si5 moved by 0.00006 0.00474 -0.01423
O1 -0.00398 -0.00317 -0.00480
O2 0.03440 -0.00074 -0.06121
O3 0.00224 0.00072 0.00404
O4 -0.00009 -0.00337 0.00531
O5 -0.00186 0.00313 0.00533
O6 -0.00062 -0.00113 0.00379
O7 0.00031 0.00015 -0.00795
O8 -0.00239 -0.00072 -0.00908
O9 0.00145 -0.00439 -0.00423
O10 -0.00243 0.11368 -0.07909
O11 -0.00136 -0.00013 0.00372
O12 -0.00051 0.00038 0.00488
O13 0.00701 0.00307 -0.00972
O14 -0.00033 -0.00013 0.00499
O15 -0.00056 0.00342 0.00294
O16 -0.00215 0.00176 0.00132
O17 0.00413 0.00368 0.00775
O18 -0.01335 0.00273 -0.00572
O19 -0.00056 0.00146 0.00122
O20 -0.00022 -0.00102 0.00204
O21 0.00440 -0.00736 -0.00401
O22 -0.00520 0.00493 -0.00411
O23 -0.00355 -0.00143 -0.00276
O24 -0.08407 -0.03323 -0.12338
O25 0.00125 0.00036 0.00061
O26 -0.00114 -0.00637 0.01177
O27 0.00168 0.00042 0.00268
O28 -0.00062 0.00013 0.00164
O29 -0.00132 -0.00133 -0.00205
O30 -0.00455 -0.00029 -0.01530
O31 0.00039 -0.00214 0.01176
O32 0.03547 0.04754 -0.39742
O33 -0.00012 0.00202 -0.00468
O34 -0.00473 -0.01004 -0.00099
O35 0.00467 -0.00352 -0.00369
O36 -0.00205 -0.00015 0.00467
Si1 -0.00089 -0.00067 -0.00083
Si2 0.00327 -0.00056 -0.00395
Si3 -0.00056 -0.00008 -0.00972
Si4 0.00278 0.00008 -0.00544
Si5 -0.00544 -0.14982 0.67872
Si6 0.00684 -0.00534 0.01857
Si7 0.00199 0.01081 0.01057
Si8 0.00377 0.00335 0.00831
Si9 -0.00482 -0.00316 0.01225
Si10 0.03435 0.02854 0.02211
Si11 -0.00059 -0.00025 -0.00616
Si12 0.00298 0.00075 -0.01161
Sr1 -0.00300 0.00884 -0.00646
Sr2 0.00374 -0.02162 -0.01205
Sr3 -0.00226 0.00396 -0.00020
Sr4 -0.01369 -0.00108 -0.00935
Cd1 -0.00276 -0.00648 -0.00370
Cd2 -0.02452 0.01510 -0.02865
Pb1 0.03766 0.00581 0.01759
Pb2 -0.00003 0.00202 -0.00244
Pb3 0.00221 0.00080 -0.01243
Pb4 0.00059 0.00405 0.00730
Pb5 -0.00041 -0.00429 -0.00171
Pb6 -0.00085 0.00030 -0.00099

Si6 moved by 0.01500 0.00001 0.00001
O1 -0.00458 0.00222 -0.00013
O2 0.23510 0.09095 0.08545
O3 -0.00112 0.00172 0.00363
O4 0.00063 0.00026 0.00101
O5 -0.00201 0.00006 -0.00305
O6 0.00065 0.00192 -0.00221
O7 0.00325 -0.00297 -0.00312
O8 0.28762 -0.11271 -0.13824
O9 -0.00329 -0.00375 0.00036
O10 -0.00748 0.02157 0.00156
O11 0.00053 -0.00100 0.00052
O12 0.00009 0.00041 0.00041
O13 0.06299 -0.00327 0.02093
O14 0.00140 -0.00140 0.00359
O15 0.00001 0.00054 -0.00187
O16 -0.00081 0.00068 -0.00193
O17 0.00194 -0.00071 -0.00230
O18 0.05680 -0.01810 -0.00058
O19 0.00268 0.00121 0.00113
O20 -0.00026 -0.00039 -0.00161
O21 0.00262 -0.00314 0.00255
O22 -0.00775 -0.00897 -0.00198
O23 -0.00123 0.00769 0.00008
O24 -0.02797 -0.00353 -0.00294
O25 0.00137 -0.00070 -0.00100
O26 -0.00208 -0.00116 0.00024
O27 0.00103 0.00063 -0.00009
O28 -0.00019 -0.00031 0.00016
O29 0.00060 -0.00048 0.00141
O30 0.00220 0.00446 0.00550
O31 -0.00310 -0.00198 0.00299
O32 -0.02368 -0.00140 0.02365
O33 -0.00079 0.00216 -0.00015
O34 0.00161 0.00955 -0.00375
O35 -0.00275 -0.00558 0.00024
O36 -0.00055 0.00060 -0.00123
Si1 -0.00146 -0.00088 -0.00058
Si2 -0.00265 0.00298 0.00232
Si3 -0.00114 -0.00197 0.00080
Si4 0.00105 0.00175 0.00134
Si5 0.11187 -0.01318 -0.01478
Si6 -0.74474 0.07642 0.01658
Si7 0.00587 0.00488 0.00163
Si8 0.00480 -0.00181 0.00106
Si9 0.00413 0.01073 -0.00115
Si10 0.00166 -0.03741 -0.00248
Si11 -0.00213 -0.00053 -0.00302
Si12 0.00249 -0.00192 -0.00121
Sr1 0.00238 -0.00237 0.00264
Sr2 0.00467 -0.00076 -0.00333
Sr3 -0.00279 0.00043 0.00011
Sr4 0.01886 0.00465 -0.01672
Cd1 0.00482 0.00571 0.00258
Cd2 -0.00281 0.00036 -0.01382
Pb1 0.05472 -0.01599 0.02743
Pb2 0.00262 0.00230 0.00172
Pb3 -0.00171 -0.00521 0.00333
Pb4 -0.02369 -0.00733 0.00280
Pb5 -0.00505 0.00555 0.00106
Pb6 -0.00526 -0.00146 0.00245

Si6 moved by -0.01500 -0.00001 -0.00001
O1 0.00242 0.00117 -0.00156
O2 -0.21372 -0.08358 -0.07465
O3 0.00326 -0.00268 -0.00172
O4 0.00000 -0.00250 0.00158
O5 0.00064 0.00251 0.00358
O6 -0.00282 -0.00096 0.00028
O7 -0.00109 0.00388 -0.00243
O8 -0.30471 0.11992 0.15240
O9 0.00351 0.00190 -0.00036
O10 0.00735 -0.01946 -0.00158
O11 -0.00095 -0.00068 0.00099
O12 -0.00041 0.00057 0.00211
O13 -0.06132 0.00130 -0.01451
O14 -0.00328 0.00213 -0.00055
O15 -0.00104 0.00039 -0.00173
O16 0.00016 0.00158 -0.00065
O17 -0.00162 -0.00028 -0.00019
O18 -0.05575 0.02136 -0.00119
O19 -0.00322 0.00030 -0.00109
O20 0.00080 -0.00111 0.00159
O21 -0.00046 0.00558 0.00000
O22 0.00713 0.00594 0.00592
O23 -0.00259 -0.00164 -0.00032
O24 0.02599 0.00101 0.00031
O25 0.00049 -0.00005 -0.00207
O26 0.00346 -0.00143 -0.00074
O27 -0.00012 -0.00129 -0.00030
O28 -0.00074 0.00098 0.00023
O29 -0.00235 -0.00024 0.00014
O30 -0.00195 -0.00341 -0.00371
O31 0.00415 0.00106 0.00061
O32 0.02143 0.00046 -0.01800
O33 -0.00042 -0.00055 -0.00274
O34 -0.00081 -0.00643 -0.00009
O35 0.00260 0.00460 -0.00214
O36 0.00097 0.00110 -0.00027
Si1 0.00174 0.00245 0.00436
Si2 0.00423 0.00020 -0.00047
Si3 -0.00004 -0.00003 -0.00059
Si4 0.00014 0.00023 -0.00159
Si5 -0.11307 0.01358 0.00995
Si6 0.74347 -0.10388 -0.04708
Si7 -0.00322 -0.00492 0.00366
Si8 -0.00232 0.00259 0.00295
Si9 -0.00527 -0.01324 0.00226
Si10 -0.00099 0.03940 0.00138
Si11 0.00188 -0.00104 -0.00076
Si12 -0.00408 -0.00127 -0.00066
Sr1 -0.00250 0.00095 -0.00139
Sr2 -0.00461 0.00207 0.00202
Sr3 0.00108 0.00311 0.00071
Sr4 -0.01720 -0.00815 0.01607
Cd1 -0.00699 0.00009 -0.00134
Cd2 0.00486 -0.00605 0.01249
Pb1 -0.05590 0.01089 -0.03223
Pb2 -0.00281 0.00195 0.00106
Pb3 0.00188 0.00098 -0.00615
Pb4 0.02422 0.01263 0.00157
Pb5 0.00830 -0.00237 -0.00461
Pb6 0.00219 -0.00160 0.00120

Si6 moved by -0.00264 0.01477 0.00001
O1 -0.00179 -0.00248 -0.00151
O2 0.04616 0.07939 0.02883
O3 0.00205 -0.00209 -0.00138
O4 0.00135 -0.00078 0.00336
O5 -0.00079 0.00117 -0.00166
O6 -0.00103 0.00006 0.00075
O7 -0.00183 -0.00336 -0.00312
O8 -0.17588 0.13034 0.09863
O9 -0.00078 -0.00523 -0.00076
O10 0.02303 0.01748 0.00202
O11 -0.00021 -0.00272 0.00035
O12 -0.00471 -0.00208 0.00493
O13 -0.01252 0.06843 -0.04863
O14 -0.00262 0.00314 0.00384
O15 -0.00034 -0.00041 -0.00364
O16 -0.00038 -0.00027 -0.00115
O17 0.00106 0.00162 -0.00074
O18 -0.02249 0.27061 -0.04914
O19 -0.00099 -0.00052 -0.00301
O20 -0.00034 -0.00056 0.00231
O21 -0.00121 -0.00346 0.00278
O22 -0.00423 0.00675 -0.00117
O23 0.00130 -0.00353 0.00086
O24 -0.00090 0.00127 -0.00147
O25 0.00024 -0.00016 -0.00133
O26 0.00148 -0.00173 0.00148
O27 0.00144 -0.00409 0.00105
O28 -0.00110 0.00219 0.00100
O29 -0.00450 -0.01024 -0.00230
O30 0.01101 -0.01177 -0.02023
O31 0.00255 0.00189 0.00169
O32 -0.00063 0.00773 0.00443
O33 0.00122 -0.00596 -0.00381
O34 0.00964 -0.03027 0.00473
O35 -0.00482 -0.00099 0.00057
O36 -0.00008 0.00229 0.00055
Si1 -0.00040 0.00499 0.00471
Si2 0.00249 0.00341 0.00381
Si3 -0.00168 0.00165 -0.00048
Si4 0.00126 -0.00026 -0.00394
Si5 -0.00238 -0.03504 -0.00778
Si6 0.22167 -0.62519 -0.02130
Si7 0.00417 0.00786 0.00265
Si8 -0.00160 0.01305 0.00308
Si9 0.01155 0.00230 0.00689
Si10 -0.07703 0.07655 0.01028
Si11 0.00122 -0.00223 -0.00520
Si12 -0.00158 -0.00263 -0.00220
Sr1 -0.00147 0.00230 -0.00179
Sr2 -0.00364 -0.00236 0.00214
Sr3 -0.00064 0.00759 0.00088
Sr4 -0.00070 -0.01351 0.00480
Cd1 -0.00079 0.00643 0.00279
Cd2 0.00498 -0.00215 -0.00992
Pb1 -0.02896 -0.00596 -0.02046
Pb2 -0.00082 0.00327 0.00252
Pb3 -0.00169 -0.00524 -0.00529
Pb4 0.00202 0.05510 0.00669
Pb5 0.00800 -0.00529 0.01800
Pb6 0.00769 0.01370 -0.01001

Si6 moved by 0.00264 -0.01477 -0.00001
O1 -0.00037 0.00592 -0.00015
O2 -0.04392 -0.08416 -0.02702
O3 0.00011 0.00117 0.00329
O4 -0.00072 -0.00150 -0.00079
O5 -0.00059 0.00142 0.00220
O6 -0.00114 0.00091 -0.00265
O7 0.00389 0.00424 -0.00242
O8 0.17010 -0.13505 -0.09313
O9 0.00096 0.00328 0.00077
O10 -0.02343 -0.01573 -0.00204
O11 -0.00021 0.00102 0.00114
O12 0.00440 0.00306 -0.00245
O13 0.01388 -0.07139 0.05361
O14 0.00077 -0.00245 -0.00078
O15 -0.00071 0.00133 0.00004
O16 -0.00024 0.00252 -0.00143
O17 -0.00076 -0.00265 -0.00179
O18 0.02743 -0.30213 0.05472
O19 0.00043 0.00204 0.00303
O20 0.00090 -0.00093 -0.00235
O21 0.00329 0.00590 -0.00019
O22 0.00352 -0.00996 0.00503
O23 -0.00501 0.00960 -0.00104
O24 -0.00115 -0.00369 -0.00107
O25 0.00163 -0.00057 -0.00171
O26 -0.00009 -0.00084 -0.00200
O27 -0.00053 0.00342 -0.00145
O28 0.00019 -0.00156 -0.00062
O29 0.00284 0.00950 0.00386
O30 -0.01094 0.01292 0.02223
O31 -0.00154 -0.00283 0.00193
O32 -0.00139 -0.00869 0.00104
O33 -0.00233 0.00752 0.00094
O34 -0.00880 0.03310 -0.00852
O35 0.00469 -0.00010 -0.00244
O36 0.00050 -0.00061 -0.00207
Si1 0.00066 -0.00343 -0.00094
Si2 -0.00086 -0.00024 -0.00194
Si3 0.00051 -0.00362 0.00073
Si4 -0.00009 0.00228 0.00374
Si5 -0.00068 0.03544 0.00251
Si6 -0.21824 0.65879 0.00245
Si7 -0.00143 -0.00785 0.00261
Si8 0.00400 -0.01227 0.00088
Si9 -0.01278 -0.00450 -0.00585
Si10 0.07870 -0.07547 -0.01118
Si11 -0.00149 0.00065 0.00142
Si12 -0.00002 -0.00055 0.00034
Sr1 0.00140 -0.00365 0.00305
Sr2 0.00377 0.00378 -0.00337
Sr3 -0.00107 -0.00407 -0.00012
Sr4 0.00246 0.01001 -0.00569
Cd1 -0.00138 -0.00070 -0.00155
Cd2 -0.00278 -0.00376 0.00871
Pb1 0.02836 0.00016 0.01608
Pb2 0.00062 0.00096 0.00026
Pb3 0.00189 0.00103 0.00246
Pb4 -0.00144 -0.04881 -0.00223
Pb5 -0.00492 0.00853 -0.02179
Pb6 -0.01083 -0.01673 0.01371

Si6 moved by -0.00006 -0.00474 0.01423
O1 -0.00069 0.00401 0.00083
O2 0.04000 0.00446 0.06800
O3 0.00073 -0.00175 -0.00312
O4 -0.00001 0.00122 -0.00286
O5 -0.00164 0.00067 -0.00184
O6 -0.00299 0.00517 -0.01184
O7 0.00023 0.00032 -0.00012
O8 -0.08123 0.02006 0.11140
O9 0.00100 0.00043 0.00262
O10 -0.01431 0.00025 0.00379
O11 0.00081 -0.00178 -0.00217
O12 0.00166 0.00160 -0.00349
O13 0.01294 -0.07820 0.35630
O14 -0.00138 0.00185 -0.00719
O15 -0.00045 0.00006 -0.00338
O16 -0.00395 0.00116 -0.00466
O17 0.00360 -0.00397 -0.01040
O18 0.00566 -0.13971 0.07595
O19 0.00112 -0.00101 -0.00376
O20 -0.00090 -0.00085 -0.00124
O21 0.00373 0.00836 0.00772
O22 -0.00325 -0.00528 0.00811
O23 -0.00264 0.00536 0.00434
O24 -0.00533 -0.00316 0.00423
O25 0.00264 -0.00832 -0.01160
O26 0.00074 0.00034 -0.00453
O27 -0.00021 0.00010 -0.00465
O28 -0.00274 0.00126 -0.00489
O29 0.00069 0.00240 0.00588
O30 -0.00374 0.00293 0.02003
O31 0.00114 -0.00010 -0.00175
O32 0.00410 -0.00271 0.01619
O33 0.00004 0.00173 0.00106
O34 -0.00365 0.00945 -0.00296
O35 0.00274 0.00260 0.00105
O36 0.00000 0.00161 -0.00202
Si1 -0.00199 0.00098 0.01065
Si2 0.00153 0.00381 0.00420
Si3 -0.00124 -0.00210 0.01094
Si4 0.00324 0.00059 0.00618
Si5 0.01497 0.00293 -0.02367
Si6 0.00537 0.19454 -0.62995
Si7 -0.00179 -0.00244 -0.00347
Si8 0.00102 -0.00262 -0.00196
Si9 -0.00527 -0.00052 -0.01037
Si10 0.03509 -0.02828 -0.02042
Si11 0.00368 -0.00310 0.00859
Si12 -0.00119 -0.00202 0.00233
Sr1 0.00099 -0.00245 0.00361
Sr2 -0.00157 0.00337 -0.00185
Sr3 -0.00142 -0.00139 -0.00032
Sr4 -0.01321 -0.00176 0.01051
Cd1 -0.00095 0.00327 0.00203
Cd2 -0.02391 -0.01944 0.01991
Pb1 0.02696 -0.00860 -0.01930
Pb2 0.00220 0.00380 0.00404
Pb3 0.00222 -0.00473 0.00924
Pb4 0.00234 0.00386 -0.00995
Pb5 0.00431 0.04299 0.02010
Pb6 -0.00587 -0.01123 0.00992

Si6 moved by 0.00006 0.00474 -0.01423
O1 -0.00149 -0.00061 -0.00252
O2 -0.03905 -0.00803 -0.06766
O3 0.00144 0.00080 0.00504
O4 0.00063 -0.00344 0.00546
O5 0.00024 0.00189 0.00237
O6 0.00086 -0.00420 0.00991
O7 0.00191 0.00058 -0.00544
O8 0.08485 -0.02542 -0.11308
O9 -0.00081 -0.00238 -0.00262
O10 0.01416 0.00160 -0.00378
O11 -0.00124 0.00007 0.00368
O12 -0.00195 -0.00062 0.00600
O13 -0.01481 0.08229 -0.39329
O14 -0.00046 -0.00109 0.01018
O15 -0.00059 0.00086 -0.00025
O16 0.00334 0.00108 0.00207
O17 -0.00328 0.00298 0.00788
O18 -0.00328 0.13399 -0.07815
O19 -0.00168 0.00248 0.00377
O20 0.00146 -0.00064 0.00119
O21 -0.00164 -0.00598 -0.00521
O22 0.00251 0.00212 -0.00429
O23 -0.00112 0.00071 -0.00459
O24 0.00329 0.00072 -0.00677
O25 -0.00079 0.00761 0.00856
O26 0.00060 -0.00290 0.00399
O27 0.00112 -0.00077 0.00426
O28 0.00183 -0.00057 0.00523
O29 -0.00240 -0.00318 -0.00432
O30 0.00389 -0.00187 -0.01825
O31 -0.00011 -0.00081 0.00537
O32 -0.00628 0.00183 -0.01078
O33 -0.00123 -0.00011 -0.00390
O34 0.00442 -0.00635 -0.00085
O35 -0.00286 -0.00365 -0.00286
O36 0.00042 0.00010 0.00051
Si1 0.00224 0.00061 -0.00688
Si2 0.00010 -0.00059 -0.00232
Si3 0.00008 0.00010 -0.01070
Si4 -0.00206 0.00140 -0.00641
Si5 -0.01797 -0.00293 0.01847
Si6 -0.00382 -0.19468 0.67025
Si7 0.00452 0.00245 0.00880
Si8 0.00144 0.00343 0.00594
Si9 0.00414 -0.00169 0.01140
Si10 -0.03398 0.03053 0.01931
Si11 -0.00399 0.00148 -0.01231
Si12 -0.00038 -0.00120 -0.00420
Sr1 -0.00110 0.00106 -0.00244
Sr2 0.00168 -0.00200 0.00065
Sr3 -0.00030 0.00496 0.00117
Sr4 0.01467 -0.00175 -0.01132
Cd1 -0.00123 0.00251 -0.00084
Cd2 0.02632 0.01379 -0.02145
Pb1 -0.02762 0.00297 0.01507
Pb2 -0.00240 0.00046 -0.00125
Pb3 -0.00196 0.00045 -0.01197
Pb4 -0.00179 0.00153 0.01436
Pb5 -0.00121 -0.04007 -0.02387
Pb6 0.00271 0.00806 -0.00630

Si9 moved by 0.01500 0.00001 0.00001
O1 0.03019 0.00365 0.00055
O2 -0.00427 -0.00266 0.00057
O3 0.00188 0.00040 0.00038
O4 -0.00060 -0.00142 0.00199
O5 -0.00033 0.00068 0.00082
O6 -0.00222 0.00001 -0.00133
O7 -0.00043 -0.01468 0.01154
O8 0.00285 -0.00572 -0.00015
O9 0.15736 0.06834 0.04742
O10 -0.01267 0.00706 0.00172
O11 -0.00117 -0.00012 0.00103
O12 0.00264 0.00109 0.00087
O13 -0.00011 -0.00447 0.00162
O14 -0.00076 -0.00125 0.00042
O15 -0.00179 -0.00010 -0.00558
O16 0.00216 0.00175 -0.00210
O17 -0.00517 -0.00137 0.00044
O18 -0.01289 -0.00548 -0.00248
O19 -0.00198 0.00072 -0.00031
O20 0.00128 -0.00067 0.00019
O21 -0.00899 -0.01356 0.00003
O22 0.05500 -0.00816 0.01005
O23 -0.01286 0.01813 -0.00054
O24 0.00069 0.00122 -0.00066
O25 0.00042 0.00042 0.00076
O26 0.00112 -0.00138 -0.00105
O27 -0.00025 -0.00063 0.00017
O28 0.00074 -0.00069 0.00138
O29 0.19362 -0.09378 -0.04491
O30 -0.01333 0.00085 0.00079
O31 0.00123 0.00003 0.00223
O32 -0.00017 0.00202 0.00170
O33 -0.00108 0.01498 -0.01604
O34 -0.00951 0.00108 -0.00226
O35 0.06089 -0.00231 -0.01136
O36 0.00105 0.00124 -0.00142
Si1 0.00103 0.00048 0.00032
Si2 0.00200 0.00125 0.00320
Si3 0.00089 -0.00120 -0.00170
Si4 -0.00123 0.00019 0.00042
Si5 0.00191 -0.01120 -0.00201
Si6 0.00341 0.01299 -0.00257
Si7 -0.00170 0.07482 -0.00811
Si8 0.00268 -0.07856 0.01205
Si9 -0.50233 0.03589 -0.00486
Si10 0.03480 0.00054 -0.00014
Si11 0.00027 0.00006 -0.00114
Si12 -0.00203 -0.00176 -0.00137
Sr1 0.00478 0.00027 -0.01645
Sr2 0.01132 -0.01309 0.02019
Sr3 0.00968 0.00196 0.00028
Sr4 -0.00234 -0.00194 -0.00031
Cd1 -0.00731 0.00234 -0.00021
Cd2 0.00275 -0.00002 0.00122
Pb1 -0.00380 -0.00659 -0.00248
Pb2 -0.00523 0.00198 0.00186
Pb3 0.00150 -0.00155 -0.00114
Pb4 0.01276 0.00413 0.00272
Pb5 0.01381 0.01386 -0.01808
Pb6 -0.00022 -0.00009 0.02182

Si9 moved by -0.01500 -0.00001 -0.00001
O1 -0.03236 -0.00012 -0.00223
O2 0.00643 -0.00087 0.00112
O3 0.00029 -0.00132 0.00153
O4 0.00123 -0.00083 0.00060
O5 -0.00107 0.00190 -0.00030
O6 0.00007 0.00093 -0.00057
O7 0.00253 0.01562 -0.01709
O8 0.00103 -0.00038 0.00037
O9 -0.16768 -0.08069 -0.05266
O10 0.01260 -0.00533 -0.00177
O11 0.00075 -0.00157 0.00048
O12 -0.00292 -0.00011 0.00164
O13 0.00133 0.00283 0.00129
O14 -0.00107 0.00196 0.00263
O15 0.00074 0.00103 0.00197
O16 -0.00278 0.00051 -0.00051
O17 0.00546 0.00038 -0.00292
O18 0.01442 0.00606 0.00088
O19 0.00143 0.00078 0.00034
O20 -0.00073 -0.00084 -0.00023
O21 0.01101 0.01581 0.00254
O22 -0.05548 0.00185 -0.00421
O23 0.00922 -0.01221 0.00035
O24 -0.00290 -0.00369 -0.00190
O25 0.00144 -0.00112 -0.00379
O26 0.00024 -0.00120 0.00053
O27 0.00117 -0.00003 -0.00055
O28 -0.00163 0.00135 -0.00098
O29 -0.18150 0.08087 0.04183
O30 0.01350 0.00025 0.00119
O31 -0.00022 -0.00095 0.00138
O32 -0.00201 -0.00297 0.00390
O33 -0.00009 -0.01337 0.01317
O34 0.01024 0.00220 -0.00165
O35 -0.06074 0.00047 0.00581
O36 -0.00064 0.00046 -0.00009
Si1 -0.00077 0.00108 0.00344
Si2 -0.00039 0.00193 -0.00133
Si3 -0.00206 -0.00080 0.00189
Si4 0.00239 0.00178 -0.00064
Si5 -0.00448 0.01153 -0.00332
Si6 -0.00599 -0.01342 -0.00147
Si7 0.00428 -0.07500 0.01319
Si8 -0.00001 0.07906 -0.00825
Si9 0.49737 -0.01076 0.01816
Si10 -0.03363 0.00144 -0.00099
Si11 -0.00056 -0.00163 -0.00264
Si12 0.00044 -0.00142 -0.00050
Sr1 -0.00481 -0.00171 0.01788
Sr2 -0.01121 0.01455 -0.02173
Sr3 -0.01139 0.00154 0.00056
Sr4 0.00404 -0.00166 -0.00056
Cd1 0.00514 0.00346 0.00146
Cd2 -0.00058 -0.00573 -0.00246
Pb1 0.00327 0.00083 -0.00192
Pb2 0.00502 0.00227 0.00098
Pb3 -0.00130 -0.00269 -0.00162
Pb4 -0.01225 0.00141 0.00161
Pb5 -0.01072 -0.01072 0.01419
Pb6 -0.00314 -0.00304 -0.01801

Si9 moved by -0.00264 0.01477 0.00001
O1 -0.00212 -0.02132 -0.00157
O2 0.00212 -0.00425 -0.00069
O3 0.00244 -0.00159 0.00099
O4 0.00005 -0.00153 0.00207
O5 -0.00181 0.00098 0.00019
O6 -0.00127 -0.00130 -0.00170
O7 -0.00435 -0.00765 0.00834
O8 -0.00410 -0.01090 -0.00360
O9 0.05105 0.10041 0.02226
O10 0.00772 0.00587 -0.00089
O11 -0.00077 0.00077 0.00204
O12 -0.00099 0.00239 0.00357
O13 -0.00417 -0.00250 0.00414
O14 -0.00210 0.00215 0.00218
O15 -0.00055 0.00342 -0.00302
O16 -0.00126 0.00527 0.00451
O17 -0.00048 -0.00224 0.00257
O18 -0.00266 0.00908 -0.00020
O19 -0.00059 0.00045 0.00020
O20 0.00006 -0.00233 0.00051
O21 -0.00575 -0.00818 -0.00173
O22 -0.02088 0.31180 -0.18004
O23 0.00614 -0.01490 -0.00194
O24 0.00236 -0.00922 -0.00618
O25 0.00089 0.00434 -0.00098
O26 0.00095 -0.00312 -0.00102
O27 0.00070 0.00161 0.00061
O28 -0.00117 0.00014 0.00114
O29 -0.11792 0.12489 0.03227
O30 -0.00044 0.00936 -0.00281
O31 0.00140 -0.00042 0.00101
O32 0.00538 -0.00649 0.00386
O33 0.00438 -0.00946 0.01479
O34 0.00100 0.00574 0.00129
O35 -0.01373 0.06988 0.05009
O36 0.00011 -0.00021 0.00153
Si1 -0.00023 -0.00011 0.00045
Si2 0.00155 0.00039 0.00013
Si3 -0.00041 -0.00280 -0.00392
Si4 0.00143 0.00150 -0.00551
Si5 -0.01111 0.00851 0.00149
Si6 0.00977 0.00278 0.00057
Si7 0.03346 0.05664 -0.00061
Si8 -0.03635 0.08317 -0.00749
Si9 0.10627 -0.71518 0.09033
Si10 -0.00589 -0.01761 -0.00619
Si11 0.00078 0.00134 -0.00266
Si12 -0.00168 0.00134 -0.00090
Sr1 -0.00012 -0.00831 -0.00515
Sr2 -0.01568 -0.01123 -0.01267
Sr3 -0.00130 0.00247 0.00712
Sr4 0.00141 0.00448 0.01295
Cd1 -0.00095 0.00975 -0.00409
Cd2 0.00071 0.00370 -0.00088
Pb1 -0.00004 0.04790 -0.00364
Pb2 -0.00017 -0.00120 0.00636
Pb3 -0.00012 -0.00120 -0.00053
Pb4 0.00101 0.00980 -0.00063
Pb5 0.01677 -0.01418 -0.00664
Pb6 0.00125 -0.01291 -0.01172

Si9 moved by 0.00264 -0.01477 -0.00001
O1 0.00001 0.02474 -0.00011
O2 0.00007 0.00085 0.00238
O3 -0.00029 0.00064 0.00089
O4 0.00058 -0.00070 0.00052
O5 0.00044 0.00159 0.00031
O6 -0.00089 0.00225 -0.00021
O7 0.00657 0.00851 -0.01386
O8 0.00784 0.00480 0.00385
O9 -0.05448 -0.10387 -0.02386
O10 -0.00779 -0.00388 0.00087
O11 0.00035 -0.00247 -0.00054
O12 0.00068 -0.00143 -0.00107
O13 0.00537 0.00095 -0.00124
O14 0.00025 -0.00142 0.00085
O15 -0.00049 -0.00250 -0.00062
O16 0.00063 -0.00304 -0.00712
O17 0.00081 0.00127 -0.00508
O18 0.00437 -0.00828 -0.00135
O19 0.00004 0.00104 -0.00018
O20 0.00049 0.00084 -0.00053
O21 0.00788 0.01047 0.00431
O22 0.02015 -0.29182 0.16479
O23 -0.00990 0.02082 0.00174
O24 -0.00448 0.00674 0.00364
O25 0.00096 -0.00507 -0.00209
O26 0.00042 0.00054 0.00050
O27 0.00021 -0.00229 -0.00100
O28 0.00026 0.00054 -0.00077
O29 0.12793 -0.13212 -0.03419
O30 0.00059 -0.00827 0.00469
O31 -0.00037 -0.00048 0.00260
O32 -0.00748 0.00557 0.00172
O33 -0.00567 0.01105 -0.01772
O34 -0.00029 -0.00261 -0.00513
O35 0.01393 -0.07201 -0.05483
O36 0.00030 0.00192 -0.00304
Si1 0.00052 0.00170 0.00336
Si2 0.00004 0.00281 0.00177
Si3 -0.00076 0.00082 0.00415
Si4 -0.00026 0.00048 0.00531
Si5 0.00830 -0.00843 -0.00676
Si6 -0.01216 -0.00360 -0.00459
Si7 -0.03152 -0.05683 0.00573
Si8 0.03982 -0.08307 0.01132
Si9 -0.11616 0.69979 -0.06189
Si10 0.00700 0.01974 0.00505
Si11 -0.00105 -0.00294 -0.00111
Si12 0.00008 -0.00455 -0.00098
Sr1 0.00005 0.00696 0.00633
Sr2 0.01580 0.01250 0.01139
Sr3 -0.00040 0.00110 -0.00627
Sr4 0.00032 -0.00799 -0.01359
Cd1 -0.00123 -0.00397 0.00540
Cd2 0.00144 -0.00948 -0.00037
Pb1 -0.00044 -0.05327 -0.00097
Pb2 -0.00004 0.00547 -0.00354
Pb3 0.00032 -0.00305 -0.00226
Pb4 -0.00046 -0.00418 0.00497
Pb5 -0.01376 0.01719 0.00306
Pb6 -0.00443 0.00995 0.01539

Si9 moved by -0.00006 -0.00474 0.01423
O1 -0.00195 0.00259 0.00318
O2 0.00116 -0.00258 0.00354
O3 0.00171 -0.00270 -0.00352
O4 -0.00255 -0.00172 -0.00668
O5 -0.00114 0.00173 -0.00204
O6 -0.00168 0.00070 -0.00525
O7 0.00540 0.00472 0.00533
O8 0.00469 -0.00339 0.00892
O9 0.01782 -0.01000 0.06208
O10 0.00239 -0.00395 0.00758
O11 -0.00011 0.00160 -0.00316
O12 0.00118 0.00557 -0.01082
O13 0.00529 0.00139 0.00414
O14 -0.00260 -0.00166 -0.00649
O15 -0.00119 -0.00179 -0.00580
O16 0.00066 0.00217 -0.01243
O17 0.00334 0.00345 -0.01128
O18 -0.00065 -0.00409 0.00610
O19 -0.00082 0.00117 -0.00127
O20 0.00067 -0.00049 -0.00417
O21 0.00050 0.00033 0.00328
O22 0.01248 -0.24506 0.21967
O23 0.00053 0.00856 0.00340
O24 -0.00205 -0.00189 0.00669
O25 0.00144 -0.00332 -0.00731
O26 0.00093 -0.00100 -0.00444
O27 -0.00201 0.00457 -0.00698
O28 -0.00046 0.00296 -0.00562
O29 -0.01325 -0.01052 0.05682
O30 0.00025 -0.00162 0.00807
O31 0.00268 -0.00254 -0.00660
O32 -0.00778 0.00349 0.00608
O33 -0.00403 0.00548 0.00705
O34 -0.00026 0.00192 0.00484
O35 -0.01867 0.03535 0.39032
O36 0.00054 0.00341 -0.00643
Si1 0.00021 -0.00278 0.00770
Si2 0.00199 -0.00005 0.00512
Si3 0.00155 -0.00362 0.01361
Si4 -0.00015 -0.00344 0.01636
Si5 0.00309 0.00399 -0.01370
Si6 -0.00667 0.00362 -0.01171
Si7 -0.00519 -0.00293 -0.01194
Si8 0.01148 -0.01144 -0.01230
Si9 -0.01550 0.27832 -0.78333
Si10 0.00100 0.00181 -0.01088
Si11 -0.00183 -0.00299 0.00761
Si12 0.00029 -0.00361 0.00784
Sr1 -0.02313 -0.00880 0.01717
Sr2 0.02424 -0.00215 0.01900
Sr3 -0.00112 0.00316 0.00104
Sr4 0.00077 0.01944 0.00472
Cd1 -0.00196 -0.00331 0.00119
Cd2 0.00144 -0.00649 0.00256
Pb1 -0.00193 -0.04067 -0.00807
Pb2 -0.00041 0.00673 0.00751
Pb3 0.00087 0.00161 0.00174
Pb4 -0.00092 -0.00134 -0.00247
Pb5 -0.02405 0.00045 0.01456
Pb6 0.03349 -0.01831 0.02986

Si9 moved by 0.00006 0.00474 -0.01423
O1 -0.00026 0.00070 -0.00481
O2 0.00101 -0.00081 -0.00186
O3 0.00044 0.00177 0.00546
O4 0.00318 -0.00054 0.00927
O5 -0.00023 0.00086 0.00258
O6 -0.00047 0.00023 0.00333
O7 -0.00322 -0.00375 -0.01076
O8 -0.00088 -0.00265 -0.00868
O9 -0.01628 0.00948 -0.06116
O10 -0.00257 0.00586 -0.00755
O11 -0.00031 -0.00328 0.00467
O12 -0.00150 -0.00460 0.01332
O13 -0.00408 -0.00301 -0.00133
O14 0.00077 0.00236 0.00955
O15 0.00017 0.00275 0.00219
O16 -0.00131 0.00007 0.00996
O17 -0.00307 -0.00447 0.00882
O18 0.00237 0.00485 -0.00765
O19 0.00028 0.00034 0.00132
O20 -0.00012 -0.00101 0.00411
O21 0.00156 0.00200 -0.00071
O22 -0.01421 0.26624 -0.22830
O23 -0.00418 -0.00253 -0.00358
O24 -0.00010 -0.00052 -0.00920
O25 0.00040 0.00263 0.00428
O26 0.00045 -0.00157 0.00390
O27 0.00291 -0.00522 0.00660
O28 -0.00046 -0.00235 0.00601
O29 0.00970 0.01140 -0.05443
O30 -0.00014 0.00272 -0.00631
O31 -0.00166 0.00160 0.01023
O32 0.00563 -0.00442 -0.00058
O33 0.00281 -0.00389 -0.00980
O34 0.00098 0.00122 -0.00865
O35 0.01751 -0.02874 -0.35844
O36 -0.00011 -0.00176 0.00493
Si1 0.00008 0.00433 -0.00394
Si2 -0.00040 0.00321 -0.00326
Si3 -0.00273 0.00163 -0.01343
Si4 0.00132 0.00554 -0.01660
Si5 -0.00574 -0.00401 0.00845
Si6 0.00417 -0.00446 0.00777
Si7 0.00803 0.00310 0.01689
Si8 -0.00912 0.01235 0.01596
Si9 0.01692 -0.31590 0.76135
Si10 0.00016 0.00045 0.00983
Si11 0.00156 0.00147 -0.01138
Si12 -0.00188 0.00047 -0.00970
Sr1 0.02280 0.00744 -0.01578
Sr2 -0.02457 0.00366 -0.02040
Sr3 -0.00059 0.00035 -0.00014
Sr4 0.00095 -0.02295 -0.00556
Cd1 -0.00020 0.00904 0.00001
Cd2 0.00073 0.00073 -0.00375
Pb1 0.00137 0.03514 0.00366
Pb2 0.00022 -0.00259 -0.00476
Pb3 -0.00067 -0.00584 -0.00453
Pb4 0.00141 0.00692 0.00678
Pb5 0.02751 0.00272 -0.01828
Pb6 -0.03632 0.01523 -0.02592

Sr1 moved by 0.01500 0.00001 0.00001
O1 -0.00146 0.00288 -0.00014
O2 0.00107 -0.00064 0.00034
O3 -0.00091 -0.00115 -0.00066
O4 0.00659 0.00312 -0.00265
O5 0.00330 0.00239 -0.00125
O6 -0.00366 -0.00023 -0.00089
O7 0.01012 -0.00403 -0.00588
O8 -0.00098 -0.00517 0.00067
O9 0.00362 0.00169 0.00549
O10 0.00542 0.00866 -0.00370
O11 0.00533 -0.00750 0.00360
O12 0.01149 -0.00512 0.00801
O13 -0.00028 -0.00071 0.00098
O14 -0.00526 -0.00040 -0.00029
O15 0.00099 -0.00101 -0.00030
O16 -0.00008 0.00452 -0.00636
O17 -0.00121 -0.00240 0.00440
O18 -0.00408 0.00380 -0.00118
O19 -0.00213 -0.00050 0.00035
O20 -0.00013 -0.00172 -0.00056
O21 0.00408 0.00230 0.00217
O22 -0.00043 -0.00524 0.00765
O23 -0.00554 0.00312 -0.00048
O24 0.00129 0.00013 0.00016
O25 -0.00026 -0.00080 -0.00154
O26 0.00439 -0.00143 -0.00082
O27 -0.00530 -0.00397 -0.00047
O28 -0.00429 -0.00252 -0.00386
O29 -0.00533 0.00277 0.00478
O30 -0.00098 0.00241 -0.00489
O31 0.01039 0.00302 0.00400
O32 0.00027 0.00119 0.00143
O33 -0.00465 0.00148 0.00060
O34 0.00925 -0.00218 0.00420
O35 0.01570 0.00770 -0.00920
O36 0.00392 -0.00120 -0.00607
Si1 0.00477 0.00314 0.00209
Si2 -0.00287 0.00866 0.00031
Si3 0.01188 0.01289 -0.02071
Si4 0.00428 -0.00051 0.02256
Si5 -0.00525 -0.00745 -0.00200
Si6 0.00123 -0.00140 -0.00122
Si7 -0.00274 -0.00540 -0.00294
Si8 0.00585 -0.00255 -0.00071
Si9 0.00420 -0.00035 -0.02351
Si10 0.01187 -0.01278 0.02045
Si11 0.00405 0.00207 0.00042
Si12 -0.00564 0.00284 0.00433
Sr1 -0.13045 -0.00629 0.00390
Sr2 -0.00374 0.00064 -0.00079
Sr3 -0.00052 0.00240 0.00115
Sr4 0.00461 0.01065 0.00063
Cd1 0.00041 -0.00771 -0.00106
Cd2 0.00086 -0.00370 -0.00131
Pb1 0.00037 -0.00096 -0.00217
Pb2 -0.00119 0.00039 0.00172
Pb3 0.00222 -0.01504 -0.00704
Pb4 0.00334 0.01668 0.00764
Pb5 0.00657 0.00175 -0.00161
Pb6 0.03565 -0.00125 0.00224

Sr1 moved by -0.01500 -0.00001 -0.00001
O1 -0.00064 0.00053 -0.00155
O2 0.00105 -0.00276 0.00134
O3 0.00308 0.00021 0.00256
O4 -0.00710 -0.00528 0.00604
O5 -0.00467 0.00016 0.00179
O6 0.00150 0.00117 -0.00104
O7 -0.00808 0.00485 0.00028
O8 0.00476 -0.00089 -0.00045
O9 -0.00335 -0.00357 -0.00550
O10 -0.00574 -0.00671 0.00361
O11 -0.00588 0.00577 -0.00198
O12 -0.01044 0.00547 -0.00470
O13 0.00146 -0.00088 0.00189
O14 0.00339 0.00107 0.00328
O15 -0.00202 0.00191 -0.00330
O16 -0.00054 -0.00225 0.00374
O17 0.00149 0.00144 -0.00692
O18 0.00576 -0.00308 -0.00035
O19 0.00155 0.00198 -0.00033
O20 0.00074 0.00022 0.00056
O21 -0.00200 0.00012 0.00035
O22 -0.00027 0.00209 -0.00377
O23 0.00177 0.00294 0.00029
O24 -0.00339 -0.00254 -0.00273
O25 0.00212 0.00010 -0.00151
O26 -0.00307 -0.00114 0.00034
O27 0.00620 0.00335 0.00004
O28 0.00339 0.00318 0.00422
O29 0.00364 -0.00352 -0.00319
O30 0.00110 -0.00138 0.00676
O31 -0.00943 -0.00387 -0.00032
O32 -0.00238 -0.00207 0.00410
O33 0.00347 0.00015 -0.00342
O34 -0.00979 0.00523 -0.00897
O35 -0.01429 -0.00802 0.00638
O36 -0.00342 0.00286 0.00459
Si1 -0.00448 -0.00161 0.00170
Si2 0.00447 -0.00536 0.00154
Si3 -0.01301 -0.01507 0.02123
Si4 -0.00315 0.00248 -0.02258
Si5 0.00256 0.00738 -0.00325
Si6 -0.00365 0.00064 -0.00277
Si7 0.00537 0.00542 0.00838
Si8 -0.00343 0.00332 0.00462
Si9 -0.00540 -0.00189 0.02434
Si10 -0.01066 0.01521 -0.02178
Si11 -0.00436 -0.00363 -0.00414
Si12 0.00398 -0.00605 -0.00640
Sr1 0.13008 0.00481 -0.00240
Sr2 0.00384 0.00073 -0.00043
Sr3 -0.00118 0.00114 -0.00033
Sr4 -0.00298 -0.01409 -0.00143
Cd1 -0.00267 0.01344 0.00226
Cd2 0.00133 -0.00208 0.00008
Pb1 -0.00093 -0.00463 -0.00221
Pb2 0.00097 0.00382 0.00106
Pb3 -0.00192 0.01092 0.00430
Pb4 -0.00270 -0.01121 -0.00330
Pb5 -0.00340 0.00134 -0.00207
Pb6 -0.03860 -0.00186 0.00145

Sr1 moved by -0.00264 0.01477 0.00001
O1 0.00310 0.00088 -0.00503
O2 0.00363 -0.00640 0.00086
O3 0.00154 -0.00348 0.00110
O4 -0.00306 0.00939 0.00304
O5 0.00016 -0.00546 0.00337
O6 0.00030 0.00095 -0.00357
O7 -0.00526 0.02200 0.00680
O8 0.00073 -0.00634 0.00099
O9 0.00211 0.00682 -0.00308
O10 0.00368 -0.00004 0.00743
O11 -0.00453 0.00427 0.00400
O12 -0.00651 0.01281 -0.00255
O13 0.00084 -0.00097 0.00209
O14 -0.00152 0.00257 0.00146
O15 -0.00015 -0.00210 0.00081
O16 0.00013 -0.00012 0.00208
O17 -0.00120 0.00296 0.00004
O18 0.00421 0.00087 -0.00034
O19 -0.00216 -0.00277 0.00035
O20 -0.00364 -0.00058 -0.00442
O21 -0.00114 -0.00101 -0.00629
O22 -0.00084 -0.00085 0.00351
O23 -0.00322 0.00344 -0.00299
O24 -0.00196 -0.00856 -0.00091
O25 0.00049 -0.00039 -0.00082
O26 0.00290 -0.00193 -0.00725
O27 -0.00120 0.00197 0.00015
O28 0.00112 0.00443 0.00286
O29 -0.00133 0.00297 0.00188
O30 0.00168 0.00312 0.00395
O31 0.00331 0.01792 0.00723
O32 -0.00176 -0.00328 0.00557
O33 0.00202 0.00307 -0.00214
O34 0.00144 0.01377 -0.00164
O35 0.00301 0.01113 -0.00250
O36 -0.00286 0.00977 -0.00133
Si1 0.00193 0.00239 0.00065
Si2 0.00223 0.01560 -0.00495
Si3 0.01104 -0.01836 -0.00417
Si4 -0.00128 -0.00506 -0.01518
Si5 -0.00152 0.01670 -0.00761
Si6 -0.00330 0.00244 -0.00307
Si7 -0.00230 -0.00006 0.02627
Si8 -0.00097 -0.00238 0.00412
Si9 -0.00048 -0.00873 -0.00607
Si10 -0.01499 -0.01085 -0.01205
Si11 0.00119 -0.00453 -0.00074
Si12 0.00386 -0.00557 0.02179
Sr1 0.01692 -0.11239 -0.02454
Sr2 0.00067 -0.00132 -0.00377
Sr3 -0.00014 0.00191 0.00186
Sr4 0.01257 0.01142 -0.00253
Cd1 -0.01222 0.01826 -0.00079
Cd2 -0.00011 -0.00194 0.00167
Pb1 0.00098 -0.00054 -0.00224
Pb2 -0.00163 0.00689 0.00097
Pb3 -0.01253 0.00661 0.00656
Pb4 0.01348 0.00879 0.00945
Pb5 0.00078 0.00088 -0.00336
Pb6 -0.00826 -0.01103 0.00300

Sr1 moved by 0.00264 -0.01477 -0.00001
O1 -0.00527 0.00251 0.00337
O2 -0.00144 0.00301 0.00083
O3 0.00059 0.00253 0.00078
O4 0.00350 -0.01161 -0.00027
O5 -0.00154 0.00807 -0.00292
O6 -0.00243 0.00001 0.00165
O7 0.00783 -0.02287 -0.01371
O8 0.00304 0.00029 -0.00076
O9 -0.00191 -0.00885 0.00306
O10 -0.00397 0.00238 -0.00768
O11 0.00400 -0.00641 -0.00214
O12 0.00678 -0.01203 0.00542
O13 0.00034 -0.00059 0.00079
O14 -0.00033 -0.00181 0.00159
O15 -0.00087 0.00299 -0.00444
O16 -0.00076 0.00234 -0.00467
O17 0.00150 -0.00396 -0.00251
O18 -0.00251 -0.00006 -0.00122
O19 0.00162 0.00425 -0.00034
O20 0.00419 -0.00092 0.00439
O21 0.00326 0.00344 0.00889
O22 0.00013 -0.00225 0.00031
O23 -0.00054 0.00260 0.00280
O24 -0.00018 0.00611 -0.00160
O25 0.00136 -0.00035 -0.00223
O26 -0.00154 -0.00063 0.00671
O27 0.00211 -0.00269 -0.00053
O28 -0.00203 -0.00374 -0.00246
O29 -0.00034 -0.00377 -0.00035
O30 -0.00154 -0.00203 -0.00213
O31 -0.00195 -0.01750 -0.00251
O32 -0.00036 0.00240 -0.00001
O33 -0.00324 -0.00154 -0.00072
O34 -0.00079 -0.01060 -0.00227
O35 -0.00301 -0.01221 0.00057
O36 0.00329 -0.00803 -0.00015
Si1 -0.00165 -0.00077 0.00315
Si2 -0.00072 -0.01240 0.00694
Si3 -0.01215 0.01656 0.00426
Si4 0.00244 0.00710 0.01491
Si5 -0.00122 -0.01668 0.00223
Si6 0.00083 -0.00328 -0.00093
Si7 0.00502 0.00012 -0.02124
Si8 0.00344 0.00323 -0.00016
Si9 -0.00075 0.00646 0.00732
Si10 0.01613 0.01282 0.01102
Si11 -0.00147 0.00292 -0.00305
Si12 -0.00543 0.00233 -0.02356
Sr1 -0.01810 0.11170 0.02557
Sr2 -0.00058 0.00268 0.00255
Sr3 -0.00157 0.00165 -0.00102
Sr4 -0.01068 -0.01489 0.00170
Cd1 0.01025 -0.01262 0.00203
Cd2 0.00228 -0.00387 -0.00291
Pb1 -0.00150 -0.00507 -0.00216
Pb2 0.00145 -0.00265 0.00185
Pb3 0.01259 -0.01090 -0.00924
Pb4 -0.01309 -0.00312 -0.00515
Pb5 0.00240 0.00221 -0.00032
Pb6 0.00510 0.00798 0.00066

Sr1 moved by -0.00006 -0.00474 0.01423
O1 0.00146 -0.00054 -0.00192
O2 -0.00155 0.00141 0.00070
O3 0.00123 0.00119 0.00239
O4 0.00050 -0.00734 0.01072
O5 -0.00360 0.00449 0.00148
O6 -0.00114 -0.00056 -0.00292
O7 0.00022 0.00169 0.00713
O8 0.00066 -0.00288 0.00013
O9 0.00377 -0.00455 -0.00987
O10 -0.00310 0.00945 -0.00350
O11 0.00097 0.00284 0.00165
O12 0.00261 -0.00518 0.01601
O13 0.00053 -0.00103 -0.00170
O14 -0.00006 0.00037 0.00435
O15 -0.00081 0.00372 -0.00697
O16 -0.00230 0.00450 -0.00593
O17 0.00376 -0.00021 -0.00952
O18 -0.00376 0.00290 -0.00117
O19 0.00306 0.00419 0.00091
O20 -0.00252 -0.00300 -0.00180
O21 -0.00084 -0.00168 -0.00184
O22 0.00145 0.00228 -0.00349
O23 -0.00152 0.00210 -0.00114
O24 0.00124 0.00266 -0.00028
O25 0.00069 -0.00044 -0.00401
O26 0.00301 -0.00352 -0.00367
O27 0.00566 0.00192 0.00063
O28 -0.00418 -0.00111 -0.00264
O29 0.00290 -0.00241 -0.00174
O30 -0.00311 0.00076 -0.00731
O31 0.00108 0.00008 0.01178
O32 -0.00058 0.00252 -0.00301
O33 -0.00080 0.00103 0.00188
O34 0.00181 -0.00441 0.00887
O35 -0.00550 -0.00753 0.01437
O36 -0.00394 -0.00152 -0.01140
Si1 -0.00287 -0.00239 0.00307
Si2 0.00158 -0.01631 0.00484
Si3 -0.02637 -0.00427 0.01938
Si4 0.01783 -0.00579 0.01509
Si5 -0.00292 -0.01636 0.00210
Si6 0.00119 -0.00324 0.00069
Si7 -0.00057 0.01533 0.01184
Si8 -0.00087 0.00366 0.00095
Si9 -0.01703 -0.00714 0.01769
Si10 0.02458 -0.00229 0.01893
Si11 0.00223 0.00205 -0.00188
Si12 0.00178 0.01492 0.01160
Sr1 0.00531 0.01211 -0.09820
Sr2 -0.00010 -0.00175 0.01027
Sr3 -0.00061 0.00233 0.00592
Sr4 -0.00144 -0.00629 -0.00953
Cd1 -0.00016 -0.00045 -0.00908
Cd2 0.00085 -0.00230 0.00529
Pb1 -0.00096 -0.00427 0.00082
Pb2 0.00150 0.00155 0.00359
Pb3 -0.00416 0.00514 -0.00197
Pb4 0.00399 0.01091 0.00004
Pb5 0.00159 0.00020 0.00589
Pb6 -0.00169 0.00246 -0.01453

Sr1 moved by 0.00006 0.00474 -0.01423
O1 -0.00362 0.00397 0.00021
O2 0.00374 -0.00485 0.00097
O3 0.00093 -0.00213 -0.00047
O4 -0.00025 0.00507 -0.00781
O5 0.00219 -0.00188 -0.00094
O6 -0.00103 0.00150 0.00103
O7 0.00188 -0.00083 -0.01268
O8 0.00311 -0.00319 0.00006
O9 -0.00365 0.00272 0.00997
O10 0.00276 -0.00721 0.00311
O11 -0.00166 -0.00509 0.00046
O12 -0.00231 0.00589 -0.01310
O13 0.00065 -0.00056 0.00456
O14 -0.00179 0.00035 -0.00129
O15 -0.00022 -0.00278 0.00336
O16 0.00164 -0.00222 0.00335
O17 -0.00343 -0.00080 0.00702
O18 0.00549 -0.00213 -0.00041
O19 -0.00359 -0.00266 -0.00088
O20 0.00306 0.00147 0.00180
O21 0.00297 0.00413 0.00435
O22 -0.00219 -0.00545 0.00733
O23 -0.00227 0.00396 0.00090
O24 -0.00338 -0.00512 -0.00230
O25 0.00117 -0.00028 0.00097
O26 -0.00163 0.00092 0.00319
O27 -0.00470 -0.00259 -0.00101
O28 0.00323 0.00176 0.00306
O29 -0.00463 0.00166 0.00327
O30 0.00327 0.00032 0.00915
O31 -0.00006 -0.00092 -0.00810
O32 -0.00154 -0.00342 0.00855
O33 -0.00038 0.00055 -0.00476
O34 -0.00156 0.00755 -0.01309
O35 0.00617 0.00680 -0.01670
O36 0.00428 0.00314 0.00978
Si1 0.00312 0.00396 0.00070
Si2 0.00000 0.01935 -0.00294
Si3 0.02476 0.00229 -0.01900
Si4 -0.01629 0.00766 -0.01526
Si5 0.00021 0.01648 -0.00739
Si6 -0.00366 0.00246 -0.00465
Si7 0.00327 -0.01558 -0.00648
Si8 0.00335 -0.00289 0.00306
Si9 0.01622 0.00498 -0.01669
Si10 -0.02383 0.00454 -0.02013
Si11 -0.00248 -0.00360 -0.00193
Si12 -0.00336 -0.01779 -0.01351
Sr1 -0.00523 -0.01334 0.09919
Sr2 0.00019 0.00312 -0.01148
Sr3 -0.00110 0.00119 -0.00509
Sr4 0.00311 0.00267 0.00876
Cd1 -0.00205 0.00631 0.01027
Cd2 0.00131 -0.00348 -0.00652
Pb1 0.00044 -0.00130 -0.00519
Pb2 -0.00169 0.00265 -0.00082
Pb3 0.00441 -0.00942 -0.00089
Pb4 -0.00338 -0.00525 0.00441
Pb5 0.00157 0.00290 -0.00958
Pb6 -0.00151 -0.00555 0.01821

Sr3 moved by 0.01500 0.00001 0.00001
O1 -0.01154 0.00163 -0.00094
O2 0.00208 -0.00098 0.00064
O3 -0.00219 -0.00110 -0.00292
O4 0.00118 0.00037 0.00120
O5 -0.00502 0.00210 0.00403
O6 0.00626 -0.00165 -0.00165
O7 -0.00054 0.00078 -0.00800
O8 0.00279 -0.00349 0.00080
O9 -0.00875 -0.00612 -0.00521
O10 0.00032 0.00101 -0.00001
O11 0.00160 -0.00444 0.00399
O12 -0.00099 0.00032 0.00115
O13 0.00313 0.00249 0.00283
O14 0.00115 0.00040 0.00127
O15 0.01963 0.01325 -0.01381
O16 -0.00367 0.00079 -0.00111
O17 0.00315 0.00016 -0.00173
O18 0.00184 0.00039 -0.00088
O19 0.00829 0.00077 0.00065
O20 -0.00410 -0.00535 -0.00388
O21 0.02391 -0.00874 0.01428
O22 -0.00316 -0.00394 0.00217
O23 0.01941 0.01106 -0.01446
O24 -0.00247 -0.00137 -0.00121
O25 0.02152 -0.01257 0.01617
O26 -0.00382 0.00051 0.00264
O27 0.00283 0.00359 -0.00322
O28 -0.00019 0.00029 -0.00042
O29 -0.00874 0.00378 0.00470
O30 0.00693 0.00142 0.00118
O31 -0.00179 -0.00059 0.00164
O32 -0.00292 -0.00028 0.00131
O33 -0.00261 0.00060 0.00322
O34 0.00244 0.00170 -0.00192
O35 -0.00226 -0.00086 -0.00097
O36 -0.00165 -0.00011 -0.00053
Si1 -0.00403 -0.00363 0.01976
Si2 -0.00151 0.00615 -0.01876
Si3 -0.00503 -0.00136 0.00054
Si4 0.00226 0.00200 0.00025
Si5 -0.00045 -0.00029 -0.00125
Si6 -0.00316 -0.00052 -0.00263
Si7 0.02155 -0.00121 0.01790
Si8 0.01926 0.00195 -0.01198
Si9 0.00994 0.00035 0.00079
Si10 -0.00260 0.00109 -0.00070
Si11 -0.00700 0.00538 0.00234
Si12 0.00792 -0.00064 -0.00035
Sr1 0.00027 0.00010 0.00113
Sr2 0.00380 0.01322 0.00117
Sr3 -0.11792 0.01033 0.00133
Sr4 0.00129 -0.00115 0.00016
Cd1 0.00179 0.00284 0.00062
Cd2 0.00167 -0.01543 -0.00165
Pb1 0.00328 0.00330 -0.00393
Pb2 0.02044 0.00198 0.00206
Pb3 -0.00061 -0.00632 -0.00594
Pb4 -0.01333 0.00252 0.00242
Pb5 0.00176 -0.01379 -0.00519
Pb6 -0.00169 -0.00269 0.00094

Sr3 moved by -0.01500 -0.00001 -0.00001
O1 0.00937 0.00180 -0.00078
O2 0.00008 -0.00242 0.00104
O3 0.00432 0.00013 0.00483
O4 -0.00055 -0.00262 0.00139
O5 0.00367 0.00046 -0.00349
O6 -0.00845 0.00273 -0.00019
O7 0.00268 0.00014 0.00245
O8 0.00096 -0.00257 -0.00059
O9 0.00889 0.00413 0.00512
O10 -0.00049 0.00094 0.00003
O11 -0.00203 0.00274 -0.00249
O12 0.00068 0.00067 0.00136
O13 -0.00196 -0.00410 0.00004
O14 -0.00304 0.00032 0.00173
O15 -0.01971 -0.01145 0.00910
O16 0.00303 0.00142 -0.00148
O17 -0.00285 -0.00114 -0.00078
O18 -0.00018 0.00039 -0.00065
O19 -0.00883 0.00075 -0.00060
O20 0.00462 0.00392 0.00391
O21 -0.02091 0.01044 -0.01065
O22 0.00245 0.00076 0.00169
O23 -0.02383 -0.00560 0.01534
O24 0.00035 -0.00105 -0.00135
O25 -0.02060 0.01277 -0.02045
O26 0.00520 -0.00303 -0.00313
O27 -0.00191 -0.00425 0.00283
O28 -0.00076 0.00034 0.00081
O29 0.00708 -0.00458 -0.00321
O30 -0.00683 -0.00043 0.00062
O31 0.00284 -0.00033 0.00200
O32 0.00081 -0.00060 0.00422
O33 0.00140 0.00100 -0.00608
O34 -0.00174 0.00143 -0.00187
O35 0.00213 -0.00022 -0.00093
O36 0.00207 0.00183 -0.00097
Si1 0.00435 0.00524 -0.01599
Si2 0.00307 -0.00292 0.02057
Si3 0.00385 -0.00062 -0.00031
Si4 -0.00107 0.00000 -0.00049
Si5 -0.00226 0.00027 -0.00401
Si6 0.00071 -0.00028 -0.00135
Si7 -0.01883 0.00107 -0.01240
Si8 -0.01680 -0.00128 0.01618
Si9 -0.01112 -0.00250 0.00031
Si10 0.00378 0.00110 -0.00051
Si11 0.00695 -0.00690 -0.00606
Si12 -0.00954 -0.00258 -0.00156
Sr1 -0.00039 -0.00147 0.00009
Sr2 -0.00378 -0.01177 -0.00237
Sr3 0.11603 -0.00738 -0.00047
Sr4 0.00042 -0.00239 -0.00099
Cd1 -0.00396 0.00295 0.00060
Cd2 0.00040 0.00959 0.00041
Pb1 -0.00379 -0.00889 -0.00043
Pb2 -0.02064 0.00233 0.00063
Pb3 0.00071 0.00206 0.00317
Pb4 0.01385 0.00311 0.00187
Pb5 0.00152 0.01695 0.00155
Pb6 -0.00145 -0.00040 0.00276

Sr3 moved by -0.00264 0.01477 0.00001
O1 0.00099 0.00410 0.00034
O2 0.00121 -0.00376 0.00103
O3 0.00364 0.00041 0.00668
O4 0.00060 -0.00554 0.00191
O5 -0.00198 0.00222 0.00478
O6 -0.00059 0.02531 0.00718
O7 0.00343 0.00233 0.00184
O8 0.00267 -0.00447 0.00070
O9 0.00037 0.00486 -0.00123
O10 -0.00251 -0.00340 -0.00418
O11 -0.00021 -0.00356 0.00307
O12 -0.00022 -0.00070 0.00181
O13 -0.00094 -0.01046 0.00138
O14 -0.00375 -0.00159 -0.00596
O15 0.00562 0.01213 -0.00674
O16 0.00024 -0.00075 0.00104
O17 -0.00026 -0.00760 0.00082
O18 0.00404 -0.00489 -0.00476
O19 -0.00191 0.00201 0.00570
O20 -0.00661 -0.00249 -0.00296
O21 -0.01244 0.01468 -0.00768
O22 0.00059 -0.00406 -0.00011
O23 0.00414 0.01155 -0.00665
O24 -0.00183 -0.00200 -0.00046
O25 -0.01456 0.01405 -0.01757
O26 0.00479 -0.00136 -0.00342
O27 -0.00023 -0.00463 0.00325
O28 -0.00273 -0.00853 0.00046
O29 0.00117 0.00323 -0.00178
O30 0.00243 0.01502 0.00413
O31 0.00136 -0.00123 -0.00029
O32 -0.00078 -0.00485 0.00342
O33 -0.00244 0.00199 0.00119
O34 0.00007 0.00696 -0.00871
O35 0.00020 -0.00068 -0.00229
O36 0.00006 -0.00362 -0.00051
Si1 -0.00150 0.00410 -0.01648
Si2 0.00418 0.00341 -0.01089
Si3 -0.00015 0.00530 -0.00384
Si4 0.00129 0.00735 -0.00148
Si5 -0.00131 0.00518 -0.00342
Si6 -0.00221 0.00523 -0.00326
Si7 -0.00957 -0.01169 -0.00473
Si8 0.00443 -0.01055 0.00090
Si9 -0.00224 -0.00068 0.00219
Si10 0.00101 0.00736 0.02362
Si11 0.01476 0.01624 0.01376
Si12 0.00032 0.00261 0.00154
Sr1 0.00052 -0.00059 0.00119
Sr2 0.01164 0.01384 -0.00043
Sr3 0.02837 -0.13208 0.03385
Sr4 0.00139 -0.00329 0.00034
Cd1 -0.00166 0.00430 -0.00241
Cd2 -0.01048 0.01730 -0.00308
Pb1 0.00243 0.00404 -0.00433
Pb2 -0.00416 -0.00329 -0.00022
Pb3 -0.00721 -0.00269 0.00893
Pb4 0.00210 0.00049 -0.00946
Pb5 -0.01322 0.02757 -0.00091
Pb6 -0.00235 -0.00016 0.00319

Sr3 moved by 0.00264 -0.01477 -0.00001
O1 -0.00317 -0.00070 -0.00201
O2 0.00093 0.00034 0.00063
O3 -0.00149 -0.00136 -0.00481
O4 0.00003 0.00328 0.00070
O5 0.00062 0.00035 -0.00430
O6 -0.00148 -0.02657 -0.01046
O7 -0.00130 -0.00143 -0.00737
O8 0.00112 -0.00161 -0.00052
O9 -0.00015 -0.00675 0.00125
O10 0.00231 0.00533 0.00417
O11 -0.00024 0.00191 -0.00156
O12 -0.00007 0.00170 0.00071
O13 0.00213 0.00891 0.00140
O14 0.00190 0.00232 0.00905
O15 -0.00645 -0.01120 0.00295
O16 -0.00085 0.00304 -0.00361
O17 0.00054 0.00659 -0.00326
O18 -0.00236 0.00564 0.00318
O19 0.00133 -0.00048 -0.00570
O20 0.00722 0.00096 0.00295
O21 0.01523 -0.01256 0.01089
O22 -0.00128 0.00093 0.00394
O23 -0.00798 -0.00545 0.00655
O24 -0.00029 -0.00044 -0.00212
O25 0.01556 -0.01438 0.01365
O26 -0.00345 -0.00123 0.00293
O27 0.00115 0.00401 -0.00362
O28 0.00184 0.00919 -0.00003
O29 -0.00286 -0.00392 0.00333
O30 -0.00220 -0.01231 -0.00127
O31 -0.00033 0.00031 0.00392
O32 -0.00137 0.00396 0.00210
O33 0.00124 -0.00039 -0.00400
O34 0.00063 -0.00376 0.00483
O35 -0.00032 -0.00037 0.00044
O36 0.00035 0.00532 -0.00098
Si1 0.00175 -0.00262 0.02021
Si2 -0.00257 -0.00032 0.01285
Si3 -0.00100 -0.00732 0.00395
Si4 -0.00015 -0.00539 0.00123
Si5 -0.00137 -0.00518 -0.00181
Si6 -0.00025 -0.00601 -0.00061
Si7 0.01223 0.01171 0.00997
Si8 -0.00184 0.01128 0.00297
Si9 0.00105 -0.00164 -0.00112
Si10 0.00020 -0.00505 -0.02453
Si11 -0.01513 -0.01793 -0.01774
Si12 -0.00191 -0.00580 -0.00343
Sr1 -0.00061 -0.00080 0.00001
Sr2 -0.01137 -0.01242 -0.00079
Sr3 -0.03032 0.13589 -0.03215
Sr4 0.00032 -0.00023 -0.00116
Cd1 -0.00052 0.00149 0.00364
Cd2 0.01287 -0.02329 0.00190
Pb1 -0.00299 -0.00958 -0.00002
Pb2 0.00394 0.00751 0.00302
Pb3 0.00744 -0.00150 -0.01178
Pb4 -0.00160 0.00518 0.01376
Pb5 0.01613 -0.02424 -0.00278
Pb6 -0.00081 -0.00296 0.00047

Sr3 moved by -0.00006 -0.00474 0.01423
O1 -0.00082 0.00118 -0.00190
O2 0.00058 -0.00029 0.00007
O3 -0.00287 -0.00043 -0.00690
O4 0.00013 -0.00216 -0.00075
O5 0.00352 0.00195 -0.00746
O6 -0.00026 0.00369 0.00806
O7 -0.00251 -0.00056 -0.01010
O8 0.00234 -0.00064 -0.00131
O9 -0.00327 -0.00738 -0.00045
O10 -0.00106 -0.00052 -0.00059
O11 -0.00025 0.00538 -0.00341
O12 0.00055 0.00149 -0.00247
O13 0.00126 0.00514 0.00490
O14 -0.00157 -0.00270 -0.00137
O15 -0.01373 -0.01110 0.01455
O16 0.00057 0.00498 -0.00109
O17 -0.00063 0.00263 0.00145
O18 0.00159 -0.00052 -0.00116
O19 -0.00006 0.00468 -0.01173
O20 -0.00141 -0.00301 0.00106
O21 0.01966 -0.01083 0.02066
O22 -0.00103 -0.00079 0.00409
O23 -0.02506 -0.01097 0.02487
O24 -0.00134 -0.00103 -0.00371
O25 0.01826 -0.01265 0.02293
O26 0.00040 -0.00317 0.00250
O27 0.00019 0.00626 -0.00431
O28 -0.00083 -0.00033 0.00010
O29 0.00310 -0.00727 -0.00013
O30 0.00085 0.00026 0.01230
O31 0.00128 -0.00169 0.00052
O32 -0.00104 0.00174 0.00400
O33 0.00314 -0.00098 -0.01043
O34 0.00049 -0.00358 -0.00709
O35 -0.00049 -0.00209 -0.00428
O36 0.00009 0.00112 -0.00072
Si1 0.01052 -0.01137 0.02488
Si2 -0.00947 -0.00995 0.02405
Si3 -0.00031 -0.00689 0.00041
Si4 0.00061 -0.00187 0.00322
Si5 0.00005 -0.00040 -0.00142
Si6 -0.00107 -0.00178 -0.00213
Si7 0.01735 0.00614 0.01384
Si8 -0.01654 0.00607 0.01481
Si9 -0.00084 0.00506 0.00271
Si10 0.00076 0.01201 0.00105
Si11 0.00219 0.00644 -0.00026
Si12 0.00037 -0.00065 -0.00087
Sr1 0.00046 0.00075 0.00641
Sr2 -0.00292 -0.00618 -0.01051
Sr3 -0.00201 0.07629 -0.14470
Sr4 0.00119 -0.00051 0.00485
Cd1 -0.00096 -0.00057 0.00840
Cd2 0.00360 -0.01184 -0.01101
Pb1 -0.00365 -0.01179 -0.00207
Pb2 0.00065 0.00348 0.00249
Pb3 -0.00365 0.00579 0.00319
Pb4 0.00217 -0.00583 0.02848
Pb5 0.00367 -0.00917 -0.01600
Pb6 -0.00196 0.00096 0.00953

Sr3 moved by 0.00006 0.00474 -0.01423
O1 -0.00132 0.00224 0.00022
O2 0.00156 -0.00310 0.00162
O3 0.00507 -0.00053 0.00877
O4 0.00050 -0.00010 0.00332
O5 -0.00493 0.00063 0.00795
O6 -0.00188 -0.00280 -0.00993
O7 0.00460 0.00145 0.00457
O8 0.00144 -0.00539 0.00154
O9 0.00346 0.00541 0.00048
O10 0.00086 0.00245 0.00062
O11 -0.00020 -0.00711 0.00489
O12 -0.00085 -0.00051 0.00495
O13 -0.00009 -0.00669 -0.00200
O14 -0.00030 0.00343 0.00434
O15 0.01400 0.01291 -0.01913
O16 -0.00120 -0.00273 -0.00151
O17 0.00094 -0.00365 -0.00399
O18 0.00008 0.00128 -0.00036
O19 -0.00052 -0.00328 0.01191
O20 0.00191 0.00150 -0.00113
O21 -0.01617 0.01241 -0.01704
O22 0.00033 -0.00234 -0.00022
O23 0.01955 0.01599 -0.02344
O24 -0.00078 -0.00139 0.00115
O25 -0.01794 0.01296 -0.02711
O26 0.00100 0.00059 -0.00305
O27 0.00074 -0.00696 0.00390
O28 -0.00011 0.00095 0.00026
O29 -0.00476 0.00646 0.00171
O30 -0.00075 0.00086 -0.01044
O31 -0.00025 0.00077 0.00307
O32 -0.00107 -0.00261 0.00156
O33 -0.00429 0.00256 0.00756
O34 0.00022 0.00661 0.00321
O35 0.00037 0.00103 0.00243
O36 0.00033 0.00056 -0.00079
Si1 -0.01060 0.01315 -0.02124
Si2 0.01142 0.01332 -0.02226
Si3 -0.00086 0.00497 -0.00015
Si4 0.00058 0.00387 -0.00341
Si5 -0.00273 0.00037 -0.00386
Si6 -0.00136 0.00094 -0.00186
Si7 -0.01452 -0.00613 -0.00856
Si8 0.01877 -0.00527 -0.01077
Si9 -0.00035 -0.00731 -0.00166
Si10 0.00042 -0.00963 -0.00232
Si11 -0.00236 -0.00794 -0.00334
Si12 -0.00195 -0.00252 -0.00097
Sr1 -0.00054 -0.00210 -0.00518
Sr2 0.00296 0.00747 0.00934
Sr3 0.00094 -0.07272 0.14454
Sr4 0.00050 -0.00305 -0.00567
Cd1 -0.00122 0.00636 -0.00717
Cd2 -0.00148 0.00611 0.00968
Pb1 0.00309 0.00617 -0.00233
Pb2 -0.00086 0.00076 0.00034
Pb3 0.00385 -0.01010 -0.00590
Pb4 -0.00159 0.01127 -0.02373
Pb5 -0.00044 0.01218 0.01238
Pb6 -0.00123 -0.00402 -0.00582

Cd1 moved by 0.01500 0.00001 0.00001
O1 0.00946 0.00167 -0.00026
O2 -0.00181 -0.00473 -0.00191
O3 0.02043 -0.00827 0.00841
O4 -0.00241 -0.00288 0.00104
O5 0.02769 0.01424 -0.01991
O6 -0.00281 0.00017 -0.00132
O7 0.02761 -0.01764 0.01251
O8 -0.00162 -0.00270 0.00225
O9 0.00376 0.00468 -0.00441
O10 0.00039 0.00122 -0.00021
O11 -0.00744 0.00353 0.00463
O12 0.00691 0.00075 0.00100
O13 -0.00103 -0.00155 0.00105
O14 -0.00252 -0.00115 -0.00166
O15 -0.00343 0.00055 0.00508
O16 0.00177 0.00173 -0.00133
O17 -0.00183 -0.00059 -0.00096
O18 -0.00076 -0.00048 -0.00030
O19 -0.01282 0.00028 -0.00019
O20 0.00129 -0.00047 -0.00040
O21 -0.00268 -0.00070 -0.00499
O22 0.00080 -0.00080 0.00217
O23 -0.00706 0.00501 0.00485
O24 0.00777 -0.00358 -0.00228
O25 -0.00130 -0.00082 -0.00922
O26 0.00161 -0.00133 -0.00026
O27 -0.00677 -0.00522 -0.00345
O28 0.00007 0.00054 0.00007
O29 0.00202 -0.00510 0.00575
O30 -0.00090 0.00067 0.00081
O31 0.00241 0.00076 0.00202
O32 0.00040 -0.00051 0.00283
O33 0.03240 0.01735 -0.01983
O34 -0.00354 0.00227 -0.00203
O35 0.00309 0.00081 0.00041
O36 0.00113 0.00100 -0.00118
Si1 0.02326 0.00457 0.01594
Si2 0.02349 0.00013 -0.01282
Si3 0.00837 -0.00103 -0.00042
Si4 -0.00205 0.00049 0.00101
Si5 -0.00624 0.00514 0.00086
Si6 0.00467 0.00095 -0.00138
Si7 -0.00604 -0.00355 0.02828
Si8 -0.00261 0.00368 -0.02342
Si9 -0.00682 -0.00209 -0.00075
Si10 0.00227 0.00107 -0.00017
Si11 0.00066 -0.00128 0.00053
Si12 -0.00237 -0.00171 -0.00097
Sr1 0.00152 -0.01178 -0.00210
Sr2 -0.00018 -0.00057 -0.00126
Sr3 0.00203 0.00170 0.00054
Sr4 0.00144 -0.01354 -0.00165
Cd1 -0.14374 0.00030 0.01468
Cd2 0.00135 -0.00168 0.00027
Pb1 -0.00120 -0.00548 -0.00509
Pb2 -0.01743 0.00195 0.00205
Pb3 0.00286 0.00321 -0.00277
Pb4 0.02314 0.00340 0.00368
Pb5 0.00225 0.00312 -0.00097
Pb6 0.00108 0.01424 0.00714

Cd1 moved by -0.01500 -0.00001 -0.00001
O1 -0.01161 0.00176 -0.00140
O2 0.00393 0.00136 0.00362
O3 -0.01712 0.00652 -0.00521
O4 0.00303 0.00060 0.00155
O5 -0.03013 -0.01271 0.02227
O6 0.00066 0.00079 -0.00059
O7 -0.02692 0.02005 -0.01981
O8 0.00540 -0.00332 -0.00200
O9 -0.00356 -0.00661 0.00442
O10 -0.00063 0.00067 0.00020
O11 0.00704 -0.00527 -0.00318
O12 -0.00720 0.00030 0.00155
O13 0.00222 -0.00003 0.00183
O14 0.00068 0.00187 0.00469
O15 0.00237 0.00039 -0.00869
O16 -0.00239 0.00050 -0.00123
O17 0.00213 -0.00041 -0.00158
O18 0.00244 0.00124 -0.00126
O19 0.01226 0.00123 0.00019
O20 -0.00073 -0.00103 0.00037
O21 0.00479 0.00311 0.00756
O22 -0.00150 -0.00235 0.00168
O23 0.00332 0.00103 -0.00504
O24 -0.00994 0.00116 -0.00030
O25 0.00317 0.00011 0.00616
O26 -0.00024 -0.00125 -0.00026
O27 0.00765 0.00451 0.00301
O28 -0.00095 0.00014 0.00035
O29 -0.00371 0.00433 -0.00418
O30 0.00102 0.00038 0.00104
O31 -0.00138 -0.00168 0.00160
O32 -0.00256 -0.00038 0.00267
O33 -0.03162 -0.01405 0.01509
O34 0.00424 0.00084 -0.00182
O35 -0.00320 -0.00187 -0.00226
O36 -0.00073 0.00071 -0.00029
Si1 -0.02290 -0.00310 -0.01196
Si2 -0.02191 0.00293 0.01491
Si3 -0.00953 -0.00088 0.00068
Si4 0.00322 0.00148 -0.00139
Si5 0.00376 -0.00509 -0.00606
Si6 -0.00713 -0.00176 -0.00262
Si7 0.00877 0.00359 -0.02302
Si8 0.00505 -0.00284 0.02737
Si9 0.00563 -0.00015 0.00181
Si10 -0.00106 0.00120 -0.00089
Si11 -0.00095 -0.00031 -0.00430
Si12 0.00078 -0.00150 -0.00090
Sr1 -0.00156 0.01047 0.00332
Sr2 0.00029 0.00195 0.00005
Sr3 -0.00373 0.00184 0.00028
Sr4 0.00018 0.00994 0.00081
Cd1 0.14099 0.00400 -0.01320
Cd2 0.00083 -0.00412 -0.00150
Pb1 0.00058 -0.00014 0.00073
Pb2 0.01720 0.00231 0.00068
Pb3 -0.00264 -0.00744 -0.00001
Pb4 -0.02262 0.00227 0.00061
Pb5 0.00089 -0.00002 -0.00271
Pb6 -0.00432 -0.01724 -0.00342

Cd1 moved by -0.00264 0.01477 0.00001
O1 -0.00365 0.00477 0.00485
O2 -0.00606 -0.00223 -0.00129
O3 -0.00988 0.01352 -0.00559
O4 0.00026 -0.00312 -0.00079
O5 0.01067 0.01466 -0.01223
O6 -0.00187 -0.00027 -0.00059
O7 -0.02377 0.02314 -0.01953
O8 0.00520 -0.00182 -0.00189
O9 -0.00088 -0.00584 0.00420
O10 -0.00447 -0.00794 -0.00094
O11 0.00140 0.00336 -0.00171
O12 -0.00379 0.00205 -0.00500
O13 0.00118 -0.00156 0.00004
O14 0.00000 -0.00469 0.00134
O15 -0.00287 0.00198 0.00169
O16 -0.00018 0.00722 -0.00679
O17 0.00027 -0.00066 -0.00271
O18 -0.00006 -0.00362 0.00018
O19 0.00190 0.00286 0.00075
O20 0.00092 -0.00233 -0.00043
O21 0.00395 0.00409 0.00887
O22 0.00016 -0.00588 0.00275
O23 -0.00320 0.00487 0.00516
O24 -0.00298 0.00631 -0.00496
O25 0.00387 0.00160 0.00429
O26 0.00099 -0.00239 0.00007
O27 0.00125 0.00526 -0.00098
O28 -0.00343 -0.00347 -0.00534
O29 -0.00102 -0.00296 0.00312
O30 -0.00036 -0.00095 0.00146
O31 0.00020 -0.00641 0.00321
O32 -0.00467 -0.00185 -0.00558
O33 0.01330 0.01343 -0.01079
O34 0.00033 -0.00110 0.00042
O35 0.00001 -0.00748 0.00093
O36 0.00331 -0.00301 -0.00538
Si1 -0.01049 -0.01041 -0.00393
Si2 0.00382 -0.00843 0.00072
Si3 -0.00214 -0.00109 0.00194
Si4 -0.00021 0.00200 0.02478
Si5 0.01838 0.01426 0.01156
Si6 0.00050 0.00343 -0.00034
Si7 0.00109 0.00158 -0.02012
Si8 0.00508 0.00115 -0.01023
Si9 -0.00004 0.00579 -0.00346
Si10 0.00310 0.00821 -0.00197
Si11 -0.00012 0.00378 -0.00107
Si12 -0.00176 0.00348 -0.00181
Sr1 -0.01083 0.01492 0.00204
Sr2 -0.00071 0.00171 0.00038
Sr3 -0.00141 0.00318 -0.00274
Sr4 -0.01147 0.01829 -0.00351
Cd1 0.02234 -0.10523 0.06263
Cd2 0.00224 -0.00540 0.00013
Pb1 -0.00801 -0.00479 0.00688
Pb2 0.00220 0.00013 -0.01089
Pb3 0.00231 0.00298 -0.00277
Pb4 -0.00497 -0.00404 0.00108
Pb5 0.00234 0.00111 -0.00171
Pb6 0.01274 0.01387 0.00155

Cd1 moved by 0.00264 -0.01477 -0.00001
O1 0.00146 -0.00135 -0.00656
O2 0.00829 -0.00119 0.00298
O3 0.01279 -0.01464 0.00819
O4 0.00037 0.00086 0.00337
O5 -0.01233 -0.01189 0.01302
O6 -0.00029 0.00120 -0.00133
O7 0.02431 -0.02158 0.01263
O8 -0.00146 -0.00427 0.00212
O9 0.00110 0.00396 -0.00418
O10 0.00430 0.00990 0.00096
O11 -0.00182 -0.00498 0.00321
O12 0.00349 -0.00017 0.00808
O13 0.00000 -0.00002 0.00285
O14 -0.00189 0.00542 0.00168
O15 0.00180 -0.00104 -0.00524
O16 -0.00044 -0.00490 0.00416
O17 0.00003 -0.00032 0.00021
O18 0.00175 0.00437 -0.00173
O19 -0.00249 -0.00135 -0.00071
O20 -0.00037 0.00081 0.00039
O21 -0.00183 -0.00169 -0.00634
O22 -0.00087 0.00275 0.00113
O23 -0.00055 0.00117 -0.00543
O24 0.00092 -0.01019 0.00134
O25 -0.00201 -0.00229 -0.00731
O26 0.00041 -0.00020 -0.00061
O27 -0.00034 -0.00587 0.00059
O28 0.00250 0.00412 0.00569
O29 -0.00070 0.00228 -0.00157
O30 0.00049 0.00202 0.00041
O31 0.00086 0.00551 0.00035
O32 0.00256 0.00097 0.01118
O33 -0.01395 -0.01183 0.00760
O34 0.00037 0.00429 -0.00425
O35 -0.00015 0.00640 -0.00273
O36 -0.00287 0.00470 0.00384
Si1 0.01070 0.01192 0.00765
Si2 -0.00203 0.01149 0.00104
Si3 0.00097 -0.00093 -0.00172
Si4 0.00138 -0.00002 -0.02480
Si5 -0.02120 -0.01438 -0.01699
Si6 -0.00296 -0.00422 -0.00364
Si7 0.00155 -0.00164 0.02541
Si8 -0.00258 -0.00045 0.01437
Si9 -0.00113 -0.00808 0.00441
Si10 -0.00193 -0.00600 0.00090
Si11 -0.00015 -0.00532 -0.00270
Si12 0.00015 -0.00663 -0.00001
Sr1 0.01055 -0.01616 -0.00085
Sr2 0.00080 -0.00037 -0.00161
Sr3 -0.00029 0.00036 0.00356
Sr4 0.01340 -0.02203 0.00274
Cd1 -0.02417 0.11095 -0.06009
Cd2 -0.00007 -0.00037 -0.00136
Pb1 0.00751 -0.00076 -0.01130
Pb2 -0.00246 0.00416 0.01362
Pb3 -0.00212 -0.00717 -0.00001
Pb4 0.00549 0.00964 0.00332
Pb5 0.00083 0.00195 -0.00199
Pb6 -0.01567 -0.01691 0.00207

Cd1 moved by -0.00006 -0.00474 0.01423
O1 0.00087 0.00393 -0.01102
O2 -0.00122 -0.00374 0.00114
O3 0.01630 -0.01160 0.01712
O4 0.00097 0.00002 0.00356
O5 -0.03374 -0.02053 0.03514
O6 -0.00080 0.00057 -0.00317
O7 0.02310 -0.01677 0.02009
O8 0.00179 -0.00540 0.00148
O9 0.00039 0.00597 -0.00488
O10 -0.00154 -0.00056 -0.00044
O11 0.00392 -0.00832 0.00042
O12 -0.00177 -0.00605 0.00839
O13 0.00077 -0.00305 -0.00109
O14 -0.00080 0.00392 0.00434
O15 0.00447 -0.00083 -0.01129
O16 -0.00090 -0.00384 -0.00583
O17 0.00083 -0.00182 -0.00442
O18 0.00046 0.00034 -0.00120
O19 0.00058 -0.00042 -0.00026
O20 -0.00083 0.00022 -0.00118
O21 -0.00386 -0.00029 -0.00755
O22 0.00020 -0.00148 -0.00046
O23 0.00238 0.00257 -0.00686
O24 -0.00095 -0.00327 0.00501
O25 -0.00341 -0.00287 -0.01036
O26 0.00155 0.00047 -0.00272
O27 -0.00207 -0.00731 -0.00018
O28 -0.00200 -0.00137 -0.00096
O29 -0.00057 0.00616 -0.00292
O30 -0.00074 0.00125 -0.00295
O31 0.00062 0.00258 0.00285
O32 -0.00199 -0.00212 -0.00063
O33 -0.02296 -0.01111 0.02170
O34 -0.00095 0.00497 -0.00168
O35 0.00084 0.00319 0.00209
O36 0.00106 -0.00068 -0.00213
Si1 0.01582 0.01009 0.01221
Si2 -0.01886 0.01021 0.01220
Si3 -0.00163 0.00428 0.00249
Si4 0.00125 0.01062 0.00441
Si5 0.00399 0.00665 0.00078
Si6 -0.00027 0.00073 -0.00029
Si7 0.01259 -0.01201 0.03225
Si8 -0.01204 -0.01117 0.02431
Si9 -0.00118 -0.00798 0.00089
Si10 0.00144 -0.00108 0.00311
Si11 0.00113 -0.00012 -0.00182
Si12 -0.00077 -0.00197 0.00080
Sr1 0.00173 -0.00667 -0.00992
Sr2 -0.00037 0.00252 0.00572
Sr3 -0.00084 -0.00160 0.00823
Sr4 0.00382 -0.01007 -0.01058
Cd1 0.01404 0.09930 -0.15289
Cd2 0.00153 -0.00131 0.00464
Pb1 -0.00374 0.00270 0.00277
Pb2 0.00226 -0.00597 0.02800
Pb3 -0.00267 -0.00988 -0.00022
Pb4 0.00312 0.00650 0.00118
Pb5 0.00225 0.00423 0.00533
Pb6 -0.00261 -0.01072 -0.01276

Cd1 moved by 0.00006 0.00474 -0.01423
O1 -0.00305 -0.00056 0.00940
O2 0.00335 0.00033 0.00051
O3 -0.01247 0.00989 -0.01418
O4 -0.00034 -0.00227 -0.00096
O5 0.02941 0.02159 -0.03229
O6 -0.00136 0.00038 0.00127
O7 -0.02304 0.01894 -0.02683
O8 0.00199 -0.00066 -0.00128
O9 -0.00016 -0.00793 0.00486
O10 0.00132 0.00245 0.00042
O11 -0.00432 0.00658 0.00109
O12 0.00149 0.00711 -0.00580
O13 0.00040 0.00146 0.00394
O14 -0.00105 -0.00320 -0.00128
O15 -0.00548 0.00177 0.00771
O16 0.00027 0.00602 0.00322
O17 -0.00053 0.00082 0.00192
O18 0.00122 0.00040 -0.00037
O19 -0.00113 0.00193 0.00029
O20 0.00137 -0.00171 0.00116
O21 0.00602 0.00270 0.01008
O22 -0.00090 -0.00167 0.00430
O23 -0.00619 0.00349 0.00662
O24 -0.00116 0.00071 -0.00762
O25 0.00524 0.00215 0.00733
O26 -0.00016 -0.00302 0.00221
O27 0.00297 0.00662 -0.00020
O28 0.00110 0.00203 0.00138
O29 -0.00114 -0.00694 0.00446
O30 0.00087 -0.00019 0.00479
O31 0.00041 -0.00348 0.00078
O32 -0.00015 0.00124 0.00612
O33 0.02358 0.01367 -0.02534
O34 0.00166 -0.00182 -0.00218
O35 -0.00097 -0.00427 -0.00397
O36 -0.00065 0.00239 0.00066
Si1 -0.01545 -0.00855 -0.00843
Si2 0.02036 -0.00710 -0.01029
Si3 0.00046 -0.00625 -0.00227
Si4 -0.00007 -0.00851 -0.00477
Si5 -0.00659 -0.00662 -0.00594
Si6 -0.00217 -0.00151 -0.00366
Si7 -0.01034 0.01226 -0.02718
Si8 0.01493 0.01217 -0.02044
Si9 0.00000 0.00578 0.00018
Si10 -0.00024 0.00334 -0.00414
Si11 -0.00140 -0.00147 -0.00198
Si12 -0.00082 -0.00125 -0.00268
Sr1 -0.00180 0.00524 0.01115
Sr2 0.00045 -0.00113 -0.00692
Sr3 -0.00086 0.00514 -0.00740
Sr4 -0.00214 0.00659 0.00968
Cd1 -0.01469 -0.09348 0.15253
Cd2 0.00063 -0.00450 -0.00586
Pb1 0.00320 -0.00835 -0.00711
Pb2 -0.00245 0.01006 -0.02481
Pb3 0.00285 0.00564 -0.00258
Pb4 -0.00258 -0.00090 0.00323
Pb5 0.00093 -0.00112 -0.00900
Pb6 -0.00060 0.00756 0.01648

Pb1 moved by 0.01500 0.00001 0.00001
O1 0.00275 0.00863 0.00145
O2 -0.02518 -0.00176 0.00179
O3 0.00431 -0.00033 0.00213
O4 -0.00035 -0.00155 0.00118
O5 -0.00265 0.00162 0.00216
O6 -0.00298 -0.00103 0.00336
O7 -0.00439 0.00177 -0.00129
O8 0.00902 -0.00319 0.00079
O9 -0.00033 0.00130 0.00044
O10 -0.00868 -0.01036 0.00363
O11 -0.00119 -0.00098 0.00050
O12 0.00156 0.00100 0.00102
O13 -0.01948 0.00672 0.00899
O14 -0.00033 0.00014 0.00214
O15 -0.00214 -0.00095 -0.00232
O16 0.00243 0.00123 -0.00121
O17 -0.00371 -0.00107 -0.00143
O18 -0.00764 0.01018 -0.00329
O19 -0.00167 0.00025 -0.00119
O20 0.00486 -0.00031 -0.00032
O21 -0.00584 0.00146 0.00155
O22 0.01048 -0.00534 0.00370
O23 0.00640 -0.00162 -0.00198
O24 0.00110 -0.00144 0.01291
O25 0.00146 0.00184 0.00160
O26 -0.00115 0.00094 -0.00503
O27 0.00017 -0.00070 -0.00027
O28 0.00210 0.00121 0.00285
O29 0.00427 -0.00111 0.00037
O30 -0.00492 -0.00088 0.00063
O31 0.00154 0.00006 0.00097
O32 -0.01377 -0.00260 0.00076
O33 0.00525 0.00190 -0.00254
O34 -0.00170 -0.00319 -0.00191
O35 0.00225 -0.00040 -0.00015
O36 0.00260 0.00019 -0.00452
Si1 -0.00152 0.00123 0.00065
Si2 0.00415 0.00138 0.00165
Si3 0.00076 -0.00034 0.00040
Si4 -0.00537 0.00144 0.00016
Si5 0.05067 0.01945 -0.03530
Si6 0.05435 -0.01982 0.02104
Si7 0.01310 -0.00535 0.00055
Si8 -0.02266 -0.00220 0.00320
Si9 -0.00413 -0.00139 -0.00148
Si10 0.01308 0.00405 -0.00072
Si11 -0.00370 0.00097 -0.00664
Si12 -0.00361 -0.00419 0.00424
Sr1 0.00062 0.00069 0.00034
Sr2 0.00315 0.01464 0.00793
Sr3 0.00266 0.00516 -0.00200
Sr4 -0.01273 -0.00232 0.00129
Cd1 -0.00196 -0.00513 -0.00571
Cd2 0.02394 -0.00405 0.00196
Pb1 -0.08107 -0.00551 -0.01747
Pb2 -0.00208 0.00079 0.00122
Pb3 0.00464 -0.00187 -0.00132
Pb4 0.01215 0.01681 0.00760
Pb5 0.00438 -0.01310 -0.01151
Pb6 -0.00323 -0.00295 0.00248

Pb1 moved by -0.01500 -0.00001 -0.00001
O1 -0.00513 -0.00515 -0.00310
O2 0.02740 -0.00165 -0.00027
O3 -0.00215 -0.00061 -0.00021
O4 0.00098 -0.00070 0.00143
O5 0.00126 0.00096 -0.00164
O6 0.00089 0.00195 -0.00520
O7 0.00649 -0.00091 -0.00426
O8 -0.00415 -0.00311 0.00035
O9 0.00044 -0.00335 -0.00042
O10 0.00850 0.01240 -0.00372
O11 0.00075 -0.00071 0.00102
O12 -0.00186 -0.00002 0.00148
O13 0.02116 -0.00827 -0.00608
O14 -0.00149 0.00059 0.00090
O15 0.00111 0.00189 -0.00128
O16 -0.00304 0.00099 -0.00139
O17 0.00403 0.00013 -0.00101
O18 0.00934 -0.00934 0.00165
O19 0.00112 0.00125 0.00123
O20 -0.00431 -0.00117 0.00015
O21 0.00795 0.00087 0.00097
O22 -0.01124 0.00209 0.00021
O23 -0.00999 0.00797 0.00182
O24 -0.00389 -0.00111 -0.01521
O25 0.00040 -0.00252 -0.00461
O26 0.00247 -0.00355 0.00458
O27 0.00075 0.00005 -0.00010
O28 -0.00296 -0.00056 -0.00248
O29 -0.00592 0.00029 0.00120
O30 0.00506 0.00198 0.00123
O31 -0.00054 -0.00097 0.00264
O32 0.01052 0.00146 0.00473
O33 -0.00645 -0.00030 -0.00027
O34 0.00242 0.00636 -0.00195
O35 -0.00237 -0.00071 -0.00160
O36 -0.00223 0.00150 0.00300
Si1 0.00178 0.00034 0.00310
Si2 -0.00254 0.00181 0.00021
Si3 -0.00192 -0.00165 -0.00024
Si4 0.00654 0.00059 -0.00033
Si5 -0.05399 -0.01982 0.03105
Si6 -0.05629 0.01869 -0.02408
Si7 -0.01035 0.00551 0.00474
Si8 0.02526 0.00279 0.00070
Si9 0.00294 -0.00059 0.00235
Si10 -0.01192 -0.00191 -0.00034
Si11 0.00324 -0.00255 0.00290
Si12 0.00221 0.00100 -0.00608
Sr1 -0.00068 -0.00206 0.00088
Sr2 -0.00289 -0.01344 -0.00922
Sr3 -0.00441 -0.00162 0.00283
Sr4 0.01445 -0.00121 -0.00221
Cd1 -0.00018 0.01094 0.00695
Cd2 -0.02182 -0.00159 -0.00341
Pb1 0.08085 0.00097 0.01062
Pb2 0.00190 0.00345 0.00158
Pb3 -0.00444 -0.00237 -0.00149
Pb4 -0.01168 -0.01113 -0.00319
Pb5 -0.00137 0.01597 0.00771
Pb6 0.00002 -0.00016 0.00119

Pb1 moved by -0.00264 0.01477 0.00001
O1 0.01057 -0.00987 -0.00578
O2 0.00515 0.00031 0.00322
O3 0.00018 0.00025 0.00004
O4 0.00025 0.00013 0.00031
O5 -0.00018 0.00110 -0.00038
O6 -0.00344 0.00248 0.00066
O7 0.00344 -0.00324 -0.00540
O8 -0.00150 0.01275 -0.00242
O9 -0.00293 -0.02215 0.00201
O10 -0.00135 0.00193 0.00145
O11 0.00014 -0.00180 -0.00064
O12 -0.00005 -0.00019 -0.00062
O13 0.00352 0.00652 -0.00212
O14 -0.00099 0.00019 0.00264
O15 -0.00151 -0.00246 -0.00240
O16 -0.00020 -0.00155 -0.00629
O17 0.00224 0.00159 -0.00574
O18 0.00428 -0.00248 0.00128
O19 0.00002 0.00080 -0.00090
O20 0.00019 0.00153 0.00612
O21 0.00267 0.00090 0.00180
O22 0.00029 0.02231 0.00371
O23 -0.01024 -0.00714 -0.00583
O24 0.00035 0.01360 -0.00190
O25 0.00167 -0.00505 -0.00322
O26 0.00292 -0.00058 0.00226
O27 0.00033 -0.00149 -0.00141
O28 -0.00086 0.00414 -0.00155
O29 0.00803 -0.02435 0.00239
O30 0.00076 -0.00352 0.00312
O31 0.00060 0.00020 0.00403
O32 0.00141 0.01148 0.00221
O33 0.00012 -0.00763 -0.01294
O34 -0.00039 -0.00299 -0.00180
O35 0.00138 -0.00949 0.01039
O36 0.00014 0.00486 -0.00194
Si1 0.00009 0.00159 0.00383
Si2 0.00061 0.00265 0.00241
Si3 -0.00068 -0.00048 0.00490
Si4 0.00120 -0.00175 0.00461
Si5 0.00142 -0.01063 -0.00821
Si6 -0.02417 -0.00225 -0.01376
Si7 -0.01756 0.01683 0.00693
Si8 -0.00437 0.05145 0.01984
Si9 -0.00365 0.04863 -0.02177
Si10 -0.00026 0.00788 -0.00236
Si11 0.00463 -0.00721 -0.00586
Si12 -0.00521 -0.00700 -0.00651
Sr1 0.00163 0.00168 0.00001
Sr2 0.01317 0.00667 0.00908
Sr3 0.00455 0.00907 -0.00587
Sr4 0.00295 -0.00399 -0.01042
Cd1 -0.00357 0.00175 0.00663
Cd2 -0.00236 -0.00948 0.00055
Pb1 0.01067 -0.10731 0.00882
Pb2 -0.00060 0.00759 0.00103
Pb3 -0.00012 -0.00255 -0.00288
Pb4 0.01196 0.00025 0.01300
Pb5 -0.01316 0.01074 0.00898
Pb6 -0.00420 0.00479 0.00270

Pb1 moved by 0.00264 -0.01477 -0.00001
O1 -0.01266 0.01342 0.00403
O2 -0.00303 -0.00371 -0.00151
O3 0.00198 -0.00117 0.00191
O4 0.00036 -0.00240 0.00227
O5 -0.00121 0.00149 0.00094
O6 0.00128 -0.00150 -0.00257
O7 -0.00126 0.00414 -0.00023
O8 0.00550 -0.01886 0.00279
O9 0.00319 0.02022 -0.00202
O10 0.00113 -0.00016 -0.00145
O11 -0.00056 0.00010 0.00214
O12 -0.00024 0.00117 0.00309
O13 -0.00209 -0.00827 0.00493
O14 -0.00085 0.00049 0.00039
O15 0.00047 0.00338 -0.00118
O16 -0.00042 0.00378 0.00374
O17 -0.00198 -0.00263 0.00323
O18 -0.00260 0.00309 -0.00286
O19 -0.00058 0.00072 0.00095
O20 0.00036 -0.00297 -0.00615
O21 -0.00048 0.00159 0.00078
O22 -0.00106 -0.02978 0.00018
O23 0.00645 0.01367 0.00558
O24 -0.00266 -0.01602 -0.00044
O25 0.00020 0.00434 0.00022
O26 -0.00153 -0.00195 -0.00279
O27 0.00058 0.00083 0.00101
O28 -0.00004 -0.00352 0.00190
O29 -0.00974 0.02355 -0.00086
O30 -0.00065 0.00453 -0.00131
O31 0.00043 -0.00114 -0.00041
O32 -0.00376 -0.01243 0.00330
O33 -0.00132 0.00916 0.00988
O34 0.00108 0.00612 -0.00206
O35 -0.00150 0.00848 -0.01241
O36 0.00028 -0.00320 0.00036
Si1 0.00018 -0.00004 -0.00009
Si2 0.00099 0.00052 -0.00057
Si3 -0.00049 -0.00149 -0.00466
Si4 -0.00005 0.00384 -0.00480
Si5 -0.00380 0.01095 0.00281
Si6 0.02170 0.00183 0.00991
Si7 0.01988 -0.01678 -0.00154
Si8 0.00693 -0.04981 -0.01546
Si9 0.00245 -0.05139 0.02302
Si10 0.00147 -0.00552 0.00133
Si11 -0.00492 0.00560 0.00215
Si12 0.00363 0.00375 0.00468
Sr1 -0.00176 -0.00302 0.00125
Sr2 -0.01322 -0.00521 -0.01037
Sr3 -0.00620 -0.00551 0.00662
Sr4 -0.00126 0.00061 0.00950
Cd1 0.00138 0.00389 -0.00539
Cd2 0.00456 0.00357 -0.00170
Pb1 -0.01150 0.10492 -0.01364
Pb2 0.00039 -0.00336 0.00170
Pb3 0.00033 -0.00167 0.00008
Pb4 -0.01134 0.00516 -0.00852
Pb5 0.01652 -0.00759 -0.01276
Pb6 0.00108 -0.00783 0.00107

Pb1 moved by -0.00006 -0.00474 0.01423
O1 -0.00793 0.00841 0.00560
O2 -0.00003 -0.00014 0.00696
O3 0.00079 -0.00234 -0.00424
O4 -0.00006 -0.00168 -0.00001
O5 0.00026 0.00136 -0.00315
O6 0.00350 0.00160 -0.00474
O7 0.00016 -0.00061 0.00014
O8 0.01041 -0.01360 0.03439
O9 0.00034 0.00456 0.00113
O10 0.00347 0.00567 0.00363
O11 -0.00037 -0.00181 -0.00020
O12 0.00041 -0.00104 -0.00295
O13 0.00254 -0.00490 0.01797
O14 -0.00110 0.00194 -0.00598
O15 -0.00021 0.00096 -0.00346
O16 -0.00007 -0.00118 -0.00094
O17 -0.00058 -0.00182 -0.00107
O18 -0.00341 0.00610 0.00243
O19 -0.00101 0.00013 -0.00153
O20 0.00014 -0.00029 -0.00902
O21 0.00039 0.00181 0.00423
O22 0.00007 -0.01399 0.01040
O23 0.00395 0.01271 0.00908
O24 0.00423 -0.00656 0.01242
O25 0.00062 0.00078 -0.00388
O26 -0.00375 0.00029 -0.00417
O27 0.00005 -0.00121 -0.00155
O28 0.00128 -0.00289 -0.00477
O29 -0.00389 0.00642 0.00277
O30 0.00062 0.00182 0.00445
O31 0.00066 0.00157 -0.00562
O32 -0.00817 -0.00614 0.02060
O33 -0.00179 -0.00296 0.00371
O34 0.00103 0.00126 -0.00115
O35 -0.00083 0.00559 -0.00239
O36 -0.00094 -0.00189 -0.00646
Si1 0.00158 0.00227 0.00585
Si2 0.00073 0.00273 0.00308
Si3 -0.00021 0.00016 0.00174
Si4 0.00001 0.00914 0.00724
Si5 -0.03322 -0.01179 -0.02354
Si6 0.03121 -0.01112 -0.02090
Si7 0.00851 -0.00392 -0.00333
Si8 0.00504 -0.01137 -0.01443
Si9 0.00033 -0.01842 0.00139
Si10 0.00065 -0.00379 -0.00544
Si11 -0.01042 -0.00173 0.01232
Si12 0.00932 -0.00300 0.01316
Sr1 -0.00062 -0.00156 0.00380
Sr2 0.00085 0.00594 -0.00368
Sr3 -0.00443 -0.00312 0.00191
Sr4 0.00126 -0.01221 0.02524
Cd1 -0.00302 0.01200 0.00674
Cd2 0.00229 -0.00159 -0.00236
Pb1 -0.01261 0.04039 -0.08538
Pb2 0.00033 -0.00049 0.00488
Pb3 0.00026 -0.00337 0.00322
Pb4 0.00093 0.01403 -0.00471
Pb5 0.00111 0.00536 -0.00533
Pb6 -0.00063 -0.00247 0.00588

Pb1 moved by 0.00006 0.00474 -0.01423
O1 0.00578 -0.00500 -0.00732
O2 0.00218 -0.00324 -0.00522
O3 0.00137 0.00137 0.00613
O4 0.00069 -0.00055 0.00260
O5 -0.00164 0.00121 0.00368
O6 -0.00575 -0.00067 0.00283
O7 0.00196 0.00149 -0.00565
O8 -0.00501 0.00719 -0.03225
O9 -0.00017 -0.00655 -0.00109
O10 -0.00365 -0.00376 -0.00358
O11 -0.00005 0.00012 0.00170
O12 -0.00071 0.00205 0.00549
O13 -0.00130 0.00331 -0.01510
O14 -0.00082 -0.00119 0.00908
O15 -0.00082 -0.00006 -0.00018
O16 -0.00055 0.00345 -0.00170
O17 0.00088 0.00084 -0.00151
O18 0.00508 -0.00537 -0.00395
O19 0.00045 0.00137 0.00156
O20 0.00042 -0.00118 0.00908
O21 0.00171 0.00063 -0.00167
O22 -0.00074 0.01055 -0.00659
O23 -0.00774 -0.00673 -0.00942
O24 -0.00714 0.00395 -0.01369
O25 0.00123 -0.00154 0.00080
O26 0.00523 -0.00287 0.00365
O27 0.00085 0.00054 0.00115
O28 -0.00223 0.00363 0.00519
O29 0.00224 -0.00723 -0.00118
O30 -0.00050 -0.00079 -0.00259
O31 0.00044 -0.00248 0.00928
O32 0.00589 0.00526 -0.01505
O33 0.00062 0.00457 -0.00651
O34 -0.00033 0.00187 -0.00268
O35 0.00071 -0.00660 0.00063
O36 0.00139 0.00366 0.00499
Si1 -0.00128 -0.00069 -0.00205
Si2 0.00087 0.00046 -0.00120
Si3 -0.00095 -0.00217 -0.00146
Si4 0.00116 -0.00730 -0.00751
Si5 0.03033 0.01181 0.01796
Si6 -0.03349 0.01035 0.01673
Si7 -0.00579 0.00394 0.00855
Si8 -0.00265 0.01199 0.01841
Si9 -0.00153 0.01626 -0.00059
Si10 0.00054 0.00608 0.00434
Si11 0.01039 0.00013 -0.01628
Si12 -0.01116 -0.00022 -0.01520
Sr1 0.00051 0.00018 -0.00262
Sr2 -0.00070 -0.00449 0.00261
Sr3 0.00276 0.00671 -0.00105
Sr4 0.00046 0.00856 -0.02573
Cd1 0.00082 -0.00618 -0.00553
Cd2 -0.00009 -0.00429 0.00127
Pb1 0.01135 -0.04500 0.07801
Pb2 -0.00056 0.00479 -0.00209
Pb3 -0.00005 -0.00086 -0.00604
Pb4 -0.00039 -0.00845 0.00903
Pb5 0.00200 -0.00220 0.00179
Pb6 -0.00252 -0.00066 -0.00226

Pb2 moved by 0.01500 0.00001 0.00001
O1 0.00203 0.00175 -0.00088
O2 -0.00045 -0.00224 -0.00074
O3 0.00796 -0.00088 0.01207
O4 -0.00164 -0.00624 0.00160
O5 0.00856 0.00144 -0.00482
O6 -0.00649 0.00009 -0.00035
O7 0.00061 0.00141 -0.00495
O8 0.00076 -0.00307 0.00080
O9 0.00241 0.00005 0.00288
O10 -0.00034 0.00078 -0.00029
O11 -0.00892 0.00950 -0.00214
O12 0.00274 0.00128 0.00097
O13 -0.00129 -0.00491 -0.00137
O14 -0.00608 0.00134 0.00243
O15 -0.01963 0.00539 -0.00126
O16 0.01121 -0.00257 -0.00242
O17 -0.00503 -0.00132 0.00020
O18 -0.00016 0.00052 -0.00129
O19 -0.02741 0.00046 -0.00011
O20 0.00344 0.00453 0.00151
O21 -0.00130 0.00031 0.00268
O22 0.00262 -0.00080 0.00199
O23 -0.00393 0.00395 -0.00162
O24 0.00186 -0.00144 -0.00117
O25 -0.00948 -0.00644 -0.00486
O26 0.00602 -0.00372 -0.00171
O27 -0.00887 -0.01265 0.00369
O28 0.00041 0.00261 0.00097
O29 0.00099 -0.00083 -0.00104
O30 -0.00344 0.00079 0.00072
O31 0.00578 0.00031 0.00141
O32 -0.00076 0.00041 0.00420
O33 -0.00070 -0.00055 0.00027
O34 -0.00048 0.00152 -0.00233
O35 0.00140 0.00074 -0.00027
O36 0.00348 0.00117 -0.00088
Si1 0.05742 0.02214 -0.03197
Si2 0.05636 -0.01793 0.03177
Si3 0.01281 0.00087 -0.00193
Si4 -0.00356 -0.00146 -0.00008
Si5 -0.00240 0.00029 -0.00259
Si6 0.00148 -0.00064 0.00038
Si7 -0.00105 0.00213 0.00107
Si8 -0.00062 -0.00174 0.00346
Si9 -0.00572 -0.00212 -0.00017
Si10 0.00199 0.00116 0.00033
Si11 0.00886 -0.00494 -0.00331
Si12 -0.01723 -0.00435 -0.00039
Sr1 -0.00111 -0.00243 0.00171
Sr2 0.00219 -0.01162 -0.00920
Sr3 0.01970 0.00125 0.00125
Sr4 0.00017 -0.00933 -0.00687
Cd1 -0.01841 0.00216 0.00284
Cd2 0.00387 -0.00015 -0.00261
Pb1 -0.00227 -0.00366 -0.00202
Pb2 -0.08670 0.00297 -0.00073
Pb3 0.00979 0.01269 0.00202
Pb4 0.00481 0.00338 0.00257
Pb5 0.00547 0.01837 0.00879
Pb6 -0.00174 0.00027 0.00180

Pb2 moved by -0.01500 -0.00001 -0.00001
O1 -0.00418 0.00164 -0.00073
O2 0.00260 -0.00116 0.00241
O3 -0.00503 0.00013 -0.01055
O4 0.00225 0.00398 0.00100
O5 -0.01094 0.00143 0.00463
O6 0.00433 0.00093 -0.00153
O7 0.00149 -0.00053 -0.00060
O8 0.00303 -0.00299 -0.00060
O9 -0.00225 -0.00198 -0.00286
O10 0.00012 0.00114 0.00028
O11 0.00848 -0.01129 0.00372
O12 -0.00301 -0.00023 0.00143
O13 0.00247 0.00329 0.00420
O14 0.00425 -0.00058 0.00062
O15 0.01781 -0.00432 -0.00231
O16 -0.01175 0.00469 -0.00026
O17 0.00532 0.00029 -0.00272
O18 0.00186 0.00023 -0.00029
O19 0.02682 0.00103 0.00030
O20 -0.00271 -0.00608 -0.00153
O21 0.00337 0.00213 -0.00016
O22 -0.00331 -0.00231 0.00188
O23 0.00021 0.00213 0.00136
O24 -0.00399 -0.00099 -0.00140
O25 0.01261 0.00595 0.00186
O26 -0.00478 0.00094 0.00121
O27 0.00976 0.01186 -0.00399
O28 -0.00122 -0.00184 -0.00058
O29 -0.00265 0.00008 0.00261
O30 0.00357 0.00023 0.00110
O31 -0.00475 -0.00129 0.00216
O32 -0.00137 -0.00131 0.00135
O33 -0.00046 0.00213 -0.00313
O34 0.00118 0.00162 -0.00154
O35 -0.00152 -0.00179 -0.00159
O36 -0.00310 0.00062 -0.00064
Si1 -0.05648 -0.02013 0.03475
Si2 -0.05531 0.02154 -0.03090
Si3 -0.01395 -0.00275 0.00218
Si4 0.00468 0.00312 0.00005
Si5 -0.00027 -0.00029 -0.00266
Si6 -0.00394 -0.00015 -0.00432
Si7 0.00385 -0.00211 0.00418
Si8 0.00297 0.00254 0.00049
Si9 0.00453 -0.00016 0.00118
Si10 -0.00080 0.00110 -0.00134
Si11 -0.00920 0.00325 -0.00046
Si12 0.01551 0.00133 -0.00147
Sr1 0.00105 0.00108 -0.00048
Sr2 -0.00195 0.01313 0.00804
Sr3 -0.02138 0.00215 -0.00021
Sr4 0.00148 0.00577 0.00605
Cd1 0.01623 0.00363 -0.00152
Cd2 -0.00163 -0.00563 0.00136
Pb1 0.00171 -0.00194 -0.00237
Pb2 0.08610 0.00003 0.00586
Pb3 -0.00951 -0.01706 -0.00483
Pb4 -0.00427 0.00221 0.00182
Pb5 -0.00244 -0.01506 -0.01237
Pb6 -0.00148 -0.00337 0.00188

Pb2 moved by -0.00264 0.01477 0.00001
O1 -0.00116 0.00283 0.00370
O2 0.00090 -0.00180 0.00055
O3 0.00340 0.01499 -0.00230
O4 -0.00067 -0.00630 0.00151
O5 -0.00689 0.01679 -0.00280
O6 -0.00099 -0.00095 -0.00075
O7 0.00143 0.00059 -0.00069
O8 0.00314 -0.00307 -0.00088
O9 -0.00032 0.00225 -0.00120
O10 -0.00062 -0.00015 -0.00126
O11 0.00377 -0.00353 0.00271
O12 -0.00130 -0.00941 0.01363
O13 0.00032 -0.00428 0.00005
O14 0.00048 -0.00397 -0.00077
O15 0.00098 0.01287 -0.00392
O16 -0.00665 0.07036 0.00678
O17 -0.00055 -0.00463 0.00046
O18 0.00092 -0.00065 -0.00171
O19 0.00434 0.00213 0.00161
O20 0.00892 -0.01215 -0.00220
O21 -0.00035 0.00265 0.00372
O22 -0.00102 -0.00391 -0.00297
O23 -0.00028 0.00318 0.00187
O24 -0.00191 -0.00056 -0.00161
O25 0.00799 0.01367 -0.00364
O26 -0.00647 -0.01144 -0.00140
O27 -0.00049 0.00103 0.00030
O28 -0.00495 -0.01937 0.00088
O29 -0.00100 0.00260 0.00053
O30 -0.00114 0.00257 -0.00302
O31 0.00002 -0.01178 -0.00544
O32 -0.00027 -0.00384 0.00307
O33 -0.00073 0.00129 -0.00016
O34 -0.00005 0.00240 -0.00276
O35 0.00018 -0.00118 -0.00242
O36 0.00862 -0.02290 0.00112
Si1 0.00448 -0.00889 -0.00028
Si2 -0.02444 -0.00052 -0.01234
Si3 -0.00259 0.00522 -0.00101
Si4 -0.00056 0.05671 -0.02081
Si5 -0.00078 0.00074 -0.00223
Si6 -0.00153 0.00084 -0.00026
Si7 0.00425 -0.00453 -0.00153
Si8 -0.00150 -0.00289 -0.00220
Si9 0.00017 -0.00436 0.00435
Si10 0.00090 0.00214 0.00353
Si11 -0.01361 0.01501 0.00182
Si12 -0.00421 0.04339 0.00371
Sr1 -0.00156 0.00406 0.00129
Sr2 -0.01318 0.00933 0.01062
Sr3 -0.00464 -0.00353 -0.00015
Sr4 -0.00315 -0.00169 0.00849
Cd1 0.00180 0.00089 -0.00869
Cd2 0.00581 0.00262 -0.00625
Pb1 -0.00123 0.00259 -0.00318
Pb2 0.01699 -0.15277 0.01114
Pb3 0.01298 -0.00071 0.00627
Pb4 -0.00028 0.00228 0.00070
Pb5 0.01628 0.00575 0.00597
Pb6 0.00198 0.00201 0.00042

Pb2 moved by 0.00264 -0.01477 -0.00001
O1 -0.00099 0.00055 -0.00539
O2 0.00126 -0.00162 0.00111
O3 -0.00103 -0.01592 0.00399
O4 0.00132 0.00407 0.00108
O5 0.00521 -0.01411 0.00309
O6 -0.00121 0.00185 -0.00116
O7 0.00068 0.00033 -0.00487
O8 0.00062 -0.00300 0.00106
O9 0.00052 -0.00415 0.00124
O10 0.00042 0.00207 0.00126
O11 -0.00418 0.00197 -0.00118
O12 0.00097 0.01035 -0.01094
O13 0.00087 0.00271 0.00281
O14 -0.00238 0.00468 0.00390
O15 -0.00231 -0.01176 0.00035
O16 0.00577 -0.06100 -0.00859
O17 0.00086 0.00370 -0.00294
O18 0.00077 0.00140 0.00015
O19 -0.00485 -0.00062 -0.00161
O20 -0.00846 0.01062 0.00223
O21 0.00249 -0.00026 -0.00118
O22 0.00030 0.00079 0.00679
O23 -0.00350 0.00285 -0.00209
O24 -0.00021 -0.00191 -0.00101
O25 -0.00591 -0.01435 0.00069
O26 0.00795 0.00872 0.00092
O27 0.00143 -0.00153 -0.00068
O28 0.00398 0.02006 -0.00049
O29 -0.00068 -0.00333 0.00107
O30 0.00126 -0.00147 0.00487
O31 0.00106 0.01093 0.00922
O32 -0.00185 0.00296 0.00242
O33 -0.00044 0.00033 -0.00272
O34 0.00076 0.00077 -0.00108
O35 -0.00032 0.00013 0.00059
O36 -0.00822 0.02467 -0.00263
Si1 -0.00456 0.01011 0.00413
Si2 0.02604 0.00335 0.01405
Si3 0.00139 -0.00732 0.00121
Si4 0.00175 -0.05413 0.02050
Si5 -0.00190 -0.00072 -0.00298
Si6 -0.00092 -0.00161 -0.00369
Si7 -0.00156 0.00457 0.00678
Si8 0.00395 0.00372 0.00616
Si9 -0.00135 0.00201 -0.00332
Si10 0.00027 0.00011 -0.00459
Si11 0.01363 -0.01663 -0.00571
Si12 0.00255 -0.04732 -0.00572
Sr1 0.00144 -0.00549 -0.00014
Sr2 0.01313 -0.00797 -0.01172
Sr3 0.00292 0.00718 0.00091
Sr4 0.00488 -0.00168 -0.00935
Cd1 -0.00395 0.00473 0.01005
Cd2 -0.00371 -0.00844 0.00511
Pb1 0.00070 -0.00819 -0.00113
Pb2 -0.01643 0.15025 -0.00891
Pb3 -0.01290 -0.00337 -0.00916
Pb4 0.00082 0.00328 0.00371
Pb5 -0.01301 -0.00279 -0.00964
Pb6 -0.00510 -0.00514 0.00320

Pb2 moved by -0.00006 -0.00474 0.01423
O1 -0.00157 0.00278 -0.00777
O2 0.00032 -0.00235 -0.00090
O3 0.00258 -0.00796 0.02011
O4 0.00082 -0.00065 0.00198
O5 0.00407 -0.00936 0.02943
O6 -0.00165 0.00110 0.00167
O7 0.00036 0.00268 -0.00939
O8 0.00226 -0.00303 -0.00270
O9 0.00100 -0.00211 -0.00567
O10 -0.00044 0.00000 -0.00111
O11 -0.00420 0.00399 0.00462
O12 0.00041 0.00729 0.00117
O13 0.00063 -0.00080 -0.00030
O14 -0.00154 -0.00022 0.00489
O15 0.00279 -0.00505 0.01651
O16 -0.00028 -0.01424 0.00664
O17 -0.00006 0.00071 0.00202
O18 0.00086 -0.00009 -0.00176
O19 -0.00009 0.00189 0.00666
O20 -0.00540 0.00582 0.00402
O21 0.00376 0.00221 -0.00291
O22 -0.00047 -0.00350 0.00161
O23 -0.00435 0.00430 -0.00423
O24 -0.00129 -0.00329 -0.00710
O25 -0.00455 -0.00709 0.01659
O26 0.00538 0.00688 0.00418
O27 0.00419 0.00444 0.00378
O28 -0.00007 0.00506 0.00223
O29 -0.00199 -0.00138 -0.00403
O30 0.00049 -0.00050 0.00027
O31 -0.00028 -0.00129 0.00896
O32 -0.00164 0.00024 -0.00018
O33 0.00019 0.00323 -0.00779
O34 0.00055 0.00181 -0.00320
O35 -0.00045 -0.00229 -0.00476
O36 -0.00231 0.00716 0.00156
Si1 -0.03401 -0.00958 -0.02004
Si2 0.03394 -0.00773 -0.01943
Si3 -0.00063 -0.00525 -0.00511
Si4 0.00143 -0.01606 -0.00316
Si5 0.00038 0.00192 0.00181
Si6 -0.00098 0.00037 0.00033
Si7 -0.00411 -0.00234 0.01392
Si8 0.00676 -0.00135 0.01292
Si9 -0.00011 0.00485 0.00709
Si10 0.00063 0.00167 0.00151
Si11 0.00681 -0.00514 -0.00770
Si12 0.00205 -0.01842 -0.01431
Sr1 0.00080 -0.00247 0.00241
Sr2 -0.00121 0.00528 -0.00209
Sr3 -0.00020 0.00212 0.00108
Sr4 -0.00214 0.00786 0.00471
Cd1 -0.00033 -0.00806 0.02581
Cd2 -0.00194 -0.00643 0.00198
Pb1 0.00000 -0.00486 0.00149
Pb2 -0.00323 0.05930 -0.07687
Pb3 -0.00137 0.00459 -0.00957
Pb4 0.00025 0.00150 0.00681
Pb5 0.00233 0.00591 -0.00330
Pb6 -0.00316 -0.00408 0.00462

Pb2 moved by 0.00006 0.00474 -0.01423
O1 -0.00061 0.00063 0.00602
O2 0.00186 -0.00105 0.00259
O3 0.00062 0.00737 -0.01973
O4 -0.00020 -0.00159 0.00060
O5 -0.00687 0.01237 -0.03073
O6 -0.00050 -0.00016 -0.00358
O7 0.00180 -0.00181 0.00383
O8 0.00150 -0.00302 0.00292
O9 -0.00078 0.00013 0.00565
O10 0.00025 0.00194 0.00111
O11 0.00380 -0.00569 -0.00317
O12 -0.00070 -0.00635 0.00122
O13 0.00055 -0.00073 0.00321
O14 -0.00032 0.00094 -0.00186
O15 -0.00393 0.00595 -0.02020
O16 -0.00033 0.01652 -0.00925
O17 0.00036 -0.00166 -0.00454
O18 0.00083 0.00085 0.00021
O19 -0.00045 -0.00041 -0.00672
O20 0.00590 -0.00728 -0.00400
O21 -0.00157 0.00023 0.00549
O22 -0.00024 0.00035 0.00229
O23 0.00052 0.00177 0.00403
O24 -0.00083 0.00090 0.00457
O25 0.00657 0.00639 -0.01968
O26 -0.00396 -0.00935 -0.00466
O27 -0.00330 -0.00508 -0.00423
O28 -0.00080 -0.00428 -0.00188
O29 0.00028 0.00058 0.00557
O30 -0.00035 0.00155 0.00166
O31 0.00131 0.00030 -0.00539
O32 -0.00047 -0.00110 0.00576
O33 -0.00141 -0.00168 0.00491
O34 0.00015 0.00132 -0.00065
O35 0.00032 0.00121 0.00289
O36 0.00268 -0.00532 -0.00309
Si1 0.03452 0.01116 0.02421
Si2 -0.03258 0.01093 0.02163
Si3 -0.00053 0.00324 0.00538
Si4 -0.00027 0.01785 0.00328
Si5 -0.00311 -0.00196 -0.00710
Si6 -0.00148 -0.00117 -0.00434
Si7 0.00668 0.00235 -0.00859
Si8 -0.00419 0.00216 -0.00888
Si9 -0.00106 -0.00699 -0.00602
Si10 0.00055 0.00058 -0.00263
Si11 -0.00706 0.00353 0.00392
Si12 -0.00359 0.01522 0.01229
Sr1 -0.00091 0.00113 -0.00116
Sr2 0.00137 -0.00397 0.00074
Sr3 -0.00151 0.00151 -0.00037
Sr4 0.00388 -0.01147 -0.00553
Cd1 -0.00186 0.01403 -0.02497
Cd2 0.00407 0.00059 -0.00322
Pb1 -0.00051 -0.00079 -0.00588
Pb2 0.00331 -0.05598 0.08311
Pb3 0.00159 -0.00880 0.00680
Pb4 0.00028 0.00409 -0.00242
Pb5 0.00075 -0.00293 -0.00054
Pb6 0.00001 0.00102 -0.00090

Pb5 moved by 0.01500 0.00001 0.00001
O1 -0.00340 0.00021 -0.00041
O2 0.00152 -0.00321 0.00056
O3 0.00392 0.00050 0.00103
O4 0.00077 -0.00695 0.01068
O5 -0.00488 0.00151 0.00000
O6 0.00331 0.00247 0.00151
O7 -0.00063 0.00014 -0.00271
O8 0.00617 -0.00305 -0.00034
O9 -0.00707 -0.00604 0.00023
O10 -0.00523 -0.00385 -0.00554
O11 -0.00593 0.00418 0.00697
O12 -0.00038 0.00233 -0.00615
O13 0.01222 0.00607 0.00451
O14 0.00143 0.00326 -0.00053
O15 -0.00702 0.00252 0.00128
O16 -0.00709 -0.00402 -0.00800
O17 0.02476 0.00712 -0.00201
O18 0.00828 -0.00397 -0.00685
O19 0.00086 0.00235 0.00000
O20 -0.00083 0.00134 -0.00030
O21 -0.00105 0.00077 -0.00027
O22 -0.00872 0.00096 0.00936
O23 0.00255 0.00424 -0.00062
O24 -0.00437 -0.00238 -0.00167
O25 0.01139 -0.00574 -0.00598
O26 -0.00356 -0.00411 0.00151
O27 0.00752 0.00451 0.00654
O28 0.00255 0.01195 -0.00596
O29 0.00197 -0.00963 0.00651
O30 0.01902 -0.00327 -0.00177
O31 -0.00133 -0.00056 0.00124
O32 -0.00754 -0.00284 -0.00072
O33 0.00079 -0.00085 0.00051
O34 0.00110 0.00689 -0.01115
O35 -0.00018 -0.00263 0.00609
O36 -0.00762 0.00549 -0.00086
Si1 -0.00597 -0.00563 -0.00017
Si2 0.00591 -0.00292 -0.00229
Si3 0.00178 -0.00337 -0.04018
Si4 0.01696 -0.01509 0.02345
Si5 0.00342 0.00473 0.00109
Si6 -0.00792 0.00495 0.00255
Si7 0.00677 0.00255 0.00275
Si8 -0.00249 0.00917 0.00035
Si9 0.01170 0.01638 -0.02053
Si10 0.00200 0.00424 0.03738
Si11 -0.00715 -0.01478 -0.00181
Si12 0.00489 -0.00289 -0.00061
Sr1 0.00493 -0.00062 0.00067
Sr2 0.03722 0.00053 -0.00061
Sr3 -0.00080 -0.01312 -0.00239
Sr4 0.00074 -0.00256 -0.00105
Cd1 -0.00040 0.00378 0.00161
Cd2 0.00372 0.01204 0.00331
Pb1 0.00267 -0.01724 -0.00746
Pb2 0.00393 0.01760 0.00740
Pb3 -0.00005 0.00145 -0.00187
Pb4 -0.00136 -0.00019 0.00219
Pb5 -0.10479 -0.00302 -0.00228
Pb6 -0.00900 -0.00170 0.00184

Pb5 moved by -0.01500 -0.00001 -0.00001
O1 0.00123 0.00319 -0.00127
O2 0.00074 -0.00018 0.00116
O3 -0.00184 -0.00145 0.00081
O4 -0.00014 0.00471 -0.00809
O5 0.00351 0.00108 0.00055
O6 -0.00546 -0.00150 -0.00344
O7 0.00276 0.00076 -0.00284
O8 -0.00249 -0.00300 0.00061
O9 0.00730 0.00421 -0.00027
O10 0.00507 0.00580 0.00552
O11 0.00554 -0.00590 -0.00545
O12 0.00005 -0.00140 0.00873
O13 -0.01114 -0.00755 -0.00155
O14 -0.00328 -0.00254 0.00357
O15 0.00599 -0.00152 -0.00484
O16 0.00613 0.00630 0.00538
O17 -0.02237 -0.00708 -0.00179
O18 -0.00650 0.00466 0.00537
O19 -0.00133 -0.00085 0.00000
O20 0.00134 -0.00285 0.00028
O21 0.00321 0.00169 0.00285
O22 0.00773 -0.00411 -0.00551
O23 -0.00634 0.00179 0.00042
O24 0.00225 -0.00005 -0.00092
O25 -0.00965 0.00489 0.00278
O26 0.00496 0.00154 -0.00203
O27 -0.00654 -0.00511 -0.00698
O28 -0.00365 -0.01131 0.00625
O29 -0.00381 0.00891 -0.00489
O30 -0.01717 0.00360 0.00464
O31 0.00237 -0.00038 0.00238
O32 0.00543 0.00188 0.00622
O33 -0.00198 0.00242 -0.00337
O34 -0.00039 -0.00375 0.00729
O35 0.00003 0.00162 -0.00803
O36 0.00807 -0.00389 -0.00060
Si1 0.00619 0.00721 0.00423
Si2 -0.00439 0.00608 0.00408
Si3 -0.00299 0.00141 0.04028
Si4 -0.01576 0.01748 -0.02406
Si5 -0.00620 -0.00471 -0.00627
Si6 0.00543 -0.00579 -0.00687
Si7 -0.00410 -0.00262 0.00252
Si8 0.00496 -0.00832 0.00361
Si9 -0.01283 -0.01902 0.02193
Si10 -0.00090 -0.00199 -0.03829
Si11 0.00690 0.01318 -0.00193
Si12 -0.00648 -0.00025 -0.00126
Sr1 -0.00504 -0.00075 0.00055
Sr2 -0.03703 0.00084 -0.00060
Sr3 -0.00104 0.01661 0.00319
Sr4 0.00098 -0.00096 0.00024
Cd1 -0.00176 0.00201 -0.00039
Cd2 -0.00168 -0.01779 -0.00450
Pb1 -0.00308 0.01187 0.00314
Pb2 -0.00399 -0.01358 -0.00467
Pb3 0.00022 -0.00570 -0.00091
Pb4 0.00189 0.00575 0.00218
Pb5 0.10520 0.00579 -0.00098
Pb6 0.00589 -0.00139 0.00185

Pb5 moved by -0.00264 0.01477 0.00001
O1 -0.00227 -0.00256 -0.00095
O2 -0.00526 -0.00163 -0.00660
O3 -0.00359 -0.00156 -0.00988
O4 -0.00003 -0.00068 0.00382
O5 -0.00180 0.00198 -0.00330
O6 -0.00177 -0.00951 0.00160
O7 0.00059 -0.00010 -0.00258
O8 0.00598 -0.00479 -0.01043
O9 -0.00033 -0.00015 0.00078
O10 0.00194 0.00802 0.00406
O11 -0.00109 0.00407 0.00305
O12 0.00140 0.00425 0.00508
O13 0.00348 0.02347 0.00408
O14 -0.00168 -0.00292 0.00591
O15 0.00222 0.00162 -0.00428
O16 -0.00130 0.01261 -0.00263
O17 0.00568 0.01692 -0.00145
O18 -0.00499 0.01450 -0.00256
O19 0.00588 0.00092 -0.00629
O20 0.00320 -0.00654 0.00023
O21 0.00182 -0.00465 0.00121
O22 -0.00051 0.00814 0.00131
O23 -0.00160 -0.00496 0.00239
O24 0.00001 -0.00138 -0.00539
O25 -0.00385 0.00654 -0.00901
O26 -0.00045 -0.00447 0.00115
O27 0.00364 0.01131 -0.00304
O28 0.00512 0.00213 0.00570
O29 -0.00625 0.00031 0.00547
O30 -0.00618 0.01582 0.00634
O31 0.00078 -0.00121 0.00272
O32 -0.00325 0.00276 0.00071
O33 -0.00010 -0.00046 0.00080
O34 0.00026 -0.00076 0.00456
O35 -0.00127 0.00260 0.00014
O36 0.00349 0.00185 0.00009
Si1 -0.00574 -0.00680 0.03722
Si2 -0.00251 -0.00282 0.00424
Si3 -0.00059 -0.01043 -0.01256
Si4 -0.01653 -0.01650 -0.00989
Si5 0.00213 -0.00644 0.00092
Si6 0.00385 -0.00762 0.03836
Si7 0.00320 0.00355 0.00203
Si8 0.00192 0.01408 -0.00262
Si9 0.00936 -0.01764 -0.00143
Si10 0.00180 -0.01056 -0.02833
Si11 -0.00204 0.02070 -0.00889
Si12 -0.00253 0.00184 -0.00277
Sr1 -0.00072 -0.00132 -0.00101
Sr2 -0.00618 -0.00873 0.00039
Sr3 -0.01587 0.02745 -0.00250
Sr4 -0.00026 -0.00045 0.00267
Cd1 0.00034 0.00261 0.00318
Cd2 0.01621 0.01267 -0.00470
Pb1 -0.01518 0.00635 0.00485
Pb2 0.01558 0.00665 0.00737
Pb3 0.00193 0.00113 -0.00267
Pb4 -0.00081 0.00939 0.00328
Pb5 0.01515 -0.10383 -0.01745
Pb6 -0.00042 -0.00478 -0.00253

Pb5 moved by 0.00264 -0.01477 -0.00001
O1 0.00013 0.00594 -0.00074
O2 0.00740 -0.00176 0.00825
O3 0.00578 0.00061 0.01184
O4 0.00064 -0.00150 -0.00129
O5 0.00043 0.00057 0.00383
O6 -0.00042 0.01042 -0.00344
O7 0.00153 0.00097 -0.00297
O8 -0.00220 -0.00127 0.01059
O9 0.00054 -0.00185 -0.00076
O10 -0.00213 -0.00606 -0.00405
O11 0.00069 -0.00582 -0.00159
O12 -0.00167 -0.00322 -0.00260
O13 -0.00190 -0.02306 0.00006
O14 -0.00017 0.00364 -0.00282
O15 -0.00331 -0.00077 0.00068
O16 0.00049 -0.01038 -0.00015
O17 -0.00515 -0.01787 -0.00120
O18 0.00669 -0.01366 0.00102
O19 -0.00648 0.00056 0.00635
O20 -0.00259 0.00504 -0.00023
O21 0.00027 0.00706 0.00131
O22 -0.00039 -0.01124 0.00272
O23 -0.00216 0.01106 -0.00267
O24 -0.00211 -0.00102 0.00282
O25 0.00592 -0.00833 0.00529
O26 0.00182 0.00192 -0.00166
O27 -0.00275 -0.01209 0.00260
O28 -0.00607 -0.00107 -0.00554
O29 0.00458 -0.00126 -0.00380
O30 0.00702 -0.01511 -0.00404
O31 0.00025 0.00030 0.00090
O32 0.00113 -0.00359 0.00485
O33 -0.00107 0.00202 -0.00369
O34 0.00043 0.00386 -0.00838
O35 0.00115 -0.00368 -0.00196
O36 -0.00302 -0.00008 -0.00161
Si1 0.00604 0.00854 -0.03374
Si2 0.00416 0.00610 -0.00237
Si3 -0.00061 0.00842 0.01309
Si4 0.01758 0.01810 0.00974
Si5 -0.00481 0.00637 -0.00620
Si6 -0.00626 0.00672 -0.04207
Si7 -0.00050 -0.00348 0.00325
Si8 0.00048 -0.01330 0.00668
Si9 -0.01054 0.01563 0.00235
Si10 -0.00064 0.01287 0.02716
Si11 0.00169 -0.02214 0.00496
Si12 0.00088 -0.00509 0.00088
Sr1 0.00062 -0.00005 0.00223
Sr2 0.00626 0.01012 -0.00162
Sr3 0.01446 -0.02420 0.00336
Sr4 0.00196 -0.00312 -0.00351
Cd1 -0.00252 0.00320 -0.00194
Cd2 -0.01382 -0.01840 0.00344
Pb1 0.01447 -0.01200 -0.00914
Pb2 -0.01593 -0.00228 -0.00461
Pb3 -0.00169 -0.00540 -0.00015
Pb4 0.00137 -0.00378 0.00113
Pb5 -0.01322 0.10618 0.01300
Pb6 -0.00274 0.00168 0.00620

Pb5 moved by -0.00006 -0.00474 0.01423
O1 0.00120 0.00503 -0.00077
O2 -0.00213 -0.00517 -0.00093
O3 -0.00165 -0.00361 -0.00374
O4 0.00145 0.00431 -0.00697
O5 -0.00020 0.00054 -0.00186
O6 0.00132 0.00627 0.00173
O7 0.00065 0.00112 -0.00608
O8 0.00529 -0.00642 -0.00307
O9 0.00280 0.00265 -0.00037
O10 -0.00523 -0.00300 -0.00467
O11 0.00451 -0.00422 -0.00415
O12 -0.00075 0.00054 -0.00815
O13 0.00010 -0.00418 0.01027
O14 -0.00025 0.00316 -0.00465
O15 -0.00122 -0.00126 0.00193
O16 -0.00388 -0.00446 0.00374
O17 -0.00894 -0.00811 0.01409
O18 -0.00092 -0.00365 -0.01223
O19 0.00254 -0.00199 -0.00233
O20 -0.00235 0.00292 0.00104
O21 0.00145 0.00244 0.00255
O22 0.00512 -0.00551 0.00538
O23 -0.00387 0.00630 -0.00057
O24 -0.00206 -0.00285 -0.00357
O25 0.00003 -0.00194 0.00612
O26 0.00023 -0.00008 0.00043
O27 0.00180 -0.00351 -0.01212
O28 -0.00386 0.00517 0.00002
O29 0.00222 0.00599 -0.00183
O30 0.00388 -0.00349 0.01193
O31 0.00084 0.00014 -0.00150
O32 -0.00088 -0.00214 0.00700
O33 -0.00053 0.00254 -0.00788
O34 -0.00081 0.00711 -0.01080
O35 0.00035 -0.00014 -0.00996
O36 -0.00348 0.00349 -0.00077
Si1 -0.00146 0.01741 0.01612
Si2 -0.00212 0.00657 0.00115
Si3 -0.01901 -0.00696 0.03170
Si4 0.02438 0.00173 0.01742
Si5 0.00286 0.00552 -0.00286
Si6 0.00023 0.02146 0.01329
Si7 -0.00093 -0.00449 0.00456
Si8 0.00182 -0.01596 0.00793
Si9 -0.02003 -0.00423 0.01634
Si10 0.01927 -0.00509 0.03089
Si11 -0.00201 -0.02228 0.00181
Si12 0.00132 -0.00544 0.00077
Sr1 0.00008 -0.00191 0.00839
Sr2 0.00016 0.00492 -0.01690
Sr3 0.00079 -0.00523 -0.01260
Sr4 0.00034 -0.00099 0.00669
Cd1 -0.00077 0.00320 0.00700
Cd2 0.00110 -0.00818 -0.01391
Pb1 -0.00478 0.00395 -0.00479
Pb2 0.00467 0.00909 0.00090
Pb3 -0.00050 -0.00472 0.00136
Pb4 0.00134 0.00174 0.00620
Pb5 0.00199 0.02060 -0.09632
Pb6 -0.00153 -0.00471 0.01758

Pb5 moved by 0.00006 0.00474 -0.01423
O1 -0.00333 -0.00158 -0.00090
O2 0.00430 0.00173 0.00266
O3 0.00381 0.00271 0.00559
O4 -0.00088 -0.00658 0.00952
O5 -0.00120 0.00204 0.00236
O6 -0.00351 -0.00537 -0.00368
O7 0.00148 -0.00022 0.00054
O8 -0.00152 0.00032 0.00335
O9 -0.00253 -0.00459 0.00040
O10 0.00498 0.00491 0.00470
O11 -0.00498 0.00252 0.00562
O12 0.00050 0.00048 0.01065
O13 0.00107 0.00254 -0.00731
O14 -0.00161 -0.00248 0.00771
O15 0.00019 0.00217 -0.00557
O16 0.00307 0.00677 -0.00658
O17 0.01038 0.00762 -0.01738
O18 0.00255 0.00428 0.01067
O19 -0.00310 0.00353 0.00232
O20 0.00294 -0.00447 -0.00108
O21 0.00069 0.00000 0.00004
O22 -0.00595 0.00229 -0.00130
O23 0.00007 -0.00019 0.00038
O24 -0.00007 0.00042 0.00103
O25 0.00183 0.00115 -0.00931
O26 0.00115 -0.00249 -0.00097
O27 -0.00095 0.00296 0.01176
O28 0.00278 -0.00415 -0.00005
O29 -0.00396 -0.00687 0.00361
O30 -0.00291 0.00420 -0.00939
O31 0.00020 -0.00107 0.00511
O32 -0.00123 0.00125 -0.00142
O33 -0.00065 -0.00092 0.00501
O34 0.00146 -0.00394 0.00697
O35 -0.00042 -0.00095 0.00810
O36 0.00397 -0.00178 -0.00076
Si1 0.00172 -0.01621 -0.01224
Si2 0.00375 -0.00339 0.00075
Si3 0.01838 0.00515 -0.03154
Si4 -0.02366 0.00013 -0.01773
Si5 -0.00554 -0.00550 -0.00244
Si6 -0.00267 -0.02178 -0.01742
Si7 0.00358 0.00448 0.00069
Si8 0.00064 0.01654 -0.00393
Si9 0.01846 0.00206 -0.01522
Si10 -0.01755 0.00717 -0.03185
Si11 0.00174 0.02096 -0.00561
Si12 -0.00297 0.00226 -0.00263
Sr1 -0.00019 0.00054 -0.00716
Sr2 -0.00013 -0.00355 0.01568
Sr3 -0.00254 0.00887 0.01337
Sr4 0.00135 -0.00252 -0.00752
Cd1 -0.00142 0.00256 -0.00576
Cd2 0.00102 0.00228 0.01273
Pb1 0.00431 -0.00961 0.00036
Pb2 -0.00481 -0.00480 0.00195
Pb3 0.00073 0.00050 -0.00413
Pb4 -0.00078 0.00382 -0.00185
Pb5 -0.00041 -0.01784 0.09298
Pb6 -0.00165 0.00162 -0.01390
```

### The stretched cell

Its vectors, as rows in Å, are:

```
 8.4690  -0.0060  -0.0021
-1.7124   9.5433   0.0039
-0.0439  -3.4545  10.3870
```

It returned this stress in GPa, positive in tension:

```
 0.8319  -0.0001  -0.0019
-0.0001   0.8211  -0.0001
-0.0019  -0.0001   0.8320
```

So its pressure is -0.8285 GPa from the relaxed cell's 0.0002, at a volume +1.20% from it. The largest force left on an atom is 3.2 meV/Å. Its displaced cells returned these forces in eV/Å, with the shifts in Å:

```
at rest
O1 -0.00105 0.00154 -0.00089
O2 0.00105 -0.00154 0.00089
O3 0.00110 -0.00039 0.00092
O4 0.00025 -0.00136 0.00118
O5 -0.00078 0.00097 0.00019
O6 -0.00110 0.00039 -0.00092
O7 0.00104 0.00038 -0.00268
O8 0.00204 -0.00242 0.00009
O9 0.00013 -0.00077 -0.00020
O10 -0.00013 0.00077 0.00020
O11 -0.00028 -0.00072 0.00061
O12 -0.00011 0.00045 0.00101
O13 0.00054 -0.00064 0.00138
O14 -0.00087 0.00041 0.00151
O15 -0.00049 0.00036 -0.00176
O16 -0.00025 0.00136 -0.00118
O17 0.00011 -0.00045 -0.00101
O18 0.00090 0.00022 -0.00053
O19 -0.00026 0.00063 -0.00005
O20 0.00026 -0.00063 0.00005
O21 0.00110 0.00119 0.00126
O22 -0.00032 -0.00178 0.00191
O23 -0.00204 0.00242 -0.00009
O24 -0.00110 -0.00119 -0.00126
O25 0.00087 -0.00041 -0.00151
O26 0.00078 -0.00097 -0.00019
O27 0.00053 -0.00017 -0.00034
O28 -0.00053 0.00017 0.00034
O29 -0.00090 -0.00022 0.00053
O30 0.00006 0.00048 0.00066
O31 0.00049 -0.00036 0.00176
O32 -0.00104 -0.00038 0.00268
O33 -0.00054 0.00064 -0.00138
O34 0.00032 0.00178 -0.00191
O35 -0.00006 -0.00048 -0.00066
O36 0.00028 0.00072 -0.00061
Si1 0.00019 0.00075 0.00197
Si2 0.00082 0.00163 0.00115
Si3 -0.00054 -0.00089 -0.00009
Si4 0.00054 0.00089 0.00009
Si5 -0.00134 0.00002 -0.00275
Si6 -0.00129 -0.00052 -0.00216
Si7 0.00134 -0.00002 0.00275
Si8 0.00129 0.00052 0.00216
Si9 -0.00050 -0.00114 0.00010
Si10 0.00050 0.00114 -0.00010
Si11 -0.00019 -0.00075 -0.00197
Si12 -0.00082 -0.00163 -0.00115
Sr1 -0.00007 -0.00067 0.00057
Sr2 0.00007 0.00067 -0.00057
Sr3 -0.00079 0.00177 0.00034
Sr4 0.00079 -0.00177 -0.00034
Cd1 -0.00100 0.00286 0.00057
Cd2 0.00100 -0.00286 -0.00057
Pb1 -0.00016 -0.00219 -0.00214
Pb2 -0.00015 0.00166 0.00135
Pb3 0.00015 -0.00166 -0.00135
Pb4 0.00016 0.00219 0.00214
Pb5 0.00142 0.00144 -0.00183
Pb6 -0.00142 -0.00144 0.00183

O1 moved by 0.01500 -0.00001 0.00000
O1 -0.60579 -0.01739 -0.02832
O2 0.00300 -0.00013 0.00058
O3 0.00077 -0.00109 0.00213
O4 0.00161 -0.00117 0.00141
O5 -0.00092 0.00177 -0.00109
O6 0.00120 0.00067 0.00027
O7 0.02238 -0.00772 -0.03600
O8 0.00426 -0.00242 0.00151
O9 0.00158 -0.03953 -0.00684
O10 0.00099 0.00007 -0.00040
O11 0.00053 -0.00100 0.00001
O12 -0.00215 0.00005 0.00105
O13 0.00379 0.00043 0.00120
O14 -0.00063 0.00224 0.00351
O15 0.00014 0.00033 -0.00091
O16 -0.00076 0.00090 -0.00112
O17 0.00143 0.00014 -0.00108
O18 0.00296 0.00142 -0.00058
O19 0.00082 0.00066 0.00021
O20 -0.00062 -0.00110 -0.00109
O21 0.05670 0.00111 0.00097
O22 -0.00505 -0.00890 0.00266
O23 0.05664 0.00322 0.00742
O24 -0.00440 -0.00089 -0.00140
O25 0.00129 -0.00068 -0.00162
O26 -0.00047 -0.00028 0.00234
O27 0.00141 -0.00007 0.00036
O28 -0.00065 0.00000 0.00011
O29 -0.00295 0.03281 0.00793
O30 0.00309 0.00034 0.00079
O31 -0.00054 -0.00093 0.00159
O32 -0.00336 0.00249 0.00241
O33 0.01352 0.01045 0.03283
O34 0.00472 0.00174 -0.00152
O35 -0.00609 -0.00123 -0.00092
O36 -0.00055 0.00080 -0.00064
Si1 -0.00065 0.00120 0.00165
Si2 -0.00029 0.00134 0.00086
Si3 -0.00217 -0.00079 -0.00019
Si4 0.00137 0.00144 0.00007
Si5 -0.00001 -0.00185 -0.00052
Si6 -0.00464 -0.00192 -0.00195
Si7 0.22492 -0.07100 -0.05161
Si8 0.23204 0.09045 0.07680
Si9 0.03080 0.00317 0.00096
Si10 -0.00479 0.00122 -0.00003
Si11 -0.00187 -0.00069 -0.00265
Si12 0.00266 -0.00201 -0.00076
Sr1 -0.00043 0.00345 0.00460
Sr2 0.00004 0.00313 -0.00246
Sr3 -0.01100 0.00205 0.00073
Sr4 0.00174 -0.00149 -0.00071
Cd1 0.00960 0.00221 0.00239
Cd2 -0.00165 -0.01046 -0.00543
Pb1 0.00311 0.00954 -0.00497
Pb2 0.00275 0.00204 0.00108
Pb3 -0.00132 -0.00209 -0.00233
Pb4 -0.02644 0.00201 0.00068
Pb5 -0.00076 -0.00023 -0.00019
Pb6 -0.00093 -0.00785 -0.00380

O1 moved by -0.01500 0.00001 0.00000
O1 0.60745 -0.00175 0.00879
O2 -0.00087 -0.00298 0.00121
O3 0.00140 0.00031 -0.00030
O4 -0.00112 -0.00155 0.00096
O5 -0.00062 0.00016 0.00147
O6 -0.00341 0.00009 -0.00214
O7 -0.02025 0.00862 0.03100
O8 -0.00020 -0.00244 -0.00133
O9 -0.00115 0.03819 0.00650
O10 -0.00123 0.00149 0.00079
O11 -0.00110 -0.00043 0.00123
O12 0.00193 0.00085 0.00096
O13 -0.00272 -0.00175 0.00156
O14 -0.00112 -0.00144 -0.00050
O15 -0.00111 0.00040 -0.00263
O16 0.00027 0.00181 -0.00125
O17 -0.00121 -0.00104 -0.00093
O18 -0.00117 -0.00099 -0.00047
O19 -0.00133 0.00059 -0.00030
O20 0.00111 -0.00016 0.00119
O21 -0.05588 0.00131 0.00150
O22 0.00441 0.00529 0.00116
O23 -0.05928 0.00175 -0.00750
O24 0.00221 -0.00142 -0.00113
O25 0.00042 -0.00012 -0.00143
O26 0.00206 -0.00165 -0.00271
O27 -0.00036 -0.00027 -0.00103
O28 -0.00041 0.00033 0.00056
O29 0.00091 -0.03328 -0.00685
O30 -0.00296 0.00064 0.00055
O31 0.00153 0.00022 0.00192
O32 0.00132 -0.00324 0.00296
O33 -0.01483 -0.00905 -0.03539
O34 -0.00408 0.00189 -0.00228
O35 0.00598 0.00026 -0.00042
O36 0.00112 0.00063 -0.00059
Si1 0.00107 0.00031 0.00230
Si2 0.00190 0.00193 0.00145
Si3 0.00110 -0.00099 0.00000
Si4 -0.00030 0.00034 0.00013
Si5 -0.00276 0.00189 -0.00500
Si6 0.00207 0.00092 -0.00239
Si7 -0.24478 0.08164 0.06508
Si8 -0.21055 -0.07873 -0.06339
Si9 -0.03187 -0.00530 -0.00071
Si10 0.00580 0.00102 -0.00016
Si11 0.00152 -0.00080 -0.00127
Si12 -0.00430 -0.00125 -0.00155
Sr1 0.00027 -0.00480 -0.00345
Sr2 0.00008 -0.00180 0.00130
Sr3 0.00943 0.00143 0.00003
Sr4 -0.00014 -0.00206 0.00003
Cd1 -0.01163 0.00349 -0.00117
Cd2 0.00362 0.00483 0.00434
Pb1 -0.00328 -0.01387 0.00067
Pb2 -0.00305 0.00130 0.00159
Pb3 0.00159 -0.00122 -0.00036
Pb4 0.02676 0.00238 0.00340
Pb5 0.00364 0.00313 -0.00348
Pb6 -0.00190 0.00498 0.00750

O1 moved by -0.00265 0.01476 0.00001
O1 0.10155 -0.20938 -0.08039
O2 0.00210 -0.00075 0.00042
O3 0.00117 -0.00051 0.00018
O4 0.00018 -0.00070 0.00154
O5 -0.00084 0.00066 -0.00022
O6 -0.00140 0.00022 -0.00054
O7 -0.00520 -0.00882 0.00398
O8 -0.00090 -0.00163 -0.00263
O9 -0.02335 0.04098 0.00699
O10 0.00005 0.00521 0.00050
O11 -0.00048 -0.00069 0.00078
O12 -0.00007 0.00049 0.00182
O13 -0.00184 0.00151 0.00157
O14 -0.00099 0.00066 0.00170
O15 -0.00086 0.00003 -0.00256
O16 -0.00025 0.00168 -0.00158
O17 0.00073 0.00059 -0.00118
O18 0.00146 0.00362 0.00009
O19 -0.00042 0.00034 -0.00044
O20 -0.00007 -0.00039 0.00144
O21 0.00096 -0.00705 0.00134
O22 0.00071 0.01415 -0.00112
O23 -0.01826 -0.00520 -0.00207
O24 -0.00015 0.00374 -0.00495
O25 0.00099 -0.00073 -0.00175
O26 0.00170 -0.00103 0.00187
O27 0.00064 -0.00039 -0.00016
O28 -0.00074 0.00139 0.00061
O29 0.02093 0.03075 0.00802
O30 -0.00095 0.00159 0.00001
O31 0.00050 0.00018 0.00269
O32 0.00085 0.00460 0.00295
O33 -0.00079 -0.01159 -0.00684
O34 -0.00042 0.00090 -0.00124
O35 0.00096 0.00326 0.00508
O36 0.00014 0.00184 0.00000
Si1 0.00020 0.00118 0.00228
Si2 0.00110 0.00200 0.00154
Si3 -0.00040 -0.00126 -0.00006
Si4 0.00076 -0.00070 -0.00073
Si5 -0.00591 -0.00692 -0.00058
Si6 -0.00021 -0.00433 -0.00157
Si7 -0.12443 0.10387 0.04229
Si8 0.04762 0.08209 0.02851
Si9 -0.00413 -0.02432 -0.00665
Si10 0.00065 -0.00135 -0.00186
Si11 0.00082 -0.00166 -0.00306
Si12 -0.00097 -0.00259 -0.00351
Sr1 0.00114 -0.00183 -0.00260
Sr2 0.00115 -0.00406 0.00154
Sr3 0.00092 0.00400 0.00042
Sr4 0.00127 -0.00368 0.00041
Cd1 -0.00290 0.00575 0.00379
Cd2 -0.00167 -0.00273 -0.00211
Pb1 0.00606 -0.01521 0.00150
Pb2 -0.00061 0.00265 0.00279
Pb3 -0.00015 -0.00178 -0.00193
Pb4 0.00472 0.00396 0.00463
Pb5 0.00031 -0.00234 -0.00021
Pb6 -0.00298 -0.00025 -0.00075

O1 moved by 0.00265 -0.01476 -0.00001
O1 -0.09689 0.21206 0.07666
O2 -0.00002 -0.00232 0.00138
O3 0.00102 -0.00025 0.00164
O4 0.00031 -0.00203 0.00082
O5 -0.00072 0.00128 0.00059
O6 -0.00080 0.00057 -0.00130
O7 0.00742 0.00943 -0.00943
O8 0.00502 -0.00319 0.00287
O9 0.02273 -0.04130 -0.00728
O10 -0.00034 -0.00368 -0.00008
O11 -0.00009 -0.00075 0.00043
O12 -0.00015 0.00040 0.00016
O13 0.00298 -0.00280 0.00119
O14 -0.00074 0.00014 0.00131
O15 -0.00014 0.00068 -0.00097
O16 -0.00024 0.00104 -0.00080
O17 -0.00050 -0.00149 -0.00086
O18 0.00034 -0.00319 -0.00112
O19 -0.00009 0.00092 0.00033
O20 0.00059 -0.00086 -0.00135
O21 0.00129 0.00941 0.00116
O22 -0.00133 -0.01781 0.00494
O23 0.01417 0.01015 0.00184
O24 -0.00206 -0.00621 0.00254
O25 0.00075 -0.00009 -0.00129
O26 -0.00014 -0.00089 -0.00225
O27 0.00042 0.00004 -0.00053
O28 -0.00032 -0.00105 0.00005
O29 -0.02209 -0.03059 -0.00690
O30 0.00105 -0.00065 0.00132
O31 0.00049 -0.00090 0.00083
O32 -0.00296 -0.00541 0.00240
O33 -0.00054 0.01282 0.00383
O34 0.00105 0.00261 -0.00256
O35 -0.00105 -0.00424 -0.00635
O36 0.00043 -0.00041 -0.00125
Si1 0.00019 0.00032 0.00168
Si2 0.00053 0.00125 0.00077
Si3 -0.00067 -0.00050 -0.00009
Si4 0.00031 0.00249 0.00096
Si5 0.00328 0.00698 -0.00494
Si6 -0.00238 0.00329 -0.00277
Si7 0.12020 -0.10356 -0.03464
Si8 -0.04453 -0.08249 -0.02425
Si9 0.00296 0.02208 0.00677
Si10 0.00038 0.00367 0.00162
Si11 -0.00121 0.00014 -0.00086
Si12 -0.00065 -0.00068 0.00122
Sr1 -0.00127 0.00055 0.00375
Sr2 -0.00100 0.00539 -0.00263
Sr3 -0.00249 -0.00042 0.00023
Sr4 0.00030 0.00013 -0.00113
Cd1 0.00089 -0.00013 -0.00263
Cd2 0.00369 -0.00303 0.00099
Pb1 -0.00639 0.01082 -0.00586
Pb2 0.00032 0.00069 -0.00010
Pb3 0.00044 -0.00153 -0.00076
Pb4 -0.00439 0.00039 -0.00033
Pb5 0.00252 0.00525 -0.00341
Pb6 0.00013 -0.00254 0.00444

O1 moved by -0.00006 -0.00473 0.01423
O1 -0.01412 -0.00900 -0.12898
O2 0.00029 -0.00240 0.00025
O3 0.00046 -0.00163 0.00404
O4 0.00066 -0.00088 0.00222
O5 0.00003 -0.00050 0.00338
O6 -0.00084 0.00064 -0.00001
O7 -0.02745 0.01137 0.01485
O8 0.00161 -0.00327 -0.00086
O9 0.00855 -0.01638 -0.01283
O10 -0.00032 -0.00036 -0.00093
O11 -0.00046 -0.00117 0.00172
O12 -0.00024 0.00122 0.00374
O13 0.00071 -0.00081 0.00051
O14 -0.00111 0.00213 0.00415
O15 -0.00012 -0.00009 -0.00035
O16 -0.00031 -0.00044 -0.00030
O17 -0.00001 -0.00040 -0.00002
O18 0.00046 -0.00019 -0.00156
O19 -0.00007 0.00047 0.00043
O20 -0.00095 0.00036 0.00140
O21 0.01212 0.00392 -0.00816
O22 -0.00051 -0.00455 0.00207
O23 -0.01137 0.00517 -0.01043
O24 -0.00116 -0.00633 -0.00130
O25 0.00047 -0.00097 -0.00023
O26 0.00204 0.00044 0.00277
O27 0.00086 -0.00051 0.00081
O28 -0.00060 0.00042 0.00133
O29 -0.00754 -0.01366 -0.01267
O30 0.00029 0.00009 -0.00019
O31 0.00027 0.00035 0.00366
O32 -0.00126 -0.00037 0.00064
O33 0.02779 0.01480 0.02368
O34 -0.00003 0.00331 -0.00349
O35 -0.00048 -0.00079 -0.00474
O36 -0.00017 0.00142 0.00030
Si1 0.00007 0.00179 0.00000
Si2 0.00071 0.00260 -0.00049
Si3 -0.00076 -0.00120 -0.00169
Si4 0.00095 0.00136 -0.00339
Si5 0.00126 0.00306 0.00039
Si6 -0.00079 0.00025 -0.00104
Si7 -0.03774 0.00086 0.06452
Si8 0.04807 0.00898 0.07018
Si9 0.00009 0.00580 0.00598
Si10 0.00049 0.00049 0.00259
Si11 0.00108 -0.00138 -0.00414
Si12 0.00018 -0.00375 -0.00407
Sr1 0.00024 -0.00436 -0.00095
Sr2 -0.00071 0.00201 -0.00131
Sr3 -0.00079 0.00215 -0.00051
Sr4 0.00043 -0.00105 -0.00123
Cd1 -0.00043 0.00756 -0.00873
Cd2 -0.00063 -0.00501 -0.00034
Pb1 -0.00040 -0.00267 0.00158
Pb2 -0.00025 0.00532 -0.00428
Pb3 -0.00113 -0.00212 -0.00299
Pb4 0.00147 0.00366 0.00863
Pb5 0.00226 0.00279 -0.00240
Pb6 -0.00116 -0.00855 -0.00116

O1 moved by 0.00006 0.00473 -0.01423
O1 0.01135 0.01251 0.12874
O2 0.00181 -0.00069 0.00154
O3 0.00177 0.00086 -0.00222
O4 -0.00017 -0.00185 0.00015
O5 -0.00162 0.00245 -0.00302
O6 -0.00135 0.00014 -0.00181
O7 0.02900 -0.01041 -0.01987
O8 0.00247 -0.00158 0.00104
O9 -0.00823 0.01476 0.01255
O10 0.00006 0.00188 0.00131
O11 -0.00011 -0.00026 -0.00049
O12 0.00001 -0.00032 -0.00173
O13 0.00037 -0.00047 0.00226
O14 -0.00063 -0.00131 -0.00112
O15 -0.00088 0.00081 -0.00316
O16 -0.00018 0.00319 -0.00205
O17 0.00023 -0.00051 -0.00197
O18 0.00133 0.00062 0.00050
O19 -0.00044 0.00079 -0.00054
O20 0.00148 -0.00163 -0.00130
O21 -0.00990 -0.00156 0.01070
O22 -0.00013 0.00093 0.00176
O23 0.00726 -0.00033 0.01024
O24 -0.00105 0.00386 -0.00119
O25 0.00129 0.00016 -0.00279
O26 -0.00050 -0.00239 -0.00316
O27 0.00020 0.00017 -0.00148
O28 -0.00046 -0.00009 -0.00064
O29 0.00566 0.01310 0.01380
O30 -0.00016 0.00085 0.00153
O31 0.00072 -0.00107 -0.00014
O32 -0.00081 -0.00038 0.00472
O33 -0.02828 -0.01323 -0.02591
O34 0.00066 0.00027 -0.00034
O35 0.00036 -0.00019 0.00336
O36 0.00074 0.00000 -0.00153
Si1 0.00030 -0.00030 0.00393
Si2 0.00094 0.00065 0.00278
Si3 -0.00031 -0.00057 0.00148
Si4 0.00012 0.00041 0.00359
Si5 -0.00392 -0.00299 -0.00587
Si6 -0.00178 -0.00127 -0.00327
Si7 0.04166 -0.00136 -0.06034
Si8 -0.04608 -0.00814 -0.06726
Si9 -0.00111 -0.00795 -0.00571
Si10 0.00052 0.00180 -0.00277
Si11 -0.00149 -0.00011 0.00020
Si12 -0.00182 0.00051 0.00179
Sr1 -0.00038 0.00303 0.00211
Sr2 0.00084 -0.00066 0.00013
Sr3 -0.00080 0.00141 0.00114
Sr4 0.00115 -0.00249 0.00056
Cd1 -0.00157 -0.00186 0.00986
Cd2 0.00266 -0.00070 -0.00082
Pb1 0.00006 -0.00166 -0.00588
Pb2 -0.00004 -0.00207 0.00704
Pb3 0.00143 -0.00120 0.00030
Pb4 -0.00115 0.00071 -0.00428
Pb5 0.00060 0.00010 -0.00130
Pb6 -0.00167 0.00564 0.00484

O3 moved by 0.01500 -0.00001 0.00000
O1 -0.00136 0.00156 -0.00157
O2 0.00335 -0.00144 0.00120
O3 -0.35170 -0.11828 -0.19324
O4 0.00198 0.00286 0.00012
O5 0.02719 0.00138 -0.00889
O6 -0.00055 -0.00034 -0.00069
O7 0.00269 0.00003 -0.00202
O8 0.00161 -0.00338 -0.00239
O9 0.00032 -0.00143 -0.00092
O10 0.00116 0.00207 0.00062
O11 0.00656 0.00107 0.00128
O12 -0.00082 -0.00542 -0.00050
O13 0.00121 0.00110 0.00235
O14 -0.00066 -0.00222 0.00165
O15 0.01214 -0.00174 0.00224
O16 -0.00104 -0.00528 -0.00222
O17 0.00231 0.00144 0.00250
O18 0.00146 -0.00005 -0.00035
O19 0.05719 0.00883 0.01474
O20 -0.00220 -0.00042 0.00048
O21 0.00337 0.00160 0.00136
O22 -0.00140 -0.00213 0.00200
O23 -0.00407 0.00273 0.00064
O24 -0.00013 0.00409 0.00501
O25 0.00061 0.00695 0.03059
O26 0.00286 0.00193 0.00055
O27 0.01325 0.02470 0.00854
O28 -0.00313 -0.00076 0.00010
O29 -0.00136 -0.00120 0.00066
O30 0.00091 0.00083 0.00156
O31 0.00083 0.00131 0.00217
O32 0.00000 -0.00013 0.00420
O33 -0.00672 -0.00369 0.00242
O34 0.00056 0.00245 -0.00189
O35 -0.00089 -0.00098 -0.00153
O36 0.00088 0.00009 -0.00109
Si1 0.25512 0.09374 0.13554
Si2 -0.03023 -0.00060 -0.00451
Si3 -0.01182 -0.00956 -0.00355
Si4 0.00270 0.00538 0.00161
Si5 -0.00601 -0.00186 -0.00463
Si6 -0.00341 0.00003 -0.00238
Si7 -0.00092 -0.00032 0.00208
Si8 0.00287 0.00089 0.00010
Si9 0.00021 0.00032 0.00127
Si10 -0.00060 0.00075 -0.00089
Si11 0.00177 0.00071 -0.00377
Si12 0.00078 -0.00296 -0.00067
Sr1 -0.00205 -0.00054 0.00082
Sr2 -0.00253 0.00162 -0.00031
Sr3 -0.00399 0.00379 -0.00318
Sr4 0.00856 0.00033 0.00130
Cd1 0.01389 -0.00237 0.00918
Cd2 -0.00070 -0.00395 -0.00067
Pb1 0.00302 -0.00251 -0.00257
Pb2 0.00627 0.00588 0.00388
Pb3 -0.00485 -0.00251 -0.00232
Pb4 -0.00157 -0.00036 0.00575
Pb5 0.00412 -0.00275 -0.00612
Pb6 0.00293 -0.00129 0.00440

O3 moved by -0.01500 0.00001 0.00000
O1 -0.00073 0.00152 -0.00020
O2 -0.00125 -0.00165 0.00057
O3 0.33835 0.10639 0.18142
O4 -0.00150 -0.00560 0.00224
O5 -0.02917 0.00052 0.00937
O6 -0.00166 0.00111 -0.00113
O7 -0.00057 0.00070 -0.00332
O8 0.00244 -0.00148 0.00259
O9 -0.00006 -0.00011 0.00055
O10 -0.00142 -0.00053 -0.00023
O11 -0.00715 -0.00239 -0.00002
O12 0.00062 0.00635 0.00251
O13 -0.00014 -0.00240 0.00041
O14 -0.00112 0.00303 0.00136
O15 -0.01308 0.00247 -0.00561
O16 0.00057 0.00803 -0.00014
O17 -0.00210 -0.00235 -0.00449
O18 0.00033 0.00048 -0.00070
O19 -0.05645 -0.00746 -0.01450
O20 0.00272 -0.00083 -0.00038
O21 -0.00117 0.00079 0.00114
O22 0.00077 -0.00144 0.00182
O23 -0.00002 0.00213 -0.00082
O24 -0.00203 -0.00652 -0.00757
O25 0.00074 -0.00774 -0.03374
O26 -0.00128 -0.00387 -0.00092
O27 -0.01236 -0.02492 -0.00914
O28 0.00208 0.00111 0.00059
O29 -0.00043 0.00076 0.00041
O30 -0.00080 0.00012 -0.00024
O31 0.00019 -0.00203 0.00134
O32 -0.00207 -0.00062 0.00116
O33 0.00566 0.00495 -0.00512
O34 0.00007 0.00113 -0.00193
O35 0.00077 0.00007 0.00023
O36 -0.00030 0.00136 -0.00014
Si1 -0.23777 -0.08217 -0.11787
Si2 0.03177 0.00371 0.00664
Si3 0.01082 0.00778 0.00334
Si4 -0.00165 -0.00361 -0.00140
Si5 0.00331 0.00191 -0.00087
Si6 0.00086 -0.00107 -0.00193
Si7 0.00361 0.00027 0.00341
Si8 -0.00031 0.00014 0.00417
Si9 -0.00123 -0.00260 -0.00110
Si10 0.00161 0.00152 0.00070
Si11 -0.00213 -0.00223 -0.00016
Si12 -0.00244 -0.00031 -0.00162
Sr1 0.00189 -0.00081 0.00035
Sr2 0.00267 -0.00030 -0.00085
Sr3 0.00246 -0.00026 0.00386
Sr4 -0.00701 -0.00375 -0.00191
Cd1 -0.01704 0.00883 -0.00922
Cd2 0.00271 -0.00175 -0.00048
Pb1 -0.00334 -0.00186 -0.00173
Pb2 -0.00720 -0.00264 -0.00065
Pb3 0.00514 -0.00072 -0.00040
Pb4 0.00190 0.00471 -0.00142
Pb5 -0.00127 0.00568 0.00248
Pb6 -0.00576 -0.00158 -0.00072

O3 moved by -0.00265 0.01476 0.00001
O1 -0.00169 0.00129 -0.00216
O2 0.00093 -0.00168 0.00106
O3 -0.04831 -0.13703 -0.04900
O4 0.00226 0.00382 0.00043
O5 -0.00676 -0.00223 0.00347
O6 -0.00190 0.00072 -0.00211
O7 0.00055 0.00079 -0.00349
O8 -0.00063 -0.00396 0.00432
O9 0.00048 0.00003 0.00000
O10 0.00040 0.00166 0.00059
O11 0.00272 -0.00308 0.00074
O12 -0.00258 0.00769 0.00260
O13 -0.00019 -0.00029 0.00257
O14 -0.00461 0.00632 -0.00028
O15 0.00052 -0.00078 -0.00083
O16 -0.00274 -0.00065 0.00330
O17 0.00176 0.00135 0.00302
O18 0.00042 0.00162 -0.00050
O19 -0.01169 -0.00871 -0.00300
O20 0.00030 0.00144 -0.00158
O21 0.00136 0.00097 0.00056
O22 -0.00032 -0.00126 0.00281
O23 -0.00151 0.00173 -0.00178
O24 0.00191 -0.00402 0.00156
O25 0.00486 -0.01519 -0.00091
O26 0.00167 -0.00065 -0.00139
O27 0.02951 0.02650 0.01264
O28 -0.00034 0.00363 0.00120
O29 -0.00204 0.00156 0.00000
O30 0.00028 0.00067 0.00116
O31 0.00398 0.00445 -0.00098
O32 -0.00057 0.00005 0.00369
O33 0.00202 0.00550 -0.00947
O34 0.00070 0.00217 -0.00230
O35 -0.00111 0.00608 0.00213
O36 -0.00062 0.00369 -0.00008
Si1 0.04574 0.08573 0.03985
Si2 0.00531 0.00408 0.00001
Si3 -0.01193 -0.00867 -0.00402
Si4 0.00299 -0.00461 -0.00602
Si5 -0.00281 -0.00080 -0.00402
Si6 0.00121 -0.00189 -0.00382
Si7 0.00147 -0.00086 0.00415
Si8 0.00234 0.00025 0.00715
Si9 0.00018 -0.00239 -0.00252
Si10 0.00025 -0.00062 -0.00033
Si11 0.00154 -0.00574 0.00149
Si12 -0.00265 -0.00567 0.00262
Sr1 -0.00034 -0.00368 0.00119
Sr2 -0.00016 0.00084 -0.00155
Sr3 -0.00083 0.00217 0.00127
Sr4 -0.00233 0.01856 0.00789
Cd1 -0.00922 0.01580 -0.00637
Cd2 0.00099 -0.00339 -0.00073
Pb1 -0.00061 -0.00146 -0.00385
Pb2 -0.00150 0.01662 -0.00214
Pb3 0.00063 -0.00315 -0.00102
Pb4 -0.00091 0.00415 0.00312
Pb5 0.00189 0.00135 -0.00455
Pb6 -0.00029 -0.01081 0.00422

O3 moved by 0.00265 -0.01476 -0.00001
O1 -0.00042 0.00180 0.00036
O2 0.00117 -0.00140 0.00072
O3 0.05111 0.13933 0.05331
O4 -0.00176 -0.00654 0.00194
O5 0.00516 0.00414 -0.00308
O6 -0.00028 0.00007 0.00030
O7 0.00152 -0.00007 -0.00187
O8 0.00475 -0.00084 -0.00417
O9 -0.00024 -0.00159 -0.00042
O10 -0.00067 -0.00013 -0.00021
O11 -0.00327 0.00159 0.00050
O12 0.00230 -0.00671 -0.00058
O13 0.00127 -0.00103 0.00016
O14 0.00294 -0.00556 0.00335
O15 -0.00151 0.00147 -0.00271
O16 0.00223 0.00336 -0.00560
O17 -0.00153 -0.00226 -0.00501
O18 0.00138 -0.00118 -0.00057
O19 0.01095 0.00998 0.00282
O20 0.00021 -0.00272 0.00173
O21 0.00082 0.00142 0.00194
O22 -0.00031 -0.00231 0.00098
O23 -0.00256 0.00312 0.00158
O24 -0.00414 0.00168 -0.00411
O25 -0.00332 0.01425 -0.00253
O26 -0.00012 -0.00126 0.00104
O27 -0.02797 -0.02647 -0.01313
O28 -0.00071 -0.00331 -0.00050
O29 0.00026 -0.00201 0.00103
O30 -0.00016 0.00028 0.00014
O31 -0.00306 -0.00521 0.00455
O32 -0.00151 -0.00080 0.00166
O33 -0.00308 -0.00421 0.00664
O34 -0.00006 0.00139 -0.00153
O35 0.00099 -0.00715 -0.00354
O36 0.00118 -0.00227 -0.00112
Si1 -0.04559 -0.08586 -0.03629
Si2 -0.00356 -0.00071 0.00230
Si3 0.01086 0.00695 0.00381
Si4 -0.00191 0.00640 0.00614
Si5 0.00014 0.00085 -0.00146
Si6 -0.00380 0.00085 -0.00046
Si7 0.00123 0.00082 0.00137
Si8 0.00023 0.00080 -0.00282
Si9 -0.00118 0.00013 0.00280
Si10 0.00075 0.00291 0.00017
Si11 -0.00195 0.00426 -0.00550
Si12 0.00106 0.00243 -0.00500
Sr1 0.00024 0.00238 -0.00004
Sr2 0.00031 0.00053 0.00042
Sr3 -0.00073 0.00132 -0.00054
Sr4 0.00401 -0.02396 -0.00974
Cd1 0.00665 -0.01001 0.00697
Cd2 0.00101 -0.00232 -0.00041
Pb1 0.00030 -0.00293 -0.00042
Pb2 0.00114 -0.01331 0.00473
Pb3 -0.00034 -0.00021 -0.00170
Pb4 0.00122 0.00023 0.00116
Pb5 0.00094 0.00164 0.00094
Pb6 -0.00260 0.00795 -0.00053

O3 moved by -0.00006 -0.00473 0.01423
O1 0.00032 0.00112 0.00252
O2 0.00210 -0.00093 0.00192
O3 -0.14014 -0.03183 -0.19629
O4 -0.00052 -0.00190 0.00001
O5 0.00617 0.00365 -0.00991
O6 -0.00067 -0.00080 -0.00185
O7 0.00187 -0.00058 -0.00096
O8 -0.00033 -0.00090 0.00415
O9 0.00061 -0.00125 0.00204
O10 0.00109 0.00252 0.00139
O11 -0.00049 0.00069 -0.00120
O12 0.00132 -0.00385 -0.00487
O13 0.00057 0.00270 0.00582
O14 -0.00126 -0.00105 -0.00247
O15 -0.00582 0.00289 -0.00683
O16 -0.00097 0.00881 -0.00375
O17 0.00000 0.00031 -0.00297
O18 0.00037 0.00095 0.00101
O19 -0.00066 0.00308 -0.00951
O20 0.00069 -0.00317 -0.00031
O21 0.00160 0.00052 0.00485
O22 -0.00106 -0.00107 0.00419
O23 -0.00346 0.00189 0.00498
O24 0.00268 0.00432 0.00612
O25 0.02862 0.01638 0.04569
O26 -0.00060 -0.00451 -0.00092
O27 -0.00565 -0.00464 -0.01213
O28 -0.00039 0.00063 -0.00176
O29 -0.00041 -0.00286 0.00456
O30 0.00088 0.00122 0.00448
O31 0.00128 -0.00076 -0.00159
O32 0.00028 0.00027 0.00598
O33 -0.00480 -0.01068 0.01233
O34 -0.00001 0.00039 -0.00079
O35 0.00030 0.00074 0.00146
O36 0.00042 0.00079 -0.00229
Si1 0.10792 0.03149 0.13408
Si2 -0.00152 0.00190 0.00842
Si3 0.00206 -0.00096 0.00234
Si4 0.00035 -0.00283 0.00939
Si5 -0.00623 -0.00278 -0.00634
Si6 0.00049 -0.00180 -0.00622
Si7 0.00044 0.00151 -0.00178
Si8 -0.00023 0.00200 -0.00957
Si9 -0.00132 -0.00082 -0.00334
Si10 0.00027 0.00096 -0.00451
Si11 -0.00204 0.00124 0.00053
Si12 -0.00053 0.00127 0.00163
Sr1 -0.00135 0.00019 0.00177
Sr2 0.00032 -0.00192 -0.00312
Sr3 -0.00423 0.00644 -0.00594
Sr4 0.00088 -0.00295 0.00720
Cd1 0.00304 -0.00393 0.01326
Cd2 0.00071 -0.00239 -0.00260
Pb1 0.00091 -0.00322 -0.00691
Pb2 0.00967 -0.00548 0.02300
Pb3 0.00090 -0.00075 0.00120
Pb4 0.00431 0.00384 -0.00137
Pb5 0.00109 -0.00855 -0.00879
Pb6 0.00015 0.00445 0.00457

O3 moved by 0.00006 0.00473 -0.01423
O1 -0.00244 0.00196 -0.00431
O2 0.00000 -0.00215 -0.00012
O3 0.14157 0.02819 0.19740
O4 0.00099 -0.00087 0.00236
O5 -0.00776 -0.00174 0.01030
O6 -0.00153 0.00157 0.00000
O7 0.00023 0.00131 -0.00436
O8 0.00442 -0.00398 -0.00396
O9 -0.00036 -0.00028 -0.00242
O10 -0.00135 -0.00099 -0.00099
O11 -0.00013 -0.00216 0.00241
O12 -0.00155 0.00477 0.00691
O13 0.00053 -0.00397 -0.00306
O14 -0.00049 0.00189 0.00549
O15 0.00472 -0.00214 0.00320
O16 0.00050 -0.00605 0.00134
O17 0.00022 -0.00122 0.00089
O18 0.00142 -0.00052 -0.00205
O19 -0.00030 -0.00190 0.00924
O20 -0.00017 0.00190 0.00041
O21 0.00060 0.00186 -0.00234
O22 0.00042 -0.00250 -0.00036
O23 -0.00060 0.00294 -0.00517
O24 -0.00490 -0.00679 -0.00869
O25 -0.02617 -0.01675 -0.04763
O26 0.00215 0.00254 0.00052
O27 0.00643 0.00398 0.01134
O28 -0.00065 -0.00029 0.00242
O29 -0.00140 0.00245 -0.00351
O30 -0.00075 -0.00026 -0.00314
O31 -0.00029 0.00006 0.00510
O32 -0.00236 -0.00103 -0.00063
O33 0.00379 0.01218 -0.01526
O34 0.00066 0.00318 -0.00301
O35 -0.00042 -0.00167 -0.00275
O36 0.00015 0.00065 0.00105
Si1 -0.10473 -0.02782 -0.13048
Si2 0.00332 0.00143 -0.00596
Si3 -0.00299 -0.00070 -0.00244
Si4 0.00070 0.00462 -0.00918
Si5 0.00356 0.00284 0.00084
Si6 -0.00307 0.00077 0.00189
Si7 0.00228 -0.00156 0.00726
Si8 0.00280 -0.00096 0.01392
Si9 0.00033 -0.00148 0.00349
Si10 0.00073 0.00131 0.00430
Si11 0.00165 -0.00274 -0.00444
Si12 -0.00111 -0.00451 -0.00389
Sr1 0.00122 -0.00152 -0.00065
Sr2 -0.00018 0.00324 0.00199
Sr3 0.00264 -0.00288 0.00664
Sr4 0.00066 -0.00059 -0.00787
Cd1 -0.00636 0.01030 -0.01302
Cd2 0.00129 -0.00331 0.00148
Pb1 -0.00122 -0.00113 0.00264
Pb2 -0.01078 0.00858 -0.01909
Pb3 -0.00058 -0.00258 -0.00387
Pb4 -0.00405 0.00052 0.00564
Pb5 0.00175 0.01137 0.00514
Pb6 -0.00303 -0.00736 -0.00098

O4 moved by 0.01500 -0.00001 0.00000
O1 0.00031 0.00172 -0.00040
O2 0.00054 -0.00164 0.00079
O3 0.00285 0.00198 0.00092
O4 -0.08357 -0.00850 0.01787
O5 0.00098 -0.00206 -0.00011
O6 -0.00188 -0.00227 -0.00257
O7 0.00186 -0.00215 -0.00497
O8 0.00221 -0.00266 0.00006
O9 0.00094 -0.00004 -0.00001
O10 -0.00052 0.00154 -0.00104
O11 0.00414 -0.03495 0.00721
O12 0.00718 0.00097 -0.00190
O13 0.00046 -0.00086 0.00123
O14 0.00509 -0.00584 0.00044
O15 -0.00040 -0.00207 0.00033
O16 0.00134 0.00161 -0.00146
O17 -0.01234 0.00091 -0.00222
O18 -0.00023 -0.00042 0.00027
O19 -0.00512 0.00033 -0.00019
O20 0.00514 -0.00037 0.00062
O21 0.00067 0.00121 0.00097
O22 -0.00028 -0.00220 0.00282
O23 -0.00296 0.00260 0.00059
O24 -0.00050 -0.00083 -0.00127
O25 0.00145 0.00167 -0.00336
O26 -0.00022 0.00284 0.00281
O27 0.00431 0.02842 -0.00439
O28 0.00508 0.00122 -0.00160
O29 -0.00049 -0.00038 0.00164
O30 -0.00053 0.00060 0.00023
O31 0.01101 0.01049 0.00333
O32 -0.00095 -0.00027 0.00285
O33 0.00015 0.00639 0.00257
O34 -0.00313 0.00141 -0.00352
O35 0.01039 -0.00221 0.00237
O36 0.00747 -0.00104 0.00228
Si1 0.00190 -0.00846 0.00269
Si2 0.00131 0.01223 0.00020
Si3 0.05269 0.01278 -0.01307
Si4 -0.00867 0.00204 0.00174
Si5 -0.00144 -0.00094 -0.00265
Si6 -0.00096 0.00047 -0.00209
Si7 0.00041 -0.00037 0.00452
Si8 0.00083 0.00041 -0.00147
Si9 -0.00138 -0.00156 -0.00275
Si10 0.00277 0.00060 0.00081
Si11 -0.00679 0.00254 0.00462
Si12 -0.00851 -0.00650 -0.01040
Sr1 0.00554 -0.00237 0.00119
Sr2 0.00038 0.00113 -0.00239
Sr3 0.00004 0.00219 0.00034
Sr4 -0.00247 -0.00186 0.00048
Cd1 -0.00362 0.00237 0.00103
Cd2 0.00304 -0.00230 -0.00096
Pb1 -0.00078 -0.00232 -0.00255
Pb2 -0.00205 0.00043 0.00143
Pb3 0.01197 -0.00593 -0.00275
Pb4 0.00268 0.00279 0.00259
Pb5 0.00174 0.00115 -0.00058
Pb6 -0.00908 -0.00368 -0.00322

O4 moved by -0.01500 0.00001 0.00000
O1 -0.00242 0.00136 -0.00140
O2 0.00157 -0.00144 0.00100
O3 -0.00063 -0.00272 0.00094
O4 0.08290 0.00376 -0.01235
O5 -0.00258 0.00399 0.00049
O6 -0.00028 0.00306 0.00077
O7 0.00020 0.00285 -0.00042
O8 0.00188 -0.00218 0.00011
O9 -0.00069 -0.00151 -0.00041
O10 0.00025 0.00002 0.00141
O11 -0.00479 0.03337 -0.00598
O12 -0.00740 -0.00011 0.00396
O13 0.00064 -0.00044 0.00150
O14 -0.00696 0.00679 0.00259
O15 -0.00060 0.00281 -0.00386
O16 -0.00183 0.00109 -0.00088
O17 0.01264 -0.00159 -0.00012
O18 0.00203 0.00087 -0.00134
O19 0.00463 0.00093 0.00008
O20 -0.00462 -0.00088 -0.00049
O21 0.00151 0.00117 0.00152
O22 -0.00035 -0.00136 0.00095
O23 -0.00110 0.00225 -0.00079
O24 -0.00171 -0.00155 -0.00126
O25 0.00030 -0.00245 0.00033
O26 0.00173 -0.00475 -0.00315
O27 -0.00319 -0.02895 0.00373
O28 -0.00617 -0.00090 0.00233
O29 -0.00129 -0.00006 -0.00063
O30 0.00065 0.00036 0.00107
O31 -0.00983 -0.01099 0.00021
O32 -0.00114 -0.00048 0.00248
O33 -0.00122 -0.00519 -0.00538
O34 0.00376 0.00216 -0.00026
O35 -0.01057 0.00133 -0.00380
O36 -0.00683 0.00244 -0.00343
Si1 -0.00154 0.00984 0.00124
Si2 0.00032 -0.00911 0.00210
Si3 -0.05345 -0.01192 0.01103
Si4 0.00974 -0.00020 -0.00158
Si5 -0.00124 0.00098 -0.00283
Si6 -0.00162 -0.00152 -0.00220
Si7 0.00230 0.00033 0.00102
Si8 0.00173 0.00063 0.00584
Si9 0.00037 -0.00072 0.00307
Si10 -0.00177 0.00170 -0.00098
Si11 0.00640 -0.00408 -0.00865
Si12 0.00688 0.00318 0.00797
Sr1 -0.00468 0.00087 -0.00085
Sr2 -0.00018 0.00020 0.00128
Sr3 -0.00163 0.00133 0.00036
Sr4 0.00405 -0.00174 -0.00116
Cd1 0.00163 0.00337 0.00008
Cd2 -0.00104 -0.00336 -0.00014
Pb1 0.00046 -0.00205 -0.00173
Pb2 0.00177 0.00287 0.00127
Pb3 -0.01159 0.00223 -0.00007
Pb4 -0.00237 0.00158 0.00169
Pb5 0.00099 0.00171 -0.00302
Pb6 0.00600 0.00081 0.00674

O4 moved by -0.00265 0.01476 0.00001
O1 -0.00110 0.00222 -0.00023
O2 0.00069 -0.00129 -0.00091
O3 0.00495 0.00512 0.00236
O4 0.00960 -0.47224 0.18025
O5 -0.00019 0.01794 0.00039
O6 -0.00755 -0.00236 0.00604
O7 0.00028 0.00159 -0.00157
O8 0.00231 -0.00167 -0.00108
O9 0.00011 -0.00021 -0.00004
O10 -0.00019 -0.00088 -0.00124
O11 -0.02793 0.06335 -0.01320
O12 -0.00175 -0.00080 0.00182
O13 0.00054 -0.00247 0.00012
O14 -0.01027 -0.00086 0.00057
O15 -0.00203 0.01143 -0.00417
O16 -0.00026 0.00317 -0.00130
O17 0.00485 0.00202 -0.02553
O18 0.00076 -0.00135 -0.00158
O19 -0.00464 0.01512 0.00097
O20 -0.00006 -0.00194 0.00188
O21 0.00074 0.00202 0.00313
O22 0.00033 -0.00276 0.00107
O23 -0.00152 0.00274 0.00086
O24 -0.00098 -0.00075 -0.00240
O25 0.00210 0.00556 -0.00513
O26 0.00871 -0.00427 0.00690
O27 0.02285 0.04258 -0.00813
O28 -0.00121 -0.00610 0.00057
O29 -0.00068 0.00057 0.00004
O30 -0.00020 0.00084 -0.00053
O31 0.00923 -0.00198 0.00181
O32 -0.00114 -0.00155 0.00174
O33 -0.00056 -0.00090 -0.00205
O34 0.00118 -0.00054 0.00073
O35 -0.00070 -0.00198 0.00007
O36 -0.00128 -0.00549 -0.00150
Si1 0.00104 -0.02287 0.00244
Si2 0.00700 -0.03588 0.00238
Si3 -0.00313 0.29037 -0.14865
Si4 0.00227 0.00443 0.00195
Si5 -0.00215 0.00046 -0.00052
Si6 -0.00009 -0.00012 0.00037
Si7 0.00137 -0.00116 0.00132
Si8 0.00093 -0.00090 0.00232
Si9 -0.00064 -0.00147 -0.00012
Si10 0.00065 0.00536 0.00221
Si11 0.00662 0.00710 -0.00565
Si12 -0.00659 0.00833 -0.00283
Sr1 0.00337 0.01091 -0.00241
Sr2 0.00334 0.00002 0.00302
Sr3 0.00063 -0.00261 -0.00215
Sr4 0.00110 -0.00386 0.00289
Cd1 -0.00211 0.00083 0.00075
Cd2 0.00132 0.00315 -0.00378
Pb1 -0.00045 -0.00099 -0.00224
Pb2 -0.00475 -0.00420 0.00002
Pb3 -0.00506 0.06925 0.00517
Pb4 -0.00016 -0.00023 -0.00116
Pb5 -0.00437 0.00092 0.00349
Pb6 -0.00515 0.00929 0.00045

O4 moved by 0.00265 -0.01476 -0.00001
O1 -0.00100 0.00088 -0.00154
O2 0.00141 -0.00180 0.00267
O3 -0.00277 -0.00590 -0.00055
O4 -0.00708 0.48767 -0.19773
O5 -0.00122 -0.01592 -0.00009
O6 0.00526 0.00306 -0.00779
O7 0.00179 -0.00079 -0.00379
O8 0.00177 -0.00319 0.00125
O9 0.00015 -0.00130 -0.00033
O10 -0.00006 0.00239 0.00162
O11 0.02814 -0.06596 0.01481
O12 0.00156 0.00176 0.00012
O13 0.00054 0.00117 0.00264
O14 0.00836 0.00164 0.00246
O15 0.00105 -0.01066 0.00077
O16 -0.00021 -0.00038 -0.00106
O17 -0.00464 -0.00251 0.02323
O18 0.00102 0.00175 0.00052
O19 0.00400 -0.01380 -0.00109
O20 0.00056 0.00066 -0.00176
O21 0.00146 0.00037 -0.00059
O22 -0.00096 -0.00083 0.00276
O23 -0.00258 0.00212 -0.00102
O24 -0.00121 -0.00164 -0.00014
O25 -0.00036 -0.00635 0.00216
O26 -0.00705 0.00221 -0.00721
O27 -0.02226 -0.04325 0.00768
O28 0.00018 0.00641 0.00010
O29 -0.00112 -0.00098 0.00103
O30 0.00032 0.00013 0.00187
O31 -0.00818 0.00114 0.00172
O32 -0.00093 0.00078 0.00361
O33 -0.00053 0.00227 -0.00068
O34 -0.00054 0.00413 -0.00444
O35 0.00065 0.00094 -0.00130
O36 0.00179 0.00692 0.00024
Si1 -0.00058 0.02433 0.00147
Si2 -0.00534 0.03900 -0.00009
Si3 -0.00001 -0.31554 0.16673
Si4 -0.00121 -0.00274 -0.00174
Si5 -0.00056 -0.00039 -0.00496
Si6 -0.00247 -0.00089 -0.00466
Si7 0.00131 0.00108 0.00417
Si8 0.00165 0.00190 0.00196
Si9 -0.00037 -0.00083 0.00022
Si10 0.00036 -0.00300 -0.00243
Si11 -0.00700 -0.00846 0.00173
Si12 0.00502 -0.01144 0.00061
Sr1 -0.00343 -0.01222 0.00351
Sr2 -0.00316 0.00127 -0.00420
Sr3 -0.00218 0.00613 0.00274
Sr4 0.00050 0.00035 -0.00352
Cd1 0.00007 0.00483 0.00045
Cd2 0.00068 -0.00878 0.00266
Pb1 0.00014 -0.00336 -0.00205
Pb2 0.00437 0.00747 0.00263
Pb3 0.00515 -0.06611 -0.00690
Pb4 0.00048 0.00455 0.00548
Pb5 0.00713 0.00191 -0.00714
Pb6 0.00214 -0.01218 0.00318

O4 moved by -0.00006 -0.00473 0.01423
O1 -0.00091 0.00170 0.00003
O2 0.00126 -0.00198 0.00224
O3 -0.00124 -0.00320 -0.00103
O4 0.01732 0.34999 -0.26742
O5 -0.00022 -0.00493 -0.00056
O6 0.00001 0.00552 -0.00423
O7 0.00090 0.00245 -0.00105
O8 0.00205 -0.00250 0.00171
O9 0.00029 -0.00100 0.00171
O10 -0.00014 -0.00151 0.00343
O11 0.01075 -0.02499 -0.00407
O12 0.00200 0.00310 -0.00651
O13 -0.00021 0.00035 0.00501
O14 0.00192 0.00024 -0.00234
O15 0.00057 -0.00473 -0.00170
O16 -0.00062 0.00061 -0.00303
O17 -0.00518 -0.03039 0.04451
O18 0.00152 -0.00148 0.00202
O19 0.00173 -0.00561 -0.00086
O20 0.00018 0.00039 -0.00181
O21 0.00136 0.00195 0.00278
O22 -0.00144 -0.00236 0.00576
O23 -0.00227 0.00273 0.00137
O24 -0.00120 -0.00156 0.00008
O25 -0.00003 -0.00350 -0.00098
O26 0.00063 0.00550 -0.00331
O27 -0.00893 -0.02079 -0.00538
O28 -0.00313 0.00217 -0.00106
O29 -0.00142 -0.00115 0.00324
O30 0.00084 -0.00199 0.00745
O31 -0.00445 -0.00253 -0.00363
O32 -0.00013 -0.00014 0.00618
O33 -0.00032 0.00476 0.00128
O34 0.00128 0.00453 0.00886
O35 0.00159 -0.00373 0.00524
O36 0.00354 0.00274 -0.00209
Si1 0.00093 0.01214 0.00261
Si2 -0.00241 0.01685 0.00068
Si3 -0.01198 -0.27252 0.21680
Si4 0.00062 0.00220 0.00683
Si5 -0.00070 0.00269 -0.00646
Si6 -0.00199 0.00120 -0.00643
Si7 0.00137 -0.00044 0.00031
Si8 0.00085 0.00107 -0.00085
Si9 0.00024 -0.00017 -0.00710
Si10 -0.00044 0.00499 -0.01005
Si11 0.00122 -0.00683 0.00246
Si12 -0.00312 -0.00776 0.00502
Sr1 -0.00362 -0.00387 0.00966
Sr2 -0.00573 0.00317 -0.00537
Sr3 -0.00140 0.00377 -0.00062
Sr4 0.00109 0.00112 -0.00051
Cd1 -0.00073 0.00154 0.00205
Cd2 0.00074 -0.00986 -0.00551
Pb1 -0.00014 -0.00343 -0.00366
Pb2 0.00173 0.00392 0.00253
Pb3 0.00001 -0.01525 0.00822
Pb4 0.00017 -0.00165 0.00181
Pb5 0.01208 0.00562 -0.01050
Pb6 -0.00672 -0.00720 0.00621

O4 moved by 0.00006 0.00473 -0.01423
O1 -0.00120 0.00138 -0.00182
O2 0.00084 -0.00110 -0.00043
O3 0.00345 0.00243 0.00286
O4 -0.01626 -0.32822 0.25866
O5 -0.00137 0.00682 0.00092
O6 -0.00223 -0.00476 0.00237
O7 0.00117 -0.00171 -0.00430
O8 0.00202 -0.00235 -0.00151
O9 -0.00003 -0.00055 -0.00210
O10 -0.00010 0.00307 -0.00305
O11 -0.01132 0.02365 0.00509
O12 -0.00225 -0.00222 0.00855
O13 0.00128 -0.00163 -0.00223
O14 -0.00362 0.00055 0.00539
O15 -0.00155 0.00546 -0.00186
O16 0.00011 0.00211 0.00064
O17 0.00530 0.02869 -0.04534
O18 0.00026 0.00192 -0.00306
O19 -0.00223 0.00686 0.00074
O20 0.00033 -0.00165 0.00190
O21 0.00084 0.00043 -0.00028
O22 0.00079 -0.00120 -0.00193
O23 -0.00181 0.00211 -0.00156
O24 -0.00099 -0.00082 -0.00257
O25 0.00176 0.00269 -0.00210
O26 0.00094 -0.00745 0.00289
O27 0.01002 0.02055 0.00453
O28 0.00207 -0.00180 0.00172
O29 -0.00038 0.00070 -0.00218
O30 -0.00071 0.00293 -0.00611
O31 0.00540 0.00176 0.00720
O32 -0.00193 -0.00060 -0.00080
O33 -0.00076 -0.00348 -0.00403
O34 -0.00064 -0.00106 -0.01282
O35 -0.00170 0.00278 -0.00655
O36 -0.00297 -0.00128 0.00084
Si1 -0.00057 -0.01069 0.00135
Si2 0.00404 -0.01365 0.00166
Si3 0.00995 0.24739 -0.20611
Si4 0.00046 -0.00044 -0.00664
Si5 -0.00200 -0.00267 0.00093
Si6 -0.00059 -0.00227 0.00208
Si7 0.00131 0.00040 0.00519
Si8 0.00172 -0.00002 0.00516
Si9 -0.00124 -0.00210 0.00726
Si10 0.00145 -0.00272 0.00986
Si11 -0.00163 0.00531 -0.00634
Si12 0.00155 0.00451 -0.00724
Sr1 0.00395 0.00244 -0.00881
Sr2 0.00580 -0.00181 0.00423
Sr3 -0.00018 -0.00021 0.00132
Sr4 0.00049 -0.00466 -0.00020
Cd1 -0.00127 0.00418 -0.00094
Cd2 0.00126 0.00408 0.00437
Pb1 -0.00017 -0.00096 -0.00064
Pb2 -0.00202 -0.00059 0.00019
Pb3 0.00031 0.01179 -0.01098
Pb4 0.00014 0.00604 0.00246
Pb5 -0.00910 -0.00269 0.00680
Pb6 0.00378 0.00431 -0.00267

O5 moved by 0.01500 -0.00001 0.00000
O1 -0.00121 0.00146 -0.00004
O2 -0.00020 -0.00083 0.00247
O3 0.02949 -0.00141 0.00806
O4 0.00203 -0.00050 0.00207
O5 -0.37613 0.10258 0.19319
O6 0.00098 0.00167 -0.00194
O7 -0.00408 0.00352 -0.00638
O8 0.00376 -0.00219 0.00052
O9 -0.00063 -0.00011 -0.00041
O10 -0.00140 -0.00029 0.00004
O11 0.01557 -0.02661 -0.00887
O12 0.00062 0.00772 0.00270
O13 0.00128 -0.00032 0.00154
O14 0.00213 0.00163 0.00161
O15 0.00376 -0.00504 -0.03563
O16 -0.00123 0.00921 0.00125
O17 0.00328 -0.00207 -0.00579
O18 0.00123 0.00031 -0.00056
O19 0.05386 -0.00437 -0.01134
O20 0.00215 -0.00289 -0.00070
O21 -0.00070 0.00080 0.00032
O22 -0.00050 -0.00167 0.00175
O23 0.00075 0.00218 -0.00005
O24 -0.00111 -0.00607 -0.00753
O25 0.01446 0.00265 -0.00536
O26 -0.00340 -0.00286 -0.00184
O27 0.00821 -0.00039 -0.00096
O28 0.00159 0.00187 0.00069
O29 -0.00048 0.00039 0.00101
O30 0.00102 -0.00024 -0.00040
O31 -0.00160 -0.00254 0.00191
O32 -0.00231 -0.00115 0.00090
O33 0.00021 0.00135 -0.00158
O34 0.00036 0.00127 -0.00164
O35 0.00011 -0.00080 -0.00031
O36 -0.00210 0.00071 -0.00028
Si1 -0.03067 0.00119 0.00602
Si2 0.25861 -0.08833 -0.12381
Si3 -0.01331 0.00631 0.00581
Si4 0.00200 -0.00418 -0.00120
Si5 0.00476 0.00175 -0.00088
Si6 -0.00253 -0.00086 -0.00319
Si7 0.00359 0.00000 0.00476
Si8 -0.00133 0.00076 0.00249
Si9 -0.00012 -0.00213 -0.00066
Si10 0.00092 0.00152 0.00038
Si11 -0.00464 -0.00208 -0.00117
Si12 0.00111 0.00095 -0.00150
Sr1 0.00384 0.00104 -0.00195
Sr2 0.00385 0.00368 0.00295
Sr3 -0.00525 -0.00040 0.00411
Sr4 -0.00357 0.00141 0.00039
Cd1 0.02710 0.01797 -0.02582
Cd2 0.00190 -0.00239 0.00046
Pb1 -0.00204 -0.00200 -0.00108
Pb2 0.01095 -0.00383 0.00688
Pb3 0.00481 -0.00771 0.00129
Pb4 -0.00146 0.00401 -0.00161
Pb5 -0.00275 -0.00039 -0.00191
Pb6 -0.00553 -0.00328 0.00081

O5 moved by -0.01500 0.00001 0.00000
O1 -0.00091 0.00163 -0.00173
O2 0.00232 -0.00225 -0.00067
O3 -0.02688 0.00059 -0.00619
O4 -0.00154 -0.00216 0.00028
O5 0.39280 -0.11218 -0.20677
O6 -0.00315 -0.00090 0.00008
O7 0.00618 -0.00281 0.00111
O8 0.00032 -0.00266 -0.00036
O9 0.00087 -0.00145 0.00003
O10 0.00114 0.00184 0.00036
O11 -0.01600 0.02538 0.01020
O12 -0.00088 -0.00681 -0.00069
O13 -0.00019 -0.00096 0.00123
O14 -0.00382 -0.00083 0.00143
O15 -0.00441 0.00584 0.03216
O16 0.00071 -0.00646 -0.00362
O17 -0.00305 0.00118 0.00379
O18 0.00057 0.00013 -0.00049
O19 -0.05560 0.00572 0.01153
O20 -0.00164 0.00163 0.00081
O21 0.00291 0.00159 0.00220
O22 -0.00015 -0.00190 0.00206
O23 -0.00483 0.00267 -0.00014
O24 -0.00110 0.00367 0.00497
O25 -0.01283 -0.00346 0.00248
O26 0.00495 0.00091 0.00147
O27 -0.00715 0.00017 0.00032
O28 -0.00265 -0.00153 -0.00002
O29 -0.00131 -0.00083 0.00005
O30 -0.00090 0.00120 0.00172
O31 0.00258 0.00179 0.00162
O32 0.00023 0.00040 0.00445
O33 -0.00134 -0.00007 -0.00118
O34 0.00029 0.00230 -0.00217
O35 -0.00023 -0.00016 -0.00103
O36 0.00267 0.00072 -0.00095
Si1 0.03117 0.00015 -0.00230
Si2 -0.27673 0.10201 0.14048
Si3 0.01219 -0.00813 -0.00600
Si4 -0.00091 0.00598 0.00141
Si5 -0.00743 -0.00171 -0.00464
Si6 -0.00007 -0.00018 -0.00112
Si7 -0.00087 -0.00005 0.00067
Si8 0.00391 0.00028 0.00181
Si9 -0.00087 -0.00014 0.00086
Si10 0.00007 0.00076 -0.00058
Si11 0.00424 0.00058 -0.00278
Si12 -0.00273 -0.00420 -0.00081
Sr1 -0.00399 -0.00235 0.00310
Sr2 -0.00371 -0.00232 -0.00408
Sr3 0.00363 0.00393 -0.00343
Sr4 0.00516 -0.00489 -0.00103
Cd1 -0.02793 -0.01128 0.02515
Cd2 0.00011 -0.00333 -0.00159
Pb1 0.00174 -0.00237 -0.00320
Pb2 -0.01044 0.00698 -0.00335
Pb3 -0.00457 0.00436 -0.00396
Pb4 0.00174 0.00032 0.00594
Pb5 0.00559 0.00326 -0.00177
Pb6 0.00270 0.00038 0.00286

O5 moved by -0.00265 0.01476 0.00001
O1 -0.00024 0.00139 -0.00263
O2 0.00195 -0.00161 0.00211
O3 -0.00345 -0.00330 0.00141
O4 -0.00304 0.01485 0.00036
O5 0.17598 -0.14326 -0.08615
O6 0.00137 0.00099 -0.00408
O7 0.00027 0.00224 -0.00947
O8 0.00170 -0.00304 0.00033
O9 0.00088 0.00015 -0.00143
O10 0.00016 0.00197 0.00067
O11 -0.03723 0.03505 0.01640
O12 0.00411 0.00646 0.00226
O13 0.00052 -0.00032 0.00162
O14 0.00289 0.00264 0.00173
O15 -0.00339 -0.01244 0.00717
O16 0.00366 -0.00259 0.00427
O17 -0.00301 0.00240 0.00322
O18 0.00097 0.00107 -0.00036
O19 -0.00903 -0.00504 0.00216
O20 -0.00027 0.00114 -0.00020
O21 0.00109 0.00048 -0.00070
O22 -0.00022 -0.00128 0.00212
O23 -0.00314 0.00247 -0.00120
O24 -0.00219 -0.00136 0.00168
O25 -0.00624 -0.00318 0.00102
O26 -0.00032 0.00055 -0.00174
O27 -0.00449 -0.00121 -0.00001
O28 0.00036 0.00290 0.00132
O29 -0.00096 -0.00020 -0.00011
O30 -0.00010 0.00068 0.00105
O31 -0.00074 0.00337 0.00135
O32 -0.00086 0.00017 0.00351
O33 -0.00047 0.00077 -0.00163
O34 0.00004 0.00272 -0.00234
O35 0.00015 0.00045 -0.00092
O36 0.00041 0.00438 0.00022
Si1 0.00718 0.00287 -0.00175
Si2 -0.14000 0.11028 0.07804
Si3 0.01489 -0.01463 -0.00320
Si4 -0.00220 -0.00360 -0.00584
Si5 -0.00196 -0.00104 -0.00517
Si6 -0.00224 -0.00094 -0.00270
Si7 -0.00053 0.00005 0.00743
Si8 0.00189 0.00010 0.00359
Si9 -0.00111 -0.00137 0.00065
Si10 0.00031 -0.00070 -0.00035
Si11 -0.00084 -0.00406 -0.00128
Si12 0.00050 -0.00697 0.00034
Sr1 0.00018 -0.00731 0.00233
Sr2 -0.00075 -0.00033 -0.00361
Sr3 0.00076 0.00301 0.00077
Sr4 0.00327 -0.00237 -0.00214
Cd1 0.00569 0.01474 -0.00970
Cd2 0.00077 -0.00394 0.00050
Pb1 0.00054 -0.00235 -0.00242
Pb2 -0.00214 0.01831 -0.00581
Pb3 -0.00302 -0.01129 0.00261
Pb4 0.00248 0.00284 0.00469
Pb5 0.00245 0.00265 -0.00231
Pb6 -0.00325 -0.00441 0.00230

O5 moved by 0.00265 -0.01476 -0.00001
O1 -0.00187 0.00169 0.00084
O2 0.00015 -0.00146 -0.00032
O3 0.00567 0.00256 0.00041
O4 0.00352 -0.01764 0.00198
O5 -0.17083 0.14505 0.08233
O6 -0.00361 -0.00020 0.00230
O7 0.00182 -0.00152 0.00411
O8 0.00239 -0.00180 -0.00014
O9 -0.00063 -0.00171 0.00103
O10 -0.00042 -0.00042 -0.00029
O11 0.03585 -0.03570 -0.01482
O12 -0.00429 -0.00554 -0.00027
O13 0.00056 -0.00097 0.00115
O14 -0.00470 -0.00183 0.00130
O15 0.00260 0.01300 -0.01099
O16 -0.00415 0.00531 -0.00662
O17 0.00321 -0.00330 -0.00516
O18 0.00083 -0.00063 -0.00070
O19 0.00873 0.00619 -0.00231
O20 0.00077 -0.00238 0.00032
O21 0.00110 0.00191 0.00321
O22 -0.00042 -0.00229 0.00169
O23 -0.00093 0.00238 0.00101
O24 0.00000 -0.00099 -0.00420
O25 0.00799 0.00233 -0.00406
O26 0.00191 -0.00246 0.00140
O27 0.00547 0.00079 -0.00066
O28 -0.00142 -0.00257 -0.00063
O29 -0.00084 -0.00024 0.00116
O30 0.00023 0.00027 0.00026
O31 0.00175 -0.00412 0.00219
O32 -0.00120 -0.00092 0.00186
O33 -0.00062 0.00051 -0.00114
O34 0.00060 0.00084 -0.00149
O35 -0.00027 -0.00140 -0.00043
O36 0.00018 -0.00295 -0.00143
Si1 -0.00684 -0.00125 0.00570
Si2 0.13509 -0.10708 -0.07169
Si3 -0.01586 0.01287 0.00294
Si4 0.00323 0.00540 0.00599
Si5 -0.00073 0.00107 -0.00033
Si6 -0.00034 -0.00011 -0.00162
Si7 0.00323 -0.00010 -0.00194
Si8 0.00069 0.00095 0.00073
Si9 0.00012 -0.00090 -0.00043
Si10 0.00069 0.00298 0.00018
Si11 0.00049 0.00256 -0.00269
Si12 -0.00216 0.00369 -0.00268
Sr1 -0.00033 0.00596 -0.00113
Sr2 0.00089 0.00172 0.00247
Sr3 -0.00237 0.00049 -0.00005
Sr4 -0.00172 -0.00121 0.00147
Cd1 -0.00759 -0.00931 0.01081
Cd2 0.00123 -0.00177 -0.00167
Pb1 -0.00085 -0.00202 -0.00188
Pb2 0.00202 -0.01504 0.00865
Pb3 0.00333 0.00795 -0.00534
Pb4 -0.00218 0.00155 -0.00039
Pb5 0.00041 0.00027 -0.00136
Pb6 0.00042 0.00155 0.00140

O5 moved by -0.00006 -0.00473 0.01423
O1 -0.00251 0.00098 0.00260
O2 0.00323 0.00084 0.00417
O3 -0.00778 0.00221 -0.00927
O4 0.00091 -0.00645 0.00071
O5 0.15579 -0.00792 -0.21650
O6 -0.00132 -0.00092 -0.00091
O7 0.00622 -0.00862 0.01295
O8 0.00238 -0.00166 0.00089
O9 -0.00051 -0.00358 0.00425
O10 0.00082 0.00274 0.00138
O11 0.00853 -0.00779 -0.01253
O12 -0.00268 -0.00646 -0.00561
O13 0.00091 0.00075 0.00396
O14 -0.00280 -0.00059 -0.00031
O15 -0.03099 0.01338 0.04097
O16 0.00137 0.00947 -0.00376
O17 0.00045 0.00015 -0.00252
O18 0.00107 0.00132 0.00053
O19 0.00176 0.00240 -0.01021
O20 0.00159 -0.00332 -0.00048
O21 0.00236 0.00109 0.00690
O22 -0.00028 -0.00109 0.00374
O23 -0.00197 0.00113 0.00379
O24 -0.00377 0.00513 0.00616
O25 0.00826 0.00363 -0.00698
O26 -0.00019 -0.00313 -0.00068
O27 0.00054 0.00060 -0.00232
O28 -0.00066 -0.00009 -0.00156
O29 -0.00105 -0.00104 0.00231
O30 -0.00050 0.00145 0.00479
O31 0.00124 -0.00095 -0.00078
O32 -0.00063 0.00084 0.00664
O33 -0.00098 -0.00053 -0.00049
O34 0.00110 0.00010 -0.00081
O35 -0.00062 -0.00072 0.00009
O36 0.00043 0.00076 -0.00254
Si1 0.00275 0.00179 0.01154
Si2 -0.11375 0.03082 0.13274
Si3 -0.00340 0.00111 0.00116
Si4 0.00034 -0.00301 0.01115
Si5 -0.00357 -0.00464 -0.00864
Si6 -0.00396 -0.00270 -0.00486
Si7 0.00363 0.00173 -0.01027
Si8 0.00178 0.00237 -0.00187
Si9 0.00023 -0.00084 -0.00219
Si10 -0.00020 0.00088 -0.00454
Si11 -0.00099 0.00080 -0.00069
Si12 -0.00088 0.00153 0.00111
Sr1 -0.00182 0.00419 0.00235
Sr2 -0.00047 -0.00592 -0.00557
Sr3 0.00254 0.00648 -0.00606
Sr4 0.00284 -0.00420 0.00217
Cd1 -0.02133 -0.01485 0.03137
Cd2 0.00099 -0.00225 -0.00335
Pb1 0.00152 -0.00258 -0.00555
Pb2 -0.00306 -0.00813 0.03417
Pb3 -0.00024 0.00084 0.00104
Pb4 -0.00492 0.00343 -0.00184
Pb5 0.00113 -0.00226 -0.00500
Pb6 0.00110 0.00129 0.00304

O5 moved by 0.00006 0.00473 -0.01423
O1 0.00042 0.00210 -0.00439
O2 -0.00115 -0.00395 -0.00241
O3 0.01004 -0.00301 0.01114
O4 -0.00040 0.00370 0.00166
O5 -0.15865 0.00680 0.21756
O6 -0.00086 0.00170 -0.00095
O7 -0.00426 0.00953 -0.01849
O8 0.00170 -0.00319 -0.00069
O9 0.00077 0.00207 -0.00465
O10 -0.00108 -0.00121 -0.00098
O11 -0.00878 0.00604 0.01367
O12 0.00245 0.00740 0.00767
O13 0.00017 -0.00204 -0.00121
O14 0.00108 0.00142 0.00333
O15 0.02920 -0.01226 -0.04346
O16 -0.00190 -0.00673 0.00134
O17 -0.00020 -0.00105 0.00045
O18 0.00072 -0.00089 -0.00158
O19 -0.00183 -0.00121 0.00998
O20 -0.00107 0.00202 0.00057
O21 -0.00019 0.00127 -0.00442
O22 -0.00035 -0.00248 0.00007
O23 -0.00211 0.00372 -0.00397
O24 0.00161 -0.00759 -0.00874
O25 -0.00638 -0.00439 0.00386
O26 0.00173 0.00120 0.00028
O27 0.00058 -0.00096 0.00163
O28 -0.00039 0.00043 0.00224
O29 -0.00074 0.00061 -0.00124
O30 0.00061 -0.00048 -0.00346
O31 -0.00027 0.00024 0.00430
O32 -0.00145 -0.00159 -0.00130
O33 -0.00016 0.00178 -0.00222
O34 -0.00047 0.00348 -0.00299
O35 0.00051 -0.00024 -0.00140
O36 0.00012 0.00067 0.00130
Si1 -0.00253 -0.00024 -0.00745
Si2 0.11293 -0.02577 -0.13120
Si3 0.00217 -0.00279 -0.00123
Si4 0.00076 0.00482 -0.01095
Si5 0.00089 0.00472 0.00316
Si6 0.00141 0.00167 0.00055
Si7 -0.00095 -0.00178 0.01583
Si8 0.00077 -0.00133 0.00615
Si9 -0.00125 -0.00146 0.00236
Si10 0.00121 0.00140 0.00433
Si11 0.00058 -0.00230 -0.00323
Si12 -0.00073 -0.00476 -0.00339
Sr1 0.00172 -0.00554 -0.00127
Sr2 0.00061 0.00723 0.00446
Sr3 -0.00412 -0.00292 0.00675
Sr4 -0.00128 0.00066 -0.00288
Cd1 0.02203 0.02197 -0.03246
Cd2 0.00102 -0.00345 0.00224
Pb1 -0.00185 -0.00179 0.00127
Pb2 0.00400 0.01110 -0.02988
Pb3 0.00052 -0.00424 -0.00371
Pb4 0.00529 0.00094 0.00613
Pb5 0.00171 0.00512 0.00136
Pb6 -0.00396 -0.00418 0.00058

O7 moved by 0.01500 -0.00001 0.00000
O1 0.02029 -0.00111 -0.03168
O2 -0.00127 -0.00003 0.00115
O3 0.00270 -0.00059 0.00172
O4 0.00109 -0.00198 0.00084
O5 -0.00590 -0.00075 0.00512
O6 -0.00006 0.00105 0.00070
O7 -0.11811 0.02201 0.02209
O8 0.00510 0.00384 0.00128
O9 -0.01096 0.00384 -0.00683
O10 -0.00249 -0.00175 0.00046
O11 -0.00048 -0.00009 -0.00090
O12 0.00084 0.00455 0.00640
O13 0.00122 0.00053 0.00260
O14 -0.00049 0.00107 0.00248
O15 -0.00198 0.00041 -0.00047
O16 -0.00015 0.00127 -0.00026
O17 0.00029 -0.00023 -0.00115
O18 0.00168 -0.00047 -0.00018
O19 -0.00057 0.00097 -0.00116
O20 0.00043 -0.00057 -0.00006
O21 -0.00028 0.00825 0.02954
O22 0.00009 -0.00081 0.00128
O23 0.01293 -0.00219 0.00623
O24 -0.00113 -0.00755 -0.00427
O25 0.00200 -0.00046 -0.00052
O26 -0.00049 -0.00102 0.00022
O27 0.00159 -0.00009 -0.00036
O28 0.00043 0.00108 0.00153
O29 0.00138 0.00247 -0.00053
O30 -0.00008 -0.00077 0.00259
O31 -0.00022 -0.00161 0.00076
O32 -0.00257 -0.00044 0.00174
O33 0.02591 0.00290 -0.00515
O34 0.00833 -0.00765 -0.00025
O35 0.00054 0.00333 0.00016
O36 -0.00056 0.00143 -0.00002
Si1 -0.00242 0.00027 0.00177
Si2 0.00508 -0.00126 0.00128
Si3 -0.00158 -0.00048 0.00057
Si4 0.00111 0.00053 -0.00357
Si5 0.00520 0.00261 -0.00110
Si6 0.00050 -0.00280 -0.00359
Si7 0.06886 0.00338 -0.02984
Si8 -0.02168 -0.00324 0.00717
Si9 -0.00177 -0.00685 0.00268
Si10 0.00138 0.00796 -0.00499
Si11 -0.00152 -0.00186 -0.00300
Si12 0.00000 -0.00231 -0.00044
Sr1 0.00910 -0.00480 -0.00135
Sr2 0.00136 0.00022 -0.00026
Sr3 -0.00235 0.00386 -0.00278
Sr4 -0.00092 -0.00178 -0.00038
Cd1 0.02467 -0.01545 0.01667
Cd2 0.00252 -0.00626 -0.00261
Pb1 -0.00528 -0.00105 -0.00252
Pb2 -0.00061 0.00196 0.00057
Pb3 0.00038 -0.00089 -0.00171
Pb4 -0.01329 0.00362 -0.00571
Pb5 -0.00021 0.00071 -0.00258
Pb6 -0.00761 -0.00500 0.00063

O7 moved by -0.01500 0.00001 0.00000
O1 -0.02236 0.00403 0.02936
O2 0.00342 -0.00305 0.00063
O3 -0.00055 -0.00018 0.00011
O4 -0.00057 -0.00075 0.00153
O5 0.00436 0.00267 -0.00475
O6 -0.00213 -0.00027 -0.00253
O7 0.12060 -0.01904 -0.03078
O8 -0.00104 -0.00882 -0.00112
O9 0.01101 -0.00570 0.00675
O10 0.00226 0.00329 -0.00007
O11 -0.00008 -0.00134 0.00214
O12 -0.00110 -0.00362 -0.00437
O13 -0.00012 -0.00182 0.00014
O14 -0.00125 -0.00025 0.00057
O15 0.00100 0.00031 -0.00304
O16 -0.00034 0.00145 -0.00210
O17 -0.00006 -0.00067 -0.00085
O18 0.00012 0.00092 -0.00089
O19 0.00007 0.00028 0.00108
O20 0.00008 -0.00069 0.00016
O21 0.00276 -0.00594 -0.02710
O22 -0.00077 -0.00285 0.00253
O23 -0.01712 0.00710 -0.00662
O24 -0.00108 0.00514 0.00174
O25 -0.00026 -0.00036 -0.00251
O26 0.00205 -0.00091 -0.00059
O27 -0.00052 -0.00025 -0.00030
O28 -0.00149 -0.00075 -0.00085
O29 -0.00326 -0.00286 0.00156
O30 0.00022 0.00173 -0.00128
O31 0.00120 0.00088 0.00275
O32 0.00049 -0.00031 0.00362
O33 -0.02681 -0.00154 0.00236
O34 -0.00782 0.01143 -0.00360
O35 -0.00072 -0.00430 -0.00152
O36 0.00113 0.00000 -0.00121
Si1 0.00282 0.00124 0.00214
Si2 -0.00348 0.00453 0.00101
Si3 0.00049 -0.00131 -0.00076
Si4 -0.00003 0.00125 0.00377
Si5 -0.00789 -0.00259 -0.00440
Si6 -0.00315 0.00179 -0.00070
Si7 -0.06723 -0.00367 0.03733
Si8 0.02439 0.00424 -0.00272
Si9 0.00101 0.00470 -0.00238
Si10 -0.00044 -0.00574 0.00486
Si11 0.00113 0.00036 -0.00095
Si12 -0.00162 -0.00095 -0.00185
Sr1 -0.00919 0.00352 0.00257
Sr2 -0.00125 0.00115 -0.00092
Sr3 0.00071 -0.00031 0.00346
Sr4 0.00253 -0.00174 -0.00032
Cd1 -0.02529 0.01970 -0.01396
Cd2 -0.00052 0.00051 0.00145
Pb1 0.00502 -0.00326 -0.00174
Pb2 0.00034 0.00136 0.00212
Pb3 -0.00010 -0.00243 -0.00100
Pb4 0.01261 0.00046 0.01014
Pb5 0.00306 0.00218 -0.00108
Pb6 0.00480 0.00205 0.00299

O7 moved by -0.00265 0.01476 0.00001
O1 -0.01293 -0.00852 0.01229
O2 0.00426 0.00367 0.00268
O3 0.00047 0.00003 -0.00009
O4 -0.00239 -0.00050 0.00366
O5 0.00323 0.00369 -0.00922
O6 -0.00104 0.00074 -0.00035
O7 0.04181 -0.11729 0.03285
O8 0.00222 -0.00146 0.00017
O9 0.01292 0.01982 -0.03343
O10 -0.00019 0.00663 -0.00051
O11 -0.00016 -0.00382 0.00174
O12 0.00210 -0.00348 0.00215
O13 0.00093 0.00043 0.00221
O14 -0.00068 0.00085 0.00157
O15 0.00035 -0.00096 -0.00429
O16 -0.00016 0.00023 -0.00148
O17 -0.00010 -0.00042 -0.00059
O18 0.00047 0.00412 -0.00076
O19 0.00028 0.00008 -0.00062
O20 0.00090 -0.00022 0.00110
O21 0.00851 -0.01173 0.01101
O22 0.00151 0.00472 0.00057
O23 -0.00255 0.00170 0.00186
O24 -0.00370 0.00766 0.00218
O25 0.00068 -0.00127 -0.00189
O26 0.00023 -0.00054 0.00116
O27 0.00011 -0.00194 -0.00036
O28 -0.00042 0.00061 0.00059
O29 0.00320 -0.00522 0.00034
O30 -0.00124 0.00127 -0.00116
O31 0.00158 0.00454 0.00604
O32 -0.00083 0.00171 0.00471
O33 -0.00657 -0.00686 0.00134
O34 -0.01049 0.00405 -0.00416
O35 0.00549 0.00491 -0.00007
O36 0.00067 0.00077 0.00002
Si1 0.00091 0.00239 0.00294
Si2 -0.00384 0.00629 0.00395
Si3 0.00043 0.00136 -0.00138
Si4 0.00000 0.00129 -0.00084
Si5 -0.00307 -0.01044 -0.00605
Si6 -0.00495 -0.00439 -0.00343
Si7 -0.00823 0.06282 -0.01942
Si8 0.00438 0.00923 0.00179
Si9 -0.01523 -0.01092 0.00019
Si10 0.00274 -0.00558 0.00304
Si11 -0.00044 -0.00143 -0.00257
Si12 -0.00114 -0.00205 -0.00470
Sr1 -0.00546 0.01924 0.00785
Sr2 0.00141 -0.00171 0.00164
Sr3 -0.00023 0.00325 0.00045
Sr4 0.00125 -0.00595 0.00036
Cd1 -0.02104 0.02412 -0.01210
Cd2 0.00066 -0.00360 -0.00235
Pb1 0.00210 -0.00584 -0.00419
Pb2 0.00098 0.00191 0.00391
Pb3 0.00095 -0.00478 -0.00175
Pb4 0.00060 0.01383 0.00139
Pb5 0.00146 0.00102 -0.00120
Pb6 -0.00269 0.00194 0.00121

O7 moved by 0.00265 -0.01476 -0.00001
O1 0.01071 0.01171 -0.01400
O2 -0.00222 -0.00683 -0.00093
O3 0.00170 -0.00078 0.00191
O4 0.00283 -0.00222 -0.00126
O5 -0.00481 -0.00179 0.00969
O6 -0.00116 0.00005 -0.00144
O7 -0.04063 0.11733 -0.04339
O8 0.00186 -0.00334 0.00001
O9 -0.01249 -0.02118 0.03247
O10 -0.00008 -0.00509 0.00088
O11 -0.00043 0.00236 -0.00048
O12 -0.00229 0.00438 -0.00012
O13 0.00015 -0.00170 0.00053
O14 -0.00105 -0.00004 0.00147
O15 -0.00135 0.00167 0.00080
O16 -0.00033 0.00249 -0.00088
O17 0.00032 -0.00048 -0.00141
O18 0.00130 -0.00368 -0.00030
O19 -0.00081 0.00117 0.00050
O20 -0.00038 -0.00103 -0.00097
O21 -0.00619 0.01426 -0.00813
O22 -0.00215 -0.00828 0.00324
O23 -0.00152 0.00313 -0.00204
O24 0.00157 -0.01015 -0.00475
O25 0.00107 0.00045 -0.00112
O26 0.00131 -0.00138 -0.00149
O27 0.00094 0.00158 -0.00032
O28 -0.00063 -0.00026 0.00010
O29 -0.00499 0.00473 0.00070
O30 0.00136 -0.00033 0.00247
O31 -0.00057 -0.00517 -0.00244
O32 -0.00125 -0.00245 0.00061
O33 0.00551 0.00816 -0.00416
O34 0.01095 -0.00045 0.00031
O35 -0.00556 -0.00583 -0.00130
O36 -0.00010 0.00067 -0.00123
Si1 -0.00052 -0.00088 0.00099
Si2 0.00550 -0.00302 -0.00167
Si3 -0.00148 -0.00310 0.00115
Si4 0.00106 0.00049 0.00100
Si5 0.00039 0.01053 0.00061
Si6 0.00244 0.00333 -0.00085
Si7 0.01067 -0.06359 0.02765
Si8 -0.00166 -0.00808 0.00258
Si9 0.01423 0.00871 0.00008
Si10 -0.00172 0.00785 -0.00319
Si11 0.00004 -0.00008 -0.00139
Si12 -0.00049 -0.00122 0.00233
Sr1 0.00494 -0.01912 -0.00549
Sr2 -0.00127 0.00305 -0.00279
Sr3 -0.00139 0.00035 0.00017
Sr4 0.00031 0.00238 -0.00105
Cd1 0.02045 -0.01900 0.01448
Cd2 0.00136 -0.00220 0.00117
Pb1 -0.00243 0.00141 -0.00007
Pb2 -0.00128 0.00142 -0.00123
Pb3 -0.00064 0.00145 -0.00098
Pb4 -0.00034 -0.00942 0.00298
Pb5 0.00139 0.00187 -0.00247
Pb6 -0.00015 -0.00479 0.00247

O7 moved by -0.00006 -0.00473 0.01423
O1 -0.03017 0.00561 0.01415
O2 -0.00010 -0.00308 -0.00167
O3 0.00180 -0.00117 0.00264
O4 -0.00112 -0.00092 0.00224
O5 -0.00533 -0.00706 0.01631
O6 0.00026 0.00147 0.00252
O7 0.01627 0.07742 -0.49378
O8 0.00165 -0.00384 -0.00166
O9 -0.01502 -0.03782 0.02893
O10 -0.00033 -0.00120 -0.00208
O11 -0.00381 0.00045 0.00568
O12 0.00555 0.00739 0.01013
O13 0.00107 0.00089 0.00030
O14 -0.00075 0.00068 0.00258
O15 -0.00232 -0.00011 0.00540
O16 -0.00010 0.00087 0.00206
O17 -0.00067 0.00018 0.00244
O18 0.00102 -0.00074 -0.00174
O19 -0.00236 0.00023 0.00060
O20 0.00066 -0.00018 0.00124
O21 0.02334 0.01656 0.03984
O22 -0.00319 -0.00858 0.00211
O23 -0.00829 0.00421 -0.00732
O24 0.00015 -0.00723 -0.00745
O25 0.00228 -0.00051 0.00169
O26 -0.00065 -0.00061 0.00348
O27 -0.00003 0.00021 0.00036
O28 0.00112 0.00169 0.00312
O29 -0.00740 -0.00122 -0.00220
O30 0.00213 -0.00128 0.00086
O31 0.00076 0.00148 0.00478
O32 -0.00190 0.00078 0.00036
O33 0.00574 0.00598 -0.01300
O34 0.00369 0.00107 -0.00577
O35 -0.00169 -0.00234 -0.00839
O36 -0.00071 0.00186 0.00186
Si1 0.00023 0.00069 -0.00101
Si2 0.00850 0.00219 -0.00748
Si3 0.00297 -0.00348 -0.00424
Si4 0.00044 0.00051 -0.00856
Si5 0.00086 0.00256 0.00293
Si6 -0.00037 0.00048 0.00065
Si7 -0.03519 -0.04811 0.35518
Si8 0.02155 0.00319 0.01731
Si9 0.01765 0.01538 0.01227
Si10 -0.00134 0.00380 0.00253
Si11 -0.00168 -0.00274 -0.00390
Si12 0.00031 -0.00326 -0.00451
Sr1 -0.00131 0.00048 0.01044
Sr2 -0.00163 0.00382 -0.00624
Sr3 -0.00572 0.00469 -0.00567
Sr4 -0.00061 -0.00006 0.00079
Cd1 0.01782 -0.01489 0.02238
Cd2 0.00113 -0.01038 -0.00575
Pb1 0.00056 -0.00297 0.00072
Pb2 -0.00275 0.00311 -0.00534
Pb3 0.00111 -0.00030 -0.00395
Pb4 -0.00167 -0.00279 0.02060
Pb5 0.00153 0.00179 -0.00522
Pb6 -0.00395 -0.00487 0.00547

O7 moved by 0.00006 0.00473 -0.01423
O1 0.02840 -0.00270 -0.01607
O2 0.00221 0.00002 0.00347
O3 0.00037 0.00041 -0.00087
O4 0.00162 -0.00180 0.00010
O5 0.00374 0.00887 -0.01579
O6 -0.00247 -0.00070 -0.00438
O7 -0.02199 -0.07828 0.52634
O8 0.00245 -0.00094 0.00188
O9 0.01561 0.03723 -0.03011
O10 0.00006 0.00274 0.00249
O11 0.00320 -0.00185 -0.00438
O12 -0.00571 -0.00639 -0.00809
O13 0.00000 -0.00219 0.00250
O14 -0.00099 0.00012 0.00043
O15 0.00132 0.00082 -0.00891
O16 -0.00038 0.00187 -0.00443
O17 0.00088 -0.00107 -0.00444
O18 0.00077 0.00117 0.00071
O19 0.00181 0.00102 -0.00072
O20 -0.00015 -0.00108 -0.00114
O21 -0.02155 -0.01464 -0.03806
O22 0.00260 0.00510 0.00172
O23 0.00426 0.00061 0.00724
O24 -0.00235 0.00486 0.00494
O25 -0.00055 -0.00030 -0.00473
O26 0.00222 -0.00133 -0.00388
O27 0.00107 -0.00055 -0.00105
O28 -0.00217 -0.00134 -0.00244
O29 0.00567 0.00075 0.00329
O30 -0.00203 0.00224 0.00051
O31 0.00023 -0.00223 -0.00129
O32 -0.00016 -0.00153 0.00503
O33 -0.00684 -0.00473 0.01027
O34 -0.00298 0.00240 0.00201
O35 0.00156 0.00134 0.00712
O36 0.00128 -0.00042 -0.00310
Si1 0.00017 0.00081 0.00498
Si2 -0.00683 0.00110 0.00974
Si3 -0.00399 0.00167 0.00406
Si4 0.00063 0.00125 0.00876
Si5 -0.00355 -0.00255 -0.00848
Si6 -0.00219 -0.00154 -0.00502
Si7 0.04350 0.05068 -0.38705
Si8 -0.01907 -0.00212 -0.01315
Si9 -0.01884 -0.01777 -0.01227
Si10 0.00238 -0.00147 -0.00282
Si11 0.00130 0.00123 -0.00002
Si12 -0.00195 -0.00001 0.00224
Sr1 0.00116 -0.00173 -0.00930
Sr2 0.00179 -0.00252 0.00511
Sr3 0.00419 -0.00115 0.00636
Sr4 0.00219 -0.00349 -0.00145
Cd1 -0.01780 0.01930 -0.02008
Cd2 0.00087 0.00472 0.00463
Pb1 -0.00089 -0.00142 -0.00505
Pb2 0.00241 0.00021 0.00805
Pb3 -0.00082 -0.00299 0.00127
Pb4 0.00193 0.00715 -0.01645
Pb5 0.00131 0.00109 0.00154
Pb6 0.00110 0.00203 -0.00174

O8 moved by 0.01500 -0.00001 0.00000
O1 0.00118 -0.00106 -0.00220
O2 0.05970 -0.00767 -0.01083
O3 0.00069 -0.00319 -0.00251
O4 0.00041 -0.00107 0.00130
O5 0.00093 0.00093 0.00055
O6 -0.00312 0.00055 -0.00237
O7 0.00407 0.00111 -0.00284
O8 -0.41314 0.13974 0.18758
O9 0.00226 0.00119 -0.00047
O10 0.00706 0.00023 -0.00057
O11 0.00015 -0.00056 0.00080
O12 -0.00094 0.00044 0.00199
O13 0.00528 -0.00884 -0.03147
O14 -0.00422 0.00166 0.00096
O15 0.00029 0.00032 -0.00157
O16 -0.00117 0.00174 -0.00131
O17 0.00097 -0.00086 -0.00229
O18 0.01466 -0.02469 -0.00785
O19 -0.00104 0.00117 0.00122
O20 -0.00083 -0.00123 0.00274
O21 0.00284 0.00264 0.00033
O22 -0.00022 0.00701 0.00362
O23 -0.00590 -0.00093 -0.00186
O24 0.01995 -0.00066 0.00077
O25 0.00009 -0.00210 -0.00374
O26 0.00357 -0.00159 -0.00031
O27 -0.00032 -0.00061 -0.00055
O28 -0.00186 0.00113 0.00056
O29 -0.00291 -0.00054 0.00081
O30 0.00232 -0.00111 -0.00366
O31 0.00547 0.00262 -0.00102
O32 0.01403 0.00180 -0.00321
O33 -0.00189 -0.00183 -0.00202
O34 0.00161 0.00403 -0.00153
O35 -0.00036 0.00366 -0.00084
O36 0.00042 0.00206 0.00063
Si1 0.00434 0.00186 0.00412
Si2 -0.00062 0.00147 0.00006
Si3 -0.00051 -0.00134 0.00064
Si4 0.00173 -0.00114 -0.00140
Si5 -0.03126 0.00276 0.00303
Si6 0.30264 -0.12231 -0.13509
Si7 -0.00354 -0.00132 0.00390
Si8 0.00215 0.00372 0.00243
Si9 0.00050 -0.00737 0.00127
Si10 -0.01107 0.00795 0.00426
Si11 0.00429 -0.00129 -0.00192
Si12 -0.00364 -0.00159 -0.00070
Sr1 -0.00283 -0.00217 -0.00116
Sr2 -0.00367 -0.00140 -0.00098
Sr3 0.00007 0.00274 0.00108
Sr4 0.02071 0.00592 -0.01765
Cd1 -0.00436 0.00540 0.00133
Cd2 -0.00440 -0.00518 0.00313
Pb1 0.00687 -0.00565 0.00660
Pb2 -0.00122 0.00263 0.00208
Pb3 -0.00183 -0.00048 -0.00337
Pb4 0.00715 -0.00476 0.00558
Pb5 0.00562 0.00641 0.00360
Pb6 0.00285 -0.00034 0.00030

O8 moved by -0.01500 0.00001 0.00000
O1 -0.00328 0.00415 0.00042
O2 -0.05620 0.00447 0.01235
O3 0.00153 0.00242 0.00437
O4 0.00008 -0.00167 0.00107
O5 -0.00251 0.00101 -0.00016
O6 0.00093 0.00022 0.00055
O7 -0.00206 -0.00035 -0.00251
O8 0.39681 -0.13144 -0.17311
O9 -0.00201 -0.00274 0.00008
O10 -0.00734 0.00118 0.00094
O11 -0.00073 -0.00088 0.00042
O12 0.00072 0.00046 0.00001
O13 -0.00454 0.00749 0.03427
O14 0.00250 -0.00085 0.00206
O15 -0.00129 0.00040 -0.00195
O16 0.00069 0.00099 -0.00106
O17 -0.00075 -0.00003 0.00029
O18 -0.01305 0.02499 0.00673
O19 0.00052 0.00008 -0.00135
O20 0.00136 -0.00002 -0.00266
O21 -0.00067 -0.00024 0.00219
O22 -0.00038 -0.01063 0.00019
O23 0.00186 0.00576 0.00168
O24 -0.02240 -0.00171 -0.00326
O25 0.00166 0.00130 0.00072
O26 -0.00202 -0.00034 -0.00006
O27 0.00138 0.00027 -0.00013
O28 0.00082 -0.00079 0.00011
O29 0.00113 0.00009 0.00024
O30 -0.00221 0.00207 0.00499
O31 -0.00451 -0.00335 0.00455
O32 -0.01602 -0.00255 0.00844
O33 0.00082 0.00315 -0.00075
O34 -0.00097 -0.00056 -0.00227
O35 0.00026 -0.00461 -0.00049
O36 0.00015 -0.00064 -0.00187
Si1 -0.00399 -0.00035 -0.00018
Si2 0.00229 0.00178 0.00224
Si3 -0.00056 -0.00042 -0.00083
Si4 -0.00067 0.00293 0.00160
Si5 0.02846 -0.00254 -0.00832
Si6 -0.28413 0.10876 0.11681
Si7 0.00624 0.00126 0.00160
Si8 0.00039 -0.00269 0.00191
Si9 -0.00153 0.00509 -0.00108
Si10 0.01215 -0.00563 -0.00448
Si11 -0.00471 -0.00022 -0.00200
Si12 0.00202 -0.00167 -0.00158
Sr1 0.00271 0.00086 0.00232
Sr2 0.00382 0.00275 -0.00016
Sr3 -0.00165 0.00081 -0.00042
Sr4 -0.01967 -0.00999 0.01800
Cd1 0.00236 0.00025 -0.00022
Cd2 0.00645 -0.00051 -0.00427
Pb1 -0.00809 0.00144 -0.01198
Pb2 0.00092 0.00068 0.00061
Pb3 0.00215 -0.00283 0.00066
Pb4 -0.00675 0.00924 -0.00133
Pb5 -0.00280 -0.00357 -0.00730
Pb6 -0.00571 -0.00256 0.00338

O8 moved by -0.00265 0.01476 0.00001
O1 -0.00143 0.00276 -0.00130
O2 -0.00860 -0.00795 0.00330
O3 0.00023 -0.00163 0.00255
O4 -0.00002 -0.00069 0.00134
O5 -0.00085 0.00039 0.00072
O6 -0.00045 -0.00029 -0.00141
O7 0.00678 0.00230 -0.00345
O8 0.20223 -0.16266 -0.09198
O9 0.00088 0.00231 -0.00014
O10 -0.00489 0.00059 0.00007
O11 -0.00044 -0.00006 0.00162
O12 0.00078 0.00136 0.00086
O13 -0.00622 -0.01255 0.01478
O14 -0.00115 0.00180 -0.00082
O15 -0.00035 0.00066 -0.00134
O16 0.00010 0.00163 -0.00072
O17 -0.00060 -0.00015 0.00026
O18 -0.03688 0.03808 0.01153
O19 0.00008 0.00029 0.00129
O20 0.00077 -0.00045 -0.00209
O21 0.00300 0.00050 -0.00216
O22 0.00398 -0.00358 0.00733
O23 -0.00467 0.00591 -0.00228
O24 -0.00565 -0.00432 -0.00079
O25 0.00077 0.00058 -0.00055
O26 0.00005 -0.00086 -0.00150
O27 0.00031 0.00092 0.00016
O28 0.00025 0.00034 -0.00008
O29 -0.00145 0.00447 0.00105
O30 -0.00297 0.00416 0.00446
O31 0.00154 0.00112 -0.00022
O32 -0.00825 -0.00226 0.00504
O33 -0.00215 0.00493 0.00003
O34 -0.00305 0.02048 -0.00502
O35 0.00208 0.00438 -0.00066
O36 0.00012 0.00074 -0.00163
Si1 0.00051 0.00017 -0.00038
Si2 0.00005 0.00180 0.00006
Si3 -0.00011 -0.00238 -0.00154
Si4 -0.00010 0.00122 0.00044
Si5 0.00604 0.00190 -0.00564
Si6 -0.15713 0.12637 0.07499
Si7 0.00073 -0.00322 0.00540
Si8 0.00524 -0.00557 0.00248
Si9 -0.00336 -0.00795 -0.00352
Si10 0.01734 -0.01475 -0.00019
Si11 -0.00205 -0.00082 0.00049
Si12 0.00037 -0.00213 0.00142
Sr1 -0.00150 -0.00367 0.00001
Sr2 0.00086 0.00163 -0.00123
Sr3 -0.00134 0.00017 0.00195
Sr4 0.00360 0.00591 -0.00584
Cd1 -0.00005 0.00339 -0.00144
Cd2 0.00386 -0.00047 -0.00084
Pb1 -0.00160 0.01430 -0.00999
Pb2 0.00003 0.00142 0.00114
Pb3 0.00136 -0.00159 0.00037
Pb4 -0.00612 -0.00926 0.00725
Pb5 0.00063 -0.00080 -0.00668
Pb6 -0.00116 -0.00893 0.00303

O8 moved by 0.00265 -0.01476 -0.00001
O1 -0.00066 0.00028 -0.00052
O2 0.01043 0.00500 -0.00148
O3 0.00197 0.00084 -0.00070
O4 0.00051 -0.00202 0.00105
O5 -0.00071 0.00154 -0.00035
O6 -0.00175 0.00105 -0.00042
O7 -0.00460 -0.00155 -0.00192
O8 -0.20729 0.15887 0.09705
O9 -0.00062 -0.00384 -0.00027
O10 0.00471 0.00105 0.00031
O11 -0.00014 -0.00138 -0.00037
O12 -0.00102 -0.00046 0.00118
O13 0.00708 0.01153 -0.01165
O14 -0.00061 -0.00096 0.00386
O15 -0.00064 0.00005 -0.00218
O16 -0.00058 0.00109 -0.00163
O17 0.00082 -0.00073 -0.00224
O18 0.03949 -0.03845 -0.01286
O19 -0.00060 0.00095 -0.00140
O20 -0.00026 -0.00081 0.00221
O21 -0.00077 0.00185 0.00461
O22 -0.00464 0.00003 -0.00354
O23 0.00054 -0.00100 0.00203
O24 0.00342 0.00191 -0.00173
O25 0.00096 -0.00138 -0.00246
O26 0.00151 -0.00108 0.00113
O27 0.00075 -0.00127 -0.00082
O28 -0.00130 0.00001 0.00077
O29 -0.00037 -0.00489 -0.00002
O30 0.00312 -0.00320 -0.00322
O31 -0.00052 -0.00180 0.00373
O32 0.00618 0.00156 0.00031
O33 0.00104 -0.00360 -0.00278
O34 0.00369 -0.01679 0.00121
O35 -0.00223 -0.00534 -0.00066
O36 0.00044 0.00071 0.00041
Si1 -0.00013 0.00136 0.00430
Si2 0.00159 0.00147 0.00224
Si3 -0.00096 0.00061 0.00131
Si4 0.00117 0.00054 -0.00028
Si5 -0.00866 -0.00198 0.00014
Si6 0.16343 -0.12845 -0.08424
Si7 0.00193 0.00317 0.00016
Si8 -0.00259 0.00661 0.00186
Si9 0.00240 0.00564 0.00377
Si10 -0.01645 0.01700 0.00006
Si11 0.00167 -0.00069 -0.00444
Si12 -0.00201 -0.00114 -0.00372
Sr1 0.00135 0.00230 0.00110
Sr2 -0.00073 -0.00032 0.00009
Sr3 -0.00024 0.00338 -0.00123
Sr4 -0.00210 -0.00935 0.00522
Cd1 -0.00194 0.00236 0.00255
Cd2 -0.00181 -0.00517 -0.00034
Pb1 0.00116 -0.01863 0.00565
Pb2 -0.00033 0.00190 0.00155
Pb3 -0.00108 -0.00175 -0.00308
Pb4 0.00643 0.01377 -0.00291
Pb5 0.00222 0.00358 0.00300
Pb6 -0.00166 0.00605 0.00057

O8 moved by -0.00006 -0.00473 0.01423
O1 0.00027 -0.00110 -0.00243
O2 0.00745 0.00033 -0.00963
O3 -0.00097 0.00387 0.00589
O4 0.00030 -0.00273 0.00236
O5 -0.00044 0.00146 0.00088
O6 -0.00049 -0.00091 0.00392
O7 0.00014 -0.00001 -0.00410
O8 0.13273 -0.01849 -0.19383
O9 0.00019 -0.00104 -0.00163
O10 0.00083 0.00171 -0.00202
O11 -0.00024 0.00052 0.00160
O12 -0.00054 0.00029 0.00244
O13 -0.02928 0.01598 0.04170
O14 0.00156 -0.00390 0.00850
O15 -0.00028 0.00100 0.00015
O16 0.00036 0.00228 0.00049
O17 -0.00075 0.00085 0.00330
O18 0.01224 -0.01024 -0.01331
O19 0.00147 0.00347 0.00346
O20 0.00018 -0.00143 0.00441
O21 0.00156 -0.00021 -0.00028
O22 -0.00028 0.00434 -0.00179
O23 -0.00265 -0.00085 -0.00212
O24 -0.00528 0.00046 -0.00864
O25 0.00068 0.00179 0.00326
O26 0.00088 -0.00202 0.00378
O27 0.00124 0.00133 0.00131
O28 -0.00053 -0.00087 0.00333
O29 -0.00052 -0.00093 -0.00178
O30 0.00068 0.00043 -0.00239
O31 -0.00477 -0.00528 0.00914
O32 0.00640 0.00306 -0.00395
O33 -0.00032 0.00043 -0.00442
O34 0.00112 -0.00078 -0.00205
O35 -0.00128 -0.00534 -0.00512
O36 0.00060 -0.00018 0.00215
Si1 0.00010 -0.00292 -0.00456
Si2 -0.00201 -0.00067 -0.00093
Si3 -0.00089 -0.00095 -0.00475
Si4 0.00047 0.00033 -0.00291
Si5 -0.00170 0.00044 0.00760
Si6 -0.10450 0.02932 0.11539
Si7 0.00023 0.00115 0.00428
Si8 0.00039 0.00313 0.00645
Si9 0.00022 -0.00223 0.00902
Si10 -0.00448 0.00398 0.00223
Si11 0.00065 0.00100 -0.01035
Si12 -0.00250 0.00017 -0.00876
Sr1 0.00120 0.00139 0.00134
Sr2 -0.00026 -0.00233 -0.00244
Sr3 -0.00012 0.00285 -0.00147
Sr4 -0.01388 -0.01170 0.02243
Cd1 0.00090 0.00102 0.00214
Cd2 0.00502 0.00255 -0.00559
Pb1 0.00115 -0.01084 0.03358
Pb2 0.00059 0.00076 -0.00165
Pb3 -0.00151 -0.00014 -0.00535
Pb4 0.00005 0.00111 0.00706
Pb5 0.00097 -0.00810 -0.00728
Pb6 -0.00233 0.00340 0.00196

O8 moved by 0.00006 0.00473 -0.01423
O1 -0.00239 0.00421 0.00066
O2 -0.00578 -0.00334 0.01151
O3 0.00315 -0.00459 -0.00402
O4 0.00019 -0.00001 -0.00001
O5 -0.00112 0.00048 -0.00052
O6 -0.00170 0.00169 -0.00573
O7 0.00189 0.00075 -0.00126
O8 -0.12681 0.01550 0.19335
O9 0.00006 -0.00050 0.00124
O10 -0.00116 -0.00017 0.00243
O11 -0.00032 -0.00195 -0.00038
O12 0.00032 0.00060 -0.00046
O13 0.03106 -0.01768 -0.03978
O14 -0.00326 0.00464 -0.00543
O15 -0.00070 -0.00027 -0.00365
O16 -0.00085 0.00045 -0.00285
O17 0.00097 -0.00176 -0.00531
O18 -0.01076 0.01099 0.01229
O19 -0.00195 -0.00217 -0.00354
O20 0.00033 0.00017 -0.00429
O21 0.00062 0.00259 0.00283
O22 -0.00031 -0.00789 0.00566
O23 -0.00143 0.00572 0.00196
O24 0.00302 -0.00283 0.00609
O25 0.00107 -0.00260 -0.00627
O26 0.00066 0.00009 -0.00413
O27 -0.00018 -0.00166 -0.00200
O28 -0.00052 0.00119 -0.00264
O29 -0.00127 0.00050 0.00284
O30 -0.00057 0.00053 0.00380
O31 0.00567 0.00448 -0.00554
O32 -0.00861 -0.00386 0.00940
O33 -0.00075 0.00084 0.00164
O34 -0.00050 0.00431 -0.00177
O35 0.00117 0.00436 0.00374
O36 -0.00003 0.00159 -0.00338
Si1 0.00028 0.00438 0.00846
Si2 0.00361 0.00391 0.00323
Si3 -0.00019 -0.00082 0.00456
Si4 0.00060 0.00147 0.00312
Si5 -0.00079 -0.00044 -0.01323
Si6 0.10312 -0.03156 -0.11823
Si7 0.00249 -0.00120 0.00119
Si8 0.00217 -0.00210 -0.00215
Si9 -0.00124 -0.00010 -0.00879
Si10 0.00564 -0.00179 -0.00253
Si11 -0.00106 -0.00248 0.00637
Si12 0.00088 -0.00341 0.00643
Sr1 -0.00130 -0.00269 -0.00014
Sr2 0.00040 0.00369 0.00127
Sr3 -0.00147 0.00069 0.00211
Sr4 0.01391 0.00738 -0.02163
Cd1 -0.00287 0.00468 -0.00096
Cd2 -0.00300 -0.00827 0.00441
Pb1 -0.00291 0.00672 -0.03949
Pb2 -0.00086 0.00254 0.00433
Pb3 0.00179 -0.00317 0.00265
Pb4 0.00027 0.00340 -0.00279
Pb5 0.00189 0.01101 0.00356
Pb6 -0.00055 -0.00625 0.00178

O9 moved by 0.01500 -0.00001 0.00000
O1 0.00020 -0.02171 0.00021
O2 0.00217 -0.00113 0.00084
O3 0.00129 0.00001 0.00156
O4 0.00106 -0.00124 0.00140
O5 -0.00153 0.00160 -0.00029
O6 0.00019 0.00116 0.00063
O7 -0.00986 0.01146 -0.01533
O8 0.00417 -0.00127 0.00055
O9 -0.28828 -0.14498 -0.06174
O10 0.00103 -0.00564 -0.00202
O11 0.00009 -0.00136 0.00072
O12 -0.00091 -0.00015 0.00133
O13 0.00287 0.00103 0.00103
O14 -0.00013 0.00086 0.00299
O15 -0.00053 0.00009 0.00130
O16 -0.00064 0.00122 -0.00126
O17 0.00202 -0.00011 -0.00118
O18 0.00468 0.00032 -0.00122
O19 0.00074 0.00069 0.00020
O20 0.00021 -0.00068 -0.00020
O21 0.01136 0.03254 0.00404
O22 0.00211 0.02127 -0.00086
O23 0.00517 -0.00121 -0.00021
O24 -0.00339 -0.00149 -0.00072
O25 0.00172 -0.00103 -0.00142
O26 -0.00049 -0.00090 0.00084
O27 0.00127 -0.00059 0.00021
O28 -0.00039 0.00023 0.00046
O29 0.05660 -0.00617 0.00863
O30 0.01331 -0.00453 0.00302
O31 -0.00041 -0.00057 0.00242
O32 -0.00341 -0.00085 0.00230
O33 0.00050 -0.00324 0.00380
O34 0.00809 0.00201 -0.00554
O35 0.00214 0.00864 0.01548
O36 -0.00025 0.00047 -0.00031
Si1 -0.00096 0.00102 0.00176
Si2 0.00052 0.00195 -0.00062
Si3 -0.00146 -0.00045 -0.00022
Si4 0.00103 0.00089 -0.00020
Si5 0.00176 0.00343 -0.00309
Si6 -0.00465 -0.00197 -0.00161
Si7 0.05847 0.00477 0.00634
Si8 -0.00616 0.02327 -0.00516
Si9 0.16586 0.08566 0.04784
Si10 -0.01223 0.00692 0.00406
Si11 -0.00151 -0.00120 -0.00315
Si12 0.00028 -0.00155 -0.00141
Sr1 0.00337 0.00198 0.00538
Sr2 0.00530 0.00584 -0.00241
Sr3 -0.00905 0.00061 -0.00345
Sr4 0.00118 -0.00412 -0.00214
Cd1 0.00275 0.00248 0.00078
Cd2 0.00158 -0.00722 -0.00344
Pb1 -0.00038 -0.00555 -0.00302
Pb2 0.00202 0.00165 0.00219
Pb3 -0.00008 -0.00219 -0.00192
Pb4 -0.00862 -0.00059 0.00492
Pb5 -0.00540 -0.00012 0.00017
Pb6 -0.00637 -0.00024 -0.00330

O9 moved by -0.01500 0.00001 0.00000
O1 -0.00256 0.02466 -0.00210
O2 -0.00005 -0.00192 0.00096
O3 0.00090 -0.00079 0.00027
O4 -0.00056 -0.00148 0.00097
O5 -0.00002 0.00034 0.00064
O6 -0.00239 -0.00039 -0.00247
O7 0.01211 -0.01042 0.00972
O8 -0.00010 -0.00356 -0.00036
O9 0.27694 0.13116 0.05676
O10 -0.00128 0.00726 0.00245
O11 -0.00065 -0.00009 0.00050
O12 0.00066 0.00103 0.00067
O13 -0.00179 -0.00230 0.00174
O14 -0.00160 -0.00004 0.00005
O15 -0.00045 0.00062 -0.00483
O16 0.00014 0.00149 -0.00112
O17 -0.00177 -0.00079 -0.00085
O18 -0.00289 0.00017 0.00019
O19 -0.00124 0.00057 -0.00031
O20 0.00030 -0.00058 0.00031
O21 -0.00913 -0.03051 -0.00162
O22 -0.00275 -0.02452 0.00461
O23 -0.00923 0.00597 0.00003
O24 0.00119 -0.00086 -0.00179
O25 0.00002 0.00021 -0.00163
O26 0.00205 -0.00103 -0.00120
O27 -0.00021 0.00025 -0.00090
O28 -0.00067 0.00012 0.00020
O29 -0.05632 0.00564 -0.00740
O30 -0.01338 0.00560 -0.00178
O31 0.00140 -0.00014 0.00110
O32 0.00134 0.00012 0.00306
O33 -0.00163 0.00445 -0.00654
O34 -0.00753 0.00151 0.00184
O35 -0.00236 -0.00954 -0.01666
O36 0.00082 0.00097 -0.00093
Si1 0.00134 0.00049 0.00220
Si2 0.00109 0.00132 0.00294
Si3 0.00038 -0.00131 0.00005
Si4 0.00005 0.00089 0.00040
Si5 -0.00445 -0.00343 -0.00242
Si6 0.00208 0.00089 -0.00272
Si7 -0.05574 -0.00316 -0.00125
Si8 0.00899 -0.02180 0.00951
Si9 -0.15716 -0.07782 -0.04255
Si10 0.01325 -0.00475 -0.00433
Si11 0.00113 -0.00032 -0.00079
Si12 -0.00191 -0.00171 -0.00089
Sr1 -0.00354 -0.00326 -0.00420
Sr2 -0.00520 -0.00446 0.00125
Sr3 0.00747 0.00299 0.00417
Sr4 0.00041 0.00057 0.00146
Cd1 -0.00468 0.00320 0.00041
Cd2 0.00041 0.00148 0.00229
Pb1 0.00009 0.00114 -0.00128
Pb2 -0.00228 0.00169 0.00050
Pb3 0.00036 -0.00114 -0.00078
Pb4 0.00883 0.00501 -0.00066
Pb5 0.00825 0.00295 -0.00377
Pb6 0.00355 -0.00264 0.00691

O9 moved by -0.00265 0.01476 0.00001
O1 -0.03898 0.03930 -0.00601
O2 0.00015 0.00270 0.00118
O3 0.00041 0.00023 0.00053
O4 0.00082 -0.00071 0.00113
O5 0.00002 0.00190 -0.00230
O6 -0.00005 0.00137 0.00099
O7 0.00762 0.01971 -0.03199
O8 0.00360 0.00079 0.00089
O9 -0.08690 -0.45216 0.02027
O10 -0.00673 0.00908 0.00417
O11 0.00032 -0.00189 -0.00085
O12 -0.00084 -0.00126 -0.00055
O13 0.00246 0.00281 0.00094
O14 -0.00009 0.00053 0.00237
O15 -0.00081 -0.00225 -0.00315
O16 0.00057 -0.00012 -0.00404
O17 -0.00028 0.00109 -0.00348
O18 0.00048 0.00069 -0.00009
O19 0.00009 0.00062 -0.00099
O20 0.00024 0.00028 0.00055
O21 0.02145 0.02762 0.00490
O22 0.03030 0.05023 -0.00519
O23 -0.00377 0.00280 0.00080
O24 -0.00196 0.00366 0.00014
O25 0.00125 -0.00248 -0.00202
O26 -0.00004 0.00003 0.00200
O27 0.00079 -0.00168 -0.00066
O28 -0.00048 0.00134 -0.00028
O29 -0.00368 -0.01815 0.00107
O30 -0.00617 -0.00141 0.00000
O31 -0.00031 -0.00001 0.00293
O32 -0.00309 0.00512 0.00249
O33 -0.00382 -0.00364 -0.00599
O34 0.00011 -0.00425 -0.00073
O35 0.01723 0.00089 0.02161
O36 0.00050 0.00236 -0.00183
Si1 0.00000 0.00185 0.00333
Si2 -0.00010 0.00239 0.00364
Si3 -0.00121 0.00037 0.00258
Si4 0.00019 -0.00003 0.00257
Si5 -0.00022 -0.01105 -0.00263
Si6 -0.00347 -0.00470 -0.00225
Si7 0.00132 0.22499 -0.03424
Si8 0.02275 0.01667 0.00976
Si9 0.04592 0.10025 0.02117
Si10 0.00899 0.00640 -0.00384
Si11 -0.00104 -0.00266 -0.00307
Si12 0.00031 -0.00400 -0.00242
Sr1 0.00190 0.00710 -0.00121
Sr2 0.00672 -0.00072 0.00912
Sr3 -0.00408 0.00669 -0.00389
Sr4 0.00075 -0.00555 -0.00303
Cd1 0.00398 -0.00115 0.00646
Cd2 0.00122 -0.01088 -0.00434
Pb1 0.00208 -0.02166 -0.00328
Pb2 0.00043 0.00476 0.00130
Pb3 0.00002 -0.00262 -0.00265
Pb4 -0.00960 0.00210 0.00607
Pb5 -0.00206 0.00168 0.00135
Pb6 -0.00519 0.00465 0.00071

O9 moved by 0.00265 -0.01476 -0.00001
O1 0.03797 -0.03744 0.00424
O2 0.00194 -0.00580 0.00061
O3 0.00178 -0.00102 0.00130
O4 -0.00033 -0.00202 0.00122
O5 -0.00157 0.00003 0.00269
O6 -0.00216 -0.00060 -0.00286
O7 -0.00567 -0.01911 0.02716
O8 0.00048 -0.00566 -0.00068
O9 0.08573 0.47550 -0.02798
O10 0.00636 -0.00746 -0.00368
O11 -0.00089 0.00045 0.00209
O12 0.00062 0.00218 0.00255
O13 -0.00137 -0.00414 0.00182
O14 -0.00166 0.00028 0.00064
O15 -0.00017 0.00297 -0.00034
O16 -0.00106 0.00283 0.00168
O17 0.00048 -0.00200 0.00147
O18 0.00129 -0.00031 -0.00097
O19 -0.00060 0.00064 0.00089
O20 0.00028 -0.00154 -0.00046
O21 -0.01976 -0.02588 -0.00248
O22 -0.03024 -0.05306 0.00880
O23 -0.00029 0.00215 -0.00098
O24 -0.00023 -0.00606 -0.00262
O25 0.00048 0.00168 -0.00101
O26 0.00161 -0.00196 -0.00240
O27 0.00026 0.00134 -0.00002
O28 -0.00058 -0.00101 0.00095
O29 0.00114 0.01793 -0.00011
O30 0.00629 0.00232 0.00134
O31 0.00131 -0.00071 0.00057
O32 0.00102 -0.00589 0.00287
O33 0.00277 0.00503 0.00325
O34 0.00054 0.00785 -0.00311
O35 -0.01739 -0.00218 -0.02308
O36 0.00008 -0.00093 0.00058
Si1 0.00039 -0.00036 0.00061
Si2 0.00173 0.00087 -0.00136
Si3 0.00014 -0.00215 -0.00276
Si4 0.00087 0.00183 -0.00235
Si5 -0.00247 0.01111 -0.00289
Si6 0.00091 0.00372 -0.00209
Si7 -0.00163 -0.25062 0.04553
Si8 -0.02038 -0.01624 -0.00549
Si9 -0.04262 -0.10045 -0.01940
Si10 -0.00795 -0.00404 0.00368
Si11 0.00066 0.00117 -0.00084
Si12 -0.00195 0.00075 0.00015
Sr1 -0.00210 -0.00846 0.00244
Sr2 -0.00667 0.00236 -0.01047
Sr3 0.00253 -0.00321 0.00460
Sr4 0.00083 0.00207 0.00236
Cd1 -0.00601 0.00686 -0.00536
Cd2 0.00079 0.00523 0.00326
Pb1 -0.00243 0.01737 -0.00103
Pb2 -0.00072 -0.00146 0.00137
Pb3 0.00027 -0.00069 -0.00003
Pb4 0.01001 0.00223 -0.00184
Pb5 0.00492 0.00127 -0.00504
Pb6 0.00240 -0.00758 0.00303

O9 moved by -0.00006 -0.00473 0.01423
O1 0.00482 -0.00351 -0.01019
O2 0.00070 -0.00276 -0.00026
O3 0.00062 -0.00053 0.00325
O4 0.00020 -0.00141 0.00314
O5 -0.00120 -0.00061 0.00506
O6 -0.00112 0.00048 -0.00028
O7 -0.00702 -0.04001 0.02652
O8 0.00115 -0.00351 -0.00162
O9 -0.01004 0.17269 -0.13048
O10 -0.00020 0.00189 -0.00269
O11 -0.00062 -0.00168 0.00317
O12 0.00035 0.00036 0.00530
O13 -0.00018 -0.00174 0.00026
O14 -0.00056 0.00081 0.00325
O15 0.00067 0.00150 0.00453
O16 -0.00163 0.00027 0.00243
O17 0.00133 -0.00168 0.00182
O18 0.00116 0.00034 -0.00250
O19 0.00027 0.00055 0.00149
O20 -0.00003 -0.00069 0.00065
O21 0.00107 0.00378 -0.00817
O22 -0.01659 -0.03280 -0.00381
O23 -0.00266 0.00232 -0.00269
O24 -0.00034 -0.00297 -0.00351
O25 0.00061 -0.00007 -0.00028
O26 0.00097 -0.00086 0.00037
O27 0.00090 -0.00088 0.00123
O28 -0.00059 -0.00073 0.00180
O29 -0.00445 0.00705 -0.01175
O30 0.00617 -0.00039 -0.00236
O31 0.00028 0.00042 0.00390
O32 0.00002 -0.00272 0.00029
O33 0.00129 0.00165 -0.00284
O34 -0.00302 0.00396 -0.00356
O35 0.01618 0.01794 0.01101
O36 -0.00022 -0.00078 0.00151
Si1 0.00019 0.00149 0.00015
Si2 0.00135 0.00264 -0.00449
Si3 -0.00064 -0.00043 -0.00410
Si4 0.00123 0.00304 -0.00550
Si5 -0.00225 0.00171 0.00074
Si6 0.00000 0.00027 0.00014
Si7 -0.00086 -0.12348 0.07771
Si8 -0.00338 -0.00386 0.00474
Si9 0.02143 -0.00835 0.06167
Si10 0.00008 -0.00140 0.00822
Si11 0.00026 -0.00005 -0.00378
Si12 -0.00102 -0.00065 -0.00304
Sr1 0.00422 -0.00525 -0.00953
Sr2 -0.00615 0.00840 -0.00579
Sr3 -0.00388 -0.00168 0.00067
Sr4 0.00076 -0.00437 -0.00126
Cd1 -0.00702 0.00737 -0.00501
Cd2 0.00074 -0.00103 0.00001
Pb1 -0.00051 0.00626 0.00009
Pb2 0.00195 0.00011 -0.00422
Pb3 -0.00005 -0.00248 -0.00238
Pb4 0.00718 0.00423 0.00527
Pb5 0.00312 0.00226 -0.00320
Pb6 -0.00501 -0.00043 -0.00110

O9 moved by 0.00006 0.00473 -0.01423
O1 -0.00702 0.00679 0.00826
O2 0.00140 -0.00035 0.00204
O3 0.00160 -0.00024 -0.00143
O4 0.00028 -0.00132 -0.00079
O5 -0.00036 0.00253 -0.00468
O6 -0.00109 0.00030 -0.00155
O7 0.00883 0.03965 -0.03105
O8 0.00293 -0.00134 0.00180
O9 0.01275 -0.16765 0.13145
O10 -0.00003 -0.00039 0.00307
O11 0.00004 0.00026 -0.00194
O12 -0.00056 0.00056 -0.00331
O13 0.00126 0.00045 0.00251
O14 -0.00118 -0.00001 -0.00024
O15 -0.00169 -0.00080 -0.00811
O16 0.00117 0.00248 -0.00482
O17 -0.00116 0.00079 -0.00383
O18 0.00063 0.00008 0.00145
O19 -0.00080 0.00070 -0.00161
O20 0.00055 -0.00057 -0.00054
O21 0.00112 -0.00138 0.01064
O22 0.01608 0.02947 0.00774
O23 -0.00147 0.00257 0.00249
O24 -0.00185 0.00057 0.00098
O25 0.00114 -0.00074 -0.00273
O26 0.00059 -0.00108 -0.00074
O27 0.00015 0.00055 -0.00192
O28 -0.00045 0.00108 -0.00112
O29 0.00227 -0.00746 0.01276
O30 -0.00608 0.00133 0.00374
O31 0.00071 -0.00113 -0.00039
O32 -0.00209 0.00199 0.00510
O33 -0.00238 -0.00034 0.00001
O34 0.00363 -0.00037 -0.00026
O35 -0.01618 -0.01864 -0.01229
O36 0.00080 0.00224 -0.00275
Si1 0.00019 0.00000 0.00378
Si2 0.00031 0.00061 0.00682
Si3 -0.00041 -0.00136 0.00392
Si4 -0.00018 -0.00130 0.00571
Si5 -0.00044 -0.00162 -0.00627
Si6 -0.00257 -0.00128 -0.00446
Si7 0.00289 0.11757 -0.07300
Si8 0.00604 0.00476 -0.00032
Si9 -0.02362 0.00556 -0.06252
Si10 0.00090 0.00368 -0.00842
Si11 -0.00065 -0.00146 -0.00015
Si12 -0.00062 -0.00262 0.00074
Sr1 -0.00434 0.00385 0.01065
Sr2 0.00620 -0.00681 0.00433
Sr3 0.00233 0.00525 -0.00003
Sr4 0.00082 0.00085 0.00061
Cd1 0.00495 -0.00165 0.00615
Cd2 0.00127 -0.00471 -0.00117
Pb1 0.00020 -0.01064 -0.00438
Pb2 -0.00229 0.00323 0.00698
Pb3 0.00035 -0.00082 -0.00031
Pb4 -0.00679 0.00013 -0.00092
Pb5 -0.00026 0.00064 -0.00051
Pb6 0.00219 -0.00247 0.00483

O11 moved by 0.01500 -0.00001 0.00000
O1 -0.00024 0.00149 -0.00110
O2 0.00022 -0.00184 0.00031
O3 0.00796 0.00385 0.00217
O4 0.00471 -0.02889 0.00360
O5 0.01502 -0.03357 -0.00209
O6 -0.00051 -0.00041 -0.00104
O7 0.00083 0.00048 -0.00634
O8 0.00248 -0.00249 0.00012
O9 0.00049 -0.00010 -0.00033
O10 -0.00066 0.00089 -0.00031
O11 -0.30710 0.14902 0.06223
O12 0.01356 0.00459 -0.00183
O13 0.00103 -0.00098 -0.00013
O14 -0.00008 0.00044 0.00127
O15 -0.00989 -0.01136 0.00791
O16 0.00694 0.00106 0.00223
O17 0.00505 -0.00987 -0.01923
O18 0.00057 0.00030 -0.00068
O19 -0.00007 0.02279 0.00100
O20 0.00232 0.00040 -0.00014
O21 0.00014 0.00040 0.00072
O22 0.00060 -0.00163 0.00184
O23 -0.00190 0.00229 0.00019
O24 -0.00060 -0.00200 -0.00246
O25 0.00365 0.00394 -0.00583
O26 -0.00161 -0.00127 -0.00013
O27 0.05639 0.00626 -0.00329
O28 0.00351 0.00062 0.00073
O29 -0.00037 0.00016 0.00030
O30 -0.00070 0.00092 0.00027
O31 -0.00058 0.00050 0.00178
O32 -0.00188 -0.00013 0.00171
O33 0.00040 0.00133 -0.00077
O34 -0.00036 0.00177 -0.00193
O35 0.00226 -0.00037 -0.00034
O36 0.00394 0.01134 0.00423
Si1 -0.00740 -0.02240 0.00673
Si2 0.05605 -0.01043 0.00001
Si3 0.17629 -0.08345 -0.04968
Si4 -0.01427 -0.00457 -0.00383
Si5 -0.00080 0.00042 -0.00144
Si6 -0.00055 -0.00038 -0.00100
Si7 0.00142 0.00016 0.00517
Si8 0.00058 0.00008 0.00180
Si9 -0.00143 -0.00186 -0.00006
Si10 0.00131 0.00116 0.00032
Si11 -0.00310 -0.00052 -0.00116
Si12 0.00150 -0.00676 -0.00073
Sr1 0.00526 -0.00441 0.00135
Sr2 0.00371 -0.00175 -0.00571
Sr3 0.00102 0.00209 0.00046
Sr4 -0.00104 -0.00225 -0.00065
Cd1 -0.00811 0.00309 0.00502
Cd2 0.00192 0.00035 0.00141
Pb1 -0.00109 -0.00201 -0.00222
Pb2 -0.00905 0.00411 -0.00215
Pb3 0.00307 0.00709 -0.00073
Pb4 0.00242 0.00252 0.00120
Pb5 -0.00420 -0.00052 0.00255
Pb6 -0.00903 0.00035 -0.00133

O11 moved by -0.01500 0.00001 0.00000
O1 -0.00187 0.00160 -0.00069
O2 0.00189 -0.00124 0.00148
O3 -0.00576 -0.00470 -0.00034
O4 -0.00424 0.02656 -0.00130
O5 -0.01654 0.03507 0.00234
O6 -0.00169 0.00121 -0.00079
O7 0.00123 0.00027 0.00098
O8 0.00160 -0.00234 0.00007
O9 -0.00024 -0.00145 -0.00008
O10 0.00041 0.00066 0.00070
O11 0.32076 -0.16364 -0.06650
O12 -0.01359 -0.00360 0.00374
O13 0.00005 -0.00029 0.00290
O14 -0.00166 0.00040 0.00177
O15 0.00872 0.01237 -0.01164
O16 -0.00736 0.00161 -0.00450
O17 -0.00476 0.00907 0.01744
O18 0.00123 0.00015 -0.00038
O19 -0.00014 -0.02159 -0.00122
O20 -0.00181 -0.00164 0.00024
O21 0.00205 0.00199 0.00179
O22 -0.00124 -0.00193 0.00198
O23 -0.00216 0.00256 -0.00038
O24 -0.00160 -0.00038 -0.00005
O25 -0.00187 -0.00483 0.00282
O26 0.00316 -0.00064 -0.00023
O27 -0.05744 -0.00673 0.00262
O28 -0.00456 -0.00024 -0.00003
O29 -0.00143 -0.00061 0.00074
O30 0.00084 0.00003 0.00106
O31 0.00157 -0.00121 0.00173
O32 -0.00019 -0.00062 0.00365
O33 -0.00149 -0.00005 -0.00202
O34 0.00101 0.00178 -0.00190
O35 -0.00241 -0.00059 -0.00100
O36 -0.00336 -0.00977 -0.00539
Si1 0.00750 0.02435 -0.00275
Si2 -0.05475 0.01536 0.00195
Si3 -0.18942 0.09262 0.05549
Si4 0.01530 0.00623 0.00393
Si5 -0.00189 -0.00038 -0.00407
Si6 -0.00202 -0.00067 -0.00333
Si7 0.00128 -0.00021 0.00034
Si8 0.00199 0.00097 0.00255
Si9 0.00044 -0.00040 0.00027
Si10 -0.00031 0.00112 -0.00051
Si11 0.00270 -0.00103 -0.00279
Si12 -0.00313 0.00347 -0.00157
Sr1 -0.00537 0.00315 -0.00024
Sr2 -0.00354 0.00314 0.00460
Sr3 -0.00266 0.00143 0.00027
Sr4 0.00261 -0.00132 -0.00003
Cd1 0.00614 0.00266 -0.00387
Cd2 0.00008 -0.00608 -0.00256
Pb1 0.00078 -0.00237 -0.00208
Pb2 0.00886 -0.00074 0.00484
Pb3 -0.00277 -0.01048 -0.00198
Pb4 -0.00214 0.00187 0.00306
Pb5 0.00703 0.00342 -0.00626
Pb6 0.00619 -0.00330 0.00509

O11 moved by -0.00265 0.01476 0.00001
O1 -0.00147 0.00153 -0.00133
O2 0.00128 -0.00035 0.00210
O3 0.00160 -0.00314 0.00151
O4 -0.03461 0.06284 -0.00527
O5 -0.02876 0.03734 0.00345
O6 -0.00183 0.00338 0.00014
O7 0.00167 -0.00262 -0.00182
O8 0.00213 -0.00172 0.00159
O9 -0.00056 -0.00217 -0.00160
O10 -0.00028 0.00235 -0.00075
O11 0.21274 -0.53757 -0.01520
O12 0.00046 -0.00406 0.00130
O13 -0.00028 -0.00059 0.00291
O14 -0.00229 0.00371 0.00135
O15 -0.00496 0.02646 -0.02974
O16 -0.00323 -0.00507 -0.00188
O17 -0.01808 0.00095 0.02528
O18 0.00093 0.00114 -0.00089
O19 0.03405 0.03274 -0.00034
O20 0.00109 0.00242 0.00083
O21 0.00072 0.00229 0.00072
O22 -0.00121 -0.00149 0.00157
O23 -0.00073 0.00270 -0.00096
O24 -0.00146 0.00051 0.00106
O25 0.00252 -0.00581 -0.00486
O26 0.00121 0.00274 0.00108
O27 -0.01520 -0.02034 0.00127
O28 -0.00091 -0.00026 0.00052
O29 -0.00105 -0.00177 0.00012
O30 0.00090 -0.00097 -0.00061
O31 0.00191 0.00439 0.00192
O32 -0.00019 -0.00025 0.00409
O33 -0.00096 -0.00190 -0.00221
O34 -0.00048 0.00017 -0.00475
O35 0.00051 0.00070 -0.00347
O36 0.01009 0.00717 0.00531
Si1 -0.01870 0.02500 0.00762
Si2 -0.02742 0.25549 -0.03296
Si3 -0.11823 0.12846 0.04114
Si4 -0.00310 0.01094 -0.00078
Si5 -0.00173 -0.00265 -0.00459
Si6 -0.00158 -0.00236 -0.00394
Si7 0.00179 0.00045 0.00342
Si8 0.00116 0.00196 0.00339
Si9 0.00037 0.00068 0.00316
Si10 0.00070 0.00022 0.00209
Si11 0.00083 -0.00394 -0.00273
Si12 -0.00259 -0.01039 -0.00214
Sr1 -0.00773 0.00348 0.00665
Sr2 -0.00254 0.00954 0.00084
Sr3 -0.00463 -0.00170 0.00563
Sr4 0.00013 -0.00634 -0.00146
Cd1 0.00454 0.00760 -0.00640
Cd2 0.00099 -0.00701 -0.00379
Pb1 -0.00008 -0.00308 -0.00343
Pb2 0.01163 0.00056 0.00673
Pb3 0.00005 -0.02591 -0.00332
Pb4 -0.00084 0.00577 0.00097
Pb5 0.00733 0.00765 -0.00419
Pb6 0.00436 0.00012 0.00564

O11 moved by 0.00265 -0.01476 -0.00001
O1 -0.00063 0.00156 -0.00045
O2 0.00082 -0.00274 -0.00034
O3 0.00063 0.00243 0.00033
O4 0.03413 -0.06420 0.00735
O5 0.02795 -0.03636 -0.00325
O6 -0.00038 -0.00263 -0.00195
O7 0.00038 0.00338 -0.00352
O8 0.00196 -0.00312 -0.00142
O9 0.00082 0.00063 0.00122
O10 0.00002 -0.00081 0.00113
O11 -0.20516 0.56161 0.00670
O12 -0.00078 0.00492 0.00075
O13 0.00137 -0.00070 -0.00017
O14 0.00050 -0.00292 0.00168
O15 0.00400 -0.02607 0.02680
O16 0.00272 0.00786 -0.00051
O17 0.01833 -0.00215 -0.02733
O18 0.00086 -0.00072 -0.00016
O19 -0.03531 -0.03211 0.00015
O20 -0.00058 -0.00371 -0.00072
O21 0.00147 0.00008 0.00181
O22 0.00057 -0.00208 0.00224
O23 -0.00334 0.00214 0.00079
O24 -0.00073 -0.00290 -0.00360
O25 -0.00078 0.00508 0.00184
O26 0.00037 -0.00470 -0.00143
O27 0.01693 0.02001 -0.00195
O28 -0.00014 0.00056 0.00015
O29 -0.00074 0.00134 0.00093
O30 -0.00079 0.00194 0.00194
O31 -0.00090 -0.00513 0.00161
O32 -0.00189 -0.00051 0.00125
O33 -0.00012 0.00319 -0.00055
O34 0.00112 0.00339 0.00094
O35 -0.00062 -0.00166 0.00214
O36 -0.00941 -0.00580 -0.00646
Si1 0.01917 -0.02395 -0.00369
Si2 0.03227 -0.28270 0.04055
Si3 0.10594 -0.12433 -0.03687
Si4 0.00425 -0.00913 0.00105
Si5 -0.00095 0.00271 -0.00088
Si6 -0.00098 0.00133 -0.00035
Si7 0.00090 -0.00049 0.00207
Si8 0.00141 -0.00093 0.00093
Si9 -0.00137 -0.00297 -0.00296
Si10 0.00031 0.00208 -0.00228
Si11 -0.00119 0.00249 -0.00124
Si12 0.00092 0.00719 -0.00019
Sr1 0.00768 -0.00450 -0.00576
Sr2 0.00272 -0.00825 -0.00190
Sr3 0.00307 0.00525 -0.00499
Sr4 0.00145 0.00281 0.00080
Cd1 -0.00659 -0.00197 0.00760
Cd2 0.00102 0.00136 0.00266
Pb1 -0.00023 -0.00129 -0.00085
Pb2 -0.01206 0.00272 -0.00411
Pb3 0.00024 0.02263 0.00059
Pb4 0.00114 -0.00143 0.00328
Pb5 -0.00454 -0.00480 0.00058
Pb6 -0.00719 -0.00293 -0.00200

O11 moved by -0.00006 -0.00473 0.01423
O1 -0.00154 0.00161 0.00038
O2 0.00101 -0.00131 0.00165
O3 0.00117 0.00049 -0.00107
O4 0.01719 -0.03232 -0.00555
O5 -0.00169 0.00469 -0.00944
O6 -0.00136 -0.00011 -0.00279
O7 -0.00058 0.00212 0.00253
O8 0.00217 -0.00166 0.00093
O9 0.00044 -0.00176 0.00235
O10 0.00024 -0.00084 0.00228
O11 0.01142 0.16879 -0.12140
O12 -0.00536 0.00037 -0.00195
O13 -0.00014 -0.00004 0.00390
O14 -0.00019 -0.00071 0.00017
O15 0.00834 -0.03978 0.01899
O16 0.00300 0.00311 -0.00274
O17 -0.01906 0.01803 0.01388
O18 0.00107 -0.00060 0.00096
O19 -0.00325 -0.00180 -0.01059
O20 0.00031 -0.00078 -0.00067
O21 0.00100 0.00083 0.00487
O22 -0.00021 -0.00200 0.00418
O23 -0.00129 0.00157 0.00268
O24 -0.00113 -0.00115 -0.00056
O25 0.00014 0.00041 -0.00288
O26 0.00111 -0.00129 -0.00223
O27 0.00651 0.00711 -0.01195
O28 -0.00101 0.00054 -0.00156
O29 -0.00108 -0.00093 0.00199
O30 -0.00037 0.00011 0.00493
O31 -0.00029 -0.00276 -0.00113
O32 -0.00069 0.00028 0.00500
O33 -0.00045 0.00109 -0.00056
O34 0.00193 0.00044 0.00183
O35 -0.00215 -0.00176 0.00246
O36 0.00149 0.00446 -0.00368
Si1 0.00374 -0.00409 0.00440
Si2 0.00670 -0.12441 0.07076
Si3 -0.02747 -0.00552 0.06145
Si4 0.00030 -0.00161 0.00816
Si5 -0.00085 0.00117 -0.00498
Si6 -0.00151 -0.00027 -0.00460
Si7 0.00136 0.00100 -0.00245
Si8 0.00095 0.00122 0.00097
Si9 -0.00047 -0.00041 -0.00425
Si10 -0.00023 0.00349 -0.00571
Si11 -0.00024 -0.00065 0.00049
Si12 0.00011 -0.00168 0.00248
Sr1 0.00521 0.00291 -0.00088
Sr2 -0.00432 -0.00347 -0.01159
Sr3 0.00337 0.00556 -0.00440
Sr4 0.00131 -0.00004 0.00011
Cd1 0.00125 -0.00032 0.00154
Cd2 0.00050 -0.00608 -0.00243
Pb1 -0.00033 -0.00317 -0.00307
Pb2 -0.00595 0.00317 0.00432
Pb3 -0.00008 0.00746 0.00212
Pb4 -0.00289 -0.00041 -0.00350
Pb5 0.00574 0.00293 -0.00511
Pb6 -0.00291 -0.00125 0.00096

O11 moved by 0.00006 0.00473 -0.01423
O1 -0.00055 0.00147 -0.00217
O2 0.00110 -0.00178 0.00013
O3 0.00109 -0.00123 0.00291
O4 -0.01681 0.02980 0.00804
O5 0.00012 -0.00270 0.00978
O6 -0.00085 0.00088 0.00094
O7 0.00269 -0.00140 -0.00795
O8 0.00191 -0.00320 -0.00074
O9 -0.00017 0.00023 -0.00275
O10 -0.00051 0.00241 -0.00191
O11 -0.01467 -0.16527 0.12488
O12 0.00517 0.00051 0.00401
O13 0.00122 -0.00126 -0.00116
O14 -0.00155 0.00153 0.00286
O15 -0.00908 0.03946 -0.02193
O16 -0.00346 -0.00037 0.00037
O17 0.01909 -0.01863 -0.01577
O18 0.00072 0.00105 -0.00201
O19 0.00287 0.00331 0.01038
O20 0.00020 -0.00050 0.00078
O21 0.00120 0.00155 -0.00238
O22 -0.00042 -0.00156 -0.00038
O23 -0.00281 0.00328 -0.00287
O24 -0.00106 -0.00123 -0.00194
O25 0.00162 -0.00119 -0.00021
O26 0.00046 -0.00066 0.00185
O27 -0.00507 -0.00744 0.01129
O28 -0.00005 -0.00021 0.00223
O29 -0.00071 0.00049 -0.00095
O30 0.00047 0.00086 -0.00363
O31 0.00128 0.00206 0.00469
O32 -0.00138 -0.00102 0.00035
O33 -0.00064 0.00020 -0.00218
O34 -0.00133 0.00315 -0.00568
O35 0.00209 0.00081 -0.00380
O36 -0.00096 -0.00308 0.00242
Si1 -0.00346 0.00547 -0.00038
Si2 -0.00428 0.12289 -0.06975
Si3 0.02766 0.00332 -0.06277
Si4 0.00080 0.00338 -0.00798
Si5 -0.00185 -0.00114 -0.00052
Si6 -0.00106 -0.00077 0.00030
Si7 0.00131 -0.00105 0.00799
Si8 0.00163 -0.00019 0.00334
Si9 -0.00055 -0.00188 0.00447
Si10 0.00125 -0.00124 0.00554
Si11 -0.00014 -0.00083 -0.00442
Si12 -0.00176 -0.00153 -0.00481
Sr1 -0.00515 -0.00375 0.00151
Sr2 0.00444 0.00475 0.01042
Sr3 -0.00492 -0.00201 0.00510
Sr4 0.00026 -0.00354 -0.00082
Cd1 -0.00328 0.00606 -0.00045
Cd2 0.00151 0.00039 0.00131
Pb1 0.00002 -0.00119 -0.00121
Pb2 0.00560 0.00013 -0.00157
Pb3 0.00038 -0.01076 -0.00479
Pb4 0.00326 0.00483 0.00785
Pb5 -0.00291 -0.00005 0.00150
Pb6 0.00004 -0.00162 0.00264

O12 moved by 0.01500 -0.00001 0.00000
O1 -0.00310 0.00121 -0.00115
O2 0.00238 -0.00068 0.00106
O3 0.00037 -0.00300 0.00157
O4 0.00752 -0.00172 0.00335
O5 -0.00001 0.00535 -0.00104
O6 0.00110 0.00244 -0.00034
O7 0.00201 0.00276 0.00403
O8 0.00121 -0.00166 -0.00012
O9 -0.00066 -0.00165 -0.00003
O10 0.00177 0.00075 0.00148
O11 0.01320 0.00231 -0.00380
O12 -0.11555 -0.00744 0.01137
O13 0.00064 0.00011 0.00068
O14 -0.00131 0.00393 0.00456
O15 0.00006 0.00179 -0.00344
O16 -0.01271 0.00404 -0.00608
O17 0.00314 -0.00067 -0.00133
O18 0.00346 0.00469 -0.00509
O19 0.00311 0.00112 0.00019
O20 -0.00573 -0.00134 0.00001
O21 0.00216 0.00140 0.00221
O22 -0.00100 -0.00159 0.00112
O23 -0.00118 0.00186 -0.00119
O24 -0.00152 -0.00099 -0.00097
O25 0.00030 -0.00155 -0.00085
O26 0.00396 -0.00357 -0.00069
O27 0.01166 -0.00254 0.00294
O28 0.00061 0.01468 0.02200
O29 -0.00244 -0.00014 -0.00119
O30 0.00106 0.00065 -0.00085
O31 0.00140 -0.00602 0.00126
O32 -0.00085 -0.00056 0.00179
O33 -0.00222 -0.00285 -0.00514
O34 0.01145 0.00087 -0.00416
O35 -0.00769 -0.00132 -0.00003
O36 0.00523 -0.01686 -0.02648
Si1 -0.00225 0.00665 0.00073
Si2 -0.00352 -0.00589 0.00311
Si3 -0.01403 0.00097 -0.00030
Si4 0.05988 0.00252 0.00611
Si5 -0.00224 0.00006 -0.00233
Si6 -0.00107 -0.00499 -0.00178
Si7 0.00266 0.00065 -0.00113
Si8 0.00298 0.00179 0.00621
Si9 0.00227 -0.00155 0.00156
Si10 -0.00462 -0.00025 0.00266
Si11 0.00239 -0.01037 -0.00261
Si12 -0.00016 0.01318 -0.00058
Sr1 0.00844 -0.00406 -0.00002
Sr2 -0.00132 -0.00094 0.00269
Sr3 -0.00160 0.00153 0.00101
Sr4 0.00378 -0.00170 -0.00116
Cd1 0.00627 0.00042 -0.00211
Cd2 -0.00094 -0.00309 0.00011
Pb1 0.00145 -0.00182 -0.00141
Pb2 0.00279 0.00084 0.00171
Pb3 -0.00500 -0.00317 -0.00217
Pb4 -0.00359 0.00363 0.00189
Pb5 0.00119 0.00290 -0.00190
Pb6 0.02443 0.00890 -0.00591

O12 moved by -0.01500 0.00001 0.00000
O1 0.00099 0.00187 -0.00065
O2 -0.00027 -0.00239 0.00072
O3 0.00180 0.00222 0.00028
O4 -0.00705 -0.00097 -0.00093
O5 -0.00150 -0.00344 0.00142
O6 -0.00332 -0.00169 -0.00150
O7 0.00007 -0.00205 -0.00943
O8 0.00286 -0.00319 0.00029
O9 0.00091 0.00011 -0.00039
O10 -0.00202 0.00085 -0.00112
O11 -0.01395 -0.00383 0.00513
O12 0.11481 0.00679 -0.00407
O13 0.00043 -0.00140 0.00205
O14 -0.00046 -0.00314 -0.00146
O15 -0.00101 -0.00108 -0.00007
O16 0.01227 -0.00113 0.00333
O17 -0.00292 -0.00021 -0.00064
O18 -0.00164 -0.00417 0.00396
O19 -0.00362 0.00010 -0.00030
O20 0.00624 0.00005 0.00009
O21 0.00004 0.00098 0.00028
O22 0.00036 -0.00198 0.00266
O23 -0.00290 0.00298 0.00099
O24 -0.00067 -0.00138 -0.00154
O25 0.00141 0.00074 -0.00217
O26 -0.00237 0.00162 0.00032
O27 -0.01044 0.00211 -0.00354
O28 -0.00179 -0.01429 -0.02119
O29 0.00062 -0.00030 0.00220
O30 -0.00095 0.00032 0.00212
O31 -0.00038 0.00530 0.00232
O32 -0.00121 -0.00019 0.00355
O33 0.00113 0.00410 0.00236
O34 -0.01078 0.00264 0.00027
O35 0.00753 0.00038 -0.00129
O36 -0.00456 0.01837 0.02543
Si1 0.00270 -0.00506 0.00319
Si2 0.00509 0.00924 -0.00084
Si3 0.01298 -0.00281 0.00003
Si4 -0.05879 -0.00102 -0.00922
Si5 -0.00048 -0.00006 -0.00316
Si6 -0.00149 0.00389 -0.00251
Si7 0.00002 -0.00070 0.00666
Si8 -0.00040 -0.00073 -0.00188
Si9 -0.00326 -0.00076 -0.00130
Si10 0.00559 0.00251 -0.00275
Si11 -0.00272 0.00904 -0.00134
Si12 -0.00152 -0.01631 -0.00175
Sr1 -0.00971 0.00334 0.00038
Sr2 0.00139 0.00227 -0.00378
Sr3 0.00002 0.00202 -0.00030
Sr4 -0.00218 -0.00186 0.00045
Cd1 -0.00828 0.00533 0.00319
Cd2 0.00294 -0.00262 -0.00122
Pb1 -0.00176 -0.00254 -0.00285
Pb2 -0.00308 0.00234 0.00096
Pb3 0.00528 -0.00018 -0.00056
Pb4 0.00391 0.00079 0.00242
Pb5 0.00174 -0.00002 -0.00170
Pb6 -0.02563 -0.01082 0.00839

O12 moved by -0.00265 0.01476 0.00001
O1 -0.00109 0.00158 -0.00007
O2 0.00140 -0.00056 0.00130
O3 -0.00451 0.00618 -0.00161
O4 -0.00051 -0.00249 0.00317
O5 0.00619 0.00742 -0.00430
O6 0.00037 0.00215 0.00050
O7 0.00487 -0.00325 0.00221
O8 0.00218 -0.00165 0.00026
O9 -0.00032 -0.00244 -0.00095
O10 -0.00013 0.00238 -0.00079
O11 0.00136 -0.00501 0.00009
O12 0.01338 -0.08764 -0.03558
O13 0.00046 -0.00126 0.00123
O14 0.00263 0.00345 0.00079
O15 0.00129 0.00036 -0.00377
O16 0.00316 0.00346 -0.03007
O17 -0.00065 -0.00269 -0.00108
O18 0.00103 0.00143 -0.00153
O19 -0.00066 0.00108 -0.00013
O20 0.00092 0.00251 0.00127
O21 0.00144 0.00177 0.00267
O22 -0.00041 -0.00171 -0.00067
O23 -0.00260 0.00274 0.00152
O24 -0.00142 0.00154 0.00060
O25 -0.00051 -0.00054 -0.00415
O26 -0.00137 0.00204 0.00138
O27 -0.00531 -0.00355 -0.00172
O28 0.00920 -0.00172 0.01673
O29 -0.00039 -0.00231 -0.00008
O30 -0.00004 0.00067 -0.00098
O31 -0.00340 0.00678 0.00280
O32 -0.00085 -0.00028 0.00350
O33 -0.00620 -0.00485 0.00495
O34 0.00083 0.00005 -0.00585
O35 0.00182 0.00086 -0.00801
O36 -0.00995 0.00361 0.02300
Si1 0.00657 0.00038 0.00534
Si2 -0.00549 0.00394 0.00379
Si3 0.00167 0.00696 0.00088
Si4 -0.00985 0.06725 0.03846
Si5 -0.00244 -0.00251 -0.00358
Si6 -0.00143 -0.00217 -0.00193
Si7 0.00158 0.00132 -0.00020
Si8 0.00073 0.00238 -0.00130
Si9 -0.00040 0.00090 0.00571
Si10 0.00057 -0.00034 0.00274
Si11 -0.00313 -0.00858 -0.00489
Si12 0.00242 -0.01407 -0.00497
Sr1 -0.00615 0.01109 -0.00095
Sr2 -0.00157 0.00404 0.00024
Sr3 -0.00082 0.00052 0.00086
Sr4 0.00088 -0.00860 0.00076
Cd1 -0.00216 0.00154 -0.00722
Cd2 0.00127 -0.00295 -0.00211
Pb1 0.00007 -0.00276 -0.00390
Pb2 0.00019 -0.00789 0.00504
Pb3 0.00029 -0.00524 -0.00151
Pb4 0.00019 0.00394 0.00154
Pb5 0.00318 0.00511 -0.00045
Pb6 0.00163 0.01563 0.00099

O12 moved by 0.00265 -0.01476 -0.00001
O1 -0.00102 0.00151 -0.00173
O2 0.00070 -0.00254 0.00048
O3 0.00682 -0.00707 0.00352
O4 0.00099 -0.00025 -0.00080
O5 -0.00786 -0.00559 0.00475
O6 -0.00259 -0.00141 -0.00232
O7 -0.00283 0.00402 -0.00761
O8 0.00190 -0.00320 -0.00009
O9 0.00057 0.00090 0.00054
O10 -0.00013 -0.00084 0.00117
O11 -0.00189 0.00361 0.00113
O12 -0.01316 0.09054 0.04113
O13 0.00062 -0.00004 0.00152
O14 -0.00430 -0.00261 0.00229
O15 -0.00228 0.00037 0.00027
O16 -0.00370 -0.00060 0.02783
O17 0.00087 0.00180 -0.00093
O18 0.00076 -0.00101 0.00048
O19 0.00016 0.00020 0.00004
O20 -0.00039 -0.00381 -0.00115
O21 0.00075 0.00061 -0.00017
O22 -0.00022 -0.00185 0.00446
O23 -0.00148 0.00211 -0.00172
O24 -0.00077 -0.00392 -0.00312
O25 0.00226 -0.00026 0.00115
O26 0.00295 -0.00400 -0.00173
O27 0.00641 0.00324 0.00107
O28 -0.01023 0.00178 -0.01609
O29 -0.00140 0.00188 0.00112
O30 0.00015 0.00030 0.00230
O31 0.00431 -0.00743 0.00078
O32 -0.00122 -0.00047 0.00184
O33 0.00519 0.00616 -0.00781
O34 -0.00023 0.00352 0.00203
O35 -0.00191 -0.00179 0.00658
O36 0.01042 -0.00237 -0.02404
Si1 -0.00626 0.00107 -0.00145
Si2 0.00716 -0.00076 -0.00152
Si3 -0.00275 -0.00872 -0.00108
Si4 0.01105 -0.06651 -0.04112
Si5 -0.00024 0.00257 -0.00191
Si6 -0.00114 0.00115 -0.00237
Si7 0.00111 -0.00137 0.00573
Si8 0.00184 -0.00135 0.00564
Si9 -0.00061 -0.00318 -0.00549
Si10 0.00045 0.00261 -0.00293
Si11 0.00275 0.00725 0.00083
Si12 -0.00406 0.01093 0.00255
Sr1 0.00555 -0.01229 0.00178
Sr2 0.00168 -0.00271 -0.00135
Sr3 -0.00077 0.00303 -0.00017
Sr4 0.00069 0.00504 -0.00141
Cd1 0.00014 0.00347 0.00795
Cd2 0.00074 -0.00275 0.00098
Pb1 -0.00039 -0.00161 -0.00037
Pb2 -0.00047 0.01115 -0.00242
Pb3 0.00001 0.00195 -0.00121
Pb4 0.00011 0.00043 0.00276
Pb5 -0.00030 -0.00224 -0.00319
Pb6 -0.00449 -0.01864 0.00261

O12 moved by -0.00006 -0.00473 0.01423
O1 -0.00088 0.00235 0.00186
O2 0.00079 -0.00208 0.00167
O3 0.00152 -0.00105 -0.00379
O4 -0.00272 -0.00066 -0.00700
O5 -0.00146 0.00016 -0.00445
O6 0.00161 0.00416 -0.00184
O7 0.00483 0.00338 0.00513
O8 0.00299 -0.00270 0.00151
O9 0.00063 -0.00163 0.00386
O10 -0.00040 -0.00216 0.00246
O11 -0.00425 0.00028 -0.00204
O12 0.00980 -0.00970 -0.52119
O13 0.00091 0.00020 0.00546
O14 0.00005 -0.00087 -0.00806
O15 -0.00298 -0.00159 -0.00216
O16 -0.00161 -0.02345 0.04605
O17 -0.00015 0.00015 -0.00207
O18 -0.00035 -0.00464 0.00470
O19 -0.00061 -0.00020 -0.00152
O20 0.00133 0.00414 -0.00145
O21 0.00197 0.00238 0.00551
O22 -0.00003 -0.00360 0.00929
O23 -0.00313 0.00334 0.00408
O24 -0.00152 -0.00100 -0.00012
O25 0.00299 -0.00116 -0.00184
O26 -0.00327 0.00144 -0.00109
O27 0.00311 0.00149 -0.00372
O28 0.01454 0.02349 0.01735
O29 -0.00096 -0.00105 0.00518
O30 0.00138 -0.00140 0.00735
O31 0.00063 -0.00117 -0.00568
O32 -0.00125 -0.00002 0.00603
O33 -0.00399 0.00330 0.00618
O34 -0.00415 0.00287 0.00590
O35 -0.00032 -0.00736 0.01208
O36 -0.01420 0.02320 0.01559
Si1 -0.00212 0.00243 0.00488
Si2 0.00394 0.00450 0.00400
Si3 0.00047 -0.00684 0.00536
Si4 -0.00364 0.01804 0.39768
Si5 -0.00062 0.00226 -0.00560
Si6 -0.00204 0.00376 -0.00581
Si7 0.00203 -0.00006 -0.00458
Si8 0.00035 0.00020 -0.00593
Si9 -0.00119 0.00040 -0.01306
Si10 0.00244 0.00558 -0.00983
Si11 -0.00506 -0.01925 0.00814
Si12 0.00317 -0.01860 0.00766
Sr1 0.00567 -0.00623 0.01408
Sr2 0.00603 0.00186 -0.00859
Sr3 -0.00081 0.00269 -0.00343
Sr4 0.00007 0.00238 0.00280
Cd1 -0.00151 -0.00482 0.00740
Cd2 0.00132 -0.00413 -0.00376
Pb1 -0.00054 -0.00362 -0.00624
Pb2 -0.00071 0.01668 0.00435
Pb3 0.00185 0.00149 0.00266
Pb4 0.00023 -0.00257 0.00095
Pb5 -0.00600 0.00259 -0.01073
Pb6 -0.00418 -0.00759 0.01842

O12 moved by 0.00006 0.00473 -0.01423
O1 -0.00123 0.00073 -0.00364
O2 0.00132 -0.00101 0.00012
O3 0.00066 0.00033 0.00558
O4 0.00324 -0.00207 0.00939
O5 -0.00007 0.00184 0.00475
O6 -0.00381 -0.00338 0.00000
O7 -0.00282 -0.00268 -0.01051
O8 0.00109 -0.00214 -0.00132
O9 -0.00038 0.00007 -0.00424
O10 0.00015 0.00370 -0.00205
O11 0.00373 -0.00170 0.00320
O12 -0.01002 0.00354 0.48812
O13 0.00017 -0.00148 -0.00269
O14 -0.00182 0.00167 0.01107
O15 0.00197 0.00229 -0.00140
O16 0.00109 0.02558 -0.04717
O17 0.00039 -0.00106 0.00003
O18 0.00213 0.00506 -0.00574
O19 0.00010 0.00147 0.00141
O20 -0.00081 -0.00539 0.00155
O21 0.00022 0.00000 -0.00300
O22 -0.00061 0.00005 -0.00548
O23 -0.00094 0.00151 -0.00427
O24 -0.00068 -0.00137 -0.00236
O25 -0.00123 0.00034 -0.00123
O26 0.00482 -0.00338 0.00071
O27 -0.00211 -0.00182 0.00300
O28 -0.01544 -0.02288 -0.01660
O29 -0.00082 0.00060 -0.00412
O30 -0.00125 0.00234 -0.00600
O31 0.00038 0.00042 0.00918
O32 -0.00082 -0.00072 -0.00066
O33 0.00301 -0.00206 -0.00901
O34 0.00478 0.00069 -0.00971
O35 0.00024 0.00660 -0.01363
O36 0.01462 -0.02150 -0.01677
Si1 0.00251 -0.00096 -0.00087
Si2 -0.00232 -0.00127 -0.00163
Si3 -0.00155 0.00514 -0.00550
Si4 0.00431 -0.01015 -0.36243
Si5 -0.00207 -0.00222 0.00008
Si6 -0.00054 -0.00479 0.00148
Si7 0.00066 0.00002 0.01007
Si8 0.00222 0.00083 0.01023
Si9 0.00017 -0.00264 0.01327
Si10 -0.00143 -0.00330 0.00961
Si11 0.00469 0.01775 -0.01201
Si12 -0.00482 0.01535 -0.00988
Sr1 -0.00647 0.00517 -0.01321
Sr2 -0.00583 -0.00054 0.00742
Sr3 -0.00077 0.00086 0.00411
Sr4 0.00151 -0.00593 -0.00351
Cd1 -0.00048 0.01046 -0.00639
Cd2 0.00069 -0.00158 0.00262
Pb1 0.00023 -0.00077 0.00193
Pb2 0.00042 -0.01322 -0.00156
Pb3 -0.00156 -0.00482 -0.00535
Pb4 0.00007 0.00693 0.00332
Pb5 0.00877 0.00027 0.00704
Pb6 0.00235 0.00517 -0.01535

O13 moved by 0.01500 -0.00001 0.00000
O1 0.00219 -0.00028 -0.00131
O2 0.01518 0.00094 0.03150
O3 0.00178 -0.00101 0.00074
O4 0.00015 -0.00138 0.00039
O5 -0.00005 0.00108 0.00062
O6 -0.00729 0.00188 -0.00498
O7 0.00170 0.00089 -0.00193
O8 0.00707 -0.00822 -0.03350
O9 0.00245 0.00158 -0.00016
O10 0.00090 -0.00240 0.00110
O11 0.00021 -0.00147 -0.00035
O12 0.00000 0.00039 0.00137
O13 -0.10689 -0.02645 0.00708
O14 -0.00212 0.00022 0.00001
O15 -0.00039 0.00013 -0.00210
O16 0.00046 0.00147 -0.00091
O17 -0.00156 -0.00656 -0.00677
O18 -0.01006 -0.00292 0.00408
O19 -0.00158 0.00028 -0.00003
O20 0.00000 -0.00083 0.00068
O21 0.00223 0.00775 0.00471
O22 0.00433 0.00400 0.00143
O23 -0.00338 0.00057 -0.00049
O24 0.00954 0.00172 -0.00342
O25 0.00009 0.00319 0.00207
O26 0.00153 -0.00076 -0.00052
O27 -0.00063 -0.00150 -0.00091
O28 -0.00062 -0.00015 0.00145
O29 -0.00111 0.00020 -0.00014
O30 -0.00182 -0.00243 -0.00128
O31 0.00174 0.00005 0.00088
O32 0.02543 -0.00182 0.00899
O33 -0.00070 -0.00008 -0.00232
O34 0.00009 0.00045 -0.00143
O35 0.00019 0.00068 -0.00186
O36 0.00123 0.00046 -0.00060
Si1 0.00144 0.00269 0.00037
Si2 0.00147 0.00228 0.00135
Si3 0.00018 -0.00051 0.00331
Si4 -0.00073 0.00067 -0.00069
Si5 -0.01914 0.00318 -0.00914
Si6 0.06119 -0.00221 0.00921
Si7 -0.00461 -0.00225 0.00144
Si8 0.00089 0.00194 0.00316
Si9 -0.00128 -0.00603 0.00315
Si10 0.00032 0.00599 -0.00197
Si11 0.00334 0.00224 -0.00188
Si12 -0.00319 -0.00136 -0.00059
Sr1 -0.00091 -0.00058 0.00052
Sr2 -0.00382 0.00270 -0.00003
Sr3 0.00164 0.00073 0.00073
Sr4 -0.00128 -0.00393 0.00283
Cd1 -0.00260 0.00315 0.00077
Cd2 0.03217 0.01624 -0.01769
Pb1 -0.02210 -0.00293 -0.00035
Pb2 -0.00196 0.00108 0.00120
Pb3 0.00009 -0.00182 -0.00048
Pb4 0.00554 0.00392 0.00153
Pb5 0.01322 0.00597 -0.00094
Pb6 -0.00014 -0.00084 0.00215

O13 moved by -0.01500 0.00001 0.00000
O1 -0.00432 0.00344 -0.00046
O2 -0.01316 -0.00388 -0.02928
O3 0.00043 0.00023 0.00111
O4 0.00033 -0.00135 0.00197
O5 -0.00152 0.00086 -0.00024
O6 0.00508 -0.00108 0.00313
O7 0.00036 -0.00014 -0.00341
O8 -0.00276 0.00348 0.03398
O9 -0.00221 -0.00314 -0.00023
O10 -0.00123 0.00390 -0.00068
O11 -0.00078 0.00003 0.00158
O12 -0.00021 0.00051 0.00064
O13 0.10680 0.02246 -0.00041
O14 0.00038 0.00059 0.00302
O15 -0.00060 0.00058 -0.00143
O16 -0.00090 0.00125 -0.00144
O17 0.00179 0.00561 0.00468
O18 0.01170 0.00364 -0.00539
O19 0.00105 0.00098 -0.00007
O20 0.00052 -0.00043 -0.00059
O21 -0.00007 -0.00532 -0.00218
O22 -0.00505 -0.00772 0.00243
O23 -0.00067 0.00430 0.00031
O24 -0.01183 -0.00413 0.00107
O25 0.00163 -0.00395 -0.00504
O26 -0.00002 -0.00119 0.00019
O27 0.00168 0.00115 0.00023
O28 -0.00044 0.00048 -0.00078
O29 -0.00065 -0.00062 0.00119
O30 0.00192 0.00337 0.00265
O31 -0.00075 -0.00076 0.00264
O32 -0.02729 0.00099 -0.00355
O33 -0.00036 0.00138 -0.00042
O34 0.00052 0.00316 -0.00238
O35 -0.00030 -0.00164 0.00056
O36 -0.00066 0.00097 -0.00064
Si1 -0.00106 -0.00117 0.00352
Si2 0.00018 0.00098 0.00096
Si3 -0.00125 -0.00126 -0.00348
Si4 0.00179 0.00114 0.00088
Si5 0.01663 -0.00311 0.00348
Si6 -0.06430 0.00168 -0.01626
Si7 0.00734 0.00219 0.00405
Si8 0.00165 -0.00097 0.00113
Si9 0.00023 0.00382 -0.00302
Si10 0.00090 -0.00380 0.00169
Si11 -0.00374 -0.00375 -0.00205
Si12 0.00156 -0.00191 -0.00169
Sr1 0.00079 -0.00075 0.00063
Sr2 0.00396 -0.00132 -0.00108
Sr3 -0.00322 0.00281 -0.00004
Sr4 0.00282 0.00039 -0.00352
Cd1 0.00060 0.00254 0.00034
Cd2 -0.02835 -0.02036 0.01491
Pb1 0.02147 -0.00135 -0.00406
Pb2 0.00165 0.00222 0.00149
Pb3 0.00021 -0.00150 -0.00222
Pb4 -0.00523 0.00049 0.00277
Pb5 -0.01030 -0.00295 -0.00274
Pb6 -0.00274 -0.00207 0.00153

O13 moved by -0.00265 0.01476 0.00001
O1 -0.00055 0.00421 -0.00021
O2 0.00804 -0.01247 0.00648
O3 0.00270 0.00039 0.00462
O4 0.00005 -0.00321 0.00173
O5 -0.00060 0.00133 0.00167
O6 -0.00425 0.00423 -0.01075
O7 0.00208 0.00155 -0.00078
O8 -0.00680 -0.01497 0.01884
O9 0.00137 0.00259 -0.00007
O10 -0.00410 -0.00365 -0.00061
O11 -0.00071 -0.00059 0.00141
O12 0.00061 -0.00001 0.00165
O13 -0.00450 -0.11186 0.06748
O14 -0.00160 -0.00104 -0.00059
O15 -0.00041 0.00135 -0.00175
O16 0.00530 0.00078 0.00286
O17 -0.00300 -0.00548 0.00074
O18 -0.00604 0.01920 -0.03091
O19 -0.00236 0.00102 0.00233
O20 -0.00074 -0.00078 -0.00096
O21 0.00434 0.00949 0.00459
O22 0.00353 -0.00517 0.00041
O23 -0.00427 0.00659 0.00104
O24 -0.00355 -0.00224 0.00223
O25 -0.00220 0.01241 0.01102
O26 0.00134 -0.00076 -0.00122
O27 -0.00041 -0.00105 0.00147
O28 -0.00109 -0.00468 0.00021
O29 0.00042 0.00390 -0.00139
O30 -0.00426 0.00451 -0.00084
O31 0.00044 -0.00114 0.00177
O32 -0.00355 -0.00723 0.00477
O33 -0.00123 0.00268 0.00012
O34 -0.00174 0.00843 -0.00380
O35 0.00094 -0.00075 -0.00115
O36 0.00079 -0.00165 -0.00096
Si1 0.00165 0.00200 -0.00753
Si2 0.00154 0.00094 0.00040
Si3 0.00077 0.00084 -0.00266
Si4 -0.00001 0.00644 -0.00178
Si5 0.00026 0.00741 -0.00294
Si6 -0.01426 0.07140 -0.06549
Si7 -0.00251 -0.00452 0.00003
Si8 0.00258 -0.00590 0.00088
Si9 -0.00390 -0.00242 0.00088
Si10 0.01477 -0.00773 0.00253
Si11 0.00475 0.00347 0.00265
Si12 -0.00116 -0.00006 -0.00020
Sr1 0.00019 -0.00084 0.00030
Sr2 0.00153 0.00265 0.00036
Sr3 0.00196 -0.00693 0.00326
Sr4 0.00096 -0.00041 -0.00229
Cd1 -0.00147 0.00196 -0.00204
Cd2 0.00975 0.00921 -0.00466
Pb1 0.01050 0.00646 -0.00397
Pb2 -0.00369 -0.00207 -0.00014
Pb3 -0.00122 -0.00133 0.00119
Pb4 0.00043 -0.00626 -0.00408
Pb5 0.00587 0.02268 0.00084
Pb6 -0.00324 -0.00293 0.00301

O13 moved by 0.00265 -0.01476 -0.00001
O1 -0.00155 -0.00114 -0.00158
O2 -0.00617 0.00935 -0.00498
O3 -0.00051 -0.00118 -0.00283
O4 0.00044 0.00050 0.00063
O5 -0.00097 0.00060 -0.00133
O6 0.00206 -0.00343 0.00883
O7 0.00000 -0.00081 -0.00457
O8 0.01103 0.00993 -0.01898
O9 -0.00110 -0.00411 -0.00031
O10 0.00385 0.00527 0.00101
O11 0.00014 -0.00084 -0.00018
O12 -0.00084 0.00092 0.00034
O13 0.00601 0.11153 -0.06178
O14 -0.00015 0.00186 0.00359
O15 -0.00058 -0.00063 -0.00178
O16 -0.00587 0.00195 -0.00527
O17 0.00326 0.00461 -0.00274
O18 0.00786 -0.01905 0.03054
O19 0.00187 0.00023 -0.00247
O20 0.00124 -0.00048 0.00107
O21 -0.00208 -0.00703 -0.00204
O22 -0.00417 0.00164 0.00342
O23 0.00014 -0.00172 -0.00119
O24 0.00131 -0.00015 -0.00475
O25 0.00397 -0.01338 -0.01417
O26 0.00022 -0.00119 0.00086
O27 0.00148 0.00071 -0.00218
O28 0.00002 0.00506 0.00045
O29 -0.00223 -0.00432 0.00246
O30 0.00440 -0.00360 0.00221
O31 0.00056 0.00043 0.00174
O32 0.00140 0.00651 0.00060
O33 0.00014 -0.00140 -0.00288
O34 0.00239 -0.00487 -0.00001
O35 -0.00107 -0.00018 -0.00018
O36 -0.00023 0.00311 -0.00027
Si1 -0.00128 -0.00050 0.01156
Si2 0.00009 0.00233 0.00192
Si3 -0.00187 -0.00263 0.00247
Si4 0.00110 -0.00472 0.00200
Si5 -0.00276 -0.00749 -0.00261
Si6 0.01141 -0.07128 0.05986
Si7 0.00517 0.00448 0.00545
Si8 0.00002 0.00695 0.00342
Si9 0.00290 0.00010 -0.00068
Si10 -0.01379 0.00994 -0.00280
Si11 -0.00513 -0.00498 -0.00657
Si12 -0.00046 -0.00320 -0.00209
Sr1 -0.00033 -0.00051 0.00086
Sr2 -0.00140 -0.00135 -0.00153
Sr3 -0.00357 0.01047 -0.00257
Sr4 0.00060 -0.00318 0.00168
Cd1 -0.00053 0.00378 0.00321
Cd2 -0.00739 -0.01494 0.00323
Pb1 -0.01093 -0.01071 -0.00041
Pb2 0.00344 0.00542 0.00287
Pb3 0.00150 -0.00200 -0.00387
Pb4 -0.00012 0.01066 0.00827
Pb5 -0.00339 -0.02139 -0.00562
Pb6 0.00040 0.00004 0.00066

O13 moved by -0.00006 -0.00473 0.01423
O1 -0.00158 0.00094 -0.00192
O2 0.03052 0.00257 0.02253
O3 0.00147 0.00072 0.00464
O4 0.00019 -0.00202 0.00426
O5 -0.00073 0.00110 0.00235
O6 0.00385 -0.00798 0.01382
O7 0.00184 0.00098 -0.00410
O8 -0.02687 0.00925 0.03946
O9 -0.00075 -0.00248 -0.00153
O10 0.00602 -0.00117 -0.00221
O11 -0.00161 0.00050 0.00335
O12 -0.00101 0.00034 0.00477
O13 0.00997 0.10226 -0.52437
O14 0.00096 0.00048 0.00835
O15 -0.00093 0.00034 -0.00100
O16 0.00173 0.00155 0.00020
O17 -0.00230 0.00697 0.00816
O18 0.01418 -0.03552 0.02498
O19 -0.00086 0.00127 0.00253
O20 0.00265 -0.00056 0.00062
O21 -0.00039 -0.00424 -0.00522
O22 -0.00215 -0.00327 -0.00159
O23 -0.00186 0.00245 -0.00305
O24 0.00343 -0.00003 -0.00509
O25 0.00007 0.00423 0.00584
O26 0.00037 -0.00133 0.00097
O27 0.00155 0.00022 0.00301
O28 0.00247 0.00229 0.00440
O29 -0.00066 -0.00074 -0.00266
O30 -0.00114 -0.00189 -0.00929
O31 -0.00101 -0.00086 0.00502
O32 -0.00542 0.00395 -0.00940
O33 -0.00122 0.00131 -0.00218
O34 0.00279 -0.00185 -0.00187
O35 -0.00074 -0.00260 -0.00054
O36 0.00065 0.00080 0.00008
Si1 0.00036 0.00035 -0.00429
Si2 0.00118 0.00007 -0.00107
Si3 -0.00028 -0.00074 -0.00888
Si4 -0.00245 -0.00089 -0.00397
Si5 -0.02329 0.00416 0.01116
Si6 0.01518 -0.07314 0.38535
Si7 0.00371 0.00101 0.00667
Si8 0.00197 0.00061 0.00412
Si9 0.00089 0.00224 0.00308
Si10 -0.01803 0.01711 0.01221
Si11 -0.00763 -0.00115 -0.01110
Si12 -0.00070 -0.00188 -0.00391
Sr1 -0.00049 -0.00003 -0.00234
Sr2 0.00183 -0.00041 0.00236
Sr3 -0.00054 0.00481 0.00283
Sr4 0.00520 0.00111 -0.00791
Cd1 -0.00118 0.00168 -0.00163
Cd2 -0.01743 -0.01828 0.02048
Pb1 0.00577 -0.00704 0.01388
Pb2 -0.00149 0.00120 -0.00058
Pb3 0.00221 -0.00032 -0.00792
Pb4 -0.00113 -0.00527 0.00588
Pb5 0.00213 -0.00461 0.00633
Pb6 0.00079 0.00141 -0.00408

O13 moved by 0.00006 0.00473 -0.01423
O1 -0.00052 0.00212 0.00012
O2 -0.02796 -0.00545 -0.02040
O3 0.00074 -0.00149 -0.00276
O4 0.00031 -0.00072 -0.00189
O5 -0.00082 0.00084 -0.00197
O6 -0.00608 0.00891 -0.01583
O7 0.00025 -0.00023 -0.00128
O8 0.03036 -0.01371 -0.03847
O9 0.00100 0.00093 0.00112
O10 -0.00621 0.00273 0.00257
O11 0.00105 -0.00195 -0.00212
O12 0.00076 0.00054 -0.00274
O13 -0.01319 -0.09880 0.48802
O14 -0.00270 0.00033 -0.00533
O15 -0.00005 0.00038 -0.00251
O16 -0.00216 0.00116 -0.00251
O17 0.00259 -0.00802 -0.01024
O18 -0.01214 0.03510 -0.02533
O19 0.00033 -0.00001 -0.00261
O20 -0.00216 -0.00069 -0.00051
O21 0.00257 0.00661 0.00771
O22 0.00152 -0.00025 0.00535
O23 -0.00223 0.00238 0.00284
O24 -0.00558 -0.00233 0.00251
O25 0.00164 -0.00489 -0.00873
O26 0.00120 -0.00062 -0.00129
O27 -0.00050 -0.00060 -0.00367
O28 -0.00358 -0.00201 -0.00381
O29 -0.00115 0.00029 0.00368
O30 0.00127 0.00286 0.01053
O31 0.00200 0.00014 -0.00149
O32 0.00331 -0.00466 0.01467
O33 0.00013 -0.00004 -0.00060
O34 -0.00211 0.00536 -0.00196
O35 0.00061 0.00164 -0.00081
O36 -0.00009 0.00062 -0.00130
Si1 0.00004 0.00118 0.00811
Si2 0.00046 0.00320 0.00336
Si3 -0.00078 -0.00100 0.00868
Si4 0.00356 0.00275 0.00412
Si5 0.02045 -0.00412 -0.01648
Si6 -0.01514 0.06639 -0.35152
Si7 -0.00101 -0.00105 -0.00112
Si8 0.00061 0.00045 0.00023
Si9 -0.00185 -0.00453 -0.00281
Si10 0.01881 -0.01470 -0.01224
Si11 0.00729 -0.00038 0.00720
Si12 -0.00092 -0.00138 0.00159
Sr1 0.00035 -0.00130 0.00348
Sr2 -0.00170 0.00172 -0.00352
Sr3 -0.00103 -0.00130 -0.00215
Sr4 -0.00357 -0.00466 0.00719
Cd1 -0.00083 0.00404 0.00276
Cd2 0.02119 0.01356 -0.02244
Pb1 -0.00614 0.00265 -0.01804
Pb2 0.00116 0.00209 0.00326
Pb3 -0.00196 -0.00301 0.00521
Pb4 0.00143 0.00962 -0.00152
Pb5 0.00077 0.00751 -0.01003
Pb6 -0.00360 -0.00424 0.00772

O14 moved by 0.01500 -0.00001 0.00000
O1 -0.00081 0.00146 -0.00117
O2 0.00148 -0.00134 0.00052
O3 0.00134 -0.00418 -0.00074
O4 0.00634 -0.00984 0.00135
O5 0.00221 0.00540 -0.00039
O6 -0.00133 0.00455 0.02933
O7 0.00142 0.00063 -0.00247
O8 -0.00131 -0.00330 0.00231
O9 0.00086 0.00016 0.00044
O10 0.00071 0.00131 0.00009
O11 0.00050 -0.00201 0.00092
O12 -0.00052 0.00389 0.00316
O13 -0.00071 -0.00160 0.00297
O14 -0.10935 0.00497 0.03237
O15 0.00026 0.00181 -0.00085
O16 0.00035 0.00275 -0.00168
O17 -0.00045 -0.00196 0.00073
O18 0.00050 0.00049 -0.00072
O19 -0.00252 0.00163 -0.00013
O20 0.02233 -0.00009 -0.03142
O21 0.00179 0.00198 0.00270
O22 -0.00026 -0.00141 0.00260
O23 -0.00283 0.00218 -0.00038
O24 0.00411 -0.00326 0.00247
O25 -0.00007 -0.00092 -0.00200
O26 0.01446 -0.00579 0.00609
O27 -0.00156 -0.00195 -0.00007
O28 -0.00976 0.00798 -0.00793
O29 -0.00151 0.00054 0.00070
O30 -0.00038 0.00109 0.00068
O31 0.02187 -0.00339 0.00136
O32 0.00010 -0.00038 0.00417
O33 -0.00130 -0.00261 -0.00328
O34 0.00043 0.00168 -0.00220
O35 -0.00143 0.00355 0.00208
O36 0.00309 0.00288 -0.00065
Si1 0.00464 0.00316 0.00259
Si2 0.00202 -0.00050 0.00081
Si3 0.00070 0.00613 -0.00440
Si4 -0.00282 -0.00543 0.00139
Si5 -0.00450 -0.00164 -0.00399
Si6 0.00095 -0.00175 -0.00307
Si7 -0.00003 -0.00088 0.00211
Si8 0.00169 -0.00012 0.00359
Si9 -0.00036 -0.00226 -0.00205
Si10 0.00001 0.00101 0.00037
Si11 0.06709 0.00829 -0.03782
Si12 -0.02583 -0.00556 -0.00081
Sr1 -0.00436 -0.00200 0.00099
Sr2 -0.00112 0.00004 -0.00103
Sr3 0.00134 -0.00067 -0.00108
Sr4 0.01931 -0.01149 0.01185
Cd1 -0.00249 0.00346 0.00081
Cd2 -0.00116 -0.00031 -0.00427
Pb1 0.00034 -0.00215 -0.00242
Pb2 -0.00499 0.00196 0.00096
Pb3 -0.01190 0.00402 -0.00628
Pb4 0.00065 0.00290 0.00204
Pb5 0.00377 0.00114 -0.00123
Pb6 0.00902 -0.00426 -0.00004

O14 moved by -0.01500 0.00001 0.00000
O1 -0.00129 0.00163 -0.00060
O2 0.00061 -0.00175 0.00125
O3 0.00088 0.00342 0.00259
O4 -0.00572 0.00692 0.00104
O5 -0.00375 -0.00337 0.00076
O6 -0.00120 -0.00373 -0.03111
O7 0.00065 0.00012 -0.00290
O8 0.00542 -0.00154 -0.00216
O9 -0.00061 -0.00170 -0.00084
O10 -0.00098 0.00022 0.00028
O11 -0.00108 0.00055 0.00032
O12 0.00033 -0.00300 -0.00111
O13 0.00180 0.00032 -0.00024
O14 0.10626 -0.00593 -0.02675
O15 -0.00127 -0.00108 -0.00265
O16 -0.00081 0.00005 -0.00069
O17 0.00065 0.00106 -0.00271
O18 0.00129 -0.00007 -0.00034
O19 0.00196 -0.00038 0.00003
O20 -0.02179 -0.00104 0.03202
O21 0.00040 0.00040 -0.00020
O22 -0.00037 -0.00216 0.00121
O23 -0.00126 0.00267 0.00020
O24 -0.00634 0.00090 -0.00503
O25 0.00182 0.00011 -0.00102
O26 -0.01283 0.00378 -0.00628
O27 0.00259 0.00161 -0.00060
O28 0.00894 -0.00733 0.00837
O29 -0.00027 -0.00098 0.00036
O30 0.00049 -0.00014 0.00064
O31 -0.02091 0.00263 0.00220
O32 -0.00217 -0.00038 0.00118
O33 0.00025 0.00396 0.00057
O34 0.00017 0.00188 -0.00160
O35 0.00133 -0.00454 -0.00345
O36 -0.00244 -0.00148 -0.00056
Si1 -0.00427 -0.00165 0.00133
Si2 -0.00031 0.00373 0.00147
Si3 -0.00170 -0.00783 0.00413
Si4 0.00367 0.00709 -0.00129
Si5 0.00183 0.00170 -0.00149
Si6 -0.00352 0.00073 -0.00121
Si7 0.00272 0.00083 0.00340
Si8 0.00087 0.00116 0.00068
Si9 -0.00066 0.00000 0.00226
Si10 0.00101 0.00130 -0.00056
Si11 -0.06637 -0.00947 0.03214
Si12 0.02405 0.00233 -0.00166
Sr1 0.00422 0.00071 0.00019
Sr2 0.00125 0.00130 -0.00012
Sr3 -0.00291 0.00425 0.00178
Sr4 -0.01851 0.00874 -0.01359
Cd1 0.00046 0.00221 0.00035
Cd2 0.00324 -0.00541 0.00316
Pb1 -0.00067 -0.00222 -0.00184
Pb2 0.00465 0.00129 0.00169
Pb3 0.01327 -0.00695 0.00352
Pb4 -0.00033 0.00146 0.00226
Pb5 -0.00088 0.00171 -0.00241
Pb6 -0.01191 0.00136 0.00364

O14 moved by -0.00265 0.01476 0.00001
O1 0.00071 0.00214 0.00113
O2 0.00070 -0.00195 0.00024
O3 -0.00155 0.00578 0.00151
O4 -0.00698 -0.00225 0.00019
O5 -0.00010 0.00263 0.00007
O6 0.00605 -0.01381 0.00630
O7 0.00161 0.00089 -0.00225
O8 0.00387 -0.00066 -0.00421
O9 0.00044 -0.00073 0.00018
O10 -0.00089 -0.00151 -0.00017
O11 -0.00039 0.00283 0.00051
O12 0.00343 0.00349 0.00056
O13 0.00058 -0.00194 0.00066
O14 0.02387 -0.10914 0.08717
O15 0.00007 0.00163 -0.00065
O16 0.00168 0.00744 -0.00220
O17 -0.00091 -0.00051 -0.00220
O18 0.00116 -0.00316 -0.00019
O19 0.00278 0.00710 0.00133
O20 -0.01103 -0.01215 0.01283
O21 0.00135 0.00200 0.00263
O22 -0.00007 -0.00317 0.00198
O23 -0.00357 0.00314 0.00243
O24 -0.00525 0.00197 -0.00576
O25 0.00053 0.00279 0.00073
O26 0.00137 -0.00233 0.00215
O27 -0.00062 0.00490 -0.00188
O28 0.01302 0.02351 -0.03027
O29 0.00018 -0.00081 0.00204
O30 -0.00088 0.00025 0.00088
O31 -0.00054 -0.00524 0.00281
O32 -0.00129 -0.00124 0.00200
O33 0.00310 0.01466 0.00816
O34 -0.00413 0.00171 0.00113
O35 0.00326 -0.00595 -0.00045
O36 0.00411 -0.00431 -0.00131
Si1 0.00159 -0.01051 -0.00014
Si2 -0.00336 -0.00255 -0.00025
Si3 0.00234 -0.00525 0.00179
Si4 -0.01385 -0.00725 -0.00066
Si5 0.00052 0.00261 -0.00131
Si6 -0.00343 0.00215 0.00030
Si7 0.00021 -0.00076 0.00183
Si8 0.00096 0.00088 -0.00599
Si9 -0.00205 0.00055 -0.00107
Si10 0.00131 0.00561 -0.00146
Si11 -0.00211 0.07310 -0.06658
Si12 0.00311 0.00663 -0.00034
Sr1 -0.00012 0.00158 0.00110
Sr2 -0.00018 0.00070 -0.00056
Sr3 -0.00117 0.00032 -0.00318
Sr4 -0.01361 0.01197 -0.01082
Cd1 -0.00215 -0.00240 0.00235
Cd2 0.00095 -0.00155 -0.00190
Pb1 -0.00038 -0.00236 -0.00046
Pb2 0.00171 -0.00249 -0.00045
Pb3 -0.00360 0.01045 -0.00329
Pb4 0.00208 -0.00179 0.00184
Pb5 0.00386 -0.00117 0.00010
Pb6 -0.00831 0.00354 0.00102

O14 moved by 0.00265 -0.01476 -0.00001
O1 -0.00283 0.00094 -0.00295
O2 0.00140 -0.00114 0.00154
O3 0.00370 -0.00651 0.00035
O4 0.00759 -0.00048 0.00219
O5 -0.00147 -0.00073 0.00031
O6 -0.00844 0.01450 -0.00855
O7 0.00045 -0.00014 -0.00312
O8 0.00021 -0.00418 0.00435
O9 -0.00019 -0.00081 -0.00059
O10 0.00063 0.00306 0.00056
O11 -0.00016 -0.00426 0.00073
O12 -0.00368 -0.00260 0.00150
O13 0.00052 0.00068 0.00206
O14 -0.02484 0.10957 -0.08088
O15 -0.00105 -0.00093 -0.00285
O16 -0.00218 -0.00472 -0.00017
O17 0.00115 -0.00036 0.00020
O18 0.00065 0.00363 -0.00090
O19 -0.00322 -0.00576 -0.00142
O20 0.01173 0.01082 -0.01289
O21 0.00084 0.00036 -0.00017
O22 -0.00057 -0.00039 0.00182
O23 -0.00049 0.00170 -0.00267
O24 0.00302 -0.00433 0.00321
O25 0.00121 -0.00360 -0.00372
O26 0.00018 0.00042 -0.00253
O27 0.00168 -0.00521 0.00122
O28 -0.01428 -0.02346 0.03158
O29 -0.00199 0.00038 -0.00103
O30 0.00100 0.00071 0.00042
O31 0.00156 0.00452 0.00077
O32 -0.00079 0.00049 0.00333
O33 -0.00422 -0.01356 -0.01102
O34 0.00483 0.00186 -0.00498
O35 -0.00343 0.00501 -0.00087
O36 -0.00354 0.00581 0.00009
Si1 -0.00120 0.01192 0.00403
Si2 0.00493 0.00581 0.00251
Si3 -0.00342 0.00345 -0.00201
Si4 0.01492 0.00895 0.00081
Si5 -0.00319 -0.00256 -0.00417
Si6 0.00084 -0.00320 -0.00457
Si7 0.00251 0.00072 0.00370
Si8 0.00161 0.00017 0.01039
Si9 0.00107 -0.00284 0.00130
Si10 -0.00033 -0.00337 0.00130
Si11 0.00174 -0.07321 0.06108
Si12 -0.00491 -0.01001 -0.00202
Sr1 -0.00002 -0.00294 0.00001
Sr2 0.00032 0.00062 -0.00057
Sr3 -0.00043 0.00330 0.00389
Sr4 0.01440 -0.01518 0.00927
Cd1 0.00019 0.00812 -0.00123
Cd2 0.00111 -0.00422 0.00084
Pb1 0.00007 -0.00202 -0.00378
Pb2 -0.00197 0.00586 0.00312
Pb3 0.00399 -0.01376 0.00050
Pb4 -0.00180 0.00618 0.00248
Pb5 -0.00103 0.00404 -0.00375
Pb6 0.00563 -0.00717 0.00195

O14 moved by -0.00006 -0.00473 0.01423
O1 0.00027 0.00189 0.00129
O2 0.00106 -0.00166 0.00232
O3 0.00206 -0.00384 -0.00371
O4 0.00117 -0.00162 -0.00275
O5 -0.00111 0.00037 -0.00148
O6 0.02739 0.01108 0.04419
O7 0.00174 0.00040 -0.00168
O8 0.00113 -0.00526 0.00749
O9 0.00137 0.00024 0.00175
O10 0.00016 0.00099 0.00139
O11 -0.00053 -0.00197 -0.00078
O12 0.00161 -0.00093 -0.00861
O13 -0.00082 -0.00245 0.00758
O14 0.02997 0.12476 -0.54463
O15 -0.00056 0.00069 -0.00355
O16 -0.00267 -0.00453 -0.00156
O17 0.00111 -0.00278 -0.00186
O18 -0.00065 0.00033 0.00310
O19 -0.00202 -0.00174 -0.00247
O20 -0.03031 0.00120 0.01774
O21 0.00244 0.00279 0.00514
O22 -0.00047 -0.00285 0.00489
O23 -0.00362 0.00275 0.00405
O24 0.00388 -0.00389 0.00573
O25 0.00057 0.00066 -0.00476
O26 -0.00397 0.00157 -0.00620
O27 -0.00052 -0.00070 -0.00479
O28 -0.01579 -0.03933 0.02467
O29 -0.00144 -0.00034 0.00363
O30 0.00129 0.00096 0.00490
O31 0.00034 0.00203 -0.00708
O32 -0.00008 -0.00030 0.00594
O33 0.00173 0.00912 0.00723
O34 -0.00217 0.00142 0.00030
O35 0.00144 0.00312 0.00463
O36 -0.00524 -0.00175 -0.00308
Si1 0.00042 0.00282 0.00759
Si2 0.00271 0.00309 0.00409
Si3 -0.00145 0.00224 0.00462
Si4 0.01758 0.01638 0.01436
Si5 -0.00357 -0.00121 -0.00667
Si6 0.00122 0.00112 -0.01053
Si7 -0.00103 -0.00136 0.00050
Si8 0.00193 0.00078 -0.00517
Si9 -0.00109 -0.00115 -0.00719
Si10 0.00228 0.00056 -0.00504
Si11 -0.04827 -0.08764 0.41011
Si12 0.01855 0.00206 0.01078
Sr1 -0.00156 -0.00166 0.00305
Sr2 0.00019 0.00140 -0.00282
Sr3 -0.00100 -0.00483 -0.00357
Sr4 0.01806 -0.01566 0.02103
Cd1 -0.00357 0.00369 0.00252
Cd2 -0.00616 0.00080 -0.00736
Pb1 0.00035 -0.00100 -0.00944
Pb2 0.00022 0.00123 0.00462
Pb3 -0.00129 -0.00841 0.01698
Pb4 0.00231 0.00232 -0.00050
Pb5 -0.00144 0.00613 -0.00728
Pb6 -0.00417 -0.01213 0.00636

O14 moved by 0.00006 0.00473 -0.01423
O1 -0.00237 0.00120 -0.00307
O2 0.00106 -0.00142 -0.00053
O3 0.00015 0.00308 0.00557
O4 -0.00073 -0.00102 0.00509
O5 -0.00048 0.00152 0.00186
O6 -0.02906 -0.00998 -0.04512
O7 0.00034 0.00035 -0.00366
O8 0.00294 0.00046 -0.00735
O9 -0.00112 -0.00179 -0.00215
O10 -0.00042 0.00054 -0.00099
O11 -0.00004 0.00055 0.00200
O12 -0.00186 0.00186 0.01059
O13 0.00191 0.00115 -0.00483
O14 -0.02372 -0.11743 0.50701
O15 -0.00043 0.00002 0.00000
O16 0.00215 0.00719 -0.00082
O17 -0.00086 0.00187 -0.00019
O18 0.00248 0.00006 -0.00418
O19 0.00152 0.00297 0.00238
O20 0.03048 -0.00231 -0.01747
O21 -0.00024 -0.00039 -0.00261
O22 -0.00017 -0.00073 -0.00108
O23 -0.00047 0.00211 -0.00421
O24 -0.00613 0.00155 -0.00830
O25 0.00117 -0.00149 0.00170
O26 0.00550 -0.00346 0.00573
O27 0.00160 0.00036 0.00410
O28 0.01448 0.03888 -0.02345
O29 -0.00035 -0.00012 -0.00256
O30 -0.00115 -0.00002 -0.00356
O31 0.00061 -0.00274 0.01060
O32 -0.00200 -0.00045 -0.00060
O33 -0.00279 -0.00773 -0.00993
O34 0.00277 0.00214 -0.00407
O35 -0.00157 -0.00418 -0.00600
O36 0.00576 0.00320 0.00182
Si1 -0.00007 -0.00128 -0.00364
Si2 -0.00109 0.00019 -0.00176
Si3 0.00034 -0.00407 -0.00473
Si4 -0.01637 -0.01456 -0.01403
Si5 0.00089 0.00128 0.00117
Si6 -0.00383 -0.00218 0.00627
Si7 0.00371 0.00132 0.00500
Si8 0.00064 0.00027 0.00941
Si9 0.00008 -0.00109 0.00741
Si10 -0.00131 0.00178 0.00481
Si11 0.04142 0.07900 -0.37407
Si12 -0.02013 -0.00535 -0.01296
Sr1 0.00144 0.00031 -0.00194
Sr2 -0.00005 -0.00005 0.00168
Sr3 -0.00058 0.00835 0.00426
Sr4 -0.01786 0.01300 -0.02265
Cd1 0.00157 0.00198 -0.00140
Cd2 0.00810 -0.00650 0.00623
Pb1 -0.00064 -0.00339 0.00516
Pb2 -0.00050 0.00212 -0.00190
Pb3 0.00170 0.00505 -0.01958
Pb4 -0.00200 0.00202 0.00477
Pb5 0.00426 -0.00319 0.00360
Pb6 0.00131 0.00918 -0.00283

O15 moved by 0.01500 -0.00001 0.00000
O1 -0.00043 0.00129 -0.00057
O2 0.00002 -0.00173 0.00059
O3 0.01375 0.00294 -0.00357
O4 0.00036 -0.00293 0.00179
O5 0.00317 -0.00135 -0.03237
O6 -0.00076 0.00401 0.00111
O7 -0.00046 0.00097 -0.00439
O8 0.00283 -0.00214 0.00041
O9 0.00008 -0.00110 0.00094
O10 -0.00103 -0.00021 -0.00036
O11 -0.00949 -0.00708 0.00782
O12 0.00041 0.00235 -0.00098
O13 0.00065 -0.00053 0.00096
O14 -0.00009 0.00111 0.00167
O15 -0.10693 -0.01216 -0.01979
O16 0.01026 0.01219 -0.00277
O17 0.00103 -0.00421 -0.00214
O18 0.00132 -0.00038 -0.00125
O19 0.01953 0.00068 0.03186
O20 0.00316 -0.00247 0.00015
O21 -0.00211 0.00166 -0.00031
O22 0.00033 -0.00113 0.00237
O23 0.00293 0.00435 -0.00489
O24 -0.00079 -0.00216 -0.00268
O25 0.02225 0.00240 -0.00066
O26 -0.00133 -0.00262 0.00006
O27 0.00310 -0.00228 -0.00011
O28 0.00216 0.00303 0.00037
O29 0.00019 -0.00073 0.00048
O30 0.00067 -0.00298 -0.00310
O31 -0.00021 -0.00159 0.00082
O32 -0.00174 0.00057 0.00326
O33 0.00070 0.00081 -0.00290
O34 0.00014 0.00151 -0.00276
O35 0.00031 -0.00061 -0.00053
O36 -0.00081 0.00194 -0.00103
Si1 -0.02370 0.00407 0.00119
Si2 0.06642 -0.00540 0.02574
Si3 -0.00264 0.00511 -0.00225
Si4 0.00041 -0.00739 0.00494
Si5 0.00002 0.00121 -0.00231
Si6 -0.00079 -0.00020 -0.00194
Si7 0.00327 0.00196 0.00359
Si8 -0.00218 0.00183 0.00329
Si9 -0.00170 -0.00136 -0.00068
Si10 0.00122 0.00214 0.00252
Si11 -0.00498 -0.00284 -0.00252
Si12 -0.00037 0.00032 -0.00099
Sr1 0.00145 -0.00006 0.00044
Sr2 0.00998 0.00452 0.00121
Sr3 0.01617 0.00946 -0.00804
Sr4 -0.00150 -0.00132 0.00055
Cd1 -0.00393 0.00003 0.00488
Cd2 0.00282 -0.00283 -0.00041
Pb1 -0.00166 -0.00333 -0.00219
Pb2 -0.01961 -0.00006 0.00475
Pb3 0.00501 -0.00127 -0.00197
Pb4 0.00121 0.00241 0.00248
Pb5 -0.00485 0.00312 -0.00191
Pb6 -0.00326 -0.00155 0.00212

O15 moved by -0.01500 0.00001 0.00000
O1 -0.00169 0.00180 -0.00121
O2 0.00209 -0.00136 0.00120
O3 -0.01148 -0.00366 0.00524
O4 0.00016 0.00017 0.00057
O5 -0.00501 0.00323 0.03257
O6 -0.00141 -0.00325 -0.00296
O7 0.00253 -0.00022 -0.00094
O8 0.00126 -0.00271 -0.00023
O9 0.00017 -0.00043 -0.00133
O10 0.00078 0.00175 0.00076
O11 0.00911 0.00538 -0.00635
O12 -0.00066 -0.00146 0.00297
O13 0.00044 -0.00074 0.00182
O14 -0.00162 -0.00030 0.00134
O15 0.10533 0.01447 0.01334
O16 -0.01058 -0.00924 0.00038
O17 -0.00075 0.00331 0.00009
O18 0.00047 0.00082 0.00020
O19 -0.01999 0.00047 -0.03243
O20 -0.00263 0.00115 -0.00005
O21 0.00433 0.00072 0.00284
O22 -0.00099 -0.00244 0.00144
O23 -0.00705 0.00047 0.00477
O24 -0.00142 -0.00022 0.00017
O25 -0.02054 -0.00315 -0.00240
O26 0.00285 0.00066 -0.00043
O27 -0.00196 0.00198 -0.00059
O28 -0.00320 -0.00267 0.00030
O29 -0.00199 0.00031 0.00058
O30 -0.00052 0.00396 0.00445
O31 0.00117 0.00085 0.00268
O32 -0.00033 -0.00135 0.00208
O33 -0.00179 0.00049 0.00015
O34 0.00050 0.00206 -0.00104
O35 -0.00044 -0.00036 -0.00079
O36 0.00135 -0.00053 -0.00020
Si1 0.02393 -0.00261 0.00291
Si2 -0.06397 0.00818 -0.02123
Si3 0.00135 -0.00679 0.00216
Si4 0.00073 0.00912 -0.00468
Si5 -0.00271 -0.00116 -0.00319
Si6 -0.00179 -0.00084 -0.00238
Si7 -0.00058 -0.00202 0.00189
Si8 0.00477 -0.00080 0.00100
Si9 0.00072 -0.00093 0.00087
Si10 -0.00022 0.00013 -0.00273
Si11 0.00455 0.00136 -0.00139
Si12 -0.00122 -0.00350 -0.00129
Sr1 -0.00155 -0.00124 0.00067
Sr2 -0.00989 -0.00312 -0.00225
Sr3 -0.01859 -0.00669 0.00967
Sr4 0.00309 -0.00221 -0.00121
Cd1 0.00199 0.00569 -0.00378
Cd2 -0.00083 -0.00287 -0.00072
Pb1 0.00136 -0.00102 -0.00211
Pb2 0.01992 0.00312 -0.00198
Pb3 -0.00472 -0.00211 -0.00071
Pb4 -0.00093 0.00196 0.00177
Pb5 0.00767 -0.00030 -0.00179
Pb6 0.00040 -0.00134 0.00153

O15 moved by -0.00265 0.01476 0.00001
O1 -0.00120 0.00126 -0.00152
O2 0.00067 -0.00107 0.00183
O3 -0.00318 -0.00247 0.00378
O4 -0.00217 0.00951 -0.00070
O5 -0.00697 -0.01225 0.01482
O6 0.00047 0.00486 0.00001
O7 0.00135 -0.00105 -0.00327
O8 0.00186 -0.00217 0.00080
O9 -0.00012 -0.00338 -0.00008
O10 -0.00018 0.00125 0.00120
O11 -0.01034 0.02474 -0.03410
O12 0.00120 0.00035 -0.00058
O13 0.00030 0.00028 0.00176
O14 0.00041 0.00182 0.00234
O15 0.00482 -0.10902 0.08204
O16 0.00848 -0.00022 -0.00298
O17 -0.00564 0.00635 0.00037
O18 0.00055 0.00093 0.00019
O19 0.00247 -0.01100 0.00106
O20 0.00026 0.00185 0.00026
O21 0.00062 0.00233 -0.00226
O22 0.00210 -0.00159 0.00439
O23 0.00002 0.00407 -0.00362
O24 -0.00071 -0.00030 0.00052
O25 -0.00583 -0.00632 -0.00103
O26 -0.00096 0.00267 0.00025
O27 -0.00409 -0.00341 -0.00135
O28 0.00037 0.00355 0.00030
O29 -0.00061 -0.00188 0.00063
O30 -0.00243 -0.00186 0.00407
O31 -0.00058 0.00203 0.00238
O32 -0.00214 0.00412 0.00606
O33 -0.00036 -0.00010 -0.00186
O34 0.00011 0.00079 -0.00165
O35 0.00020 -0.00052 -0.00031
O36 0.00133 0.00541 -0.00142
Si1 0.00505 0.00733 0.00353
Si2 -0.01684 0.07765 -0.06501
Si3 0.01617 -0.01457 0.00105
Si4 -0.00294 -0.00281 0.00188
Si5 -0.00124 -0.00094 -0.00604
Si6 -0.00129 -0.00139 -0.00287
Si7 0.00303 0.00207 0.00513
Si8 0.00043 0.00234 0.00296
Si9 -0.00079 0.00171 -0.00111
Si10 0.00083 0.00112 -0.00262
Si11 -0.00204 -0.00486 -0.00336
Si12 0.00052 -0.00809 -0.00164
Sr1 -0.00176 -0.00351 0.00302
Sr2 0.00125 0.01669 0.00454
Sr3 0.00607 0.01355 -0.00405
Sr4 0.00105 -0.00264 -0.00201
Cd1 -0.00041 0.00473 -0.00110
Cd2 0.00187 -0.00836 0.00058
Pb1 -0.00120 -0.00490 -0.00273
Pb2 0.00814 0.01480 -0.00056
Pb3 0.00018 -0.01284 -0.00538
Pb4 0.00042 0.00285 0.00440
Pb5 0.00463 0.00267 -0.00310
Pb6 -0.00121 -0.00214 0.00216

O15 moved by 0.00265 -0.01476 -0.00001
O1 -0.00091 0.00183 -0.00026
O2 0.00143 -0.00201 -0.00003
O3 0.00542 0.00170 -0.00198
O4 0.00266 -0.01226 0.00306
O5 0.00523 0.01431 -0.01412
O6 -0.00271 -0.00411 -0.00185
O7 0.00073 0.00178 -0.00206
O8 0.00222 -0.00267 -0.00060
O9 0.00038 0.00182 -0.00030
O10 -0.00008 0.00029 -0.00080
O11 0.00970 -0.02580 0.03459
O12 -0.00143 0.00052 0.00258
O13 0.00077 -0.00158 0.00102
O14 -0.00217 -0.00100 0.00067
O15 -0.00632 0.10961 -0.08741
O16 -0.00897 0.00288 0.00061
O17 0.00581 -0.00718 -0.00238
O18 0.00124 -0.00049 -0.00124
O19 -0.00271 0.01222 -0.00091
O20 0.00026 -0.00310 -0.00016
O21 0.00156 0.00006 0.00480
O22 -0.00270 -0.00198 -0.00055
O23 -0.00409 0.00078 0.00344
O24 -0.00149 -0.00206 -0.00299
O25 0.00766 0.00549 -0.00204
O26 0.00256 -0.00463 -0.00065
O27 0.00513 0.00299 0.00066
O28 -0.00144 -0.00323 0.00037
O29 -0.00118 0.00143 0.00043
O30 0.00253 0.00280 -0.00274
O31 0.00158 -0.00273 0.00113
O32 0.00006 -0.00482 -0.00065
O33 -0.00072 0.00138 -0.00090
O34 0.00052 0.00277 -0.00217
O35 -0.00032 -0.00044 -0.00102
O36 -0.00074 -0.00398 0.00017
Si1 -0.00485 -0.00570 0.00049
Si2 0.01873 -0.07580 0.06793
Si3 -0.01718 0.01282 -0.00118
Si4 0.00398 0.00464 -0.00168
Si5 -0.00145 0.00097 0.00048
Si6 -0.00128 0.00034 -0.00147
Si7 -0.00034 -0.00212 0.00035
Si8 0.00214 -0.00129 0.00135
Si9 -0.00022 -0.00396 0.00130
Si10 0.00018 0.00116 0.00241
Si11 0.00168 0.00336 -0.00055
Si12 -0.00219 0.00482 -0.00063
Sr1 0.00161 0.00219 -0.00187
Sr2 -0.00080 -0.01425 -0.00469
Sr3 -0.00792 -0.01002 0.00497
Sr4 0.00053 -0.00094 0.00131
Cd1 -0.00155 0.00103 0.00216
Cd2 0.00015 0.00265 -0.00175
Pb1 0.00088 0.00051 -0.00158
Pb2 -0.00825 -0.01162 0.00334
Pb3 0.00012 0.00958 0.00277
Pb4 -0.00010 0.00154 -0.00013
Pb5 -0.00175 0.00025 -0.00055
Pb6 -0.00163 -0.00073 0.00150

O15 moved by -0.00006 -0.00473 0.01423
O1 -0.00022 0.00103 0.00049
O2 0.00108 -0.00082 0.00280
O3 0.00542 0.00164 -0.00417
O4 0.00299 -0.00674 0.00116
O5 -0.03095 0.00820 0.04018
O6 -0.00124 -0.00387 -0.00556
O7 0.00224 -0.00144 0.00404
O8 0.00223 -0.00209 0.00189
O9 0.00314 -0.00073 0.00579
O10 0.00057 0.00193 0.00247
O11 0.01264 -0.03369 0.02293
O12 -0.00216 -0.00187 0.00052
O13 0.00029 -0.00100 0.00202
O14 -0.00047 0.00113 -0.00013
O15 -0.00883 0.11181 -0.51049
O16 -0.00225 0.00147 -0.00580
O17 0.00140 -0.00153 -0.00850
O18 -0.00020 0.00152 0.00164
O19 0.02874 0.00306 0.01920
O20 -0.00017 -0.00176 -0.00102
O21 0.00170 -0.00266 0.00862
O22 0.00150 -0.00085 0.00330
O23 -0.00566 -0.00061 0.00790
O24 -0.00144 0.00057 0.00240
O25 0.00133 0.00223 -0.01026
O26 0.00161 -0.00241 -0.00301
O27 0.00616 -0.00233 -0.00230
O28 -0.00135 -0.00099 -0.00135
O29 -0.00043 0.00002 0.00153
O30 -0.00480 0.00553 0.00789
O31 0.00000 -0.00060 0.00017
O32 -0.00158 0.00203 0.00588
O33 -0.00151 0.00074 0.00208
O34 0.00051 0.00063 0.00135
O35 0.00054 -0.00014 0.00266
O36 0.00005 -0.00071 -0.00318
Si1 -0.01899 0.00420 0.01432
Si2 0.03030 -0.08362 0.37724
Si3 -0.01707 0.01320 0.01211
Si4 0.00287 0.00304 0.00395
Si5 -0.00197 -0.00183 -0.00697
Si6 -0.00136 -0.00204 -0.00400
Si7 -0.00150 0.00321 -0.00656
Si8 0.00283 -0.00002 -0.00163
Si9 -0.00377 -0.00375 -0.00400
Si10 0.00072 0.00039 -0.00798
Si11 0.00143 0.00099 0.00189
Si12 -0.00098 0.00043 0.00145
Sr1 0.00173 0.00299 -0.00438
Sr2 0.00071 -0.00118 0.00854
Sr3 -0.01295 -0.00814 0.01578
Sr4 0.00062 -0.00359 -0.00179
Cd1 0.00553 0.00682 -0.00733
Cd2 0.00079 0.00029 0.00053
Pb1 -0.00023 -0.00201 -0.00385
Pb2 -0.00038 -0.00446 0.01948
Pb3 -0.00040 -0.00422 0.00472
Pb4 -0.00070 0.00388 -0.00510
Pb5 0.00375 -0.00090 0.00176
Pb6 -0.00187 -0.00038 -0.00129

O15 moved by 0.00006 0.00473 -0.01423
O1 -0.00187 0.00205 -0.00228
O2 0.00102 -0.00227 -0.00102
O3 -0.00325 -0.00245 0.00609
O4 -0.00252 0.00410 0.00121
O5 0.02996 -0.00654 -0.04061
O6 -0.00096 0.00464 0.00370
O7 -0.00017 0.00220 -0.00939
O8 0.00185 -0.00277 -0.00171
O9 -0.00285 -0.00077 -0.00612
O10 -0.00083 -0.00038 -0.00208
O11 -0.01344 0.03297 -0.02220
O12 0.00195 0.00277 0.00153
O13 0.00079 -0.00030 0.00073
O14 -0.00127 -0.00031 0.00317
O15 0.01364 -0.11827 0.54836
O16 0.00165 0.00115 0.00348
O17 -0.00116 0.00058 0.00653
O18 0.00199 -0.00107 -0.00268
O19 -0.02963 -0.00196 -0.01954
O20 0.00066 0.00053 0.00112
O21 0.00048 0.00499 -0.00606
O22 -0.00215 -0.00271 0.00049
O23 0.00155 0.00544 -0.00803
O24 -0.00075 -0.00296 -0.00492
O25 0.00039 -0.00306 0.00724
O26 -0.00004 0.00049 0.00263
O27 -0.00515 0.00197 0.00165
O28 0.00028 0.00131 0.00204
O29 -0.00136 -0.00044 -0.00048
O30 0.00487 -0.00450 -0.00654
O31 0.00099 -0.00011 0.00337
O32 -0.00049 -0.00281 -0.00055
O33 0.00042 0.00056 -0.00482
O34 0.00013 0.00295 -0.00516
O35 -0.00064 -0.00080 -0.00398
O36 0.00053 0.00214 0.00197
Si1 0.01943 -0.00267 -0.01052
Si2 -0.03329 0.09456 -0.41547
Si3 0.01613 -0.01504 -0.01244
Si4 -0.00182 -0.00120 -0.00385
Si5 -0.00073 0.00188 0.00149
Si6 -0.00121 0.00101 -0.00031
Si7 0.00415 -0.00323 0.01201
Si8 -0.00025 0.00105 0.00594
Si9 0.00273 0.00141 0.00420
Si10 0.00028 0.00187 0.00778
Si11 -0.00179 -0.00249 -0.00583
Si12 -0.00066 -0.00372 -0.00376
Sr1 -0.00188 -0.00436 0.00552
Sr2 -0.00056 0.00264 -0.00962
Sr3 0.01019 0.01094 -0.01437
Sr4 0.00096 0.00004 0.00109
Cd1 -0.00758 -0.00112 0.00847
Cd2 0.00121 -0.00596 -0.00164
Pb1 -0.00007 -0.00234 -0.00043
Pb2 0.00026 0.00778 -0.01687
Pb3 0.00069 0.00082 -0.00744
Pb4 0.00104 0.00050 0.00938
Pb5 -0.00090 0.00381 -0.00536
Pb6 -0.00098 -0.00252 0.00494

O18 moved by 0.01500 -0.00001 0.00000
O1 0.00101 0.00247 -0.00103
O2 -0.00105 0.01993 0.00113
O3 0.00167 -0.00077 0.00024
O4 -0.00089 -0.00169 0.00174
O5 -0.00045 0.00109 0.00041
O6 -0.00157 -0.00087 -0.00080
O7 0.00182 0.00008 -0.00264
O8 0.01588 -0.03854 0.00024
O9 0.00391 -0.00053 0.00018
O10 0.05738 0.00855 -0.00050
O11 -0.00062 -0.00074 0.00079
O12 0.00244 0.00104 -0.00009
O13 -0.01026 -0.00981 0.01236
O14 -0.00126 0.00060 -0.00007
O15 -0.00007 0.00008 -0.00301
O16 0.00016 0.00166 -0.00164
O17 -0.00142 -0.00020 -0.00100
O18 -0.32090 0.17000 0.04766
O19 -0.00115 0.00046 -0.00038
O20 0.00086 -0.00076 0.00023
O21 0.00135 0.00042 0.00079
O22 0.00668 -0.00145 0.00484
O23 -0.00406 0.00150 -0.00001
O24 0.00501 0.00374 -0.00048
O25 0.00025 0.00059 -0.00176
O26 0.00119 -0.00095 -0.00034
O27 -0.00043 0.00048 -0.00129
O28 -0.00045 0.00053 -0.00006
O29 0.00195 0.00934 0.00342
O30 0.00457 -0.01282 -0.02055
O31 0.00158 0.00013 0.00243
O32 0.00126 0.00425 -0.00269
O33 -0.00077 0.00195 -0.00068
O34 0.00455 -0.02194 0.00224
O35 0.00919 0.00282 -0.00232
O36 0.00081 0.00066 -0.00083
Si1 0.00058 0.00048 0.00260
Si2 0.00161 0.00153 0.00198
Si3 0.00057 -0.00025 -0.00027
Si4 -0.00005 0.00064 0.00129
Si5 -0.00838 -0.02437 0.00405
Si6 0.05533 -0.01717 -0.00201
Si7 -0.00141 0.00052 0.00344
Si8 0.00290 -0.00316 0.00256
Si9 -0.01427 -0.00679 -0.00311
Si10 0.19498 -0.09666 -0.04360
Si11 -0.00002 -0.00058 -0.00074
Si12 -0.00171 -0.00151 -0.00164
Sr1 -0.00484 0.00178 -0.00349
Sr2 -0.00431 -0.00067 0.00292
Sr3 0.00020 0.00515 0.00230
Sr4 -0.00664 -0.00135 0.00381
Cd1 -0.00257 0.00170 -0.00024
Cd2 0.00394 -0.00243 -0.00020
Pb1 -0.00907 -0.00031 -0.00603
Pb2 -0.00112 0.00157 0.00134
Pb3 0.00186 -0.00154 -0.00235
Pb4 0.00470 0.01182 0.00232
Pb5 0.00872 -0.00327 -0.00529
Pb6 0.00085 -0.00641 0.00381

O18 moved by -0.01500 0.00001 0.00000
O1 -0.00312 0.00059 -0.00076
O2 0.00283 -0.02302 0.00075
O3 0.00053 0.00000 0.00160
O4 0.00137 -0.00102 0.00065
O5 -0.00111 0.00084 -0.00004
O6 -0.00063 0.00163 -0.00101
O7 0.00025 0.00065 -0.00273
O8 -0.01182 0.03414 0.00004
O9 -0.00366 -0.00106 -0.00059
O10 -0.05556 -0.00682 0.00100
O11 0.00004 -0.00070 0.00044
O12 -0.00265 -0.00014 0.00211
O13 0.01150 0.00824 -0.00932
O14 -0.00047 0.00021 0.00311
O15 -0.00092 0.00063 -0.00052
O16 -0.00064 0.00107 -0.00073
O17 0.00164 -0.00068 -0.00100
O18 0.30755 -0.15542 -0.04476
O19 0.00064 0.00079 0.00027
O20 -0.00034 -0.00050 -0.00012
O21 0.00083 0.00192 0.00171
O22 -0.00739 -0.00208 -0.00112
O23 -0.00001 0.00333 -0.00018
O24 -0.00721 -0.00604 -0.00203
O25 0.00149 -0.00139 -0.00126
O26 0.00036 -0.00098 -0.00003
O27 0.00149 -0.00083 0.00062
O28 -0.00060 -0.00018 0.00075
O29 -0.00374 -0.00991 -0.00242
O30 -0.00450 0.01362 0.02160
O31 -0.00060 -0.00084 0.00112
O32 -0.00338 -0.00491 0.00802
O33 -0.00031 -0.00066 -0.00207
O34 -0.00386 0.02515 -0.00597
O35 -0.00943 -0.00388 0.00105
O36 -0.00024 0.00078 -0.00040
Si1 -0.00020 0.00103 0.00133
Si2 0.00003 0.00174 0.00033
Si3 -0.00163 -0.00151 0.00006
Si4 0.00112 0.00113 -0.00110
Si5 0.00599 0.02396 -0.00956
Si6 -0.05765 0.01440 -0.00189
Si7 0.00411 -0.00052 0.00207
Si8 -0.00033 0.00423 0.00175
Si9 0.01330 0.00464 0.00339
Si10 -0.18099 0.08711 0.03882
Si11 -0.00038 -0.00093 -0.00322
Si12 0.00008 -0.00176 -0.00069
Sr1 0.00470 -0.00307 0.00458
Sr2 0.00445 0.00200 -0.00402
Sr3 -0.00178 -0.00159 -0.00161
Sr4 0.00820 -0.00225 -0.00453
Cd1 0.00057 0.00402 0.00137
Cd2 -0.00186 -0.00325 -0.00098
Pb1 0.00868 -0.00411 0.00175
Pb2 0.00082 0.00175 0.00136
Pb3 -0.00154 -0.00179 -0.00034
Pb4 -0.00441 -0.00737 0.00198
Pb5 -0.00590 0.00605 0.00158
Pb6 -0.00373 0.00354 -0.00018

O18 moved by -0.00265 0.01476 0.00001
O1 -0.00023 0.00500 -0.00008
O2 0.03429 0.03148 -0.00072
O3 0.00074 0.00103 0.00226
O4 -0.00019 -0.00296 -0.00123
O5 -0.00075 0.00181 0.00159
O6 -0.00198 0.00223 -0.00317
O7 0.00024 0.00421 -0.00243
O8 -0.02519 0.03838 0.00026
O9 -0.00047 -0.00028 0.00004
O10 -0.01625 -0.01967 0.00146
O11 -0.00015 0.00023 0.00005
O12 0.00379 0.00235 -0.00314
O13 -0.00073 0.01960 -0.03125
O14 -0.00053 -0.00297 0.00082
O15 -0.00116 0.00101 0.00001
O16 -0.00047 0.00206 -0.00181
O17 0.00045 -0.00258 -0.00255
O18 0.21148 -0.56703 0.01577
O19 0.00003 0.00189 0.00102
O20 0.00002 -0.00066 -0.00099
O21 0.00103 0.00567 0.00228
O22 -0.00240 -0.00769 0.00159
O23 -0.00200 0.00722 0.00067
O24 0.00032 -0.00352 -0.00002
O25 0.00173 -0.00103 -0.00173
O26 0.00131 -0.00084 -0.00097
O27 -0.00021 0.00193 -0.00192
O28 -0.00086 -0.00186 -0.00083
O29 0.00801 0.00769 0.00456
O30 -0.01915 0.00712 0.03129
O31 -0.00022 -0.00219 0.00130
O32 0.00118 -0.00572 0.00112
O33 -0.00010 0.00462 -0.00064
O34 -0.02710 0.04908 -0.01168
O35 0.00015 -0.00406 -0.00021
O36 0.00057 -0.00076 -0.00180
Si1 -0.00001 -0.00217 0.00100
Si2 0.00054 -0.00010 -0.00060
Si3 0.00001 -0.00143 0.00240
Si4 0.00085 0.00263 0.00453
Si5 -0.02148 0.02502 0.00021
Si6 -0.03273 0.29747 -0.05010
Si7 0.00132 -0.00512 0.00190
Si8 0.00077 -0.00851 0.00178
Si9 -0.00368 0.00779 -0.00132
Si10 -0.11262 0.12778 0.03131
Si11 0.00047 0.00054 0.00049
Si12 -0.00079 -0.00041 0.00026
Sr1 0.00417 0.00000 0.00438
Sr2 0.00400 0.00492 -0.00201
Sr3 -0.00100 -0.00400 -0.00275
Sr4 0.00600 0.00239 -0.00669
Cd1 -0.00155 -0.00105 -0.00058
Cd2 -0.00421 -0.00657 0.00500
Pb1 0.01115 -0.00324 0.00419
Pb2 0.00020 0.00074 0.00051
Pb3 -0.00056 0.00099 -0.00106
Pb4 -0.00119 -0.02246 0.00118
Pb5 -0.00419 0.01570 -0.00105
Pb6 -0.01065 -0.00167 0.00811

O18 moved by 0.00265 -0.01476 -0.00001
O1 -0.00188 -0.00190 -0.00171
O2 -0.03150 -0.03395 0.00255
O3 0.00146 -0.00181 -0.00040
O4 0.00068 0.00025 0.00360
O5 -0.00081 0.00013 -0.00120
O6 -0.00022 -0.00144 0.00131
O7 0.00188 -0.00345 -0.00293
O8 0.02856 -0.04222 0.00001
O9 0.00072 -0.00122 -0.00043
O10 0.01533 0.02121 -0.00110
O11 -0.00042 -0.00166 0.00119
O12 -0.00403 -0.00145 0.00516
O13 0.00186 -0.02068 0.03349
O14 -0.00120 0.00379 0.00220
O15 0.00017 -0.00029 -0.00352
O16 -0.00001 0.00067 -0.00055
O17 -0.00024 0.00167 0.00055
O18 -0.21905 0.54161 -0.00616
O19 -0.00054 -0.00063 -0.00111
O20 0.00049 -0.00060 0.00109
O21 0.00118 -0.00327 0.00021
O22 0.00178 0.00407 0.00225
O23 -0.00210 -0.00235 -0.00089
O24 -0.00253 0.00107 -0.00249
O25 0.00001 0.00024 -0.00129
O26 0.00025 -0.00109 0.00059
O27 0.00127 -0.00227 0.00125
O28 -0.00019 0.00219 0.00151
O29 -0.00995 -0.00812 -0.00358
O30 0.01940 -0.00587 -0.03010
O31 0.00120 0.00148 0.00222
O32 -0.00325 0.00490 0.00425
O33 -0.00099 -0.00329 -0.00211
O34 0.02853 -0.04645 0.00812
O35 -0.00023 0.00315 -0.00115
O36 0.00000 0.00219 0.00057
Si1 0.00039 0.00366 0.00291
Si2 0.00109 0.00336 0.00288
Si3 -0.00108 -0.00036 -0.00261
Si4 0.00022 -0.00085 -0.00435
Si5 0.01871 -0.02454 -0.00573
Si6 0.02713 -0.26734 0.03898
Si7 0.00134 0.00502 0.00364
Si8 0.00184 0.00952 0.00254
Si9 0.00261 -0.01014 0.00145
Si10 0.12583 -0.13223 -0.03493
Si11 -0.00085 -0.00204 -0.00442
Si12 -0.00083 -0.00285 -0.00255
Sr1 -0.00433 -0.00139 -0.00322
Sr2 -0.00383 -0.00357 0.00082
Sr3 -0.00059 0.00750 0.00344
Sr4 -0.00438 -0.00586 0.00597
Cd1 -0.00046 0.00676 0.00170
Cd2 0.00619 0.00086 -0.00611
Pb1 -0.01134 -0.00109 -0.00840
Pb2 -0.00049 0.00257 0.00218
Pb3 0.00086 -0.00430 -0.00160
Pb4 0.00150 0.02680 0.00313
Pb5 0.00700 -0.01276 -0.00272
Pb6 0.00783 -0.00133 -0.00442

O18 moved by -0.00006 -0.00473 0.01423
O1 -0.00149 0.00096 -0.00199
O2 -0.00242 -0.00500 -0.00892
O3 0.00135 -0.00076 0.00208
O4 0.00122 -0.00171 0.00418
O5 -0.00084 0.00085 0.00083
O6 -0.00068 -0.00060 0.00367
O7 0.00158 -0.00100 -0.00404
O8 0.00291 -0.00265 -0.00925
O9 -0.00058 -0.00062 -0.00217
O10 0.00892 0.00879 -0.01178
O11 -0.00044 -0.00140 0.00214
O12 -0.00587 -0.00196 0.00705
O13 0.00601 -0.03487 0.02634
O14 -0.00114 0.00179 0.00558
O15 -0.00100 0.00073 0.00010
O16 0.00087 0.00084 0.00168
O17 -0.00151 -0.00066 0.00385
O18 -0.00380 0.18275 -0.12182
O19 -0.00040 0.00040 0.00075
O20 0.00038 -0.00056 0.00120
O21 0.00056 -0.00054 -0.00103
O22 0.00194 0.00008 0.00012
O23 -0.00166 0.00151 -0.00247
O24 -0.00125 -0.00049 -0.00315
O25 0.00080 0.00123 0.00217
O26 0.00105 -0.00154 0.00168
O27 0.00186 -0.00272 0.00315
O28 0.00054 -0.00048 0.00352
O29 -0.00115 0.00112 -0.00308
O30 -0.01637 0.01968 0.01168
O31 0.00061 0.00029 0.00289
O32 -0.00288 0.00068 0.00068
O33 -0.00131 -0.00269 -0.00552
O34 0.01541 -0.02373 -0.00533
O35 -0.00333 -0.00067 -0.00338
O36 -0.00006 0.00077 0.00112
Si1 0.00076 0.00313 -0.00121
Si2 0.00066 0.00219 -0.00064
Si3 -0.00158 0.00009 -0.00654
Si4 -0.00037 0.00083 -0.00709
Si5 0.00303 -0.00636 0.00075
Si6 0.00488 -0.13383 0.07190
Si7 0.00183 0.00067 0.00544
Si8 0.00192 0.00090 0.00612
Si9 -0.00003 -0.00323 0.00747
Si10 -0.01436 -0.00988 0.05573
Si11 -0.00109 -0.00025 -0.00717
Si12 -0.00101 -0.00173 -0.00266
Sr1 -0.00157 -0.00065 -0.00074
Sr2 0.00287 0.00118 -0.00215
Sr3 -0.00094 -0.00043 -0.00044
Sr4 0.00311 -0.00481 -0.00013
Cd1 -0.00032 0.00511 0.00083
Cd2 0.00719 0.00135 -0.00488
Pb1 -0.00512 -0.00053 -0.00017
Pb2 -0.00066 0.00106 0.00033
Pb3 -0.00126 -0.00297 -0.00618
Pb4 0.00001 0.01103 0.00493
Pb5 -0.00283 -0.00526 -0.01423
Pb6 0.00699 0.00454 -0.00180

O18 moved by 0.00006 0.00473 -0.01423
O1 -0.00062 0.00214 0.00020
O2 0.00441 0.00167 0.01084
O3 0.00085 -0.00002 -0.00025
O4 -0.00072 -0.00103 -0.00181
O5 -0.00072 0.00109 -0.00047
O6 -0.00153 0.00139 -0.00551
O7 0.00048 0.00174 -0.00132
O8 0.00119 -0.00225 0.00951
O9 0.00083 -0.00090 0.00178
O10 -0.00957 -0.00726 0.01211
O11 -0.00012 -0.00004 -0.00092
O12 0.00554 0.00282 -0.00499
O13 -0.00511 0.03462 -0.02428
O14 -0.00061 -0.00097 -0.00254
O15 0.00000 -0.00001 -0.00361
O16 -0.00137 0.00188 -0.00402
O17 0.00175 -0.00025 -0.00585
O18 0.00850 -0.18959 0.11967
O19 -0.00011 0.00085 -0.00086
O20 0.00011 -0.00070 -0.00109
O21 0.00165 0.00294 0.00356
O22 -0.00259 -0.00366 0.00370
O23 -0.00242 0.00335 0.00229
O24 -0.00100 -0.00194 0.00064
O25 0.00095 -0.00207 -0.00520
O26 0.00053 -0.00040 -0.00204
O27 -0.00079 0.00233 -0.00380
O28 -0.00160 0.00082 -0.00283
O29 -0.00060 -0.00148 0.00414
O30 0.01664 -0.01896 -0.01034
O31 0.00038 -0.00100 0.00061
O32 0.00080 -0.00147 0.00475
O33 0.00022 0.00394 0.00269
O34 -0.01461 0.02705 0.00143
O35 0.00317 -0.00027 0.00201
O36 0.00061 0.00067 -0.00233
Si1 -0.00038 -0.00160 0.00515
Si2 0.00097 0.00108 0.00293
Si3 0.00048 -0.00185 0.00634
Si4 0.00145 0.00094 0.00723
Si5 -0.00561 0.00654 -0.00637
Si6 -0.00841 0.13907 -0.07528
Si7 0.00085 -0.00073 0.00006
Si8 0.00066 0.00008 -0.00176
Si9 -0.00100 0.00096 -0.00726
Si10 0.01380 0.01283 -0.05512
Si11 0.00073 -0.00126 0.00322
Si12 -0.00063 -0.00153 0.00036
Sr1 0.00145 -0.00070 0.00195
Sr2 -0.00272 0.00017 0.00095
Sr3 -0.00065 0.00393 0.00109
Sr4 -0.00150 0.00124 -0.00050
Cd1 -0.00167 0.00063 0.00034
Cd2 -0.00525 -0.00707 0.00373
Pb1 0.00485 -0.00382 -0.00417
Pb2 0.00037 0.00226 0.00236
Pb3 0.00151 -0.00037 0.00345
Pb4 0.00028 -0.00665 -0.00065
Pb5 0.00563 0.00825 0.01050
Pb6 -0.00977 -0.00742 0.00557

O19 moved by 0.01500 -0.00001 0.00000
O1 0.00002 0.00157 -0.00068
O2 0.00018 -0.00203 -0.00055
O3 0.05724 -0.00165 0.00051
O4 -0.00463 -0.00666 0.00150
O5 0.05457 0.00181 0.00259
O6 -0.00357 0.00000 -0.00061
O7 0.00070 0.00088 -0.00473
O8 0.00127 -0.00221 0.00196
O9 0.00111 -0.00025 0.00054
O10 -0.00018 0.00073 -0.00012
O11 -0.00036 0.03453 0.00913
O12 0.00325 0.00066 0.00071
O13 -0.00077 -0.00303 -0.00005
O14 -0.00309 0.00306 0.00053
O15 0.01920 0.00659 0.03129
O16 0.00463 0.00195 -0.00105
O17 -0.00587 -0.00086 -0.00005
O18 0.00000 0.00034 -0.00064
O19 -0.56665 -0.00818 -0.01254
O20 0.00210 0.00010 -0.00003
O21 0.00019 0.00076 0.00144
O22 0.00112 -0.00150 0.00213
O23 -0.00311 0.00275 -0.00006
O24 0.00092 -0.00119 -0.00077
O25 0.02297 -0.00792 -0.03579
O26 0.00267 -0.00116 0.00116
O27 0.00088 -0.03816 -0.00863
O28 0.00114 -0.00067 -0.00015
O29 -0.00029 -0.00035 0.00063
O30 -0.00180 0.00080 0.00074
O31 0.00339 0.00015 0.00151
O32 -0.00086 0.00030 0.00333
O33 -0.00079 -0.00040 0.00078
O34 -0.00044 0.00174 -0.00221
O35 0.00137 0.00033 0.00009
O36 0.00234 0.00193 -0.00014
Si1 0.20720 -0.06291 -0.05232
Si2 0.21200 0.07569 0.06799
Si3 0.03173 0.00142 -0.00191
Si4 -0.00527 0.00037 0.00040
Si5 -0.00269 0.00012 -0.00251
Si6 0.00153 -0.00068 -0.00072
Si7 0.00046 0.00054 0.00352
Si8 0.00074 -0.00016 0.00064
Si9 -0.00217 -0.00175 -0.00074
Si10 0.00145 0.00105 0.00026
Si11 0.00084 -0.00088 0.00025
Si12 -0.00344 -0.00286 -0.00135
Sr1 -0.00183 -0.00302 0.00323
Sr2 -0.00035 -0.00344 -0.00491
Sr3 0.00781 0.00164 0.00060
Sr4 -0.00335 -0.00943 -0.00459
Cd1 -0.01353 0.00290 0.00163
Cd2 0.00199 -0.00202 -0.00141
Pb1 -0.00150 -0.00217 -0.00289
Pb2 -0.02748 0.00183 0.00126
Pb3 0.00263 0.00711 -0.00384
Pb4 0.00437 0.00280 0.00233
Pb5 0.00268 0.00786 0.00328
Pb6 -0.00268 0.00123 0.00000

O19 moved by -0.01500 0.00001 0.00000
O1 -0.00212 0.00152 -0.00110
O2 0.00191 -0.00105 0.00234
O3 -0.05638 0.00096 0.00127
O4 0.00512 0.00389 0.00087
O5 -0.05489 0.00021 -0.00219
O6 0.00136 0.00080 -0.00123
O7 0.00134 -0.00012 -0.00066
O8 0.00283 -0.00263 -0.00177
O9 -0.00086 -0.00130 -0.00094
O10 -0.00009 0.00080 0.00052
O11 -0.00044 -0.03590 -0.00785
O12 -0.00348 0.00028 0.00131
O13 0.00186 0.00174 0.00281
O14 0.00138 -0.00223 0.00251
O15 -0.02033 -0.00575 -0.03448
O16 -0.00513 0.00083 -0.00131
O17 0.00610 -0.00004 -0.00197
O18 0.00179 0.00009 -0.00041
O19 0.56812 -0.01060 -0.00515
O20 -0.00157 -0.00137 0.00013
O21 0.00198 0.00161 0.00108
O22 -0.00175 -0.00207 0.00169
O23 -0.00092 0.00209 -0.00011
O24 -0.00313 -0.00122 -0.00178
O25 -0.02113 0.00725 0.03314
O26 -0.00112 -0.00078 -0.00153
O27 0.00038 0.03794 0.00801
O28 -0.00218 0.00102 0.00083
O29 -0.00149 -0.00008 0.00042
O30 0.00192 0.00015 0.00059
O31 -0.00241 -0.00089 0.00202
O32 -0.00122 -0.00106 0.00202
O33 -0.00027 0.00171 -0.00357
O34 0.00107 0.00180 -0.00161
O35 -0.00148 -0.00129 -0.00142
O36 -0.00179 -0.00050 -0.00109
Si1 -0.22781 0.07417 0.06454
Si2 -0.19124 -0.06301 -0.05727
Si3 -0.03282 -0.00305 0.00178
Si4 0.00634 0.00136 -0.00022
Si5 0.00003 -0.00005 -0.00298
Si6 -0.00410 -0.00037 -0.00360
Si7 0.00226 -0.00058 0.00201
Si8 0.00181 0.00121 0.00370
Si9 0.00117 -0.00053 0.00093
Si10 -0.00044 0.00123 -0.00047
Si11 -0.00127 -0.00063 -0.00418
Si12 0.00181 -0.00038 -0.00097
Sr1 0.00171 0.00170 -0.00210
Sr2 0.00051 0.00479 0.00378
Sr3 -0.00940 0.00190 0.00016
Sr4 0.00491 0.00598 0.00396
Cd1 0.01154 0.00273 -0.00036
Cd2 0.00002 -0.00369 0.00028
Pb1 0.00117 -0.00221 -0.00139
Pb2 0.02719 0.00150 0.00125
Pb3 -0.00225 -0.01040 0.00114
Pb4 -0.00407 0.00161 0.00192
Pb5 0.00015 -0.00500 -0.00694
Pb6 -0.00020 -0.00413 0.00365

O19 moved by -0.00265 0.01476 0.00001
O1 -0.00121 0.00126 -0.00119
O2 0.00075 -0.00130 0.00222
O3 -0.00092 -0.00808 0.00096
O4 0.00083 0.01394 -0.00056
O5 -0.01543 -0.00564 -0.00057
O6 -0.00046 0.00256 -0.00288
O7 0.00143 -0.00020 -0.00289
O8 0.00271 -0.00269 0.00261
O9 0.00001 -0.00087 -0.00041
O10 -0.00017 0.00167 0.00048
O11 0.02189 0.02969 0.00869
O12 -0.00021 0.00094 0.00037
O13 0.00043 0.00010 0.00240
O14 0.00051 0.00651 0.00145
O15 -0.00401 -0.01232 -0.00892
O16 -0.00087 -0.00002 -0.00056
O17 0.00050 0.00265 0.00480
O18 0.00089 0.00142 -0.00034
O19 0.10431 -0.19576 -0.07495
O20 0.00065 0.00026 -0.00053
O21 0.00159 0.00112 0.00027
O22 -0.00055 -0.00122 0.00205
O23 -0.00244 0.00244 -0.00091
O24 -0.00124 -0.00132 -0.00066
O25 -0.00249 -0.01052 0.00255
O26 -0.00176 0.00043 -0.00272
O27 -0.02278 0.04252 0.00989
O28 -0.00101 0.00402 0.00075
O29 -0.00113 -0.00025 0.00056
O30 0.00043 0.00032 0.00099
O31 -0.00177 0.00171 0.00133
O32 -0.00100 -0.00008 0.00317
O33 -0.00069 0.00063 -0.00177
O34 0.00032 0.00215 -0.00232
O35 -0.00093 0.00049 -0.00129
O36 0.00093 0.00374 0.00025
Si1 -0.11425 0.09936 0.04208
Si2 0.03611 0.07487 0.02055
Si3 -0.00566 -0.02222 -0.00811
Si4 0.00085 -0.00047 -0.00178
Si5 -0.00046 -0.00081 -0.00373
Si6 -0.00128 -0.00173 -0.00458
Si7 0.00129 0.00007 0.00298
Si8 0.00164 0.00093 0.00248
Si9 -0.00023 -0.00130 0.00065
Si10 0.00044 -0.00033 -0.00037
Si11 -0.00267 -0.00608 0.00095
Si12 0.00027 -0.00521 -0.00045
Sr1 -0.00104 -0.00379 0.00252
Sr2 -0.00081 0.00150 -0.00208
Sr3 -0.00233 0.00294 0.00497
Sr4 -0.00316 -0.00315 -0.00272
Cd1 0.00075 0.00481 -0.00023
Cd2 0.00109 -0.00446 -0.00004
Pb1 -0.00045 -0.00229 -0.00271
Pb2 0.00441 0.00281 0.00299
Pb3 0.00493 -0.01370 0.00205
Pb4 -0.00025 0.00410 0.00338
Pb5 0.00279 0.00089 -0.00542
Pb6 0.00092 -0.00704 0.00429

O19 moved by 0.00265 -0.01476 -0.00001
O1 -0.00090 0.00183 -0.00060
O2 0.00136 -0.00178 -0.00045
O3 0.00312 0.00728 0.00086
O4 -0.00032 -0.01674 0.00291
O5 0.01385 0.00765 0.00090
O6 -0.00174 -0.00181 0.00109
O7 0.00064 0.00094 -0.00247
O8 0.00137 -0.00215 -0.00244
O9 0.00024 -0.00068 0.00000
O10 -0.00009 -0.00013 -0.00010
O11 -0.02184 -0.03056 -0.00737
O12 -0.00003 -0.00006 0.00164
O13 0.00065 -0.00140 0.00036
O14 -0.00227 -0.00577 0.00158
O15 0.00276 0.01304 0.00519
O16 0.00036 0.00269 -0.00179
O17 -0.00025 -0.00356 -0.00675
O18 0.00090 -0.00099 -0.00073
O19 -0.09808 0.19639 0.07295
O20 -0.00015 -0.00151 0.00065
O21 0.00060 0.00128 0.00224
O22 -0.00009 -0.00235 0.00176
O23 -0.00163 0.00241 0.00072
O24 -0.00095 -0.00105 -0.00185
O25 0.00440 0.00959 -0.00569
O26 0.00336 -0.00236 0.00240
O27 0.02296 -0.04157 -0.01033
O28 -0.00007 -0.00370 -0.00004
O29 -0.00067 -0.00019 0.00048
O30 -0.00031 0.00063 0.00032
O31 0.00281 -0.00243 0.00220
O32 -0.00106 -0.00068 0.00219
O33 -0.00040 0.00063 -0.00101
O34 0.00032 0.00140 -0.00151
O35 0.00079 -0.00145 -0.00007
O36 -0.00035 -0.00232 -0.00146
Si1 0.10835 -0.09760 -0.03596
Si2 -0.03450 -0.07296 -0.01852
Si3 0.00440 0.02049 0.00786
Si4 0.00025 0.00230 0.00194
Si5 -0.00224 0.00085 -0.00178
Si6 -0.00129 0.00068 0.00028
Si7 0.00140 -0.00012 0.00253
Si8 0.00092 0.00011 0.00186
Si9 -0.00076 -0.00096 -0.00042
Si10 0.00055 0.00262 0.00020
Si11 0.00232 0.00459 -0.00493
Si12 -0.00192 0.00196 -0.00187
Sr1 0.00090 0.00247 -0.00134
Sr2 0.00094 -0.00011 0.00096
Sr3 0.00074 0.00054 -0.00428
Sr4 0.00478 -0.00043 0.00206
Cd1 -0.00274 0.00093 0.00133
Cd2 0.00091 -0.00125 -0.00113
Pb1 0.00015 -0.00208 -0.00158
Pb2 -0.00466 0.00049 -0.00029
Pb3 -0.00470 0.01042 -0.00480
Pb4 0.00055 0.00030 0.00088
Pb5 0.00007 0.00206 0.00175
Pb6 -0.00373 0.00415 -0.00054

O19 moved by -0.00006 -0.00473 0.01423
O1 -0.00083 0.00131 -0.00043
O2 0.00013 -0.00044 0.00228
O3 0.01217 0.00184 -0.00848
O4 0.00023 -0.00502 0.00125
O5 -0.01027 0.00326 -0.00979
O6 -0.00075 -0.00182 -0.00117
O7 -0.00013 -0.00020 -0.00207
O8 0.00308 -0.00085 0.00316
O9 0.00035 -0.00163 0.00109
O10 -0.00035 0.00093 0.00087
O11 -0.00630 -0.01264 -0.01293
O12 -0.00006 0.00023 -0.00025
O13 0.00068 0.00157 0.00447
O14 -0.00126 -0.00041 -0.00040
O15 0.03022 0.01057 0.02037
O16 0.00018 0.00362 -0.00264
O17 0.00032 -0.00027 -0.00406
O18 0.00064 0.00079 0.00054
O19 -0.00205 -0.00833 -0.12769
O20 -0.00006 -0.00154 -0.00004
O21 -0.00060 0.00000 0.00517
O22 -0.00037 -0.00129 0.00306
O23 0.00068 0.00079 0.00397
O24 -0.00112 -0.00093 -0.00077
O25 -0.02974 0.01037 0.01925
O26 0.00077 -0.00178 -0.00010
O27 0.00685 -0.01229 -0.01336
O28 -0.00042 -0.00019 -0.00072
O29 -0.00069 -0.00117 0.00133
O30 -0.00006 0.00097 0.00356
O31 0.00115 -0.00084 0.00092
O32 -0.00116 0.00046 0.00399
O33 0.00012 -0.00016 -0.00110
O34 0.00039 -0.00167 -0.00113
O35 0.00014 -0.00046 -0.00002
O36 -0.00023 0.00038 -0.00141
Si1 -0.04143 0.00341 0.06677
Si2 0.04239 0.00534 0.06877
Si3 -0.00034 0.00431 0.00490
Si4 0.00073 -0.00064 0.00308
Si5 -0.00013 -0.00094 -0.00404
Si6 -0.00044 -0.00263 -0.00597
Si7 0.00213 0.00183 0.00127
Si8 -0.00012 0.00220 0.00154
Si9 -0.00078 -0.00096 -0.00125
Si10 0.00064 0.00205 -0.00385
Si11 0.00082 0.00125 -0.00074
Si12 -0.00056 -0.00051 -0.00069
Sr1 0.00065 0.00088 0.00073
Sr2 -0.00015 -0.00360 -0.00299
Sr3 -0.00021 0.00684 -0.01081
Sr4 -0.00138 -0.00442 0.00056
Cd1 -0.00097 0.00292 0.00054
Cd2 0.00055 -0.00280 -0.00190
Pb1 -0.00107 -0.00312 -0.00376
Pb2 -0.00011 0.00253 0.00834
Pb3 -0.00026 0.00010 0.00092
Pb4 -0.00012 0.00707 -0.00512
Pb5 0.00082 -0.00468 -0.00518
Pb6 -0.00234 0.00039 0.00215

O19 moved by 0.00006 0.00473 -0.01423
O1 -0.00128 0.00178 -0.00135
O2 0.00199 -0.00266 -0.00050
O3 -0.00997 -0.00263 0.01034
O4 0.00026 0.00224 0.00113
O5 0.00869 -0.00134 0.01017
O6 -0.00145 0.00257 -0.00067
O7 0.00222 0.00096 -0.00327
O8 0.00098 -0.00402 -0.00301
O9 -0.00009 0.00010 -0.00148
O10 0.00010 0.00061 -0.00047
O11 0.00562 0.01103 0.01423
O12 -0.00017 0.00066 0.00227
O13 0.00041 -0.00287 -0.00172
O14 -0.00048 0.00122 0.00342
O15 -0.03059 -0.00965 -0.02344
O16 -0.00068 -0.00088 0.00025
O17 -0.00009 -0.00065 0.00199
O18 0.00115 -0.00036 -0.00159
O19 0.00125 0.00980 0.12914
O20 0.00057 0.00028 0.00014
O21 0.00284 0.00239 -0.00270
O22 -0.00027 -0.00228 0.00075
O23 -0.00483 0.00408 -0.00420
O24 -0.00107 -0.00145 -0.00172
O25 0.03091 -0.01099 -0.02190
O26 0.00079 -0.00016 -0.00028
O27 -0.00568 0.01178 0.01276
O28 -0.00064 0.00051 0.00139
O29 -0.00111 0.00074 -0.00027
O30 0.00018 -0.00001 -0.00224
O31 -0.00016 0.00011 0.00261
O32 -0.00091 -0.00122 0.00136
O33 -0.00122 0.00146 -0.00164
O34 0.00024 0.00529 -0.00266
O35 -0.00026 -0.00050 -0.00129
O36 0.00079 0.00104 0.00017
Si1 0.04247 -0.00211 -0.06413
Si2 -0.04114 -0.00220 -0.06770
Si3 -0.00074 -0.00595 -0.00499
Si4 0.00034 0.00242 -0.00287
Si5 -0.00258 0.00100 -0.00147
Si6 -0.00214 0.00162 0.00168
Si7 0.00053 -0.00190 0.00422
Si8 0.00272 -0.00119 0.00275
Si9 -0.00022 -0.00133 0.00143
Si10 0.00036 0.00021 0.00367
Si11 -0.00119 -0.00273 -0.00318
Si12 -0.00107 -0.00273 -0.00160
Sr1 -0.00078 -0.00220 0.00037
Sr2 0.00030 0.00493 0.00187
Sr3 -0.00137 -0.00330 0.01143
Sr4 0.00299 0.00088 -0.00127
Cd1 -0.00103 0.00281 0.00054
Cd2 0.00145 -0.00289 0.00078
Pb1 0.00078 -0.00124 -0.00052
Pb2 -0.00018 0.00078 -0.00558
Pb3 0.00053 -0.00340 -0.00361
Pb4 0.00044 -0.00278 0.00949
Pb5 0.00201 0.00755 0.00155
Pb6 -0.00052 -0.00326 0.00146

O21 moved by 0.01500 -0.00001 0.00000
O1 0.05590 0.01156 0.01443
O2 -0.00224 -0.00115 0.00094
O3 0.00337 0.00029 0.00168
O4 -0.00017 -0.00180 0.00131
O5 -0.00258 0.00064 0.00141
O6 -0.00013 0.00363 0.00415
O7 -0.00064 0.00757 0.02328
O8 0.00381 -0.00020 0.00134
O9 0.01028 0.02202 0.00741
O10 -0.00242 -0.00051 0.00055
O11 -0.00124 -0.00127 0.00033
O12 0.00094 0.00099 0.00210
O13 0.00171 0.00282 0.00097
O14 -0.00017 0.00079 0.00306
O15 -0.00370 -0.00071 -0.00147
O16 0.00036 0.00159 -0.00122
O17 -0.00031 -0.00085 -0.00158
O18 0.00116 0.00019 -0.00111
O19 -0.00114 0.00097 -0.00174
O20 0.00228 -0.00042 0.00010
O21 -0.35319 -0.13557 -0.19034
O22 0.00177 0.00220 0.00083
O23 0.01903 0.00163 -0.00462
O24 -0.00054 -0.00274 -0.00055
O25 0.00606 -0.00366 0.00269
O26 0.00075 -0.00208 -0.00338
O27 0.00065 -0.00146 -0.00058
O28 0.00060 0.00103 0.00085
O29 0.00520 0.00239 0.00128
O30 -0.00072 -0.00286 -0.00006
O31 0.00081 0.00009 0.00156
O32 -0.00109 -0.00305 0.00309
O33 0.01015 0.00010 0.00329
O34 -0.00064 -0.00425 -0.00250
O35 0.00247 0.00146 0.00292
O36 0.00078 0.00044 -0.00074
Si1 -0.00171 0.00091 0.00022
Si2 0.00427 0.00200 0.00101
Si3 0.00042 0.00058 0.00073
Si4 -0.00040 0.00076 -0.00070
Si5 0.00164 0.00264 -0.00519
Si6 0.00025 -0.00236 -0.00009
Si7 0.25830 0.11503 0.13226
Si8 -0.02605 -0.00439 -0.00434
Si9 -0.01050 -0.01001 -0.00346
Si10 0.00226 0.00517 -0.00005
Si11 -0.00376 -0.00252 -0.00373
Si12 -0.00327 -0.00104 -0.00047
Sr1 0.00301 -0.00229 -0.00193
Sr2 0.00239 0.00014 0.00167
Sr3 0.01886 -0.00556 0.01287
Sr4 -0.00058 -0.00282 -0.00098
Cd1 -0.00470 0.00511 -0.00386
Cd2 0.01028 -0.00294 -0.00030
Pb1 -0.00653 -0.00190 -0.00285
Pb2 -0.00233 -0.00001 0.00334
Pb3 0.00298 -0.00197 -0.00167
Pb4 0.00336 0.00478 0.00830
Pb5 -0.00060 0.00182 -0.00138
Pb6 -0.00471 -0.00094 0.00091

O21 moved by -0.01500 0.00001 0.00000
O1 -0.05671 -0.00831 -0.01586
O2 0.00436 -0.00190 0.00082
O3 -0.00117 -0.00107 0.00015
O4 0.00067 -0.00092 0.00106
O5 0.00102 0.00130 -0.00105
O6 -0.00203 -0.00287 -0.00599
O7 0.00240 -0.00682 -0.02876
O8 0.00029 -0.00465 -0.00115
O9 -0.01020 -0.02347 -0.00776
O10 0.00216 0.00207 -0.00016
O11 0.00067 -0.00017 0.00091
O12 -0.00118 -0.00009 -0.00010
O13 -0.00058 -0.00411 0.00177
O14 -0.00156 0.00002 -0.00002
O15 0.00273 0.00141 -0.00202
O16 -0.00085 0.00114 -0.00115
O17 0.00054 -0.00003 -0.00042
O18 0.00064 0.00026 0.00006
O19 0.00065 0.00028 0.00166
O20 -0.00177 -0.00085 -0.00001
O21 0.34079 0.12541 0.18031
O22 -0.00242 -0.00578 0.00298
O23 -0.02332 0.00323 0.00448
O24 -0.00167 0.00034 -0.00196
O25 -0.00438 0.00287 -0.00574
O26 0.00076 0.00014 0.00305
O27 0.00042 0.00113 -0.00009
O28 -0.00165 -0.00068 -0.00017
O29 -0.00701 -0.00271 -0.00020
O30 0.00086 0.00382 0.00139
O31 0.00017 -0.00081 0.00198
O32 -0.00104 0.00233 0.00224
O33 -0.01121 0.00121 -0.00592
O34 0.00130 0.00785 -0.00132
O35 -0.00261 -0.00242 -0.00423
O36 -0.00022 0.00100 -0.00049
Si1 0.00210 0.00059 0.00372
Si2 -0.00266 0.00126 0.00127
Si3 -0.00151 -0.00237 -0.00094
Si4 0.00148 0.00101 0.00090
Si5 -0.00429 -0.00259 -0.00029
Si6 -0.00287 0.00131 -0.00422
Si7 -0.24018 -0.10355 -0.11398
Si8 0.02853 0.00529 0.00849
Si9 0.00958 0.00773 0.00365
Si10 -0.00128 -0.00291 -0.00014
Si11 0.00336 0.00102 -0.00022
Si12 0.00168 -0.00223 -0.00183
Sr1 -0.00316 0.00098 0.00309
Sr2 -0.00224 0.00119 -0.00282
Sr3 -0.02125 0.00980 -0.01320
Sr4 0.00217 -0.00072 0.00029
Cd1 0.00276 0.00058 0.00499
Cd2 -0.00836 -0.00278 -0.00083
Pb1 0.00622 -0.00237 -0.00145
Pb2 0.00207 0.00333 -0.00063
Pb3 -0.00270 -0.00135 -0.00104
Pb4 -0.00358 -0.00046 -0.00353
Pb5 0.00343 0.00103 -0.00229
Pb6 0.00187 -0.00197 0.00273

O21 moved by -0.00265 0.01476 0.00001
O1 -0.01124 -0.00847 -0.00352
O2 0.00190 0.00337 -0.00269
O3 0.00110 -0.00066 0.00003
O4 0.00034 -0.00046 0.00222
O5 -0.00085 0.00025 -0.00040
O6 0.00393 -0.00209 0.00331
O7 0.00822 -0.01274 0.00486
O8 0.00314 -0.00322 -0.00170
O9 0.02963 0.02775 0.01209
O10 -0.00003 0.00579 -0.00009
O11 -0.00090 0.00034 0.00060
O12 -0.00010 0.00096 0.00224
O13 0.00673 0.00811 -0.00100
O14 -0.00021 0.00129 0.00320
O15 0.00054 0.00176 -0.00538
O16 0.00000 0.00183 -0.00140
O17 0.00038 0.00239 0.00020
O18 0.00011 0.00456 -0.00078
O19 -0.00052 0.00042 -0.00106
O20 -0.00009 -0.00080 0.00027
O21 -0.06658 -0.14152 -0.05672
O22 0.00147 0.00486 0.00076
O23 -0.00528 -0.00046 0.00143
O24 -0.00271 -0.00158 -0.00364
O25 -0.00211 0.00296 -0.00417
O26 -0.00399 -0.00180 0.00658
O27 0.00108 0.00067 -0.00025
O28 -0.00010 0.00156 0.00075
O29 0.00285 -0.00213 0.00070
O30 -0.00283 0.00616 0.00095
O31 -0.00051 0.00027 0.00385
O32 -0.00721 0.00783 -0.00108
O33 0.00044 0.00019 -0.00118
O34 -0.00225 0.00268 0.00225
O35 0.00225 0.00196 0.00324
O36 -0.00060 0.00232 -0.00004
Si1 -0.00026 0.00028 0.00400
Si2 0.00129 0.00110 0.00376
Si3 -0.00033 -0.00227 -0.00186
Si4 0.00078 -0.00102 -0.00099
Si5 0.00216 -0.00655 0.00407
Si6 -0.00547 -0.00547 0.00301
Si7 0.06682 0.10270 0.05410
Si8 0.00394 0.00350 0.00197
Si9 -0.01312 -0.01146 -0.00409
Si10 0.00266 -0.00696 -0.00338
Si11 -0.00229 -0.00235 -0.00345
Si12 0.00295 -0.00358 -0.00310
Sr1 0.00042 -0.00224 -0.00259
Sr2 0.00089 -0.00613 0.00076
Sr3 -0.01192 0.01391 -0.00846
Sr4 0.00088 -0.00237 -0.00036
Cd1 -0.00215 0.00489 0.00067
Cd2 -0.00241 -0.00014 -0.00364
Pb1 0.00128 -0.00287 -0.00148
Pb2 -0.00065 0.00307 0.00236
Pb3 -0.00061 -0.00104 -0.00334
Pb4 -0.00031 0.01686 -0.00003
Pb5 0.00144 -0.00436 -0.00255
Pb6 -0.00198 -0.00183 0.00017

O21 moved by 0.00265 -0.01476 -0.00001
O1 0.00885 0.01153 0.00164
O2 0.00020 -0.00654 0.00456
O3 0.00110 -0.00011 0.00179
O4 0.00015 -0.00227 0.00013
O5 -0.00070 0.00170 0.00074
O6 -0.00618 0.00288 -0.00521
O7 -0.00630 0.01328 -0.01058
O8 0.00093 -0.00159 0.00192
O9 -0.02886 -0.02884 -0.01232
O10 -0.00022 -0.00427 0.00051
O11 0.00033 -0.00178 0.00060
O12 -0.00014 -0.00008 -0.00026
O13 -0.00575 -0.00950 0.00380
O14 -0.00153 -0.00049 -0.00019
O15 -0.00152 -0.00105 0.00183
O16 -0.00050 0.00089 -0.00099
O17 -0.00015 -0.00329 -0.00223
O18 0.00167 -0.00414 -0.00026
O19 0.00001 0.00085 0.00093
O20 0.00060 -0.00046 -0.00017
O21 0.06787 0.14627 0.06048
O22 -0.00210 -0.00841 0.00306
O23 0.00116 0.00530 -0.00158
O24 0.00053 -0.00077 0.00116
O25 0.00383 -0.00376 0.00112
O26 0.00560 -0.00011 -0.00702
O27 -0.00002 -0.00102 -0.00045
O28 -0.00097 -0.00122 -0.00008
O29 -0.00462 0.00163 0.00037
O30 0.00292 -0.00517 0.00038
O31 0.00150 -0.00099 -0.00035
O32 0.00526 -0.00870 0.00650
O33 -0.00154 0.00105 -0.00160
O34 0.00287 0.00087 -0.00599
O35 -0.00236 -0.00293 -0.00454
O36 0.00117 -0.00089 -0.00120
Si1 0.00064 0.00122 -0.00002
Si2 0.00034 0.00215 -0.00142
Si3 -0.00074 0.00052 0.00171
Si4 0.00029 0.00280 0.00122
Si5 -0.00490 0.00662 -0.00966
Si6 0.00295 0.00445 -0.00739
Si7 -0.06285 -0.10404 -0.04810
Si8 -0.00123 -0.00234 0.00236
Si9 0.01211 0.00923 0.00426
Si10 -0.00163 0.00924 0.00313
Si11 0.00192 0.00086 -0.00047
Si12 -0.00459 0.00033 0.00081
Sr1 -0.00057 0.00098 0.00376
Sr2 -0.00078 0.00747 -0.00188
Sr3 0.00975 -0.01025 0.00855
Sr4 0.00070 -0.00118 -0.00032
Cd1 0.00020 0.00075 0.00052
Cd2 0.00453 -0.00680 0.00161
Pb1 -0.00160 -0.00155 -0.00283
Pb2 0.00037 0.00025 0.00035
Pb3 0.00090 -0.00229 0.00066
Pb4 0.00052 -0.01253 0.00424
Pb5 0.00143 0.00727 -0.00108
Pb6 -0.00085 -0.00101 0.00351

O21 moved by -0.00006 -0.00473 0.01423
O1 -0.00171 0.00415 -0.01048
O2 0.00085 -0.00682 0.00080
O3 0.00106 -0.00099 0.00452
O4 -0.00002 0.00012 0.00295
O5 -0.00154 -0.00082 0.00526
O6 0.00318 0.00476 0.00607
O7 0.02598 0.01838 0.03742
O8 0.00069 -0.00572 -0.00212
O9 -0.00732 -0.00734 -0.01267
O10 0.00050 0.00065 -0.00151
O11 -0.00054 -0.00164 0.00405
O12 0.00074 0.00179 0.00531
O13 0.00174 0.00012 -0.00302
O14 0.00025 0.00169 0.00528
O15 -0.00211 -0.00368 0.00547
O16 -0.00037 0.00011 -0.00015
O17 0.00032 0.00051 0.00039
O18 0.00069 -0.00025 -0.00240
O19 0.00005 -0.00024 0.00400
O20 0.00072 0.00007 0.00068
O21 -0.13203 -0.03392 -0.17834
O22 -0.00080 -0.00258 0.00097
O23 -0.00039 0.00418 -0.00739
O24 0.00005 -0.00316 -0.00245
O25 0.00504 -0.00494 0.00486
O26 -0.00360 0.00112 0.00583
O27 0.00037 -0.00071 0.00214
O28 0.00057 0.00201 0.00174
O29 -0.00176 0.00154 -0.00104
O30 0.00104 -0.00261 -0.00391
O31 -0.00055 0.00086 0.00523
O32 -0.00189 -0.00001 -0.00140
O33 -0.00368 0.00381 -0.00459
O34 -0.00062 0.00860 -0.00493
O35 -0.00042 0.00017 -0.00261
O36 -0.00060 0.00226 0.00058
Si1 0.00161 0.00218 -0.00458
Si2 0.00037 0.00345 -0.00721
Si3 -0.00030 -0.00219 -0.00319
Si4 0.00057 0.00048 -0.00447
Si5 -0.00470 0.00374 0.00098
Si6 0.00100 0.00261 0.00293
Si7 0.09573 0.03585 0.12588
Si8 0.00079 -0.00061 0.00794
Si9 0.00296 -0.00044 0.00253
Si10 0.00033 -0.00130 0.00750
Si11 -0.00425 -0.00409 -0.00578
Si12 0.00240 -0.00416 -0.00398
Sr1 0.00042 -0.00709 -0.00375
Sr2 0.00100 0.00350 0.00008
Sr3 0.00999 -0.00598 0.01665
Sr4 0.00091 -0.00075 -0.00244
Cd1 -0.00633 0.00840 -0.00594
Cd2 0.00104 -0.01062 0.00370
Pb1 0.00013 -0.00150 0.00074
Pb2 0.00133 0.00370 -0.00240
Pb3 0.00034 -0.00233 -0.00652
Pb4 0.01203 -0.00189 0.01855
Pb5 0.00014 0.00289 -0.00054
Pb6 -0.00142 -0.00533 -0.00125

O21 moved by 0.00006 0.00473 -0.01423
O1 -0.00081 -0.00115 0.00854
O2 0.00126 0.00367 0.00100
O3 0.00113 0.00021 -0.00271
O4 0.00051 -0.00285 -0.00059
O5 -0.00001 0.00276 -0.00491
O6 -0.00542 -0.00404 -0.00797
O7 -0.02334 -0.01716 -0.04195
O8 0.00338 0.00086 0.00227
O9 0.00731 0.00549 0.01219
O10 -0.00074 0.00088 0.00189
O11 -0.00003 0.00022 -0.00282
O12 -0.00096 -0.00088 -0.00330
O13 -0.00066 -0.00139 0.00578
O14 -0.00200 -0.00088 -0.00227
O15 0.00114 0.00445 -0.00904
O16 -0.00012 0.00262 -0.00221
O17 -0.00010 -0.00140 -0.00237
O18 0.00110 0.00069 0.00134
O19 -0.00057 0.00150 -0.00411
O20 -0.00022 -0.00133 -0.00057
O21 0.13443 0.03391 0.18111
O22 0.00014 -0.00104 0.00286
O23 -0.00370 0.00065 0.00721
O24 -0.00225 0.00078 -0.00008
O25 -0.00335 0.00419 -0.00794
O26 0.00519 -0.00309 -0.00623
O27 0.00068 0.00039 -0.00281
O28 -0.00163 -0.00168 -0.00106
O29 -0.00010 -0.00201 0.00207
O30 -0.00090 0.00357 0.00528
O31 0.00155 -0.00158 -0.00172
O32 -0.00019 -0.00071 0.00675
O33 0.00251 -0.00250 0.00174
O34 0.00129 -0.00502 0.00107
O35 0.00028 -0.00115 0.00121
O36 0.00117 -0.00083 -0.00180
Si1 -0.00121 -0.00068 0.00852
Si2 0.00125 -0.00020 0.00954
Si3 -0.00077 0.00040 0.00297
Si4 0.00050 0.00129 0.00466
Si5 0.00198 -0.00369 -0.00643
Si6 -0.00357 -0.00365 -0.00722
Si7 -0.09126 -0.03417 -0.12125
Si8 0.00195 0.00172 -0.00349
Si9 -0.00382 -0.00172 -0.00224
Si10 0.00064 0.00360 -0.00770
Si11 0.00389 0.00261 0.00185
Si12 -0.00403 0.00091 0.00167
Sr1 -0.00056 0.00574 0.00493
Sr2 -0.00089 -0.00218 -0.00128
Sr3 -0.01282 0.01017 -0.01687
Sr4 0.00068 -0.00278 0.00179
Cd1 0.00432 -0.00267 0.00710
Cd2 0.00091 0.00485 -0.00490
Pb1 -0.00041 -0.00289 -0.00502
Pb2 -0.00164 -0.00040 0.00510
Pb3 -0.00007 -0.00097 0.00385
Pb4 -0.01236 0.00618 -0.01324
Pb5 0.00272 -0.00004 -0.00318
Pb6 -0.00141 0.00243 0.00494

O22 moved by 0.01500 -0.00001 0.00000
O1 -0.00578 0.00173 -0.00105
O2 0.00545 -0.00149 0.00058
O3 0.00001 -0.00059 0.00005
O4 0.00027 -0.00069 0.00020
O5 -0.00095 0.00104 0.00024
O6 -0.00086 0.00082 -0.00113
O7 0.00147 0.00232 -0.00509
O8 0.00210 0.00199 0.00159
O9 0.00262 0.03035 -0.00702
O10 0.00765 0.00195 -0.00283
O11 0.00064 -0.00146 0.00047
O12 -0.00079 0.00024 0.00121
O13 0.00526 0.00415 0.00105
O14 -0.00082 0.00066 0.00143
O15 0.00017 0.00289 0.00100
O16 -0.00368 0.00162 -0.00009
O17 0.01127 0.00213 -0.00488
O18 0.00796 -0.00065 0.00164
O19 0.00118 0.00065 -0.00010
O20 -0.00050 -0.00077 0.00009
O21 0.00320 0.00340 0.00151
O22 -0.08199 0.00588 -0.01586
O23 -0.00077 -0.00079 -0.00030
O24 -0.00205 -0.00395 -0.00318
O25 0.00099 -0.00497 -0.00565
O26 0.00082 -0.00124 0.00054
O27 0.00080 0.00011 -0.00125
O28 -0.00190 0.00112 -0.00067
O29 0.00328 -0.02784 0.00725
O30 0.00781 0.00015 0.00294
O31 0.00032 -0.00060 0.00187
O32 0.00697 -0.00973 0.00309
O33 -0.00076 -0.00149 0.00049
O34 0.00201 0.00239 -0.00175
O35 -0.01317 -0.00101 -0.00062
O36 -0.00039 -0.00021 0.00078
Si1 -0.00039 0.00049 0.00514
Si2 -0.00040 0.00207 -0.00109
Si3 -0.00140 -0.00041 0.00318
Si4 0.00315 0.00134 -0.00044
Si5 -0.00747 0.00533 0.00395
Si6 -0.00882 -0.00561 -0.00667
Si7 0.00256 -0.00949 0.00469
Si8 0.00245 0.01015 0.00121
Si9 0.05506 -0.01105 0.01000
Si10 -0.00935 -0.00002 -0.00109
Si11 0.00008 -0.00166 -0.00194
Si12 -0.00039 -0.00062 -0.00138
Sr1 -0.00008 -0.00114 0.00224
Sr2 0.00766 0.00282 0.00069
Sr3 -0.00341 0.00213 -0.00014
Sr4 0.00280 -0.00171 -0.00029
Cd1 0.00014 0.00360 0.00134
Cd2 -0.00279 -0.00346 -0.00214
Pb1 0.01107 0.00001 -0.00073
Pb2 0.00258 0.00150 0.00123
Pb3 -0.00064 -0.00219 -0.00135
Pb4 -0.00189 0.00114 0.00244
Pb5 -0.00760 0.00011 0.00405
Pb6 -0.00078 -0.00141 0.00057

O22 moved by -0.01500 0.00001 0.00000
O1 0.00368 0.00137 -0.00074
O2 -0.00335 -0.00158 0.00123
O3 0.00218 -0.00019 0.00176
O4 0.00021 -0.00202 0.00212
O5 -0.00060 0.00090 0.00012
O6 -0.00135 -0.00004 -0.00071
O7 0.00061 -0.00154 -0.00029
O8 0.00195 -0.00680 -0.00136
O9 -0.00225 -0.03195 0.00661
O10 -0.00797 -0.00042 0.00331
O11 -0.00120 0.00002 0.00073
O12 0.00057 0.00067 0.00076
O13 -0.00411 -0.00536 0.00170
O14 -0.00093 0.00014 0.00157
O15 -0.00115 -0.00222 -0.00455
O16 0.00320 0.00111 -0.00224
O17 -0.01097 -0.00294 0.00276
O18 -0.00610 0.00107 -0.00262
O19 -0.00169 0.00061 -0.00002
O20 0.00101 -0.00049 0.00002
O21 -0.00098 -0.00097 0.00102
O22 0.08255 -0.01153 0.02285
O23 -0.00334 0.00563 0.00011
O24 -0.00011 0.00159 0.00070
O25 0.00074 0.00409 0.00257
O26 0.00075 -0.00069 -0.00093
O27 0.00024 -0.00045 0.00053
O28 0.00082 -0.00076 0.00133
O29 -0.00512 0.02723 -0.00616
O30 -0.00770 0.00077 -0.00155
O31 0.00068 -0.00012 0.00163
O32 -0.00918 0.00915 0.00226
O33 -0.00033 0.00280 -0.00326
O34 -0.00137 0.00115 -0.00204
O35 0.01299 0.00028 -0.00107
O36 0.00098 0.00166 -0.00203
Si1 0.00079 0.00101 -0.00115
Si2 0.00202 0.00119 0.00343
Si3 0.00033 -0.00137 -0.00325
Si4 -0.00209 0.00046 0.00067
Si5 0.00478 -0.00535 -0.00955
Si6 0.00624 0.00451 0.00226
Si7 0.00010 0.00928 0.00082
Si8 0.00013 -0.00923 0.00312
Si9 -0.05635 0.01130 -0.01166
Si10 0.01036 0.00237 0.00086
Si11 -0.00045 0.00014 -0.00198
Si12 -0.00125 -0.00266 -0.00090
Sr1 -0.00013 -0.00020 -0.00106
Sr2 -0.00861 -0.00164 -0.00276
Sr3 0.00183 0.00145 0.00079
Sr4 -0.00121 -0.00177 -0.00034
Cd1 -0.00214 0.00209 -0.00018
Cd2 0.00479 -0.00230 0.00101
Pb1 -0.01141 -0.00461 -0.00361
Pb2 -0.00287 0.00181 0.00146
Pb3 0.00093 -0.00113 -0.00134
Pb4 0.00221 0.00322 0.00186
Pb5 0.01063 0.00275 -0.00780
Pb6 -0.00195 -0.00150 0.00316

O22 moved by -0.00265 0.01476 0.00001
O1 -0.00724 0.01627 0.00117
O2 0.00020 -0.00243 0.00224
O3 0.00096 0.00011 0.00198
O4 -0.00018 -0.00253 0.00041
O5 -0.00064 0.00149 0.00109
O6 -0.00049 0.00081 -0.00217
O7 0.00197 0.00672 -0.00710
O8 0.01076 -0.00350 0.00616
O9 0.02198 0.04918 -0.01254
O10 -0.00124 -0.00547 0.00097
O11 -0.00030 -0.00026 0.00053
O12 0.00019 0.00059 -0.00089
O13 0.00550 -0.00389 -0.00090
O14 -0.00051 -0.00097 -0.00001
O15 0.00003 0.00024 -0.00117
O16 -0.00001 -0.00107 0.00078
O17 -0.00274 -0.00283 0.00021
O18 -0.00005 -0.00546 -0.00091
O19 -0.00023 0.00124 0.00068
O20 0.00036 -0.00024 -0.00347
O21 0.00465 0.00813 0.00286
O22 0.02237 -0.41871 0.19804
O23 0.00008 0.02211 0.00365
O24 -0.00693 -0.00089 0.00611
O25 0.00075 0.00034 -0.00117
O26 0.00026 -0.00007 -0.00180
O27 0.00011 0.00069 -0.00086
O28 0.00013 -0.00212 -0.00076
O29 -0.02452 0.04788 -0.01239
O30 0.00010 -0.00101 0.00080
O31 0.00025 -0.00136 0.00018
O32 -0.01194 0.00185 0.00206
O33 -0.00183 0.00744 -0.00326
O34 0.00063 0.00303 -0.00211
O35 -0.00010 0.00004 -0.02411
O36 0.00039 -0.00075 -0.00281
Si1 0.00045 -0.00062 0.00119
Si2 0.00056 0.00072 0.00068
Si3 -0.00033 -0.00104 -0.00056
Si4 -0.00034 0.00513 0.00350
Si5 0.00620 0.00632 -0.00823
Si6 -0.00747 0.00777 -0.00223
Si7 0.00291 -0.02583 0.00519
Si8 0.00901 -0.03136 0.00062
Si9 -0.01613 0.28143 -0.15196
Si10 0.00159 0.00554 0.00176
Si11 -0.00223 0.00024 0.00154
Si12 0.00116 -0.00158 0.00228
Sr1 -0.00366 -0.00050 0.00431
Sr2 -0.00516 0.01184 -0.00335
Sr3 -0.00256 -0.00103 0.00024
Sr4 0.00058 0.00366 -0.00386
Cd1 -0.00038 -0.00167 -0.00088
Cd2 0.00249 -0.00551 0.00245
Pb1 -0.00472 0.02747 -0.00613
Pb2 0.00007 -0.00030 -0.00131
Pb3 0.00026 -0.00075 -0.00081
Pb4 -0.00423 -0.00298 0.00013
Pb5 0.00558 0.01134 -0.00349
Pb6 0.00363 -0.00291 0.00743

O22 moved by 0.00265 -0.01476 -0.00001
O1 0.00503 -0.01311 -0.00294
O2 0.00190 -0.00068 -0.00045
O3 0.00125 -0.00088 -0.00011
O4 0.00066 -0.00022 0.00197
O5 -0.00093 0.00046 -0.00069
O6 -0.00170 -0.00004 0.00031
O7 0.00010 -0.00596 0.00180
O8 -0.00658 -0.00145 -0.00591
O9 -0.02229 -0.05120 0.01241
O10 0.00105 0.00696 -0.00061
O11 -0.00027 -0.00116 0.00072
O12 -0.00043 0.00031 0.00290
O13 -0.00437 0.00253 0.00365
O14 -0.00123 0.00177 0.00303
O15 -0.00102 0.00052 -0.00233
O16 -0.00049 0.00382 -0.00304
O17 0.00293 0.00185 -0.00213
O18 0.00182 0.00588 -0.00016
O19 -0.00029 0.00003 -0.00077
O20 0.00015 -0.00103 0.00352
O21 -0.00248 -0.00577 -0.00036
O22 -0.02327 0.43437 -0.21361
O23 -0.00401 -0.01711 -0.00383
O24 0.00464 -0.00154 -0.00853
O25 0.00099 -0.00108 -0.00182
O26 0.00129 -0.00186 0.00140
O27 0.00095 -0.00101 0.00019
O28 -0.00118 0.00242 0.00142
O29 0.02326 -0.04907 0.01384
O30 0.00002 0.00202 0.00046
O31 0.00074 0.00063 0.00332
O32 0.00968 -0.00262 0.00328
O33 0.00075 -0.00614 0.00062
O34 0.00001 0.00060 -0.00170
O35 -0.00012 -0.00059 0.02246
O36 0.00017 0.00214 0.00156
Si1 -0.00007 0.00210 0.00270
Si2 0.00108 0.00251 0.00159
Si3 -0.00074 -0.00074 0.00028
Si4 0.00141 -0.00326 -0.00332
Si5 -0.00888 -0.00608 0.00273
Si6 0.00493 -0.00866 -0.00204
Si7 -0.00016 0.02575 0.00029
Si8 -0.00641 0.03232 0.00362
Si9 0.01540 -0.30618 0.17080
Si10 -0.00063 -0.00334 -0.00193
Si11 0.00182 -0.00172 -0.00543
Si12 -0.00277 -0.00165 -0.00453
Sr1 0.00348 -0.00087 -0.00316
Sr2 0.00530 -0.01044 0.00222
Sr3 0.00095 0.00452 0.00050
Sr4 0.00100 -0.00711 0.00321
Cd1 -0.00161 0.00735 0.00195
Cd2 -0.00047 -0.00017 -0.00354
Pb1 0.00447 -0.02792 0.00195
Pb2 -0.00036 0.00355 0.00401
Pb3 0.00003 -0.00255 -0.00188
Pb4 0.00448 0.00732 0.00411
Pb5 -0.00259 -0.00843 -0.00021
Pb6 -0.00639 -0.00005 -0.00378

O22 moved by -0.00006 -0.00473 0.01423
O1 0.00191 -0.00596 -0.00232
O2 0.00142 -0.00056 -0.00086
O3 0.00130 0.00036 0.00321
O4 0.00128 -0.00168 0.00513
O5 -0.00096 0.00097 0.00179
O6 -0.00128 -0.00015 0.00049
O7 0.00011 -0.00317 -0.00140
O8 0.00088 0.00315 -0.00383
O9 -0.00972 -0.02591 -0.00407
O10 -0.00373 0.00322 -0.00138
O11 -0.00041 -0.00116 0.00283
O12 -0.00090 -0.00220 0.00812
O13 -0.00181 -0.00144 -0.00184
O14 -0.00032 0.00103 0.00507
O15 -0.00026 0.00270 0.00011
O16 -0.00165 0.00429 0.00964
O17 -0.00177 -0.00403 0.00527
O18 0.00360 0.00229 -0.00226
O19 -0.00014 0.00061 0.00093
O20 -0.00002 -0.00118 0.00180
O21 -0.00119 -0.00246 -0.00066
O22 -0.02124 0.34198 -0.28239
O23 -0.00242 -0.00660 -0.00241
O24 0.00025 0.00272 -0.00521
O25 0.00062 0.00254 0.00178
O26 0.00119 -0.00160 0.00126
O27 0.00154 -0.00162 0.00284
O28 -0.00108 -0.00144 0.00282
O29 0.01040 -0.02290 -0.00206
O30 -0.00187 0.00286 -0.00705
O31 -0.00024 0.00009 0.00555
O32 0.00354 -0.00241 -0.00163
O33 0.00034 -0.00315 -0.00143
O34 0.00025 0.00118 -0.00388
O35 0.00423 -0.02966 0.04855
O36 0.00027 -0.00150 0.00284
Si1 0.00035 0.00174 -0.00151
Si2 0.00038 0.00157 -0.00143
Si3 -0.00149 -0.00013 -0.00779
Si4 0.00150 0.00444 -0.01041
Si5 -0.00086 -0.00650 0.00330
Si6 -0.00241 -0.00622 0.00313
Si7 0.00170 0.01296 0.00229
Si8 -0.00294 0.01611 0.00359
Si9 0.00920 -0.26701 0.22471
Si10 0.00060 0.00267 0.00691
Si11 0.00107 0.00134 -0.00614
Si12 -0.00178 0.00100 -0.00512
Sr1 0.00643 0.00178 -0.00518
Sr2 0.00562 -0.00214 0.01048
Sr3 0.00009 0.00080 0.00186
Sr4 0.00071 -0.00986 -0.00614
Cd1 -0.00102 0.00512 -0.00105
Cd2 0.00063 0.00023 -0.00057
Pb1 0.00226 -0.00891 0.00918
Pb2 -0.00024 -0.00213 0.00019
Pb3 -0.00023 -0.00273 -0.00304
Pb4 0.00174 0.00413 0.00359
Pb5 0.00824 -0.00121 0.00097
Pb6 -0.01165 0.00377 -0.00717

O22 moved by 0.00006 0.00473 -0.01423
O1 -0.00403 0.00907 0.00052
O2 0.00069 -0.00252 0.00264
O3 0.00090 -0.00114 -0.00137
O4 -0.00077 -0.00103 -0.00274
O5 -0.00060 0.00095 -0.00142
O6 -0.00091 0.00092 -0.00230
O7 0.00195 0.00392 -0.00400
O8 0.00319 -0.00804 0.00398
O9 0.00997 0.02447 0.00347
O10 0.00349 -0.00166 0.00174
O11 -0.00017 -0.00028 -0.00159
O12 0.00068 0.00308 -0.00609
O13 0.00288 0.00015 0.00463
O14 -0.00141 -0.00021 -0.00202
O15 -0.00073 -0.00199 -0.00363
O16 0.00117 -0.00167 -0.01215
O17 0.00198 0.00314 -0.00725
O18 -0.00181 -0.00183 0.00119
O19 -0.00037 0.00065 -0.00104
O20 0.00053 -0.00007 -0.00167
O21 0.00339 0.00485 0.00317
O22 0.02001 -0.32095 0.27376
O23 -0.00166 0.01145 0.00220
O24 -0.00246 -0.00515 0.00267
O25 0.00112 -0.00335 -0.00480
O26 0.00036 -0.00033 -0.00161
O27 -0.00047 0.00126 -0.00350
O28 0.00004 0.00179 -0.00213
O29 -0.01219 0.02253 0.00295
O30 0.00201 -0.00191 0.00841
O31 0.00122 -0.00079 -0.00202
O32 -0.00559 0.00162 0.00704
O33 -0.00142 0.00443 -0.00138
O34 0.00039 0.00238 0.00005
O35 -0.00428 0.02795 -0.04861
O36 0.00029 0.00296 -0.00408
Si1 0.00003 -0.00022 0.00543
Si2 0.00126 0.00170 0.00373
Si3 0.00041 -0.00163 0.00755
Si4 -0.00043 -0.00268 0.01061
Si5 -0.00189 0.00658 -0.00876
Si6 -0.00010 0.00519 -0.00742
Si7 0.00099 -0.01308 0.00324
Si8 0.00551 -0.01515 0.00076
Si9 -0.00916 0.24096 -0.21236
Si10 0.00040 -0.00043 -0.00711
Si11 -0.00145 -0.00286 0.00217
Si12 0.00015 -0.00429 0.00280
Sr1 -0.00650 -0.00310 0.00633
Sr2 -0.00604 0.00336 -0.01196
Sr3 -0.00167 0.00275 -0.00120
Sr4 0.00087 0.00624 0.00546
Cd1 -0.00098 0.00061 0.00221
Cd2 0.00137 -0.00593 -0.00059
Pb1 -0.00258 0.00469 -0.01350
Pb2 -0.00005 0.00548 0.00249
Pb3 0.00052 -0.00060 0.00034
Pb4 -0.00143 0.00026 0.00071
Pb5 -0.00531 0.00410 -0.00475
Pb6 0.00868 -0.00660 0.01080

O27 moved by 0.01500 -0.00001 0.00000
O1 -0.00017 0.00181 -0.00045
O2 0.00093 -0.00177 0.00074
O3 0.01391 0.03089 0.00502
O4 0.00401 0.02239 -0.00096
O5 0.00691 -0.00276 -0.00103
O6 -0.00371 0.00011 -0.00088
O7 0.00209 0.00013 -0.00334
O8 0.00119 -0.00280 0.00072
O9 0.00087 -0.00037 0.00033
O10 0.00001 0.00085 0.00014
O11 0.05768 -0.00688 0.00495
O12 0.01085 -0.00347 0.00244
O13 -0.00062 -0.00182 0.00207
O14 -0.00294 -0.00113 -0.00013
O15 0.00202 -0.00391 0.00281
O16 0.00536 0.00164 -0.00376
O17 0.00127 0.00967 0.01823
O18 -0.00007 -0.00070 0.00056
O19 -0.00014 -0.02263 -0.00121
O20 0.00192 -0.00079 0.00012
O21 0.00121 0.00177 0.00128
O22 -0.00003 -0.00216 0.00284
O23 -0.00338 0.00297 0.00007
O24 0.00003 -0.00055 0.00012
O25 -0.00837 0.01192 -0.01354
O26 0.00290 0.00032 0.00011
O27 -0.31340 -0.16404 -0.07140
O28 0.00191 -0.00809 -0.00358
O29 -0.00082 -0.00055 0.00155
O30 -0.00103 0.00027 0.00110
O31 0.00318 0.00105 0.00138
O32 -0.00007 -0.00010 0.00451
O33 -0.00063 0.00006 0.00160
O34 -0.00104 0.00220 -0.00237
O35 0.00361 -0.00063 0.00162
O36 0.00432 0.00108 -0.00098
Si1 0.05694 0.01399 0.00376
Si2 -0.00741 0.02525 -0.00413
Si3 0.18721 0.09536 0.05642
Si4 -0.01359 0.00553 0.00531
Si5 -0.00235 -0.00025 -0.00413
Si6 -0.00071 0.00047 -0.00253
Si7 0.00015 -0.00042 0.00280
Si8 0.00153 -0.00002 -0.00044
Si9 -0.00118 -0.00101 -0.00248
Si10 0.00159 0.00064 -0.00029
Si11 0.00288 0.00331 -0.00179
Si12 -0.00453 -0.00313 -0.00121
Sr1 -0.00576 -0.00336 0.00509
Sr2 -0.00371 0.00156 -0.00418
Sr3 0.00163 0.00149 -0.00001
Sr4 0.00113 -0.00406 -0.00142
Cd1 -0.00805 0.00243 -0.00214
Cd2 0.00149 -0.00567 -0.00314
Pb1 -0.00043 -0.00236 -0.00268
Pb2 -0.00959 -0.00080 0.00434
Pb3 0.00108 -0.00618 -0.00253
Pb4 0.00249 0.00220 0.00383
Pb5 0.00840 0.00595 0.00098
Pb6 0.00109 0.00505 -0.00011

O27 moved by -0.01500 0.00001 0.00000
O1 -0.00194 0.00127 -0.00134
O2 0.00117 -0.00131 0.00105
O3 -0.01171 -0.03205 -0.00330
O4 -0.00348 -0.02474 0.00327
O5 -0.00845 0.00461 0.00140
O6 0.00150 0.00068 -0.00095
O7 -0.00002 0.00060 -0.00204
O8 0.00289 -0.00204 -0.00053
O9 -0.00061 -0.00117 -0.00073
O10 -0.00027 0.00070 0.00024
O11 -0.05614 0.00533 -0.00367
O12 -0.01126 0.00447 -0.00052
O13 0.00169 0.00052 0.00069
O14 0.00120 0.00195 0.00315
O15 -0.00304 0.00455 -0.00631
O16 -0.00589 0.00103 0.00147
O17 -0.00113 -0.01048 -0.02003
O18 0.00186 0.00115 -0.00161
O19 -0.00066 0.02380 0.00099
O20 -0.00140 -0.00044 -0.00001
O21 0.00097 0.00061 0.00122
O22 -0.00060 -0.00141 0.00097
O23 -0.00070 0.00188 -0.00027
O24 -0.00222 -0.00183 -0.00263
O25 0.01033 -0.01244 0.01028
O26 -0.00134 -0.00224 -0.00047
O27 0.30079 0.15038 0.06524
O28 -0.00298 0.00855 0.00432
O29 -0.00097 0.00010 -0.00050
O30 0.00115 0.00068 0.00022
O31 -0.00219 -0.00174 0.00214
O32 -0.00200 -0.00065 0.00085
O33 -0.00045 0.00122 -0.00438
O34 0.00168 0.00136 -0.00146
O35 -0.00371 -0.00033 -0.00295
O36 -0.00375 0.00041 -0.00022
Si1 -0.05634 -0.01074 -0.00017
Si2 0.00931 -0.02154 0.00647
Si3 -0.17675 -0.08612 -0.05058
Si4 0.01469 -0.00387 -0.00522
Si5 -0.00033 0.00029 -0.00138
Si6 -0.00186 -0.00152 -0.00179
Si7 0.00254 0.00038 0.00273
Si8 0.00103 0.00106 0.00477
Si9 0.00018 -0.00126 0.00268
Si10 -0.00058 0.00163 0.00010
Si11 -0.00327 -0.00487 -0.00214
Si12 0.00289 -0.00018 -0.00110
Sr1 0.00562 0.00198 -0.00388
Sr2 0.00385 -0.00022 0.00299
Sr3 -0.00315 0.00203 0.00074
Sr4 0.00044 0.00047 0.00072
Cd1 0.00602 0.00332 0.00330
Cd2 0.00052 -0.00005 0.00199
Pb1 0.00011 -0.00201 -0.00162
Pb2 0.00919 0.00418 -0.00167
Pb3 -0.00077 0.00281 -0.00018
Pb4 -0.00215 0.00219 0.00044
Pb5 -0.00558 -0.00298 -0.00461
Pb6 -0.00398 -0.00793 0.00380

O27 moved by -0.00265 0.01476 0.00001
O1 -0.00111 0.00130 -0.00139
O2 0.00092 -0.00031 0.00157
O3 0.02303 0.02466 0.00602
O4 0.02819 0.04276 -0.00388
O5 -0.00241 0.00061 0.00086
O6 -0.00155 0.00373 0.00066
O7 0.00092 -0.00133 -0.00274
O8 0.00176 -0.00133 0.00186
O9 -0.00042 -0.00243 -0.00156
O10 -0.00010 0.00194 -0.00035
O11 -0.00432 -0.01856 0.00107
O12 -0.00436 -0.00267 0.00120
O13 -0.00055 -0.00155 0.00130
O14 -0.00225 0.00540 0.00283
O15 -0.00303 -0.00242 -0.00598
O16 -0.00020 -0.00474 -0.00069
O17 0.01415 -0.00161 0.01988
O18 0.00172 0.00260 -0.00261
O19 -0.03720 0.03943 -0.00082
O20 -0.00088 0.00311 0.00091
O21 -0.00020 0.00170 0.00088
O22 -0.00009 -0.00082 0.00054
O23 -0.00086 0.00266 -0.00107
O24 -0.00046 0.00023 0.00092
O25 0.00997 0.02214 -0.03138
O26 0.00208 0.00183 0.00053
O27 -0.10030 -0.47786 -0.00108
O28 -0.00922 0.00793 0.00636
O29 -0.00056 -0.00212 -0.00098
O30 0.00018 -0.00099 -0.00074
O31 0.00283 0.00328 0.00195
O32 -0.00031 0.00017 0.00411
O33 -0.00083 -0.00418 -0.00131
O34 0.00149 -0.00040 -0.00420
O35 -0.00668 0.00253 -0.00625
O36 -0.00002 0.00030 -0.00027
Si1 0.00569 0.25036 -0.02657
Si2 0.02302 0.01638 0.00866
Si3 0.05554 0.10225 0.02707
Si4 0.00735 0.00827 -0.00259
Si5 -0.00193 -0.00225 -0.00407
Si6 -0.00050 -0.00403 -0.00282
Si7 0.00174 0.00154 0.00341
Si8 0.00058 0.00233 0.00407
Si9 -0.00066 0.00069 0.00614
Si10 -0.00057 0.00088 0.00242
Si11 0.00135 -0.01012 -0.00270
Si12 -0.00268 -0.00493 -0.00228
Sr1 -0.00262 0.00154 0.00270
Sr2 -0.00202 0.00407 -0.00021
Sr3 0.00262 -0.00188 0.00603
Sr4 0.00068 -0.01014 -0.00362
Cd1 -0.00438 0.00752 -0.00461
Cd2 0.00113 -0.00587 -0.00312
Pb1 -0.00046 -0.00327 -0.00337
Pb2 -0.01044 0.00165 0.00530
Pb3 0.00218 -0.01947 -0.00305
Pb4 0.00053 0.00589 0.00010
Pb5 0.00497 0.01297 -0.00164
Pb6 0.00954 0.00068 0.00862

O27 moved by 0.00265 -0.01476 -0.00001
O1 -0.00100 0.00179 -0.00039
O2 0.00119 -0.00277 0.00020
O3 -0.02134 -0.02597 -0.00430
O4 -0.02701 -0.04488 0.00610
O5 0.00085 0.00141 -0.00048
O6 -0.00064 -0.00298 -0.00247
O7 0.00114 0.00208 -0.00261
O8 0.00233 -0.00351 -0.00171
O9 0.00067 0.00088 0.00116
O10 -0.00016 -0.00040 0.00073
O11 0.00302 0.01734 0.00011
O12 0.00413 0.00354 0.00084
O13 0.00166 0.00026 0.00144
O14 0.00051 -0.00463 0.00021
O15 0.00207 0.00323 0.00248
O16 -0.00029 0.00751 -0.00169
O17 -0.01396 0.00034 -0.02212
O18 0.00009 -0.00216 0.00153
O19 0.03776 -0.03942 0.00059
O20 0.00138 -0.00438 -0.00080
O21 0.00239 0.00067 0.00164
O22 -0.00054 -0.00275 0.00325
O23 -0.00322 0.00218 0.00090
O24 -0.00175 -0.00262 -0.00346
O25 -0.00841 -0.02323 0.02892
O26 -0.00052 -0.00379 -0.00086
O27 0.10141 0.50597 -0.00498
O28 0.00800 -0.00751 -0.00554
O29 -0.00123 0.00168 0.00202
O30 -0.00006 0.00196 0.00205
O31 -0.00183 -0.00401 0.00159
O32 -0.00178 -0.00092 0.00121
O33 -0.00024 0.00546 -0.00143
O34 -0.00083 0.00396 0.00039
O35 0.00648 -0.00347 0.00488
O36 0.00056 0.00109 -0.00096
Si1 -0.00918 -0.27704 0.03464
Si2 -0.02158 -0.01372 -0.00641
Si3 -0.05277 -0.10259 -0.02595
Si4 -0.00628 -0.00644 0.00283
Si5 -0.00075 0.00230 -0.00140
Si6 -0.00207 0.00299 -0.00146
Si7 0.00096 -0.00158 0.00210
Si8 0.00199 -0.00128 0.00025
Si9 -0.00033 -0.00297 -0.00589
Si10 0.00156 0.00142 -0.00260
Si11 -0.00174 0.00863 -0.00126
Si12 0.00105 0.00173 -0.00005
Sr1 0.00251 -0.00282 -0.00160
Sr2 0.00221 -0.00277 -0.00088
Sr3 -0.00422 0.00543 -0.00538
Sr4 0.00092 0.00663 0.00297
Cd1 0.00241 -0.00186 0.00577
Cd2 0.00087 0.00024 0.00201
Pb1 0.00015 -0.00109 -0.00091
Pb2 0.01025 0.00164 -0.00266
Pb3 -0.00191 0.01622 0.00032
Pb4 -0.00022 -0.00155 0.00417
Pb5 -0.00222 -0.01016 -0.00192
Pb6 -0.01241 -0.00333 -0.00512

O27 moved by -0.00006 -0.00473 0.01423
O1 -0.00044 0.00190 0.00048
O2 0.00090 -0.00170 0.00174
O3 0.00162 0.00355 -0.00807
O4 -0.01263 -0.02506 -0.00477
O5 -0.00136 0.00154 -0.00187
O6 -0.00102 0.00010 -0.00326
O7 0.00098 0.00091 -0.00191
O8 0.00198 -0.00231 0.00129
O9 0.00078 -0.00048 0.00170
O10 -0.00002 -0.00017 0.00164
O11 -0.00556 0.00646 -0.01108
O12 0.00364 0.00088 -0.00272
O13 0.00043 0.00139 0.00525
O14 -0.00005 -0.00254 -0.00370
O15 0.00039 0.00061 -0.00299
O16 -0.00248 0.00321 -0.00262
O17 0.01615 0.01890 0.01471
O18 -0.00020 -0.00216 0.00296
O19 0.00379 -0.00214 -0.01013
O20 0.00005 -0.00153 -0.00119
O21 0.00128 0.00105 0.00386
O22 -0.00125 -0.00272 0.00522
O23 -0.00212 0.00194 0.00307
O24 -0.00089 -0.00120 -0.00048
O25 -0.00941 -0.04017 0.02283
O26 0.00057 -0.00095 -0.00200
O27 -0.01208 0.15967 -0.11995
O28 -0.00165 0.00324 -0.00224
O29 -0.00140 -0.00079 0.00371
O30 0.00110 0.00010 0.00523
O31 -0.00039 -0.00164 0.00002
O32 -0.00019 -0.00013 0.00503
O33 0.00060 0.00229 0.00253
O34 -0.00091 0.00124 0.00092
O35 0.00725 -0.00307 0.00620
O36 0.00049 0.00106 -0.00252
Si1 -0.00409 -0.11764 0.06601
Si2 -0.00344 -0.00209 0.00326
Si3 0.02173 -0.00653 0.05865
Si4 0.00179 -0.00119 0.00779
Si5 -0.00104 0.00099 -0.00493
Si6 -0.00144 0.00170 -0.00582
Si7 0.00085 -0.00038 0.00121
Si8 0.00151 0.00072 -0.00294
Si9 -0.00009 -0.00095 -0.00798
Si10 0.00173 0.00237 -0.00617
Si11 -0.00155 -0.00126 0.00265
Si12 0.00016 -0.00115 0.00155
Sr1 0.00086 -0.00089 0.00045
Sr2 -0.00284 0.00138 -0.00263
Sr3 -0.00489 0.00570 -0.00451
Sr4 0.00029 0.00110 0.00073
Cd1 -0.00251 0.00011 0.00190
Cd2 0.00076 -0.00688 -0.00242
Pb1 -0.00011 -0.00287 -0.00340
Pb2 0.00725 0.00283 0.00443
Pb3 0.00009 0.00509 0.00156
Pb4 0.00223 0.00004 -0.00241
Pb5 0.00608 -0.00397 -0.01435
Pb6 -0.01126 0.00248 0.00046

O27 moved by 0.00006 0.00473 -0.01423
O1 -0.00168 0.00118 -0.00228
O2 0.00122 -0.00139 0.00005
O3 0.00060 -0.00426 0.00988
O4 0.01324 0.02253 0.00724
O5 -0.00026 0.00043 0.00224
O6 -0.00117 0.00066 0.00142
O7 0.00110 -0.00016 -0.00343
O8 0.00209 -0.00253 -0.00110
O9 -0.00053 -0.00107 -0.00211
O10 -0.00023 0.00173 -0.00125
O11 0.00460 -0.00790 0.01231
O12 -0.00390 -0.00001 0.00479
O13 0.00066 -0.00266 -0.00249
O14 -0.00168 0.00338 0.00680
O15 -0.00140 0.00014 -0.00059
O16 0.00197 -0.00047 0.00025
O17 -0.01572 -0.01949 -0.01660
O18 0.00202 0.00263 -0.00405
O19 -0.00444 0.00366 0.00992
O20 0.00045 0.00025 0.00129
O21 0.00093 0.00133 -0.00136
O22 0.00061 -0.00083 -0.00143
O23 -0.00196 0.00290 -0.00327
O24 -0.00131 -0.00118 -0.00203
O25 0.01086 0.03829 -0.02526
O26 0.00099 -0.00099 0.00162
O27 0.01564 -0.15514 0.12127
O28 0.00062 -0.00295 0.00289
O29 -0.00040 0.00035 -0.00268
O30 -0.00097 0.00086 -0.00392
O31 0.00137 0.00092 0.00351
O32 -0.00188 -0.00063 0.00032
O33 -0.00172 -0.00101 -0.00534
O34 0.00157 0.00233 -0.00474
O35 -0.00752 0.00216 -0.00761
O36 0.00007 0.00036 0.00128
Si1 0.00382 0.11478 -0.06344
Si2 0.00520 0.00521 -0.00086
Si3 -0.02405 0.00436 -0.05995
Si4 -0.00075 0.00296 -0.00760
Si5 -0.00166 -0.00096 -0.00057
Si6 -0.00113 -0.00277 0.00151
Si7 0.00185 0.00033 0.00428
Si8 0.00107 0.00033 0.00729
Si9 -0.00091 -0.00133 0.00825
Si10 -0.00076 -0.00011 0.00599
Si11 0.00116 -0.00018 -0.00661
Si12 -0.00178 -0.00209 -0.00384
Sr1 -0.00097 -0.00042 0.00062
Sr2 0.00299 -0.00004 0.00153
Sr3 0.00328 -0.00215 0.00521
Sr4 0.00131 -0.00470 -0.00145
Cd1 0.00052 0.00563 -0.00082
Cd2 0.00124 0.00118 0.00131
Pb1 -0.00019 -0.00150 -0.00088
Pb2 -0.00748 0.00046 -0.00167
Pb3 0.00020 -0.00841 -0.00425
Pb4 -0.00196 0.00436 0.00673
Pb5 -0.00327 0.00680 0.01073
Pb6 0.00843 -0.00520 0.00297

O30 moved by 0.01500 -0.00001 0.00000
O1 0.00198 0.00106 -0.00080
O2 -0.00498 -0.00162 0.00041
O3 0.00196 -0.00001 0.00189
O4 -0.00034 -0.00173 0.00186
O5 0.00018 0.00097 -0.00041
O6 -0.00192 -0.00082 -0.00094
O7 0.00087 -0.00097 -0.00093
O8 0.00432 -0.00512 -0.00013
O9 0.01356 -0.00477 0.00506
O10 0.00207 0.01877 0.02328
O11 -0.00106 0.00001 0.00039
O12 0.00090 0.00054 0.00239
O13 -0.00131 -0.00538 -0.00143
O14 -0.00130 -0.00062 0.00244
O15 0.00009 -0.00207 -0.00767
O16 0.01023 0.00253 0.00096
O17 -0.00748 0.00009 -0.00114
O18 0.00547 -0.01849 -0.02404
O19 -0.00212 0.00067 -0.00019
O20 0.00168 -0.00124 0.00007
O21 0.00029 -0.00188 0.00126
O22 0.00745 -0.00034 0.00040
O23 -0.00233 0.00456 -0.00067
O24 0.00143 0.00159 -0.00068
O25 -0.00050 0.00273 0.00110
O26 0.00094 -0.00072 -0.00070
O27 -0.00056 -0.00024 0.00071
O28 0.00311 -0.00580 0.00608
O29 0.00837 0.00162 -0.00220
O30 -0.11172 0.00406 0.02107
O31 0.00086 -0.00003 0.00248
O32 -0.00042 0.00535 0.00291
O33 -0.00029 0.00171 -0.00173
O34 -0.01277 -0.00046 0.00154
O35 0.00291 -0.00008 -0.00007
O36 0.00262 0.00174 -0.00253
Si1 0.00146 0.00015 -0.00131
Si2 0.00179 0.00084 0.00486
Si3 0.00186 -0.00079 -0.00158
Si4 -0.00549 0.00127 -0.00249
Si5 0.00025 -0.01355 -0.00243
Si6 0.00066 0.01111 -0.00224
Si7 -0.00082 0.00804 0.00045
Si8 -0.00155 -0.00447 0.00330
Si9 -0.01362 -0.00405 -0.00082
Si10 0.06239 -0.00230 -0.02060
Si11 0.00054 0.00427 -0.00208
Si12 -0.00204 -0.00251 -0.00166
Sr1 -0.00103 0.00071 -0.00223
Sr2 0.01356 0.00554 -0.00378
Sr3 0.00651 0.00517 0.00232
Sr4 -0.00129 -0.00191 -0.00084
Cd1 -0.00195 0.00228 -0.00046
Cd2 0.00414 -0.00213 0.00059
Pb1 -0.00506 -0.00244 -0.00170
Pb2 -0.00356 -0.00003 0.00114
Pb3 0.00153 -0.00116 -0.00155
Pb4 0.00251 0.00400 0.00200
Pb5 0.01867 -0.00103 -0.00072
Pb6 -0.00164 -0.00260 0.00178

O30 moved by -0.01500 0.00001 0.00000
O1 -0.00408 0.00200 -0.00099
O2 0.00709 -0.00149 0.00139
O3 0.00025 -0.00076 -0.00008
O4 0.00083 -0.00099 0.00047
O5 -0.00174 0.00096 0.00076
O6 -0.00026 0.00163 -0.00088
O7 0.00117 0.00172 -0.00442
O8 -0.00021 0.00026 0.00032
O9 -0.01313 0.00311 -0.00535
O10 -0.00245 -0.01718 -0.02276
O11 0.00048 -0.00144 0.00081
O12 -0.00111 0.00037 -0.00045
O13 0.00243 0.00409 0.00427
O14 -0.00043 0.00144 0.00056
O15 -0.00110 0.00275 0.00412
O16 -0.01074 0.00014 -0.00340
O17 0.00774 -0.00098 -0.00085
O18 -0.00358 0.01905 0.02322
O19 0.00161 0.00059 0.00007
O20 -0.00117 0.00000 0.00004
O21 0.00188 0.00426 0.00126
O22 -0.00806 -0.00321 0.00347
O23 -0.00171 0.00030 0.00049
O24 -0.00365 -0.00400 -0.00183
O25 0.00227 -0.00358 -0.00414
O26 0.00060 -0.00121 0.00032
O27 0.00163 -0.00010 -0.00142
O28 -0.00420 0.00626 -0.00550
O29 -0.01026 -0.00211 0.00332
O30 0.11140 -0.00440 -0.01498
O31 0.00012 -0.00068 0.00101
O32 -0.00169 -0.00610 0.00251
O33 -0.00077 -0.00042 -0.00103
O34 0.01338 0.00420 -0.00578
O35 -0.00303 -0.00086 -0.00122
O36 -0.00205 -0.00025 0.00125
Si1 -0.00109 0.00137 0.00528
Si2 -0.00015 0.00242 -0.00254
Si3 -0.00294 -0.00101 0.00144
Si4 0.00659 0.00049 0.00280
Si5 -0.00290 0.01376 -0.00312
Si6 -0.00328 -0.01200 -0.00211
Si7 0.00357 -0.00800 0.00503
Si8 0.00405 0.00557 0.00100
Si9 0.01259 0.00172 0.00094
Si10 -0.06106 0.00417 0.01735
Si11 -0.00096 -0.00586 -0.00185
Si12 0.00042 -0.00080 -0.00062
Sr1 0.00097 -0.00206 0.00344
Sr2 -0.01214 -0.00351 0.00170
Sr3 -0.00806 -0.00159 -0.00168
Sr4 0.00287 -0.00163 0.00018
Cd1 -0.00005 0.00343 0.00162
Cd2 -0.00213 -0.00359 -0.00175
Pb1 0.00474 -0.00197 -0.00263
Pb2 0.00327 0.00340 0.00159
Pb3 -0.00123 -0.00215 -0.00113
Pb4 -0.00220 0.00024 0.00228
Pb5 -0.01704 0.00456 -0.00377
Pb6 -0.00128 -0.00030 0.00194

O30 moved by -0.00265 0.01476 0.00001
O1 -0.00173 0.00273 -0.00094
O2 0.00140 0.00207 0.00188
O3 0.00130 -0.00020 0.00159
O4 0.00047 -0.00092 -0.00137
O5 -0.00166 0.00104 0.00131
O6 -0.00146 0.00708 0.00248
O7 -0.00017 0.00120 -0.00462
O8 0.00009 0.00144 0.00121
O9 -0.00720 -0.00280 -0.00294
O10 0.00845 0.00061 0.01618
O11 0.00029 -0.00221 -0.00020
O12 -0.00013 0.00066 -0.00112
O13 -0.00202 0.00375 0.00060
O14 -0.00019 0.00046 0.00180
O15 -0.00399 -0.00214 0.00347
O16 -0.00386 -0.00062 -0.00554
O17 0.00061 0.00064 -0.00785
O18 -0.01300 0.00760 0.02518
O19 0.00039 0.00053 0.00044
O20 0.00079 0.00059 0.00044
O21 -0.00202 0.00679 -0.00025
O22 -0.00200 -0.00362 0.00413
O23 0.00206 0.00762 -0.00312
O24 0.00035 0.00108 0.00027
O25 0.00507 -0.00572 0.00022
O26 0.00044 -0.00015 -0.00006
O27 0.00052 -0.00166 -0.00143
O28 -0.00133 0.00420 -0.00241
O29 0.00077 -0.00354 -0.00018
O30 0.02408 -0.10767 -0.06619
O31 0.00031 -0.00048 0.00195
O32 0.00264 0.00466 0.00278
O33 0.00056 0.00038 -0.00353
O34 0.00196 0.00250 -0.03234
O35 -0.00021 -0.00303 -0.00087
O36 -0.00002 0.00173 -0.00121
Si1 -0.00050 0.00231 0.00114
Si2 0.00096 0.00331 -0.00200
Si3 -0.00149 0.00039 0.00558
Si4 0.00198 -0.00061 0.00374
Si5 -0.00415 -0.00817 -0.00550
Si6 0.00217 -0.01410 -0.00352
Si7 0.00625 -0.00336 0.00557
Si8 -0.00333 0.00042 0.00480
Si9 0.00218 0.00808 0.00090
Si10 -0.01171 0.07280 0.05845
Si11 -0.00300 -0.00519 -0.00314
Si12 -0.00091 -0.00307 -0.00093
Sr1 0.00197 0.00195 0.00233
Sr2 0.00451 0.01251 -0.00256
Sr3 -0.00132 0.01131 0.00185
Sr4 0.00087 -0.00192 -0.00190
Cd1 -0.00068 0.00145 0.00104
Cd2 0.00167 -0.00955 0.00081
Pb1 -0.00060 -0.00605 -0.00233
Pb2 0.00074 0.00400 0.00107
Pb3 0.00109 -0.00219 -0.00310
Pb4 0.00001 -0.00703 0.00564
Pb5 -0.00502 0.01673 -0.00086
Pb6 -0.00329 0.00140 0.00316

O30 moved by 0.00265 -0.01476 -0.00001
O1 -0.00037 0.00038 -0.00084
O2 0.00072 -0.00520 -0.00008
O3 0.00090 -0.00058 0.00022
O4 0.00003 -0.00181 0.00372
O5 0.00010 0.00089 -0.00095
O6 -0.00073 -0.00640 -0.00438
O7 0.00224 -0.00043 -0.00073
O8 0.00401 -0.00630 -0.00101
O9 0.00749 0.00132 0.00256
O10 -0.00867 0.00067 -0.01580
O11 -0.00086 0.00079 0.00141
O12 -0.00010 0.00025 0.00311
O13 0.00302 -0.00500 0.00220
O14 -0.00156 0.00034 0.00119
O15 0.00305 0.00290 -0.00703
O16 0.00333 0.00335 0.00317
O17 -0.00040 -0.00152 0.00578
O18 0.01462 -0.00735 -0.02591
O19 -0.00090 0.00074 -0.00056
O20 -0.00030 -0.00186 -0.00034
O21 0.00427 -0.00446 0.00281
O22 0.00135 0.00003 -0.00030
O23 -0.00619 -0.00281 0.00300
O24 -0.00258 -0.00351 -0.00277
O25 -0.00337 0.00493 -0.00330
O26 0.00113 -0.00179 -0.00032
O27 0.00054 0.00134 0.00074
O28 0.00026 -0.00387 0.00308
O29 -0.00253 0.00314 0.00123
O30 -0.02347 0.11120 0.07053
O31 0.00068 -0.00025 0.00155
O32 -0.00465 -0.00540 0.00262
O33 -0.00164 0.00092 0.00078
O34 -0.00137 0.00126 0.02853
O35 0.00008 0.00207 -0.00046
O36 0.00058 -0.00031 -0.00001
Si1 0.00089 -0.00083 0.00284
Si2 0.00066 -0.00007 0.00433
Si3 0.00042 -0.00217 -0.00576
Si4 -0.00089 0.00237 -0.00353
Si5 0.00146 0.00840 -0.00011
Si6 -0.00476 0.01316 -0.00091
Si7 -0.00363 0.00326 -0.00011
Si8 0.00594 0.00055 -0.00052
Si9 -0.00318 -0.01035 -0.00071
Si10 0.01291 -0.07175 -0.06046
Si11 0.00266 0.00372 -0.00075
Si12 -0.00072 -0.00017 -0.00135
Sr1 -0.00206 -0.00330 -0.00113
Sr2 -0.00429 -0.01125 0.00131
Sr3 -0.00037 -0.00901 -0.00202
Sr4 0.00073 -0.00161 0.00124
Cd1 -0.00133 0.00426 0.00011
Cd2 0.00031 0.00385 -0.00195
Pb1 0.00030 0.00172 -0.00199
Pb2 -0.00103 -0.00068 0.00164
Pb3 -0.00082 -0.00111 0.00045
Pb4 0.00030 0.01133 -0.00143
Pb5 0.00738 -0.01371 -0.00317
Pb6 0.00041 -0.00429 0.00054

O30 moved by -0.00006 -0.00473 0.01423
O1 -0.00091 0.00059 -0.00195
O2 0.00108 0.00276 -0.00163
O3 0.00184 0.00017 0.00467
O4 -0.00019 -0.00270 0.00832
O5 -0.00156 0.00114 0.00404
O6 -0.00177 0.00090 0.00096
O7 0.00328 -0.00123 -0.00247
O8 -0.00158 -0.00054 -0.00238
O9 0.00392 -0.00009 -0.00278
O10 0.01231 0.02408 0.01345
O11 -0.00079 -0.00159 0.00473
O12 -0.00158 -0.00146 0.00766
O13 -0.00039 -0.00356 -0.00871
O14 -0.00104 0.00068 0.00568
O15 -0.00296 0.00392 0.00498
O16 0.00321 0.00310 0.00638
O17 0.00098 -0.00767 0.01163
O18 -0.01497 0.02506 0.01226
O19 -0.00028 0.00099 0.00281
O20 0.00072 -0.00145 0.00042
O21 0.00147 -0.00025 -0.00282
O22 0.00187 -0.00074 -0.00624
O23 -0.00351 0.00062 -0.00354
O24 0.00167 0.00227 -0.00223
O25 0.00220 0.00177 0.00329
O26 0.00122 -0.00142 0.00050
O27 0.00101 -0.00097 0.00410
O28 0.00168 -0.00574 0.00614
O29 -0.00358 0.00091 -0.00174
O30 0.01655 -0.03166 -0.49733
O31 0.00066 0.00003 0.00510
O32 -0.00146 -0.00161 -0.00486
O33 -0.00206 -0.00001 -0.00077
O34 0.00078 -0.02099 0.04943
O35 0.00035 0.00021 -0.00179
O36 0.00055 -0.00232 0.00195
Si1 0.00086 0.00091 -0.00500
Si2 0.00020 0.00194 -0.00591
Si3 0.00006 0.00021 -0.01338
Si4 -0.00164 0.00423 -0.00959
Si5 -0.00545 -0.01638 0.00748
Si6 0.00195 -0.01674 0.01083
Si7 -0.00081 0.00245 0.00529
Si8 0.00410 0.00242 0.00352
Si9 -0.00087 -0.00743 0.00556
Si10 -0.00731 0.03014 0.37626
Si11 0.00016 0.00413 -0.00500
Si12 -0.00174 0.00087 -0.00360
Sr1 -0.00610 0.00026 -0.00747
Sr2 -0.00755 -0.00537 0.01404
Sr3 -0.00084 -0.00085 0.01121
Sr4 0.00086 -0.00299 -0.00362
Cd1 -0.00117 0.00384 -0.00330
Cd2 0.00188 0.00123 0.00265
Pb1 0.00004 0.00106 0.00205
Pb2 -0.00041 -0.00258 -0.00063
Pb3 0.00040 -0.00274 -0.00482
Pb4 0.00067 0.01632 0.00349
Pb5 -0.00145 0.00201 0.00929
Pb6 0.00547 -0.00017 -0.00660

O30 moved by 0.00006 0.00473 -0.01423
O1 -0.00120 0.00251 0.00015
O2 0.00103 -0.00586 0.00340
O3 0.00036 -0.00095 -0.00284
O4 0.00068 0.00000 -0.00597
O5 0.00001 0.00079 -0.00368
O6 -0.00044 -0.00009 -0.00277
O7 -0.00118 0.00197 -0.00292
O8 0.00565 -0.00432 0.00256
O9 -0.00373 -0.00143 0.00232
O10 -0.01247 -0.02231 -0.01307
O11 0.00023 0.00014 -0.00350
O12 0.00135 0.00235 -0.00564
O13 0.00150 0.00227 0.01146
O14 -0.00070 0.00014 -0.00263
O15 0.00201 -0.00326 -0.00852
O16 -0.00369 -0.00039 -0.00875
O17 -0.00081 0.00696 -0.01386
O18 0.01667 -0.02442 -0.01337
O19 -0.00023 0.00026 -0.00291
O20 -0.00020 0.00019 -0.00030
O21 0.00073 0.00267 0.00529
O22 -0.00253 -0.00284 0.01008
O23 -0.00057 0.00427 0.00331
O24 -0.00387 -0.00465 -0.00029
O25 -0.00051 -0.00260 -0.00636
O26 0.00034 -0.00051 -0.00086
O27 0.00003 0.00061 -0.00477
O28 -0.00271 0.00607 -0.00544
O29 0.00181 -0.00134 0.00276
O30 -0.01565 0.02431 0.46617
O31 0.00033 -0.00074 -0.00157
O32 -0.00063 0.00083 0.01022
O33 0.00096 0.00130 -0.00201
O34 -0.00015 0.02400 -0.05190
O35 -0.00048 -0.00118 0.00042
O36 0.00002 0.00375 -0.00317
Si1 -0.00047 0.00060 0.00894
Si2 0.00143 0.00133 0.00820
Si3 -0.00112 -0.00195 0.01321
Si4 0.00270 -0.00246 0.00977
Si5 0.00278 0.01647 -0.01293
Si6 -0.00455 0.01578 -0.01511
Si7 0.00349 -0.00255 0.00028
Si8 -0.00152 -0.00142 0.00086
Si9 -0.00012 0.00522 -0.00533
Si10 0.00748 -0.02040 -0.34415
Si11 -0.00055 -0.00563 0.00104
Si12 0.00010 -0.00413 0.00129
Sr1 0.00591 -0.00161 0.00860
Sr2 0.00848 0.00704 -0.01553
Sr3 -0.00074 0.00434 -0.01056
Sr4 0.00072 -0.00056 0.00295
Cd1 -0.00083 0.00188 0.00444
Cd2 0.00013 -0.00695 -0.00381
Pb1 -0.00035 -0.00544 -0.00634
Pb2 0.00012 0.00590 0.00332
Pb3 -0.00010 -0.00060 0.00211
Pb4 -0.00036 -0.01182 0.00087
Pb5 0.00363 0.00121 -0.01341
Pb6 -0.00823 -0.00273 0.01025

Si1 moved by 0.01500 -0.00001 0.00000
O1 -0.00192 0.00139 -0.00107
O2 -0.00064 -0.00082 0.00248
O3 0.23900 0.08515 0.13728
O4 0.00202 -0.00018 0.00235
O5 -0.03163 0.00257 0.00339
O6 0.00086 0.00251 -0.00214
O7 -0.00158 0.00063 -0.00256
O8 0.00620 -0.00135 0.00037
O9 -0.00103 -0.00118 -0.00034
O10 -0.00145 -0.00033 0.00031
O11 -0.00770 -0.02141 -0.00247
O12 -0.00260 0.00649 0.00060
O13 0.00180 0.00108 0.00213
O14 0.00359 0.00262 0.00254
O15 -0.02439 0.00113 -0.02191
O16 -0.00682 0.00707 0.00217
O17 0.00273 -0.00296 -0.00693
O18 0.00129 0.00009 0.00003
O19 0.22795 -0.07850 -0.07230
O20 0.00129 -0.00298 0.00034
O21 -0.00080 0.00039 0.00246
O22 -0.00092 -0.00163 0.00212
O23 0.00247 0.00134 0.00047
O24 -0.00466 -0.00398 -0.00650
O25 0.06819 0.00979 -0.04651
O26 -0.00365 -0.00243 -0.00152
O27 0.05691 0.01607 0.00163
O28 0.00252 0.00229 -0.00037
O29 -0.00072 0.00048 -0.00020
O30 0.00135 0.00000 0.00121
O31 -0.00427 -0.00311 0.00253
O32 -0.00236 -0.00086 0.00094
O33 0.00300 0.00630 -0.00735
O34 0.00058 -0.00023 -0.00125
O35 0.00067 -0.00322 -0.00121
O36 -0.00261 0.00120 -0.00051
Si1 -0.70954 -0.07063 -0.00740
Si2 0.11236 0.01713 0.01956
Si3 -0.00169 0.03304 0.00717
Si4 0.00525 -0.01003 -0.00063
Si5 0.00444 0.00140 -0.00114
Si6 -0.00279 -0.00127 -0.00454
Si7 0.00456 0.00055 0.00344
Si8 -0.00053 0.00140 0.00658
Si9 0.00043 -0.00134 0.00012
Si10 0.00089 0.00214 -0.00143
Si11 -0.00625 -0.00229 -0.00124
Si12 0.00209 0.00065 -0.00259
Sr1 0.00445 0.00205 -0.00173
Sr2 0.00418 0.00280 0.00271
Sr3 -0.00517 -0.00063 0.01057
Sr4 -0.00634 0.01177 0.00625
Cd1 0.02163 -0.00363 0.01421
Cd2 0.00175 -0.00270 0.00085
Pb1 -0.00174 -0.00241 -0.00067
Pb2 0.05674 0.01518 -0.02889
Pb3 0.00831 -0.01254 0.00176
Pb4 -0.00304 0.00608 -0.00637
Pb5 -0.00446 -0.00553 -0.00563
Pb6 -0.00818 -0.00462 -0.00117

Si1 moved by -0.01500 0.00001 0.00000
O1 -0.00019 0.00169 -0.00072
O2 0.00275 -0.00227 -0.00070
O3 -0.25391 -0.09608 -0.14935
O4 -0.00143 -0.00248 0.00000
O5 0.03021 -0.00057 -0.00295
O6 -0.00305 -0.00174 0.00032
O7 0.00366 0.00012 -0.00278
O8 -0.00212 -0.00350 -0.00020
O9 0.00128 -0.00036 -0.00006
O10 0.00119 0.00186 0.00008
O11 0.00721 0.01978 0.00370
O12 0.00235 -0.00566 0.00146
O13 -0.00070 -0.00234 0.00065
O14 -0.00532 -0.00183 0.00051
O15 0.02325 -0.00038 0.01829
O16 0.00637 -0.00440 -0.00461
O17 -0.00239 0.00208 0.00498
O18 0.00051 0.00035 -0.00108
O19 -0.20705 0.07005 0.06392
O20 -0.00082 0.00171 -0.00023
O21 0.00301 0.00200 0.00004
O22 0.00026 -0.00195 0.00168
O23 -0.00654 0.00350 -0.00066
O24 0.00245 0.00157 0.00395
O25 -0.06527 -0.01022 0.04059
O26 0.00524 0.00052 0.00116
O27 -0.05638 -0.01883 -0.00227
O28 -0.00363 -0.00197 0.00105
O29 -0.00108 -0.00092 0.00125
O30 -0.00120 0.00096 0.00011
O31 0.00526 0.00238 0.00100
O32 0.00029 0.00010 0.00440
O33 -0.00409 -0.00501 0.00458
O34 0.00006 0.00380 -0.00256
O35 -0.00082 0.00226 -0.00014
O36 0.00318 0.00017 -0.00072
Si1 0.70444 0.09465 0.03630
Si2 -0.10926 -0.01418 -0.01757
Si3 0.00011 -0.03458 -0.00729
Si4 -0.00414 0.01202 0.00080
Si5 -0.00712 -0.00135 -0.00436
Si6 0.00022 0.00024 0.00022
Si7 -0.00186 -0.00061 0.00206
Si8 0.00311 -0.00036 -0.00226
Si9 -0.00141 -0.00093 0.00010
Si10 0.00010 0.00014 0.00124
Si11 0.00588 0.00082 -0.00272
Si12 -0.00371 -0.00388 0.00028
Sr1 -0.00460 -0.00335 0.00284
Sr2 -0.00407 -0.00140 -0.00377
Sr3 0.00352 0.00412 -0.00981
Sr4 0.00796 -0.01528 -0.00692
Cd1 -0.02370 0.00929 -0.01325
Cd2 0.00024 -0.00302 -0.00198
Pb1 0.00144 -0.00196 -0.00361
Pb2 -0.05774 -0.01232 0.03203
Pb3 -0.00805 0.00924 -0.00449
Pb4 0.00331 -0.00172 0.01070
Pb5 0.00737 0.00834 0.00188
Pb6 0.00544 0.00170 0.00487

Si1 moved by -0.00265 0.01476 0.00001
O1 -0.00046 0.00208 0.00040
O2 0.00140 -0.00256 -0.00034
O3 0.04440 0.08576 0.04070
O4 -0.00903 -0.02671 0.00439
O5 0.00523 0.00285 0.00141
O6 -0.00003 -0.00473 -0.00023
O7 0.00103 0.00189 -0.00225
O8 0.00239 -0.00302 -0.00387
O9 0.00059 0.00046 0.00099
O10 -0.00033 -0.00103 0.00024
O11 -0.02206 0.02331 0.00286
O12 0.00611 0.00007 0.00312
O13 0.00223 0.00065 0.00135
O14 0.00069 -0.01071 -0.00011
O15 0.00701 0.00734 0.00776
O16 0.00421 0.00876 -0.00530
O17 -0.00993 -0.00966 -0.02243
O18 0.00055 -0.00273 0.00084
O19 -0.10281 0.09982 0.04217
O20 -0.00003 -0.00557 0.00028
O21 0.00160 0.00089 0.00236
O22 -0.00047 -0.00322 0.00241
O23 -0.00337 0.00245 0.00155
O24 -0.00222 -0.00264 -0.00447
O25 -0.00206 0.07333 -0.05620
O26 0.00025 -0.00426 0.00047
O27 0.00493 0.27728 -0.03490
O28 0.00296 -0.00887 -0.00298
O29 -0.00076 0.00099 0.00162
O30 -0.00077 0.00203 0.00121
O31 -0.00072 -0.00435 0.00194
O32 -0.00190 -0.00116 0.00062
O33 0.00179 0.00443 0.00086
O34 -0.00062 0.00297 0.00043
O35 0.00479 -0.00356 0.00334
O36 0.00105 -0.00254 -0.00159
Si1 0.03753 -0.57785 0.01035
Si2 -0.03313 -0.03629 -0.01148
Si3 0.07486 0.05946 0.02059
Si4 -0.01252 0.00589 0.00717
Si5 -0.00086 0.00266 -0.00057
Si6 -0.00259 0.00340 -0.00028
Si7 0.00097 -0.00109 0.00185
Si8 0.00191 -0.00097 -0.00130
Si9 -0.00092 -0.00203 -0.00400
Si10 0.00118 0.00319 -0.00138
Si11 -0.00064 0.01404 -0.00462
Si12 0.00143 0.00454 -0.00095
Sr1 0.00145 0.00074 -0.00170
Sr2 0.00212 -0.00298 0.00068
Sr3 -0.00425 0.00499 -0.01317
Sr4 0.00784 0.01377 0.01142
Cd1 -0.00093 -0.00623 0.00467
Cd2 0.00042 0.00136 0.00144
Pb1 0.00057 -0.00130 -0.00049
Pb2 0.01032 -0.00703 -0.00568
Pb3 -0.00491 0.01480 -0.00130
Pb4 0.00229 -0.00395 0.00086
Pb5 -0.00384 -0.00641 0.01279
Pb6 -0.01392 0.01721 -0.01357

Si1 moved by 0.00265 -0.01476 -0.00001
O1 -0.00164 0.00100 -0.00218
O2 0.00070 -0.00053 0.00212
O3 -0.04170 -0.08489 -0.03845
O4 0.00963 0.02414 -0.00203
O5 -0.00672 -0.00090 -0.00102
O6 -0.00222 0.00551 -0.00165
O7 0.00105 -0.00112 -0.00311
O8 0.00169 -0.00185 0.00406
O9 -0.00033 -0.00199 -0.00137
O10 0.00007 0.00257 0.00016
O11 0.02128 -0.02466 -0.00164
O12 -0.00629 0.00083 -0.00106
O13 -0.00113 -0.00192 0.00141
O14 -0.00246 0.01165 0.00315
O15 -0.00799 -0.00660 -0.01123
O16 -0.00466 -0.00595 0.00289
O17 0.01010 0.00869 0.02032
O18 0.00124 0.00316 -0.00188
O19 0.10851 -0.09916 -0.04457
O20 0.00060 0.00432 -0.00019
O21 0.00061 0.00149 0.00013
O22 -0.00017 -0.00035 0.00140
O23 -0.00073 0.00239 -0.00175
O24 0.00002 0.00021 0.00192
O25 0.00399 -0.07258 0.05095
O26 0.00131 0.00230 -0.00085
O27 0.00006 -0.24834 0.03023
O28 -0.00399 0.00920 0.00362
O29 -0.00104 -0.00141 -0.00056
O30 0.00088 -0.00106 0.00012
O31 0.00174 0.00363 0.00159
O32 -0.00018 0.00041 0.00471
O33 -0.00286 -0.00308 -0.00362
O34 0.00125 0.00062 -0.00423
O35 -0.00491 0.00261 -0.00464
O36 -0.00047 0.00397 0.00036
Si1 -0.04845 0.54642 0.00193
Si2 0.03464 0.03938 0.01371
Si3 -0.07548 -0.06033 -0.02085
Si4 0.01346 -0.00410 -0.00693
Si5 -0.00182 -0.00259 -0.00492
Si6 0.00003 -0.00443 -0.00403
Si7 0.00172 0.00103 0.00365
Si8 0.00067 0.00200 0.00561
Si9 -0.00008 -0.00027 0.00416
Si10 -0.00017 -0.00092 0.00118
Si11 0.00026 -0.01559 0.00078
Si12 -0.00314 -0.00778 -0.00136
Sr1 -0.00160 -0.00208 0.00282
Sr2 -0.00198 0.00427 -0.00181
Sr3 0.00271 -0.00138 0.01394
Sr4 -0.00641 -0.01739 -0.01232
Cd1 -0.00105 0.01186 -0.00349
Cd2 0.00160 -0.00705 -0.00254
Pb1 -0.00088 -0.00306 -0.00378
Pb2 -0.01039 0.01043 0.00827
Pb3 0.00530 -0.01810 -0.00141
Pb4 -0.00198 0.00828 0.00350
Pb5 0.00668 0.00917 -0.01635
Pb6 0.01111 -0.02008 0.01715

Si1 moved by -0.00006 -0.00473 0.01423
O1 -0.00149 0.00161 -0.00317
O2 0.00038 -0.00243 -0.00137
O3 0.09136 0.02408 0.13208
O4 0.00385 0.00735 0.00089
O5 0.00316 -0.00261 0.00815
O6 -0.00329 0.00498 0.00244
O7 0.00101 0.00078 -0.00552
O8 0.00371 -0.00417 -0.00577
O9 -0.00016 0.00013 -0.00195
O10 -0.00110 0.00014 -0.00207
O11 0.01166 -0.00086 0.00456
O12 -0.00312 0.00327 0.00422
O13 -0.00158 -0.01062 -0.00800
O14 -0.00105 0.00193 0.00696
O15 -0.00231 -0.00061 0.00933
O16 0.00502 -0.00376 0.00356
O17 0.00258 -0.00022 0.01536
O18 0.00158 0.00036 -0.00444
O19 -0.03553 0.00092 0.06521
O20 0.00241 0.00432 0.00227
O21 -0.00063 0.00297 -0.00518
O22 0.00275 -0.00152 -0.00178
O23 -0.00183 0.00486 -0.00820
O24 -0.00219 -0.00230 -0.00432
O25 -0.03878 -0.09583 0.40823
O26 0.00198 0.00098 0.00125
O27 -0.00165 -0.11250 0.06558
O28 -0.00167 0.00229 0.00586
O29 0.00023 0.00192 -0.00409
O30 -0.00287 -0.00138 -0.00698
O31 0.00065 -0.00037 0.00504
O32 -0.00165 -0.00083 0.00125
O33 -0.00140 0.00352 -0.00936
O34 0.00062 0.00487 -0.00573
O35 -0.00177 -0.00050 -0.00533
O36 0.00099 0.00116 0.00196
Si1 0.01362 0.18898 -0.68774
Si2 -0.01096 0.00380 -0.01602
Si3 -0.02833 -0.02261 -0.02155
Si4 0.00331 0.00367 -0.01217
Si5 0.00027 0.00147 -0.00018
Si6 -0.00307 0.00035 0.00665
Si7 0.00242 -0.00069 0.00670
Si8 0.00006 -0.00227 0.01200
Si9 -0.00180 -0.00237 0.00645
Si10 0.00100 -0.00018 0.00950
Si11 0.00102 -0.00792 -0.00793
Si12 -0.00405 -0.00452 -0.00572
Sr1 -0.00062 -0.00244 0.00225
Sr2 0.00138 0.00309 -0.00069
Sr3 0.01735 -0.01357 0.02192
Sr4 0.00269 0.00792 0.00195
Cd1 0.01041 0.00305 0.00762
Cd2 0.00347 -0.00296 -0.00090
Pb1 -0.00139 -0.00086 0.00164
Pb2 -0.03771 -0.00361 -0.02041
Pb3 0.00018 -0.00342 -0.00598
Pb4 -0.00420 -0.00045 0.01469
Pb5 0.00201 0.03732 0.01860
Pb6 0.00308 -0.01373 0.00839

Si1 moved by 0.00006 0.00473 -0.01423
O1 -0.00060 0.00147 0.00141
O2 0.00171 -0.00064 0.00316
O3 -0.09144 -0.02664 -0.12950
O4 -0.00330 -0.00999 0.00143
O5 -0.00466 0.00456 -0.00778
O6 0.00107 -0.00417 -0.00425
O7 0.00104 -0.00004 0.00015
O8 0.00037 -0.00064 0.00598
O9 0.00041 -0.00169 0.00157
O10 0.00084 0.00140 0.00246
O11 -0.01215 -0.00049 -0.00334
O12 0.00290 -0.00236 -0.00226
O13 0.00266 0.00936 0.01078
O14 -0.00069 -0.00116 -0.00394
O15 0.00124 0.00133 -0.01273
O16 -0.00553 0.00651 -0.00589
O17 -0.00233 -0.00067 -0.01730
O18 0.00021 0.00008 0.00340
O19 0.03364 0.00045 -0.06407
O20 -0.00187 -0.00555 -0.00214
O21 0.00277 -0.00059 0.00771
O22 -0.00339 -0.00204 0.00561
O23 -0.00221 -0.00002 0.00805
O24 0.00000 -0.00007 0.00179
O25 0.03395 0.08767 -0.37044
O26 -0.00042 -0.00293 -0.00159
O27 0.00302 0.11618 -0.06512
O28 0.00060 -0.00191 -0.00517
O29 -0.00202 -0.00239 0.00518
O30 0.00301 0.00231 0.00832
O31 0.00035 -0.00037 -0.00151
O32 -0.00042 0.00009 0.00412
O33 0.00036 -0.00231 0.00669
O34 0.00001 -0.00135 0.00192
O35 0.00165 -0.00047 0.00399
O36 -0.00042 0.00029 -0.00318
Si1 -0.00303 -0.18262 0.64735
Si2 0.01236 -0.00052 0.01822
Si3 0.02717 0.02076 0.02136
Si4 -0.00218 -0.00195 0.01238
Si5 -0.00295 -0.00142 -0.00533
Si6 0.00052 -0.00141 -0.01098
Si7 0.00030 0.00069 -0.00119
Si8 0.00248 0.00336 -0.00779
Si9 0.00080 0.00011 -0.00625
Si10 0.00000 0.00249 -0.00972
Si11 -0.00140 0.00635 0.00395
Si12 0.00239 0.00126 0.00338
Sr1 0.00048 0.00112 -0.00106
Sr2 -0.00122 -0.00175 -0.00048
Sr3 -0.01880 0.01701 -0.02099
Sr4 -0.00111 -0.01149 -0.00254
Cd1 -0.01258 0.00262 -0.00643
Cd2 -0.00146 -0.00277 -0.00027
Pb1 0.00106 -0.00354 -0.00595
Pb2 0.03730 0.00692 0.02296
Pb3 0.00012 0.00014 0.00325
Pb4 0.00460 0.00487 -0.01051
Pb5 0.00076 -0.03437 -0.02222
Pb6 -0.00594 0.01097 -0.00464

Si2 moved by 0.01500 -0.00001 0.00000
O1 -0.00214 0.00164 -0.00099
O2 0.00453 -0.00108 0.00211
O3 -0.02996 -0.00140 -0.00208
O4 0.00069 0.00504 -0.00011
O5 0.27687 -0.09627 -0.15621
O6 0.00049 -0.00122 -0.00113
O7 0.00532 -0.00361 0.00409
O8 0.00058 -0.00347 -0.00323
O9 -0.00015 -0.00175 0.00002
O10 0.00097 0.00212 0.00043
O11 0.05542 -0.02239 -0.00009
O12 -0.00442 -0.00679 0.00192
O13 0.00118 0.00019 0.00203
O14 0.00028 -0.00361 0.00219
O15 0.06427 -0.00585 0.02803
O16 -0.00799 -0.00596 -0.00615
O17 0.00073 0.00298 0.00440
O18 0.00168 0.00008 -0.00073
O19 0.19165 0.06803 0.06467
O20 -0.00237 0.00001 0.00053
O21 0.00457 0.00230 0.00117
O22 -0.00152 -0.00227 0.00127
O23 -0.00488 0.00313 -0.00165
O24 -0.00356 0.00219 0.00323
O25 -0.02399 -0.00081 0.01857
O26 0.00272 0.00073 0.00031
O27 -0.00787 0.02088 0.00210
O28 -0.00425 -0.00242 0.00049
O29 -0.00179 -0.00036 0.00027
O30 0.00101 0.00081 0.00012
O31 0.00093 0.00109 0.00208
O32 -0.00023 -0.00056 0.00381
O33 -0.00292 -0.00014 -0.00153
O34 0.00074 0.00386 -0.00224
O35 -0.00128 -0.00079 -0.00175
O36 0.00264 -0.00065 -0.00007
Si1 0.11026 -0.01394 -0.01486
Si2 -0.70671 0.09971 0.04863
Si3 0.00147 -0.03870 -0.00498
Si4 0.00606 0.01476 -0.00006
Si5 -0.00424 -0.00231 -0.00606
Si6 -0.00468 0.00044 -0.00120
Si7 0.00002 -0.00090 -0.00167
Si8 0.00439 0.00042 0.00161
Si9 0.00067 -0.00017 0.00167
Si10 -0.00069 0.00009 0.00058
Si11 0.00273 0.00211 -0.00441
Si12 0.00000 -0.00270 -0.00080
Sr1 -0.00382 0.00020 0.00183
Sr2 -0.00472 0.00448 0.00326
Sr3 -0.00310 0.00477 -0.00960
Sr4 0.00947 0.00106 0.00193
Cd1 0.02154 0.00956 -0.01756
Cd2 -0.00052 -0.00411 -0.00106
Pb1 0.00312 -0.00186 -0.00212
Pb2 0.05697 -0.01393 0.03143
Pb3 -0.01408 -0.00731 -0.00076
Pb4 -0.00273 -0.00240 0.01020
Pb5 0.00635 -0.00095 -0.00581
Pb6 0.00431 -0.00199 0.00388

Si2 moved by -0.01500 0.00001 0.00000
O1 0.00004 0.00145 -0.00080
O2 -0.00243 -0.00201 -0.00034
O3 0.03203 0.00071 0.00399
O4 -0.00030 -0.00772 0.00246
O5 -0.25847 0.08754 0.14198
O6 -0.00272 0.00198 -0.00069
O7 -0.00324 0.00436 -0.00945
O8 0.00350 -0.00138 0.00340
O9 0.00042 0.00022 -0.00041
O10 -0.00123 -0.00058 -0.00005
O11 -0.05536 0.01865 0.00139
O12 0.00419 0.00762 0.00015
O13 -0.00011 -0.00151 0.00070
O14 -0.00205 0.00439 0.00084
O15 -0.06611 0.00700 -0.03497
O16 0.00741 0.00860 0.00368
O17 -0.00062 -0.00387 -0.00633
O18 0.00010 0.00035 -0.00032
O19 -0.21160 -0.07613 -0.07315
O20 0.00289 -0.00127 -0.00041
O21 -0.00237 0.00008 0.00133
O22 0.00090 -0.00131 0.00253
O23 0.00078 0.00173 0.00146
O24 0.00139 -0.00459 -0.00579
O25 0.02587 0.00001 -0.02169
O26 -0.00113 -0.00266 -0.00067
O27 0.00885 -0.02141 -0.00278
O28 0.00318 0.00269 0.00019
O29 0.00000 -0.00007 0.00078
O30 -0.00092 0.00016 0.00119
O31 0.00008 -0.00182 0.00146
O32 -0.00185 -0.00019 0.00154
O33 0.00183 0.00143 -0.00122
O34 -0.00012 -0.00029 -0.00158
O35 0.00118 -0.00017 0.00042
O36 -0.00201 0.00206 -0.00115
Si1 -0.11131 0.01509 0.01842
Si2 0.70849 -0.07405 -0.01996
Si3 -0.00202 0.03716 0.00482
Si4 -0.00501 -0.01272 0.00021
Si5 0.00156 0.00237 0.00058
Si6 0.00212 -0.00147 -0.00309
Si7 0.00266 0.00084 0.00718
Si8 -0.00181 0.00061 0.00270
Si9 -0.00169 -0.00212 -0.00147
Si10 0.00170 0.00219 -0.00075
Si11 -0.00308 -0.00356 0.00046
Si12 -0.00166 -0.00056 -0.00153
Sr1 0.00362 -0.00157 -0.00066
Sr2 0.00476 -0.00315 -0.00445
Sr3 0.00159 -0.00128 0.01036
Sr4 -0.00790 -0.00458 -0.00261
Cd1 -0.02344 -0.00391 0.01850
Cd2 0.00253 -0.00159 -0.00008
Pb1 -0.00344 -0.00251 -0.00215
Pb2 -0.05654 0.01673 -0.02831
Pb3 0.01438 0.00421 -0.00196
Pb4 0.00308 0.00675 -0.00586
Pb5 -0.00345 0.00393 0.00224
Pb6 -0.00713 -0.00085 -0.00026

Si2 moved by -0.00265 0.01476 0.00001
O1 -0.00115 0.00185 0.00024
O2 0.00006 -0.00266 -0.00187
O3 0.00443 0.00181 0.00237
O4 0.01058 -0.03783 0.00541
O5 -0.13823 0.10912 0.08397
O6 -0.00266 -0.00362 0.00066
O7 -0.00258 0.00525 -0.00196
O8 0.00214 -0.00211 -0.00166
O9 0.00049 0.00023 0.00109
O10 -0.00025 -0.00183 0.00040
O11 -0.02440 0.28547 -0.04160
O12 -0.00681 0.00277 0.00416
O13 0.00108 -0.00137 -0.00056
O14 -0.00312 -0.00343 0.00137
O15 -0.01877 0.07788 -0.07495
O16 -0.00364 0.01172 -0.00369
O17 0.01455 -0.01097 -0.02286
O18 0.00065 -0.00151 -0.00049
O19 0.03259 0.07472 0.02072
O20 -0.00051 -0.00456 -0.00016
O21 0.00085 0.00052 0.00300
O22 0.00033 -0.00252 0.00168
O23 -0.00151 0.00181 0.00187
O24 -0.00007 -0.00367 -0.00532
O25 0.00135 0.00732 0.00135
O26 0.00294 -0.00615 0.00135
O27 0.02514 0.01538 0.00192
O28 -0.00132 -0.00295 -0.00040
O29 -0.00061 0.00106 0.00088
O30 -0.00090 0.00198 0.00159
O31 0.00225 -0.00673 0.00183
O32 -0.00186 -0.00087 0.00060
O33 0.00015 0.00242 -0.00107
O34 0.00125 0.00165 0.00098
O35 -0.00068 -0.00202 0.00160
O36 -0.00519 -0.00874 -0.00403
Si1 -0.00381 -0.03197 -0.00448
Si2 0.20935 -0.61094 0.02064
Si3 -0.07877 0.07571 0.01991
Si4 0.01442 0.00200 0.00551
Si5 -0.00104 0.00342 0.00091
Si6 0.00053 0.00139 0.00061
Si7 0.00155 -0.00024 0.00115
Si8 0.00048 -0.00058 0.00157
Si9 -0.00107 -0.00255 -0.00234
Si10 0.00054 0.00409 -0.00143
Si11 0.00151 0.00530 -0.00233
Si12 -0.00198 0.01104 -0.00133
Sr1 0.00758 0.01398 -0.01305
Sr2 0.00522 -0.00351 0.01423
Sr3 0.00408 0.00412 -0.00896
Sr4 0.00033 0.00219 0.00154
Cd1 -0.00670 -0.00792 0.00984
Cd2 0.00118 0.00217 0.00091
Pb1 -0.00093 -0.00129 -0.00060
Pb2 -0.02942 -0.00106 -0.01515
Pb3 -0.00030 0.03935 -0.00386
Pb4 -0.00157 -0.00218 -0.00251
Pb5 -0.00397 -0.00350 0.00232
Pb6 -0.00380 0.00157 -0.00151

Si2 moved by 0.00265 -0.01476 -0.00001
O1 -0.00095 0.00124 -0.00203
O2 0.00204 -0.00045 0.00366
O3 -0.00227 -0.00258 -0.00051
O4 -0.01020 0.03554 -0.00312
O5 0.14329 -0.10707 -0.08781
O6 0.00052 0.00438 -0.00255
O7 0.00462 -0.00445 -0.00343
O8 0.00194 -0.00275 0.00183
O9 -0.00023 -0.00175 -0.00147
O10 -0.00001 0.00337 0.00001
O11 0.02029 -0.25544 0.03767
O12 0.00655 -0.00180 -0.00213
O13 0.00002 0.00009 0.00331
O14 0.00146 0.00426 0.00166
O15 0.01753 -0.07544 0.07025
O16 0.00316 -0.00891 0.00133
O17 -0.01421 0.01001 0.02069
O18 0.00114 0.00194 -0.00055
O19 -0.03265 -0.07215 -0.02074
O20 0.00101 0.00327 0.00025
O21 0.00135 0.00184 -0.00051
O22 -0.00096 -0.00105 0.00214
O23 -0.00259 0.00303 -0.00206
O24 -0.00212 0.00123 0.00276
O25 0.00029 -0.00806 -0.00427
O26 -0.00145 0.00420 -0.00179
O27 -0.02388 -0.01550 -0.00260
O28 0.00028 0.00333 0.00107
O29 -0.00118 -0.00147 0.00018
O30 0.00100 -0.00100 -0.00024
O31 -0.00136 0.00602 0.00169
O32 -0.00023 0.00013 0.00473
O33 -0.00123 -0.00109 -0.00168
O34 -0.00061 0.00195 -0.00477
O35 0.00057 0.00106 -0.00290
O36 0.00571 0.01017 0.00280
Si1 0.00454 0.03304 0.00837
Si2 -0.21083 0.57849 -0.00804
Si3 0.07718 -0.07643 -0.02006
Si4 -0.01328 -0.00032 -0.00530
Si5 -0.00162 -0.00334 -0.00641
Si6 -0.00312 -0.00240 -0.00492
Si7 0.00113 0.00020 0.00437
Si8 0.00210 0.00160 0.00274
Si9 0.00006 0.00024 0.00250
Si10 0.00047 -0.00183 0.00121
Si11 -0.00194 -0.00681 -0.00158
Si12 0.00040 -0.01427 -0.00093
Sr1 -0.00769 -0.01529 0.01411
Sr2 -0.00502 0.00476 -0.01526
Sr3 -0.00569 -0.00048 0.00962
Sr4 0.00126 -0.00564 -0.00224
Cd1 0.00464 0.01357 -0.00860
Cd2 0.00082 -0.00786 -0.00198
Pb1 0.00062 -0.00308 -0.00367
Pb2 0.02919 0.00459 0.01786
Pb3 0.00054 -0.04313 0.00130
Pb4 0.00190 0.00651 0.00687
Pb5 0.00676 0.00629 -0.00596
Pb6 0.00091 -0.00449 0.00511

Si2 moved by -0.00006 -0.00473 0.01423
O1 -0.00124 0.00176 -0.00277
O2 0.00153 -0.00341 -0.00195
O3 -0.00342 -0.00307 0.00710
O4 -0.00405 0.01107 -0.00029
O5 -0.09607 0.02071 0.13019
O6 -0.00023 0.00553 0.00262
O7 0.00204 0.00178 -0.01098
O8 0.00107 -0.00369 -0.00165
O9 -0.00166 0.00106 -0.00556
O10 -0.00041 0.00024 -0.00220
O11 0.00232 -0.11930 0.07228
O12 0.00416 0.00305 0.00370
O13 0.00052 -0.00116 -0.00048
O14 -0.00052 0.00048 0.00398
O15 0.02617 -0.08811 0.41678
O16 -0.00741 -0.00472 0.00497
O17 -0.00398 -0.00083 0.01329
O18 0.00171 -0.00076 -0.00282
O19 0.03697 0.00220 0.06802
O20 0.00049 0.00123 0.00077
O21 0.00083 0.00381 -0.00683
O22 -0.00260 -0.00234 -0.00085
O23 -0.00159 0.00513 -0.00736
O24 -0.00064 -0.00237 -0.00365
O25 0.00266 -0.00196 0.00859
O26 -0.00037 0.00198 0.00201
O27 -0.01188 0.00000 0.00294
O28 -0.00009 0.00025 0.00290
O29 -0.00138 0.00065 -0.00066
O30 0.00382 -0.00245 -0.00745
O31 0.00004 0.00112 0.00417
O32 -0.00016 -0.00347 -0.00118
O33 -0.00009 0.00112 -0.00390
O34 -0.00023 0.00493 -0.00569
O35 -0.00028 0.00014 -0.00374
O36 0.00230 0.00297 0.00381
Si1 0.01253 0.00308 -0.01504
Si2 0.00484 0.20913 -0.69343
Si3 0.02845 -0.02351 -0.02020
Si4 -0.00380 0.00472 -0.01169
Si5 -0.00278 0.00204 0.00195
Si6 -0.00038 0.00172 0.00097
Si7 0.00282 -0.00335 0.01276
Si8 0.00108 -0.00031 0.00506
Si9 0.00167 -0.00115 0.00469
Si10 0.00019 0.00026 0.00883
Si11 -0.00230 -0.00291 -0.00629
Si12 -0.00014 -0.00575 -0.00405
Sr1 -0.00278 -0.01113 0.00671
Sr2 0.00383 0.02413 0.01438
Sr3 -0.02079 -0.01354 0.02160
Sr4 0.00104 -0.00070 -0.00023
Cd1 -0.01318 0.00357 0.00913
Cd2 0.00104 -0.00521 0.00039
Pb1 0.00056 -0.00098 -0.00004
Pb2 0.03418 -0.00333 -0.01912
Pb3 0.00153 -0.01144 -0.01127
Pb4 0.00518 -0.00048 0.01483
Pb5 -0.00031 0.00568 -0.00198
Pb6 -0.00079 -0.00409 0.00390

Si2 moved by 0.00006 0.00473 -0.01423
O1 -0.00088 0.00132 0.00101
O2 0.00057 0.00036 0.00376
O3 0.00556 0.00233 -0.00530
O4 0.00448 -0.01373 0.00260
O5 0.09639 -0.02037 -0.12874
O6 -0.00197 -0.00474 -0.00440
O7 0.00000 -0.00106 0.00572
O8 0.00303 -0.00113 0.00183
O9 0.00191 -0.00263 0.00521
O10 0.00015 0.00130 0.00259
O11 -0.00340 0.12247 -0.07004
O12 -0.00440 -0.00215 -0.00174
O13 0.00057 -0.00012 0.00326
O14 -0.00123 0.00030 -0.00095
O15 -0.02244 0.08098 -0.37892
O16 0.00691 0.00747 -0.00728
O17 0.00421 -0.00010 -0.01522
O18 0.00009 0.00120 0.00176
O19 -0.03636 -0.00088 -0.06692
O20 0.00004 -0.00250 -0.00065
O21 0.00133 -0.00144 0.00939
O22 0.00196 -0.00122 0.00466
O23 -0.00242 -0.00029 0.00720
O24 -0.00157 0.00000 0.00113
O25 -0.00084 0.00116 -0.01150
O26 0.00193 -0.00393 -0.00235
O27 0.01287 -0.00025 -0.00363
O28 -0.00095 0.00010 -0.00222
O29 -0.00040 -0.00111 0.00171
O30 -0.00369 0.00339 0.00876
O31 0.00096 -0.00187 -0.00066
O32 -0.00191 0.00272 0.00655
O33 -0.00098 0.00014 0.00111
O34 0.00088 -0.00141 0.00187
O35 0.00015 -0.00111 0.00239
O36 -0.00171 -0.00152 -0.00502
Si1 -0.01193 -0.00157 0.01889
Si2 -0.01071 -0.20139 0.65076
Si3 -0.02944 0.02166 0.01999
Si4 0.00481 -0.00299 0.01190
Si5 0.00012 -0.00201 -0.00746
Si6 -0.00221 -0.00278 -0.00531
Si7 -0.00009 0.00335 -0.00736
Si8 0.00145 0.00139 -0.00073
Si9 -0.00268 -0.00112 -0.00449
Si10 0.00081 0.00205 -0.00903
Si11 0.00189 0.00141 0.00232
Si12 -0.00149 0.00250 0.00174
Sr1 0.00266 0.00993 -0.00552
Sr2 -0.00362 -0.02269 -0.01544
Sr3 0.01908 0.01697 -0.02072
Sr4 0.00054 -0.00282 -0.00040
Cd1 0.01142 0.00212 -0.00798
Cd2 0.00097 -0.00050 -0.00156
Pb1 -0.00088 -0.00340 -0.00426
Pb2 -0.03441 0.00662 0.02170
Pb3 -0.00123 0.00828 0.00854
Pb4 -0.00497 0.00489 -0.01065
Pb5 0.00312 -0.00279 -0.00172
Pb6 -0.00204 0.00123 -0.00019

Si3 moved by 0.01500 -0.00001 0.00000
O1 -0.00269 0.00139 -0.00119
O2 0.00189 -0.00117 0.00146
O3 -0.01028 -0.01407 -0.00100
O4 0.05318 0.00474 -0.00647
O5 -0.01346 0.01425 0.00164
O6 0.00102 0.00325 -0.00014
O7 0.00001 0.00116 0.00125
O8 0.00206 -0.00199 -0.00013
O9 -0.00079 -0.00162 -0.00060
O10 0.00037 0.00051 0.00085
O11 0.18897 -0.08754 -0.05777
O12 -0.01364 0.00029 0.00202
O13 0.00124 0.00082 0.00214
O14 0.00030 0.00352 0.00165
O15 -0.00247 0.01699 -0.01376
O16 -0.00946 0.00155 -0.00113
O17 0.05950 -0.00076 -0.00692
O18 0.00199 0.00097 -0.00135
O19 0.03201 0.00139 0.00053
O20 -0.00556 -0.00143 -0.00001
O21 0.00207 0.00158 0.00164
O22 -0.00119 -0.00173 0.00093
O23 -0.00085 0.00200 -0.00030
O24 -0.00203 -0.00111 -0.00119
O25 -0.00239 -0.01558 0.01129
O26 0.00230 -0.00348 -0.00123
O27 0.17637 0.08182 0.05071
O28 -0.01460 0.00449 0.00304
O29 -0.00149 0.00000 -0.00036
O30 0.00246 -0.00007 0.00112
O31 0.00037 -0.00394 0.00308
O32 -0.00045 -0.00081 0.00245
O33 -0.00181 -0.00014 -0.00481
O34 0.00293 0.00136 -0.00103
O35 -0.00610 -0.00010 -0.00284
O36 -0.01460 -0.00576 -0.00309
Si1 -0.00075 0.07681 -0.00202
Si2 0.00262 -0.07747 0.00531
Si3 -0.51489 0.00068 0.02390
Si4 0.03588 0.00110 -0.00097
Si5 -0.00116 0.00010 -0.00276
Si6 -0.00186 -0.00161 -0.00325
Si7 0.00218 0.00002 0.00049
Si8 0.00173 0.00119 0.00520
Si9 0.00088 -0.00072 0.00254
Si10 -0.00117 0.00167 -0.00074
Si11 0.00456 -0.01293 -0.00318
Si12 0.00465 0.01364 -0.00067
Sr1 0.01191 0.01302 -0.02098
Sr2 0.00354 -0.00048 0.01667
Sr3 -0.00520 0.00145 0.00050
Sr4 0.00238 -0.00072 0.00000
Cd1 0.00775 0.00290 -0.00052
Cd2 -0.00151 -0.00422 -0.00032
Pb1 0.00108 -0.00203 -0.00169
Pb2 0.01329 0.00192 0.00146
Pb3 -0.00384 -0.00344 -0.00106
Pb4 -0.00532 0.00180 0.00140
Pb5 0.00362 0.00172 -0.02091
Pb6 0.01444 -0.01516 0.02114

Si3 moved by -0.01500 0.00001 0.00000
O1 0.00059 0.00170 -0.00059
O2 0.00022 -0.00192 0.00032
O3 0.01237 0.01313 0.00283
O4 -0.05296 -0.01069 0.01075
O5 0.01203 -0.01244 -0.00126
O6 -0.00333 -0.00252 -0.00171
O7 0.00207 -0.00040 -0.00660
O8 0.00200 -0.00286 0.00031
O9 0.00105 0.00009 0.00021
O10 -0.00062 0.00103 -0.00046
O11 -0.17674 0.07485 0.05290
O12 0.01337 0.00065 0.00012
O13 -0.00019 -0.00212 0.00063
O14 -0.00210 -0.00277 0.00143
O15 0.00150 -0.01621 0.01023
O16 0.00895 0.00133 -0.00129
O17 -0.05916 -0.00071 0.00118
O18 -0.00021 -0.00053 0.00031
O19 -0.03254 0.00000 -0.00063
O20 0.00606 0.00005 0.00012
O21 0.00014 0.00081 0.00087
O22 0.00054 -0.00183 0.00289
O23 -0.00325 0.00285 0.00011
O24 -0.00015 -0.00127 -0.00132
O25 0.00411 0.01481 -0.01433
O26 -0.00061 0.00151 0.00086
O27 -0.18760 -0.09356 -0.05745
O28 0.01369 -0.00428 -0.00243
O29 -0.00031 -0.00043 0.00142
O30 -0.00235 0.00102 0.00021
O31 0.00068 0.00314 0.00049
O32 -0.00159 0.00006 0.00293
O33 0.00071 0.00144 0.00206
O34 -0.00230 0.00222 -0.00280
O35 0.00598 -0.00086 0.00153
O36 0.01497 0.00703 0.00181
Si1 0.00099 -0.07552 0.00576
Si2 -0.00083 0.08047 -0.00322
Si3 0.51338 0.02483 -0.00933
Si4 -0.03478 0.00036 0.00104
Si5 -0.00154 -0.00005 -0.00275
Si6 -0.00070 0.00057 -0.00108
Si7 0.00049 -0.00008 0.00501
Si8 0.00084 -0.00015 -0.00089
Si9 -0.00188 -0.00157 -0.00238
Si10 0.00218 0.00059 0.00055
Si11 -0.00483 0.01179 -0.00079
Si12 -0.00642 -0.01649 -0.00167
Sr1 -0.01205 -0.01428 0.02181
Sr2 -0.00347 0.00173 -0.01761
Sr3 0.00363 0.00211 0.00019
Sr4 -0.00080 -0.00279 -0.00069
Cd1 -0.00976 0.00277 0.00167
Cd2 0.00351 -0.00157 -0.00088
Pb1 -0.00139 -0.00234 -0.00257
Pb2 -0.01360 0.00134 0.00119
Pb3 0.00415 -0.00005 -0.00167
Pb4 0.00564 0.00258 0.00295
Pb5 -0.00058 0.00110 0.01741
Pb6 -0.01724 0.01232 -0.01772

Si3 moved by -0.00265 0.01476 0.00001
O1 -0.00067 0.00120 -0.00129
O2 0.00145 -0.00310 0.00079
O3 -0.00545 -0.00739 -0.00202
O4 0.00427 0.31412 -0.17454
O5 0.00858 -0.01394 -0.00216
O6 0.00294 -0.00486 -0.00646
O7 0.00163 0.00254 -0.00528
O8 0.00158 -0.00408 -0.00046
O9 0.00071 0.00071 0.00079
O10 -0.00022 -0.00011 0.00201
O11 -0.11368 0.12156 0.04014
O12 0.00414 0.00867 -0.00264
O13 0.00078 0.00091 0.00198
O14 0.00579 -0.00327 0.00379
O15 0.00565 -0.01519 0.01082
O16 0.00248 0.00512 0.00145
O17 -0.00847 0.06635 0.03496
O18 0.00132 -0.00033 0.00048
O19 -0.00374 -0.02046 -0.00179
O20 0.00080 -0.00197 -0.00201
O21 0.00237 -0.00002 -0.00055
O22 0.00030 -0.00186 0.00284
O23 -0.00425 0.00248 -0.00067
O24 -0.00105 -0.00314 -0.00233
O25 -0.00467 -0.00696 0.00919
O26 -0.00449 -0.00594 -0.00587
O27 0.05610 0.10239 0.02357
O28 0.00666 0.00763 0.00045
O29 -0.00103 0.00143 0.00119
O30 -0.00025 0.00186 0.00213
O31 -0.00761 -0.00492 0.00200
O32 -0.00149 0.00004 0.00244
O33 -0.00055 0.00632 -0.00083
O34 0.00029 0.00612 0.00304
O35 0.00138 -0.00196 0.00272
O36 -0.00240 0.01095 0.00023
Si1 0.03331 0.05311 0.00213
Si2 -0.03631 0.08464 -0.00027
Si3 0.07277 -0.70937 0.08131
Si4 -0.00539 -0.01646 -0.00653
Si5 -0.00086 0.00279 -0.00269
Si6 -0.00208 0.00199 -0.00228
Si7 0.00086 -0.00076 0.00390
Si8 0.00195 -0.00066 0.00096
Si9 -0.00094 -0.00303 -0.00350
Si10 0.00008 0.00130 -0.00430
Si11 -0.01194 0.00451 0.00212
Si12 0.01177 -0.00073 0.00400
Sr1 0.01120 -0.01798 -0.00371
Sr2 -0.00191 -0.00535 -0.01254
Sr3 -0.00042 0.00815 -0.00371
Sr4 0.00148 0.00460 -0.00126
Cd1 -0.00264 0.00267 0.00625
Cd2 0.00088 -0.00210 0.00926
Pb1 0.00020 -0.00170 -0.00087
Pb2 -0.00075 0.00780 -0.00090
Pb3 -0.00154 0.05320 -0.00002
Pb4 0.00146 -0.00061 0.00925
Pb5 -0.00141 -0.00829 -0.00782
Pb6 -0.01897 -0.01863 -0.00684

Si3 moved by 0.00265 -0.01476 -0.00001
O1 -0.00144 0.00187 -0.00051
O2 0.00066 0.00003 0.00100
O3 0.00763 0.00649 0.00387
O4 -0.00173 -0.29345 0.15851
O5 -0.01012 0.01573 0.00255
O6 -0.00514 0.00558 0.00463
O7 0.00044 -0.00179 -0.00009
O8 0.00250 -0.00077 0.00066
O9 -0.00046 -0.00226 -0.00120
O10 -0.00004 0.00166 -0.00163
O11 0.12395 -0.12882 -0.04337
O12 -0.00437 -0.00774 0.00466
O13 0.00030 -0.00217 0.00078
O14 -0.00752 0.00408 -0.00071
O15 -0.00675 0.01598 -0.01436
O16 -0.00298 -0.00241 -0.00379
O17 0.00889 -0.06805 -0.04040
O18 0.00047 0.00078 -0.00154
O19 0.00329 0.02171 0.00170
O20 -0.00027 0.00072 0.00212
O21 -0.00018 0.00239 0.00303
O22 -0.00095 -0.00170 0.00098
O23 0.00018 0.00237 0.00047
O24 -0.00114 0.00076 -0.00018
O25 0.00650 0.00609 -0.01221
O26 0.00603 0.00397 0.00551
O27 -0.05823 -0.10353 -0.02566
O28 -0.00761 -0.00720 0.00023
O29 -0.00077 -0.00189 -0.00014
O30 0.00038 -0.00093 -0.00081
O31 0.00859 0.00421 0.00156
O32 -0.00058 -0.00078 0.00292
O33 -0.00054 -0.00503 -0.00194
O34 0.00034 -0.00257 -0.00687
O35 -0.00151 0.00102 -0.00405
O36 0.00300 -0.00947 -0.00145
Si1 -0.03365 -0.05174 0.00165
Si2 0.03888 -0.08200 0.00226
Si3 -0.08414 0.69225 -0.05328
Si4 0.00640 0.01814 0.00664
Si5 -0.00183 -0.00276 -0.00282
Si6 -0.00049 -0.00305 -0.00203
Si7 0.00185 0.00072 0.00163
Si8 0.00062 0.00172 0.00338
Si9 -0.00005 0.00076 0.00370
Si10 0.00093 0.00097 0.00413
Si11 0.01142 -0.00596 -0.00606
Si12 -0.01333 -0.00258 -0.00632
Sr1 -0.01142 0.01658 0.00493
Sr2 0.00207 0.00676 0.01143
Sr3 -0.00118 -0.00461 0.00446
Sr4 0.00009 -0.00815 0.00055
Cd1 0.00064 0.00306 -0.00511
Cd2 0.00114 -0.00361 -0.01027
Pb1 -0.00052 -0.00268 -0.00342
Pb2 0.00049 -0.00446 0.00357
Pb3 0.00189 -0.05610 -0.00295
Pb4 -0.00116 0.00502 -0.00492
Pb5 0.00431 0.01123 0.00407
Pb6 0.01621 0.01561 0.01053

Si3 moved by -0.00006 -0.00473 0.01423
O1 -0.00117 0.00166 -0.00233
O2 0.00084 -0.00188 -0.00287
O3 0.00058 -0.00175 0.00290
O4 -0.01493 -0.24166 0.20963
O5 0.00265 0.00294 0.00142
O6 -0.00112 -0.00371 0.00826
O7 0.00153 -0.00146 -0.00660
O8 0.00288 -0.00317 -0.00478
O9 -0.00013 0.00137 -0.00365
O10 -0.00042 0.00337 -0.00526
O11 -0.02382 -0.00669 0.06254
O12 -0.00080 -0.00123 0.00781
O13 0.00361 -0.00313 -0.00822
O14 -0.00714 0.00248 0.00579
O15 -0.00448 0.00509 0.00750
O16 0.00102 0.00221 0.00542
O17 0.00656 0.02077 0.39833
O18 0.00054 0.00271 -0.00644
O19 -0.00285 -0.00072 0.00275
O20 0.00073 -0.00189 0.00311
O21 0.00142 -0.00002 -0.00179
O22 0.00259 -0.00162 -0.00594
O23 -0.00282 0.00253 -0.00288
O24 -0.00182 -0.00178 -0.00588
O25 0.00416 0.00213 0.00837
O26 0.00116 -0.00515 0.01079
O27 0.02265 -0.00322 0.06010
O28 0.00303 -0.00419 0.00730
O29 0.00032 0.00373 -0.00529
O30 -0.00141 0.00527 -0.01141
O31 0.00768 0.00384 0.00636
O32 -0.00439 -0.00200 -0.00638
O33 -0.00120 -0.00307 -0.00605
O34 -0.00035 0.00361 -0.01294
O35 -0.00266 0.00302 -0.01027
O36 -0.00164 -0.00372 0.00683
Si1 -0.00354 0.00064 -0.01236
Si2 0.00806 -0.00178 -0.01281
Si3 0.02076 0.27618 -0.78651
Si4 -0.00068 -0.00011 -0.01088
Si5 -0.00222 -0.00182 0.00638
Si6 -0.00034 -0.00172 0.00841
Si7 0.00116 -0.00115 0.00722
Si8 0.00236 -0.00263 0.00734
Si9 -0.00214 -0.00463 0.01292
Si10 0.00136 -0.00387 0.01583
Si11 0.00261 0.00498 -0.01326
Si12 -0.00531 0.00234 -0.01290
Sr1 -0.02334 -0.00324 0.01931
Sr2 0.02169 -0.00777 0.01355
Sr3 -0.00015 -0.00402 0.00044
Sr4 0.00081 -0.00506 0.00289
Cd1 -0.00149 0.00454 0.00180
Cd2 0.00246 0.02030 0.00824
Pb1 -0.00010 0.00199 0.00057
Pb2 -0.00282 -0.00184 -0.00367
Pb3 0.00104 -0.03840 -0.01233
Pb4 0.00024 0.00707 0.00831
Pb5 -0.03551 -0.01446 0.02688
Pb6 0.02429 -0.00020 0.01842

Si3 moved by 0.00006 0.00473 -0.01423
O1 -0.00094 0.00143 0.00055
O2 0.00126 -0.00121 0.00466
O3 0.00155 0.00087 -0.00107
O4 0.01644 0.26237 -0.21853
O5 -0.00411 -0.00105 -0.00105
O6 -0.00113 0.00451 -0.01006
O7 0.00053 0.00224 0.00124
O8 0.00120 -0.00168 0.00497
O9 0.00038 -0.00289 0.00326
O10 0.00015 -0.00188 0.00566
O11 0.02177 0.00658 -0.06024
O12 0.00060 0.00218 -0.00589
O13 -0.00259 0.00182 0.01105
O14 0.00536 -0.00171 -0.00280
O15 0.00343 -0.00428 -0.01088
O16 -0.00151 0.00052 -0.00774
O17 -0.00660 -0.01549 -0.36458
O18 0.00127 -0.00233 0.00540
O19 0.00232 0.00186 -0.00284
O20 -0.00022 0.00064 -0.00301
O21 0.00077 0.00241 0.00432
O22 -0.00322 -0.00196 0.00975
O23 -0.00125 0.00233 0.00271
O24 -0.00038 -0.00061 0.00337
O25 -0.00237 -0.00293 -0.01129
O26 0.00044 0.00322 -0.01114
O27 -0.02009 0.00420 -0.05964
O28 -0.00411 0.00453 -0.00659
O29 -0.00211 -0.00415 0.00635
O30 0.00155 -0.00433 0.01273
O31 -0.00667 -0.00459 -0.00287
O32 0.00236 0.00123 0.01179
O33 0.00013 0.00439 0.00329
O34 0.00100 -0.00005 0.00924
O35 0.00255 -0.00401 0.00898
O36 0.00220 0.00514 -0.00802
Si1 0.00408 0.00106 0.01607
Si2 -0.00657 0.00519 0.01486
Si3 -0.02260 -0.31050 0.75939
Si4 0.00176 0.00188 0.01108
Si5 -0.00045 0.00192 -0.01189
Si6 -0.00224 0.00072 -0.01275
Si7 0.00154 0.00107 -0.00172
Si8 0.00020 0.00364 -0.00303
Si9 0.00115 0.00234 -0.01276
Si10 -0.00037 0.00626 -0.01605
Si11 -0.00295 -0.00652 0.00933
Si12 0.00365 -0.00563 0.01061
Sr1 0.02364 0.00202 -0.01834
Sr2 -0.02133 0.00910 -0.01452
Sr3 -0.00143 0.00751 0.00021
Sr4 0.00078 0.00155 -0.00354
Cd1 -0.00052 0.00114 -0.00060
Cd2 -0.00047 -0.02602 -0.00939
Pb1 -0.00021 -0.00635 -0.00487
Pb2 0.00251 0.00515 0.00631
Pb3 -0.00075 0.03525 0.00963
Pb4 0.00007 -0.00279 -0.00405
Pb5 0.03799 0.01735 -0.03024
Pb6 -0.02745 -0.00266 -0.01480

Si5 moved by 0.01500 -0.00001 0.00000
O1 0.00034 -0.00287 0.00037
O2 0.22438 -0.07856 -0.06347
O3 -0.00354 -0.00272 -0.00501
O4 0.00014 -0.00219 0.00159
O5 0.00530 0.00143 -0.00196
O6 -0.00337 0.00009 -0.00198
O7 0.00757 -0.00018 -0.00053
O8 -0.02792 -0.00037 0.00017
O9 0.00326 0.00096 -0.00058
O10 0.05715 0.01341 0.00227
O11 0.00026 -0.00101 0.00105
O12 -0.00099 -0.00083 0.00134
O13 -0.01730 -0.00233 -0.02223
O14 -0.00404 0.00172 -0.00042
O15 0.00087 0.00071 -0.00229
O16 -0.00119 0.00123 -0.00119
O17 0.00141 0.00002 -0.00011
O18 -0.00632 -0.02140 -0.00322
O19 -0.00162 0.00129 0.00146
O20 -0.00064 -0.00085 0.00082
O21 0.00406 0.00532 -0.00089
O22 -0.00647 0.00483 0.00465
O23 -0.00694 0.00092 -0.00181
O24 0.25597 0.11521 0.14167
O25 -0.00051 -0.00180 -0.00447
O26 0.00301 -0.00247 0.00172
O27 -0.00048 -0.00095 -0.00028
O28 -0.00172 0.00035 -0.00013
O29 -0.00366 -0.00068 0.00086
O30 0.00158 -0.00209 -0.00455
O31 0.00243 0.00170 -0.00053
O32 0.06644 0.00217 -0.03618
O33 -0.00651 -0.00429 -0.00058
O34 0.00151 0.00355 -0.00094
O35 -0.00225 0.00419 -0.00142
O36 0.00036 0.00118 -0.00043
Si1 0.00597 0.00227 0.00418
Si2 -0.00208 0.00140 -0.00047
Si3 -0.00034 -0.00036 -0.00086
Si4 0.00137 0.00054 -0.00022
Si5 -0.72564 -0.09219 -0.04203
Si6 0.11093 0.01886 0.02233
Si7 -0.00789 -0.00188 0.00158
Si8 0.00556 0.00399 -0.00021
Si9 0.00261 -0.01066 0.00183
Si10 -0.00237 0.03348 0.00395
Si11 0.00301 -0.00055 -0.00078
Si12 -0.00215 -0.00165 0.00037
Sr1 -0.00394 -0.00143 -0.00144
Sr2 -0.00398 -0.00366 -0.00395
Sr3 0.00007 0.00205 0.00186
Sr4 0.02016 -0.00888 0.01335
Cd1 -0.00629 0.02184 0.01207
Cd2 -0.00658 -0.00438 0.01067
Pb1 0.05384 0.00969 -0.03171
Pb2 -0.00116 0.00206 0.00334
Pb3 -0.00217 0.00067 -0.00580
Pb4 0.01069 -0.01303 0.00429
Pb5 0.00600 0.00578 0.00424
Pb6 0.00381 0.00135 0.00062

Si5 moved by -0.01500 0.00001 0.00000
O1 -0.00241 0.00597 -0.00216
O2 -0.24531 0.08617 0.07321
O3 0.00578 0.00194 0.00690
O4 0.00034 -0.00054 0.00078
O5 -0.00688 0.00050 0.00236
O6 0.00116 0.00067 0.00017
O7 -0.00552 0.00097 -0.00484
O8 0.03181 -0.00458 -0.00002
O9 -0.00295 -0.00246 0.00017
O10 -0.05708 -0.00962 -0.00207
O11 -0.00083 -0.00042 0.00019
O12 0.00078 0.00173 0.00067
O13 0.01849 0.00102 0.02515
O14 0.00229 -0.00091 0.00344
O15 -0.00186 0.00001 -0.00123
O16 0.00071 0.00150 -0.00116
O17 -0.00122 -0.00093 -0.00189
O18 0.00805 0.02205 0.00218
O19 0.00110 -0.00003 -0.00155
O20 0.00116 -0.00041 -0.00071
O21 -0.00188 -0.00293 0.00339
O22 0.00578 -0.00829 -0.00076
O23 0.00284 0.00389 0.00160
O24 -0.24253 -0.10596 -0.13120
O25 0.00225 0.00102 0.00148
O26 -0.00144 0.00055 -0.00212
O27 0.00154 0.00061 -0.00040
O28 0.00067 -0.00001 0.00082
O29 0.00186 0.00032 0.00018
O30 -0.00158 0.00302 0.00580
O31 -0.00142 -0.00241 0.00405
O32 -0.06964 -0.00300 0.04433
O33 0.00545 0.00564 -0.00220
O34 -0.00096 -0.00004 -0.00287
O35 0.00214 -0.00507 0.00005
O36 0.00022 0.00025 -0.00080
Si1 -0.00559 -0.00077 -0.00027
Si2 0.00372 0.00185 0.00276
Si3 -0.00072 -0.00141 0.00065
Si4 -0.00032 0.00124 0.00040
Si5 0.73175 0.06719 0.01307
Si6 -0.11511 -0.01959 -0.02647
Si7 0.01058 0.00176 0.00395
Si8 -0.00301 -0.00299 0.00457
Si9 -0.00366 0.00817 -0.00158
Si10 0.00392 -0.03140 -0.00417
Si11 -0.00340 -0.00095 -0.00316
Si12 0.00049 -0.00160 -0.00267
Sr1 0.00375 0.00012 0.00256
Sr2 0.00403 0.00500 0.00285
Sr3 -0.00164 0.00150 -0.00117
Sr4 -0.01850 0.00536 -0.01384
Cd1 0.00429 -0.01619 -0.01097
Cd2 0.00873 -0.00126 -0.01185
Pb1 -0.05348 -0.01363 0.02693
Pb2 0.00086 0.00125 -0.00066
Pb3 0.00250 -0.00397 0.00307
Pb4 -0.01034 0.01736 0.00004
Pb5 -0.00311 -0.00299 -0.00800
Pb6 -0.00664 -0.00429 0.00307

Si5 moved by -0.00265 0.01476 0.00001
O1 -0.00318 -0.00497 -0.00040
O2 -0.11875 0.10360 0.04499
O3 0.00006 -0.00112 -0.00133
O4 -0.00068 -0.00097 0.00396
O5 -0.00015 0.00015 -0.00452
O6 -0.00099 -0.00045 0.00057
O7 0.00244 -0.00959 -0.00376
O8 0.00987 -0.00040 0.00134
O9 0.00293 -0.01154 -0.00187
O10 -0.00761 0.22393 -0.04315
O11 0.00001 -0.00327 0.00087
O12 0.00010 -0.00186 0.00241
O13 0.00679 0.00763 0.01251
O14 -0.00195 0.00245 0.00132
O15 0.00043 -0.00045 -0.00382
O16 -0.00042 0.00020 -0.00201
O17 0.00054 0.00091 -0.00073
O18 -0.02150 0.02452 -0.00001
O19 0.00007 -0.00030 -0.00159
O20 0.00096 -0.00039 0.00191
O21 0.00318 -0.00567 0.00349
O22 0.00598 0.00416 -0.00293
O23 -0.00246 -0.00072 0.00029
O24 0.06296 0.10126 0.05250
O25 0.00027 -0.00105 -0.00267
O26 0.00042 -0.00061 0.00132
O27 0.00043 -0.00235 -0.00012
O28 -0.00071 0.00162 0.00054
O29 0.00008 -0.00511 -0.00046
O30 -0.01362 -0.00973 -0.01902
O31 0.00211 0.00171 0.00632
O32 -0.00973 0.06254 -0.01843
O33 -0.00169 -0.00337 -0.00210
O34 -0.00920 -0.02607 0.00227
O35 0.00818 -0.00319 0.00144
O36 0.00046 0.00113 0.00057
Si1 0.00053 0.00334 0.00403
Si2 -0.00098 0.00464 0.00451
Si3 -0.00049 0.00181 -0.00096
Si4 0.00043 0.00023 -0.00123
Si5 0.05329 -0.53140 -0.03069
Si6 -0.03436 -0.04149 -0.01614
Si7 0.00119 0.02065 -0.00090
Si8 0.00517 0.00829 0.00292
Si9 -0.01233 0.00661 0.00590
Si10 0.07419 0.06487 0.01973
Si11 -0.00019 -0.00174 -0.00321
Si12 -0.00144 -0.00200 -0.00501
Sr1 -0.00653 0.01427 -0.01092
Sr2 -0.00442 -0.00003 0.01511
Sr3 -0.00119 0.00667 0.00147
Sr4 -0.00334 -0.01182 -0.00005
Cd1 0.00475 0.01430 0.00993
Cd2 -0.00124 -0.00121 -0.01474
Pb1 0.00995 -0.01215 -0.01120
Pb2 0.00035 0.00235 0.00331
Pb3 0.00245 -0.00581 -0.00418
Pb4 -0.00665 0.02014 0.00283
Pb5 0.00520 -0.00504 0.00093
Pb6 0.00002 0.00188 -0.00118

Si5 moved by 0.00265 -0.01476 -0.00001
O1 0.00098 0.00803 -0.00138
O2 0.11397 -0.10596 -0.04091
O3 0.00214 0.00037 0.00319
O4 0.00117 -0.00177 -0.00161
O5 -0.00141 0.00181 0.00490
O6 -0.00121 0.00123 -0.00239
O7 -0.00035 0.01026 -0.00165
O8 -0.00590 -0.00447 -0.00117
O9 -0.00270 0.01001 0.00149
O10 0.00430 -0.24904 0.04926
O11 -0.00058 0.00184 0.00035
O12 -0.00033 0.00275 -0.00043
O13 -0.00574 -0.00896 -0.00980
O14 0.00022 -0.00166 0.00172
O15 -0.00142 0.00116 0.00032
O16 -0.00007 0.00252 -0.00036
O17 -0.00033 -0.00184 -0.00131
O18 0.02349 -0.02419 -0.00103
O19 -0.00058 0.00157 0.00150
O20 -0.00045 -0.00086 -0.00182
O21 -0.00091 0.00803 -0.00093
O22 -0.00671 -0.00781 0.00680
O23 -0.00164 0.00560 -0.00046
O24 -0.06415 -0.10501 -0.05456
O25 0.00147 0.00023 -0.00034
O26 0.00115 -0.00131 -0.00169
O27 0.00062 0.00202 -0.00057
O28 -0.00035 -0.00129 0.00013
O29 -0.00191 0.00467 0.00151
O30 0.01384 0.01075 0.02044
O31 -0.00113 -0.00245 -0.00281
O32 0.00732 -0.06420 0.02700
O33 0.00058 0.00466 -0.00068
O34 0.00974 0.02946 -0.00607
O35 -0.00838 0.00223 -0.00281
O36 0.00012 0.00029 -0.00182
Si1 -0.00014 -0.00186 -0.00010
Si2 0.00260 -0.00139 -0.00222
Si3 -0.00058 -0.00358 0.00078
Si4 0.00064 0.00157 0.00145
Si5 -0.04620 0.56077 0.01322
Si6 0.03200 0.04065 0.01190
Si7 0.00149 -0.02055 0.00634
Si8 -0.00249 -0.00726 0.00142
Si9 0.01144 -0.00891 -0.00572
Si10 -0.07364 -0.06344 -0.01978
Si11 -0.00020 0.00025 -0.00072
Si12 -0.00019 -0.00126 0.00273
Sr1 0.00637 -0.01564 0.01214
Sr2 0.00457 0.00141 -0.01643
Sr3 -0.00042 -0.00314 -0.00083
Sr4 0.00492 0.00836 -0.00066
Cd1 -0.00665 -0.00859 -0.00865
Cd2 0.00322 -0.00463 0.01354
Pb1 -0.01050 0.00769 0.00703
Pb2 -0.00063 0.00095 -0.00063
Pb3 -0.00215 0.00252 0.00143
Pb4 0.00685 -0.01582 0.00149
Pb5 -0.00235 0.00800 -0.00462
Pb6 -0.00284 -0.00476 0.00489

Si5 moved by -0.00006 -0.00473 0.01423
O1 0.00164 0.00636 0.00282
O2 -0.03015 -0.00322 0.06188
O3 -0.00007 -0.00156 -0.00210
O4 0.00064 0.00074 -0.00271
O5 0.00043 -0.00083 -0.00474
O6 -0.00161 0.00190 -0.00545
O7 0.00176 0.00068 0.00226
O8 0.00666 -0.00504 0.00951
O9 -0.00128 0.00263 0.00388
O10 0.00173 -0.11628 0.07746
O11 0.00083 -0.00144 -0.00224
O12 0.00026 0.00054 -0.00255
O13 -0.00633 -0.00444 0.01255
O14 -0.00151 0.00084 -0.00184
O15 -0.00046 -0.00247 -0.00632
O16 0.00152 0.00066 -0.00371
O17 -0.00380 -0.00444 -0.00966
O18 0.01498 -0.00230 0.00440
O19 -0.00005 -0.00001 -0.00123
O20 0.00079 -0.00034 -0.00196
O21 -0.00205 0.00932 0.00641
O22 0.00443 -0.00825 0.00796
O23 -0.00052 0.00625 0.00233
O24 0.08076 0.02984 0.12009
O25 0.00053 -0.00113 -0.00355
O26 0.00269 0.00390 -0.01223
O27 -0.00068 -0.00094 -0.00310
O28 -0.00036 0.00034 -0.00102
O29 -0.00040 0.00065 0.00327
O30 0.00470 0.00139 0.01663
O31 0.00065 0.00132 -0.00807
O32 -0.03142 -0.04808 0.35482
O33 -0.00106 -0.00058 0.00174
O34 0.00509 0.01323 -0.00285
O35 -0.00476 0.00246 0.00199
O36 0.00251 0.00163 -0.00589
Si1 0.00126 0.00219 0.00454
Si2 -0.00160 0.00365 0.00585
Si3 -0.00056 -0.00174 0.00939
Si4 -0.00162 0.00183 0.00524
Si5 -0.00370 0.15537 -0.63033
Si6 -0.00964 0.00442 -0.02208
Si7 0.00083 -0.01018 -0.00482
Si8 -0.00136 -0.00233 -0.00379
Si9 0.00376 0.00094 -0.01134
Si10 -0.03260 -0.02601 -0.02207
Si11 0.00025 -0.00121 0.00205
Si12 -0.00471 -0.00385 0.00931
Sr1 0.00275 -0.00992 0.00743
Sr2 -0.00347 0.02244 0.01067
Sr3 0.00057 -0.00029 0.00087
Sr4 0.01474 -0.00243 0.00828
Cd1 0.00050 0.01213 0.00476
Cd2 0.02629 -0.02065 0.02659
Pb1 -0.03758 -0.00969 -0.02327
Pb2 -0.00017 0.00189 0.00507
Pb3 -0.00151 -0.00443 0.00912
Pb4 0.00002 0.00051 -0.00284
Pb5 0.00350 0.00723 -0.00202
Pb6 -0.00203 -0.00318 0.00458

Si5 moved by 0.00006 0.00473 -0.01423
O1 -0.00378 -0.00330 -0.00465
O2 0.03410 -0.00023 -0.06131
O3 0.00227 0.00078 0.00396
O4 -0.00014 -0.00342 0.00508
O5 -0.00199 0.00272 0.00510
O6 -0.00055 -0.00112 0.00360
O7 0.00031 0.00011 -0.00763
O8 -0.00267 0.00017 -0.00933
O9 0.00154 -0.00421 -0.00429
O10 -0.00238 0.11209 -0.07750
O11 -0.00140 0.00001 0.00347
O12 -0.00049 0.00036 0.00457
O13 0.00749 0.00315 -0.00993
O14 -0.00021 -0.00001 0.00488
O15 -0.00053 0.00318 0.00278
O16 -0.00202 0.00205 0.00134
O17 0.00403 0.00354 0.00766
O18 -0.01324 0.00264 -0.00545
O19 -0.00045 0.00127 0.00113
O20 -0.00030 -0.00091 0.00204
O21 0.00426 -0.00698 -0.00394
O22 -0.00506 0.00466 -0.00419
O23 -0.00357 -0.00140 -0.00254
O24 -0.08178 -0.03095 -0.12386
O25 0.00121 0.00031 0.00052
O26 -0.00116 -0.00580 0.01182
O27 0.00175 0.00060 0.00243
O28 -0.00069 0.00002 0.00170
O29 -0.00140 -0.00109 -0.00223
O30 -0.00458 -0.00041 -0.01537
O31 0.00031 -0.00200 0.01151
O32 0.03522 0.05000 -0.38773
O33 -0.00003 0.00191 -0.00451
O34 -0.00452 -0.00974 -0.00092
O35 0.00463 -0.00341 -0.00328
O36 -0.00195 -0.00016 0.00462
Si1 -0.00089 -0.00069 -0.00061
Si2 0.00320 -0.00037 -0.00354
Si3 -0.00051 -0.00006 -0.00958
Si4 0.00269 -0.00006 -0.00505
Si5 -0.00778 -0.15301 0.66650
Si6 0.00735 -0.00547 0.01788
Si7 0.00187 0.01018 0.01040
Si8 0.00396 0.00336 0.00814
Si9 -0.00480 -0.00318 0.01152
Si10 0.03366 0.02831 0.02187
Si11 -0.00066 -0.00032 -0.00599
Si12 0.00312 0.00053 -0.01153
Sr1 -0.00288 0.00848 -0.00633
Sr2 0.00366 -0.02117 -0.01186
Sr3 -0.00217 0.00385 -0.00017
Sr4 -0.01296 -0.00108 -0.00898
Cd1 -0.00249 -0.00640 -0.00371
Cd2 -0.02452 0.01511 -0.02810
Pb1 0.03741 0.00531 0.01913
Pb2 -0.00010 0.00145 -0.00236
Pb3 0.00174 0.00107 -0.01176
Pb4 0.00030 0.00380 0.00716
Pb5 -0.00067 -0.00435 -0.00162
Pb6 -0.00080 0.00028 -0.00096

Si6 moved by 0.01500 -0.00001 0.00000
O1 -0.00440 0.00204 -0.00022
O2 0.23191 0.09035 0.08481
O3 -0.00104 0.00177 0.00351
O4 0.00058 -0.00010 0.00087
O5 -0.00200 -0.00022 -0.00304
O6 0.00049 0.00175 -0.00206
O7 0.00288 -0.00303 -0.00285
O8 0.28483 -0.10648 -0.13794
O9 -0.00323 -0.00356 0.00020
O10 -0.00767 0.02140 0.00203
O11 0.00046 -0.00088 0.00033
O12 0.00009 0.00034 0.00019
O13 0.06351 -0.00268 0.01865
O14 0.00135 -0.00136 0.00359
O15 0.00001 0.00045 -0.00180
O16 -0.00071 0.00092 -0.00179
O17 0.00182 -0.00071 -0.00206
O18 0.05705 -0.01898 -0.00010
O19 0.00256 0.00114 0.00103
O20 -0.00028 -0.00036 -0.00135
O21 0.00268 -0.00280 0.00233
O22 -0.00781 -0.00939 -0.00184
O23 -0.00118 0.00656 0.00033
O24 -0.02832 -0.00351 -0.00278
O25 0.00128 -0.00067 -0.00092
O26 -0.00184 -0.00083 0.00039
O27 0.00111 0.00073 -0.00020
O28 -0.00029 -0.00050 0.00035
O29 0.00069 -0.00045 0.00111
O30 0.00209 0.00436 0.00537
O31 -0.00298 -0.00185 0.00287
O32 -0.02413 -0.00148 0.02368
O33 -0.00093 0.00189 -0.00026
O34 0.00152 0.00984 -0.00368
O35 -0.00287 -0.00565 0.00052
O36 -0.00043 0.00047 -0.00105
Si1 -0.00131 -0.00085 -0.00047
Si2 -0.00260 0.00287 0.00250
Si3 -0.00112 -0.00180 0.00059
Si4 0.00099 0.00164 0.00148
Si5 0.11239 -0.01317 -0.01547
Si6 -0.74261 0.07137 0.01938
Si7 0.00561 0.00461 0.00153
Si8 0.00450 -0.00149 0.00143
Si9 0.00423 0.01081 -0.00153
Si10 0.00208 -0.03729 -0.00241
Si11 -0.00200 -0.00045 -0.00315
Si12 0.00229 -0.00189 -0.00142
Sr1 0.00242 -0.00224 0.00264
Sr2 0.00464 -0.00065 -0.00320
Sr3 -0.00259 0.00042 -0.00003
Sr4 0.01822 0.00439 -0.01630
Cd1 0.00489 0.00571 0.00256
Cd2 -0.00289 0.00026 -0.01347
Pb1 0.05616 -0.01499 0.02672
Pb2 0.00248 0.00178 0.00167
Pb3 -0.00160 -0.00445 0.00292
Pb4 -0.02089 -0.00719 0.00273
Pb5 -0.00501 0.00526 0.00071
Pb6 -0.00505 -0.00116 0.00240

Si6 moved by -0.01500 0.00001 0.00000
O1 0.00230 0.00104 -0.00158
O2 -0.21069 -0.08276 -0.07401
O3 0.00322 -0.00256 -0.00167
O4 -0.00008 -0.00263 0.00150
O5 0.00045 0.00215 0.00342
O6 -0.00270 -0.00096 0.00020
O7 -0.00077 0.00381 -0.00251
O8 -0.30194 0.11436 0.15226
O9 0.00350 0.00210 -0.00060
O10 0.00749 -0.01967 -0.00164
O11 -0.00102 -0.00055 0.00091
O12 -0.00034 0.00056 0.00183
O13 -0.06198 0.00098 -0.01240
O14 -0.00311 0.00218 -0.00057
O15 -0.00099 0.00028 -0.00171
O16 0.00019 0.00181 -0.00057
O17 -0.00156 -0.00019 0.00007
O18 -0.05592 0.02187 -0.00113
O19 -0.00307 0.00012 -0.00112
O20 0.00078 -0.00090 0.00147
O21 -0.00044 0.00519 0.00016
O22 0.00726 0.00592 0.00574
O23 -0.00294 -0.00172 -0.00055
O24 0.02626 0.00104 0.00020
O25 0.00046 -0.00017 -0.00213
O26 0.00341 -0.00112 -0.00074
O27 -0.00004 -0.00107 -0.00047
O28 -0.00079 0.00084 0.00033
O29 -0.00254 0.00005 -0.00007
O30 -0.00184 -0.00341 -0.00410
O31 0.00398 0.00114 0.00064
O32 0.02193 0.00068 -0.01822
O33 -0.00018 -0.00058 -0.00251
O34 -0.00079 -0.00629 -0.00012
O35 0.00273 0.00477 -0.00191
O36 0.00098 0.00097 -0.00017
Si1 0.00170 0.00235 0.00441
Si2 0.00421 0.00039 -0.00022
Si3 0.00004 0.00002 -0.00080
Si4 0.00010 0.00013 -0.00130
Si5 -0.11358 0.01363 0.01039
Si6 0.74175 -0.09837 -0.05029
Si7 -0.00296 -0.00470 0.00400
Si8 -0.00190 0.00252 0.00292
Si9 -0.00519 -0.01334 0.00178
Si10 -0.00158 0.03929 0.00217
Si11 0.00164 -0.00106 -0.00079
Si12 -0.00391 -0.00136 -0.00087
Sr1 -0.00257 0.00086 -0.00146
Sr2 -0.00454 0.00192 0.00197
Sr3 0.00100 0.00312 0.00071
Sr4 -0.01669 -0.00789 0.01579
Cd1 -0.00689 0.00001 -0.00142
Cd2 0.00477 -0.00587 0.01223
Pb1 -0.05713 0.01110 -0.03140
Pb2 -0.00275 0.00154 0.00102
Pb3 0.00185 0.00114 -0.00565
Pb4 0.02120 0.01130 0.00156
Pb5 0.00794 -0.00229 -0.00425
Pb6 0.00229 -0.00171 0.00124

Si6 moved by -0.00265 0.01476 0.00001
O1 -0.00186 -0.00259 -0.00157
O2 0.04522 0.07972 0.02854
O3 0.00202 -0.00203 -0.00129
O4 0.00117 -0.00104 0.00322
O5 -0.00090 0.00071 -0.00166
O6 -0.00102 -0.00005 0.00074
O7 -0.00158 -0.00329 -0.00303
O8 -0.16766 0.12453 0.09491
O9 -0.00070 -0.00475 -0.00095
O10 0.02329 0.01749 0.00229
O11 -0.00027 -0.00251 0.00031
O12 -0.00452 -0.00198 0.00474
O13 -0.01232 0.06998 -0.04893
O14 -0.00248 0.00316 0.00368
O15 -0.00027 -0.00046 -0.00359
O16 -0.00027 0.00002 -0.00098
O17 0.00105 0.00166 -0.00046
O18 -0.02279 0.26737 -0.04609
O19 -0.00091 -0.00069 -0.00286
O20 -0.00033 -0.00039 0.00215
O21 -0.00101 -0.00338 0.00256
O22 -0.00397 0.00686 -0.00092
O23 0.00099 -0.00383 0.00073
O24 -0.00100 0.00127 -0.00152
O25 0.00018 -0.00013 -0.00128
O26 0.00148 -0.00138 0.00151
O27 0.00141 -0.00367 0.00084
O28 -0.00110 0.00199 0.00110
O29 -0.00482 -0.00984 -0.00238
O30 0.01105 -0.01175 -0.02077
O31 0.00239 0.00194 0.00170
O32 -0.00059 0.00777 0.00435
O33 0.00098 -0.00575 -0.00355
O34 0.00970 -0.02992 0.00467
O35 -0.00451 -0.00053 0.00077
O36 -0.00002 0.00212 0.00064
Si1 -0.00029 0.00481 0.00457
Si2 0.00237 0.00346 0.00393
Si3 -0.00151 0.00161 -0.00070
Si4 0.00112 -0.00031 -0.00374
Si5 -0.00258 -0.03508 -0.00781
Si6 0.21543 -0.61189 -0.01985
Si7 0.00405 0.00755 0.00282
Si8 -0.00127 0.01284 0.00329
Si9 0.01146 0.00144 0.00615
Si10 -0.07715 0.07622 0.01092
Si11 0.00100 -0.00213 -0.00511
Si12 -0.00146 -0.00269 -0.00235
Sr1 -0.00159 0.00212 -0.00188
Sr2 -0.00362 -0.00244 0.00208
Sr3 -0.00055 0.00736 0.00100
Sr4 -0.00114 -0.01282 0.00521
Cd1 -0.00064 0.00635 0.00257
Cd2 0.00489 -0.00166 -0.00978
Pb1 -0.02896 -0.00540 -0.01960
Pb2 -0.00085 0.00275 0.00248
Pb3 -0.00146 -0.00445 -0.00505
Pb4 0.00137 0.04921 0.00506
Pb5 0.00766 -0.00606 0.01763
Pb6 0.00771 0.01254 -0.00947

Si6 moved by 0.00265 -0.01476 -0.00001
O1 -0.00024 0.00571 -0.00020
O2 -0.04306 -0.08416 -0.02663
O3 0.00019 0.00128 0.00314
O4 -0.00068 -0.00171 -0.00087
O5 -0.00066 0.00124 0.00205
O6 -0.00119 0.00085 -0.00257
O7 0.00359 0.00403 -0.00233
O8 0.16297 -0.12846 -0.08983
O9 0.00093 0.00318 0.00056
O10 -0.02376 -0.01612 -0.00190
O11 -0.00029 0.00107 0.00090
O12 0.00429 0.00288 -0.00275
O13 0.01358 -0.07264 0.05362
O14 0.00075 -0.00238 -0.00064
O15 -0.00073 0.00118 0.00009
O16 -0.00021 0.00270 -0.00138
O17 -0.00083 -0.00260 -0.00158
O18 0.02795 -0.29909 0.05172
O19 0.00040 0.00196 0.00275
O20 0.00084 -0.00086 -0.00205
O21 0.00316 0.00578 -0.00002
O22 0.00332 -0.01050 0.00474
O23 -0.00501 0.00869 -0.00089
O24 -0.00112 -0.00366 -0.00097
O25 0.00158 -0.00069 -0.00174
O26 0.00008 -0.00056 -0.00187
O27 -0.00035 0.00332 -0.00153
O28 0.00004 -0.00167 -0.00043
O29 0.00305 0.00941 0.00343
O30 -0.01098 0.01279 0.02224
O31 -0.00142 -0.00268 0.00183
O32 -0.00138 -0.00860 0.00094
O33 -0.00200 0.00702 0.00077
O34 -0.00893 0.03319 -0.00842
O35 0.00439 -0.00046 -0.00211
O36 0.00060 -0.00070 -0.00188
Si1 0.00066 -0.00332 -0.00063
Si2 -0.00072 -0.00022 -0.00164
Si3 0.00043 -0.00337 0.00053
Si4 -0.00005 0.00211 0.00395
Si5 -0.00047 0.03554 0.00229
Si6 -0.21296 0.64565 0.00176
Si7 -0.00131 -0.00759 0.00268
Si8 0.00380 -0.01182 0.00103
Si9 -0.01251 -0.00366 -0.00597
Si10 0.07863 -0.07512 -0.01099
Si11 -0.00138 0.00063 0.00117
Si12 -0.00018 -0.00057 0.00006
Sr1 0.00148 -0.00344 0.00307
Sr2 0.00378 0.00383 -0.00325
Sr3 -0.00103 -0.00384 -0.00038
Sr4 0.00276 0.00930 -0.00595
Cd1 -0.00137 -0.00071 -0.00142
Cd2 -0.00285 -0.00416 0.00866
Pb1 0.02859 0.00082 0.01532
Pb2 0.00056 0.00056 0.00020
Pb3 0.00174 0.00116 0.00232
Pb4 -0.00103 -0.04425 -0.00073
Pb5 -0.00489 0.00909 -0.02140
Pb6 -0.01054 -0.01536 0.01316

Si6 moved by -0.00006 -0.00473 0.01423
O1 -0.00039 0.00346 0.00060
O2 0.03930 0.00418 0.06800
O3 0.00072 -0.00165 -0.00313
O4 -0.00002 0.00090 -0.00290
O5 -0.00166 0.00042 -0.00196
O6 -0.00314 0.00493 -0.01167
O7 0.00039 0.00028 -0.00023
O8 -0.08222 0.01937 0.11310
O9 0.00112 0.00068 0.00233
O10 -0.01414 0.00020 0.00396
O11 0.00077 -0.00167 -0.00223
O12 0.00164 0.00151 -0.00370
O13 0.01169 -0.07892 0.34645
O14 -0.00136 0.00184 -0.00701
O15 -0.00039 -0.00002 -0.00323
O16 -0.00368 0.00137 -0.00438
O17 0.00356 -0.00377 -0.01008
O18 0.00586 -0.13513 0.07407
O19 0.00115 -0.00109 -0.00374
O20 -0.00097 -0.00068 -0.00114
O21 0.00362 0.00825 0.00761
O22 -0.00294 -0.00497 0.00800
O23 -0.00280 0.00452 0.00402
O24 -0.00551 -0.00314 0.00420
O25 0.00244 -0.00812 -0.01145
O26 0.00102 0.00060 -0.00430
O27 -0.00014 0.00018 -0.00463
O28 -0.00284 0.00104 -0.00459
O29 0.00064 0.00257 0.00526
O30 -0.00364 0.00291 0.01978
O31 0.00117 -0.00003 -0.00174
O32 0.00490 -0.00248 0.01619
O33 -0.00004 0.00158 0.00085
O34 -0.00361 0.00978 -0.00300
O35 0.00264 0.00261 0.00107
O36 0.00007 0.00141 -0.00181
Si1 -0.00183 0.00096 0.01055
Si2 0.00144 0.00380 0.00426
Si3 -0.00122 -0.00195 0.01054
Si4 0.00322 0.00058 0.00623
Si5 0.01514 0.00281 -0.02331
Si6 0.00982 0.19150 -0.61925
Si7 -0.00202 -0.00241 -0.00304
Si8 0.00120 -0.00234 -0.00139
Si9 -0.00507 -0.00075 -0.01020
Si10 0.03425 -0.02792 -0.01945
Si11 0.00371 -0.00293 0.00819
Si12 -0.00130 -0.00194 0.00193
Sr1 0.00088 -0.00241 0.00360
Sr2 -0.00170 0.00321 -0.00195
Sr3 -0.00133 -0.00121 -0.00046
Sr4 -0.01243 -0.00182 0.01045
Cd1 -0.00085 0.00326 0.00204
Cd2 -0.02398 -0.01941 0.01941
Pb1 0.02429 -0.00706 -0.02000
Pb2 0.00211 0.00324 0.00397
Pb3 0.00192 -0.00420 0.00880
Pb4 0.00216 0.00220 -0.00913
Pb5 0.00385 0.04238 0.02007
Pb6 -0.00548 -0.01049 0.00954

Si6 moved by 0.00006 0.00473 -0.01423
O1 -0.00173 -0.00037 -0.00240
O2 -0.03842 -0.00743 -0.06754
O3 0.00149 0.00086 0.00498
O4 0.00050 -0.00359 0.00527
O5 0.00008 0.00150 0.00234
O6 0.00097 -0.00412 0.00980
O7 0.00170 0.00049 -0.00514
O8 0.08587 -0.02338 -0.11466
O9 -0.00087 -0.00224 -0.00273
O10 0.01394 0.00126 -0.00354
O11 -0.00134 0.00022 0.00346
O12 -0.00186 -0.00061 0.00571
O13 -0.01338 0.08355 -0.38280
O14 -0.00036 -0.00099 0.00998
O15 -0.00060 0.00073 -0.00031
O16 0.00319 0.00135 0.00201
O17 -0.00330 0.00287 0.00805
O18 -0.00341 0.12953 -0.07584
O19 -0.00166 0.00231 0.00362
O20 0.00149 -0.00057 0.00123
O21 -0.00146 -0.00590 -0.00516
O22 0.00227 0.00138 -0.00422
O23 -0.00127 0.00033 -0.00424
O24 0.00340 0.00074 -0.00668
O25 -0.00070 0.00732 0.00843
O26 0.00050 -0.00252 0.00391
O27 0.00120 -0.00052 0.00395
O28 0.00178 -0.00067 0.00522
O29 -0.00246 -0.00304 -0.00421
O30 0.00379 -0.00195 -0.01853
O31 -0.00019 -0.00067 0.00526
O32 -0.00703 0.00173 -0.01098
O33 -0.00105 -0.00026 -0.00359
O34 0.00431 -0.00626 -0.00077
O35 -0.00275 -0.00356 -0.00236
O36 0.00049 0.00004 0.00057
Si1 0.00219 0.00057 -0.00663
Si2 0.00022 -0.00052 -0.00196
Si3 0.00015 0.00016 -0.01072
Si4 -0.00214 0.00120 -0.00603
Si5 -0.01812 -0.00275 0.01787
Si6 -0.00839 -0.19273 0.65839
Si7 0.00475 0.00237 0.00860
Si8 0.00138 0.00339 0.00570
Si9 0.00412 -0.00149 0.01037
Si10 -0.03331 0.03018 0.01920
Si11 -0.00413 0.00138 -0.01207
Si12 -0.00031 -0.00134 -0.00423
Sr1 -0.00103 0.00107 -0.00249
Sr2 0.00185 -0.00188 0.00082
Sr3 -0.00026 0.00478 0.00117
Sr4 0.01379 -0.00169 -0.01113
Cd1 -0.00116 0.00244 -0.00095
Cd2 0.02621 0.01385 -0.02086
Pb1 -0.02470 0.00266 0.01586
Pb2 -0.00240 0.00009 -0.00126
Pb3 -0.00157 0.00085 -0.01144
Pb4 -0.00184 0.00200 0.01346
Pb5 -0.00107 -0.03968 -0.02383
Pb6 0.00262 0.00752 -0.00593

Si9 moved by 0.01500 -0.00001 0.00000
O1 0.03027 0.00365 0.00055
O2 -0.00423 -0.00242 0.00059
O3 0.00183 0.00044 0.00032
O4 -0.00062 -0.00165 0.00187
O5 -0.00042 0.00041 0.00078
O6 -0.00220 -0.00006 -0.00131
O7 -0.00037 -0.01481 0.01146
O8 0.00311 -0.00518 -0.00004
O9 0.15643 0.06801 0.04626
O10 -0.01280 0.00699 0.00179
O11 -0.00122 0.00000 0.00090
O12 0.00266 0.00105 0.00051
O13 -0.00019 -0.00426 0.00165
O14 -0.00071 -0.00116 0.00039
O15 -0.00171 -0.00014 -0.00535
O16 0.00203 0.00192 -0.00200
O17 -0.00500 -0.00131 0.00074
O18 -0.01297 -0.00554 -0.00198
O19 -0.00192 0.00060 -0.00037
O20 0.00120 -0.00052 0.00024
O21 -0.00899 -0.01351 -0.00007
O22 0.05552 -0.00952 0.01083
O23 -0.01358 0.01745 -0.00044
O24 0.00063 0.00129 -0.00058
O25 0.00037 0.00034 0.00063
O26 0.00120 -0.00108 -0.00097
O27 -0.00014 -0.00046 0.00000
O28 0.00056 -0.00072 0.00137
O29 0.19399 -0.09388 -0.04494
O30 -0.01302 0.00086 0.00040
O31 0.00120 0.00010 0.00215
O32 -0.00015 0.00203 0.00156
O33 -0.00083 0.01513 -0.01601
O34 -0.00952 0.00121 -0.00209
O35 0.06180 -0.00235 -0.01058
O36 0.00109 0.00106 -0.00128
Si1 0.00110 0.00049 0.00051
Si2 0.00200 0.00127 0.00332
Si3 0.00084 -0.00109 -0.00191
Si4 -0.00114 0.00014 0.00076
Si5 0.00185 -0.01132 -0.00209
Si6 0.00336 0.01267 -0.00268
Si7 -0.00183 0.07437 -0.00746
Si8 0.00320 -0.07850 0.01148
Si9 -0.50102 0.03842 -0.00638
Si10 0.03436 0.00048 0.00027
Si11 0.00020 0.00001 -0.00119
Si12 -0.00200 -0.00181 -0.00155
Sr1 0.00447 0.00026 -0.01611
Sr2 0.01047 -0.01242 0.01917
Sr3 0.00914 0.00197 0.00021
Sr4 -0.00219 -0.00188 -0.00022
Cd1 -0.00725 0.00224 -0.00024
Cd2 0.00259 -0.00003 0.00123
Pb1 -0.00348 -0.00585 -0.00253
Pb2 -0.00484 0.00155 0.00171
Pb3 0.00145 -0.00113 -0.00110
Pb4 0.01270 0.00346 0.00270
Pb5 0.01292 0.01263 -0.01658
Pb6 -0.00017 0.00008 0.02170

Si9 moved by -0.01500 0.00001 0.00000
O1 -0.03239 -0.00043 -0.00234
O2 0.00635 -0.00079 0.00121
O3 0.00038 -0.00120 0.00151
O4 0.00113 -0.00107 0.00050
O5 -0.00116 0.00152 -0.00042
O6 0.00001 0.00084 -0.00053
O7 0.00242 0.01561 -0.01683
O8 0.00108 0.00029 0.00023
O9 -0.16658 -0.07991 -0.05180
O10 0.01269 -0.00564 -0.00144
O11 0.00064 -0.00143 0.00034
O12 -0.00287 -0.00015 0.00151
O13 0.00132 0.00292 0.00116
O14 -0.00101 0.00196 0.00265
O15 0.00071 0.00087 0.00183
O16 -0.00251 0.00081 -0.00039
O17 0.00521 0.00041 -0.00272
O18 0.01460 0.00581 0.00090
O19 0.00141 0.00066 0.00026
O20 -0.00069 -0.00075 -0.00015
O21 0.01110 0.01572 0.00259
O22 -0.05589 0.00289 -0.00509
O23 0.00963 -0.01274 0.00028
O24 -0.00292 -0.00372 -0.00193
O25 0.00138 -0.00113 -0.00365
O26 0.00035 -0.00086 0.00060
O27 0.00121 0.00012 -0.00067
O28 -0.00161 0.00106 -0.00068
O29 -0.18198 0.08121 0.04141
O30 0.01319 0.00014 0.00106
O31 -0.00024 -0.00082 0.00137
O32 -0.00197 -0.00284 0.00386
O33 -0.00025 -0.01381 0.01323
O34 0.01019 0.00250 -0.00178
O35 -0.06166 0.00063 0.00568
O36 -0.00053 0.00038 0.00005
Si1 -0.00073 0.00101 0.00341
Si2 -0.00036 0.00199 -0.00103
Si3 -0.00192 -0.00069 0.00168
Si4 0.00221 0.00161 -0.00056
Si5 -0.00442 0.01172 -0.00348
Si6 -0.00606 -0.01336 -0.00169
Si7 0.00441 -0.07461 0.01279
Si8 -0.00040 0.07923 -0.00732
Si9 0.49609 -0.01341 0.01855
Si10 -0.03338 0.00152 -0.00055
Si11 -0.00059 -0.00150 -0.00275
Si12 0.00038 -0.00145 -0.00075
Sr1 -0.00454 -0.00166 0.01747
Sr2 -0.01031 0.01384 -0.02062
Sr3 -0.01072 0.00153 0.00048
Sr4 0.00378 -0.00173 -0.00051
Cd1 0.00525 0.00348 0.00139
Cd2 -0.00058 -0.00564 -0.00238
Pb1 0.00317 0.00132 -0.00179
Pb2 0.00455 0.00177 0.00103
Pb3 -0.00116 -0.00219 -0.00158
Pb4 -0.01242 0.00086 0.00155
Pb5 -0.01013 -0.00970 0.01272
Pb6 -0.00286 -0.00300 -0.01791

Si9 moved by -0.00265 0.01476 0.00001
O1 -0.00241 -0.02126 -0.00147
O2 0.00210 -0.00389 -0.00055
O3 0.00240 -0.00154 0.00102
O4 -0.00001 -0.00170 0.00193
O5 -0.00183 0.00065 0.00025
O6 -0.00128 -0.00137 -0.00164
O7 -0.00436 -0.00779 0.00840
O8 -0.00429 -0.00986 -0.00362
O9 0.05025 0.10017 0.02170
O10 0.00794 0.00594 -0.00062
O11 -0.00084 0.00085 0.00188
O12 -0.00099 0.00230 0.00331
O13 -0.00417 -0.00213 0.00414
O14 -0.00201 0.00218 0.00217
O15 -0.00049 0.00324 -0.00289
O16 -0.00119 0.00534 0.00430
O17 -0.00033 -0.00201 0.00271
O18 -0.00228 0.00920 0.00019
O19 -0.00056 0.00035 0.00009
O20 0.00000 -0.00213 0.00048
O21 -0.00587 -0.00821 -0.00184
O22 -0.02106 0.30237 -0.17520
O23 0.00669 -0.01499 -0.00188
O24 0.00256 -0.00905 -0.00635
O25 0.00082 0.00392 -0.00105
O26 0.00108 -0.00272 -0.00091
O27 0.00078 0.00172 0.00042
O28 -0.00121 -0.00002 0.00131
O29 -0.11850 0.12572 0.03215
O30 -0.00045 0.00914 -0.00294
O31 0.00135 -0.00028 0.00097
O32 0.00555 -0.00632 0.00384
O33 0.00427 -0.00988 0.01504
O34 0.00089 0.00613 0.00114
O35 -0.01394 0.07097 0.04941
O36 0.00016 -0.00026 0.00164
Si1 -0.00017 -0.00011 0.00065
Si2 0.00156 0.00048 0.00036
Si3 -0.00037 -0.00267 -0.00399
Si4 0.00137 0.00128 -0.00516
Si5 -0.01122 0.00820 0.00124
Si6 0.00979 0.00185 -0.00011
Si7 0.03350 0.05661 -0.00033
Si8 -0.03618 0.08301 -0.00696
Si9 0.10827 -0.70724 0.08587
Si10 -0.00604 -0.01770 -0.00549
Si11 0.00073 0.00134 -0.00274
Si12 -0.00163 0.00117 -0.00109
Sr1 -0.00022 -0.00825 -0.00522
Sr2 -0.01512 -0.01114 -0.01227
Sr3 -0.00120 0.00234 0.00692
Sr4 0.00135 0.00399 0.01254
Cd1 -0.00088 0.00995 -0.00417
Cd2 0.00055 0.00380 -0.00092
Pb1 -0.00012 0.04806 -0.00325
Pb2 -0.00020 -0.00160 0.00579
Pb3 -0.00012 -0.00085 -0.00051
Pb4 0.00088 0.00876 -0.00070
Pb5 0.01513 -0.01326 -0.00609
Pb6 0.00152 -0.01280 -0.01192

Si9 moved by 0.00265 -0.01476 -0.00001
O1 0.00035 0.02437 -0.00032
O2 0.00003 0.00081 0.00235
O3 -0.00021 0.00076 0.00078
O4 0.00051 -0.00101 0.00044
O5 0.00027 0.00128 0.00010
O6 -0.00091 0.00214 -0.00020
O7 0.00652 0.00851 -0.01374
O8 0.00835 0.00497 0.00384
O9 -0.05362 -0.10328 -0.02368
O10 -0.00806 -0.00433 0.00100
O11 0.00027 -0.00229 -0.00066
O12 0.00076 -0.00143 -0.00131
O13 0.00527 0.00087 -0.00134
O14 0.00027 -0.00136 0.00085
O15 -0.00050 -0.00253 -0.00066
O16 0.00069 -0.00263 -0.00669
O17 0.00058 0.00113 -0.00473
O18 0.00409 -0.00872 -0.00123
O19 0.00005 0.00090 -0.00021
O20 0.00051 0.00088 -0.00037
O21 0.00807 0.01046 0.00436
O22 0.02025 -0.28351 0.16033
O23 -0.01076 0.01969 0.00171
O24 -0.00476 0.00661 0.00386
O25 0.00092 -0.00474 -0.00200
O26 0.00048 0.00079 0.00054
O27 0.00028 -0.00209 -0.00109
O28 0.00015 0.00038 -0.00065
O29 0.12852 -0.13276 -0.03457
O30 0.00059 -0.00815 0.00429
O31 -0.00037 -0.00042 0.00254
O32 -0.00760 0.00555 0.00157
O33 -0.00546 0.01118 -0.01787
O34 -0.00024 -0.00256 -0.00493
O35 0.01412 -0.07298 -0.05348
O36 0.00040 0.00171 -0.00288
Si1 0.00057 0.00163 0.00332
Si2 0.00006 0.00279 0.00197
Si3 -0.00071 0.00090 0.00381
Si4 -0.00029 0.00050 0.00538
Si5 0.00841 -0.00806 -0.00676
Si6 -0.01231 -0.00292 -0.00426
Si7 -0.03156 -0.05686 0.00569
Si8 0.03975 -0.08267 0.01113
Si9 -0.11794 0.69262 -0.05883
Si10 0.00697 0.01984 0.00521
Si11 -0.00111 -0.00286 -0.00120
Si12 0.00000 -0.00445 -0.00121
Sr1 0.00010 0.00693 0.00632
Sr2 0.01526 0.01239 0.01106
Sr3 -0.00038 0.00123 -0.00622
Sr4 0.00026 -0.00751 -0.01304
Cd1 -0.00114 -0.00425 0.00538
Cd2 0.00143 -0.00951 -0.00023
Pb1 -0.00014 -0.05218 -0.00128
Pb2 -0.00010 0.00495 -0.00306
Pb3 0.00040 -0.00248 -0.00218
Pb4 -0.00057 -0.00437 0.00496
Pb5 -0.01242 0.01607 0.00251
Pb6 -0.00438 0.01005 0.01557

Si9 moved by -0.00006 -0.00473 0.01423
O1 -0.00175 0.00235 0.00297
O2 0.00111 -0.00240 0.00350
O3 0.00175 -0.00242 -0.00327
O4 -0.00238 -0.00189 -0.00651
O5 -0.00119 0.00150 -0.00202
O6 -0.00173 0.00060 -0.00520
O7 0.00530 0.00443 0.00541
O8 0.00514 -0.00320 0.00912
O9 0.01722 -0.00996 0.06135
O10 0.00207 -0.00418 0.00774
O11 -0.00020 0.00167 -0.00320
O12 0.00135 0.00545 -0.01100
O13 0.00504 0.00131 0.00384
O14 -0.00255 -0.00159 -0.00643
O15 -0.00115 -0.00181 -0.00572
O16 0.00076 0.00244 -0.01200
O17 0.00313 0.00329 -0.01093
O18 -0.00031 -0.00420 0.00606
O19 -0.00084 0.00110 -0.00129
O20 0.00062 -0.00037 -0.00393
O21 0.00054 0.00039 0.00317
O22 0.01260 -0.23722 0.21642
O23 0.00008 0.00767 0.00312
O24 -0.00236 -0.00196 0.00692
O25 0.00135 -0.00308 -0.00713
O26 0.00112 -0.00057 -0.00440
O27 -0.00196 0.00460 -0.00694
O28 -0.00057 0.00265 -0.00532
O29 -0.01267 -0.01067 0.05639
O30 0.00018 -0.00167 0.00745
O31 0.00265 -0.00239 -0.00653
O32 -0.00788 0.00353 0.00575
O33 -0.00384 0.00540 0.00726
O34 -0.00018 0.00204 0.00469
O35 -0.01766 0.03442 0.37787
O36 0.00067 0.00317 -0.00619
Si1 0.00026 -0.00290 0.00752
Si2 0.00199 -0.00006 0.00517
Si3 0.00165 -0.00336 0.01308
Si4 -0.00024 -0.00332 0.01628
Si5 0.00325 0.00401 -0.01354
Si6 -0.00671 0.00348 -0.01122
Si7 -0.00496 -0.00291 -0.01121
Si8 0.01113 -0.01102 -0.01161
Si9 -0.01717 0.27212 -0.76596
Si10 0.00091 0.00211 -0.01003
Si11 -0.00178 -0.00291 0.00735
Si12 0.00015 -0.00366 0.00741
Sr1 -0.02278 -0.00874 0.01674
Sr2 0.02321 -0.00180 0.01869
Sr3 -0.00106 0.00314 0.00105
Sr4 0.00078 0.01915 0.00479
Cd1 -0.00189 -0.00337 0.00096
Cd2 0.00142 -0.00646 0.00276
Pb1 -0.00167 -0.03991 -0.00872
Pb2 -0.00051 0.00588 0.00720
Pb3 0.00092 0.00186 0.00180
Pb4 -0.00112 -0.00175 -0.00251
Pb5 -0.02198 0.00062 0.01334
Pb6 0.03275 -0.01865 0.02962

Si9 moved by 0.00006 0.00473 -0.01423
O1 -0.00040 0.00063 -0.00471
O2 0.00100 -0.00067 -0.00172
O3 0.00044 0.00167 0.00513
O4 0.00288 -0.00084 0.00887
O5 -0.00037 0.00045 0.00240
O6 -0.00047 0.00016 0.00335
O7 -0.00317 -0.00360 -0.01066
O8 -0.00102 -0.00164 -0.00890
O9 -0.01562 0.00984 -0.06084
O10 -0.00230 0.00571 -0.00732
O11 -0.00036 -0.00309 0.00443
O12 -0.00160 -0.00457 0.01300
O13 -0.00393 -0.00264 -0.00113
O14 0.00084 0.00238 0.00948
O15 0.00018 0.00256 0.00220
O16 -0.00127 0.00027 0.00974
O17 -0.00292 -0.00422 0.00896
O18 0.00214 0.00464 -0.00710
O19 0.00034 0.00017 0.00120
O20 -0.00012 -0.00090 0.00402
O21 0.00160 0.00189 -0.00065
O22 -0.01436 0.25752 -0.22510
O23 -0.00404 -0.00286 -0.00328
O24 0.00012 -0.00041 -0.00939
O25 0.00038 0.00230 0.00411
O26 0.00045 -0.00137 0.00401
O27 0.00301 -0.00494 0.00627
O28 -0.00050 -0.00236 0.00600
O29 0.00901 0.01188 -0.05453
O30 -0.00008 0.00267 -0.00620
O31 -0.00168 0.00166 0.01006
O32 0.00578 -0.00432 -0.00043
O33 0.00271 -0.00410 -0.00991
O34 0.00083 0.00153 -0.00846
O35 0.01661 -0.02787 -0.34638
O36 -0.00009 -0.00178 0.00497
Si1 0.00013 0.00438 -0.00360
Si2 -0.00037 0.00329 -0.00289
Si3 -0.00274 0.00158 -0.01331
Si4 0.00131 0.00520 -0.01611
Si5 -0.00591 -0.00397 0.00804
Si6 0.00409 -0.00455 0.00693
Si7 0.00780 0.00302 0.01642
Si8 -0.00865 0.01217 0.01563
Si9 0.01879 -0.30916 0.74406
Si10 0.00007 0.00017 0.00985
Si11 0.00140 0.00145 -0.01128
Si12 -0.00178 0.00044 -0.00969
Sr1 0.02241 0.00742 -0.01541
Sr2 -0.02349 0.00327 -0.02001
Sr3 -0.00053 0.00038 -0.00030
Sr4 0.00081 -0.02266 -0.00548
Cd1 -0.00009 0.00902 0.00015
Cd2 0.00058 0.00078 -0.00386
Pb1 0.00135 0.03563 0.00440
Pb2 0.00023 -0.00264 -0.00454
Pb3 -0.00064 -0.00517 -0.00450
Pb4 0.00138 0.00612 0.00673
Pb5 0.02509 0.00233 -0.01703
Pb6 -0.03526 0.01577 -0.02570

Sr1 moved by 0.01500 -0.00001 0.00000
O1 -0.00138 0.00270 -0.00018
O2 0.00102 -0.00045 0.00044
O3 -0.00087 -0.00103 -0.00066
O4 0.00484 0.00304 -0.00098
O5 0.00314 0.00192 -0.00134
O6 -0.00370 -0.00032 -0.00090
O7 0.01015 -0.00331 -0.00519
O8 -0.00073 -0.00437 0.00075
O9 0.00362 0.00189 0.00521
O10 0.00507 0.00852 -0.00376
O11 0.00497 -0.00762 0.00386
O12 0.00959 -0.00417 0.00638
O13 -0.00031 -0.00054 0.00097
O14 -0.00517 -0.00043 -0.00038
O15 0.00101 -0.00110 -0.00032
O16 0.00004 0.00473 -0.00616
O17 -0.00125 -0.00234 0.00460
O18 -0.00387 0.00366 -0.00097
O19 -0.00204 -0.00068 0.00025
O20 -0.00014 -0.00160 -0.00049
O21 0.00416 0.00225 0.00212
O22 -0.00029 -0.00542 0.00753
O23 -0.00578 0.00256 -0.00040
O24 0.00123 0.00008 0.00017
O25 -0.00031 -0.00087 -0.00155
O26 0.00453 -0.00112 -0.00077
O27 -0.00517 -0.00378 -0.00062
O28 -0.00431 -0.00266 -0.00370
O29 -0.00528 0.00297 0.00453
O30 -0.00094 0.00234 -0.00504
O31 0.01040 0.00249 0.00344
O32 0.00028 0.00123 0.00141
O33 -0.00443 0.00145 0.00075
O34 0.00789 -0.00211 0.00256
O35 0.01350 0.00664 -0.00726
O36 0.00395 -0.00133 -0.00587
Si1 0.00473 0.00310 0.00220
Si2 -0.00290 0.00877 0.00062
Si3 0.01147 0.01269 -0.02012
Si4 0.00403 -0.00052 0.02242
Si5 -0.00520 -0.00726 -0.00220
Si6 0.00122 -0.00162 -0.00152
Si7 -0.00269 -0.00530 -0.00271
Si8 0.00586 -0.00242 -0.00070
Si9 0.00399 -0.00047 -0.02358
Si10 0.01090 -0.01234 0.01991
Si11 0.00391 0.00208 0.00039
Si12 -0.00558 0.00271 0.00408
Sr1 -0.11990 -0.00629 0.00337
Sr2 -0.00366 0.00060 -0.00077
Sr3 -0.00045 0.00239 0.00104
Sr4 0.00439 0.01014 0.00080
Cd1 0.00036 -0.00733 -0.00108
Cd2 0.00077 -0.00361 -0.00122
Pb1 0.00041 -0.00033 -0.00221
Pb2 -0.00118 -0.00009 0.00171
Pb3 0.00226 -0.01415 -0.00705
Pb4 0.00297 0.01564 0.00767
Pb5 0.00624 0.00162 -0.00160
Pb6 0.03464 -0.00125 0.00217

Sr1 moved by -0.01500 0.00001 0.00000
O1 -0.00067 0.00038 -0.00162
O2 0.00105 -0.00263 0.00135
O3 0.00307 0.00027 0.00249
O4 -0.00539 -0.00569 0.00407
O5 -0.00469 -0.00001 0.00172
O6 0.00150 0.00109 -0.00095
O7 -0.00814 0.00398 -0.00023
O8 0.00481 -0.00048 -0.00056
O9 -0.00330 -0.00339 -0.00561
O10 -0.00544 -0.00697 0.00407
O11 -0.00567 0.00615 -0.00252
O12 -0.00856 0.00449 -0.00363
O13 0.00139 -0.00076 0.00180
O14 0.00342 0.00121 0.00336
O15 -0.00199 0.00179 -0.00318
O16 -0.00052 -0.00198 0.00376
O17 0.00146 0.00146 -0.00662
O18 0.00566 -0.00326 -0.00005
O19 0.00150 0.00192 -0.00037
O20 0.00071 0.00034 0.00062
O21 -0.00201 0.00013 0.00035
O22 -0.00034 0.00184 -0.00368
O23 0.00170 0.00229 0.00023
O24 -0.00340 -0.00245 -0.00268
O25 0.00205 0.00007 -0.00148
O26 -0.00302 -0.00081 0.00043
O27 0.00621 0.00348 -0.00009
O28 0.00326 0.00300 0.00435
O29 0.00348 -0.00341 -0.00345
O30 0.00106 -0.00140 0.00639
O31 -0.00947 -0.00313 0.00016
O32 -0.00234 -0.00197 0.00394
O33 0.00335 -0.00012 -0.00347
O34 -0.00838 0.00561 -0.00723
O35 -0.01220 -0.00692 0.00504
O36 -0.00330 0.00272 0.00467
Si1 -0.00433 -0.00163 0.00175
Si2 0.00453 -0.00540 0.00166
Si3 -0.01250 -0.01464 0.02020
Si4 -0.00299 0.00228 -0.02202
Si5 0.00250 0.00724 -0.00329
Si6 -0.00377 0.00061 -0.00281
Si7 0.00532 0.00527 0.00839
Si8 -0.00332 0.00344 0.00496
Si9 -0.00501 -0.00180 0.02356
Si10 -0.00987 0.01479 -0.02036
Si11 -0.00433 -0.00357 -0.00427
Si12 0.00390 -0.00599 -0.00658
Sr1 0.11942 0.00486 -0.00195
Sr2 0.00379 0.00073 -0.00038
Sr3 -0.00113 0.00116 -0.00036
Sr4 -0.00288 -0.01359 -0.00145
Cd1 -0.00245 0.01297 0.00218
Cd2 0.00125 -0.00209 0.00009
Pb1 -0.00075 -0.00404 -0.00209
Pb2 0.00087 0.00338 0.00099
Pb3 -0.00188 0.01095 0.00441
Pb4 -0.00256 -0.01138 -0.00342
Pb5 -0.00339 0.00126 -0.00207
Pb6 -0.03727 -0.00165 0.00150

Sr1 moved by -0.00265 0.01476 0.00001
O1 0.00306 0.00087 -0.00498
O2 0.00349 -0.00602 0.00095
O3 0.00157 -0.00328 0.00107
O4 -0.00233 0.00916 0.00219
O5 0.00019 -0.00552 0.00337
O6 0.00031 0.00085 -0.00349
O7 -0.00446 0.01867 0.00442
O8 0.00103 -0.00533 0.00101
O9 0.00210 0.00696 -0.00314
O10 0.00398 -0.00105 0.00849
O11 -0.00498 0.00362 0.00475
O12 -0.00509 0.01215 -0.00196
O13 0.00078 -0.00081 0.00207
O14 -0.00144 0.00259 0.00150
O15 -0.00017 -0.00214 0.00088
O16 0.00016 0.00021 0.00210
O17 -0.00122 0.00297 0.00029
O18 0.00413 0.00076 -0.00003
O19 -0.00226 -0.00270 0.00030
O20 -0.00372 -0.00038 -0.00426
O21 -0.00106 -0.00089 -0.00617
O22 -0.00079 -0.00102 0.00346
O23 -0.00341 0.00299 -0.00296
O24 -0.00203 -0.00832 -0.00082
O25 0.00046 -0.00040 -0.00079
O26 0.00306 -0.00143 -0.00707
O27 -0.00109 0.00215 0.00002
O28 0.00102 0.00426 0.00299
O29 -0.00143 0.00320 0.00165
O30 0.00160 0.00303 0.00358
O31 0.00266 0.01591 0.00540
O32 -0.00172 -0.00312 0.00538
O33 0.00210 0.00284 -0.00206
O34 0.00106 0.01401 -0.00180
O35 0.00219 0.01100 -0.00181
O36 -0.00275 0.00956 -0.00113
Si1 0.00205 0.00225 0.00074
Si2 0.00231 0.01517 -0.00470
Si3 0.01079 -0.01808 -0.00421
Si4 -0.00118 -0.00509 -0.01468
Si5 -0.00145 0.01614 -0.00752
Si6 -0.00326 0.00216 -0.00326
Si7 -0.00219 -0.00055 0.02573
Si8 -0.00078 -0.00230 0.00416
Si9 -0.00039 -0.00868 -0.00649
Si10 -0.01428 -0.01069 -0.01100
Si11 0.00114 -0.00452 -0.00095
Si12 0.00379 -0.00589 0.02111
Sr1 0.01499 -0.10227 -0.02336
Sr2 0.00066 -0.00133 -0.00365
Sr3 -0.00011 0.00198 0.00176
Sr4 0.01211 0.01083 -0.00233
Cd1 -0.01189 0.01773 -0.00073
Cd2 -0.00021 -0.00187 0.00170
Pb1 0.00108 -0.00007 -0.00230
Pb2 -0.00178 0.00622 0.00077
Pb3 -0.01205 0.00632 0.00657
Pb4 0.01294 0.00725 0.00951
Pb5 0.00066 0.00074 -0.00335
Pb6 -0.00795 -0.01082 0.00307

Sr1 moved by 0.00265 -0.01476 -0.00001
O1 -0.00518 0.00221 0.00321
O2 -0.00136 0.00295 0.00086
O3 0.00061 0.00250 0.00074
O4 0.00265 -0.01186 0.00035
O5 -0.00175 0.00749 -0.00307
O6 -0.00249 -0.00005 0.00164
O7 0.00694 -0.01951 -0.01101
O8 0.00304 0.00049 -0.00081
O9 -0.00184 -0.00860 0.00272
O10 -0.00430 0.00295 -0.00829
O11 0.00433 -0.00546 -0.00322
O12 0.00537 -0.01145 0.00431
O13 0.00031 -0.00047 0.00070
O14 -0.00030 -0.00174 0.00154
O15 -0.00080 0.00283 -0.00442
O16 -0.00066 0.00249 -0.00446
O17 0.00145 -0.00388 -0.00226
O18 -0.00232 -0.00026 -0.00102
O19 0.00176 0.00394 -0.00042
O20 0.00423 -0.00088 0.00436
O21 0.00326 0.00327 0.00872
O22 0.00014 -0.00251 0.00032
O23 -0.00065 0.00183 0.00279
O24 -0.00018 0.00592 -0.00163
O25 0.00128 -0.00042 -0.00225
O26 -0.00151 -0.00050 0.00667
O27 0.00215 -0.00255 -0.00070
O28 -0.00207 -0.00389 -0.00230
O29 -0.00035 -0.00369 -0.00063
O30 -0.00148 -0.00204 -0.00229
O31 -0.00138 -0.01539 -0.00086
O32 -0.00034 0.00238 0.00000
O33 -0.00323 -0.00160 -0.00069
O34 -0.00047 -0.01042 -0.00207
O35 -0.00219 -0.01197 0.00041
O36 0.00333 -0.00808 -0.00007
Si1 -0.00166 -0.00069 0.00322
Si2 -0.00077 -0.01190 0.00711
Si3 -0.01180 0.01649 0.00389
Si4 0.00224 0.00692 0.01482
Si5 -0.00129 -0.01606 0.00190
Si6 0.00067 -0.00324 -0.00108
Si7 0.00491 0.00055 -0.02045
Si8 0.00337 0.00340 0.00014
Si9 -0.00066 0.00639 0.00687
Si10 0.01524 0.01269 0.01083
Si11 -0.00153 0.00298 -0.00300
Si12 -0.00539 0.00257 -0.02331
Sr1 -0.01615 0.10153 0.02430
Sr2 -0.00052 0.00267 0.00250
Sr3 -0.00147 0.00159 -0.00106
Sr4 -0.01035 -0.01432 0.00164
Cd1 0.01007 -0.01217 0.00187
Cd2 0.00221 -0.00385 -0.00285
Pb1 -0.00138 -0.00432 -0.00201
Pb2 0.00152 -0.00289 0.00196
Pb3 0.01221 -0.00969 -0.00916
Pb4 -0.01276 -0.00279 -0.00529
Pb5 0.00220 0.00215 -0.00032
Pb6 0.00510 0.00799 0.00058

Sr1 moved by -0.00006 -0.00473 0.01423
O1 0.00146 -0.00068 -0.00194
O2 -0.00150 0.00151 0.00074
O3 0.00129 0.00121 0.00239
O4 0.00153 -0.00769 0.00955
O5 -0.00374 0.00425 0.00147
O6 -0.00114 -0.00062 -0.00294
O7 0.00045 0.00054 0.00687
O8 0.00088 -0.00220 0.00021
O9 0.00379 -0.00431 -0.00992
O10 -0.00356 0.01019 -0.00445
O11 0.00152 0.00412 0.00026
O12 0.00110 -0.00455 0.01510
O13 0.00047 -0.00088 -0.00182
O14 -0.00004 0.00035 0.00434
O15 -0.00079 0.00360 -0.00687
O16 -0.00215 0.00471 -0.00568
O17 0.00371 -0.00012 -0.00931
O18 -0.00365 0.00283 -0.00103
O19 0.00304 0.00410 0.00078
O20 -0.00257 -0.00287 -0.00169
O21 -0.00078 -0.00168 -0.00195
O22 0.00138 0.00207 -0.00341
O23 -0.00177 0.00152 -0.00126
O24 0.00119 0.00265 -0.00024
O25 0.00064 -0.00045 -0.00402
O26 0.00316 -0.00316 -0.00370
O27 0.00567 0.00212 0.00044
O28 -0.00422 -0.00125 -0.00244
O29 0.00282 -0.00229 -0.00189
O30 -0.00305 0.00075 -0.00759
O31 0.00089 -0.00077 0.01137
O32 -0.00058 0.00259 -0.00305
O33 -0.00066 0.00088 0.00197
O34 0.00099 -0.00429 0.00800
O35 -0.00377 -0.00675 0.01383
O36 -0.00389 -0.00158 -0.01106
Si1 -0.00286 -0.00243 0.00314
Si2 0.00171 -0.01610 0.00493
Si3 -0.02540 -0.00399 0.01864
Si4 0.01732 -0.00580 0.01473
Si5 -0.00300 -0.01610 0.00177
Si6 0.00113 -0.00335 0.00054
Si7 -0.00048 0.01496 0.01185
Si8 -0.00077 0.00373 0.00101
Si9 -0.01658 -0.00714 0.01685
Si10 0.02328 -0.00216 0.01893
Si11 0.00222 0.00205 -0.00196
Si12 0.00168 0.01448 0.01126
Sr1 0.00474 0.00995 -0.09012
Sr2 -0.00009 -0.00169 0.01018
Sr3 -0.00059 0.00230 0.00588
Sr4 -0.00133 -0.00605 -0.00941
Cd1 -0.00021 -0.00022 -0.00911
Cd2 0.00077 -0.00230 0.00539
Pb1 -0.00083 -0.00369 0.00071
Pb2 0.00149 0.00105 0.00340
Pb3 -0.00416 0.00553 -0.00157
Pb4 0.00393 0.01040 0.00048
Pb5 0.00145 0.00010 0.00590
Pb6 -0.00156 0.00263 -0.01446

Sr1 moved by 0.00006 0.00473 -0.01423
O1 -0.00357 0.00379 0.00012
O2 0.00363 -0.00462 0.00104
O3 0.00091 -0.00198 -0.00054
O4 -0.00139 0.00494 -0.00686
O5 0.00215 -0.00228 -0.00107
O6 -0.00107 0.00139 0.00113
O7 0.00161 0.00017 -0.01227
O8 0.00320 -0.00265 -0.00004
O9 -0.00362 0.00287 0.00963
O10 0.00320 -0.00842 0.00452
O11 -0.00233 -0.00603 0.00151
O12 -0.00077 0.00520 -0.01270
O13 0.00062 -0.00042 0.00458
O14 -0.00169 0.00046 -0.00129
O15 -0.00019 -0.00286 0.00335
O16 0.00163 -0.00196 0.00333
O17 -0.00345 -0.00080 0.00730
O18 0.00549 -0.00238 -0.00003
O19 -0.00353 -0.00281 -0.00088
O20 0.00307 0.00158 0.00183
O21 0.00298 0.00409 0.00441
O22 -0.00205 -0.00566 0.00720
O23 -0.00233 0.00333 0.00105
O24 -0.00340 -0.00507 -0.00229
O25 0.00110 -0.00036 0.00100
O26 -0.00159 0.00119 0.00338
O27 -0.00457 -0.00248 -0.00111
O28 0.00312 0.00159 0.00314
O29 -0.00465 0.00185 0.00291
O30 0.00320 0.00023 0.00891
O31 0.00009 0.00014 -0.00776
O32 -0.00149 -0.00337 0.00841
O33 -0.00042 0.00040 -0.00475
O34 -0.00080 0.00786 -0.01218
O35 0.00438 0.00611 -0.01563
O36 0.00438 0.00294 0.00972
Si1 0.00322 0.00393 0.00079
Si2 -0.00010 0.01922 -0.00260
Si3 0.02391 0.00222 -0.01869
Si4 -0.01588 0.00746 -0.01449
Si5 0.00029 0.01627 -0.00731
Si6 -0.00372 0.00232 -0.00484
Si7 0.00318 -0.01527 -0.00625
Si8 0.00336 -0.00271 0.00334
Si9 0.01593 0.00496 -0.01670
Si10 -0.02268 0.00443 -0.01927
Si11 -0.00258 -0.00353 -0.00200
Si12 -0.00330 -0.01743 -0.01359
Sr1 -0.00476 -0.01115 0.09106
Sr2 0.00021 0.00302 -0.01132
Sr3 -0.00100 0.00123 -0.00519
Sr4 0.00287 0.00242 0.00878
Cd1 -0.00183 0.00600 0.01021
Cd2 0.00122 -0.00340 -0.00653
Pb1 0.00053 -0.00065 -0.00498
Pb2 -0.00177 0.00224 -0.00072
Pb3 0.00449 -0.00889 -0.00119
Pb4 -0.00355 -0.00597 0.00388
Pb5 0.00139 0.00279 -0.00956
Pb6 -0.00133 -0.00551 0.01812

Sr3 moved by 0.01500 -0.00001 0.00000
O1 -0.01127 0.00145 -0.00099
O2 0.00200 -0.00088 0.00074
O3 -0.00214 -0.00103 -0.00293
O4 0.00109 0.00022 0.00107
O5 -0.00520 0.00175 0.00394
O6 0.00667 -0.00140 -0.00136
O7 -0.00048 0.00070 -0.00781
O8 0.00289 -0.00283 0.00068
O9 -0.00816 -0.00564 -0.00516
O10 0.00028 0.00082 0.00019
O11 0.00156 -0.00430 0.00380
O12 -0.00093 0.00027 0.00092
O13 0.00297 0.00259 0.00272
O14 0.00124 0.00041 0.00129
O15 0.01734 0.01099 -0.01097
O16 -0.00351 0.00106 -0.00097
O17 0.00309 0.00019 -0.00154
O18 0.00187 0.00020 -0.00067
O19 0.00835 0.00062 0.00060
O20 -0.00388 -0.00536 -0.00383
O21 0.02157 -0.00655 0.01138
O22 -0.00295 -0.00405 0.00208
O23 0.01784 0.00869 -0.01197
O24 -0.00247 -0.00135 -0.00119
O25 0.01934 -0.01083 0.01332
O26 -0.00358 0.00081 0.00256
O27 0.00292 0.00374 -0.00334
O28 -0.00020 0.00011 -0.00022
O29 -0.00830 0.00370 0.00420
O30 0.00733 0.00127 0.00090
O31 -0.00180 -0.00050 0.00154
O32 -0.00276 -0.00020 0.00124
O33 -0.00261 0.00047 0.00318
O34 0.00233 0.00193 -0.00191
O35 -0.00214 -0.00079 -0.00072
O36 -0.00154 -0.00027 -0.00040
Si1 -0.00413 -0.00356 0.01956
Si2 -0.00155 0.00620 -0.01838
Si3 -0.00496 -0.00129 0.00043
Si4 0.00213 0.00188 0.00044
Si5 -0.00050 -0.00023 -0.00138
Si6 -0.00307 -0.00061 -0.00276
Si7 0.02070 -0.00082 0.01730
Si8 0.01875 0.00162 -0.01110
Si9 0.00944 0.00028 0.00033
Si10 -0.00249 0.00112 -0.00021
Si11 -0.00724 0.00521 0.00200
Si12 0.00786 -0.00056 -0.00051
Sr1 0.00026 0.00009 0.00104
Sr2 0.00367 0.01276 0.00125
Sr3 -0.10848 0.01032 0.00156
Sr4 0.00119 -0.00116 0.00027
Cd1 0.00184 0.00281 0.00055
Cd2 0.00167 -0.01486 -0.00145
Pb1 0.00295 0.00328 -0.00378
Pb2 0.01960 0.00134 0.00210
Pb3 -0.00041 -0.00592 -0.00584
Pb4 -0.01371 0.00200 0.00249
Pb5 0.00124 -0.01336 -0.00524
Pb6 -0.00150 -0.00256 0.00095

Sr3 moved by -0.01500 0.00001 0.00000
O1 0.00916 0.00166 -0.00084
O2 0.00011 -0.00220 0.00105
O3 0.00431 0.00023 0.00477
O4 -0.00059 -0.00294 0.00130
O5 0.00367 0.00017 -0.00356
O6 -0.00890 0.00228 -0.00044
O7 0.00258 0.00007 0.00244
O8 0.00117 -0.00202 -0.00049
O9 0.00836 0.00405 0.00468
O10 -0.00050 0.00075 0.00022
O11 -0.00212 0.00286 -0.00257
O12 0.00069 0.00062 0.00109
O13 -0.00190 -0.00390 0.00004
O14 -0.00301 0.00039 0.00170
O15 -0.01743 -0.00947 0.00646
O16 0.00301 0.00163 -0.00139
O17 -0.00286 -0.00109 -0.00047
O18 -0.00011 0.00026 -0.00035
O19 -0.00885 0.00066 -0.00069
O20 0.00437 0.00417 0.00398
O21 -0.01854 0.00829 -0.00789
O22 0.00230 0.00045 0.00174
O23 -0.02255 -0.00436 0.01280
O24 0.00028 -0.00103 -0.00132
O25 -0.01848 0.01087 -0.01748
O26 0.00515 -0.00270 -0.00290
O27 -0.00186 -0.00408 0.00266
O28 -0.00090 0.00021 0.00089
O29 0.00653 -0.00418 -0.00322
O30 -0.00724 -0.00035 0.00040
O31 0.00280 -0.00021 0.00201
O32 0.00070 -0.00054 0.00411
O33 0.00150 0.00084 -0.00593
O34 -0.00168 0.00163 -0.00186
O35 0.00201 -0.00019 -0.00065
O36 0.00211 0.00172 -0.00082
Si1 0.00456 0.00509 -0.01563
Si2 0.00314 -0.00290 0.02061
Si3 0.00388 -0.00047 -0.00061
Si4 -0.00104 -0.00009 -0.00026
Si5 -0.00221 0.00026 -0.00412
Si6 0.00051 -0.00045 -0.00156
Si7 -0.01798 0.00063 -0.01158
Si8 -0.01616 -0.00070 0.01562
Si9 -0.01043 -0.00246 -0.00010
Si10 0.00348 0.00109 -0.00013
Si11 0.00708 -0.00666 -0.00588
Si12 -0.00950 -0.00273 -0.00182
Sr1 -0.00042 -0.00142 0.00011
Sr2 -0.00360 -0.01134 -0.00238
Sr3 0.10672 -0.00740 -0.00088
Sr4 0.00040 -0.00238 -0.00095
Cd1 -0.00384 0.00291 0.00058
Cd2 0.00024 0.00910 0.00031
Pb1 -0.00324 -0.00764 -0.00050
Pb2 -0.01990 0.00205 0.00050
Pb3 0.00060 0.00259 0.00316
Pb4 0.01400 0.00241 0.00171
Pb5 0.00172 0.01630 0.00162
Pb6 -0.00132 -0.00032 0.00272

Sr3 moved by -0.00265 0.01476 0.00001
O1 0.00104 0.00383 0.00026
O2 0.00116 -0.00352 0.00104
O3 0.00367 0.00050 0.00668
O4 0.00052 -0.00594 0.00185
O5 -0.00211 0.00170 0.00466
O6 -0.00041 0.02132 0.00455
O7 0.00336 0.00214 0.00187
O8 0.00284 -0.00380 0.00062
O9 0.00043 0.00484 -0.00134
O10 -0.00251 -0.00346 -0.00392
O11 -0.00030 -0.00348 0.00284
O12 -0.00021 -0.00081 0.00154
O13 -0.00092 -0.01008 0.00131
O14 -0.00367 -0.00151 -0.00591
O15 0.00449 0.01178 -0.00577
O16 0.00028 -0.00068 0.00109
O17 -0.00034 -0.00738 0.00117
O18 0.00403 -0.00493 -0.00447
O19 -0.00191 0.00182 0.00547
O20 -0.00657 -0.00252 -0.00293
O21 -0.00970 0.01309 -0.00500
O22 0.00048 -0.00410 -0.00005
O23 0.00220 0.01032 -0.00471
O24 -0.00189 -0.00195 -0.00049
O25 -0.01283 0.01351 -0.01563
O26 0.00463 -0.00131 -0.00317
O27 -0.00016 -0.00454 0.00304
O28 -0.00282 -0.00860 0.00053
O29 0.00086 0.00332 -0.00187
O30 0.00216 0.01184 0.00199
O31 0.00133 -0.00110 -0.00033
O32 -0.00076 -0.00458 0.00331
O33 -0.00232 0.00169 0.00116
O34 -0.00001 0.00718 -0.00847
O35 0.00017 -0.00060 -0.00198
O36 0.00014 -0.00376 -0.00038
Si1 -0.00138 0.00424 -0.01610
Si2 0.00420 0.00361 -0.01023
Si3 -0.00007 0.00549 -0.00412
Si4 0.00127 0.00725 -0.00122
Si5 -0.00122 0.00502 -0.00348
Si6 -0.00230 0.00486 -0.00333
Si7 -0.00909 -0.01124 -0.00430
Si8 0.00430 -0.00969 0.00111
Si9 -0.00204 -0.00081 0.00170
Si10 0.00098 0.00689 0.02357
Si11 0.01435 0.01611 0.01334
Si12 0.00044 0.00259 0.00131
Sr1 0.00048 -0.00051 0.00114
Sr2 0.01120 0.01323 -0.00036
Sr3 0.02676 -0.12025 0.03045
Sr4 0.00132 -0.00342 0.00046
Cd1 -0.00156 0.00432 -0.00246
Cd2 -0.01007 0.01628 -0.00332
Pb1 0.00216 0.00400 -0.00417
Pb2 -0.00417 -0.00312 -0.00044
Pb3 -0.00725 -0.00169 0.00896
Pb4 0.00201 -0.00036 -0.00934
Pb5 -0.01259 0.02695 -0.00081
Pb6 -0.00211 -0.00001 0.00311

Sr3 moved by 0.00265 -0.01476 -0.00001
O1 -0.00317 -0.00074 -0.00204
O2 0.00093 0.00042 0.00073
O3 -0.00147 -0.00129 -0.00487
O4 -0.00003 0.00321 0.00054
O5 0.00057 0.00022 -0.00433
O6 -0.00171 -0.02258 -0.00759
O7 -0.00128 -0.00138 -0.00721
O8 0.00125 -0.00107 -0.00047
O9 -0.00016 -0.00635 0.00096
O10 0.00226 0.00500 0.00431
O11 -0.00029 0.00209 -0.00161
O12 -0.00001 0.00172 0.00049
O13 0.00201 0.00883 0.00136
O14 0.00194 0.00234 0.00899
O15 -0.00527 -0.01103 0.00207
O16 -0.00076 0.00344 -0.00343
O17 0.00056 0.00646 -0.00311
O18 -0.00225 0.00537 0.00340
O19 0.00137 -0.00053 -0.00560
O20 0.00714 0.00123 0.00305
O21 0.01247 -0.01098 0.00807
O22 -0.00111 0.00054 0.00384
O23 -0.00632 -0.00544 0.00460
O24 -0.00031 -0.00044 -0.00204
O25 0.01374 -0.01390 0.01176
O26 -0.00311 -0.00064 0.00283
O27 0.00123 0.00424 -0.00370
O28 0.00178 0.00895 0.00018
O29 -0.00265 -0.00370 0.00291
O30 -0.00194 -0.00939 0.00025
O31 -0.00035 0.00039 0.00386
O32 -0.00133 0.00383 0.00202
O33 0.00121 -0.00038 -0.00387
O34 0.00064 -0.00355 0.00463
O35 -0.00029 -0.00035 0.00065
O36 0.00042 0.00521 -0.00084
Si1 0.00175 -0.00282 0.01999
Si2 -0.00257 -0.00045 0.01261
Si3 -0.00098 -0.00729 0.00382
Si4 -0.00022 -0.00552 0.00139
Si5 -0.00146 -0.00497 -0.00200
Si6 -0.00028 -0.00589 -0.00088
Si7 0.01176 0.01119 0.00979
Si8 -0.00159 0.01066 0.00310
Si9 0.00103 -0.00152 -0.00149
Si10 0.00005 -0.00457 -0.02363
Si11 -0.01484 -0.01773 -0.01747
Si12 -0.00205 -0.00585 -0.00362
Sr1 -0.00061 -0.00085 -0.00001
Sr2 -0.01090 -0.01185 -0.00079
Sr3 -0.02854 0.12402 -0.02885
Sr4 0.00026 -0.00011 -0.00113
Cd1 -0.00044 0.00140 0.00360
Cd2 0.01228 -0.02218 0.00223
Pb1 -0.00250 -0.00832 -0.00010
Pb2 0.00385 0.00643 0.00316
Pb3 0.00757 -0.00158 -0.01172
Pb4 -0.00175 0.00480 0.01356
Pb5 0.01519 -0.02383 -0.00285
Pb6 -0.00074 -0.00290 0.00053

Sr3 moved by -0.00006 -0.00473 0.01423
O1 -0.00077 0.00097 -0.00203
O2 0.00060 -0.00026 0.00019
O3 -0.00284 -0.00037 -0.00692
O4 0.00010 -0.00235 -0.00078
O5 0.00348 0.00172 -0.00754
O6 -0.00024 0.00219 0.00763
O7 -0.00259 -0.00060 -0.00998
O8 0.00245 -0.00028 -0.00134
O9 -0.00308 -0.00703 -0.00076
O10 -0.00109 -0.00078 -0.00037
O11 -0.00031 0.00551 -0.00335
O12 0.00059 0.00147 -0.00274
O13 0.00122 0.00508 0.00477
O14 -0.00147 -0.00262 -0.00125
O15 -0.01093 -0.00937 0.01267
O16 0.00057 0.00527 -0.00100
O17 -0.00068 0.00262 0.00177
O18 0.00167 -0.00078 -0.00088
O19 -0.00005 0.00471 -0.01141
O20 -0.00138 -0.00278 0.00112
O21 0.01643 -0.00858 0.01810
O22 -0.00085 -0.00111 0.00398
O23 -0.02236 -0.00934 0.02212
O24 -0.00136 -0.00106 -0.00366
O25 0.01535 -0.01118 0.02079
O26 0.00048 -0.00259 0.00259
O27 0.00026 0.00642 -0.00430
O28 -0.00085 -0.00039 0.00027
O29 0.00296 -0.00700 -0.00052
O30 0.00085 -0.00074 0.01201
O31 0.00120 -0.00156 0.00051
O32 -0.00105 0.00164 0.00391
O33 0.00317 -0.00105 -0.01046
O34 0.00032 -0.00340 -0.00675
O35 -0.00049 -0.00202 -0.00406
O36 0.00014 0.00106 -0.00062
Si1 0.01045 -0.01136 0.02435
Si2 -0.00943 -0.00987 0.02353
Si3 -0.00027 -0.00679 -0.00002
Si4 0.00054 -0.00202 0.00346
Si5 0.00001 -0.00021 -0.00163
Si6 -0.00120 -0.00165 -0.00235
Si7 0.01649 0.00622 0.01370
Si8 -0.01605 0.00636 0.01493
Si9 -0.00074 0.00498 0.00235
Si10 0.00068 0.01171 0.00148
Si11 0.00188 0.00606 -0.00061
Si12 0.00042 -0.00083 -0.00114
Sr1 0.00041 0.00072 0.00640
Sr2 -0.00266 -0.00584 -0.01040
Sr3 -0.00166 0.06922 -0.13438
Sr4 0.00117 -0.00042 0.00491
Cd1 -0.00086 -0.00064 0.00845
Cd2 0.00345 -0.01161 -0.01054
Pb1 -0.00314 -0.01036 -0.00183
Pb2 0.00068 0.00265 0.00270
Pb3 -0.00349 0.00606 0.00277
Pb4 0.00244 -0.00597 0.02857
Pb5 0.00312 -0.00882 -0.01587
Pb6 -0.00169 0.00098 0.00947

Sr3 moved by 0.00006 0.00473 -0.01423
O1 -0.00132 0.00212 0.00025
O2 0.00149 -0.00281 0.00161
O3 0.00510 -0.00042 0.00873
O4 0.00039 -0.00038 0.00313
O5 -0.00507 0.00021 0.00788
O6 -0.00194 -0.00147 -0.00946
O7 0.00463 0.00135 0.00463
O8 0.00164 -0.00453 0.00155
O9 0.00333 0.00545 0.00039
O10 0.00085 0.00232 0.00080
O11 -0.00028 -0.00698 0.00455
O12 -0.00082 -0.00058 0.00472
O13 -0.00015 -0.00634 -0.00198
O14 -0.00029 0.00344 0.00421
O15 0.01112 0.01091 -0.01709
O16 -0.00106 -0.00255 -0.00137
O17 0.00092 -0.00355 -0.00382
O18 0.00010 0.00123 -0.00013
O19 -0.00048 -0.00355 0.01146
O20 0.00184 0.00151 -0.00105
O21 -0.01299 0.01022 -0.01458
O22 0.00022 -0.00246 -0.00016
O23 0.01667 0.01327 -0.02072
O24 -0.00083 -0.00131 0.00116
O25 -0.01502 0.01136 -0.02490
O26 0.00109 0.00065 -0.00298
O27 0.00081 -0.00680 0.00360
O28 -0.00024 0.00069 0.00038
O29 -0.00472 0.00651 0.00158
O30 -0.00076 0.00177 -0.01066
O31 -0.00021 0.00084 0.00298
O32 -0.00102 -0.00238 0.00146
O33 -0.00422 0.00234 0.00770
O34 0.00032 0.00686 0.00291
O35 0.00038 0.00106 0.00273
O36 0.00042 0.00036 -0.00062
Si1 -0.01041 0.01307 -0.02054
Si2 0.01141 0.01331 -0.02130
Si3 -0.00080 0.00508 -0.00013
Si4 0.00055 0.00381 -0.00323
Si5 -0.00269 0.00023 -0.00389
Si6 -0.00136 0.00057 -0.00198
Si7 -0.01367 -0.00627 -0.00818
Si8 0.01841 -0.00531 -0.01054
Si9 -0.00027 -0.00725 -0.00215
Si10 0.00032 -0.00932 -0.00188
Si11 -0.00216 -0.00749 -0.00315
Si12 -0.00203 -0.00241 -0.00113
Sr1 -0.00053 -0.00203 -0.00523
Sr2 0.00274 0.00710 0.00929
Sr3 0.00072 -0.06578 0.13404
Sr4 0.00040 -0.00315 -0.00559
Cd1 -0.00114 0.00635 -0.00731
Cd2 -0.00150 0.00595 0.00930
Pb1 0.00280 0.00596 -0.00248
Pb2 -0.00098 0.00067 0.00004
Pb3 0.00377 -0.00944 -0.00538
Pb4 -0.00209 0.01020 -0.02390
Pb5 -0.00021 0.01162 0.01226
Pb6 -0.00118 -0.00384 -0.00578

Cd1 moved by 0.01500 -0.00001 0.00000
O1 0.00957 0.00153 -0.00025
O2 -0.00160 -0.00472 -0.00189
O3 0.01709 -0.00604 0.00475
O4 -0.00238 -0.00295 0.00093
O5 0.02621 0.01218 -0.01775
O6 -0.00280 0.00007 -0.00134
O7 0.02534 -0.01552 0.00986
O8 -0.00132 -0.00205 0.00220
O9 0.00385 0.00497 -0.00458
O10 0.00044 0.00108 0.00003
O11 -0.00739 0.00364 0.00440
O12 0.00717 0.00062 0.00057
O13 -0.00106 -0.00141 0.00094
O14 -0.00234 -0.00105 -0.00169
O15 -0.00347 0.00041 0.00515
O16 0.00179 0.00204 -0.00120
O17 -0.00183 -0.00054 -0.00072
O18 -0.00068 -0.00061 -0.00010
O19 -0.01280 0.00016 -0.00025
O20 0.00124 -0.00035 -0.00033
O21 -0.00264 -0.00068 -0.00499
O22 0.00083 -0.00096 0.00216
O23 -0.00745 0.00432 0.00475
O24 0.00820 -0.00306 -0.00178
O25 -0.00132 -0.00088 -0.00921
O26 0.00167 -0.00104 -0.00022
O27 -0.00653 -0.00491 -0.00356
O28 -0.00003 0.00041 0.00018
O29 0.00200 -0.00499 0.00551
O30 -0.00089 0.00064 0.00053
O31 0.00232 0.00084 0.00195
O32 0.00047 -0.00046 0.00278
O33 0.03065 0.01563 -0.01780
O34 -0.00347 0.00260 -0.00204
O35 0.00308 0.00078 0.00069
O36 0.00119 0.00088 -0.00108
Si1 0.02290 0.00483 0.01565
Si2 0.02330 -0.00015 -0.01219
Si3 0.00822 -0.00095 -0.00059
Si4 -0.00197 0.00029 0.00134
Si5 -0.00654 0.00488 0.00043
Si6 0.00460 0.00090 -0.00151
Si7 -0.00629 -0.00366 0.02828
Si8 -0.00255 0.00380 -0.02322
Si9 -0.00676 -0.00213 -0.00120
Si10 0.00209 0.00098 0.00029
Si11 0.00055 -0.00123 0.00048
Si12 -0.00234 -0.00174 -0.00115
Sr1 0.00136 -0.01155 -0.00219
Sr2 -0.00016 -0.00060 -0.00123
Sr3 0.00205 0.00171 0.00048
Sr4 0.00147 -0.01304 -0.00147
Cd1 -0.13346 -0.00082 0.01643
Cd2 0.00124 -0.00164 0.00032
Pb1 -0.00094 -0.00487 -0.00506
Pb2 -0.01780 0.00164 0.00194
Pb3 0.00259 0.00309 -0.00256
Pb4 0.02225 0.00259 0.00381
Pb5 0.00212 0.00297 -0.00096
Pb6 0.00095 0.01408 0.00723

Cd1 moved by -0.01500 0.00001 0.00000
O1 -0.01166 0.00158 -0.00152
O2 0.00367 0.00167 0.00371
O3 -0.01383 0.00457 -0.00177
O4 0.00287 0.00020 0.00143
O5 -0.02882 -0.01120 0.01990
O6 0.00060 0.00071 -0.00050
O7 -0.02462 0.01771 -0.01686
O8 0.00540 -0.00277 -0.00198
O9 -0.00359 -0.00652 0.00419
O10 -0.00074 0.00042 0.00036
O11 0.00685 -0.00511 -0.00322
O12 -0.00739 0.00034 0.00149
O13 0.00215 0.00012 0.00184
O14 0.00062 0.00186 0.00471
O15 0.00246 0.00032 -0.00867
O16 -0.00229 0.00067 -0.00114
O17 0.00206 -0.00038 -0.00132
O18 0.00246 0.00106 -0.00095
O19 0.01227 0.00111 0.00011
O20 -0.00073 -0.00090 0.00043
O21 0.00482 0.00305 0.00751
O22 -0.00146 -0.00262 0.00165
O23 0.00340 0.00051 -0.00492
O24 -0.01043 0.00064 -0.00077
O25 0.00307 0.00008 0.00616
O26 -0.00012 -0.00089 -0.00015
O27 0.00755 0.00452 0.00283
O28 -0.00100 -0.00004 0.00052
O29 -0.00380 0.00454 -0.00445
O30 0.00100 0.00031 0.00079
O31 -0.00133 -0.00156 0.00158
O32 -0.00257 -0.00030 0.00253
O33 -0.02986 -0.01267 0.01324
O34 0.00411 0.00094 -0.00177
O35 -0.00319 -0.00173 -0.00202
O36 -0.00065 0.00057 -0.00013
Si1 -0.02244 -0.00342 -0.01152
Si2 -0.02168 0.00329 0.01470
Si3 -0.00929 -0.00075 0.00043
Si4 0.00304 0.00147 -0.00129
Si5 0.00406 -0.00478 -0.00587
Si6 -0.00718 -0.00196 -0.00283
Si7 0.00901 0.00364 -0.02278
Si8 0.00511 -0.00271 0.02752
Si9 0.00575 -0.00014 0.00140
Si10 -0.00107 0.00131 -0.00050
Si11 -0.00095 -0.00030 -0.00441
Si12 0.00071 -0.00154 -0.00115
Sr1 -0.00145 0.01027 0.00334
Sr2 0.00031 0.00194 0.00009
Sr3 -0.00363 0.00183 0.00020
Sr4 0.00004 0.00943 0.00077
Cd1 0.13095 0.00500 -0.01502
Cd2 0.00078 -0.00408 -0.00146
Pb1 0.00054 0.00048 0.00078
Pb2 0.01748 0.00170 0.00070
Pb3 -0.00228 -0.00640 -0.00013
Pb4 -0.02196 0.00185 0.00040
Pb5 0.00071 -0.00008 -0.00270
Pb6 -0.00388 -0.01689 -0.00354

Cd1 moved by -0.00265 0.01476 0.00001
O1 -0.00356 0.00438 0.00480
O2 -0.00597 -0.00219 -0.00128
O3 -0.00680 0.01238 -0.00279
O4 0.00022 -0.00317 -0.00085
O5 0.00864 0.01361 -0.01053
O6 -0.00189 -0.00030 -0.00062
O7 -0.02141 0.02211 -0.01734
O8 0.00516 -0.00153 -0.00183
O9 -0.00087 -0.00583 0.00390
O10 -0.00451 -0.00809 -0.00081
O11 0.00119 0.00337 -0.00176
O12 -0.00383 -0.00061 -0.00709
O13 0.00112 -0.00136 -0.00004
O14 -0.00001 -0.00449 0.00125
O15 -0.00277 0.00171 0.00160
O16 -0.00008 0.00734 -0.00641
O17 0.00023 -0.00057 -0.00242
O18 0.00003 -0.00374 0.00035
O19 0.00203 0.00267 0.00069
O20 0.00090 -0.00215 -0.00032
O21 0.00399 0.00398 0.00891
O22 0.00021 -0.00630 0.00276
O23 -0.00337 0.00401 0.00527
O24 -0.00279 0.00184 -0.00849
O25 0.00377 0.00148 0.00424
O26 0.00109 -0.00197 0.00010
O27 0.00133 0.00530 -0.00110
O28 -0.00339 -0.00343 -0.00502
O29 -0.00102 -0.00299 0.00280
O30 -0.00034 -0.00105 0.00121
O31 0.00020 -0.00607 0.00311
O32 -0.00463 -0.00165 -0.00559
O33 0.01238 0.01348 -0.01014
O34 0.00041 -0.00111 0.00040
O35 0.00009 -0.00728 0.00119
O36 0.00329 -0.00293 -0.00510
Si1 -0.01020 -0.01019 -0.00365
Si2 0.00355 -0.00769 0.00108
Si3 -0.00202 -0.00107 0.00169
Si4 -0.00032 0.00150 0.02416
Si5 0.01825 0.01392 0.01123
Si6 0.00048 0.00327 -0.00050
Si7 0.00113 0.00202 -0.01981
Si8 0.00500 0.00170 -0.00991
Si9 0.00001 0.00600 -0.00382
Si10 0.00298 0.00829 -0.00154
Si11 -0.00016 0.00358 -0.00108
Si12 -0.00179 0.00320 -0.00198
Sr1 -0.01039 0.01448 0.00215
Sr2 -0.00064 0.00173 0.00039
Sr3 -0.00134 0.00324 -0.00282
Sr4 -0.01101 0.01723 -0.00358
Cd1 0.01962 -0.09397 0.06039
Cd2 0.00216 -0.00551 0.00020
Pb1 -0.00808 -0.00383 0.00700
Pb2 0.00226 -0.00057 -0.01077
Pb3 0.00214 0.00294 -0.00258
Pb4 -0.00512 -0.00387 0.00077
Pb5 0.00209 0.00107 -0.00171
Pb6 0.01235 0.01369 0.00166

Cd1 moved by 0.00265 -0.01476 -0.00001
O1 0.00143 -0.00128 -0.00661
O2 0.00815 -0.00092 0.00307
O3 0.00966 -0.01332 0.00522
O4 0.00028 0.00045 0.00320
O5 -0.01041 -0.01148 0.01112
O6 -0.00032 0.00105 -0.00123
O7 0.02197 -0.02067 0.01068
O8 -0.00111 -0.00334 0.00204
O9 0.00115 0.00434 -0.00429
O10 0.00428 0.00967 0.00122
O11 -0.00176 -0.00473 0.00299
O12 0.00358 0.00224 0.00954
O13 -0.00004 0.00008 0.00282
O14 -0.00176 0.00530 0.00176
O15 0.00175 -0.00097 -0.00505
O16 -0.00041 -0.00455 0.00401
O17 0.00000 -0.00032 0.00042
O18 0.00176 0.00419 -0.00139
O19 -0.00257 -0.00140 -0.00078
O20 -0.00039 0.00087 0.00041
O21 -0.00179 -0.00161 -0.00643
O22 -0.00086 0.00275 0.00108
O23 -0.00069 0.00081 -0.00551
O24 0.00067 -0.00545 0.00515
O25 -0.00202 -0.00226 -0.00724
O26 0.00048 0.00001 -0.00049
O27 -0.00028 -0.00559 0.00043
O28 0.00231 0.00375 0.00566
O29 -0.00080 0.00262 -0.00176
O30 0.00046 0.00203 0.00014
O31 0.00081 0.00537 0.00036
O32 0.00258 0.00091 0.01101
O33 -0.01293 -0.01214 0.00705
O34 0.00022 0.00472 -0.00419
O35 -0.00024 0.00631 -0.00246
O36 -0.00270 0.00436 0.00383
Si1 0.01053 0.01163 0.00753
Si2 -0.00174 0.01082 0.00112
Si3 0.00095 -0.00074 -0.00189
Si4 0.00139 0.00026 -0.02377
Si5 -0.02108 -0.01398 -0.01689
Si6 -0.00306 -0.00430 -0.00383
Si7 0.00151 -0.00213 0.02534
Si8 -0.00238 -0.00074 0.01439
Si9 -0.00099 -0.00833 0.00393
Si10 -0.00200 -0.00607 0.00133
Si11 -0.00022 -0.00505 -0.00284
Si12 0.00015 -0.00642 -0.00027
Sr1 0.01007 -0.01569 -0.00103
Sr2 0.00077 -0.00043 -0.00155
Sr3 -0.00024 0.00032 0.00350
Sr4 0.01280 -0.02097 0.00296
Cd1 -0.02130 0.09949 -0.05792
Cd2 -0.00016 -0.00018 -0.00134
Pb1 0.00782 -0.00050 -0.01135
Pb2 -0.00260 0.00394 0.01340
Pb3 -0.00186 -0.00620 -0.00011
Pb4 0.00541 0.00825 0.00354
Pb5 0.00076 0.00178 -0.00196
Pb6 -0.01498 -0.01652 0.00194

Cd1 moved by -0.00006 -0.00473 0.01423
O1 0.00079 0.00402 -0.01089
O2 -0.00117 -0.00348 0.00120
O3 0.01227 -0.00939 0.01403
O4 0.00087 -0.00046 0.00342
O5 -0.03113 -0.01870 0.03304
O6 -0.00083 0.00045 -0.00309
O7 0.02005 -0.01508 0.01833
O8 0.00198 -0.00453 0.00154
O9 0.00042 0.00623 -0.00493
O10 -0.00149 -0.00057 -0.00028
O11 0.00390 -0.00829 0.00017
O12 -0.00188 -0.00684 0.00805
O13 0.00065 -0.00286 -0.00116
O14 -0.00084 0.00383 0.00435
O15 0.00452 -0.00090 -0.01139
O16 -0.00082 -0.00379 -0.00551
O17 0.00082 -0.00178 -0.00422
O18 0.00050 0.00030 -0.00101
O19 0.00071 -0.00057 -0.00046
O20 -0.00082 0.00023 -0.00102
O21 -0.00378 -0.00028 -0.00761
O22 0.00016 -0.00162 -0.00042
O23 0.00221 0.00218 -0.00699
O24 -0.00085 -0.00480 0.00440
O25 -0.00347 -0.00293 -0.01035
O26 0.00161 0.00059 -0.00266
O27 -0.00190 -0.00711 -0.00036
O28 -0.00207 -0.00160 -0.00076
O29 -0.00068 0.00638 -0.00302
O30 -0.00074 0.00123 -0.00329
O31 0.00063 0.00256 0.00278
O32 -0.00191 -0.00199 -0.00057
O33 -0.02103 -0.01042 0.02113
O34 -0.00097 0.00529 -0.00177
O35 0.00081 0.00314 0.00240
O36 0.00114 -0.00089 -0.00192
Si1 0.01522 0.01026 0.01211
Si2 -0.01854 0.01048 0.01241
Si3 -0.00163 0.00447 0.00232
Si4 0.00124 0.01024 0.00423
Si5 0.00365 0.00619 0.00051
Si6 -0.00031 0.00045 -0.00047
Si7 0.01234 -0.01208 0.03185
Si8 -0.01166 -0.01105 0.02395
Si9 -0.00106 -0.00809 0.00025
Si10 0.00133 -0.00118 0.00366
Si11 0.00110 0.00004 -0.00200
Si12 -0.00088 -0.00187 0.00053
Sr1 0.00160 -0.00640 -0.00994
Sr2 -0.00032 0.00249 0.00582
Sr3 -0.00080 -0.00162 0.00825
Sr4 0.00371 -0.01002 -0.01012
Cd1 0.01617 0.09376 -0.14365
Cd2 0.00146 -0.00119 0.00465
Pb1 -0.00349 0.00315 0.00244
Pb2 0.00255 -0.00589 0.02818
Pb3 -0.00233 -0.00874 -0.00020
Pb4 0.00321 0.00539 0.00164
Pb5 0.00209 0.00409 0.00531
Pb6 -0.00231 -0.01044 -0.01289

Cd1 moved by 0.00006 0.00473 -0.01423
O1 -0.00291 -0.00098 0.00916
O2 0.00325 0.00038 0.00057
O3 -0.00860 0.00796 -0.01126
O4 -0.00037 -0.00227 -0.00105
O5 0.02673 0.01926 -0.03036
O6 -0.00136 0.00033 0.00126
O7 -0.01990 0.01706 -0.02484
O8 0.00210 -0.00032 -0.00137
O9 -0.00014 -0.00780 0.00451
O10 0.00121 0.00208 0.00066
O11 -0.00445 0.00682 0.00107
O12 0.00167 0.00781 -0.00594
O13 0.00043 0.00157 0.00391
O14 -0.00090 -0.00301 -0.00130
O15 -0.00550 0.00163 0.00790
O16 0.00032 0.00644 0.00313
O17 -0.00060 0.00088 0.00220
O18 0.00129 0.00013 -0.00006
O19 -0.00122 0.00184 0.00036
O20 0.00131 -0.00147 0.00113
O21 0.00602 0.00265 0.01009
O22 -0.00079 -0.00195 0.00422
O23 -0.00633 0.00266 0.00677
O24 -0.00133 0.00230 -0.00698
O25 0.00518 0.00211 0.00733
O26 -0.00003 -0.00250 0.00229
O27 0.00294 0.00674 -0.00031
O28 0.00102 0.00194 0.00148
O29 -0.00115 -0.00685 0.00405
O30 0.00086 -0.00028 0.00460
O31 0.00035 -0.00326 0.00075
O32 -0.00017 0.00125 0.00588
O33 0.02169 0.01269 -0.02467
O34 0.00161 -0.00172 -0.00206
O35 -0.00093 -0.00412 -0.00375
O36 -0.00059 0.00233 0.00072
Si1 -0.01475 -0.00878 -0.00816
Si2 0.02008 -0.00729 -0.01007
Si3 0.00055 -0.00623 -0.00251
Si4 -0.00015 -0.00835 -0.00417
Si5 -0.00626 -0.00611 -0.00592
Si6 -0.00224 -0.00148 -0.00383
Si7 -0.01009 0.01227 -0.02652
Si8 0.01465 0.01230 -0.01972
Si9 0.00006 0.00587 -0.00004
Si10 -0.00032 0.00346 -0.00383
Si11 -0.00147 -0.00156 -0.00195
Si12 -0.00075 -0.00142 -0.00283
Sr1 -0.00170 0.00501 0.01110
Sr2 0.00044 -0.00114 -0.00695
Sr3 -0.00078 0.00517 -0.00757
Sr4 -0.00215 0.00651 0.00937
Cd1 -0.01664 -0.08823 0.14325
Cd2 0.00054 -0.00454 -0.00578
Pb1 0.00318 -0.00757 -0.00669
Pb2 -0.00283 0.00907 -0.02508
Pb3 0.00260 0.00542 -0.00251
Pb4 -0.00290 -0.00101 0.00269
Pb5 0.00077 -0.00119 -0.00895
Pb6 -0.00059 0.00748 0.01658

Pb1 moved by 0.01500 -0.00001 0.00000
O1 0.00204 0.00847 0.00118
O2 -0.02551 -0.00169 0.00203
O3 0.00428 -0.00028 0.00210
O4 -0.00037 -0.00178 0.00107
O5 -0.00268 0.00133 0.00208
O6 -0.00280 -0.00101 0.00305
O7 -0.00413 0.00174 -0.00148
O8 0.01013 -0.00263 0.00274
O9 -0.00015 0.00143 0.00018
O10 -0.00885 -0.01070 0.00364
O11 -0.00122 -0.00081 0.00041
O12 0.00149 0.00097 0.00078
O13 -0.02105 0.00635 0.00990
O14 -0.00035 0.00027 0.00199
O15 -0.00201 -0.00096 -0.00229
O16 0.00228 0.00148 -0.00111
O17 -0.00363 -0.00106 -0.00112
O18 -0.00797 0.01009 -0.00259
O19 -0.00159 0.00009 -0.00121
O20 0.00447 -0.00027 -0.00017
O21 -0.00528 0.00146 0.00160
O22 0.01089 -0.00450 0.00365
O23 0.00499 -0.00259 -0.00186
O24 0.00201 -0.00107 0.01184
O25 0.00136 0.00167 0.00146
O26 -0.00085 0.00110 -0.00484
O27 0.00026 -0.00053 -0.00040
O28 0.00181 0.00096 0.00281
O29 0.00367 -0.00078 0.00022
O30 -0.00484 -0.00083 0.00041
O31 0.00154 0.00010 0.00100
O32 -0.01453 -0.00234 0.00008
O33 0.00484 0.00191 -0.00226
O34 -0.00173 -0.00299 -0.00185
O35 0.00229 -0.00023 0.00002
O36 0.00254 0.00011 -0.00405
Si1 -0.00141 0.00120 0.00080
Si2 0.00410 0.00143 0.00185
Si3 0.00070 -0.00030 0.00013
Si4 -0.00494 0.00125 0.00030
Si5 0.05199 0.01988 -0.03486
Si6 0.05561 -0.01976 0.01802
Si7 0.01190 -0.00494 0.00100
Si8 -0.01969 -0.00216 0.00329
Si9 -0.00383 -0.00162 -0.00178
Si10 0.01305 0.00407 -0.00037
Si11 -0.00345 0.00085 -0.00608
Si12 -0.00363 -0.00391 0.00344
Sr1 0.00053 0.00069 0.00031
Sr2 0.00291 0.01413 0.00784
Sr3 0.00228 0.00469 -0.00179
Sr4 -0.01306 -0.00234 0.00174
Cd1 -0.00173 -0.00535 -0.00568
Cd2 0.02308 -0.00416 0.00218
Pb1 -0.08081 -0.00569 -0.01702
Pb2 -0.00200 0.00054 0.00102
Pb3 0.00447 -0.00146 -0.00119
Pb4 0.01113 0.01569 0.00664
Pb5 0.00443 -0.01225 -0.01126
Pb6 -0.00297 -0.00296 0.00243

Pb1 moved by -0.01500 0.00001 0.00000
O1 -0.00434 -0.00534 -0.00295
O2 0.02768 -0.00139 -0.00040
O3 -0.00208 -0.00049 -0.00025
O4 0.00087 -0.00095 0.00132
O5 0.00110 0.00060 -0.00170
O6 0.00066 0.00177 -0.00482
O7 0.00618 -0.00102 -0.00388
O8 -0.00484 -0.00249 -0.00153
O9 0.00031 -0.00310 -0.00056
O10 0.00861 0.01236 -0.00333
O11 0.00064 -0.00063 0.00083
O12 -0.00172 -0.00007 0.00123
O13 0.02250 -0.00759 -0.00709
O14 -0.00135 0.00055 0.00104
O15 0.00102 0.00169 -0.00123
O16 -0.00276 0.00122 -0.00126
O17 0.00388 0.00021 -0.00084
O18 0.00977 -0.00957 0.00146
O19 0.00108 0.00118 0.00111
O20 -0.00397 -0.00097 0.00015
O21 0.00747 0.00083 0.00087
O22 -0.01158 0.00084 0.00023
O23 -0.00891 0.00766 0.00172
O24 -0.00493 -0.00145 -0.01403
O25 0.00038 -0.00244 -0.00446
O26 0.00235 -0.00306 0.00455
O27 0.00081 0.00019 -0.00025
O28 -0.00283 -0.00063 -0.00216
O29 -0.00542 0.00028 0.00084
O30 0.00497 0.00183 0.00093
O31 -0.00060 -0.00081 0.00252
O32 0.01136 0.00136 0.00522
O33 -0.00593 -0.00060 -0.00045
O34 0.00238 0.00659 -0.00197
O35 -0.00241 -0.00078 -0.00125
O36 -0.00202 0.00132 0.00280
Si1 0.00178 0.00030 0.00311
Si2 -0.00246 0.00183 0.00044
Si3 -0.00177 -0.00147 -0.00038
Si4 0.00602 0.00055 -0.00006
Si5 -0.05535 -0.02020 0.03037
Si6 -0.05767 0.01839 -0.02142
Si7 -0.00915 0.00503 0.00452
Si8 0.02240 0.00303 0.00098
Si9 0.00282 -0.00038 0.00178
Si10 -0.01207 -0.00191 0.00016
Si11 0.00290 -0.00236 0.00216
Si12 0.00218 0.00065 -0.00572
Sr1 -0.00063 -0.00202 0.00084
Sr2 -0.00262 -0.01295 -0.00906
Sr3 -0.00391 -0.00115 0.00248
Sr4 0.01466 -0.00119 -0.00252
Cd1 -0.00024 0.01108 0.00683
Cd2 -0.02113 -0.00140 -0.00353
Pb1 0.08090 0.00242 0.01011
Pb2 0.00173 0.00278 0.00168
Pb3 -0.00419 -0.00186 -0.00153
Pb4 -0.01089 -0.01123 -0.00232
Pb5 -0.00173 0.01492 0.00748
Pb6 0.00008 0.00007 0.00122

Pb1 moved by -0.00265 0.01476 0.00001
O1 0.00995 -0.01059 -0.00541
O2 0.00555 0.00023 0.00280
O3 0.00022 0.00028 -0.00013
O4 0.00022 -0.00013 0.00030
O5 -0.00027 0.00078 -0.00059
O6 -0.00329 0.00216 0.00060
O7 0.00306 -0.00329 -0.00487
O8 -0.00263 0.01340 -0.00404
O9 -0.00311 -0.02128 0.00179
O10 -0.00135 0.00218 0.00151
O11 0.00005 -0.00157 -0.00066
O12 -0.00003 -0.00016 -0.00062
O13 0.00373 0.00649 -0.00237
O14 -0.00092 0.00025 0.00261
O15 -0.00137 -0.00231 -0.00245
O16 -0.00010 -0.00095 -0.00592
O17 0.00215 0.00165 -0.00524
O18 0.00433 -0.00233 0.00129
O19 0.00000 0.00064 -0.00085
O20 0.00010 0.00134 0.00586
O21 0.00248 0.00055 0.00172
O22 -0.00004 0.02454 0.00389
O23 -0.01021 -0.00927 -0.00526
O24 0.00079 0.01394 -0.00256
O25 0.00149 -0.00463 -0.00314
O26 0.00288 -0.00035 0.00226
O27 0.00040 -0.00123 -0.00142
O28 -0.00092 0.00374 -0.00113
O29 0.00772 -0.02309 0.00215
O30 0.00068 -0.00324 0.00276
O31 0.00052 0.00025 0.00388
O32 0.00271 0.01184 0.00192
O33 0.00018 -0.00776 -0.01175
O34 -0.00036 -0.00271 -0.00170
O35 0.00137 -0.00935 0.01080
O36 0.00021 0.00447 -0.00154
Si1 0.00025 0.00151 0.00382
Si2 0.00056 0.00261 0.00259
Si3 -0.00060 -0.00047 0.00436
Si4 0.00111 -0.00201 0.00423
Si5 0.00079 -0.01121 -0.00740
Si6 -0.02413 -0.00239 -0.01247
Si7 -0.01563 0.01617 0.00644
Si8 -0.00402 0.04644 0.01719
Si9 -0.00343 0.04822 -0.02223
Si10 -0.00042 0.00746 -0.00186
Si11 0.00419 -0.00648 -0.00575
Si12 -0.00480 -0.00641 -0.00646
Sr1 0.00165 0.00156 -0.00012
Sr2 0.01281 0.00573 0.00891
Sr3 0.00407 0.00839 -0.00539
Sr4 0.00302 -0.00421 -0.01002
Cd1 -0.00352 0.00209 0.00652
Cd2 -0.00253 -0.00866 0.00029
Pb1 0.00992 -0.10190 0.01160
Pb2 -0.00056 0.00650 0.00136
Pb3 -0.00010 -0.00210 -0.00275
Pb4 0.01151 0.00081 0.01198
Pb5 -0.01225 0.00920 0.00822
Pb6 -0.00410 0.00467 0.00246

Pb1 moved by 0.00265 -0.01476 -0.00001
O1 -0.01195 0.01374 0.00355
O2 -0.00348 -0.00332 -0.00100
O3 0.00198 -0.00103 0.00201
O4 0.00026 -0.00261 0.00205
O5 -0.00130 0.00117 0.00100
O6 0.00109 -0.00135 -0.00244
O7 -0.00093 0.00406 -0.00057
O8 0.00696 -0.01829 0.00439
O9 0.00342 0.01973 -0.00220
O10 0.00108 -0.00079 -0.00112
O11 -0.00062 0.00013 0.00189
O12 -0.00018 0.00105 0.00260
O13 -0.00243 -0.00794 0.00507
O14 -0.00081 0.00052 0.00041
O15 0.00037 0.00303 -0.00104
O16 -0.00039 0.00366 0.00359
O17 -0.00196 -0.00259 0.00322
O18 -0.00254 0.00263 -0.00236
O19 -0.00051 0.00064 0.00076
O20 0.00041 -0.00255 -0.00575
O21 -0.00023 0.00189 0.00081
O22 -0.00068 -0.03262 -0.00010
O23 0.00604 0.01441 0.00502
O24 -0.00317 -0.01631 0.00025
O25 0.00026 0.00382 0.00015
O26 -0.00131 -0.00156 -0.00264
O27 0.00065 0.00089 0.00073
O28 -0.00013 -0.00343 0.00176
O29 -0.00953 0.02260 -0.00112
O30 -0.00058 0.00415 -0.00146
O31 0.00046 -0.00098 -0.00035
O32 -0.00498 -0.01262 0.00339
O33 -0.00127 0.00900 0.00880
O34 0.00098 0.00627 -0.00212
O35 -0.00149 0.00845 -0.01229
O36 0.00036 -0.00306 0.00025
Si1 0.00013 -0.00002 0.00008
Si2 0.00108 0.00063 -0.00031
Si3 -0.00047 -0.00130 -0.00454
Si4 -0.00006 0.00388 -0.00401
Si5 -0.00316 0.01159 0.00178
Si6 0.02153 0.00170 0.00829
Si7 0.01797 -0.01618 -0.00081
Si8 0.00667 -0.04467 -0.01253
Si9 0.00240 -0.05100 0.02260
Si10 0.00145 -0.00508 0.00169
Si11 -0.00459 0.00494 0.00187
Si12 0.00318 0.00310 0.00419
Sr1 -0.00181 -0.00286 0.00130
Sr2 -0.01281 -0.00430 -0.01012
Sr3 -0.00559 -0.00482 0.00599
Sr4 -0.00146 0.00082 0.00923
Cd1 0.00150 0.00346 -0.00537
Cd2 0.00456 0.00284 -0.00135
Pb1 -0.01049 0.10125 -0.01619
Pb2 0.00026 -0.00319 0.00129
Pb3 0.00040 -0.00120 0.00005
Pb4 -0.01111 0.00339 -0.00758
Pb5 0.01528 -0.00626 -0.01196
Pb6 0.00129 -0.00750 0.00129

Pb1 moved by -0.00006 -0.00473 0.01423
O1 -0.00742 0.00809 0.00513
O2 -0.00008 0.00006 0.00741
O3 0.00079 -0.00235 -0.00417
O4 -0.00009 -0.00189 -0.00010
O5 0.00018 0.00093 -0.00310
O6 0.00306 0.00146 -0.00462
O7 0.00034 -0.00058 0.00016
O8 0.01281 -0.01366 0.03687
O9 0.00034 0.00439 0.00098
O10 0.00345 0.00527 0.00412
O11 -0.00040 -0.00169 -0.00031
O12 0.00045 -0.00096 -0.00306
O13 0.00266 -0.00479 0.01756
O14 -0.00119 0.00203 -0.00563
O15 -0.00016 0.00072 -0.00342
O16 -0.00002 -0.00102 -0.00105
O17 -0.00057 -0.00172 -0.00107
O18 -0.00337 0.00581 0.00281
O19 -0.00097 -0.00001 -0.00157
O20 0.00024 -0.00002 -0.00864
O21 0.00038 0.00192 0.00414
O22 0.00028 -0.01457 0.01128
O23 0.00342 0.01198 0.00836
O24 0.00324 -0.00720 0.01466
O25 0.00053 0.00048 -0.00393
O26 -0.00333 0.00052 -0.00409
O27 0.00007 -0.00109 -0.00168
O28 0.00105 -0.00266 -0.00445
O29 -0.00375 0.00619 0.00253
O30 0.00059 0.00164 0.00418
O31 0.00078 0.00167 -0.00534
O32 -0.00909 -0.00630 0.02085
O33 -0.00169 -0.00279 0.00368
O34 0.00093 0.00164 -0.00115
O35 -0.00079 0.00577 -0.00192
O36 -0.00070 -0.00168 -0.00620
Si1 0.00168 0.00232 0.00586
Si2 0.00072 0.00281 0.00325
Si3 -0.00017 0.00024 0.00165
Si4 -0.00004 0.00844 0.00715
Si5 -0.03316 -0.01129 -0.02536
Si6 0.03024 -0.01057 -0.02188
Si7 0.00812 -0.00389 -0.00298
Si8 0.00480 -0.01110 -0.01299
Si9 0.00027 -0.01796 0.00036
Si10 0.00059 -0.00367 -0.00503
Si11 -0.00940 -0.00176 0.01109
Si12 0.00816 -0.00313 0.01193
Sr1 -0.00072 -0.00162 0.00359
Sr2 0.00109 0.00636 -0.00306
Sr3 -0.00407 -0.00274 0.00189
Sr4 0.00128 -0.01198 0.02538
Cd1 -0.00293 0.01193 0.00636
Cd2 0.00243 -0.00202 -0.00180
Pb1 -0.01177 0.04222 -0.08847
Pb2 0.00011 -0.00033 0.00472
Pb3 0.00035 -0.00275 0.00305
Pb4 0.00012 0.01197 -0.00486
Pb5 0.00072 0.00544 -0.00470
Pb6 -0.00039 -0.00251 0.00564

Pb1 moved by 0.00006 0.00473 -0.01423
O1 0.00534 -0.00501 -0.00697
O2 0.00217 -0.00313 -0.00556
O3 0.00141 0.00154 0.00598
O4 0.00059 -0.00082 0.00246
O5 -0.00173 0.00100 0.00348
O6 -0.00535 -0.00069 0.00278
O7 0.00173 0.00133 -0.00549
O8 -0.00701 0.00844 -0.03476
O9 -0.00013 -0.00601 -0.00134
O10 -0.00369 -0.00375 -0.00367
O11 -0.00016 0.00026 0.00154
O12 -0.00068 0.00188 0.00510
O13 -0.00153 0.00350 -0.01480
O14 -0.00061 -0.00119 0.00870
O15 -0.00082 -0.00003 -0.00013
O16 -0.00047 0.00377 -0.00136
O17 0.00080 0.00083 -0.00101
O18 0.00514 -0.00539 -0.00383
O19 0.00045 0.00127 0.00147
O20 0.00027 -0.00122 0.00885
O21 0.00180 0.00047 -0.00163
O22 -0.00088 0.01071 -0.00750
O23 -0.00752 -0.00720 -0.00867
O24 -0.00630 0.00463 -0.01582
O25 0.00120 -0.00133 0.00086
O26 0.00499 -0.00246 0.00371
O27 0.00097 0.00074 0.00099
O28 -0.00213 0.00308 0.00516
O29 0.00200 -0.00670 -0.00144
O30 -0.00048 -0.00071 -0.00284
O31 0.00026 -0.00238 0.00890
O32 0.00685 0.00556 -0.01551
O33 0.00061 0.00411 -0.00638
O34 -0.00030 0.00192 -0.00264
O35 0.00067 -0.00667 0.00069
O36 0.00130 0.00319 0.00501
Si1 -0.00127 -0.00080 -0.00190
Si2 0.00091 0.00045 -0.00094
Si3 -0.00090 -0.00203 -0.00178
Si4 0.00112 -0.00680 -0.00700
Si5 0.03030 0.01137 0.01954
Si6 -0.03265 0.00956 0.01738
Si7 -0.00541 0.00386 0.00845
Si8 -0.00229 0.01200 0.01733
Si9 -0.00129 0.01579 -0.00044
Si10 0.00043 0.00597 0.00479
Si11 0.00923 0.00024 -0.01518
Si12 -0.01000 -0.00014 -0.01438
Sr1 0.00057 0.00027 -0.00249
Sr2 -0.00090 -0.00495 0.00206
Sr3 0.00252 0.00633 -0.00117
Sr4 0.00031 0.00831 -0.02571
Cd1 0.00090 -0.00620 -0.00525
Cd2 -0.00040 -0.00378 0.00080
Pb1 0.01074 -0.04562 0.08109
Pb2 -0.00042 0.00370 -0.00201
Pb3 -0.00005 -0.00056 -0.00578
Pb4 0.00019 -0.00762 0.00910
Pb5 0.00207 -0.00250 0.00117
Pb6 -0.00244 -0.00041 -0.00203

Pb2 moved by 0.01500 -0.00001 0.00000
O1 0.00185 0.00159 -0.00095
O2 -0.00041 -0.00210 -0.00065
O3 0.00824 -0.00044 0.01147
O4 -0.00168 -0.00634 0.00150
O5 0.00939 0.00092 -0.00394
O6 -0.00609 0.00002 -0.00028
O7 0.00055 0.00143 -0.00505
O8 0.00098 -0.00243 0.00085
O9 0.00226 0.00020 0.00238
O10 -0.00036 0.00060 -0.00007
O11 -0.00924 0.00966 -0.00200
O12 0.00283 0.00135 0.00064
O13 -0.00127 -0.00461 -0.00136
O14 -0.00568 0.00143 0.00221
O15 -0.02060 0.00518 -0.00058
O16 0.01157 -0.00183 -0.00236
O17 -0.00502 -0.00125 0.00050
O18 -0.00007 0.00040 -0.00102
O19 -0.02761 0.00032 -0.00016
O20 0.00277 0.00469 0.00143
O21 -0.00113 0.00029 0.00249
O22 0.00241 -0.00106 0.00206
O23 -0.00401 0.00332 -0.00157
O24 0.00174 -0.00145 -0.00112
O25 -0.01114 -0.00642 -0.00516
O26 0.00541 -0.00343 -0.00135
O27 -0.00888 -0.01243 0.00337
O28 0.00045 0.00248 0.00103
O29 0.00082 -0.00064 -0.00106
O30 -0.00335 0.00074 0.00045
O31 0.00535 0.00053 0.00149
O32 -0.00080 0.00047 0.00398
O33 -0.00059 -0.00074 0.00036
O34 -0.00046 0.00176 -0.00232
O35 0.00133 0.00074 0.00001
O36 0.00318 0.00121 -0.00071
Si1 0.05778 0.02179 -0.03088
Si2 0.05728 -0.01776 0.03054
Si3 0.01292 0.00094 -0.00224
Si4 -0.00348 -0.00178 0.00032
Si5 -0.00235 0.00034 -0.00269
Si6 0.00133 -0.00077 0.00016
Si7 -0.00094 0.00191 0.00166
Si8 -0.00049 -0.00141 0.00334
Si9 -0.00520 -0.00204 -0.00063
Si10 0.00181 0.00111 0.00074
Si11 0.00796 -0.00453 -0.00313
Si12 -0.01510 -0.00457 -0.00074
Sr1 -0.00108 -0.00252 0.00167
Sr2 0.00221 -0.01122 -0.00908
Sr3 0.01897 0.00118 0.00123
Sr4 0.00026 -0.00940 -0.00671
Cd1 -0.01865 0.00216 0.00314
Cd2 0.00346 -0.00039 -0.00235
Pb1 -0.00203 -0.00294 -0.00213
Pb2 -0.08406 0.00299 -0.00086
Pb3 0.00861 0.01223 0.00131
Pb4 0.00449 0.00271 0.00255
Pb5 0.00528 0.01750 0.00847
Pb6 -0.00173 0.00032 0.00180

Pb2 moved by -0.01500 0.00001 0.00000
O1 -0.00395 0.00149 -0.00078
O2 0.00250 -0.00098 0.00243
O3 -0.00523 -0.00014 -0.01005
O4 0.00215 0.00361 0.00087
O5 -0.01201 0.00132 0.00355
O6 0.00389 0.00083 -0.00153
O7 0.00150 -0.00069 -0.00031
O8 0.00312 -0.00241 -0.00067
O9 -0.00204 -0.00173 -0.00275
O10 0.00009 0.00093 0.00045
O11 0.00866 -0.01119 0.00331
O12 -0.00304 -0.00039 0.00126
O13 0.00234 0.00328 0.00408
O14 0.00396 -0.00058 0.00082
O15 0.01892 -0.00434 -0.00290
O16 -0.01198 0.00441 -0.00009
O17 0.00525 0.00030 -0.00252
O18 0.00187 0.00004 -0.00005
O19 0.02706 0.00092 0.00021
O20 -0.00211 -0.00598 -0.00131
O21 0.00328 0.00212 -0.00002
O22 -0.00303 -0.00248 0.00176
O23 -0.00003 0.00155 0.00134
O24 -0.00394 -0.00094 -0.00140
O25 0.01405 0.00582 0.00217
O26 -0.00397 0.00132 0.00099
O27 0.00991 0.01196 -0.00397
O28 -0.00141 -0.00203 -0.00035
O29 -0.00258 0.00020 0.00212
O30 0.00348 0.00017 0.00083
O31 -0.00437 -0.00130 0.00199
O32 -0.00128 -0.00124 0.00138
O33 -0.00047 0.00203 -0.00312
O34 0.00110 0.00181 -0.00151
O35 -0.00144 -0.00169 -0.00134
O36 -0.00265 0.00032 -0.00053
Si1 -0.05671 -0.01984 0.03383
Si2 -0.05622 0.02144 -0.02923
Si3 -0.01397 -0.00261 0.00207
Si4 0.00451 0.00322 0.00007
Si5 -0.00032 -0.00029 -0.00281
Si6 -0.00390 -0.00027 -0.00445
Si7 0.00372 -0.00194 0.00383
Si8 0.00297 0.00245 0.00096
Si9 0.00419 -0.00026 0.00079
Si10 -0.00080 0.00117 -0.00088
Si11 -0.00840 0.00292 -0.00080
Si12 0.01336 0.00145 -0.00155
Sr1 0.00098 0.00120 -0.00052
Sr2 -0.00193 0.01270 0.00799
Sr3 -0.02053 0.00223 -0.00034
Sr4 0.00127 0.00584 0.00603
Cd1 0.01663 0.00355 -0.00191
Cd2 -0.00140 -0.00531 0.00119
Pb1 0.00170 -0.00144 -0.00217
Pb2 0.08340 -0.00089 0.00599
Pb3 -0.00824 -0.01566 -0.00402
Pb4 -0.00417 0.00166 0.00175
Pb5 -0.00256 -0.01441 -0.01203
Pb6 -0.00117 -0.00321 0.00186

Pb2 moved by -0.00265 0.01476 0.00001
O1 -0.00120 0.00257 0.00329
O2 0.00088 -0.00165 0.00061
O3 0.00422 0.01536 -0.00312
O4 -0.00061 -0.00652 0.00145
O5 -0.00813 0.01677 -0.00402
O6 -0.00112 -0.00118 -0.00063
O7 0.00141 0.00050 -0.00067
O8 0.00318 -0.00250 -0.00100
O9 -0.00027 0.00218 -0.00122
O10 -0.00060 -0.00026 -0.00097
O11 0.00369 -0.00315 0.00247
O12 -0.00139 -0.00939 0.01344
O13 0.00030 -0.00379 0.00011
O14 0.00029 -0.00389 -0.00040
O15 0.00131 0.01253 -0.00398
O16 -0.00642 0.07247 0.00769
O17 -0.00045 -0.00415 0.00073
O18 0.00097 -0.00075 -0.00137
O19 0.00476 0.00187 0.00128
O20 0.00838 -0.01208 -0.00181
O21 -0.00015 0.00245 0.00352
O22 -0.00096 -0.00385 -0.00273
O23 -0.00054 0.00255 0.00183
O24 -0.00190 -0.00059 -0.00183
O25 0.00860 0.01376 -0.00342
O26 -0.00593 -0.01126 -0.00091
O27 -0.00025 0.00163 0.00009
O28 -0.00516 -0.01886 0.00100
O29 -0.00107 0.00253 0.00036
O30 -0.00103 0.00248 -0.00303
O31 0.00005 -0.01162 -0.00444
O32 -0.00032 -0.00351 0.00283
O33 -0.00069 0.00121 -0.00020
O34 -0.00006 0.00261 -0.00267
O35 0.00018 -0.00114 -0.00203
O36 0.00839 -0.02205 0.00133
Si1 0.00342 -0.00939 0.00020
Si2 -0.02429 -0.00062 -0.01129
Si3 -0.00264 0.00493 -0.00130
Si4 -0.00038 0.05599 -0.02008
Si5 -0.00076 0.00076 -0.00225
Si6 -0.00163 0.00065 -0.00056
Si7 0.00404 -0.00410 -0.00115
Si8 -0.00116 -0.00242 -0.00177
Si9 0.00022 -0.00432 0.00354
Si10 0.00079 0.00205 0.00371
Si11 -0.01220 0.01441 0.00113
Si12 -0.00396 0.03882 0.00185
Sr1 -0.00160 0.00388 0.00114
Sr2 -0.01272 0.00856 0.01034
Sr3 -0.00463 -0.00292 -0.00041
Sr4 -0.00330 -0.00115 0.00852
Cd1 0.00209 0.00063 -0.00831
Cd2 0.00522 0.00211 -0.00574
Pb1 -0.00092 0.00259 -0.00267
Pb2 0.01683 -0.15067 0.01192
Pb3 0.01232 0.00064 0.00537
Pb4 -0.00041 0.00166 0.00081
Pb5 0.01514 0.00472 0.00519
Pb6 0.00219 0.00192 0.00024

Pb2 moved by 0.00265 -0.01476 -0.00001
O1 -0.00090 0.00049 -0.00510
O2 0.00122 -0.00145 0.00116
O3 -0.00181 -0.01613 0.00476
O4 0.00112 0.00382 0.00092
O5 0.00626 -0.01474 0.00416
O6 -0.00112 0.00192 -0.00121
O7 0.00065 0.00028 -0.00471
O8 0.00089 -0.00236 0.00116
O9 0.00052 -0.00369 0.00086
O10 0.00035 0.00180 0.00137
O11 -0.00425 0.00184 -0.00121
O12 0.00113 0.01023 -0.01125
O13 0.00079 0.00251 0.00264
O14 -0.00207 0.00470 0.00350
O15 -0.00257 -0.01164 0.00052
O16 0.00567 -0.06256 -0.00915
O17 0.00069 0.00330 -0.00271
O18 0.00082 0.00118 0.00033
O19 -0.00523 -0.00061 -0.00140
O20 -0.00798 0.01083 0.00197
O21 0.00236 -0.00010 -0.00102
O22 0.00031 0.00030 0.00651
O23 -0.00355 0.00228 -0.00202
O24 -0.00030 -0.00183 -0.00074
O25 -0.00665 -0.01455 0.00050
O26 0.00762 0.00926 0.00056
O27 0.00133 -0.00181 -0.00076
O28 0.00405 0.01922 -0.00033
O29 -0.00072 -0.00295 0.00072
O30 0.00114 -0.00149 0.00436
O31 0.00097 0.01097 0.00811
O32 -0.00175 0.00276 0.00248
O33 -0.00039 0.00012 -0.00258
O34 0.00070 0.00098 -0.00114
O35 -0.00031 0.00019 0.00072
O36 -0.00784 0.02355 -0.00256
Si1 -0.00339 0.01056 0.00379
Si2 0.02591 0.00352 0.01341
Si3 0.00153 -0.00680 0.00108
Si4 0.00148 -0.05362 0.02021
Si5 -0.00192 -0.00068 -0.00320
Si6 -0.00094 -0.00167 -0.00374
Si7 -0.00135 0.00408 0.00665
Si8 0.00373 0.00349 0.00609
Si9 -0.00122 0.00196 -0.00336
Si10 0.00021 0.00022 -0.00391
Si11 0.01209 -0.01595 -0.00516
Si12 0.00228 -0.04270 -0.00425
Sr1 0.00144 -0.00527 -0.00006
Sr2 0.01271 -0.00723 -0.01137
Sr3 0.00304 0.00657 0.00103
Sr4 0.00491 -0.00223 -0.00925
Cd1 -0.00407 0.00491 0.00958
Cd2 -0.00328 -0.00784 0.00469
Pb1 0.00062 -0.00696 -0.00156
Pb2 -0.01635 0.14697 -0.00992
Pb3 -0.01216 -0.00382 -0.00817
Pb4 0.00072 0.00268 0.00351
Pb5 -0.01219 -0.00196 -0.00884
Pb6 -0.00499 -0.00484 0.00337

Pb2 moved by -0.00006 -0.00473 0.01423
O1 -0.00143 0.00256 -0.00748
O2 0.00027 -0.00220 -0.00082
O3 0.00240 -0.00819 0.02085
O4 0.00072 -0.00065 0.00183
O5 0.00501 -0.00996 0.03082
O6 -0.00170 0.00107 0.00154
O7 0.00022 0.00262 -0.00911
O8 0.00243 -0.00247 -0.00261
O9 0.00094 -0.00168 -0.00559
O10 -0.00050 -0.00024 -0.00090
O11 -0.00431 0.00408 0.00463
O12 0.00047 0.00718 0.00118
O13 0.00059 -0.00084 -0.00044
O14 -0.00131 -0.00007 0.00475
O15 0.00323 -0.00513 0.01662
O16 -0.00028 -0.01450 0.00763
O17 -0.00015 0.00053 0.00226
O18 0.00092 -0.00029 -0.00150
O19 -0.00019 0.00182 0.00697
O20 -0.00490 0.00562 0.00381
O21 0.00355 0.00215 -0.00285
O22 -0.00039 -0.00375 0.00139
O23 -0.00434 0.00365 -0.00419
O24 -0.00131 -0.00334 -0.00692
O25 -0.00538 -0.00724 0.01670
O26 0.00518 0.00680 0.00395
O27 0.00420 0.00437 0.00378
O28 -0.00020 0.00437 0.00236
O29 -0.00191 -0.00100 -0.00412
O30 0.00041 -0.00050 -0.00019
O31 -0.00025 -0.00086 0.00850
O32 -0.00161 0.00016 -0.00020
O33 0.00032 0.00313 -0.00758
O34 0.00048 0.00203 -0.00316
O35 -0.00042 -0.00209 -0.00432
O36 -0.00194 0.00629 0.00162
Si1 -0.03319 -0.00922 -0.02107
Si2 0.03364 -0.00733 -0.02044
Si3 -0.00056 -0.00502 -0.00526
Si4 0.00136 -0.01517 -0.00377
Si5 0.00041 0.00200 0.00154
Si6 -0.00103 0.00027 0.00017
Si7 -0.00364 -0.00229 0.01337
Si8 0.00629 -0.00124 0.01257
Si9 -0.00011 0.00430 0.00635
Si10 0.00056 0.00170 0.00204
Si11 0.00619 -0.00483 -0.00731
Si12 0.00165 -0.01691 -0.01291
Sr1 0.00082 -0.00252 0.00222
Sr2 -0.00138 0.00545 -0.00161
Sr3 -0.00001 0.00177 0.00127
Sr4 -0.00211 0.00768 0.00432
Cd1 -0.00034 -0.00789 0.02588
Cd2 -0.00168 -0.00602 0.00189
Pb1 -0.00009 -0.00372 0.00138
Pb2 -0.00348 0.05879 -0.07909
Pb3 -0.00175 0.00378 -0.00909
Pb4 0.00024 0.00099 0.00654
Pb5 0.00245 0.00602 -0.00271
Pb6 -0.00303 -0.00404 0.00446

Pb2 moved by 0.00006 0.00473 -0.01423
O1 -0.00069 0.00053 0.00562
O2 0.00185 -0.00087 0.00261
O3 0.00086 0.00776 -0.02053
O4 -0.00023 -0.00207 0.00052
O5 -0.00805 0.01234 -0.03229
O6 -0.00049 -0.00030 -0.00337
O7 0.00188 -0.00188 0.00374
O8 0.00164 -0.00237 0.00281
O9 -0.00066 0.00009 0.00517
O10 0.00025 0.00180 0.00130
O11 0.00377 -0.00551 -0.00345
O12 -0.00070 -0.00633 0.00071
O13 0.00049 -0.00040 0.00324
O14 -0.00044 0.00088 -0.00175
O15 -0.00432 0.00582 -0.02020
O16 -0.00020 0.01723 -0.01001
O17 0.00039 -0.00139 -0.00428
O18 0.00087 0.00073 0.00047
O19 -0.00031 -0.00058 -0.00717
O20 0.00536 -0.00684 -0.00366
O21 -0.00129 0.00024 0.00537
O22 -0.00025 0.00017 0.00247
O23 0.00021 0.00120 0.00401
O24 -0.00088 0.00099 0.00445
O25 0.00728 0.00643 -0.01975
O26 -0.00359 -0.00864 -0.00427
O27 -0.00316 -0.00470 -0.00452
O28 -0.00081 -0.00391 -0.00172
O29 0.00010 0.00052 0.00515
O30 -0.00027 0.00144 0.00158
O31 0.00124 0.00008 -0.00502
O32 -0.00045 -0.00088 0.00558
O33 -0.00144 -0.00187 0.00480
O34 0.00016 0.00152 -0.00065
O35 0.00030 0.00112 0.00297
O36 0.00244 -0.00472 -0.00288
Si1 0.03378 0.01072 0.02539
Si2 -0.03223 0.01061 0.02306
Si3 -0.00052 0.00322 0.00511
Si4 -0.00030 0.01674 0.00432
Si5 -0.00314 -0.00198 -0.00708
Si6 -0.00155 -0.00132 -0.00453
Si7 0.00622 0.00225 -0.00780
Si8 -0.00362 0.00229 -0.00820
Si9 -0.00088 -0.00647 -0.00614
Si10 0.00044 0.00058 -0.00229
Si11 -0.00655 0.00328 0.00338
Si12 -0.00322 0.01362 0.01048
Sr1 -0.00097 0.00121 -0.00104
Sr2 0.00157 -0.00416 0.00034
Sr3 -0.00159 0.00186 -0.00070
Sr4 0.00372 -0.01129 -0.00499
Cd1 -0.00168 0.01376 -0.02514
Cd2 0.00365 0.00026 -0.00303
Pb1 -0.00019 -0.00070 -0.00569
Pb2 0.00353 -0.05635 0.08519
Pb3 0.00206 -0.00706 0.00640
Pb4 0.00007 0.00337 -0.00223
Pb5 0.00031 -0.00324 -0.00110
Pb6 0.00021 0.00118 -0.00076

Pb5 moved by 0.01500 -0.00001 0.00000
O1 -0.00326 0.00002 -0.00054
O2 0.00159 -0.00303 0.00069
O3 0.00376 0.00058 0.00088
O4 0.00062 -0.00714 0.01042
O5 -0.00495 0.00126 -0.00003
O6 0.00325 0.00236 0.00141
O7 -0.00059 0.00012 -0.00265
O8 0.00619 -0.00247 -0.00035
O9 -0.00669 -0.00550 -0.00005
O10 -0.00507 -0.00397 -0.00520
O11 -0.00588 0.00429 0.00682
O12 -0.00040 0.00214 -0.00617
O13 0.01226 0.00620 0.00446
O14 0.00146 0.00331 -0.00052
O15 -0.00675 0.00251 0.00140
O16 -0.00792 -0.00368 -0.00842
O17 0.02621 0.00767 -0.00250
O18 0.00825 -0.00419 -0.00636
O19 0.00104 0.00224 -0.00014
O20 -0.00101 0.00151 -0.00020
O21 -0.00090 0.00086 -0.00022
O22 -0.00953 0.00071 0.00981
O23 0.00223 0.00344 -0.00067
O24 -0.00438 -0.00236 -0.00167
O25 0.01128 -0.00567 -0.00615
O26 -0.00332 -0.00356 0.00160
O27 0.00755 0.00475 0.00623
O28 0.00191 0.01176 -0.00621
O29 0.00132 -0.00918 0.00640
O30 0.01875 -0.00300 -0.00248
O31 -0.00133 -0.00048 0.00125
O32 -0.00723 -0.00282 -0.00083
O33 0.00075 -0.00097 0.00040
O34 0.00090 0.00698 -0.01089
O35 -0.00026 -0.00237 0.00588
O36 -0.00731 0.00517 -0.00068
Si1 -0.00574 -0.00565 0.00057
Si2 0.00568 -0.00295 -0.00220
Si3 0.00154 -0.00337 -0.03970
Si4 0.01639 -0.01395 0.02225
Si5 0.00317 0.00469 0.00104
Si6 -0.00777 0.00466 0.00193
Si7 0.00656 0.00233 0.00292
Si8 -0.00237 0.00914 0.00073
Si9 0.01105 0.01477 -0.01915
Si10 0.00181 0.00437 0.03689
Si11 -0.00699 -0.01471 -0.00186
Si12 0.00491 -0.00298 -0.00092
Sr1 0.00474 -0.00059 0.00065
Sr2 0.03607 0.00050 -0.00060
Sr3 -0.00109 -0.01242 -0.00262
Sr4 0.00071 -0.00248 -0.00084
Cd1 -0.00029 0.00366 0.00152
Cd2 0.00335 0.01147 0.00332
Pb1 0.00298 -0.01552 -0.00728
Pb2 0.00384 0.01613 0.00731
Pb3 -0.00015 0.00193 -0.00186
Pb4 -0.00138 -0.00085 0.00221
Pb5 -0.10117 -0.00414 -0.00089
Pb6 -0.00837 -0.00155 0.00186

Pb5 moved by -0.01500 0.00001 0.00000
O1 0.00114 0.00306 -0.00126
O2 0.00061 -0.00005 0.00114
O3 -0.00164 -0.00136 0.00089
O4 -0.00013 0.00442 -0.00805
O5 0.00340 0.00069 0.00043
O6 -0.00544 -0.00156 -0.00327
O7 0.00268 0.00064 -0.00271
O8 -0.00221 -0.00237 0.00060
O9 0.00697 0.00405 -0.00038
O10 0.00486 0.00552 0.00558
O11 0.00535 -0.00574 -0.00558
O12 0.00014 -0.00129 0.00825
O13 -0.01127 -0.00738 -0.00159
O14 -0.00320 -0.00250 0.00354
O15 0.00577 -0.00172 -0.00486
O16 0.00716 0.00645 0.00607
O17 -0.02385 -0.00752 -0.00086
O18 -0.00637 0.00457 0.00539
O19 -0.00148 -0.00098 0.00002
O20 0.00147 -0.00278 0.00031
O21 0.00313 0.00155 0.00274
O22 0.00869 -0.00430 -0.00605
O23 -0.00633 0.00138 0.00050
O24 0.00220 -0.00003 -0.00086
O25 -0.00965 0.00474 0.00298
O26 0.00491 0.00163 -0.00197
O27 -0.00643 -0.00504 -0.00695
O28 -0.00316 -0.01145 0.00681
O29 -0.00325 0.00878 -0.00531
O30 -0.01695 0.00323 0.00479
O31 0.00232 -0.00025 0.00228
O32 0.00518 0.00199 0.00614
O33 -0.00184 0.00226 -0.00316
O34 -0.00027 -0.00341 0.00707
O35 0.00010 0.00146 -0.00729
O36 0.00790 -0.00383 -0.00051
Si1 0.00608 0.00716 0.00363
Si2 -0.00412 0.00619 0.00442
Si3 -0.00265 0.00163 0.03940
Si4 -0.01529 0.01610 -0.02241
Si5 -0.00595 -0.00462 -0.00648
Si6 0.00517 -0.00575 -0.00659
Si7 -0.00389 -0.00245 0.00259
Si8 0.00496 -0.00807 0.00357
Si9 -0.01201 -0.01740 0.01967
Si10 -0.00089 -0.00209 -0.03696
Si11 0.00664 0.01318 -0.00205
Si12 -0.00653 -0.00023 -0.00138
Sr1 -0.00489 -0.00075 0.00050
Sr2 -0.03584 0.00084 -0.00054
Sr3 -0.00061 0.01593 0.00328
Sr4 0.00089 -0.00105 0.00018
Cd1 -0.00169 0.00205 -0.00039
Cd2 -0.00148 -0.01714 -0.00442
Pb1 -0.00318 0.01136 0.00305
Pb2 -0.00400 -0.01303 -0.00467
Pb3 0.00041 -0.00526 -0.00084
Pb4 0.00168 0.00519 0.00207
Pb5 0.10108 0.00667 -0.00226
Pb6 0.00558 -0.00133 0.00181

Pb5 moved by -0.00265 0.01476 0.00001
O1 -0.00231 -0.00229 -0.00093
O2 -0.00536 -0.00127 -0.00647
O3 -0.00351 -0.00145 -0.00970
O4 -0.00010 -0.00085 0.00365
O5 -0.00184 0.00177 -0.00332
O6 -0.00175 -0.00934 0.00172
O7 0.00060 -0.00014 -0.00251
O8 0.00621 -0.00372 -0.01017
O9 -0.00017 -0.00002 0.00059
O10 0.00194 0.00795 0.00432
O11 -0.00121 0.00424 0.00298
O12 0.00139 0.00410 0.00478
O13 0.00307 0.02193 0.00279
O14 -0.00156 -0.00276 0.00585
O15 0.00227 0.00147 -0.00423
O16 -0.00120 0.01259 -0.00253
O17 0.00551 0.01710 -0.00122
O18 -0.00497 0.01445 -0.00205
O19 0.00583 0.00089 -0.00615
O20 0.00313 -0.00613 0.00030
O21 0.00182 -0.00450 0.00111
O22 -0.00009 0.00745 0.00103
O23 -0.00171 -0.00503 0.00256
O24 0.00000 -0.00129 -0.00532
O25 -0.00365 0.00489 -0.01045
O26 -0.00030 -0.00380 0.00123
O27 0.00368 0.01126 -0.00299
O28 0.00540 0.00146 0.00645
O29 -0.00618 0.00023 0.00537
O30 -0.00547 0.01557 0.00683
O31 0.00071 -0.00106 0.00272
O32 -0.00341 0.00282 0.00062
O33 -0.00016 -0.00045 0.00077
O34 0.00025 -0.00057 0.00459
O35 -0.00115 0.00249 0.00039
O36 0.00345 0.00181 0.00021
Si1 -0.00557 -0.00705 0.03625
Si2 -0.00243 -0.00284 0.00434
Si3 -0.00064 -0.01015 -0.01267
Si4 -0.01585 -0.01618 -0.00909
Si5 0.00217 -0.00657 0.00069
Si6 0.00360 -0.00841 0.03750
Si7 0.00320 0.00340 0.00222
Si8 0.00219 0.01300 -0.00223
Si9 0.00843 -0.01657 -0.00159
Si10 0.00176 -0.01056 -0.02821
Si11 -0.00213 0.01985 -0.00887
Si12 -0.00240 0.00152 -0.00298
Sr1 -0.00074 -0.00136 -0.00105
Sr2 -0.00610 -0.00866 0.00052
Sr3 -0.01519 0.02691 -0.00221
Sr4 -0.00029 -0.00041 0.00266
Cd1 0.00037 0.00264 0.00312
Cd2 0.01594 0.01250 -0.00457
Pb1 -0.01414 0.00549 0.00464
Pb2 0.01481 0.00530 0.00720
Pb3 0.00196 0.00138 -0.00275
Pb4 -0.00105 0.00855 0.00299
Pb5 0.01327 -0.09698 -0.01636
Pb6 -0.00030 -0.00456 -0.00237

Pb5 moved by 0.00265 -0.01476 -0.00001
O1 0.00022 0.00536 -0.00087
O2 0.00745 -0.00181 0.00822
O3 0.00575 0.00067 0.01160
O4 0.00058 -0.00181 -0.00134
O5 0.00028 0.00014 0.00370
O6 -0.00049 0.01007 -0.00348
O7 0.00147 0.00087 -0.00286
O8 -0.00212 -0.00113 0.01032
O9 0.00043 -0.00158 -0.00097
O10 -0.00218 -0.00638 -0.00391
O11 0.00067 -0.00574 -0.00180
O12 -0.00159 -0.00316 -0.00279
O13 -0.00161 -0.02132 0.00119
O14 -0.00018 0.00358 -0.00277
O15 -0.00331 -0.00081 0.00073
O16 0.00054 -0.00988 -0.00001
O17 -0.00506 -0.01796 -0.00093
O18 0.00677 -0.01392 0.00102
O19 -0.00638 0.00035 0.00608
O20 -0.00257 0.00488 -0.00018
O21 0.00034 0.00687 0.00137
O22 -0.00072 -0.01097 0.00294
O23 -0.00236 0.00992 -0.00281
O24 -0.00217 -0.00107 0.00280
O25 0.00558 -0.00668 0.00682
O26 0.00185 0.00189 -0.00159
O27 -0.00265 -0.01172 0.00227
O28 -0.00649 -0.00075 -0.00596
O29 0.00441 -0.00084 -0.00424
O30 0.00630 -0.01498 -0.00506
O31 0.00028 0.00036 0.00081
O32 0.00133 -0.00352 0.00475
O33 -0.00091 0.00173 -0.00355
O34 0.00037 0.00410 -0.00838
O35 0.00104 -0.00347 -0.00169
O36 -0.00283 -0.00030 -0.00145
Si1 0.00599 0.00872 -0.03260
Si2 0.00411 0.00619 -0.00205
Si3 -0.00047 0.00836 0.01279
Si4 0.01681 0.01760 0.00935
Si5 -0.00485 0.00656 -0.00621
Si6 -0.00613 0.00726 -0.04156
Si7 -0.00051 -0.00339 0.00330
Si8 0.00033 -0.01196 0.00663
Si9 -0.00944 0.01450 0.00167
Si10 -0.00078 0.01288 0.02791
Si11 0.00167 -0.02124 0.00478
Si12 0.00073 -0.00483 0.00067
Sr1 0.00061 0.00002 0.00220
Sr2 0.00621 0.01002 -0.00168
Sr3 0.01388 -0.02365 0.00293
Sr4 0.00187 -0.00316 -0.00335
Cd1 -0.00239 0.00309 -0.00198
Cd2 -0.01372 -0.01814 0.00340
Pb1 0.01368 -0.00992 -0.00885
Pb2 -0.01523 -0.00186 -0.00452
Pb3 -0.00162 -0.00473 0.00001
Pb4 0.00138 -0.00416 0.00133
Pb5 -0.01166 0.09916 0.01189
Pb6 -0.00254 0.00167 0.00603

Pb5 moved by -0.00006 -0.00473 0.01423
O1 0.00106 0.00471 -0.00084
O2 -0.00228 -0.00503 -0.00089
O3 -0.00167 -0.00346 -0.00380
O4 0.00147 0.00416 -0.00707
O5 -0.00026 0.00022 -0.00202
O6 0.00125 0.00608 0.00178
O7 0.00057 0.00104 -0.00596
O8 0.00562 -0.00576 -0.00320
O9 0.00254 0.00268 -0.00065
O10 -0.00536 -0.00323 -0.00443
O11 0.00451 -0.00417 -0.00435
O12 -0.00065 0.00051 -0.00823
O13 -0.00006 -0.00476 0.01027
O14 -0.00023 0.00319 -0.00453
O15 -0.00106 -0.00138 0.00198
O16 -0.00431 -0.00407 0.00324
O17 -0.00928 -0.00828 0.01487
O18 -0.00096 -0.00390 -0.01199
O19 0.00255 -0.00212 -0.00231
O20 -0.00230 0.00300 0.00100
O21 0.00142 0.00241 0.00251
O22 0.00571 -0.00550 0.00453
O23 -0.00388 0.00571 -0.00052
O24 -0.00211 -0.00285 -0.00360
O25 -0.00003 -0.00275 0.00579
O26 0.00041 0.00036 0.00056
O27 0.00170 -0.00349 -0.01220
O28 -0.00451 0.00556 -0.00061
O29 0.00255 0.00649 -0.00284
O30 0.00272 -0.00303 0.01113
O31 0.00082 0.00024 -0.00151
O32 -0.00101 -0.00206 0.00690
O33 -0.00044 0.00230 -0.00769
O34 -0.00095 0.00742 -0.01070
O35 0.00025 -0.00008 -0.00941
O36 -0.00327 0.00326 -0.00070
Si1 -0.00115 0.01689 0.01592
Si2 -0.00223 0.00666 0.00129
Si3 -0.01856 -0.00669 0.03184
Si4 0.02305 0.00208 0.01667
Si5 0.00307 0.00558 -0.00304
Si6 -0.00007 0.02115 0.01319
Si7 -0.00075 -0.00440 0.00463
Si8 0.00176 -0.01492 0.00782
Si9 -0.01815 -0.00373 0.01474
Si10 0.01907 -0.00528 0.03116
Si11 -0.00204 -0.02170 0.00161
Si12 0.00128 -0.00540 0.00054
Sr1 0.00008 -0.00188 0.00835
Sr2 0.00014 0.00494 -0.01680
Sr3 0.00060 -0.00502 -0.01263
Sr4 0.00030 -0.00106 0.00671
Cd1 -0.00067 0.00313 0.00692
Cd2 0.00118 -0.00790 -0.01395
Pb1 -0.00473 0.00427 -0.00429
Pb2 0.00456 0.00816 0.00121
Pb3 -0.00043 -0.00436 0.00124
Pb4 0.00122 0.00098 0.00593
Pb5 0.00329 0.01959 -0.09069
Pb6 -0.00134 -0.00449 0.01710

Pb5 moved by 0.00006 0.00473 -0.01423
O1 -0.00314 -0.00158 -0.00094
O2 0.00439 0.00190 0.00273
O3 0.00387 0.00273 0.00558
O4 -0.00102 -0.00691 0.00939
O5 -0.00131 0.00172 0.00237
O6 -0.00349 -0.00535 -0.00365
O7 0.00151 -0.00029 0.00060
O8 -0.00154 0.00087 0.00346
O9 -0.00223 -0.00423 0.00028
O10 0.00505 0.00477 0.00485
O11 -0.00512 0.00274 0.00554
O12 0.00047 0.00042 0.01023
O13 0.00114 0.00342 -0.00740
O14 -0.00151 -0.00241 0.00756
O15 0.00008 0.00209 -0.00552
O16 0.00366 0.00686 -0.00584
O17 0.01070 0.00790 -0.01771
O18 0.00269 0.00421 0.01094
O19 -0.00307 0.00342 0.00217
O20 0.00285 -0.00430 -0.00090
O21 0.00079 -0.00001 0.00002
O22 -0.00644 0.00185 -0.00051
O23 -0.00023 -0.00081 0.00035
O24 -0.00009 0.00046 0.00112
O25 0.00177 0.00186 -0.00897
O26 0.00116 -0.00229 -0.00095
O27 -0.00071 0.00325 0.01157
O28 0.00331 -0.00490 0.00091
O29 -0.00437 -0.00701 0.00407
O30 -0.00179 0.00365 -0.00912
O31 0.00018 -0.00096 0.00502
O32 -0.00105 0.00130 -0.00151
O33 -0.00064 -0.00098 0.00492
O34 0.00154 -0.00383 0.00691
O35 -0.00032 -0.00091 0.00808
O36 0.00391 -0.00180 -0.00055
Si1 0.00153 -0.01575 -0.01189
Si2 0.00389 -0.00341 0.00104
Si3 0.01802 0.00509 -0.03210
Si4 -0.02238 -0.00043 -0.01654
Si5 -0.00575 -0.00550 -0.00251
Si6 -0.00249 -0.02171 -0.01766
Si7 0.00340 0.00434 0.00086
Si8 0.00082 0.01576 -0.00348
Si9 0.01679 0.00154 -0.01450
Si10 -0.01754 0.00738 -0.03127
Si11 0.00166 0.02043 -0.00557
Si12 -0.00295 0.00215 -0.00282
Sr1 -0.00022 0.00054 -0.00720
Sr2 -0.00007 -0.00360 0.01565
Sr3 -0.00223 0.00867 0.01325
Sr4 0.00127 -0.00246 -0.00739
Cd1 -0.00135 0.00255 -0.00578
Cd2 0.00077 0.00208 0.01287
Pb1 0.00448 -0.00869 -0.00006
Pb2 -0.00479 -0.00479 0.00156
Pb3 0.00074 0.00107 -0.00392
Pb4 -0.00089 0.00336 -0.00165
Pb5 -0.00220 -0.01706 0.08743
Pb6 -0.00153 0.00160 -0.01343
```

### The modes' shifts

Each relaxed mode's eigenvector was applied to the two cells' dynamical matrices, which gives its frequency in each to first order and keeps the modes paired. The bulk modulus from the two cells is 1.7085/0.02400 = 71.2 GPa. For the highest mode the slope is (1058.67 − 1045.62)/1.7085 = 7.64 cm⁻¹ per GPa, and its Grüneisen parameter, the modulus times the slope over the frequency, is 71.2 × 7.64/1052.2 = 0.52. An error bar is half the difference between the slopes from squeezing and from stretching, so it holds both the noise and the curvature.

| cm⁻¹ | Symmetry | Squeezed | Stretched | Slope (cm⁻¹ per GPa) | Grüneisen parameter | Kinetic energy and motion |
| --- | --- | --- | --- | --- | --- | --- |
| 42.51 | Au | 43.33 | 41.80 | 0.90 ± 0.05 | 1.50 | Pb 83% |
| 43.90 | Ag | 43.43 | 44.38 | -0.56 ± 0.03 | -0.91 | Pb 74% |
| 48.56 | Ag | 48.92 | 48.40 | 0.31 ± 0.11 | 0.45 | Pb 84% |
| 53.54 | Ag | 54.93 | 52.35 | 1.51 ± 0.07 | 2.01 | Pb 57%, Cd 23% |
| 55.46 | Au | 56.68 | 54.40 | 1.34 ± 0.05 | 1.72 | Pb 71% |
| 56.60 | Ag | 58.11 | 55.22 | 1.69 ± 0.03 | 2.13 | Pb 81% |
| 58.91 | Au | 60.14 | 57.82 | 1.36 ± 0.05 | 1.64 | Pb 70% |
| 62.54 | Ag | 63.56 | 61.63 | 1.13 ± 0.04 | 1.29 | Pb 69% |
| 63.79 | Au | 64.73 | 63.00 | 1.01 ± 0.06 | 1.13 | Pb 82% |
| 66.34 | Au | 66.61 | 66.13 | 0.28 ± 0.03 | 0.30 | Pb 89% |
| 67.56 | Ag | 68.51 | 66.75 | 1.03 ± 0.06 | 1.08 | Pb 85% |
| 71.41 | Ag | 72.68 | 70.23 | 1.44 ± 0.01 | 1.43 | Pb 53%, Sr 16%, Cd 16% |
| 74.27 | Ag | 76.02 | 72.67 | 1.96 ± 0.04 | 1.88 | Pb 45%, Cd 24%, Sr 23% |
| 77.77 | Au | 79.16 | 76.51 | 1.56 ± 0.04 | 1.42 | Pb 44%, Cd 24%, Sr 21% |
| 79.20 | Ag | 80.80 | 77.90 | 1.70 ± 0.13 | 1.53 | Pb 83% |
| 81.27 | Au | 82.43 | 80.23 | 1.29 ± 0.04 | 1.13 | Pb 69% |
| 86.70 | Au | 88.07 | 85.45 | 1.53 ± 0.03 | 1.26 | Pb 41%, Cd 30%, Sr 18% |
| 88.10 | Ag | 89.01 | 87.30 | 1.00 ± 0.04 | 0.81 | Pb 56% |
| 91.02 | Au | 92.71 | 89.44 | 1.91 ± 0.01 | 1.50 | Sr 44%, Pb 38% |
| 91.33 | Ag | 92.17 | 90.62 | 0.91 ± 0.05 | 0.71 | Pb 71%, Cd 16% |
| 91.80 | Au | 93.68 | 90.10 | 2.09 ± 0.05 | 1.62 | Sr 27%, Cd 25%, Pb 21% |
| 100.62 | Au | 100.53 | 100.96 | -0.25 ± 0.16 | -0.18 | O 47%, Sr 16% |
| 100.67 | Ag | 100.99 | 100.47 | 0.31 ± 0.07 | 0.22 | Sr 37%, O 22%, Pb 18% |
| 104.61 | Ag | 105.48 | 103.84 | 0.96 ± 0.03 | 0.65 | Cd 32%, O 23%, Pb 18% |
| 112.09 | Ag | 112.77 | 111.48 | 0.75 ± 0.02 | 0.48 | O 34%, Cd 19%, Pb 17% |
| 113.04 | Au | 113.50 | 112.68 | 0.48 ± 0.05 | 0.30 | O 25%, Pb 25%, Cd 21% |
| 113.87 | Ag | 114.47 | 113.34 | 0.66 ± 0.03 | 0.41 | Sr 45%, O 29% |
| 119.17 | Au | 121.22 | 117.51 | 2.17 ± 0.16 | 1.30 | O 46%, Si 21% |
| 121.98 | Ag | 123.74 | 120.40 | 1.96 ± 0.05 | 1.14 | Sr 49%, O 27% |
| 129.04 | Au | 130.58 | 127.69 | 1.69 ± 0.06 | 0.93 | Sr 41%, O 32% |
| 129.61 | Ag | 130.91 | 128.45 | 1.44 ± 0.05 | 0.79 | O 37%, Sr 28%, Cd 18% |
| 131.14 | Ag | 132.99 | 129.48 | 2.06 ± 0.05 | 1.12 | O 43%, Sr 28%, Si 17% |
| 134.35 | Au | 134.88 | 133.95 | 0.55 ± 0.07 | 0.29 | O 48%, Sr 32% |
| 135.61 | Au | 135.85 | 135.43 | 0.24 ± 0.04 | 0.13 | O 40%, Cd 21%, Sr 20% |
| 136.23 | Ag | 138.26 | 134.38 | 2.27 ± 0.04 | 1.19 | O 50%, Sr 20% |
| 138.42 | Au | 140.33 | 136.62 | 2.17 ± 0.01 | 1.12 | O 38%, Sr 30%, Cd 16% |
| 141.56 | Ag | 142.55 | 140.69 | 1.09 ± 0.05 | 0.55 | O 55%, Sr 23%, Si 16% |
| 145.30 | Au | 146.69 | 144.05 | 1.54 ± 0.05 | 0.76 | O 36%, Sr 29% |
| 147.93 | Au | 149.61 | 146.47 | 1.84 ± 0.08 | 0.88 | O 55%, Si 20%, Pb 18% |
| 152.71 | Ag | 154.59 | 151.03 | 2.08 ± 0.06 | 0.97 | O 58%, Si 26%; shifts Si₃O₉ groups |
| 160.84 | Ag | 164.06 | 157.86 | 3.63 ± 0.04 | 1.61 | O 51%, Sr 23%, Si 22% |
| 163.16 | Ag | 165.75 | 160.77 | 2.92 ± 0.03 | 1.27 | O 62%, Si 15% |
| 167.37 | Au | 169.73 | 165.16 | 2.68 ± 0.01 | 1.14 | O 64% |
| 168.44 | Au | 170.74 | 166.30 | 2.60 ± 0.01 | 1.10 | O 55%, Si 18% |
| 171.29 | Au | 173.89 | 168.81 | 2.97 ± 0.02 | 1.24 | O 57%, Si 18% |
| 172.25 | Ag | 174.58 | 170.09 | 2.63 ± 0.02 | 1.09 | O 48%, Sr 34% |
| 173.07 | Ag | 175.53 | 170.70 | 2.83 ± 0.03 | 1.16 | O 39%, Sr 23%, Si 18% |
| 178.44 | Ag | 182.26 | 174.88 | 4.32 ± 0.02 | 1.72 | O 55%, Si 22%, Sr 18%; turns Si₃O₉ groups |
| 178.86 | Au | 181.75 | 176.10 | 3.30 ± 0.02 | 1.32 | O 49%, Sr 26%, Si 21% |
| 182.96 | Au | 185.80 | 180.22 | 3.26 ± 0.05 | 1.27 | Sr 40%, O 33% |
| 185.00 | Ag | 187.48 | 182.61 | 2.85 ± 0.04 | 1.10 | O 45%, Sr 23%, Si 16% |
| 187.44 | Au | 189.73 | 185.34 | 2.57 ± 0.04 | 0.98 | O 61%, Sr 24% |
| 193.29 | Au | 196.57 | 190.17 | 3.74 ± 0.03 | 1.38 | O 58%, Sr 20%, Si 18% |
| 197.48 | Ag | 200.02 | 195.04 | 2.91 ± 0.04 | 1.05 | O 62%, Si 20% |
| 205.02 | Au | 207.62 | 202.59 | 2.94 ± 0.02 | 1.02 | O 68%, Si 21% |
| 205.51 | Ag | 208.83 | 202.35 | 3.79 ± 0.02 | 1.31 | O 63%, Sr 18%, Si 17% |
| 208.17 | Ag | 210.99 | 205.46 | 3.23 ± 0.03 | 1.11 | O 71%, Si 16% |
| 210.32 | Au | 212.79 | 208.01 | 2.80 ± 0.01 | 0.95 | O 73%, Sr 16% |
| 212.98 | Ag | 215.07 | 211.05 | 2.36 ± 0.04 | 0.79 | O 77%, Si 16% |
| 218.74 | Au | 221.07 | 216.52 | 2.67 ± 0.02 | 0.87 | O 71%, Si 18%; turns Si₃O₉ groups |
| 225.63 | Ag | 227.91 | 223.55 | 2.56 ± 0.04 | 0.81 | O 83%; bends Si₃O₉ groups |
| 229.54 | Ag | 231.47 | 227.78 | 2.16 ± 0.04 | 0.67 | O 82%; bends Si₃O₉ groups |
| 235.79 | Au | 240.21 | 231.56 | 5.06 ± 0.05 | 1.53 | O 66%, Si 15% |
| 235.94 | Ag | 240.94 | 231.10 | 5.76 ± 0.08 | 1.74 | O 64% |
| 242.40 | Ag | 244.54 | 240.36 | 2.45 ± 0.02 | 0.72 | O 78%; bends Si₃O₉ groups |
| 249.54 | Au | 252.71 | 246.49 | 3.64 ± 0.05 | 1.04 | O 72%; bends Si₃O₉ groups |
| 252.05 | Ag | 254.09 | 250.20 | 2.28 ± 0.05 | 0.64 | O 79%; bends Si₃O₉ groups |
| 252.33 | Au | 254.74 | 250.06 | 2.74 ± 0.01 | 0.77 | O 81%, Si 15%; bends Si₃O₉ groups |
| 267.07 | Au | 269.02 | 265.29 | 2.19 ± 0.04 | 0.58 | O 86%; bends Si₃O₉ groups |
| 278.36 | Au | 279.35 | 277.47 | 1.10 ± 0.03 | 0.28 | O 86%; bends Si₃O₉ groups |
| 279.00 | Au | 279.68 | 278.39 | 0.75 ± 0.02 | 0.19 | O 89%; bends Si₃O₉ groups |
| 282.14 | Ag | 283.90 | 280.51 | 1.98 ± 0.02 | 0.50 | O 87%; bends Si₃O₉ groups |
| 283.42 | Ag | 285.98 | 281.07 | 2.87 ± 0.04 | 0.72 | O 87%; bends Si₃O₉ groups |
| 284.83 | Au | 286.61 | 283.19 | 2.00 ± 0.02 | 0.50 | O 93%; bends Si₃O₉ groups |
| 289.09 | Ag | 290.30 | 288.08 | 1.30 ± 0.08 | 0.32 | O 90%; bends Si₃O₉ groups |
| 290.48 | Ag | 293.72 | 287.45 | 3.67 ± 0.02 | 0.90 | O 86%; bends Si₃O₉ groups |
| 295.92 | Au | 299.58 | 292.69 | 4.03 ± 0.14 | 0.97 | O 91%; bends Si₃O₉ groups |
| 298.57 | Au | 300.48 | 296.81 | 2.15 ± 0.03 | 0.51 | O 86%; bends Si₃O₉ groups |
| 302.48 | Ag | 304.44 | 300.70 | 2.19 ± 0.04 | 0.51 | O 93%; bends Si₃O₉ groups |
| 304.27 | Au | 306.78 | 301.94 | 2.84 ± 0.03 | 0.66 | O 89%; bends Si₃O₉ groups |
| 306.12 | Ag | 309.21 | 303.33 | 3.44 ± 0.08 | 0.80 | O 91%; bends Si₃O₉ groups |
| 309.00 | Ag | 311.89 | 306.37 | 3.23 ± 0.07 | 0.74 | O 88%; bends Si₃O₉ groups |
| 311.92 | Au | 315.24 | 308.86 | 3.73 ± 0.04 | 0.85 | O 87%; bends Si₃O₉ groups |
| 317.57 | Ag | 319.83 | 315.47 | 2.56 ± 0.03 | 0.57 | O 88%; bends Si₃O₉ groups |
| 322.19 | Au | 325.44 | 319.14 | 3.69 ± 0.02 | 0.81 | O 85%; bends Si₃O₉ groups |
| 325.70 | Ag | 329.66 | 321.96 | 4.50 ± 0.01 | 0.98 | O 93%; bends Si₃O₉ groups |
| 332.79 | Ag | 336.37 | 329.38 | 4.09 ± 0.02 | 0.88 | O 91%; bends Si₃O₉ groups |
| 333.82 | Au | 338.33 | 329.57 | 5.12 ± 0.01 | 1.09 | O 94%; bends Si₃O₉ groups |
| 347.62 | Au | 351.47 | 344.00 | 4.37 ± 0.01 | 0.89 | O 93%; bends Si₃O₉ groups |
| 357.39 | Au | 358.47 | 356.37 | 1.23 ± 0.01 | 0.25 | O 80%, Si 19%; bends Si₃O₉ groups |
| 359.70 | Ag | 360.81 | 358.66 | 1.26 ± 0.01 | 0.25 | O 81%, Si 18%; bends Si₃O₉ groups |
| 370.72 | Au | 372.32 | 369.23 | 1.81 ± 0.02 | 0.35 | O 82%, Si 17%; bends Si₃O₉ groups |
| 372.96 | Au | 373.99 | 371.99 | 1.17 ± 0.01 | 0.22 | O 81%, Si 18%; bends Si₃O₉ groups |
| 376.12 | Ag | 376.76 | 375.53 | 0.72 ± 0.02 | 0.14 | O 83%, Si 16%; bends Si₃O₉ groups |
| 380.19 | Au | 382.00 | 378.49 | 2.06 ± 0.01 | 0.39 | O 86%; bends Si₃O₉ groups |
| 380.67 | Ag | 381.92 | 379.47 | 1.43 ± 0.01 | 0.27 | O 81%, Si 18%; bends Si₃O₉ groups |
| 384.21 | Ag | 384.70 | 383.79 | 0.53 ± 0.03 | 0.10 | O 77%, Si 22%; bends Si₃O₉ groups |
| 398.49 | Au | 400.75 | 396.32 | 2.60 ± 0.03 | 0.46 | O 71%, Si 27%; bends Si₃O₉ groups |
| 399.65 | Ag | 401.01 | 398.37 | 1.54 ± 0.01 | 0.28 | O 69%, Si 30%; bends Si₃O₉ groups |
| 406.43 | Au | 407.69 | 405.25 | 1.42 ± 0.01 | 0.25 | O 68%, Si 30%; bends Si₃O₉ groups |
| 418.43 | Ag | 420.21 | 416.73 | 2.03 ± 0.02 | 0.35 | O 76%, Si 21%; bends Si₃O₉ groups |
| 426.91 | Ag | 427.85 | 426.04 | 1.06 ± 0.02 | 0.18 | O 66%, Si 33%; bends Si₃O₉ groups |
| 432.70 | Ag | 434.21 | 431.31 | 1.70 ± 0.02 | 0.28 | O 71%, Si 29%; bends Si₃O₉ groups |
| 443.85 | Au | 444.80 | 442.99 | 1.06 ± 0.02 | 0.17 | O 63%, Si 37%; bends Si₃O₉ groups |
| 444.07 | Au | 445.22 | 442.99 | 1.31 ± 0.01 | 0.21 | O 65%, Si 35%; bends Si₃O₉ groups |
| 445.56 | Au | 446.78 | 444.40 | 1.39 ± 0.01 | 0.22 | O 73%, Si 26%; bends Si₃O₉ groups |
| 448.06 | Ag | 449.96 | 446.26 | 2.17 ± 0.01 | 0.34 | O 74%, Si 25%; bends Si₃O₉ groups |
| 449.02 | Ag | 450.60 | 447.53 | 1.80 ± 0.01 | 0.28 | O 72%, Si 28%; bends Si₃O₉ groups |
| 449.71 | Au | 450.23 | 449.24 | 0.58 ± 0.01 | 0.09 | O 74%, Si 25%; bends Si₃O₉ groups |
| 454.38 | Au | 454.78 | 454.02 | 0.45 ± 0.02 | 0.07 | O 74%, Si 25%; bends Si₃O₉ groups |
| 456.75 | Au | 458.05 | 455.48 | 1.51 ± 0.03 | 0.23 | O 71%, Si 28%; bends Si₃O₉ groups |
| 461.85 | Au | 462.88 | 460.87 | 1.17 ± 0.02 | 0.18 | O 69%, Si 30%; bends Si₃O₉ groups |
| 462.05 | Ag | 463.36 | 460.78 | 1.51 ± 0.02 | 0.23 | O 75%, Si 24%; bends Si₃O₉ groups |
| 463.56 | Ag | 464.88 | 462.34 | 1.48 ± 0.01 | 0.23 | O 72%, Si 27%; bends Si₃O₉ groups |
| 471.19 | Ag | 472.25 | 470.16 | 1.22 ± 0.02 | 0.18 | O 70%, Si 29%; bends Si₃O₉ groups |
| 473.23 | Au | 474.57 | 471.93 | 1.54 ± 0.02 | 0.23 | O 86%; bends Si₃O₉ groups |
| 480.52 | Au | 481.91 | 479.19 | 1.59 ± 0.02 | 0.24 | O 79%, Si 20%; bends Si₃O₉ groups |
| 481.39 | Ag | 482.65 | 480.18 | 1.45 ± 0.03 | 0.21 | O 82%, Si 18%; bends Si₃O₉ groups |
| 481.84 | Ag | 483.30 | 480.44 | 1.67 ± 0.02 | 0.25 | O 78%, Si 21%; bends Si₃O₉ groups |
| 483.98 | Au | 484.86 | 483.14 | 1.00 ± 0.01 | 0.15 | O 91%; bends Si₃O₉ groups |
| 487.91 | Ag | 488.47 | 487.37 | 0.65 ± 0.01 | 0.09 | O 82%, Si 18%; bends Si₃O₉ groups |
| 489.60 | Au | 490.17 | 489.06 | 0.65 ± 0.01 | 0.09 | O 81%, Si 18%; bends Si₃O₉ groups |
| 494.67 | Ag | 496.77 | 492.66 | 2.41 ± 0.02 | 0.35 | O 86%; bends Si₃O₉ groups |
| 497.16 | Ag | 497.91 | 496.44 | 0.86 ± 0.01 | 0.12 | O 80%, Si 19%; bends Si₃O₉ groups |
| 501.91 | Au | 503.19 | 500.68 | 1.46 ± 0.02 | 0.21 | O 85%; bends Si₃O₉ groups |
| 563.56 | Au | 564.69 | 562.44 | 1.32 ± 0.04 | 0.17 | O 72%, Si 28%; bends Si₃O₉ groups |
| 568.36 | Au | 569.55 | 567.18 | 1.39 ± 0.04 | 0.17 | O 70%, Si 30%; bends Si₃O₉ groups |
| 568.82 | Ag | 569.99 | 567.66 | 1.37 ± 0.04 | 0.17 | O 70%, Si 30%; bends Si₃O₉ groups |
| 576.83 | Ag | 578.26 | 575.41 | 1.67 ± 0.04 | 0.21 | O 74%, Si 25%; bends Si₃O₉ groups |
| 647.99 | Ag | 650.07 | 645.95 | 2.41 ± 0.05 | 0.27 | O 81%, Si 19%; stretches Si–O symmetrically |
| 651.59 | Au | 653.69 | 649.51 | 2.45 ± 0.07 | 0.27 | O 79%, Si 20%; stretches Si–O symmetrically |
| 653.21 | Ag | 655.33 | 651.11 | 2.47 ± 0.06 | 0.27 | O 79%, Si 20%; stretches Si–O symmetrically |
| 659.74 | Au | 662.18 | 657.33 | 2.84 ± 0.08 | 0.31 | O 82%, Si 18%; stretches Si–O symmetrically |
| 687.84 | Au | 689.59 | 686.09 | 2.05 ± 0.07 | 0.21 | Si 52%, O 48%; stretches Si–O |
| 695.11 | Au | 696.37 | 693.86 | 1.47 ± 0.04 | 0.15 | Si 52%, O 48%; stretches Si–O |
| 726.38 | Ag | 727.65 | 725.09 | 1.50 ± 0.06 | 0.15 | O 52%, Si 48%; stretches Si–O |
| 727.49 | Au | 729.25 | 725.74 | 2.06 ± 0.06 | 0.20 | Si 51%, O 49%; stretches Si–O |
| 732.33 | Ag | 733.82 | 730.80 | 1.77 ± 0.07 | 0.17 | O 50%, Si 49%; stretches Si–O |
| 743.01 | Ag | 743.90 | 742.12 | 1.04 ± 0.03 | 0.10 | O 56%, Si 44%; stretches Si–O |
| 743.06 | Au | 744.50 | 741.64 | 1.67 ± 0.04 | 0.16 | O 54%, Si 46%; stretches Si–O |
| 747.33 | Ag | 749.02 | 745.64 | 1.97 ± 0.06 | 0.19 | O 53%, Si 46%; stretches Si–O |
| 860.53 | Au | 861.19 | 859.80 | 0.81 ± 0.08 | 0.07 | O 80%, Si 20%; stretches Si–O out of phase |
| 861.49 | Ag | 862.24 | 860.67 | 0.92 ± 0.08 | 0.08 | O 78%, Si 22%; stretches Si–O out of phase |
| 867.55 | Au | 869.98 | 865.10 | 2.86 ± 0.10 | 0.23 | O 77%, Si 23%; stretches Si–O out of phase |
| 869.89 | Ag | 872.38 | 867.39 | 2.92 ± 0.10 | 0.24 | O 77%, Si 23%; stretches Si–O out of phase |
| 900.56 | Au | 905.93 | 895.07 | 6.35 ± 0.26 | 0.50 | O 73%, Si 27%; stretches Si–O |
| 905.19 | Ag | 910.51 | 899.76 | 6.30 ± 0.26 | 0.50 | O 68%, Si 32%; stretches Si–O |
| 906.18 | Au | 911.25 | 901.06 | 5.96 ± 0.21 | 0.47 | O 84%, Si 16%; stretches Si–O |
| 908.09 | Ag | 913.42 | 902.74 | 6.25 ± 0.21 | 0.49 | O 67%, Si 33%; stretches Si–O |
| 912.28 | Ag | 917.25 | 907.31 | 5.82 ± 0.18 | 0.45 | O 72%, Si 28%; stretches Si–O |
| 914.98 | Au | 920.22 | 909.72 | 6.15 ± 0.20 | 0.48 | O 68%, Si 32%; stretches Si–O |
| 917.22 | Ag | 922.51 | 911.86 | 6.23 ± 0.24 | 0.48 | O 70%, Si 30%; stretches Si–O |
| 922.84 | Au | 927.11 | 918.52 | 5.03 ± 0.18 | 0.39 | O 74%, Si 26%; stretches Si–O |
| 932.35 | Ag | 935.55 | 929.12 | 3.76 ± 0.14 | 0.29 | O 73%, Si 27%; stretches Si–O |
| 933.44 | Au | 936.95 | 929.90 | 4.13 ± 0.14 | 0.31 | O 69%, Si 31%; stretches Si–O |
| 933.56 | Au | 936.55 | 930.53 | 3.53 ± 0.13 | 0.27 | O 74%, Si 26%; stretches Si–O |
| 939.25 | Au | 941.94 | 936.41 | 3.24 ± 0.19 | 0.25 | O 72%, Si 28%; stretches Si–O |
| 942.41 | Ag | 945.05 | 939.73 | 3.12 ± 0.12 | 0.24 | O 75%, Si 25%; stretches Si–O |
| 945.66 | Ag | 948.18 | 943.09 | 2.98 ± 0.13 | 0.22 | O 76%, Si 24%; stretches Si–O |
| 948.37 | Au | 952.24 | 944.44 | 4.57 ± 0.18 | 0.34 | O 62%, Si 38%; stretches Si–O |
| 950.02 | Ag | 955.63 | 944.32 | 6.62 ± 0.26 | 0.50 | O 58%, Si 42%; stretches Si–O |
| 950.65 | Ag | 954.03 | 947.17 | 4.02 ± 0.18 | 0.30 | O 70%, Si 30%; stretches Si–O |
| 952.63 | Au | 955.59 | 949.65 | 3.47 ± 0.12 | 0.26 | O 72%, Si 28%; stretches Si–O |
| 956.38 | Ag | 959.73 | 952.97 | 3.95 ± 0.16 | 0.29 | O 67%, Si 33%; stretches Si–O |
| 958.83 | Au | 963.21 | 954.39 | 5.16 ± 0.20 | 0.38 | O 62%, Si 38%; stretches Si–O |
| 964.54 | Ag | 969.76 | 959.19 | 6.19 ± 0.27 | 0.46 | O 58%, Si 42%; stretches Si–O |
| 964.81 | Au | 970.22 | 959.29 | 6.40 ± 0.26 | 0.47 | O 59%, Si 41%; stretches Si–O |
| 967.56 | Ag | 972.25 | 962.81 | 5.52 ± 0.20 | 0.41 | O 58%, Si 42%; stretches Si–O |
| 977.02 | Au | 982.01 | 972.01 | 5.86 ± 0.19 | 0.43 | O 59%, Si 41%; stretches Si–O |
| 985.06 | Au | 990.04 | 979.89 | 5.94 ± 0.29 | 0.43 | O 57%, Si 43%; stretches Si–O |
| 986.15 | Ag | 992.24 | 979.98 | 7.18 ± 0.27 | 0.52 | O 55%, Si 45%; stretches Si–O out of phase |
| 993.82 | Ag | 1000.46 | 987.13 | 7.80 ± 0.27 | 0.56 | O 58%, Si 42%; stretches Si–O |
| 995.47 | Au | 1001.28 | 989.58 | 6.85 ± 0.25 | 0.49 | O 57%, Si 43%; stretches Si–O |
| 1009.34 | Au | 1015.44 | 1003.07 | 7.24 ± 0.32 | 0.51 | O 56%, Si 44%; stretches Si–O |
| 1011.40 | Ag | 1016.33 | 1006.32 | 5.86 ± 0.28 | 0.41 | O 57%, Si 42%; stretches Si–O |
| 1017.09 | Ag | 1022.32 | 1011.74 | 6.19 ± 0.26 | 0.43 | O 58%, Si 42%; stretches Si–O |
| 1052.15 | Au | 1058.67 | 1045.62 | 7.64 ± 0.24 | 0.52 | O 53%, Si 47%; stretches Si–O out of phase |

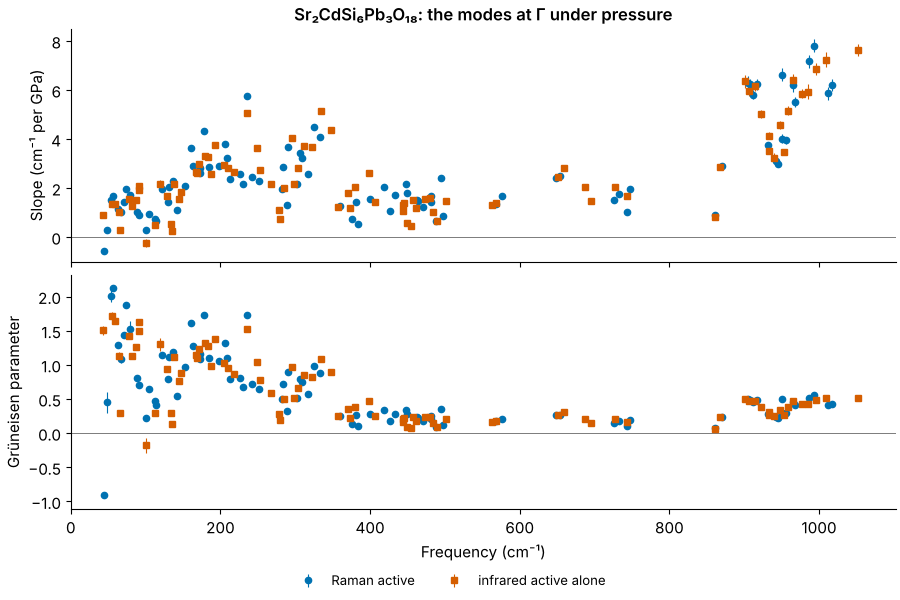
The slope with pressure (top) and the Grüneisen parameter (bottom) of each mode at Γ of ordering F1-1 (P-1). An error bar is half the difference between the slopes from squeezing and from stretching.

The error bars are numerical, and rounded up. They leave out the functional's own error, which is usually the larger, and all effects of temperature.


```
Our DFT code, r²SCAN+rVV10, the forces in the squeezed cell: 60 atoms (P-1 at rest), 3×3×3 k-points, 500 eV, 5 s (median of 181 runs) on one NVIDIA H100 GPU
Our DFT code, r²SCAN+rVV10, the forces in the stretched cell: 60 atoms (P-1 at rest), 3×3×3 k-points, 500 eV, 5 s (median of 181 runs) on one NVIDIA H100 GPU
```

## Thermal expansion and heat capacity of polymorph F1

The phonons here are calculated in the learned interatomic potential that was used for the structure search.

A harmonic crystal doesn't expand. A real one does because its frequencies change with strain, so that straining it can lower the phonons' free energy at the cost of some elastic energy. Two routes are taken. The first expands to first order about the static structure, which gives every direction. The second finds the least of the free energy over several volumes, which also gives the bulk modulus against temperature, but it keeps the static shape of the cell at each volume. Neither includes the change of frequency that the phonons' own amplitudes bring.

Polymorph F1 is an ensemble of orderings. The values are for ordering F1-1 (P-1, 60 atoms), ordering F1-7 (P1, 60 atoms) and ordering F1-13 (P-1, 60 atoms), which stand for 58%, 31% and 11% of its weight at 300 K, each for itself and for any uncalculated orderings that are assigned to it. Its values are their averages with those weights, scaled to add up to one, at every temperature, and a spread is their weighted standard deviation. Each is a periodic ordering, so disorder within a crystal isn't included.

### Ordering F1-1

The ordering (P-1, 60 atoms) was taken from DFT and relaxed again in the learned potential, since phonons need a structure at rest in the forces that are used. Its volume went from 13.837 to 13.820 Å³ per atom, a change of −0.1%, and the furthest that an atom moved within the cell was 0.063 Å. The conventional cell is then a = 8.430, b = 9.666 and c = 10.902 Å, with α = 108.1°, β = 90.2° and γ = 100.3°.

The force constants come from moving each of the 60 atoms of the primitive cell by ±0.02 Å along three axes, in a supercell of 2880 atoms whose shortest repeat is 36.2 Å. On a mesh of 8×6×6 wave vectors, which avoids Γ, the frequencies reach 32.02 THz and average 12.96 THz. The lowest is 0.30 THz, so none is imaginary.

The mesh's modes are spread as follows, per atom of the crystal. Each mode is divided among the elements by their shares of its kinetic energy.

| Frequency (THz) | All | O | Si | Sr | Cd | Pb |
| --- | --- | --- | --- | --- | --- | --- |
| 0.00 to 1.07 | 0.0127 | 0.0023 | 0.0013 | 0.0014 | 0.0010 | 0.0067 |
| 1.07 to 2.14 | 0.2152 | 0.0179 | 0.0088 | 0.0127 | 0.0193 | 0.1566 |
| 2.14 to 3.20 | 0.1987 | 0.0257 | 0.0112 | 0.0403 | 0.0309 | 0.0906 |
| 3.20 to 4.27 | 0.2105 | 0.0748 | 0.0269 | 0.0606 | 0.0239 | 0.0243 |
| 4.27 to 5.34 | 0.1927 | 0.0997 | 0.0331 | 0.0369 | 0.0116 | 0.0113 |
| 5.34 to 6.41 | 0.1611 | 0.0952 | 0.0305 | 0.0272 | 0.0037 | 0.0045 |
| 6.41 to 7.47 | 0.1425 | 0.1026 | 0.0220 | 0.0122 | 0.0040 | 0.0017 |
| 7.47 to 8.54 | 0.0939 | 0.0770 | 0.0109 | 0.0030 | 0.0023 | 0.0005 |
| 8.54 to 9.61 | 0.2074 | 0.1823 | 0.0208 | 0.0021 | 0.0013 | 0.0010 |
| 9.61 to 10.68 | 0.0986 | 0.0904 | 0.0064 | 0.0010 | 0.0006 | 0.0003 |
| 10.68 to 11.74 | 0.1247 | 0.1014 | 0.0218 | 0.0007 | 0.0002 | 0.0006 |
| 11.74 to 12.81 | 0.0740 | 0.0538 | 0.0187 | 0.0005 | 0.0004 | 0.0006 |
| 12.81 to 13.88 | 0.1336 | 0.0926 | 0.0403 | 0.0003 | 0.0001 | 0.0003 |
| 13.88 to 14.95 | 0.1637 | 0.1302 | 0.0323 | 0.0004 | 0.0003 | 0.0004 |
| 14.95 to 16.01 | 0.1042 | 0.0851 | 0.0181 | 0.0004 | 0.0003 | 0.0004 |
| 17.08 to 18.15 | 0.0667 | 0.0464 | 0.0200 | 0.0001 | 0.0001 | 0.0001 |
| 19.22 to 20.28 | 0.0667 | 0.0541 | 0.0124 | 0.0001 | 0.0000 | 0.0000 |
| 20.28 to 21.35 | 0.0160 | 0.0076 | 0.0084 | 0.0000 | 0.0000 | 0.0000 |
| 21.35 to 22.42 | 0.0667 | 0.0337 | 0.0329 | 0.0000 | 0.0000 | 0.0000 |
| 22.42 to 23.49 | 0.0507 | 0.0277 | 0.0230 | 0.0000 | 0.0000 | 0.0000 |
| 25.62 to 26.69 | 0.0667 | 0.0519 | 0.0148 | 0.0000 | 0.0000 | 0.0000 |
| 26.69 to 27.76 | 0.1125 | 0.0781 | 0.0344 | 0.0000 | 0.0000 | 0.0000 |
| 27.76 to 28.82 | 0.1355 | 0.0932 | 0.0423 | 0.0000 | 0.0000 | 0.0000 |
| 28.82 to 29.89 | 0.1634 | 0.1060 | 0.0573 | 0.0000 | 0.0000 | 0.0000 |
| 29.89 to 30.96 | 0.0895 | 0.0519 | 0.0375 | 0.0000 | 0.0000 | 0.0000 |
| 30.96 to 32.03 | 0.0324 | 0.0184 | 0.0139 | 0.0000 | 0.0000 | 0.0000 |

#### Heat capacity and entropy

With x = hν/kT, a mode adds k·x²eˣ/(eˣ − 1)² to the heat capacity, k[x/(eˣ − 1) − ln(1 − e⁻ˣ)] to the entropy, and hν/2 + kT ln(1 − e⁻ˣ) to the free energy. These are averaged over the mesh, and given per atom. The mean square frequency is 257.32 THz², which corresponds to a Debye temperature of (h/k)·√(5⟨ν²⟩/3) = 994 K.

| T (K) | Free energy (meV) | Energy (meV) | Entropy (k) | Cv (k) | Cv (J/(g K)) |
| --- | --- | --- | --- | --- | --- |
| 0 | 80.43 | 80.43 | 0.0000 | 0.0000 | 0.0000 |
| 30 | 80.36 | 80.60 | 0.0928 | 0.2146 | 0.0392 |
| 40 | 80.25 | 80.84 | 0.1716 | 0.3387 | 0.0619 |
| 50 | 80.06 | 81.19 | 0.2602 | 0.4591 | 0.0838 |
| 75 | 79.25 | 82.48 | 0.4995 | 0.7337 | 0.1340 |
| 100 | 77.91 | 84.32 | 0.7442 | 0.9730 | 0.1777 |
| 125 | 76.05 | 86.65 | 0.9842 | 1.1814 | 0.2158 |
| 150 | 73.67 | 89.39 | 1.2160 | 1.3626 | 0.2489 |
| 200 | 67.48 | 95.93 | 1.6507 | 1.6614 | 0.3034 |
| 250 | 59.50 | 103.62 | 2.0478 | 1.8981 | 0.3467 |
| 300 | 49.89 | 112.22 | 2.4113 | 2.0883 | 0.3814 |
| 350 | 38.77 | 121.56 | 2.7451 | 2.2411 | 0.4093 |
| 400 | 26.27 | 131.49 | 3.0527 | 2.3636 | 0.4317 |
| 450 | 12.49 | 141.90 | 3.3370 | 2.4619 | 0.4496 |
| 500 | −2.46 | 152.68 | 3.6006 | 2.5410 | 0.4641 |
| 600 | −35.58 | 175.11 | 4.0749 | 2.6576 | 0.4854 |
| 700 | −72.52 | 198.38 | 4.4909 | 2.7367 | 0.4998 |
| 800 | −112.84 | 222.21 | 4.8602 | 2.7921 | 0.5099 |
| 900 | −156.18 | 246.45 | 5.1915 | 2.8321 | 0.5172 |
| 1000 | −202.23 | 270.99 | 5.4915 | 2.8619 | 0.5227 |

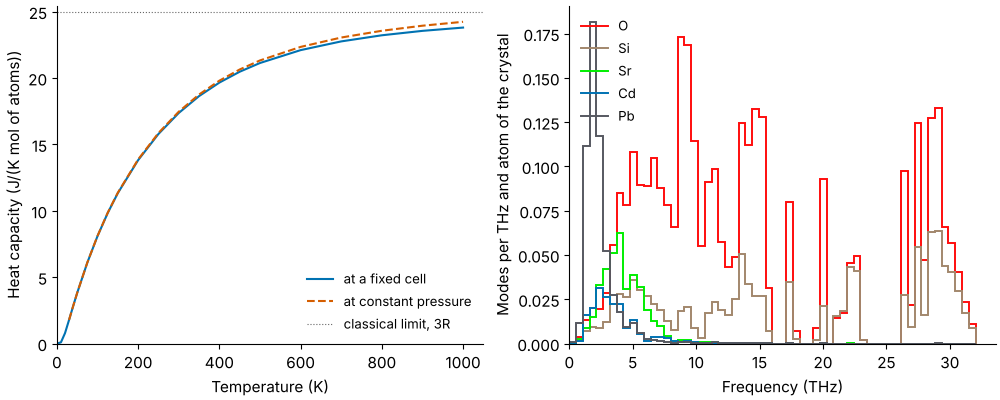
The lattice's heat capacity in ordering F1-1 (left), and the density of the phonons from which it comes, divided among the elements by their shares of each mode's kinetic energy (right).

#### Stiffness

The cell was strained by ±0.6% in each of the six Voigt directions, with shears as engineering strains, and its atoms were relaxed each time. x, y and z are the Cartesian axes in which the conventional cell's unit vectors are a = (1.000, 0.000, 0.000), b = (−0.179, 0.984, 0.000), c = (−0.004, −0.316, 0.949). Stresses are in GPa, and positive in tension.

| Strain | xx | yy | zz | yz | xz | xy | Energy (meV/atom) | Largest shift (Å) |
| --- | --- | --- | --- | --- | --- | --- | --- | --- |
| +xx | 0.909 | 0.193 | 0.262 | −0.016 | 0.008 | 0.008 | 0.241 | 0.022 |
| −xx | −0.943 | −0.198 | −0.273 | 0.019 | −0.011 | −0.006 | 0.247 | 0.022 |
| +yy | 0.185 | 0.721 | 0.205 | 0.056 | 0.008 | 0.025 | 0.195 | 0.023 |
| −yy | −0.207 | −0.793 | −0.220 | −0.063 | −0.008 | −0.021 | 0.206 | 0.022 |
| +zz | 0.260 | 0.208 | 0.714 | −0.030 | 0.001 | 0.017 | 0.190 | 0.013 |
| −zz | −0.276 | −0.218 | −0.729 | 0.032 | −0.003 | −0.018 | 0.193 | 0.013 |
| +yz | −0.019 | 0.059 | −0.032 | 0.144 | 0.006 | 0.021 | 0.042 | 0.014 |
| −yz | 0.016 | −0.061 | 0.030 | −0.144 | −0.006 | −0.021 | 0.042 | 0.013 |
| +xz | 0.007 | 0.008 | −0.002 | 0.006 | 0.249 | −0.049 | 0.069 | 0.009 |
| −xz | −0.011 | −0.008 | −0.004 | −0.005 | −0.250 | 0.049 | 0.069 | 0.009 |
| +xy | 0.007 | 0.019 | 0.017 | 0.021 | −0.049 | 0.183 | 0.052 | 0.013 |
| −xy | −0.007 | −0.026 | −0.019 | −0.022 | 0.049 | −0.180 | 0.051 | 0.013 |

Each column of the stiffness is the difference between two such stresses over 0.012. So C₁₁ = (0.909 − (−0.943))/0.012 = 154.3 GPa. Making the matrix symmetric and giving it the relaxed structure's symmetry changes no entry by more than 0.1 GPa.

| C (GPa) | xx | yy | zz | yz | xz | xy |
| --- | --- | --- | --- | --- | --- | --- |
| xx | 154.3 | 32.6 | 44.7 | −2.9 | 1.6 | 1.2 |
| yy | 32.6 | 126.2 | 35.5 | 10.0 | 1.3 | 3.8 |
| zz | 44.7 | 35.5 | 120.2 | −5.2 | 0.2 | 3.0 |
| yz | −2.9 | 10.0 | −5.2 | 23.9 | 0.9 | 3.5 |
| xz | 1.6 | 1.3 | 0.2 | 0.9 | 41.5 | −8.1 |
| xy | 1.2 | 3.8 | 3.0 | 3.5 | −8.1 | 30.2 |

Its least eigenvalue is 20.1 GPa, so it resists every strain. Its inverse is the compliance S, and one over the sum of S's upper left nine entries is the static bulk modulus under even pressure, 68.4 GPa.

#### Grüneisen parameters

The force constants were calculated again in each of the twelve strained cells. A mode with eigenvector e and angular frequency ω then has γᵢ = −⟨e|∂D/∂εᵢ|e⟩/(2ω²) = −∂ln ω/∂εᵢ, where D is the dynamical matrix, and its volume parameter is the mean of γ along x, y and z. The optical modes at Γ are these. Modes within 0.005 THz share their mean. No separate long-range electric term is added to the phonons, so the splitting of longitudinal from transverse optical modes is missing at Γ and rough near it.

| Mode | THz | Mostly | γ xx | γ yy | γ zz | γ volume |
| --- | --- | --- | --- | --- | --- | --- |
| 4 | 1.22 | Pb 86% | 5.43 | 0.66 | 0.08 | 2.06 |
| 5 | 1.37 | Pb 73% | −0.49 | −0.57 | −0.53 | −0.53 |
| 6 | 1.45 | Pb 84% | 1.49 | −0.06 | −0.42 | 0.34 |
| 7 | 1.57 | Pb 64% | 3.24 | 4.17 | 0.15 | 2.52 |
| 8 | 1.63 | Pb 71% | 3.47 | 3.02 | 1.79 | 2.76 |
| 9 | 1.65 | Pb 62% | 2.35 | 4.20 | 1.98 | 2.84 |
| 10 | 1.74 | Pb 70% | 0.53 | 2.15 | 0.96 | 1.21 |
| 11 | 1.86 | Pb 69% | 2.22 | 1.58 | 0.61 | 1.47 |
| 12 | 1.89 | Pb 78% | 3.70 | −0.31 | 0.26 | 1.22 |
| 13 | 2.03 | Pb 88% | 0.46 | −0.39 | 0.41 | 0.16 |
| 14 | 2.08 | Pb 82% | 1.31 | 0.01 | 1.36 | 0.89 |
| 15 | 2.13 | Pb 41% | 1.42 | 2.88 | 1.17 | 1.82 |
| 16 | 2.23 | Pb 55% | 1.27 | 2.83 | 1.93 | 2.01 |
| 17 | 2.29 | Pb 47% | 1.79 | 2.48 | 1.63 | 1.97 |
| 18 | 2.43 | Pb 84% | −0.91 | 2.11 | 0.24 | 0.48 |
| 19 | 2.44 | Pb 70% | 1.35 | 1.03 | 1.07 | 1.15 |
| 20 | 2.59 | Pb 41% | 0.44 | 2.51 | 1.43 | 1.46 |
| 21 | 2.65 | Pb 54% | 0.50 | 1.56 | 0.38 | 0.82 |
| 22 | 2.74 | Pb 30% | 0.38 | 1.86 | 1.13 | 1.12 |
| 23 | 2.79 | Sr 44% | 1.16 | 0.12 | 2.20 | 1.16 |
| 24 | 2.81 | Pb 77% | −0.21 | 1.64 | 0.26 | 0.56 |
| 25 | 3.05 | O 45% | 0.06 | −0.71 | −1.12 | −0.59 |
| 26 | 3.06 | Sr 30% | 0.76 | 0.35 | 0.38 | 0.49 |
| 27 | 3.18 | Cd 30% | 1.29 | 0.57 | 0.19 | 0.68 |
| 28 | 3.44 | O 29% | 1.05 | 0.26 | 0.57 | 0.63 |
| 29 | 3.47 | Cd 25% | 0.57 | 0.56 | 0.31 | 0.48 |
| 30 | 3.48 | Sr 44% | 1.06 | 0.21 | 0.38 | 0.55 |
| 31 | 3.64 | O 49% | 0.26 | 1.93 | 0.72 | 0.97 |
| 32 | 3.67 | Sr 48% | 1.10 | 1.08 | 0.83 | 1.00 |
| 33 | 3.89 | Sr 38% | 0.09 | 2.05 | 0.18 | 0.77 |
| 34 | 3.95 | Sr 38% | 0.78 | 0.69 | 0.48 | 0.65 |
| 35 | 3.97 | O 51% | 1.49 | 1.15 | 0.61 | 1.08 |
| 36 | 4.09 | O 47% | 2.08 | 0.45 | 0.63 | 1.05 |
| 37 | 4.12 | O 43% | 0.23 | −0.02 | 0.32 | 0.18 |
| 38 | 4.15 | O 37% | 0.46 | −0.01 | 0.25 | 0.24 |
| 39 | 4.21 | Sr 37% | 1.23 | 0.94 | 1.01 | 1.06 |
| 40 | 4.30 | O 54% | 0.84 | 0.36 | 0.49 | 0.56 |
| 41 | 4.44 | O 36% | 0.74 | 0.76 | 0.83 | 0.78 |
| 42 | 4.55 | O 54% | 0.94 | 1.25 | 0.26 | 0.81 |
| 43 | 4.63 | O 59% | 1.12 | 2.02 | −0.10 | 1.01 |
| 44 | 4.80 | O 52% | 1.84 | 1.93 | 1.38 | 1.72 |
| 45 | 4.86 | O 61% | 0.94 | 1.39 | 0.76 | 1.03 |
| 46 | 5.02 | O 68% | 1.53 | 1.00 | 1.55 | 1.36 |
| 47 | 5.10 | O 55% | 1.40 | 0.90 | 0.81 | 1.04 |
| 48 | 5.20 | O 53% | 1.11 | 1.28 | 1.35 | 1.25 |
| 49 | 5.20 | O 39% | 1.11 | 1.28 | 1.35 | 1.25 |
| 50 | 5.23 | O 52% | 1.26 | 1.17 | 1.00 | 1.14 |
| 51 | 5.37 | O 53% | 1.50 | 1.28 | 1.87 | 1.55 |
| 52 | 5.42 | O 44% | 1.70 | 0.45 | 1.70 | 1.28 |
| 53 | 5.53 | O 41% | 0.99 | 0.91 | 1.49 | 1.13 |
| 54 | 5.62 | O 37% | 0.89 | 1.13 | 0.98 | 1.00 |
| 55 | 5.70 | O 58% | 0.78 | 0.55 | 1.56 | 0.97 |
| 56 | 5.85 | O 59% | 1.26 | 0.62 | 2.15 | 1.34 |
| 57 | 6.00 | O 65% | 1.39 | 0.34 | 1.14 | 0.96 |
| 58 | 6.21 | O 64% | 1.54 | 0.26 | 1.70 | 1.17 |
| 59 | 6.21 | O 68% | 0.40 | 1.16 | 1.21 | 0.92 |
| 60 | 6.32 | O 69% | 1.11 | 0.77 | 1.53 | 1.14 |
| 61 | 6.44 | O 76% | 0.96 | 0.44 | 0.74 | 0.71 |
| 62 | 6.53 | O 79% | 0.76 | 0.23 | 0.65 | 0.55 |
| 63 | 6.67 | O 70% | 0.62 | 0.62 | 1.18 | 0.81 |
| 64 | 6.81 | O 81% | 0.75 | 0.54 | 1.09 | 0.79 |
| 65 | 7.00 | O 70% | 1.61 | 0.97 | 1.79 | 1.46 |
| 66 | 7.08 | O 66% | 1.47 | 0.95 | 1.98 | 1.47 |
| 67 | 7.09 | O 77% | 0.31 | 0.72 | 1.19 | 0.74 |
| 68 | 7.38 | O 77% | 1.37 | 0.07 | 0.91 | 0.78 |
| 69 | 7.56 | O 72% | 1.41 | 0.42 | 1.28 | 1.04 |
| 70 | 7.65 | O 82% | 1.19 | 0.15 | 0.83 | 0.72 |
| 71 | 7.69 | O 80% | 0.92 | −0.01 | 0.81 | 0.57 |
| 72 | 8.11 | O 86% | 0.57 | 0.25 | 0.61 | 0.48 |
| 73 | 8.46 | O 90% | 0.22 | −0.16 | 0.16 | 0.07 |
| 74 | 8.50 | O 85% | 0.65 | 0.01 | 0.46 | 0.38 |
| 75 | 8.54 | O 87% | 0.90 | 0.72 | 0.65 | 0.76 |
| 76 | 8.61 | O 89% | 0.97 | 0.30 | 0.50 | 0.59 |
| 77 | 8.69 | O 93% | 0.82 | 0.03 | 0.44 | 0.43 |
| 78 | 8.77 | O 90% | 0.87 | 0.80 | 0.78 | 0.82 |
| 79 | 8.84 | O 87% | 0.36 | 0.12 | 0.09 | 0.19 |
| 80 | 8.92 | O 93% | 1.11 | 1.09 | 0.79 | 1.00 |
| 81 | 9.07 | O 86% | 0.26 | 0.48 | 0.61 | 0.45 |
| 82 | 9.17 | O 93% | 0.63 | 0.67 | 0.31 | 0.54 |
| 83 | 9.24 | O 88% | 0.67 | 0.52 | 0.54 | 0.58 |
| 84 | 9.27 | O 90% | 0.79 | 0.61 | 0.38 | 0.59 |
| 85 | 9.38 | O 89% | 0.78 | 0.75 | 0.59 | 0.71 |
| 86 | 9.45 | O 86% | 0.85 | 0.79 | 0.60 | 0.75 |
| 87 | 9.64 | O 87% | 0.83 | 0.36 | 0.38 | 0.53 |
| 88 | 9.76 | O 85% | 0.89 | 0.62 | 0.61 | 0.70 |
| 89 | 9.90 | O 93% | 1.11 | 0.99 | 0.79 | 0.96 |
| 90 | 10.10 | O 91% | 0.84 | 0.93 | 0.91 | 0.89 |
| 91 | 10.13 | O 95% | 1.15 | 1.16 | 0.87 | 1.06 |
| 92 | 10.59 | O 94% | 1.20 | 0.91 | 0.87 | 0.99 |
| 93 | 10.94 | O 80% | 0.26 | 0.06 | 0.32 | 0.21 |
| 94 | 11.02 | O 81% | 0.26 | 0.06 | 0.31 | 0.21 |
| 95 | 11.35 | O 81% | 0.29 | 0.19 | 0.37 | 0.29 |
| 96 | 11.44 | O 82% | 0.21 | 0.23 | 0.20 | 0.21 |
| 97 | 11.56 | O 81% | 0.45 | −0.20 | 0.25 | 0.17 |
| 98 | 11.64 | O 86% | 0.47 | 0.16 | 0.16 | 0.26 |
| 99 | 11.65 | O 81% | 0.31 | 0.02 | 0.31 | 0.21 |
| 100 | 11.83 | O 81% | 0.12 | −0.10 | 0.04 | 0.02 |
| 101 | 12.17 | O 71% | 0.30 | 0.38 | 0.57 | 0.42 |
| 102 | 12.26 | O 70% | 0.30 | 0.08 | 0.23 | 0.20 |
| 103 | 12.50 | O 68% | 0.39 | −0.02 | 0.19 | 0.19 |
| 104 | 12.83 | O 74% | 0.02 | 0.36 | 0.47 | 0.28 |
| 105 | 13.06 | O 68% | 0.03 | 0.13 | 0.32 | 0.16 |
| 106 | 13.19 | O 71% | 0.05 | 0.24 | 0.43 | 0.24 |
| 107 | 13.53 | O 69% | 0.20 | 0.20 | 0.45 | 0.28 |
| 108 | 13.58 | O 67% | 0.06 | 0.17 | 0.23 | 0.15 |
| 109 | 13.62 | O 65% | 0.13 | 0.03 | 0.28 | 0.15 |
| 110 | 13.65 | O 73% | 0.23 | 0.27 | 0.39 | 0.29 |
| 111 | 13.70 | O 70% | 0.21 | 0.14 | 0.37 | 0.24 |
| 112 | 13.74 | O 74% | 0.11 | 0.00 | 0.28 | 0.13 |
| 113 | 13.91 | O 74% | 0.13 | −0.09 | 0.24 | 0.09 |
| 114 | 13.95 | O 71% | 0.19 | −0.08 | 0.33 | 0.15 |
| 115 | 14.12 | O 72% | 0.20 | −0.03 | 0.24 | 0.13 |
| 116 | 14.14 | O 75% | 0.30 | 0.08 | 0.31 | 0.23 |
| 117 | 14.17 | O 72% | 0.29 | 0.09 | 0.24 | 0.21 |
| 118 | 14.40 | O 70% | 0.21 | 0.04 | 0.24 | 0.16 |
| 119 | 14.47 | O 86% | 0.33 | 0.10 | 0.24 | 0.22 |
| 120 | 14.72 | O 79% | 0.23 | 0.06 | 0.27 | 0.19 |
| 121 | 14.73 | O 78% | 0.23 | 0.06 | 0.27 | 0.19 |
| 122 | 14.74 | O 82% | 0.28 | 0.06 | 0.30 | 0.21 |
| 123 | 14.83 | O 90% | 0.21 | 0.09 | 0.08 | 0.13 |
| 124 | 14.96 | O 80% | 0.04 | 0.22 | −0.04 | 0.07 |
| 125 | 15.00 | O 80% | 0.03 | 0.18 | −0.05 | 0.05 |
| 126 | 15.17 | O 88% | 0.35 | 0.29 | 0.34 | 0.32 |
| 127 | 15.23 | O 79% | 0.06 | 0.25 | −0.02 | 0.09 |
| 128 | 15.38 | O 85% | 0.05 | 0.34 | 0.13 | 0.18 |
| 129 | 17.24 | O 72% | 0.25 | 0.09 | 0.21 | 0.18 |
| 130 | 17.41 | O 70% | 0.25 | 0.12 | 0.17 | 0.18 |
| 131 | 17.42 | O 69% | 0.28 | 0.01 | 0.23 | 0.17 |
| 132 | 17.66 | O 74% | 0.31 | 0.14 | 0.20 | 0.21 |
| 133 | 19.75 | O 81% | 0.24 | 0.41 | 0.04 | 0.23 |
| 134 | 19.86 | O 80% | 0.41 | 0.34 | 0.04 | 0.26 |
| 135 | 19.90 | O 79% | 0.40 | 0.33 | 0.09 | 0.27 |
| 136 | 20.10 | O 82% | 0.41 | 0.36 | 0.13 | 0.30 |
| 137 | 20.92 | Si 52% | −0.15 | 0.54 | 0.04 | 0.14 |
| 138 | 21.16 | Si 53% | −0.10 | 0.32 | 0.10 | 0.10 |
| 139 | 22.10 | O 52% | 0.75 | 0.01 | 0.01 | 0.26 |
| 140 | 22.11 | Si 50% | 0.75 | 0.01 | 0.01 | 0.26 |
| 141 | 22.31 | O 51% | 0.05 | 0.42 | −0.03 | 0.15 |
| 142 | 22.63 | O 55% | 0.64 | −0.06 | 0.07 | 0.22 |
| 143 | 22.66 | O 56% | 0.45 | −0.03 | 0.05 | 0.16 |
| 144 | 22.78 | O 54% | 0.20 | 0.27 | 0.06 | 0.18 |
| 145 | 26.32 | O 79% | 0.12 | 0.38 | −0.24 | 0.09 |
| 146 | 26.33 | O 77% | 0.16 | 0.36 | −0.21 | 0.10 |
| 147 | 26.45 | O 78% | 0.71 | 0.18 | 0.00 | 0.30 |
| 148 | 26.52 | O 78% | 0.68 | 0.21 | −0.01 | 0.29 |
| 149 | 27.16 | O 70% | 0.32 | 0.44 | 0.74 | 0.50 |
| 150 | 27.29 | O 66% | 0.33 | 0.44 | 0.69 | 0.49 |
| 151 | 27.40 | O 78% | 0.67 | 0.42 | 0.61 | 0.57 |
| 152 | 27.41 | O 67% | 0.30 | 0.36 | 0.64 | 0.44 |
| 153 | 27.55 | O 69% | 0.52 | 0.33 | 0.63 | 0.50 |
| 154 | 27.62 | O 67% | 0.36 | 0.34 | 0.66 | 0.46 |
| 155 | 27.69 | O 68% | 0.56 | 0.32 | 0.63 | 0.50 |
| 156 | 27.91 | O 70% | 0.40 | 0.19 | 0.63 | 0.41 |
| 157 | 28.28 | O 69% | 0.59 | 0.31 | 0.43 | 0.44 |
| 158 | 28.33 | O 72% | 0.62 | 0.29 | 0.23 | 0.38 |
| 159 | 28.40 | O 69% | 0.42 | 0.24 | 0.18 | 0.28 |
| 160 | 28.54 | O 69% | 0.27 | 0.29 | 0.25 | 0.27 |
| 161 | 28.59 | O 62% | 0.49 | 0.48 | 0.42 | 0.46 |
| 162 | 28.65 | O 61% | 0.41 | 0.33 | 0.50 | 0.41 |
| 163 | 28.76 | O 70% | 0.45 | 0.29 | 0.30 | 0.35 |
| 164 | 28.76 | O 65% | 0.30 | 0.36 | 0.23 | 0.30 |
| 165 | 28.89 | O 74% | 0.22 | 0.31 | 0.02 | 0.18 |
| 166 | 28.90 | O 64% | 0.44 | 0.42 | 0.38 | 0.41 |
| 167 | 29.12 | O 71% | 0.28 | 0.26 | 0.13 | 0.23 |
| 168 | 29.13 | O 73% | 0.24 | 0.41 | 0.11 | 0.25 |
| 169 | 29.21 | O 62% | 0.47 | 0.35 | 0.39 | 0.40 |
| 170 | 29.23 | O 65% | 0.35 | 0.30 | 0.19 | 0.28 |
| 171 | 29.25 | O 69% | 0.39 | 0.29 | 0.11 | 0.27 |
| 172 | 29.49 | O 59% | 0.30 | 0.41 | 0.41 | 0.37 |
| 173 | 29.66 | O 57% | 0.39 | 0.48 | 0.47 | 0.44 |
| 174 | 29.77 | O 58% | 0.40 | 0.31 | 0.39 | 0.37 |
| 175 | 29.94 | O 58% | 0.69 | 0.35 | 0.63 | 0.55 |
| 176 | 30.02 | O 58% | 0.51 | 0.44 | 0.43 | 0.46 |
| 177 | 30.46 | O 56% | 0.71 | 0.31 | 0.48 | 0.50 |
| 178 | 30.60 | O 59% | 0.44 | 0.38 | 0.34 | 0.39 |
| 179 | 30.76 | O 59% | 0.47 | 0.43 | 0.33 | 0.41 |
| 180 | 31.68 | O 53% | 0.51 | 0.48 | 0.51 | 0.50 |

Over the whole mesh, with the branches numbered by frequency at each wave vector:

| Branch | Range (THz) | Mean γ | Its standard deviation | Heat capacity at 300 K (k) | Mostly |
| --- | --- | --- | --- | --- | --- |
| 1 | 0.30 to 1.45 | 1.19 | 0.74 | 0.998 | Pb 59% |
| 2 | 0.31 to 1.48 | 1.74 | 0.77 | 0.997 | Pb 62% |
| 3 | 0.54 to 1.52 | 1.60 | 0.77 | 0.996 | Pb 71% |
| 4 | 1.15 to 1.60 | 1.70 | 0.69 | 0.996 | Pb 72% |
| 5 | 1.26 to 1.66 | 0.94 | 0.70 | 0.995 | Pb 75% |
| 6 | 1.38 to 1.71 | 1.21 | 0.55 | 0.995 | Pb 77% |
| 7 | 1.47 to 1.77 | 1.45 | 0.57 | 0.994 | Pb 75% |
| 8 | 1.55 to 1.85 | 1.42 | 0.47 | 0.994 | Pb 72% |
| 9 | 1.69 to 1.89 | 1.43 | 0.44 | 0.993 | Pb 73% |
| 10 | 1.75 to 1.97 | 1.38 | 0.41 | 0.993 | Pb 72% |
| 11 | 1.84 to 2.01 | 1.37 | 0.37 | 0.992 | Pb 75% |
| 12 | 1.89 to 2.08 | 1.21 | 0.38 | 0.991 | Pb 76% |
| 13 | 1.95 to 2.13 | 1.31 | 0.38 | 0.991 | Pb 74% |
| 14 | 2.06 to 2.20 | 1.29 | 0.32 | 0.990 | Pb 70% |
| 15 | 2.11 to 2.26 | 1.39 | 0.33 | 0.990 | Pb 68% |
| 16 | 2.16 to 2.32 | 1.57 | 0.38 | 0.989 | Pb 61% |
| 17 | 2.27 to 2.41 | 1.58 | 0.45 | 0.988 | Pb 53% |
| 18 | 2.32 to 2.50 | 1.29 | 0.48 | 0.988 | Pb 59% |
| 19 | 2.41 to 2.59 | 1.40 | 0.49 | 0.987 | Pb 53% |
| 20 | 2.50 to 2.66 | 1.11 | 0.32 | 0.986 | Pb 45% |
| 21 | 2.58 to 2.83 | 0.96 | 0.23 | 0.985 | Pb 39% |
| 22 | 2.67 to 2.92 | 0.92 | 0.27 | 0.984 | Pb 37% |
| 23 | 2.77 to 3.02 | 0.85 | 0.30 | 0.982 | Pb 38% |
| 24 | 2.81 to 3.11 | 0.94 | 0.23 | 0.981 | Pb 33% |
| 25 | 2.95 to 3.26 | 0.74 | 0.28 | 0.980 | Sr 27% |
| 26 | 3.06 to 3.32 | 0.77 | 0.33 | 0.979 | Sr 28% |
| 27 | 3.17 to 3.40 | 0.73 | 0.31 | 0.977 | Sr 28% |
| 28 | 3.27 to 3.49 | 0.66 | 0.21 | 0.976 | O 31% |
| 29 | 3.38 to 3.59 | 0.72 | 0.25 | 0.974 | O 32% |
| 30 | 3.48 to 3.65 | 0.74 | 0.23 | 0.973 | O 32% |
| 31 | 3.57 to 3.79 | 0.79 | 0.23 | 0.972 | O 35% |
| 32 | 3.64 to 3.84 | 0.73 | 0.26 | 0.971 | O 35% |
| 33 | 3.73 to 3.94 | 0.79 | 0.19 | 0.969 | O 38% |
| 34 | 3.78 to 3.96 | 0.73 | 0.17 | 0.968 | O 36% |
| 35 | 3.88 to 4.03 | 0.81 | 0.15 | 0.967 | O 36% |
| 36 | 3.96 to 4.12 | 0.83 | 0.18 | 0.966 | O 38% |
| 37 | 4.02 to 4.19 | 0.86 | 0.20 | 0.965 | O 45% |
| 38 | 4.10 to 4.34 | 0.79 | 0.22 | 0.963 | O 45% |
| 39 | 4.17 to 4.44 | 0.84 | 0.26 | 0.961 | O 46% |
| 40 | 4.21 to 4.55 | 0.88 | 0.21 | 0.960 | O 46% |
| 41 | 4.36 to 4.70 | 1.01 | 0.22 | 0.957 | O 51% |
| 42 | 4.45 to 4.76 | 1.07 | 0.27 | 0.955 | O 56% |
| 43 | 4.61 to 4.85 | 1.03 | 0.26 | 0.953 | O 56% |
| 44 | 4.68 to 4.93 | 1.13 | 0.22 | 0.952 | O 55% |
| 45 | 4.80 to 5.00 | 1.16 | 0.20 | 0.950 | O 53% |
| 46 | 4.91 to 5.07 | 1.17 | 0.17 | 0.948 | O 55% |
| 47 | 4.98 to 5.19 | 0.98 | 0.21 | 0.947 | O 52% |
| 48 | 5.09 to 5.28 | 1.00 | 0.21 | 0.945 | O 50% |
| 49 | 5.17 to 5.36 | 0.98 | 0.19 | 0.943 | O 50% |
| 50 | 5.26 to 5.39 | 0.97 | 0.19 | 0.942 | O 50% |
| 51 | 5.32 to 5.47 | 1.10 | 0.21 | 0.940 | O 51% |
| 52 | 5.38 to 5.52 | 1.04 | 0.20 | 0.939 | O 52% |
| 53 | 5.47 to 5.67 | 1.13 | 0.18 | 0.937 | O 54% |
| 54 | 5.55 to 5.83 | 0.99 | 0.15 | 0.934 | O 57% |
| 55 | 5.70 to 5.90 | 1.06 | 0.14 | 0.931 | O 61% |
| 56 | 5.85 to 6.12 | 1.20 | 0.14 | 0.928 | O 59% |
| 57 | 6.02 to 6.24 | 1.03 | 0.08 | 0.924 | O 67% |
| 58 | 6.10 to 6.31 | 0.92 | 0.17 | 0.921 | O 68% |
| 59 | 6.22 to 6.38 | 1.16 | 0.12 | 0.919 | O 62% |
| 60 | 6.29 to 6.56 | 1.17 | 0.16 | 0.917 | O 65% |
| 61 | 6.47 to 6.67 | 0.94 | 0.24 | 0.913 | O 72% |
| 62 | 6.56 to 6.75 | 0.90 | 0.19 | 0.910 | O 73% |
| 63 | 6.64 to 6.86 | 0.92 | 0.20 | 0.908 | O 73% |
| 64 | 6.78 to 6.96 | 1.11 | 0.23 | 0.905 | O 72% |
| 65 | 6.87 to 7.09 | 1.16 | 0.27 | 0.902 | O 72% |
| 66 | 6.97 to 7.15 | 1.21 | 0.30 | 0.900 | O 70% |
| 67 | 7.08 to 7.33 | 1.21 | 0.30 | 0.897 | O 69% |
| 68 | 7.21 to 7.50 | 0.82 | 0.12 | 0.892 | O 79% |
| 69 | 7.44 to 7.70 | 0.83 | 0.09 | 0.886 | O 78% |
| 70 | 7.59 to 7.82 | 0.80 | 0.14 | 0.882 | O 78% |
| 71 | 7.70 to 8.17 | 0.52 | 0.16 | 0.877 | O 81% |
| 72 | 7.89 to 8.33 | 0.54 | 0.08 | 0.872 | O 83% |
| 73 | 8.27 to 8.52 | 0.42 | 0.15 | 0.861 | O 88% |
| 74 | 8.42 to 8.65 | 0.43 | 0.13 | 0.858 | O 88% |
| 75 | 8.51 to 8.77 | 0.47 | 0.11 | 0.855 | O 88% |
| 76 | 8.61 to 8.81 | 0.52 | 0.12 | 0.853 | O 89% |
| 77 | 8.68 to 8.92 | 0.47 | 0.15 | 0.851 | O 89% |
| 78 | 8.77 to 9.03 | 0.53 | 0.15 | 0.848 | O 89% |
| 79 | 8.85 to 9.11 | 0.48 | 0.14 | 0.845 | O 88% |
| 80 | 8.91 to 9.22 | 0.56 | 0.18 | 0.842 | O 88% |
| 81 | 8.99 to 9.28 | 0.51 | 0.12 | 0.840 | O 87% |
| 82 | 9.09 to 9.37 | 0.55 | 0.13 | 0.837 | O 88% |
| 83 | 9.16 to 9.41 | 0.60 | 0.12 | 0.835 | O 88% |
| 84 | 9.21 to 9.52 | 0.56 | 0.12 | 0.832 | O 87% |
| 85 | 9.33 to 9.58 | 0.55 | 0.14 | 0.829 | O 86% |
| 86 | 9.42 to 9.66 | 0.56 | 0.12 | 0.827 | O 87% |
| 87 | 9.52 to 9.70 | 0.56 | 0.10 | 0.823 | O 87% |
| 88 | 9.66 to 9.84 | 0.65 | 0.09 | 0.820 | O 88% |
| 89 | 9.79 to 9.96 | 0.98 | 0.10 | 0.815 | O 93% |
| 90 | 9.93 to 10.13 | 1.04 | 0.05 | 0.810 | O 94% |
| 91 | 10.10 to 10.39 | 1.01 | 0.06 | 0.803 | O 93% |
| 92 | 10.21 to 10.63 | 1.02 | 0.04 | 0.796 | O 93% |
| 93 | 10.77 to 11.01 | 0.21 | 0.02 | 0.781 | O 81% |
| 94 | 10.87 to 11.13 | 0.21 | 0.04 | 0.778 | O 82% |
| 95 | 10.95 to 11.37 | 0.21 | 0.05 | 0.772 | O 84% |
| 96 | 11.00 to 11.47 | 0.20 | 0.06 | 0.769 | O 84% |
| 97 | 11.07 to 11.57 | 0.22 | 0.07 | 0.766 | O 84% |
| 98 | 11.14 to 11.67 | 0.20 | 0.06 | 0.763 | O 82% |
| 99 | 11.39 to 11.79 | 0.22 | 0.07 | 0.758 | O 76% |
| 100 | 11.56 to 11.98 | 0.12 | 0.06 | 0.752 | O 77% |
| 101 | 12.00 to 12.27 | 0.32 | 0.07 | 0.738 | O 73% |
| 102 | 12.09 to 12.41 | 0.24 | 0.06 | 0.734 | O 72% |
| 103 | 12.19 to 12.52 | 0.18 | 0.03 | 0.729 | O 68% |
| 104 | 12.30 to 12.88 | 0.25 | 0.03 | 0.721 | O 74% |
| 105 | 12.92 to 13.14 | 0.16 | 0.02 | 0.706 | O 64% |
| 106 | 13.11 to 13.27 | 0.19 | 0.03 | 0.699 | O 67% |
| 107 | 13.28 to 13.54 | 0.20 | 0.04 | 0.690 | O 66% |
| 108 | 13.33 to 13.62 | 0.19 | 0.02 | 0.688 | O 66% |
| 109 | 13.57 to 13.76 | 0.21 | 0.03 | 0.682 | O 72% |
| 110 | 13.66 to 13.80 | 0.21 | 0.05 | 0.679 | O 73% |
| 111 | 13.70 to 13.83 | 0.21 | 0.04 | 0.677 | O 73% |
| 112 | 13.74 to 13.91 | 0.24 | 0.05 | 0.675 | O 73% |
| 113 | 13.85 to 14.04 | 0.18 | 0.05 | 0.671 | O 74% |
| 114 | 13.91 to 14.12 | 0.19 | 0.04 | 0.668 | O 75% |
| 115 | 14.08 to 14.24 | 0.21 | 0.05 | 0.664 | O 79% |
| 116 | 14.11 to 14.34 | 0.20 | 0.03 | 0.660 | O 78% |
| 117 | 14.17 to 14.56 | 0.18 | 0.02 | 0.654 | O 79% |
| 118 | 14.34 to 14.69 | 0.18 | 0.03 | 0.649 | O 79% |
| 119 | 14.50 to 14.76 | 0.16 | 0.04 | 0.645 | O 82% |
| 120 | 14.64 to 14.81 | 0.16 | 0.05 | 0.642 | O 83% |
| 121 | 14.70 to 14.94 | 0.16 | 0.03 | 0.639 | O 84% |
| 122 | 14.76 to 15.06 | 0.15 | 0.04 | 0.635 | O 83% |
| 123 | 14.83 to 15.29 | 0.15 | 0.04 | 0.631 | O 82% |
| 124 | 14.94 to 15.36 | 0.15 | 0.05 | 0.628 | O 81% |
| 125 | 15.02 to 15.39 | 0.26 | 0.04 | 0.623 | O 83% |
| 126 | 15.16 to 15.57 | 0.18 | 0.06 | 0.619 | O 80% |
| 127 | 15.23 to 15.69 | 0.20 | 0.04 | 0.615 | O 82% |
| 128 | 15.35 to 15.87 | 0.20 | 0.05 | 0.610 | O 82% |
| 129 | 17.14 to 17.34 | 0.18 | 0.01 | 0.550 | O 71% |
| 130 | 17.17 to 17.41 | 0.18 | 0.01 | 0.548 | O 70% |
| 131 | 17.27 to 17.52 | 0.17 | 0.01 | 0.544 | O 68% |
| 132 | 17.31 to 17.67 | 0.19 | 0.02 | 0.540 | O 70% |
| 133 | 19.72 to 19.78 | 0.25 | 0.01 | 0.462 | O 81% |
| 134 | 19.81 to 19.89 | 0.26 | 0.01 | 0.459 | O 81% |
| 135 | 19.85 to 20.07 | 0.27 | 0.01 | 0.457 | O 81% |
| 136 | 19.90 to 20.16 | 0.29 | 0.01 | 0.453 | O 82% |
| 137 | 20.94 to 21.65 | 0.14 | 0.01 | 0.412 | Si 52% |
| 138 | 21.17 to 21.90 | 0.15 | 0.03 | 0.406 | Si 52% |
| 139 | 21.79 to 22.25 | 0.21 | 0.04 | 0.388 | O 51% |
| 140 | 21.95 to 22.37 | 0.22 | 0.03 | 0.384 | O 51% |
| 141 | 22.20 to 22.45 | 0.21 | 0.03 | 0.379 | O 52% |
| 142 | 22.41 to 22.73 | 0.18 | 0.01 | 0.372 | O 53% |
| 143 | 22.65 to 22.93 | 0.18 | 0.01 | 0.367 | O 56% |
| 144 | 22.69 to 23.13 | 0.18 | 0.01 | 0.364 | O 55% |
| 145 | 26.29 to 26.34 | 0.09 | 0.00 | 0.271 | O 78% |
| 146 | 26.33 to 26.39 | 0.10 | 0.00 | 0.270 | O 78% |
| 147 | 26.45 to 26.49 | 0.29 | 0.00 | 0.268 | O 78% |
| 148 | 26.48 to 26.52 | 0.29 | 0.00 | 0.267 | O 77% |
| 149 | 27.12 to 27.21 | 0.49 | 0.00 | 0.251 | O 69% |
| 150 | 27.22 to 27.34 | 0.48 | 0.01 | 0.249 | O 66% |
| 151 | 27.36 to 27.44 | 0.47 | 0.03 | 0.246 | O 68% |
| 152 | 27.39 to 27.56 | 0.48 | 0.03 | 0.244 | O 71% |
| 153 | 27.44 to 27.61 | 0.49 | 0.02 | 0.243 | O 70% |
| 154 | 27.53 to 27.65 | 0.45 | 0.02 | 0.242 | O 70% |
| 155 | 27.67 to 27.80 | 0.45 | 0.03 | 0.239 | O 74% |
| 156 | 27.82 to 27.98 | 0.39 | 0.02 | 0.234 | O 74% |
| 157 | 28.21 to 28.35 | 0.40 | 0.03 | 0.227 | O 73% |
| 158 | 28.31 to 28.42 | 0.40 | 0.04 | 0.225 | O 71% |
| 159 | 28.40 to 28.55 | 0.32 | 0.03 | 0.223 | O 67% |
| 160 | 28.46 to 28.61 | 0.34 | 0.04 | 0.222 | O 66% |
| 161 | 28.54 to 28.71 | 0.40 | 0.06 | 0.220 | O 64% |
| 162 | 28.60 to 28.79 | 0.40 | 0.06 | 0.218 | O 65% |
| 163 | 28.74 to 28.92 | 0.35 | 0.05 | 0.216 | O 67% |
| 164 | 28.76 to 28.95 | 0.34 | 0.06 | 0.215 | O 67% |
| 165 | 28.86 to 29.00 | 0.29 | 0.08 | 0.214 | O 69% |
| 166 | 28.91 to 29.08 | 0.28 | 0.06 | 0.212 | O 70% |
| 167 | 29.01 to 29.19 | 0.32 | 0.06 | 0.210 | O 67% |
| 168 | 29.08 to 29.25 | 0.32 | 0.06 | 0.209 | O 67% |
| 169 | 29.20 to 29.41 | 0.33 | 0.05 | 0.207 | O 66% |
| 170 | 29.26 to 29.61 | 0.40 | 0.06 | 0.204 | O 62% |
| 171 | 29.34 to 29.79 | 0.41 | 0.06 | 0.201 | O 61% |
| 172 | 29.51 to 29.88 | 0.40 | 0.05 | 0.198 | O 60% |
| 173 | 29.67 to 30.04 | 0.41 | 0.03 | 0.195 | O 59% |
| 174 | 29.84 to 30.11 | 0.46 | 0.04 | 0.193 | O 58% |
| 175 | 29.93 to 30.24 | 0.44 | 0.04 | 0.191 | O 59% |
| 176 | 30.04 to 30.61 | 0.40 | 0.04 | 0.187 | O 58% |
| 177 | 30.40 to 30.77 | 0.40 | 0.04 | 0.181 | O 57% |
| 178 | 30.59 to 31.00 | 0.41 | 0.03 | 0.178 | O 57% |
| 179 | 30.75 to 31.65 | 0.40 | 0.07 | 0.172 | O 57% |
| 180 | 31.12 to 32.02 | 0.38 | 0.06 | 0.166 | O 57% |

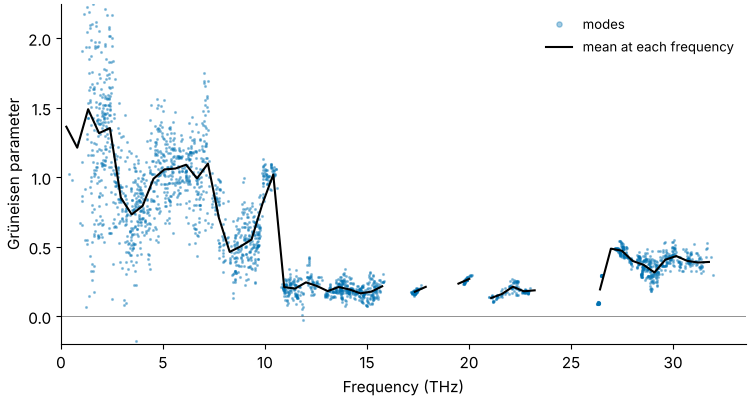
The volume Grüneisen parameters of 2,500 modes of ordering F1-1 picked at random from the mesh, of which 12 lie outside the plot. A positive one softens as the crystal swells. Modes with a negative one hold 0.1% of the heat capacity at 300 K.

#### Expansion to first order

Warming at a fixed cell builds up a thermal pressure, positive in compression, whose slope with temperature is Σ c·γᵢ/V over the modes, where c is a mode's heat capacity. Letting the cell yield turns that into α = S·Σ c·γ/V. At 300 K, Cv = 2.0883 k per atom and V = 13.820 Å³ per atom, so Cv/V = 2.0863 MPa/K.

| Direction | γ, weighted by heat capacity | Thermal pressure's slope (MPa/K) | α (10⁻⁶/K) |
| --- | --- | --- | --- |
| xx | 0.842 | 1.757 | 8.18 |
| yy | 0.717 | 1.497 | 7.05 |
| zz | 0.654 | 1.364 | 6.93 |
| yz | 0.133 | 0.277 | 12.15 |
| xz | 0.048 | 0.099 | 0.17 |
| xy | −0.054 | −0.112 | −6.97 |

The first three add up to a volume coefficient of 22.1×10⁻⁶/K, and the shears are engineering strains. The tensor's principal values are 0.1, 7.9, 14.1×10⁻⁶/K. Zero-point motion alone swells the static cell by 0.55% in volume. The heat capacity at constant pressure adds T·V·α·C·α, which is 0.0116 k per atom at 300 K.

| T (K) | γ = αBV/Cv | α along a (10⁻⁶/K) | along b | along c | α volume | Volume over the static one (%) | Cp (J/(K mol of atoms)) |
| --- | --- | --- | --- | --- | --- | --- | --- |
| 30 | 1.258 | 1.57 | 2.22 | −0.49 | 3.94 | 0.556 | 1.785 |
| 40 | 1.192 | 2.24 | 3.20 | −0.44 | 5.90 | 0.561 | 2.818 |
| 50 | 1.145 | 2.85 | 4.00 | −0.27 | 7.68 | 0.568 | 3.819 |
| 75 | 1.061 | 4.16 | 5.37 | 0.38 | 11.37 | 0.592 | 6.108 |
| 100 | 0.993 | 5.15 | 6.20 | 1.03 | 14.11 | 0.624 | 8.104 |
| 125 | 0.934 | 5.89 | 6.76 | 1.57 | 16.12 | 0.662 | 9.845 |
| 150 | 0.885 | 6.45 | 7.14 | 2.00 | 17.62 | 0.704 | 11.360 |
| 200 | 0.811 | 7.23 | 7.67 | 2.59 | 19.69 | 0.798 | 13.865 |
| 250 | 0.761 | 7.77 | 8.03 | 2.99 | 21.10 | 0.900 | 15.855 |
| 300 | 0.726 | 8.17 | 8.31 | 3.29 | 22.15 | 1.008 | 17.460 |
| 350 | 0.701 | 8.49 | 8.53 | 3.51 | 22.96 | 1.121 | 18.754 |
| 400 | 0.683 | 8.74 | 8.70 | 3.69 | 23.59 | 1.238 | 19.796 |
| 450 | 0.670 | 8.93 | 8.85 | 3.83 | 24.10 | 1.357 | 20.638 |
| 500 | 0.660 | 9.09 | 8.96 | 3.95 | 24.50 | 1.478 | 21.321 |
| 600 | 0.646 | 9.32 | 9.13 | 4.12 | 25.09 | 1.726 | 22.339 |
| 700 | 0.638 | 9.47 | 9.25 | 4.23 | 25.49 | 1.980 | 23.046 |
| 800 | 0.632 | 9.58 | 9.33 | 4.31 | 25.77 | 2.236 | 23.555 |
| 900 | 0.628 | 9.66 | 9.39 | 4.37 | 25.98 | 2.495 | 23.936 |
| 1000 | 0.625 | 9.71 | 9.44 | 4.41 | 26.13 | 2.755 | 24.231 |

Under 30 K the mesh is too coarse for the few modes that count.

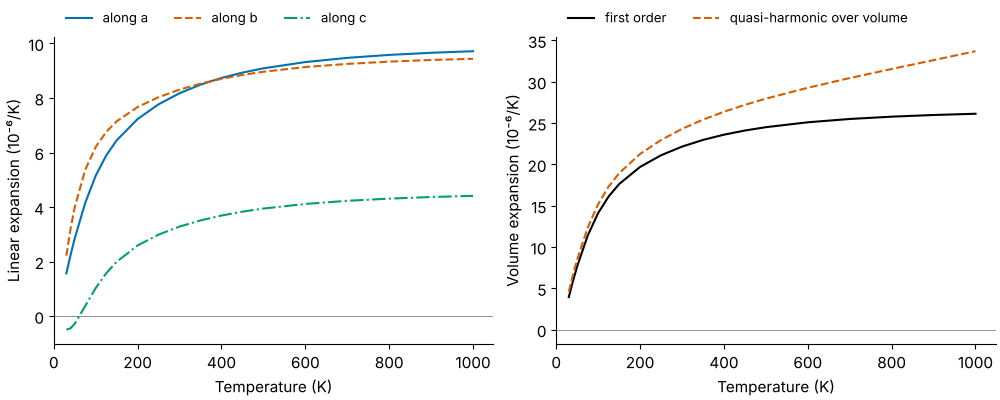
The coefficients of thermal expansion of ordering F1-1, along the conventional cell's axes to first order (left) and of its volume (right). The quasi-harmonic curve ends where its least free energy leaves the volumes in the fit, or at 1,000 K.

#### The quasi-harmonic approximation over volume

At each of these volumes the cell's shape and the atoms were relaxed in the static potential, and the phonons were calculated again. Energies are in meV per atom, the static one being measured from the static minimum.

| Change (%) | Volume (Å³/atom) | Static energy | Static pressure (GPa) | Lowest mode (THz) | Mean (THz) | Phonons' free energy at 0 K | 300 K | 600 K | 900 K | In the fit |
| --- | --- | --- | --- | --- | --- | --- | --- | --- | --- | --- |
| −3.5 | 13.336 | 3.96 | 2.730 | 0.31 | 13.163 | 81.66 | 52.03 | −31.94 | −150.94 | yes |
| −2.0 | 13.544 | 1.25 | 1.478 | 0.31 | 13.075 | 81.11 | 51.10 | −33.52 | −153.21 | yes |
| −1.0 | 13.682 | 0.31 | 0.710 | 0.31 | 13.019 | 80.76 | 50.49 | −34.54 | −154.68 | yes |
| 0.0 | 13.820 | 0.00 | 0.000 | 0.30 | 12.965 | 80.43 | 49.89 | −35.58 | −156.18 | yes |
| 1.0 | 13.958 | 0.29 | −0.658 | 0.30 | 12.913 | 80.11 | 49.29 | −36.60 | −157.66 | yes |
| 2.0 | 14.096 | 1.12 | −1.265 | 0.29 | 12.866 | 79.81 | 48.73 | −37.57 | −159.05 | yes |
| 3.5 | 14.304 | 3.30 | −2.086 | 0.27 | 12.796 | 79.38 | 47.84 | −39.12 | −161.32 | yes |
| 5.0 | 14.511 | 6.47 | −2.798 | 0.26 | 12.732 | 78.98 | 46.95 | −40.71 | −163.63 | yes |
| 7.0 | 14.787 | 10.98 | −2.682 | 0.20 | 12.763 | 79.18 | 47.53 | −39.63 | −162.03 | no |
| 9.5 | 15.133 | 17.31 | −3.156 | 0.16 | 12.724 | 78.93 | 46.98 | −40.59 | −163.44 | no |

Modes that are imaginary or under 0.1 THz are left out of the sums, and take their entropy with them. So the fit uses the longest run of volumes round the static one in which a real lowest mode keeps a third of its frequency, the share that is left out changes by under 0.05%, the cell relaxed, and the results lie on smooth curves.

The static energy is fitted by a third-order Birch–Murnaghan curve, which gives the calculated pressures within 0.02 GPa, and the phonons' free energy by a parabola, which misses it at 300 K by at most 0.024 meV per atom. Their sum F is least at the equilibrium volume. There B = V·∂²F/∂V², α = (∂s/∂V)/B with s the entropy, and Cp = Cv + T·V·B·α².

| T (K) | Volume (Å³/atom) | B (GPa) | α volume (10⁻⁶/K) | The same to first order | Cp (J/(K mol of atoms)) |
| --- | --- | --- | --- | --- | --- |
| 0 | 13.8963 | 67.3 | 0.0 | 0.0 | 0.000 |
| 50 | 13.8986 | 67.1 | 8.5 | 7.7 | 3.846 |
| 75 | 13.9024 | 66.8 | 12.3 | 11.4 | 6.139 |
| 100 | 13.9071 | 66.6 | 15.2 | 14.1 | 8.136 |
| 125 | 13.9130 | 66.3 | 17.3 | 16.1 | 9.875 |
| 150 | 13.9192 | 65.9 | 18.9 | 17.6 | 11.390 |
| 200 | 13.9333 | 65.3 | 21.3 | 19.7 | 13.893 |
| 250 | 13.9486 | 64.7 | 22.9 | 21.1 | 15.884 |
| 300 | 13.9653 | 64.0 | 24.3 | 22.1 | 17.490 |
| 350 | 13.9826 | 63.4 | 25.4 | 23.0 | 18.787 |
| 400 | 14.0008 | 62.7 | 26.4 | 23.6 | 19.832 |
| 450 | 14.0193 | 62.0 | 27.2 | 24.1 | 20.675 |
| 500 | 14.0387 | 61.3 | 28.0 | 24.5 | 21.361 |
| 600 | 14.0789 | 60.0 | 29.3 | 25.1 | 22.387 |
| 700 | 14.1212 | 58.6 | 30.4 | 25.5 | 23.104 |
| 800 | 14.1650 | 57.2 | 31.5 | 25.8 | 23.628 |
| 900 | 14.2105 | 55.7 | 32.6 | 26.0 | 24.027 |
| 1000 | 14.2578 | 54.3 | 33.7 | 26.1 | 24.345 |

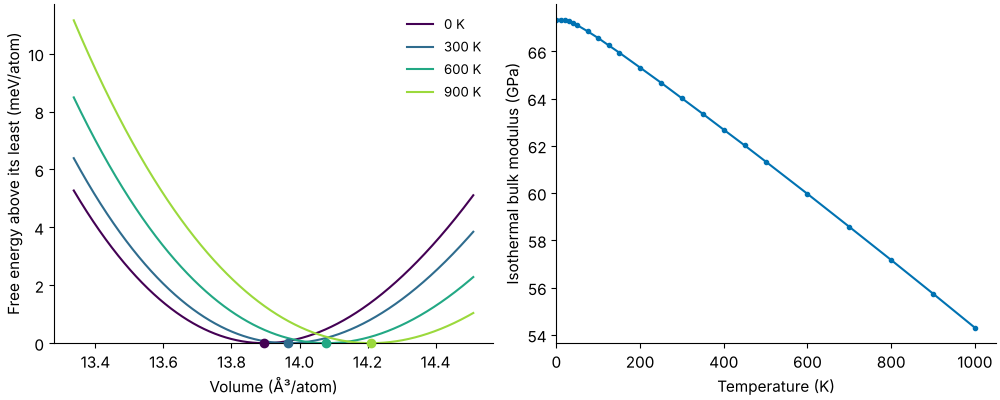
The fitted quasi-harmonic free energy of ordering F1-1 against volume, each curve measured from its own lowest value, with a dot on each minimum that lies inside the range (left). The bulk modulus is the curvature at the minimum (right).

#### Error bars

The first-order calculation was repeated with a supercell of 1260 atoms, a mesh of 6×4×4 and strains of ±1.0%. Its lowest mode is 0.30 THz. At 300 K the two runs give the following.

| Run | α along a (10⁻⁶/K) | along b | along c | α volume | γ = αBV/Cv | Static B (GPa) | Cp (J/(K mol of atoms)) | Entropy (J/(K mol of atoms)) |
| --- | --- | --- | --- | --- | --- | --- | --- | --- |
| Main | 8.17 | 8.31 | 3.29 | 22.15 | 0.73 | 68.38 | 17.46 | 20.05 |
| Repeated | 8.50 | 7.93 | 3.12 | 22.07 | 0.72 | 68.48 | 17.46 | 20.06 |

The fit over volume was repeated without an outer volume.

| Fit | B (GPa) | α volume (10⁻⁶/K) |
| --- | --- | --- |
| All volumes | 64.01 | 24.29 |
| Without the smallest | 63.84 | 24.21 |
| Without the largest | 64.55 | 23.78 |

The potential was tested against r²SCAN+rVV10 in a cell of 60 atoms of ordering F1-1, at rest and with every atom moved at random by about 0.06 Å along each axis, one way and then the opposite way. The part of the forces that changes sign is harmonic, and the part that keeps its sign is anharmonic.

| Part | DFT's rms force (eV/Å) | The potential's over DFT's, by least squares | Rms miss |
| --- | --- | --- | --- |
| Harmonic | 2.0839 | 1.01 | 2% |
| Anharmonic | 0.6569 | 1.02 | 3% |

Scaling each set of constants to match DFT gives a further row. The expansion goes as the cubic constants over the square of the harmonic ones, γ as their plain ratio, B as the harmonic ones, and the entropy as −1.5R times their logarithm.

| Value | Source | Arithmetic | Change |
| --- | --- | --- | --- |
| Volume expansion, first order (10⁻⁶/K) | supercell, mesh and strain | 22.07 − 22.15 | −0.08 |
| Volume expansion, first order (10⁻⁶/K) | the two theories | 24.29 − 22.15 | 2.14 |
| Volume expansion, first order (10⁻⁶/K) | the overall force ratio to DFT | 22.15 × (1.01²/1.02 − 1) | 0.00 |
| Volume expansion, quasi-harmonic over volume (10⁻⁶/K) | the two theories | 22.15 − 24.29 | −2.14 |
| Volume expansion, quasi-harmonic over volume (10⁻⁶/K) | the fit's range | 23.78 − 24.29 | −0.51 |
| Volume expansion, quasi-harmonic over volume (10⁻⁶/K) | the overall force ratio to DFT | 24.29 × (1.01²/1.02 − 1) | 0.00 |
| Grüneisen parameter, αBV/Cv | supercell, mesh and strain | 0.72 − 0.73 | −0.01 |
| Grüneisen parameter, αBV/Cv | the two theories | 2.14 × 0.0328, which is BV/Cv in 10⁶ K | 0.07 |
| Grüneisen parameter, αBV/Cv | the overall force ratio to DFT | 0.73 × (1.01/1.02 − 1) | −0.01 |
| Cp (J/(K mol of atoms)) | supercell, mesh and strain | 17.46 − 17.46 | 0.00 |
| Cp (J/(K mol of atoms)) | the expansion's bar | 2 × 2.14/22.15 × 0.10, which is Cp − Cv | 0.02 |
| Vibrational entropy (J/(K mol of atoms)) | supercell, mesh and strain | 20.06 − 20.05 | 0.01 |
| Vibrational entropy (J/(K mol of atoms)) | the overall force ratio to DFT | 1.5R × ln 1.01 | 0.12 |
| Static bulk modulus (GPa) | supercell, mesh and strain | 68.48 − 68.38 | 0.10 |
| Static bulk modulus (GPa) | the overall force ratio to DFT | 68.38 × (1/1.01 − 1) | −0.68 |
| Bulk modulus, quasi-harmonic over volume (GPa) | the fit's range | 64.55 − 64.01 | 0.54 |
| Bulk modulus, quasi-harmonic over volume (GPa) | the overall force ratio to DFT | 64.01 × (1/1.01 − 1) | −0.63 |

A value's bar is the root of the sum of the squares of its changes, and at least one in the last place that is printed.

### Ordering F1-7

The ordering (P1, 60 atoms) was taken from DFT and relaxed again in the learned potential, since phonons need a structure at rest in the forces that are used. Its volume went from 13.809 to 13.787 Å³ per atom, a change of −0.2%, and the furthest that an atom moved within the cell was 0.070 Å. The conventional cell is then a = 8.424, b = 9.656 and c = 10.866 Å, with α = 107.7°, β = 90.2° and γ = 100.3°.

The force constants come from moving each of the 60 atoms of the primitive cell by ±0.02 Å along three axes, in a supercell of 2880 atoms whose shortest repeat is 36.2 Å. On a mesh of 8×6×6 wave vectors, which avoids Γ, the frequencies reach 32.30 THz and average 12.94 THz. The lowest is 0.30 THz, so none is imaginary.

The mesh's modes are spread as follows, per atom of the crystal. Each mode is divided among the elements by their shares of its kinetic energy.

| Frequency (THz) | All | O | Si | Sr | Cd | Pb |
| --- | --- | --- | --- | --- | --- | --- |
| 0.00 to 1.08 | 0.0147 | 0.0025 | 0.0014 | 0.0016 | 0.0012 | 0.0079 |
| 1.08 to 2.15 | 0.2235 | 0.0180 | 0.0088 | 0.0113 | 0.0250 | 0.1605 |
| 2.15 to 3.23 | 0.2024 | 0.0323 | 0.0140 | 0.0452 | 0.0242 | 0.0867 |
| 3.23 to 4.31 | 0.2139 | 0.0770 | 0.0265 | 0.0612 | 0.0243 | 0.0250 |
| 4.31 to 5.38 | 0.1866 | 0.0974 | 0.0326 | 0.0341 | 0.0114 | 0.0110 |
| 5.38 to 6.46 | 0.1620 | 0.0974 | 0.0295 | 0.0271 | 0.0047 | 0.0034 |
| 6.46 to 7.54 | 0.1459 | 0.1057 | 0.0223 | 0.0126 | 0.0039 | 0.0015 |
| 7.54 to 8.61 | 0.0991 | 0.0831 | 0.0113 | 0.0022 | 0.0020 | 0.0005 |
| 8.61 to 9.69 | 0.1977 | 0.1749 | 0.0190 | 0.0017 | 0.0012 | 0.0009 |
| 9.69 to 10.77 | 0.0895 | 0.0815 | 0.0066 | 0.0007 | 0.0005 | 0.0003 |
| 10.77 to 11.84 | 0.1301 | 0.1051 | 0.0234 | 0.0008 | 0.0003 | 0.0006 |
| 11.84 to 12.92 | 0.0694 | 0.0505 | 0.0176 | 0.0004 | 0.0004 | 0.0006 |
| 12.92 to 14.00 | 0.1513 | 0.1052 | 0.0453 | 0.0003 | 0.0002 | 0.0003 |
| 14.00 to 15.07 | 0.1633 | 0.1322 | 0.0301 | 0.0005 | 0.0003 | 0.0003 |
| 15.07 to 16.15 | 0.0839 | 0.0686 | 0.0145 | 0.0003 | 0.0002 | 0.0003 |
| 16.15 to 17.23 | 0.0142 | 0.0099 | 0.0043 | 0.0000 | 0.0000 | 0.0000 |
| 17.23 to 18.30 | 0.0524 | 0.0364 | 0.0158 | 0.0000 | 0.0001 | 0.0001 |
| 19.38 to 20.46 | 0.0667 | 0.0544 | 0.0121 | 0.0001 | 0.0000 | 0.0000 |
| 20.46 to 21.53 | 0.0257 | 0.0124 | 0.0133 | 0.0000 | 0.0000 | 0.0000 |
| 21.53 to 22.61 | 0.0669 | 0.0343 | 0.0325 | 0.0000 | 0.0000 | 0.0000 |
| 22.61 to 23.69 | 0.0407 | 0.0224 | 0.0183 | 0.0000 | 0.0000 | 0.0000 |
| 25.84 to 26.92 | 0.0667 | 0.0522 | 0.0145 | 0.0000 | 0.0000 | 0.0000 |
| 26.92 to 27.99 | 0.1250 | 0.0866 | 0.0383 | 0.0000 | 0.0000 | 0.0000 |
| 27.99 to 29.07 | 0.1942 | 0.1329 | 0.0612 | 0.0000 | 0.0000 | 0.0001 |
| 29.07 to 30.15 | 0.1137 | 0.0700 | 0.0435 | 0.0000 | 0.0000 | 0.0000 |
| 30.15 to 31.22 | 0.0735 | 0.0420 | 0.0314 | 0.0000 | 0.0000 | 0.0000 |
| 31.22 to 32.30 | 0.0270 | 0.0150 | 0.0119 | 0.0000 | 0.0000 | 0.0000 |

#### Heat capacity and entropy

With x = hν/kT, a mode adds k·x²eˣ/(eˣ − 1)² to the heat capacity, k[x/(eˣ − 1) − ln(1 − e⁻ˣ)] to the entropy, and hν/2 + kT ln(1 − e⁻ˣ) to the free energy. These are averaged over the mesh, and given per atom. The mean square frequency is 256.69 THz², which corresponds to a Debye temperature of (h/k)·√(5⟨ν²⟩/3) = 993 K.

| T (K) | Free energy (meV) | Energy (meV) | Entropy (k) | Cv (k) | Cv (J/(g K)) |
| --- | --- | --- | --- | --- | --- |
| 0 | 80.24 | 80.24 | 0.0000 | 0.0000 | 0.0000 |
| 30 | 80.18 | 80.42 | 0.0964 | 0.2194 | 0.0401 |
| 40 | 80.06 | 80.67 | 0.1767 | 0.3445 | 0.0629 |
| 50 | 79.87 | 81.02 | 0.2666 | 0.4653 | 0.0850 |
| 75 | 79.04 | 82.32 | 0.5085 | 0.7400 | 0.1352 |
| 100 | 77.67 | 84.18 | 0.7549 | 0.9787 | 0.1787 |
| 125 | 75.79 | 86.52 | 0.9961 | 1.1862 | 0.2166 |
| 150 | 73.39 | 89.27 | 1.2287 | 1.3667 | 0.2496 |
| 200 | 67.14 | 95.83 | 1.6645 | 1.6645 | 0.3040 |
| 250 | 59.10 | 103.53 | 2.0622 | 1.9006 | 0.3471 |
| 300 | 49.42 | 112.14 | 2.4262 | 2.0904 | 0.3818 |
| 350 | 38.24 | 121.49 | 2.7603 | 2.2429 | 0.4096 |
| 400 | 25.67 | 131.42 | 3.0680 | 2.3651 | 0.4320 |
| 450 | 11.83 | 141.83 | 3.3525 | 2.4631 | 0.4499 |
| 500 | −3.19 | 152.62 | 3.6162 | 2.5421 | 0.4643 |
| 600 | −36.44 | 175.06 | 4.0907 | 2.6584 | 0.4855 |
| 700 | −73.52 | 198.33 | 4.5068 | 2.7373 | 0.4999 |
| 800 | −113.98 | 222.17 | 4.8762 | 2.7926 | 0.5100 |
| 900 | −157.45 | 246.42 | 5.2075 | 2.8325 | 0.5173 |
| 1000 | −203.64 | 270.96 | 5.5075 | 2.8622 | 0.5227 |

#### Stiffness

The cell was strained by ±0.6% in each of the six Voigt directions, with shears as engineering strains, and its atoms were relaxed each time. x, y and z are the Cartesian axes in which the conventional cell's unit vectors are a = (1.000, −0.001, 0.000), b = (−0.178, 0.984, −0.001), c = (−0.003, −0.308, 0.951). Stresses are in GPa, and positive in tension.

| Strain | xx | yy | zz | yz | xz | xy | Energy (meV/atom) | Largest shift (Å) |
| --- | --- | --- | --- | --- | --- | --- | --- | --- |
| +xx | 0.910 | 0.195 | 0.259 | −0.026 | 0.002 | 0.006 | 0.241 | 0.026 |
| −xx | −0.948 | −0.204 | −0.273 | 0.030 | −0.003 | −0.005 | 0.248 | 0.026 |
| +yy | 0.186 | 0.693 | 0.202 | 0.039 | 0.004 | 0.012 | 0.182 | 0.026 |
| −yy | −0.212 | −0.778 | −0.223 | −0.049 | −0.004 | −0.014 | 0.202 | 0.024 |
| +zz | 0.257 | 0.204 | 0.716 | −0.042 | −0.006 | 0.013 | 0.190 | 0.014 |
| −zz | −0.275 | −0.221 | −0.734 | 0.042 | 0.004 | −0.015 | 0.193 | 0.014 |
| +yz | −0.030 | 0.042 | −0.044 | 0.127 | 0.004 | 0.017 | 0.038 | 0.017 |
| −yz | 0.026 | −0.048 | 0.040 | −0.130 | −0.004 | −0.018 | 0.038 | 0.016 |
| +xz | 0.001 | 0.003 | −0.008 | 0.005 | 0.242 | −0.053 | 0.067 | 0.011 |
| −xz | −0.005 | −0.005 | 0.002 | −0.004 | −0.242 | 0.052 | 0.067 | 0.011 |
| +xy | 0.005 | 0.007 | 0.013 | 0.017 | −0.053 | 0.178 | 0.050 | 0.014 |
| −xy | −0.006 | −0.017 | −0.016 | −0.018 | 0.052 | −0.176 | 0.050 | 0.014 |

Each column of the stiffness is the difference between two such stresses over 0.012. So C₁₁ = (0.910 − (−0.948))/0.012 = 154.8 GPa. Making the matrix symmetric and giving it the relaxed structure's symmetry changes no entry by more than 0.1 GPa.

| C (GPa) | xx | yy | zz | yz | xz | xy |
| --- | --- | --- | --- | --- | --- | --- |
| xx | 154.8 | 33.2 | 44.3 | −4.7 | 0.5 | 0.9 |
| yy | 33.2 | 122.5 | 35.4 | 7.4 | 0.7 | 2.1 |
| zz | 44.3 | 35.4 | 120.8 | −7.0 | −0.8 | 2.4 |
| yz | −4.7 | 7.4 | −7.0 | 21.4 | 0.7 | 3.0 |
| xz | 0.5 | 0.7 | −0.8 | 0.7 | 40.4 | −8.7 |
| xy | 0.9 | 2.1 | 2.4 | 3.0 | −8.7 | 29.4 |

Its least eigenvalue is 18.4 GPa, so it resists every strain. Its inverse is the compliance S, and one over the sum of S's upper left nine entries is the static bulk modulus under even pressure, 68.2 GPa.

#### Grüneisen parameters

The force constants were calculated again in each of the twelve strained cells. A mode with eigenvector e and angular frequency ω then has γᵢ = −⟨e|∂D/∂εᵢ|e⟩/(2ω²) = −∂ln ω/∂εᵢ, where D is the dynamical matrix, and its volume parameter is the mean of γ along x, y and z. The optical modes at Γ are these. Modes within 0.005 THz share their mean. No separate long-range electric term is added to the phonons, so the splitting of longitudinal from transverse optical modes is missing at Γ and rough near it.

| Mode | THz | Mostly | γ xx | γ yy | γ zz | γ volume |
| --- | --- | --- | --- | --- | --- | --- |
| 4 | 1.23 | Pb 86% | 4.94 | −0.44 | −0.34 | 1.39 |
| 5 | 1.35 | Pb 69% | −0.38 | −0.47 | 0.21 | −0.22 |
| 6 | 1.40 | Pb 84% | 1.29 | −0.16 | −0.47 | 0.22 |
| 7 | 1.45 | Pb 68% | 1.61 | 5.90 | 3.02 | 3.51 |
| 8 | 1.52 | Pb 70% | 1.11 | 3.72 | 1.31 | 2.05 |
| 9 | 1.66 | Pb 67% | 2.18 | 3.99 | 2.58 | 2.92 |
| 10 | 1.74 | Pb 68% | 4.13 | 1.30 | 0.65 | 2.03 |
| 11 | 1.77 | Pb 70% | 1.51 | 2.01 | 0.49 | 1.34 |
| 12 | 1.87 | Pb 85% | 3.28 | 1.56 | 1.63 | 2.16 |
| 13 | 1.94 | Pb 75% | 1.33 | 1.74 | 0.88 | 1.31 |
| 14 | 2.01 | Pb 60% | 0.82 | 3.26 | 1.93 | 2.00 |
| 15 | 2.11 | Pb 74% | 0.39 | 1.77 | 1.17 | 1.11 |
| 16 | 2.17 | Pb 40% | 1.36 | 1.66 | 1.41 | 1.48 |
| 17 | 2.38 | Pb 61% | 1.07 | 1.85 | 0.93 | 1.29 |
| 18 | 2.41 | Pb 83% | −1.08 | 1.47 | 0.97 | 0.45 |
| 19 | 2.49 | Pb 55% | 0.97 | 1.32 | 0.93 | 1.08 |
| 20 | 2.53 | Sr 39% | 0.92 | 0.14 | 0.60 | 0.55 |
| 21 | 2.59 | Pb 46% | 0.76 | 1.56 | 1.11 | 1.15 |
| 22 | 2.74 | Pb 56% | 0.21 | 1.14 | 0.69 | 0.68 |
| 23 | 2.83 | Pb 66% | −0.27 | 1.37 | 0.48 | 0.53 |
| 24 | 2.95 | Pb 31% | 0.34 | 0.43 | 0.61 | 0.46 |
| 25 | 3.00 | Sr 50% | 0.98 | 0.89 | 0.88 | 0.91 |
| 26 | 3.14 | Sr 32% | 0.81 | −0.12 | 0.78 | 0.49 |
| 27 | 3.26 | Pb 24% | 0.65 | −0.03 | 0.60 | 0.41 |
| 28 | 3.30 | O 36% | −0.17 | 0.77 | 0.46 | 0.35 |
| 29 | 3.42 | O 35% | 0.57 | 0.64 | 0.75 | 0.65 |
| 30 | 3.43 | Sr 32% | 0.57 | 0.64 | 0.75 | 0.65 |
| 31 | 3.56 | O 32% | 1.61 | 0.35 | 0.69 | 0.88 |
| 32 | 3.63 | Sr 37% | 0.51 | 1.29 | 0.00 | 0.60 |
| 33 | 3.65 | O 37% | 1.80 | 1.12 | 0.86 | 1.26 |
| 34 | 3.78 | O 49% | 0.99 | 1.40 | 0.64 | 1.01 |
| 35 | 3.88 | O 31% | 1.10 | 1.15 | 0.33 | 0.86 |
| 36 | 4.03 | O 44% | 0.59 | 1.00 | 0.63 | 0.74 |
| 37 | 4.12 | O 43% | 1.68 | 0.63 | 0.47 | 0.93 |
| 38 | 4.14 | O 53% | 1.21 | 0.24 | 0.50 | 0.65 |
| 39 | 4.22 | O 45% | 1.46 | 0.78 | 0.94 | 1.06 |
| 40 | 4.25 | O 48% | 0.89 | 0.38 | 0.51 | 0.59 |
| 41 | 4.39 | O 47% | 1.58 | 0.63 | 0.16 | 0.79 |
| 42 | 4.43 | O 41% | 0.57 | −0.03 | 0.22 | 0.25 |
| 43 | 4.56 | O 47% | 1.66 | 1.07 | 0.81 | 1.18 |
| 44 | 4.69 | O 49% | 0.97 | 1.73 | 0.50 | 1.07 |
| 45 | 4.77 | O 55% | 0.92 | 0.82 | 0.37 | 0.70 |
| 46 | 4.92 | O 59% | 1.17 | 0.94 | 0.94 | 1.02 |
| 47 | 5.01 | O 55% | 1.77 | 0.94 | 1.40 | 1.37 |
| 48 | 5.11 | O 56% | 1.28 | 0.76 | 1.57 | 1.20 |
| 49 | 5.24 | O 49% | 1.53 | 0.73 | 0.92 | 1.06 |
| 50 | 5.26 | O 56% | 1.33 | 1.15 | 1.37 | 1.28 |
| 51 | 5.30 | O 58% | 1.46 | 1.50 | 2.26 | 1.74 |
| 52 | 5.52 | Sr 50% | 1.49 | 0.61 | 1.09 | 1.06 |
| 53 | 5.64 | O 49% | 1.37 | 1.02 | 1.64 | 1.34 |
| 54 | 5.69 | O 65% | 1.04 | 0.65 | 1.47 | 1.05 |
| 55 | 5.72 | O 50% | 1.47 | 0.82 | 1.56 | 1.28 |
| 56 | 5.81 | O 53% | 1.41 | 0.58 | 1.83 | 1.27 |
| 57 | 5.96 | O 65% | 1.59 | 0.62 | 1.58 | 1.26 |
| 58 | 6.11 | O 58% | 1.06 | 0.85 | 1.62 | 1.18 |
| 59 | 6.20 | O 70% | 1.13 | 0.68 | 1.29 | 1.03 |
| 60 | 6.28 | O 65% | 1.57 | 0.45 | 1.70 | 1.24 |
| 61 | 6.36 | O 75% | 0.91 | 0.51 | 0.90 | 0.77 |
| 62 | 6.46 | O 72% | 1.18 | 0.42 | 1.31 | 0.97 |
| 63 | 6.56 | O 80% | 0.81 | 0.23 | 0.42 | 0.49 |
| 64 | 6.72 | O 71% | 1.28 | 0.44 | 1.00 | 0.91 |
| 65 | 6.83 | O 63% | 0.61 | 1.00 | 0.96 | 0.86 |
| 66 | 7.00 | O 79% | 0.73 | 0.13 | 0.81 | 0.56 |
| 67 | 7.12 | O 73% | 0.81 | 0.51 | 1.55 | 0.96 |
| 68 | 7.17 | O 79% | 1.19 | 0.65 | 1.47 | 1.10 |
| 69 | 7.43 | O 74% | 1.37 | 0.22 | 1.26 | 0.95 |
| 70 | 7.58 | O 81% | 0.95 | −0.31 | 0.44 | 0.36 |
| 71 | 7.65 | O 81% | 1.13 | 0.11 | 0.87 | 0.70 |
| 72 | 8.08 | O 85% | 0.57 | 0.28 | 0.42 | 0.42 |
| 73 | 8.43 | O 87% | 0.81 | 0.62 | 0.59 | 0.67 |
| 74 | 8.44 | O 89% | 0.39 | 0.01 | 0.16 | 0.19 |
| 75 | 8.46 | O 86% | 0.80 | 0.15 | 0.36 | 0.44 |
| 76 | 8.57 | O 88% | 0.64 | 0.01 | 0.42 | 0.36 |
| 77 | 8.75 | O 86% | 0.82 | 0.49 | 0.69 | 0.67 |
| 78 | 8.78 | O 92% | 0.52 | 0.21 | 0.30 | 0.34 |
| 79 | 8.84 | O 92% | 1.04 | 0.15 | 0.49 | 0.56 |
| 80 | 8.93 | O 89% | 1.07 | 0.93 | 0.60 | 0.87 |
| 81 | 9.02 | O 92% | 0.75 | 0.68 | 0.53 | 0.65 |
| 82 | 9.11 | O 86% | 0.45 | 0.36 | 0.53 | 0.44 |
| 83 | 9.19 | O 93% | 0.63 | 0.35 | 0.43 | 0.47 |
| 84 | 9.26 | O 88% | 0.55 | 0.71 | 0.34 | 0.54 |
| 85 | 9.36 | O 92% | 1.22 | 0.96 | 0.84 | 1.01 |
| 86 | 9.52 | O 87% | 0.89 | 0.74 | 0.45 | 0.69 |
| 87 | 9.67 | O 91% | 1.04 | 0.95 | 0.69 | 0.89 |
| 88 | 9.76 | O 87% | 1.18 | 0.53 | 0.74 | 0.82 |
| 89 | 9.92 | O 90% | 1.17 | 0.91 | 0.75 | 0.94 |
| 90 | 9.95 | O 89% | 1.08 | 0.66 | 0.70 | 0.81 |
| 91 | 10.08 | O 91% | 1.27 | 0.61 | 0.61 | 0.83 |
| 92 | 10.47 | O 93% | 1.32 | 0.84 | 0.78 | 0.98 |
| 93 | 10.93 | O 80% | 0.19 | −0.06 | 0.28 | 0.14 |
| 94 | 11.05 | O 79% | 0.34 | 0.12 | 0.30 | 0.25 |
| 95 | 11.29 | O 78% | 0.27 | 0.18 | 0.40 | 0.28 |
| 96 | 11.37 | O 83% | 0.33 | 0.27 | 0.21 | 0.27 |
| 97 | 11.50 | O 82% | 0.47 | −0.07 | 0.19 | 0.20 |
| 98 | 11.56 | O 86% | 0.17 | 0.06 | 0.21 | 0.15 |
| 99 | 11.72 | O 79% | 0.40 | −0.13 | 0.10 | 0.12 |
| 100 | 11.77 | O 82% | 0.41 | −0.14 | 0.02 | 0.10 |
| 101 | 12.15 | O 73% | 0.36 | 0.19 | 0.46 | 0.34 |
| 102 | 12.22 | O 69% | 0.21 | 0.27 | 0.35 | 0.28 |
| 103 | 12.39 | O 68% | 0.36 | −0.01 | 0.22 | 0.19 |
| 104 | 12.79 | O 79% | −0.01 | 0.42 | 0.51 | 0.30 |
| 105 | 12.97 | O 65% | 0.08 | 0.10 | 0.35 | 0.18 |
| 106 | 13.16 | O 70% | 0.11 | 0.38 | 0.48 | 0.32 |
| 107 | 13.55 | O 64% | 0.15 | 0.08 | 0.34 | 0.19 |
| 108 | 13.63 | O 72% | 0.16 | 0.17 | 0.40 | 0.24 |
| 109 | 13.66 | O 64% | 0.20 | 0.11 | 0.26 | 0.19 |
| 110 | 13.68 | O 72% | 0.26 | 0.16 | 0.42 | 0.28 |
| 111 | 13.71 | O 70% | 0.18 | 0.16 | 0.35 | 0.23 |
| 112 | 13.77 | O 74% | 0.17 | 0.02 | 0.31 | 0.17 |
| 113 | 13.91 | O 70% | 0.21 | 0.00 | 0.33 | 0.18 |
| 114 | 13.93 | O 75% | 0.12 | −0.13 | 0.23 | 0.07 |
| 115 | 14.06 | O 74% | 0.28 | 0.01 | 0.21 | 0.17 |
| 116 | 14.14 | O 72% | 0.27 | 0.10 | 0.27 | 0.22 |
| 117 | 14.17 | O 73% | 0.20 | −0.05 | 0.17 | 0.11 |
| 118 | 14.40 | O 81% | 0.32 | 0.06 | 0.17 | 0.18 |
| 119 | 14.48 | O 75% | 0.25 | 0.07 | 0.25 | 0.19 |
| 120 | 14.67 | O 80% | 0.27 | 0.08 | 0.27 | 0.21 |
| 121 | 14.71 | O 82% | 0.29 | 0.07 | 0.24 | 0.20 |
| 122 | 14.74 | O 78% | 0.30 | 0.11 | 0.30 | 0.23 |
| 123 | 14.81 | O 90% | 0.25 | 0.14 | 0.12 | 0.17 |
| 124 | 14.92 | O 82% | 0.07 | 0.17 | −0.04 | 0.07 |
| 125 | 15.04 | O 81% | 0.05 | 0.21 | −0.01 | 0.08 |
| 126 | 15.16 | O 87% | 0.31 | 0.29 | 0.28 | 0.29 |
| 127 | 15.30 | O 80% | 0.06 | 0.26 | 0.00 | 0.11 |
| 128 | 15.39 | O 86% | 0.04 | 0.27 | 0.09 | 0.13 |
| 129 | 17.23 | O 72% | 0.25 | 0.06 | 0.20 | 0.17 |
| 130 | 17.37 | O 69% | 0.28 | 0.04 | 0.22 | 0.18 |
| 131 | 17.43 | O 71% | 0.25 | 0.06 | 0.18 | 0.17 |
| 132 | 17.66 | O 74% | 0.30 | 0.09 | 0.20 | 0.20 |
| 133 | 19.67 | O 80% | 0.26 | 0.44 | 0.06 | 0.25 |
| 134 | 19.82 | O 80% | 0.44 | 0.35 | 0.04 | 0.28 |
| 135 | 19.95 | O 80% | 0.37 | 0.35 | 0.07 | 0.27 |
| 136 | 20.11 | O 83% | 0.44 | 0.33 | 0.11 | 0.29 |
| 137 | 20.84 | Si 52% | −0.10 | 0.59 | 0.08 | 0.19 |
| 138 | 21.15 | Si 52% | −0.08 | 0.31 | 0.09 | 0.11 |
| 139 | 22.07 | O 52% | 0.65 | 0.01 | −0.04 | 0.21 |
| 140 | 22.09 | Si 50% | 0.78 | 0.03 | −0.01 | 0.27 |
| 141 | 22.31 | O 51% | 0.07 | 0.39 | 0.01 | 0.16 |
| 142 | 22.57 | O 54% | 0.58 | −0.07 | 0.06 | 0.19 |
| 143 | 22.61 | O 57% | 0.49 | −0.09 | 0.04 | 0.14 |
| 144 | 22.77 | O 54% | 0.15 | 0.30 | 0.09 | 0.18 |
| 145 | 26.09 | O 80% | 0.15 | 0.37 | −0.19 | 0.11 |
| 146 | 26.13 | O 78% | 0.17 | 0.28 | −0.27 | 0.06 |
| 147 | 26.49 | O 77% | 0.65 | 0.25 | 0.00 | 0.30 |
| 148 | 26.55 | O 77% | 0.66 | 0.22 | 0.01 | 0.30 |
| 149 | 27.13 | O 70% | 0.38 | 0.40 | 0.64 | 0.48 |
| 150 | 27.18 | O 71% | 0.74 | 0.33 | 0.69 | 0.59 |
| 151 | 27.27 | O 66% | 0.33 | 0.38 | 0.63 | 0.45 |
| 152 | 27.37 | O 67% | 0.41 | 0.41 | 0.63 | 0.48 |
| 153 | 27.48 | O 68% | 0.38 | 0.34 | 0.58 | 0.43 |
| 154 | 27.56 | O 68% | 0.43 | 0.37 | 0.59 | 0.46 |
| 155 | 27.81 | O 69% | 0.33 | 0.37 | 0.50 | 0.40 |
| 156 | 28.03 | O 73% | 0.55 | 0.34 | 0.35 | 0.41 |
| 157 | 28.11 | O 71% | 0.42 | 0.29 | 0.42 | 0.38 |
| 158 | 28.33 | O 61% | 0.47 | 0.41 | 0.48 | 0.46 |
| 159 | 28.36 | O 67% | 0.43 | 0.33 | 0.29 | 0.35 |
| 160 | 28.39 | O 69% | 0.50 | 0.25 | 0.28 | 0.34 |
| 161 | 28.43 | O 75% | 0.21 | 0.28 | −0.06 | 0.15 |
| 162 | 28.63 | O 68% | 0.50 | 0.28 | 0.30 | 0.36 |
| 163 | 28.66 | O 62% | 0.40 | 0.34 | 0.43 | 0.39 |
| 164 | 28.67 | O 71% | 0.27 | 0.23 | 0.15 | 0.22 |
| 165 | 28.78 | O 64% | 0.30 | 0.30 | 0.36 | 0.32 |
| 166 | 28.92 | O 64% | 0.49 | 0.32 | 0.34 | 0.38 |
| 167 | 28.95 | O 72% | 0.26 | 0.25 | 0.20 | 0.24 |
| 168 | 29.01 | O 73% | 0.34 | 0.30 | 0.11 | 0.25 |
| 169 | 29.08 | O 72% | 0.28 | 0.18 | 0.09 | 0.18 |
| 170 | 29.19 | O 65% | 0.42 | 0.25 | 0.24 | 0.30 |
| 171 | 29.32 | O 62% | 0.48 | 0.23 | 0.33 | 0.35 |
| 172 | 29.45 | O 59% | 0.32 | 0.41 | 0.45 | 0.40 |
| 173 | 29.68 | O 56% | 0.45 | 0.46 | 0.50 | 0.47 |
| 174 | 29.81 | O 59% | 0.50 | 0.36 | 0.47 | 0.44 |
| 175 | 30.15 | O 60% | 0.57 | 0.32 | 0.47 | 0.46 |
| 176 | 30.27 | O 55% | 0.45 | 0.41 | 0.56 | 0.47 |
| 177 | 30.39 | O 59% | 0.66 | 0.33 | 0.52 | 0.51 |
| 178 | 30.59 | O 56% | 0.49 | 0.33 | 0.39 | 0.41 |
| 179 | 30.85 | O 56% | 0.44 | 0.43 | 0.48 | 0.45 |
| 180 | 32.05 | O 54% | 0.45 | 0.44 | 0.54 | 0.48 |

Over the whole mesh, with the branches numbered by frequency at each wave vector:

| Branch | Range (THz) | Mean γ | Its standard deviation | Heat capacity at 300 K (k) | Mostly |
| --- | --- | --- | --- | --- | --- |
| 1 | 0.30 to 1.34 | 1.22 | 0.61 | 0.998 | Pb 60% |
| 2 | 0.33 to 1.39 | 1.72 | 0.74 | 0.997 | Pb 66% |
| 3 | 0.54 to 1.48 | 1.37 | 0.60 | 0.996 | Pb 72% |
| 4 | 1.16 to 1.56 | 1.58 | 0.55 | 0.996 | Pb 73% |
| 5 | 1.25 to 1.62 | 1.59 | 0.63 | 0.995 | Pb 71% |
| 6 | 1.37 to 1.65 | 1.46 | 0.56 | 0.995 | Pb 76% |
| 7 | 1.45 to 1.71 | 1.66 | 0.66 | 0.995 | Pb 75% |
| 8 | 1.54 to 1.78 | 1.68 | 0.54 | 0.994 | Pb 74% |
| 9 | 1.65 to 1.85 | 1.71 | 0.51 | 0.993 | Pb 72% |
| 10 | 1.73 to 1.90 | 1.54 | 0.50 | 0.993 | Pb 74% |
| 11 | 1.79 to 1.97 | 1.56 | 0.54 | 0.992 | Pb 72% |
| 12 | 1.85 to 2.03 | 1.75 | 0.75 | 0.992 | Pb 69% |
| 13 | 1.91 to 2.11 | 1.50 | 0.47 | 0.991 | Pb 72% |
| 14 | 2.00 to 2.15 | 1.85 | 0.60 | 0.991 | Pb 64% |
| 15 | 2.10 to 2.28 | 1.39 | 0.42 | 0.990 | Pb 65% |
| 16 | 2.18 to 2.38 | 1.39 | 0.43 | 0.989 | Pb 63% |
| 17 | 2.26 to 2.45 | 0.79 | 0.18 | 0.988 | Pb 62% |
| 18 | 2.32 to 2.54 | 0.89 | 0.26 | 0.987 | Pb 57% |
| 19 | 2.45 to 2.60 | 0.97 | 0.19 | 0.987 | Pb 51% |
| 20 | 2.52 to 2.68 | 0.99 | 0.25 | 0.986 | Pb 43% |
| 21 | 2.57 to 2.77 | 1.01 | 0.23 | 0.985 | Pb 38% |
| 22 | 2.68 to 2.84 | 0.98 | 0.35 | 0.984 | Pb 43% |
| 23 | 2.80 to 2.92 | 1.06 | 0.30 | 0.983 | Pb 39% |
| 24 | 2.87 to 3.04 | 1.12 | 0.22 | 0.982 | Sr 34% |
| 25 | 2.98 to 3.18 | 1.11 | 0.24 | 0.980 | Sr 29% |
| 26 | 3.06 to 3.22 | 0.94 | 0.30 | 0.979 | Sr 27% |
| 27 | 3.16 to 3.35 | 0.86 | 0.28 | 0.978 | O 31% |
| 28 | 3.26 to 3.43 | 0.76 | 0.23 | 0.977 | O 30% |
| 29 | 3.34 to 3.49 | 0.72 | 0.21 | 0.975 | O 31% |
| 30 | 3.43 to 3.57 | 0.73 | 0.21 | 0.974 | Sr 31% |
| 31 | 3.50 to 3.68 | 0.82 | 0.15 | 0.973 | Sr 33% |
| 32 | 3.56 to 3.76 | 0.83 | 0.21 | 0.972 | O 34% |
| 33 | 3.68 to 3.84 | 0.79 | 0.15 | 0.971 | Sr 33% |
| 34 | 3.74 to 3.90 | 0.88 | 0.18 | 0.969 | O 35% |
| 35 | 3.82 to 3.98 | 0.85 | 0.16 | 0.968 | O 36% |
| 36 | 3.90 to 4.06 | 0.79 | 0.18 | 0.967 | O 42% |
| 37 | 4.01 to 4.14 | 0.76 | 0.19 | 0.966 | O 43% |
| 38 | 4.07 to 4.19 | 0.77 | 0.16 | 0.964 | O 46% |
| 39 | 4.16 to 4.32 | 0.84 | 0.14 | 0.963 | O 44% |
| 40 | 4.23 to 4.40 | 0.87 | 0.20 | 0.961 | O 46% |
| 41 | 4.30 to 4.50 | 0.87 | 0.17 | 0.959 | O 51% |
| 42 | 4.38 to 4.65 | 0.97 | 0.17 | 0.957 | O 49% |
| 43 | 4.44 to 4.75 | 0.87 | 0.20 | 0.955 | O 54% |
| 44 | 4.64 to 4.92 | 0.96 | 0.16 | 0.952 | O 54% |
| 45 | 4.73 to 5.03 | 0.89 | 0.23 | 0.951 | O 52% |
| 46 | 4.84 to 5.07 | 0.98 | 0.22 | 0.949 | O 54% |
| 47 | 4.99 to 5.16 | 0.97 | 0.21 | 0.947 | O 55% |
| 48 | 5.10 to 5.26 | 1.16 | 0.19 | 0.945 | O 54% |
| 49 | 5.19 to 5.31 | 1.15 | 0.17 | 0.943 | O 52% |
| 50 | 5.24 to 5.38 | 1.11 | 0.18 | 0.942 | O 52% |
| 51 | 5.30 to 5.45 | 1.12 | 0.15 | 0.940 | O 52% |
| 52 | 5.40 to 5.54 | 1.16 | 0.14 | 0.938 | O 51% |
| 53 | 5.49 to 5.67 | 1.15 | 0.16 | 0.936 | O 58% |
| 54 | 5.62 to 5.76 | 1.11 | 0.15 | 0.934 | O 59% |
| 55 | 5.70 to 5.93 | 1.22 | 0.16 | 0.932 | O 60% |
| 56 | 5.79 to 6.02 | 1.11 | 0.12 | 0.929 | O 61% |
| 57 | 5.96 to 6.15 | 1.15 | 0.09 | 0.925 | O 64% |
| 58 | 6.05 to 6.34 | 1.07 | 0.12 | 0.922 | O 66% |
| 59 | 6.15 to 6.39 | 1.10 | 0.10 | 0.920 | O 64% |
| 60 | 6.26 to 6.50 | 1.19 | 0.11 | 0.917 | O 62% |
| 61 | 6.38 to 6.60 | 1.05 | 0.11 | 0.914 | O 64% |
| 62 | 6.47 to 6.70 | 0.92 | 0.15 | 0.912 | O 69% |
| 63 | 6.58 to 6.79 | 0.91 | 0.15 | 0.909 | O 71% |
| 64 | 6.73 to 6.89 | 0.97 | 0.17 | 0.906 | O 72% |
| 65 | 6.83 to 6.99 | 0.97 | 0.16 | 0.904 | O 71% |
| 66 | 6.95 to 7.07 | 0.93 | 0.19 | 0.901 | O 73% |
| 67 | 7.04 to 7.25 | 0.91 | 0.17 | 0.899 | O 75% |
| 68 | 7.18 to 7.44 | 0.95 | 0.19 | 0.894 | O 76% |
| 69 | 7.26 to 7.58 | 0.76 | 0.11 | 0.890 | O 79% |
| 70 | 7.50 to 7.78 | 0.63 | 0.12 | 0.884 | O 79% |
| 71 | 7.65 to 8.13 | 0.53 | 0.13 | 0.879 | O 80% |
| 72 | 7.82 to 8.23 | 0.44 | 0.08 | 0.874 | O 82% |
| 73 | 8.22 to 8.46 | 0.54 | 0.08 | 0.864 | O 87% |
| 74 | 8.27 to 8.59 | 0.37 | 0.16 | 0.861 | O 88% |
| 75 | 8.43 to 8.71 | 0.40 | 0.10 | 0.857 | O 88% |
| 76 | 8.58 to 8.77 | 0.35 | 0.08 | 0.854 | O 88% |
| 77 | 8.67 to 8.86 | 0.47 | 0.14 | 0.851 | O 89% |
| 78 | 8.76 to 9.01 | 0.47 | 0.10 | 0.848 | O 89% |
| 79 | 8.83 to 9.12 | 0.51 | 0.09 | 0.845 | O 89% |
| 80 | 8.90 to 9.18 | 0.55 | 0.16 | 0.843 | O 88% |
| 81 | 8.99 to 9.27 | 0.57 | 0.11 | 0.840 | O 87% |
| 82 | 9.09 to 9.36 | 0.59 | 0.12 | 0.837 | O 89% |
| 83 | 9.16 to 9.42 | 0.53 | 0.12 | 0.835 | O 88% |
| 84 | 9.25 to 9.49 | 0.60 | 0.13 | 0.833 | O 87% |
| 85 | 9.34 to 9.56 | 0.66 | 0.12 | 0.830 | O 89% |
| 86 | 9.46 to 9.65 | 0.73 | 0.09 | 0.826 | O 90% |
| 87 | 9.60 to 9.75 | 0.83 | 0.10 | 0.822 | O 90% |
| 88 | 9.69 to 9.85 | 0.82 | 0.15 | 0.819 | O 91% |
| 89 | 9.79 to 9.93 | 0.90 | 0.11 | 0.816 | O 91% |
| 90 | 9.90 to 10.05 | 0.82 | 0.08 | 0.812 | O 91% |
| 91 | 9.99 to 10.26 | 0.93 | 0.11 | 0.807 | O 91% |
| 92 | 10.16 to 10.54 | 0.97 | 0.04 | 0.799 | O 93% |
| 93 | 10.72 to 11.00 | 0.16 | 0.02 | 0.782 | O 82% |
| 94 | 10.83 to 11.11 | 0.21 | 0.04 | 0.778 | O 81% |
| 95 | 10.92 to 11.31 | 0.21 | 0.04 | 0.774 | O 83% |
| 96 | 11.00 to 11.39 | 0.23 | 0.05 | 0.770 | O 82% |
| 97 | 11.05 to 11.52 | 0.22 | 0.06 | 0.767 | O 83% |
| 98 | 11.19 to 11.61 | 0.15 | 0.05 | 0.764 | O 81% |
| 99 | 11.33 to 11.82 | 0.19 | 0.03 | 0.758 | O 78% |
| 100 | 11.49 to 11.94 | 0.15 | 0.03 | 0.753 | O 78% |
| 101 | 11.94 to 12.17 | 0.29 | 0.07 | 0.740 | O 74% |
| 102 | 12.08 to 12.33 | 0.23 | 0.06 | 0.735 | O 70% |
| 103 | 12.13 to 12.42 | 0.20 | 0.04 | 0.731 | O 69% |
| 104 | 12.32 to 12.81 | 0.28 | 0.02 | 0.722 | O 77% |
| 105 | 12.89 to 13.10 | 0.17 | 0.02 | 0.707 | O 64% |
| 106 | 13.09 to 13.22 | 0.27 | 0.05 | 0.700 | O 66% |
| 107 | 13.24 to 13.56 | 0.23 | 0.04 | 0.691 | O 66% |
| 108 | 13.32 to 13.65 | 0.21 | 0.02 | 0.687 | O 66% |
| 109 | 13.56 to 13.73 | 0.19 | 0.04 | 0.682 | O 70% |
| 110 | 13.68 to 13.77 | 0.21 | 0.03 | 0.679 | O 72% |
| 111 | 13.73 to 13.88 | 0.22 | 0.03 | 0.676 | O 73% |
| 112 | 13.79 to 13.94 | 0.24 | 0.04 | 0.674 | O 74% |
| 113 | 13.86 to 14.00 | 0.22 | 0.06 | 0.671 | O 75% |
| 114 | 13.93 to 14.09 | 0.21 | 0.05 | 0.668 | O 77% |
| 115 | 14.06 to 14.24 | 0.20 | 0.06 | 0.663 | O 79% |
| 116 | 14.14 to 14.34 | 0.21 | 0.04 | 0.660 | O 79% |
| 117 | 14.18 to 14.49 | 0.18 | 0.03 | 0.655 | O 80% |
| 118 | 14.36 to 14.67 | 0.17 | 0.03 | 0.649 | O 81% |
| 119 | 14.48 to 14.75 | 0.15 | 0.04 | 0.646 | O 81% |
| 120 | 14.63 to 14.80 | 0.15 | 0.05 | 0.642 | O 83% |
| 121 | 14.70 to 14.94 | 0.19 | 0.03 | 0.639 | O 84% |
| 122 | 14.75 to 15.03 | 0.16 | 0.03 | 0.635 | O 83% |
| 123 | 14.81 to 15.25 | 0.15 | 0.04 | 0.631 | O 81% |
| 124 | 14.93 to 15.33 | 0.16 | 0.05 | 0.627 | O 81% |
| 125 | 15.06 to 15.41 | 0.23 | 0.04 | 0.624 | O 83% |
| 126 | 15.17 to 15.57 | 0.17 | 0.03 | 0.618 | O 81% |
| 127 | 15.29 to 15.68 | 0.18 | 0.03 | 0.615 | O 82% |
| 128 | 15.38 to 15.81 | 0.19 | 0.05 | 0.611 | O 82% |
| 129 | 17.12 to 17.32 | 0.17 | 0.01 | 0.551 | O 71% |
| 130 | 17.17 to 17.40 | 0.16 | 0.01 | 0.548 | O 69% |
| 131 | 17.23 to 17.49 | 0.18 | 0.01 | 0.545 | O 69% |
| 132 | 17.33 to 17.67 | 0.18 | 0.02 | 0.540 | O 69% |
| 133 | 19.64 to 19.71 | 0.26 | 0.01 | 0.465 | O 81% |
| 134 | 19.79 to 19.87 | 0.27 | 0.00 | 0.460 | O 81% |
| 135 | 19.88 to 20.08 | 0.28 | 0.01 | 0.456 | O 81% |
| 136 | 19.96 to 20.18 | 0.27 | 0.01 | 0.452 | O 83% |
| 137 | 20.86 to 21.51 | 0.18 | 0.01 | 0.415 | Si 52% |
| 138 | 21.17 to 21.87 | 0.15 | 0.03 | 0.406 | Si 51% |
| 139 | 21.80 to 22.24 | 0.21 | 0.02 | 0.388 | O 51% |
| 140 | 21.95 to 22.33 | 0.22 | 0.03 | 0.385 | O 51% |
| 141 | 22.18 to 22.42 | 0.20 | 0.03 | 0.380 | O 52% |
| 142 | 22.47 to 22.73 | 0.17 | 0.01 | 0.372 | O 53% |
| 143 | 22.61 to 22.85 | 0.16 | 0.01 | 0.368 | O 56% |
| 144 | 22.65 to 23.06 | 0.17 | 0.01 | 0.366 | O 55% |
| 145 | 26.07 to 26.12 | 0.10 | 0.01 | 0.277 | O 79% |
| 146 | 26.13 to 26.17 | 0.07 | 0.01 | 0.275 | O 79% |
| 147 | 26.48 to 26.51 | 0.30 | 0.00 | 0.267 | O 77% |
| 148 | 26.53 to 26.55 | 0.30 | 0.00 | 0.266 | O 77% |
| 149 | 27.07 to 27.22 | 0.51 | 0.02 | 0.252 | O 67% |
| 150 | 27.14 to 27.30 | 0.48 | 0.04 | 0.250 | O 69% |
| 151 | 27.26 to 27.39 | 0.49 | 0.02 | 0.248 | O 68% |
| 152 | 27.37 to 27.47 | 0.47 | 0.02 | 0.246 | O 68% |
| 153 | 27.43 to 27.50 | 0.44 | 0.01 | 0.244 | O 70% |
| 154 | 27.49 to 27.63 | 0.43 | 0.01 | 0.242 | O 71% |
| 155 | 27.67 to 27.82 | 0.40 | 0.01 | 0.238 | O 71% |
| 156 | 27.89 to 28.09 | 0.38 | 0.03 | 0.233 | O 72% |
| 157 | 28.04 to 28.20 | 0.43 | 0.03 | 0.231 | O 73% |
| 158 | 28.17 to 28.38 | 0.35 | 0.06 | 0.227 | O 70% |
| 159 | 28.27 to 28.43 | 0.33 | 0.05 | 0.225 | O 69% |
| 160 | 28.40 to 28.51 | 0.28 | 0.06 | 0.223 | O 71% |
| 161 | 28.47 to 28.59 | 0.31 | 0.06 | 0.222 | O 69% |
| 162 | 28.56 to 28.66 | 0.32 | 0.06 | 0.220 | O 67% |
| 163 | 28.63 to 28.73 | 0.34 | 0.05 | 0.219 | O 65% |
| 164 | 28.68 to 28.86 | 0.35 | 0.04 | 0.217 | O 65% |
| 165 | 28.78 to 28.92 | 0.35 | 0.03 | 0.215 | O 65% |
| 166 | 28.88 to 28.98 | 0.33 | 0.04 | 0.213 | O 67% |
| 167 | 28.97 to 29.08 | 0.28 | 0.03 | 0.212 | O 71% |
| 168 | 29.04 to 29.19 | 0.29 | 0.04 | 0.210 | O 69% |
| 169 | 29.15 to 29.40 | 0.32 | 0.03 | 0.207 | O 64% |
| 170 | 29.24 to 29.73 | 0.37 | 0.05 | 0.203 | O 62% |
| 171 | 29.34 to 29.77 | 0.42 | 0.03 | 0.200 | O 60% |
| 172 | 29.48 to 29.88 | 0.41 | 0.03 | 0.197 | O 60% |
| 173 | 29.72 to 30.02 | 0.41 | 0.04 | 0.195 | O 60% |
| 174 | 29.83 to 30.19 | 0.43 | 0.03 | 0.192 | O 58% |
| 175 | 30.07 to 30.38 | 0.43 | 0.04 | 0.189 | O 58% |
| 176 | 30.28 to 30.55 | 0.45 | 0.03 | 0.185 | O 57% |
| 177 | 30.39 to 30.82 | 0.39 | 0.03 | 0.181 | O 57% |
| 178 | 30.60 to 31.03 | 0.42 | 0.03 | 0.177 | O 57% |
| 179 | 30.85 to 31.92 | 0.38 | 0.07 | 0.170 | O 58% |
| 180 | 31.42 to 32.30 | 0.43 | 0.02 | 0.162 | O 55% |

#### Expansion to first order

Warming at a fixed cell builds up a thermal pressure, positive in compression, whose slope with temperature is Σ c·γᵢ/V over the modes, where c is a mode's heat capacity. Letting the cell yield turns that into α = S·Σ c·γ/V. At 300 K, Cv = 2.0904 k per atom and V = 13.787 Å³ per atom, so Cv/V = 2.0934 MPa/K.

| Direction | γ, weighted by heat capacity | Thermal pressure's slope (MPa/K) | α (10⁻⁶/K) |
| --- | --- | --- | --- |
| xx | 0.864 | 1.809 | 8.41 |
| yy | 0.700 | 1.465 | 6.94 |
| zz | 0.687 | 1.439 | 7.55 |
| yz | 0.086 | 0.180 | 11.28 |
| xz | −0.015 | −0.032 | −2.46 |
| xy | −0.047 | −0.098 | −6.57 |

The first three add up to a volume coefficient of 22.9×10⁻⁶/K, and the shears are engineering strains. The tensor's principal values are 1.2, 7.1, 14.6×10⁻⁶/K. Zero-point motion alone swells the static cell by 0.55% in volume. The heat capacity at constant pressure adds T·V·α·C·α, which is 0.0117 k per atom at 300 K.

| T (K) | γ = αBV/Cv | α along a (10⁻⁶/K) | along b | along c | α volume | Volume over the static one (%) | Cp (J/(K mol of atoms)) |
| --- | --- | --- | --- | --- | --- | --- | --- |
| 30 | 1.400 | 1.31 | 2.38 | −0.33 | 4.51 | 0.553 | 1.825 |
| 40 | 1.307 | 1.95 | 3.39 | −0.16 | 6.61 | 0.558 | 2.865 |
| 50 | 1.239 | 2.57 | 4.19 | 0.13 | 8.47 | 0.566 | 3.871 |
| 75 | 1.126 | 3.98 | 5.49 | 1.00 | 12.24 | 0.592 | 6.160 |
| 100 | 1.041 | 5.08 | 6.25 | 1.77 | 14.97 | 0.626 | 8.152 |
| 125 | 0.973 | 5.90 | 6.74 | 2.37 | 16.96 | 0.666 | 9.886 |
| 150 | 0.918 | 6.52 | 7.08 | 2.83 | 18.43 | 0.710 | 11.396 |
| 200 | 0.838 | 7.39 | 7.55 | 3.46 | 20.48 | 0.808 | 13.892 |
| 250 | 0.783 | 7.98 | 7.87 | 3.88 | 21.87 | 0.914 | 15.877 |
| 300 | 0.746 | 8.42 | 8.13 | 4.19 | 22.91 | 1.026 | 17.478 |
| 350 | 0.719 | 8.75 | 8.33 | 4.43 | 23.70 | 1.143 | 18.770 |
| 400 | 0.700 | 9.01 | 8.50 | 4.61 | 24.33 | 1.263 | 19.810 |
| 450 | 0.686 | 9.22 | 8.63 | 4.76 | 24.83 | 1.386 | 20.650 |
| 500 | 0.676 | 9.38 | 8.74 | 4.88 | 25.23 | 1.511 | 21.331 |
| 600 | 0.661 | 9.61 | 8.90 | 5.05 | 25.81 | 1.766 | 22.348 |
| 700 | 0.652 | 9.77 | 9.01 | 5.17 | 26.20 | 2.027 | 23.052 |
| 800 | 0.646 | 9.88 | 9.09 | 5.25 | 26.48 | 2.290 | 23.561 |
| 900 | 0.641 | 9.96 | 9.14 | 5.31 | 26.68 | 2.556 | 23.941 |
| 1000 | 0.638 | 10.02 | 9.18 | 5.36 | 26.83 | 2.824 | 24.235 |

Under 30 K the mesh is too coarse for the few modes that count.

#### The quasi-harmonic approximation over volume

At each of these volumes the cell's shape and the atoms were relaxed in the static potential, and the phonons were calculated again. Energies are in meV per atom, the static one being measured from the static minimum.

| Change (%) | Volume (Å³/atom) | Static energy | Static pressure (GPa) | Lowest mode (THz) | Mean (THz) | Phonons' free energy at 0 K | 300 K | 600 K | 900 K | In the fit |
| --- | --- | --- | --- | --- | --- | --- | --- | --- | --- | --- |
| −3.5 | 13.304 | 3.97 | 2.754 | 0.30 | 13.137 | 81.49 | 51.64 | −32.65 | −151.98 | yes |
| −2.0 | 13.511 | 1.25 | 1.487 | 0.30 | 13.046 | 80.93 | 50.67 | −34.30 | −154.36 | yes |
| −1.0 | 13.649 | 0.31 | 0.713 | 0.30 | 12.989 | 80.58 | 50.04 | −35.38 | −155.91 | yes |
| 0.0 | 13.787 | 0.00 | 0.000 | 0.30 | 12.935 | 80.24 | 49.42 | −36.44 | −157.45 | yes |
| 1.0 | 13.925 | 0.28 | −0.649 | 0.30 | 12.886 | 79.94 | 48.83 | −37.45 | −158.92 | yes |
| 2.0 | 14.062 | 1.10 | −1.226 | 0.29 | 12.841 | 79.66 | 48.29 | −38.40 | −160.30 | yes |
| 3.5 | 14.269 | 3.17 | −1.961 | 0.28 | 12.785 | 79.31 | 47.61 | −39.58 | −162.00 | yes |
| 5.0 | 14.476 | 6.04 | −2.491 | 0.26 | 12.748 | 79.08 | 47.15 | −40.36 | −163.13 | yes |
| 7.0 | 14.752 | 9.25 | −2.342 | 0.22 | 12.787 | 79.33 | 47.58 | −39.60 | −162.03 | no |
| 9.5 | 15.096 | 14.71 | −2.652 | 0.15i | 12.770 | 79.22 | 47.21 | −40.27 | −163.00 | no |

Modes that are imaginary or under 0.1 THz are left out of the sums, and take their entropy with them. So the fit uses the longest run of volumes round the static one in which a real lowest mode keeps a third of its frequency, the share that is left out changes by under 0.05%, the cell relaxed, and the results lie on smooth curves.

The static energy is fitted by a third-order Birch–Murnaghan curve, which gives the calculated pressures within 0.07 GPa, and the phonons' free energy by a parabola, which misses it at 300 K by at most 0.058 meV per atom. Their sum F is least at the equilibrium volume. There B = V·∂²F/∂V², α = (∂s/∂V)/B with s the entropy, and Cp = Cv + T·V·B·α².

| T (K) | Volume (Å³/atom) | B (GPa) | α volume (10⁻⁶/K) | The same to first order | Cp (J/(K mol of atoms)) |
| --- | --- | --- | --- | --- | --- |
| 0 | 13.8573 | 67.0 | 0.0 | 0.0 | 0.000 |
| 50 | 13.8597 | 66.9 | 7.9 | 8.5 | 3.897 |
| 75 | 13.8629 | 66.8 | 11.4 | 12.2 | 6.188 |
| 100 | 13.8673 | 66.7 | 13.9 | 15.0 | 8.177 |
| 125 | 13.8726 | 66.6 | 15.7 | 17.0 | 9.909 |
| 150 | 13.8781 | 66.5 | 17.0 | 18.4 | 11.415 |
| 200 | 13.8907 | 66.4 | 18.8 | 20.5 | 13.906 |
| 250 | 13.9042 | 66.2 | 20.0 | 21.9 | 15.885 |
| 300 | 13.9185 | 66.1 | 20.8 | 22.9 | 17.480 |
| 350 | 13.9332 | 66.0 | 21.4 | 23.7 | 18.765 |
| 400 | 13.9481 | 65.9 | 21.8 | 24.3 | 19.797 |
| 450 | 13.9634 | 65.9 | 22.0 | 24.8 | 20.627 |
| 500 | 13.9789 | 65.8 | 22.2 | 25.2 | 21.299 |
| 600 | 14.0100 | 65.7 | 22.3 | 25.8 | 22.293 |
| 700 | 14.0413 | 65.7 | 22.2 | 26.2 | 22.972 |
| 800 | 14.0724 | 65.7 | 22.0 | 26.5 | 23.453 |
| 900 | 14.1031 | 65.8 | 21.6 | 26.7 | 23.804 |
| 1000 | 14.1333 | 66.0 | 21.3 | 26.8 | 24.067 |

#### Error bars

The first-order calculation was repeated with a supercell of 1260 atoms, a mesh of 6×4×4 and strains of ±1.0%. Its lowest mode is 0.31 THz. At 300 K the two runs give the following.

| Run | α along a (10⁻⁶/K) | along b | along c | α volume | γ = αBV/Cv | Static B (GPa) | Cp (J/(K mol of atoms)) | Entropy (J/(K mol of atoms)) |
| --- | --- | --- | --- | --- | --- | --- | --- | --- |
| Main | 8.42 | 8.13 | 4.19 | 22.91 | 0.75 | 68.17 | 17.48 | 20.17 |
| Repeated | 8.40 | 8.02 | 4.15 | 22.95 | 0.75 | 68.10 | 17.48 | 20.18 |

The fit over volume was repeated without an outer volume.

| Fit | B (GPa) | α volume (10⁻⁶/K) |
| --- | --- | --- |
| All volumes | 66.10 | 20.81 |
| Without the smallest | 68.00 | 20.79 |
| Without the largest | 65.55 | 21.90 |

The potential was tested against r²SCAN+rVV10 in a cell of 60 atoms of ordering F1-7, at rest and with every atom moved at random by about 0.06 Å along each axis, one way and then the opposite way. The part of the forces that changes sign is harmonic, and the part that keeps its sign is anharmonic.

| Part | DFT's rms force (eV/Å) | The potential's over DFT's, by least squares | Rms miss |
| --- | --- | --- | --- |
| Harmonic | 2.0884 | 1.01 | 2% |
| Anharmonic | 0.6613 | 1.03 | 3% |

Scaling each set of constants to match DFT gives a further row. The expansion goes as the cubic constants over the square of the harmonic ones, γ as their plain ratio, B as the harmonic ones, and the entropy as −1.5R times their logarithm.

| Value | Source | Arithmetic | Change |
| --- | --- | --- | --- |
| Volume expansion, first order (10⁻⁶/K) | supercell, mesh and strain | 22.95 − 22.91 | 0.04 |
| Volume expansion, first order (10⁻⁶/K) | the two theories | 20.81 − 22.91 | −2.10 |
| Volume expansion, first order (10⁻⁶/K) | the overall force ratio to DFT | 22.91 × (1.01²/1.03 − 1) | −0.22 |
| Volume expansion, quasi-harmonic over volume (10⁻⁶/K) | the two theories | 22.91 − 20.81 | 2.10 |
| Volume expansion, quasi-harmonic over volume (10⁻⁶/K) | the fit's range | 21.90 − 20.81 | 1.09 |
| Volume expansion, quasi-harmonic over volume (10⁻⁶/K) | the overall force ratio to DFT | 20.81 × (1.01²/1.03 − 1) | −0.20 |
| Grüneisen parameter, αBV/Cv | supercell, mesh and strain | 0.75 − 0.75 | 0.00 |
| Grüneisen parameter, αBV/Cv | the two theories | −2.10 × 0.0326, which is BV/Cv in 10⁶ K | −0.07 |
| Grüneisen parameter, αBV/Cv | the overall force ratio to DFT | 0.75 × (1.01/1.03 − 1) | −0.01 |
| Cp (J/(K mol of atoms)) | supercell, mesh and strain | 17.48 − 17.48 | 0.00 |
| Cp (J/(K mol of atoms)) | the expansion's bar | 2 × 2.11/22.91 × 0.10, which is Cp − Cv | 0.02 |
| Vibrational entropy (J/(K mol of atoms)) | supercell, mesh and strain | 20.18 − 20.17 | 0.01 |
| Vibrational entropy (J/(K mol of atoms)) | the overall force ratio to DFT | 1.5R × ln 1.01 | 0.12 |
| Static bulk modulus (GPa) | supercell, mesh and strain | 68.10 − 68.17 | −0.07 |
| Static bulk modulus (GPa) | the overall force ratio to DFT | 68.17 × (1/1.01 − 1) | −0.67 |
| Bulk modulus, quasi-harmonic over volume (GPa) | the fit's range | 68.00 − 66.10 | 1.90 |
| Bulk modulus, quasi-harmonic over volume (GPa) | the overall force ratio to DFT | 66.10 × (1/1.01 − 1) | −0.65 |

A value's bar is the root of the sum of the squares of its changes, and at least one in the last place that is printed.

### Ordering F1-13

The ordering (P-1, 60 atoms) was taken from DFT and relaxed again in the learned potential, since phonons need a structure at rest in the forces that are used. Its volume went from 13.784 to 13.756 Å³ per atom, a change of −0.2%, and the furthest that an atom moved within the cell was 0.064 Å. The conventional cell is then a = 8.419, b = 9.649 and c = 10.839 Å, with α = 107.4°, β = 90.2° and γ = 100.2°.

The force constants come from moving each of the 60 atoms of the primitive cell by ±0.02 Å along three axes, in a supercell of 2880 atoms whose shortest repeat is 36.2 Å. On a mesh of 8×6×6 wave vectors, which avoids Γ, the frequencies reach 32.40 THz and average 12.91 THz. As interpolated, the lowest is imaginary, at 0.15i THz, and the 0.00% of the modes that are imaginary or under 0.1 THz are left out of every sum.

The softest interpolated modes were calculated again in supercells that hold their wave vectors, which are given in the conventional cell's reciprocal axes.

| q | Atoms in the supercell | Lowest mode as interpolated (THz) | Calculated directly (THz) |
| --- | --- | --- | --- |
| (−1/19, −2/19, 2/19) | 1140 | 0.16i | 0.37 |

The mesh's modes are spread as follows, per atom of the crystal. Each mode is divided among the elements by their shares of its kinetic energy.

| Frequency (THz) | All | O | Si | Sr | Cd | Pb |
| --- | --- | --- | --- | --- | --- | --- |
| 0.00 to 1.08 | 0.0159 | 0.0027 | 0.0015 | 0.0017 | 0.0015 | 0.0084 |
| 1.08 to 2.16 | 0.2296 | 0.0175 | 0.0084 | 0.0108 | 0.0291 | 0.1639 |
| 2.16 to 3.24 | 0.2029 | 0.0374 | 0.0166 | 0.0442 | 0.0198 | 0.0848 |
| 3.24 to 4.32 | 0.2190 | 0.0763 | 0.0257 | 0.0680 | 0.0242 | 0.0248 |
| 4.32 to 5.40 | 0.1782 | 0.0954 | 0.0312 | 0.0312 | 0.0104 | 0.0100 |
| 5.40 to 6.48 | 0.1637 | 0.1001 | 0.0298 | 0.0243 | 0.0066 | 0.0029 |
| 6.48 to 7.56 | 0.1505 | 0.1090 | 0.0227 | 0.0140 | 0.0033 | 0.0015 |
| 7.56 to 8.64 | 0.0958 | 0.0814 | 0.0108 | 0.0014 | 0.0019 | 0.0004 |
| 8.64 to 9.72 | 0.1966 | 0.1748 | 0.0184 | 0.0015 | 0.0012 | 0.0008 |
| 9.72 to 10.80 | 0.0885 | 0.0800 | 0.0072 | 0.0005 | 0.0005 | 0.0003 |
| 10.80 to 11.88 | 0.1255 | 0.1006 | 0.0233 | 0.0008 | 0.0002 | 0.0005 |
| 11.88 to 12.96 | 0.0802 | 0.0577 | 0.0213 | 0.0003 | 0.0004 | 0.0006 |
| 12.96 to 14.04 | 0.1459 | 0.1022 | 0.0431 | 0.0002 | 0.0002 | 0.0003 |
| 14.04 to 15.12 | 0.1623 | 0.1320 | 0.0292 | 0.0005 | 0.0003 | 0.0003 |
| 15.12 to 16.20 | 0.0786 | 0.0644 | 0.0134 | 0.0003 | 0.0002 | 0.0002 |
| 16.20 to 17.28 | 0.0257 | 0.0180 | 0.0076 | 0.0000 | 0.0000 | 0.0000 |
| 17.28 to 18.36 | 0.0410 | 0.0283 | 0.0125 | 0.0000 | 0.0001 | 0.0001 |
| 19.44 to 20.52 | 0.0667 | 0.0547 | 0.0118 | 0.0001 | 0.0000 | 0.0000 |
| 20.52 to 21.60 | 0.0278 | 0.0136 | 0.0142 | 0.0000 | 0.0000 | 0.0000 |
| 21.60 to 22.68 | 0.0836 | 0.0438 | 0.0397 | 0.0000 | 0.0000 | 0.0000 |
| 22.68 to 23.76 | 0.0220 | 0.0120 | 0.0100 | 0.0000 | 0.0000 | 0.0000 |
| 24.84 to 25.92 | 0.0167 | 0.0133 | 0.0034 | 0.0000 | 0.0000 | 0.0000 |
| 25.92 to 27.00 | 0.0500 | 0.0391 | 0.0109 | 0.0000 | 0.0000 | 0.0000 |
| 27.00 to 28.08 | 0.1501 | 0.1046 | 0.0455 | 0.0000 | 0.0000 | 0.0000 |
| 28.08 to 29.16 | 0.1900 | 0.1287 | 0.0613 | 0.0000 | 0.0000 | 0.0001 |
| 29.16 to 30.24 | 0.1067 | 0.0638 | 0.0428 | 0.0000 | 0.0000 | 0.0000 |
| 30.24 to 31.32 | 0.0549 | 0.0315 | 0.0233 | 0.0000 | 0.0000 | 0.0000 |
| 31.32 to 32.40 | 0.0316 | 0.0173 | 0.0143 | 0.0000 | 0.0000 | 0.0000 |

#### Heat capacity and entropy

With x = hν/kT, a mode adds k·x²eˣ/(eˣ − 1)² to the heat capacity, k[x/(eˣ − 1) − ln(1 − e⁻ˣ)] to the entropy, and hν/2 + kT ln(1 − e⁻ˣ) to the free energy. These are averaged over the mesh, and given per atom. The mean square frequency is 256.12 THz², which corresponds to a Debye temperature of (h/k)·√(5⟨ν²⟩/3) = 992 K.

| T (K) | Free energy (meV) | Energy (meV) | Entropy (k) | Cv (k) | Cv (J/(g K)) |
| --- | --- | --- | --- | --- | --- |
| 0 | 80.11 | 80.11 | 0.0000 | 0.0000 | 0.0000 |
| 30 | 80.04 | 80.29 | 0.0991 | 0.2227 | 0.0407 |
| 40 | 79.92 | 80.54 | 0.1803 | 0.3481 | 0.0636 |
| 50 | 79.72 | 80.89 | 0.2711 | 0.4692 | 0.0857 |
| 75 | 78.88 | 82.20 | 0.5146 | 0.7439 | 0.1359 |
| 100 | 77.50 | 84.07 | 0.7621 | 0.9822 | 0.1794 |
| 125 | 75.60 | 86.41 | 1.0040 | 1.1893 | 0.2172 |
| 150 | 73.18 | 89.17 | 1.2372 | 1.3693 | 0.2501 |
| 200 | 66.90 | 95.74 | 1.6735 | 1.6665 | 0.3044 |
| 250 | 58.82 | 103.45 | 2.0717 | 1.9023 | 0.3474 |
| 300 | 49.09 | 112.07 | 2.4359 | 2.0918 | 0.3820 |
| 350 | 37.87 | 121.42 | 2.7702 | 2.2441 | 0.4099 |
| 400 | 25.26 | 131.36 | 3.0782 | 2.3661 | 0.4321 |
| 450 | 11.38 | 141.78 | 3.3627 | 2.4640 | 0.4500 |
| 500 | −3.69 | 152.57 | 3.6266 | 2.5429 | 0.4644 |
| 600 | −37.03 | 175.02 | 4.1012 | 2.6590 | 0.4856 |
| 700 | −74.20 | 198.29 | 4.5173 | 2.7377 | 0.5000 |
| 800 | −114.75 | 222.13 | 4.8867 | 2.7929 | 0.5101 |
| 900 | −158.32 | 246.38 | 5.2181 | 2.8328 | 0.5174 |
| 1000 | −204.59 | 270.92 | 5.5182 | 2.8624 | 0.5228 |

#### Stiffness

The cell was strained by ±0.6% in each of the six Voigt directions, with shears as engineering strains, and its atoms were relaxed each time. x, y and z are the Cartesian axes in which the conventional cell's unit vectors are a = (1.000, 0.000, 0.000), b = (−0.177, 0.984, −0.001), c = (−0.003, −0.305, 0.952). Stresses are in GPa, and positive in tension.

| Strain | xx | yy | zz | yz | xz | xy | Energy (meV/atom) | Largest shift (Å) |
| --- | --- | --- | --- | --- | --- | --- | --- | --- |
| +xx | 0.910 | 0.197 | 0.258 | −0.027 | 0.000 | 0.005 | 0.241 | 0.027 |
| −xx | −0.950 | −0.206 | −0.273 | 0.031 | 0.001 | −0.003 | 0.248 | 0.027 |
| +yy | 0.187 | 0.665 | 0.197 | 0.031 | 0.002 | 0.001 | 0.176 | 0.023 |
| −yy | −0.215 | −0.762 | −0.224 | −0.045 | −0.002 | −0.008 | 0.197 | 0.021 |
| +zz | 0.256 | 0.200 | 0.716 | −0.052 | −0.006 | 0.009 | 0.190 | 0.014 |
| −zz | −0.274 | −0.220 | −0.736 | 0.049 | 0.005 | −0.011 | 0.193 | 0.014 |
| +yz | −0.031 | 0.035 | −0.054 | 0.116 | 0.004 | 0.014 | 0.035 | 0.018 |
| −yz | 0.028 | −0.042 | 0.048 | −0.122 | −0.004 | −0.015 | 0.036 | 0.017 |
| +xz | −0.002 | 0.001 | −0.008 | 0.004 | 0.240 | −0.057 | 0.067 | 0.011 |
| −xz | −0.001 | −0.002 | 0.003 | −0.004 | −0.239 | 0.058 | 0.066 | 0.011 |
| +xy | 0.004 | −0.001 | 0.008 | 0.013 | −0.058 | 0.169 | 0.048 | 0.014 |
| −xy | −0.004 | −0.009 | −0.011 | −0.017 | 0.057 | −0.167 | 0.048 | 0.014 |

Each column of the stiffness is the difference between two such stresses over 0.012. So C₁₁ = (0.910 − (−0.950))/0.012 = 155.0 GPa. Making the matrix symmetric and giving it the relaxed structure's symmetry changes no entry by more than 0.1 GPa.

| C (GPa) | xx | yy | zz | yz | xz | xy |
| --- | --- | --- | --- | --- | --- | --- |
| xx | 155.0 | 33.5 | 44.2 | −4.9 | −0.1 | 0.7 |
| yy | 33.5 | 118.9 | 35.0 | 6.4 | 0.3 | 0.7 |
| zz | 44.2 | 35.0 | 121.0 | −8.5 | −0.9 | 1.6 |
| yz | −4.9 | 6.4 | −8.5 | 19.8 | 0.7 | 2.4 |
| xz | −0.1 | 0.3 | −0.9 | 0.7 | 40.0 | −9.6 |
| xy | 0.7 | 0.7 | 1.6 | 2.4 | −9.6 | 28.0 |

Its least eigenvalue is 17.0 GPa, so it resists every strain. Its inverse is the compliance S, and one over the sum of S's upper left nine entries is the static bulk modulus under even pressure, 67.6 GPa.

#### Grüneisen parameters

The force constants were calculated again in each of the twelve strained cells. A mode with eigenvector e and angular frequency ω then has γᵢ = −⟨e|∂D/∂εᵢ|e⟩/(2ω²) = −∂ln ω/∂εᵢ, where D is the dynamical matrix, and its volume parameter is the mean of γ along x, y and z. The optical modes at Γ are these. Modes within 0.005 THz share their mean. No separate long-range electric term is added to the phonons, so the splitting of longitudinal from transverse optical modes is missing at Γ and rough near it.

| Mode | THz | Mostly | γ xx | γ yy | γ zz | γ volume |
| --- | --- | --- | --- | --- | --- | --- |
| 4 | 1.26 | Pb 86% | 5.06 | 0.35 | 0.16 | 1.86 |
| 5 | 1.30 | Pb 72% | −0.05 | 1.37 | 0.63 | 0.65 |
| 6 | 1.35 | Pb 79% | 0.64 | −0.55 | 0.12 | 0.07 |
| 7 | 1.46 | Pb 59% | 1.45 | 10.62 | 4.79 | 5.62 |
| 8 | 1.54 | Pb 76% | −0.26 | 2.04 | 0.82 | 0.87 |
| 9 | 1.56 | Pb 42% | 3.31 | 13.07 | 6.09 | 7.49 |
| 10 | 1.73 | Pb 86% | 2.35 | 1.44 | 0.65 | 1.48 |
| 11 | 1.77 | Pb 71% | 1.37 | 1.02 | 0.25 | 0.88 |
| 12 | 1.80 | Pb 67% | 1.63 | 3.17 | 2.33 | 2.38 |
| 13 | 1.90 | Pb 75% | 3.90 | 2.16 | 1.10 | 2.39 |
| 14 | 1.95 | Pb 90% | −0.23 | −0.37 | 0.05 | −0.18 |
| 15 | 2.04 | Pb 62% | 2.00 | 3.00 | 2.66 | 2.55 |
| 16 | 2.09 | Pb 59% | 2.06 | 6.78 | 3.07 | 3.97 |
| 17 | 2.35 | Pb 79% | −1.10 | 1.68 | 0.94 | 0.51 |
| 18 | 2.40 | Pb 67% | −0.30 | −0.06 | 0.14 | −0.07 |
| 19 | 2.50 | Pb 54% | 1.77 | 1.53 | 2.21 | 1.84 |
| 20 | 2.57 | Pb 28% | 0.71 | 1.88 | 1.12 | 1.24 |
| 21 | 2.82 | Pb 47% | 0.30 | 1.23 | 0.38 | 0.64 |
| 22 | 2.83 | Sr 43% | 0.52 | 0.06 | 0.34 | 0.31 |
| 23 | 2.84 | Pb 56% | 0.52 | 0.06 | 0.34 | 0.31 |
| 24 | 2.93 | Pb 71% | 1.38 | 1.51 | 1.33 | 1.41 |
| 25 | 3.09 | Sr 34% | 0.55 | 0.89 | 0.86 | 0.77 |
| 26 | 3.11 | O 43% | −0.22 | −0.02 | 1.29 | 0.35 |
| 27 | 3.15 | Pb 33% | −0.21 | −0.64 | 0.60 | −0.08 |
| 28 | 3.26 | Sr 35% | 1.10 | 1.76 | 2.28 | 1.71 |
| 29 | 3.32 | O 36% | 0.92 | 1.13 | 0.28 | 0.78 |
| 30 | 3.43 | Sr 34% | −0.36 | 2.69 | 1.13 | 1.15 |
| 31 | 3.49 | Sr 47% | 1.01 | 0.83 | 1.47 | 1.10 |
| 32 | 3.55 | Sr 45% | 0.89 | 0.88 | 1.16 | 0.98 |
| 33 | 3.65 | O 44% | 1.89 | 1.25 | 0.81 | 1.32 |
| 34 | 3.79 | O 52% | 0.27 | 1.43 | 0.50 | 0.73 |
| 35 | 3.80 | Sr 40% | 1.84 | 1.21 | 0.58 | 1.21 |
| 36 | 3.85 | O 34% | 1.98 | 0.86 | 0.04 | 0.96 |
| 37 | 4.08 | O 48% | 1.17 | 0.43 | 0.50 | 0.70 |
| 38 | 4.17 | O 52% | 0.88 | −0.16 | 0.27 | 0.33 |
| 39 | 4.21 | O 50% | 1.84 | 0.25 | 0.65 | 0.91 |
| 40 | 4.28 | O 46% | 1.39 | 0.65 | 0.82 | 0.96 |
| 41 | 4.35 | Sr 39% | 1.18 | 1.12 | 1.03 | 1.11 |
| 42 | 4.43 | O 35% | 1.36 | −0.01 | 0.28 | 0.54 |
| 43 | 4.55 | O 52% | 1.21 | 0.85 | −0.06 | 0.67 |
| 44 | 4.55 | O 61% | 1.21 | 0.85 | −0.06 | 0.67 |
| 45 | 4.73 | O 41% | 1.12 | 0.20 | 0.68 | 0.67 |
| 46 | 4.76 | O 68% | 1.38 | 0.94 | 2.02 | 1.45 |
| 47 | 5.04 | O 49% | 1.16 | 0.85 | 1.09 | 1.04 |
| 48 | 5.09 | O 58% | 2.24 | 1.15 | 1.99 | 1.79 |
| 49 | 5.17 | O 55% | 1.54 | 1.36 | 1.75 | 1.55 |
| 50 | 5.26 | O 49% | 2.08 | 0.83 | 0.95 | 1.29 |
| 51 | 5.35 | O 60% | 2.10 | 1.33 | 2.11 | 1.85 |
| 52 | 5.41 | O 39% | 1.63 | 0.79 | 0.82 | 1.08 |
| 53 | 5.70 | O 44% | 1.52 | 0.87 | 2.01 | 1.47 |
| 54 | 5.71 | O 62% | 1.53 | 0.51 | 1.48 | 1.17 |
| 55 | 5.83 | O 55% | 1.35 | 1.11 | 2.06 | 1.51 |
| 56 | 6.00 | O 48% | 0.98 | 0.36 | 2.12 | 1.15 |
| 57 | 6.03 | O 78% | 1.59 | 0.42 | 1.34 | 1.12 |
| 58 | 6.11 | O 63% | 1.70 | 0.38 | 1.40 | 1.16 |
| 59 | 6.12 | O 64% | 1.70 | 0.38 | 1.40 | 1.16 |
| 60 | 6.21 | O 67% | 1.53 | 0.52 | 1.14 | 1.06 |
| 61 | 6.32 | O 60% | 1.18 | 0.42 | 1.65 | 1.08 |
| 62 | 6.41 | O 77% | 0.51 | −0.17 | 0.94 | 0.43 |
| 63 | 6.52 | O 72% | 0.88 | 0.29 | 0.97 | 0.71 |
| 64 | 6.58 | O 80% | 0.81 | 0.30 | 0.57 | 0.56 |
| 65 | 6.83 | O 70% | 1.63 | 0.31 | 1.28 | 1.07 |
| 66 | 6.86 | O 61% | 0.74 | 0.53 | 0.83 | 0.70 |
| 67 | 6.98 | O 65% | 0.38 | 0.68 | 0.83 | 0.63 |
| 68 | 7.05 | O 80% | 0.64 | 0.09 | 0.83 | 0.52 |
| 69 | 7.42 | O 85% | 0.92 | 0.35 | 1.24 | 0.84 |
| 70 | 7.51 | O 81% | 0.90 | −0.36 | 0.22 | 0.25 |
| 71 | 7.63 | O 82% | 1.15 | 0.05 | 0.74 | 0.65 |
| 72 | 8.12 | O 84% | 0.54 | 0.04 | 0.31 | 0.30 |
| 73 | 8.43 | O 89% | 0.80 | 0.75 | 0.59 | 0.71 |
| 74 | 8.45 | O 89% | 0.10 | −0.32 | 0.07 | −0.05 |
| 75 | 8.53 | O 86% | 0.45 | 0.02 | 0.22 | 0.23 |
| 76 | 8.56 | O 88% | 1.28 | 0.67 | 0.66 | 0.87 |
| 77 | 8.71 | O 86% | 0.50 | 0.16 | 0.39 | 0.35 |
| 78 | 8.75 | O 87% | 0.60 | 0.56 | 0.39 | 0.52 |
| 79 | 8.81 | O 92% | 1.01 | 0.35 | 0.73 | 0.69 |
| 80 | 8.86 | O 94% | 1.22 | 0.32 | 0.78 | 0.77 |
| 81 | 8.99 | O 94% | 0.82 | 0.87 | 0.54 | 0.74 |
| 82 | 9.13 | O 92% | 0.58 | 0.46 | 0.50 | 0.51 |
| 83 | 9.13 | O 87% | 0.58 | 0.46 | 0.50 | 0.51 |
| 84 | 9.24 | O 87% | 0.84 | 0.61 | 0.54 | 0.66 |
| 85 | 9.33 | O 94% | 1.28 | 0.49 | 0.43 | 0.73 |
| 86 | 9.34 | O 87% | 0.52 | 0.44 | 0.39 | 0.45 |
| 87 | 9.45 | O 89% | 1.37 | 1.33 | 0.91 | 1.20 |
| 88 | 9.78 | O 90% | 0.78 | 0.45 | 0.48 | 0.57 |
| 89 | 9.83 | O 90% | 1.42 | 0.66 | 0.90 | 0.99 |
| 90 | 10.01 | O 89% | 1.55 | 0.51 | 0.70 | 0.92 |
| 91 | 10.23 | O 91% | 1.46 | 0.37 | 0.49 | 0.77 |
| 92 | 10.39 | O 89% | 1.57 | 0.81 | 0.73 | 1.03 |
| 93 | 10.98 | O 78% | 0.29 | 0.04 | 0.32 | 0.22 |
| 94 | 11.05 | O 79% | 0.31 | 0.07 | 0.26 | 0.21 |
| 95 | 11.21 | O 77% | 0.32 | 0.23 | 0.43 | 0.33 |
| 96 | 11.35 | O 82% | 0.35 | 0.34 | 0.20 | 0.29 |
| 97 | 11.49 | O 83% | 0.21 | −0.27 | 0.11 | 0.02 |
| 98 | 11.64 | O 86% | 0.44 | −0.03 | 0.04 | 0.15 |
| 99 | 11.65 | O 79% | 0.47 | −0.21 | 0.12 | 0.13 |
| 100 | 11.68 | O 81% | 0.34 | −0.14 | 0.05 | 0.08 |
| 101 | 12.18 | O 67% | 0.22 | 0.14 | 0.26 | 0.21 |
| 102 | 12.20 | O 74% | 0.28 | 0.06 | 0.31 | 0.22 |
| 103 | 12.32 | O 70% | 0.30 | 0.12 | 0.40 | 0.27 |
| 104 | 12.72 | O 83% | −0.11 | 0.39 | 0.52 | 0.26 |
| 105 | 12.87 | O 64% | 0.09 | 0.13 | 0.31 | 0.18 |
| 106 | 13.16 | O 69% | 0.24 | 0.51 | 0.56 | 0.43 |
| 107 | 13.53 | O 62% | 0.11 | −0.05 | 0.31 | 0.12 |
| 108 | 13.67 | O 72% | 0.20 | 0.16 | 0.42 | 0.26 |
| 109 | 13.68 | O 71% | 0.22 | 0.05 | 0.37 | 0.21 |
| 110 | 13.73 | O 71% | 0.24 | 0.31 | 0.44 | 0.33 |
| 111 | 13.75 | O 62% | 0.23 | 0.02 | 0.29 | 0.18 |
| 112 | 13.80 | O 74% | 0.17 | 0.08 | 0.34 | 0.20 |
| 113 | 13.89 | O 71% | 0.22 | −0.01 | 0.32 | 0.18 |
| 114 | 13.97 | O 77% | 0.17 | −0.13 | 0.25 | 0.10 |
| 115 | 14.03 | O 73% | 0.29 | −0.02 | 0.24 | 0.17 |
| 116 | 14.10 | O 72% | 0.25 | 0.05 | 0.21 | 0.17 |
| 117 | 14.18 | O 74% | 0.19 | 0.02 | 0.18 | 0.13 |
| 118 | 14.32 | O 85% | 0.31 | 0.00 | 0.07 | 0.13 |
| 119 | 14.52 | O 74% | 0.20 | 0.05 | 0.21 | 0.15 |
| 120 | 14.62 | O 79% | 0.29 | 0.10 | 0.30 | 0.23 |
| 121 | 14.64 | O 82% | 0.29 | 0.07 | 0.18 | 0.18 |
| 122 | 14.76 | O 76% | 0.30 | 0.18 | 0.33 | 0.27 |
| 123 | 14.83 | O 89% | 0.20 | 0.13 | 0.11 | 0.15 |
| 124 | 14.92 | O 84% | 0.09 | 0.13 | −0.06 | 0.05 |
| 125 | 15.05 | O 82% | 0.10 | 0.19 | 0.03 | 0.11 |
| 126 | 15.16 | O 87% | 0.32 | 0.37 | 0.34 | 0.34 |
| 127 | 15.37 | O 80% | 0.05 | 0.24 | 0.01 | 0.10 |
| 128 | 15.38 | O 85% | 0.00 | 0.27 | 0.08 | 0.12 |
| 129 | 17.20 | O 72% | 0.26 | 0.04 | 0.20 | 0.17 |
| 130 | 17.38 | O 68% | 0.28 | −0.02 | 0.25 | 0.17 |
| 131 | 17.42 | O 71% | 0.24 | 0.06 | 0.15 | 0.15 |
| 132 | 17.65 | O 73% | 0.29 | 0.09 | 0.21 | 0.20 |
| 133 | 19.68 | O 81% | 0.28 | 0.47 | 0.11 | 0.28 |
| 134 | 19.85 | O 80% | 0.42 | 0.47 | 0.09 | 0.33 |
| 135 | 19.93 | O 81% | 0.41 | 0.26 | 0.06 | 0.24 |
| 136 | 20.11 | O 84% | 0.46 | 0.31 | 0.09 | 0.29 |
| 137 | 20.83 | Si 51% | −0.03 | 0.64 | 0.13 | 0.25 |
| 138 | 21.21 | Si 51% | −0.10 | 0.33 | 0.12 | 0.11 |
| 139 | 22.06 | O 53% | 0.65 | 0.01 | −0.07 | 0.20 |
| 140 | 22.09 | Si 50% | 0.74 | 0.04 | −0.01 | 0.26 |
| 141 | 22.30 | O 51% | 0.08 | 0.38 | 0.02 | 0.16 |
| 142 | 22.52 | O 54% | 0.60 | −0.06 | 0.07 | 0.21 |
| 143 | 22.55 | O 57% | 0.48 | −0.13 | 0.02 | 0.12 |
| 144 | 22.78 | O 54% | 0.12 | 0.29 | 0.10 | 0.17 |
| 145 | 25.88 | O 80% | 0.17 | 0.32 | −0.26 | 0.07 |
| 146 | 25.93 | O 79% | 0.20 | 0.28 | −0.26 | 0.07 |
| 147 | 26.51 | O 77% | 0.63 | 0.24 | 0.02 | 0.30 |
| 148 | 26.55 | O 78% | 0.61 | 0.25 | 0.03 | 0.29 |
| 149 | 27.17 | O 74% | 0.41 | 0.33 | 0.56 | 0.43 |
| 150 | 27.19 | O 65% | 0.34 | 0.39 | 0.53 | 0.42 |
| 151 | 27.31 | O 75% | 0.60 | 0.34 | 0.58 | 0.51 |
| 152 | 27.43 | O 66% | 0.43 | 0.37 | 0.53 | 0.44 |
| 153 | 27.48 | O 66% | 0.35 | 0.36 | 0.52 | 0.41 |
| 154 | 27.62 | O 69% | 0.56 | 0.38 | 0.56 | 0.50 |
| 155 | 27.70 | O 69% | 0.38 | 0.38 | 0.57 | 0.44 |
| 156 | 27.93 | O 72% | 0.30 | 0.27 | 0.35 | 0.31 |
| 157 | 28.07 | O 64% | 0.54 | 0.33 | 0.47 | 0.45 |
| 158 | 28.14 | O 70% | 0.43 | 0.32 | 0.18 | 0.31 |
| 159 | 28.24 | O 69% | 0.46 | 0.39 | 0.17 | 0.34 |
| 160 | 28.30 | O 68% | 0.35 | 0.29 | 0.26 | 0.30 |
| 161 | 28.33 | O 65% | 0.45 | 0.32 | 0.39 | 0.38 |
| 162 | 28.41 | O 64% | 0.47 | 0.30 | 0.37 | 0.38 |
| 163 | 28.56 | O 59% | 0.39 | 0.34 | 0.39 | 0.37 |
| 164 | 28.59 | O 68% | 0.35 | 0.23 | 0.28 | 0.29 |
| 165 | 28.79 | O 62% | 0.38 | 0.26 | 0.39 | 0.34 |
| 166 | 28.81 | O 68% | 0.41 | 0.24 | 0.26 | 0.30 |
| 167 | 28.90 | O 71% | 0.40 | 0.01 | 0.12 | 0.18 |
| 168 | 28.96 | O 72% | 0.32 | 0.21 | 0.16 | 0.23 |
| 169 | 29.01 | O 72% | 0.36 | 0.19 | 0.10 | 0.22 |
| 170 | 29.01 | O 78% | 0.36 | 0.19 | 0.10 | 0.22 |
| 171 | 29.37 | O 61% | 0.27 | 0.23 | 0.34 | 0.28 |
| 172 | 29.41 | O 59% | 0.32 | 0.40 | 0.50 | 0.41 |
| 173 | 29.64 | O 57% | 0.54 | 0.24 | 0.41 | 0.39 |
| 174 | 30.06 | O 59% | 0.51 | 0.34 | 0.55 | 0.47 |
| 175 | 30.12 | O 56% | 0.59 | 0.52 | 0.55 | 0.55 |
| 176 | 30.13 | O 55% | 0.59 | 0.52 | 0.55 | 0.55 |
| 177 | 30.45 | O 54% | 0.58 | 0.40 | 0.52 | 0.50 |
| 178 | 30.45 | O 61% | 0.58 | 0.40 | 0.52 | 0.50 |
| 179 | 31.23 | O 54% | 0.32 | 0.37 | 0.61 | 0.43 |
| 180 | 32.28 | O 53% | 0.44 | 0.42 | 0.56 | 0.47 |

Over the whole mesh, with the branches numbered by frequency at each wave vector:

| Branch | Range (THz) | Mean γ | Its standard deviation | Heat capacity at 300 K (k) | Mostly |
| --- | --- | --- | --- | --- | --- |
| 1 | 0.15i to 1.37 | 2.27 | 1.57 | 0.991 | Pb 57% |
| 2 | 0.33 to 1.41 | 2.37 | 1.44 | 0.997 | Pb 62% |
| 3 | 0.52 to 1.46 | 2.21 | 1.44 | 0.997 | Pb 69% |
| 4 | 1.15 to 1.50 | 2.43 | 1.48 | 0.996 | Pb 72% |
| 5 | 1.25 to 1.57 | 2.26 | 1.37 | 0.996 | Pb 73% |
| 6 | 1.36 to 1.63 | 2.13 | 1.25 | 0.995 | Pb 75% |
| 7 | 1.43 to 1.66 | 2.27 | 1.35 | 0.995 | Pb 75% |
| 8 | 1.53 to 1.75 | 1.95 | 1.08 | 0.994 | Pb 76% |
| 9 | 1.57 to 1.82 | 2.25 | 1.13 | 0.994 | Pb 70% |
| 10 | 1.68 to 1.92 | 2.47 | 1.24 | 0.993 | Pb 68% |
| 11 | 1.78 to 1.98 | 2.15 | 1.01 | 0.993 | Pb 69% |
| 12 | 1.82 to 2.04 | 1.93 | 0.83 | 0.992 | Pb 71% |
| 13 | 1.87 to 2.06 | 1.95 | 0.87 | 0.992 | Pb 72% |
| 14 | 1.92 to 2.17 | 1.59 | 0.51 | 0.991 | Pb 72% |
| 15 | 2.02 to 2.28 | 1.63 | 0.57 | 0.990 | Pb 67% |
| 16 | 2.10 to 2.40 | 1.81 | 0.74 | 0.989 | Pb 64% |
| 17 | 2.25 to 2.52 | 1.11 | 0.48 | 0.988 | Pb 61% |
| 18 | 2.31 to 2.56 | 1.12 | 0.47 | 0.987 | Pb 57% |
| 19 | 2.43 to 2.66 | 1.22 | 0.44 | 0.986 | Pb 52% |
| 20 | 2.58 to 2.76 | 1.05 | 0.38 | 0.985 | Pb 47% |
| 21 | 2.66 to 2.86 | 0.91 | 0.35 | 0.984 | Pb 44% |
| 22 | 2.73 to 2.92 | 1.04 | 0.29 | 0.983 | Pb 40% |
| 23 | 2.80 to 2.98 | 1.00 | 0.31 | 0.982 | Pb 37% |
| 24 | 2.89 to 3.04 | 1.12 | 0.33 | 0.981 | Pb 32% |
| 25 | 2.98 to 3.19 | 1.09 | 0.42 | 0.980 | O 28% |
| 26 | 3.03 to 3.26 | 1.16 | 0.43 | 0.979 | Sr 29% |
| 27 | 3.13 to 3.31 | 1.09 | 0.38 | 0.978 | O 30% |
| 28 | 3.20 to 3.41 | 1.13 | 0.35 | 0.977 | O 30% |
| 29 | 3.25 to 3.45 | 0.99 | 0.39 | 0.976 | O 30% |
| 30 | 3.36 to 3.54 | 1.09 | 0.32 | 0.975 | Sr 30% |
| 31 | 3.43 to 3.61 | 1.02 | 0.29 | 0.974 | Sr 30% |
| 32 | 3.53 to 3.69 | 1.03 | 0.29 | 0.973 | Sr 34% |
| 33 | 3.61 to 3.82 | 1.02 | 0.26 | 0.971 | O 34% |
| 34 | 3.70 to 3.93 | 0.82 | 0.26 | 0.970 | Sr 35% |
| 35 | 3.78 to 3.95 | 0.82 | 0.23 | 0.969 | Sr 37% |
| 36 | 3.83 to 4.04 | 0.92 | 0.26 | 0.968 | Sr 39% |
| 37 | 3.89 to 4.13 | 0.93 | 0.33 | 0.966 | Sr 38% |
| 38 | 3.99 to 4.21 | 0.84 | 0.28 | 0.965 | O 40% |
| 39 | 4.03 to 4.27 | 0.74 | 0.26 | 0.964 | O 45% |
| 40 | 4.13 to 4.36 | 0.77 | 0.20 | 0.962 | O 50% |
| 41 | 4.23 to 4.49 | 0.91 | 0.27 | 0.960 | O 50% |
| 42 | 4.32 to 4.69 | 1.00 | 0.27 | 0.958 | O 53% |
| 43 | 4.44 to 4.79 | 0.82 | 0.33 | 0.955 | O 55% |
| 44 | 4.57 to 4.92 | 0.87 | 0.35 | 0.953 | O 55% |
| 45 | 4.68 to 5.00 | 0.95 | 0.32 | 0.951 | O 55% |
| 46 | 4.79 to 5.08 | 1.06 | 0.30 | 0.949 | O 55% |
| 47 | 4.94 to 5.19 | 1.04 | 0.30 | 0.947 | O 53% |
| 48 | 5.03 to 5.24 | 1.12 | 0.29 | 0.946 | O 53% |
| 49 | 5.12 to 5.31 | 1.26 | 0.26 | 0.944 | O 51% |
| 50 | 5.21 to 5.39 | 1.24 | 0.24 | 0.942 | O 54% |
| 51 | 5.28 to 5.50 | 1.26 | 0.26 | 0.941 | O 54% |
| 52 | 5.37 to 5.54 | 1.32 | 0.21 | 0.939 | O 53% |
| 53 | 5.46 to 5.81 | 1.33 | 0.17 | 0.936 | O 59% |
| 54 | 5.54 to 5.91 | 1.32 | 0.19 | 0.934 | O 60% |
| 55 | 5.60 to 5.97 | 1.28 | 0.22 | 0.931 | O 62% |
| 56 | 5.77 to 6.07 | 1.21 | 0.20 | 0.929 | O 62% |
| 57 | 5.93 to 6.23 | 1.03 | 0.17 | 0.925 | O 63% |
| 58 | 6.04 to 6.29 | 1.13 | 0.17 | 0.923 | O 63% |
| 59 | 6.14 to 6.40 | 1.07 | 0.15 | 0.920 | O 63% |
| 60 | 6.20 to 6.55 | 1.02 | 0.17 | 0.918 | O 64% |
| 61 | 6.29 to 6.63 | 0.92 | 0.19 | 0.915 | O 64% |
| 62 | 6.39 to 6.74 | 0.91 | 0.15 | 0.912 | O 67% |
| 63 | 6.51 to 6.84 | 0.89 | 0.14 | 0.909 | O 67% |
| 64 | 6.64 to 6.90 | 0.87 | 0.16 | 0.907 | O 69% |
| 65 | 6.78 to 6.98 | 0.84 | 0.17 | 0.905 | O 71% |
| 66 | 6.86 to 7.08 | 0.79 | 0.17 | 0.903 | O 71% |
| 67 | 6.96 to 7.36 | 0.70 | 0.15 | 0.899 | O 77% |
| 68 | 7.02 to 7.41 | 0.65 | 0.14 | 0.896 | O 78% |
| 69 | 7.15 to 7.58 | 0.66 | 0.14 | 0.892 | O 80% |
| 70 | 7.35 to 7.72 | 0.56 | 0.16 | 0.887 | O 80% |
| 71 | 7.56 to 8.07 | 0.51 | 0.15 | 0.881 | O 80% |
| 72 | 7.73 to 8.24 | 0.37 | 0.09 | 0.876 | O 82% |
| 73 | 8.13 to 8.48 | 0.58 | 0.12 | 0.864 | O 88% |
| 74 | 8.25 to 8.65 | 0.39 | 0.15 | 0.861 | O 87% |
| 75 | 8.36 to 8.67 | 0.37 | 0.19 | 0.858 | O 88% |
| 76 | 8.50 to 8.77 | 0.38 | 0.21 | 0.855 | O 88% |
| 77 | 8.62 to 8.85 | 0.42 | 0.15 | 0.852 | O 88% |
| 78 | 8.70 to 8.96 | 0.53 | 0.19 | 0.849 | O 89% |
| 79 | 8.78 to 9.04 | 0.54 | 0.15 | 0.847 | O 89% |
| 80 | 8.84 to 9.20 | 0.51 | 0.17 | 0.844 | O 89% |
| 81 | 8.96 to 9.29 | 0.56 | 0.14 | 0.841 | O 88% |
| 82 | 9.03 to 9.33 | 0.65 | 0.14 | 0.838 | O 89% |
| 83 | 9.07 to 9.41 | 0.55 | 0.15 | 0.836 | O 88% |
| 84 | 9.20 to 9.46 | 0.60 | 0.15 | 0.834 | O 88% |
| 85 | 9.27 to 9.55 | 0.61 | 0.16 | 0.831 | O 89% |
| 86 | 9.34 to 9.65 | 0.82 | 0.15 | 0.828 | O 91% |
| 87 | 9.46 to 9.75 | 0.79 | 0.23 | 0.824 | O 90% |
| 88 | 9.64 to 9.88 | 0.82 | 0.11 | 0.819 | O 91% |
| 89 | 9.81 to 10.04 | 0.81 | 0.13 | 0.814 | O 90% |
| 90 | 9.91 to 10.13 | 0.84 | 0.14 | 0.811 | O 90% |
| 91 | 9.97 to 10.28 | 0.88 | 0.15 | 0.807 | O 91% |
| 92 | 10.06 to 10.44 | 0.98 | 0.13 | 0.802 | O 92% |
| 93 | 10.69 to 10.99 | 0.16 | 0.06 | 0.783 | O 81% |
| 94 | 10.78 to 11.11 | 0.17 | 0.06 | 0.779 | O 80% |
| 95 | 10.98 to 11.34 | 0.20 | 0.07 | 0.773 | O 80% |
| 96 | 11.03 to 11.38 | 0.21 | 0.07 | 0.770 | O 81% |
| 97 | 11.06 to 11.53 | 0.15 | 0.10 | 0.767 | O 82% |
| 98 | 11.16 to 11.60 | 0.17 | 0.07 | 0.765 | O 81% |
| 99 | 11.31 to 11.78 | 0.15 | 0.04 | 0.759 | O 78% |
| 100 | 11.39 to 11.91 | 0.20 | 0.04 | 0.755 | O 79% |
| 101 | 11.94 to 12.20 | 0.22 | 0.06 | 0.739 | O 71% |
| 102 | 12.01 to 12.26 | 0.17 | 0.06 | 0.737 | O 70% |
| 103 | 12.13 to 12.45 | 0.25 | 0.09 | 0.732 | O 73% |
| 104 | 12.28 to 12.76 | 0.26 | 0.03 | 0.723 | O 80% |
| 105 | 12.83 to 13.07 | 0.17 | 0.02 | 0.709 | O 63% |
| 106 | 13.08 to 13.22 | 0.32 | 0.09 | 0.701 | O 65% |
| 107 | 13.20 to 13.57 | 0.21 | 0.04 | 0.691 | O 66% |
| 108 | 13.29 to 13.69 | 0.23 | 0.04 | 0.687 | O 65% |
| 109 | 13.55 to 13.76 | 0.19 | 0.05 | 0.681 | O 69% |
| 110 | 13.67 to 13.80 | 0.20 | 0.05 | 0.679 | O 70% |
| 111 | 13.75 to 13.90 | 0.22 | 0.04 | 0.676 | O 72% |
| 112 | 13.80 to 13.95 | 0.24 | 0.06 | 0.674 | O 74% |
| 113 | 13.83 to 14.05 | 0.25 | 0.09 | 0.671 | O 76% |
| 114 | 13.88 to 14.14 | 0.25 | 0.08 | 0.668 | O 77% |
| 115 | 14.01 to 14.25 | 0.25 | 0.08 | 0.663 | O 80% |
| 116 | 14.13 to 14.35 | 0.21 | 0.06 | 0.659 | O 80% |
| 117 | 14.20 to 14.49 | 0.16 | 0.04 | 0.656 | O 81% |
| 118 | 14.32 to 14.63 | 0.15 | 0.03 | 0.650 | O 82% |
| 119 | 14.47 to 14.76 | 0.12 | 0.04 | 0.646 | O 80% |
| 120 | 14.58 to 14.79 | 0.13 | 0.05 | 0.643 | O 82% |
| 121 | 14.66 to 14.96 | 0.17 | 0.04 | 0.639 | O 83% |
| 122 | 14.75 to 15.02 | 0.17 | 0.05 | 0.635 | O 84% |
| 123 | 14.83 to 15.22 | 0.14 | 0.04 | 0.631 | O 81% |
| 124 | 14.92 to 15.34 | 0.17 | 0.06 | 0.627 | O 82% |
| 125 | 15.07 to 15.42 | 0.23 | 0.06 | 0.623 | O 83% |
| 126 | 15.16 to 15.57 | 0.18 | 0.03 | 0.618 | O 82% |
| 127 | 15.35 to 15.66 | 0.16 | 0.03 | 0.614 | O 81% |
| 128 | 15.39 to 15.82 | 0.16 | 0.04 | 0.611 | O 82% |
| 129 | 17.11 to 17.31 | 0.16 | 0.01 | 0.552 | O 71% |
| 130 | 17.15 to 17.40 | 0.15 | 0.01 | 0.549 | O 69% |
| 131 | 17.23 to 17.52 | 0.17 | 0.01 | 0.545 | O 68% |
| 132 | 17.30 to 17.65 | 0.19 | 0.02 | 0.541 | O 69% |
| 133 | 19.65 to 19.75 | 0.30 | 0.01 | 0.464 | O 81% |
| 134 | 19.76 to 19.93 | 0.31 | 0.03 | 0.459 | O 81% |
| 135 | 19.89 to 20.02 | 0.27 | 0.03 | 0.456 | O 82% |
| 136 | 19.94 to 20.16 | 0.27 | 0.01 | 0.453 | O 84% |
| 137 | 20.86 to 21.57 | 0.23 | 0.02 | 0.415 | Si 51% |
| 138 | 21.23 to 21.84 | 0.15 | 0.03 | 0.405 | Si 51% |
| 139 | 21.77 to 22.25 | 0.21 | 0.02 | 0.389 | O 51% |
| 140 | 21.93 to 22.31 | 0.22 | 0.03 | 0.385 | O 51% |
| 141 | 22.19 to 22.43 | 0.20 | 0.03 | 0.380 | O 52% |
| 142 | 22.44 to 22.74 | 0.15 | 0.01 | 0.372 | O 54% |
| 143 | 22.56 to 22.79 | 0.16 | 0.01 | 0.370 | O 55% |
| 144 | 22.61 to 22.95 | 0.16 | 0.01 | 0.367 | O 54% |
| 145 | 25.88 to 25.91 | 0.07 | 0.00 | 0.281 | O 80% |
| 146 | 25.93 to 25.96 | 0.07 | 0.00 | 0.280 | O 80% |
| 147 | 26.51 to 26.53 | 0.30 | 0.00 | 0.266 | O 77% |
| 148 | 26.54 to 26.56 | 0.29 | 0.00 | 0.266 | O 78% |
| 149 | 27.13 to 27.31 | 0.43 | 0.01 | 0.250 | O 66% |
| 150 | 27.18 to 27.36 | 0.45 | 0.02 | 0.249 | O 70% |
| 151 | 27.26 to 27.44 | 0.46 | 0.03 | 0.247 | O 70% |
| 152 | 27.38 to 27.52 | 0.42 | 0.03 | 0.245 | O 67% |
| 153 | 27.44 to 27.57 | 0.43 | 0.02 | 0.244 | O 71% |
| 154 | 27.50 to 27.62 | 0.43 | 0.03 | 0.242 | O 72% |
| 155 | 27.61 to 27.76 | 0.40 | 0.03 | 0.240 | O 71% |
| 156 | 27.71 to 28.00 | 0.36 | 0.03 | 0.236 | O 72% |
| 157 | 27.94 to 28.12 | 0.40 | 0.07 | 0.232 | O 68% |
| 158 | 28.03 to 28.22 | 0.36 | 0.10 | 0.230 | O 70% |
| 159 | 28.11 to 28.28 | 0.34 | 0.11 | 0.229 | O 70% |
| 160 | 28.18 to 28.37 | 0.38 | 0.09 | 0.227 | O 66% |
| 161 | 28.28 to 28.46 | 0.32 | 0.07 | 0.225 | O 68% |
| 162 | 28.36 to 28.52 | 0.30 | 0.07 | 0.223 | O 67% |
| 163 | 28.46 to 28.71 | 0.38 | 0.05 | 0.221 | O 63% |
| 164 | 28.56 to 28.82 | 0.35 | 0.03 | 0.218 | O 65% |
| 165 | 28.77 to 28.92 | 0.29 | 0.04 | 0.215 | O 69% |
| 166 | 28.82 to 29.03 | 0.28 | 0.04 | 0.214 | O 69% |
| 167 | 28.91 to 29.09 | 0.27 | 0.04 | 0.212 | O 67% |
| 168 | 28.97 to 29.14 | 0.27 | 0.04 | 0.211 | O 70% |
| 169 | 29.00 to 29.47 | 0.27 | 0.03 | 0.208 | O 67% |
| 170 | 29.21 to 29.69 | 0.33 | 0.06 | 0.203 | O 61% |
| 171 | 29.34 to 29.77 | 0.39 | 0.03 | 0.200 | O 59% |
| 172 | 29.44 to 29.85 | 0.40 | 0.04 | 0.198 | O 60% |
| 173 | 29.65 to 30.07 | 0.42 | 0.05 | 0.195 | O 59% |
| 174 | 29.86 to 30.27 | 0.44 | 0.06 | 0.192 | O 59% |
| 175 | 29.98 to 30.38 | 0.48 | 0.07 | 0.189 | O 57% |
| 176 | 30.17 to 30.60 | 0.51 | 0.05 | 0.186 | O 57% |
| 177 | 30.43 to 30.88 | 0.45 | 0.06 | 0.182 | O 59% |
| 178 | 30.53 to 31.33 | 0.39 | 0.06 | 0.174 | O 57% |
| 179 | 31.23 to 31.85 | 0.43 | 0.06 | 0.167 | O 56% |
| 180 | 31.56 to 32.40 | 0.43 | 0.02 | 0.159 | O 54% |

#### Expansion to first order

Warming at a fixed cell builds up a thermal pressure, positive in compression, whose slope with temperature is Σ c·γᵢ/V over the modes, where c is a mode's heat capacity. Letting the cell yield turns that into α = S·Σ c·γ/V. At 300 K, Cv = 2.0918 k per atom and V = 13.756 Å³ per atom, so Cv/V = 2.0995 MPa/K.

| Direction | γ, weighted by heat capacity | Thermal pressure's slope (MPa/K) | α (10⁻⁶/K) |
| --- | --- | --- | --- |
| xx | 0.903 | 1.895 | 8.33 |
| yy | 0.828 | 1.739 | 8.43 |
| zz | 0.784 | 1.647 | 9.58 |
| yz | 0.149 | 0.312 | 20.04 |
| xz | −0.033 | −0.069 | −3.34 |
| xy | −0.030 | −0.063 | −6.11 |

The first three add up to a volume coefficient of 26.3×10⁻⁶/K, and the shears are engineering strains. The tensor's principal values are −1.2, 7.5, 20.0×10⁻⁶/K. Zero-point motion alone swells the static cell by 0.56% in volume. The heat capacity at constant pressure adds T·V·α·C·α, which is 0.0159 k per atom at 300 K.

| T (K) | γ = αBV/Cv | α along a (10⁻⁶/K) | along b | along c | α volume | Volume over the static one (%) | Cp (J/(K mol of atoms)) |
| --- | --- | --- | --- | --- | --- | --- | --- |
| 30 | 1.963 | 0.99 | 3.44 | −0.84 | 6.49 | 0.565 | 1.853 |
| 40 | 1.763 | 1.58 | 4.72 | −0.76 | 9.12 | 0.573 | 2.897 |
| 50 | 1.623 | 2.20 | 5.65 | −0.49 | 11.31 | 0.583 | 3.906 |
| 75 | 1.400 | 3.65 | 7.06 | 0.40 | 15.48 | 0.617 | 6.198 |
| 100 | 1.257 | 4.80 | 7.80 | 1.20 | 18.34 | 0.659 | 8.190 |
| 125 | 1.153 | 5.68 | 8.25 | 1.82 | 20.38 | 0.708 | 9.923 |
| 150 | 1.075 | 6.34 | 8.55 | 2.29 | 21.87 | 0.761 | 11.433 |
| 200 | 0.966 | 7.25 | 8.96 | 2.93 | 23.92 | 0.876 | 13.930 |
| 250 | 0.896 | 7.87 | 9.25 | 3.36 | 25.31 | 0.999 | 15.919 |
| 300 | 0.848 | 8.33 | 9.48 | 3.67 | 26.34 | 1.128 | 17.525 |
| 350 | 0.814 | 8.68 | 9.66 | 3.90 | 27.14 | 1.262 | 18.821 |
| 400 | 0.790 | 8.94 | 9.82 | 4.09 | 27.76 | 1.399 | 19.867 |
| 450 | 0.772 | 9.16 | 9.94 | 4.24 | 28.26 | 1.539 | 20.712 |
| 500 | 0.758 | 9.32 | 10.04 | 4.36 | 28.65 | 1.682 | 21.399 |
| 600 | 0.740 | 9.57 | 10.19 | 4.53 | 29.24 | 1.971 | 22.427 |
| 700 | 0.728 | 9.73 | 10.29 | 4.65 | 29.63 | 2.266 | 23.144 |
| 800 | 0.721 | 9.84 | 10.36 | 4.74 | 29.91 | 2.564 | 23.664 |
| 900 | 0.715 | 9.93 | 10.42 | 4.80 | 30.10 | 2.864 | 24.057 |
| 1000 | 0.711 | 9.99 | 10.46 | 4.84 | 30.25 | 3.166 | 24.364 |

Under 30 K the mesh is too coarse for the few modes that count.

#### The quasi-harmonic approximation over volume

At each of these volumes the cell's shape and the atoms were relaxed in the static potential, and the phonons were calculated again. Energies are in meV per atom, the static one being measured from the static minimum.

| Change (%) | Volume (Å³/atom) | Static energy | Static pressure (GPa) | Lowest mode (THz) | Mean (THz) | Phonons' free energy at 0 K | 300 K | 600 K | 900 K | In the fit |
| --- | --- | --- | --- | --- | --- | --- | --- | --- | --- | --- |
| −3.5 | 13.274 | 3.98 | 2.776 | 0.13i | 13.119 | 81.38 | 51.45 | −32.99 | −152.47 | yes |
| −2.0 | 13.481 | 1.24 | 1.492 | 0.14i | 13.026 | 80.81 | 50.43 | −34.73 | −154.98 | yes |
| −1.0 | 13.618 | 0.30 | 0.712 | 0.13i | 12.968 | 80.45 | 49.76 | −35.87 | −156.63 | yes |
| 0.0 | 13.756 | 0.00 | 0.000 | 0.16i | 12.913 | 80.11 | 49.09 | −37.03 | −158.32 | yes |
| 1.0 | 13.894 | 0.28 | −0.635 | 0.17i | 12.864 | 79.80 | 48.45 | −38.16 | −159.95 | yes |
| 2.0 | 14.031 | 1.05 | −1.043 | 0.23i | 12.839 | 79.65 | 48.03 | −38.89 | −161.01 | yes |
| 3.5 | 14.237 | 0.90 | −0.774 | 0.17i | 12.953 | 80.35 | 49.63 | −35.98 | −156.74 | no |
| 5.0 | 14.444 | 2.25 | −1.295 | 0.18i | 12.913 | 80.10 | 49.16 | −36.80 | −157.93 | no |
| 7.0 | 14.719 | 4.93 | −1.776 | 0.20i | 12.879 | 79.89 | 48.75 | −37.50 | −158.93 | no |
| 9.5 | 15.063 | 9.05 | −1.995 | 0.20i | 12.874 | 79.86 | 48.65 | −37.67 | −159.17 | no |

Modes that are imaginary or under 0.1 THz are left out of the sums, and take their entropy with them. So the fit uses the longest run of volumes round the static one in which a real lowest mode keeps a third of its frequency, the share that is left out changes by under 0.05%, the cell relaxed, and the results lie on smooth curves.

The static energy is fitted by a third-order Birch–Murnaghan curve, which gives the calculated pressures within 0.14 GPa, and the phonons' free energy by a parabola, which misses it at 300 K by at most 0.072 meV per atom. Their sum F is least at the equilibrium volume. There B = V·∂²F/∂V², α = (∂s/∂V)/B with s the entropy, and Cp = Cv + T·V·B·α².

| T (K) | Volume (Å³/atom) | B (GPa) | α volume (10⁻⁶/K) | The same to first order | Cp (J/(K mol of atoms)) |
| --- | --- | --- | --- | --- | --- |
| 0 | 13.8243 | 67.8 | 0.0 | 0.0 | 0.000 |
| 50 | 13.8287 | 67.2 | 12.4 | 11.3 | 3.927 |
| 75 | 13.8336 | 66.8 | 15.8 | 15.5 | 6.218 |
| 100 | 13.8395 | 66.4 | 18.1 | 18.3 | 8.207 |
| 125 | 13.8461 | 66.0 | 19.7 | 20.4 | 9.937 |
| 150 | 13.8531 | 65.7 | 20.9 | 21.9 | 11.443 |
| 200 | 13.8682 | 65.1 | 22.5 | 23.9 | 13.933 |
| 250 | 13.8841 | 64.6 | 23.6 | 25.3 | 15.913 |
| 300 | 13.9007 | 64.1 | 24.4 | 26.3 | 17.511 |
| 350 | 13.9180 | 63.7 | 24.9 | 27.1 | 18.798 |
| 400 | 13.9355 | 63.3 | 25.3 | 27.8 | 19.832 |
| 450 | 13.9533 | 63.0 | 25.6 | 28.3 | 20.665 |
| 500 | 13.9713 | 62.6 | 25.8 | 28.7 | 21.339 |
| 600 | 14.0074 | 62.1 | 26.0 | 29.2 | 22.338 |

By 700 K the least free energy has left the volumes in the fit, and no value is given.

#### Error bars

The first-order calculation was repeated with a supercell of 1260 atoms, a mesh of 6×4×4 and strains of ±1.0%. Its lowest mode is 0.29 THz. At 300 K the two runs give the following.

| Run | α along a (10⁻⁶/K) | along b | along c | α volume | γ = αBV/Cv | Static B (GPa) | Cp (J/(K mol of atoms)) | Entropy (J/(K mol of atoms)) |
| --- | --- | --- | --- | --- | --- | --- | --- | --- |
| Main | 8.33 | 9.48 | 3.67 | 26.34 | 0.85 | 67.56 | 17.52 | 20.25 |
| Repeated | 8.38 | 9.25 | 3.59 | 25.95 | 0.83 | 67.38 | 17.52 | 20.26 |

The potential was tested against r²SCAN+rVV10 in a cell of 60 atoms of ordering F1-13, at rest and with every atom moved at random by about 0.06 Å along each axis, one way and then the opposite way. The part of the forces that changes sign is harmonic, and the part that keeps its sign is anharmonic.

| Part | DFT's rms force (eV/Å) | The potential's over DFT's, by least squares | Rms miss |
| --- | --- | --- | --- |
| Harmonic | 2.1100 | 1.01 | 2% |
| Anharmonic | 0.6762 | 1.03 | 3% |

Scaling each set of constants to match DFT gives a further row. The expansion goes as the cubic constants over the square of the harmonic ones, γ as their plain ratio, B as the harmonic ones, and the entropy as −1.5R times their logarithm.

| Value | Source | Arithmetic | Change |
| --- | --- | --- | --- |
| Volume expansion, first order (10⁻⁶/K) | supercell, mesh and strain | 25.95 − 26.34 | −0.39 |
| Volume expansion, first order (10⁻⁶/K) | the two theories | 24.36 − 26.34 | −1.98 |
| Volume expansion, first order (10⁻⁶/K) | the overall force ratio to DFT | 26.34 × (1.01²/1.03 − 1) | −0.25 |
| Volume expansion, quasi-harmonic over volume (10⁻⁶/K) | the two theories | 26.34 − 24.36 | 1.98 |
| Volume expansion, quasi-harmonic over volume (10⁻⁶/K) | the overall force ratio to DFT | 24.36 × (1.01²/1.03 − 1) | −0.23 |
| Grüneisen parameter, αBV/Cv | supercell, mesh and strain | 0.83 − 0.85 | −0.02 |
| Grüneisen parameter, αBV/Cv | the two theories | −1.98 × 0.0322, which is BV/Cv in 10⁶ K | −0.06 |
| Grüneisen parameter, αBV/Cv | the overall force ratio to DFT | 0.85 × (1.01/1.03 − 1) | −0.02 |
| Cp (J/(K mol of atoms)) | supercell, mesh and strain | 17.52 − 17.52 | 0.00 |
| Cp (J/(K mol of atoms)) | the expansion's bar | 2 × 2.03/28.66 × 0.13, which is Cp − Cv; 28.66 is the sum of the principal expansions without their signs | 0.02 |
| Vibrational entropy (J/(K mol of atoms)) | supercell, mesh and strain | 20.26 − 20.25 | 0.01 |
| Vibrational entropy (J/(K mol of atoms)) | the overall force ratio to DFT | 1.5R × ln 1.01 | 0.12 |
| Static bulk modulus (GPa) | supercell, mesh and strain | 67.38 − 67.56 | −0.18 |
| Static bulk modulus (GPa) | the overall force ratio to DFT | 67.56 × (1/1.01 − 1) | −0.67 |
| Bulk modulus, quasi-harmonic over volume (GPa) | the overall force ratio to DFT | 64.12 × (1/1.01 − 1) | −0.63 |

A value's bar is the root of the sum of the squares of its changes, and at least one in the last place that is printed.

### The polymorph's values

| At 300 K | Value | Error bar | The bar covers | Spread among orderings |
| --- | --- | --- | --- | --- |
| Volume expansion, first order (10⁻⁶/K) | 22.9 | ±2.1 | supercell, mesh and strain; the two theories; the overall force ratio to DFT | 1.3 |
| Volume expansion, quasi-harmonic over volume (10⁻⁶/K) | 23.2 | ±2.2 | the two theories; the fit's range (for some orderings); the overall force ratio to DFT | 1.6 |
| Grüneisen parameter, αBV/Cv | 0.75 | ±0.07 | supercell, mesh and strain; the two theories; the overall force ratio to DFT | 0.04 |
| Cp (J/(K mol of atoms)) | 17.47 | ±0.02 | supercell, mesh and strain; the expansion's bar | 0.02 |
| Vibrational entropy (J/(K mol of atoms)) | 20.11 | ±0.12 | supercell, mesh and strain; the overall force ratio to DFT | 0.08 |
| Static bulk modulus (GPa) | 68.2 | ±0.7 | supercell, mesh and strain; the overall force ratio to DFT | 0.3 |
| Bulk modulus, quasi-harmonic over volume (GPa) | 64.7 | ±1.2 | the fit's range (for some orderings); the overall force ratio to DFT | 1.0 |
| Cp (J/(g K)) | 0.384 | ±0.001 | supercell, mesh and strain; the expansion's bar | 0.000 |
| Debye temperature of the hot limit, from the mean square frequency (K) | 993 | not calculated | nothing | 1 |

The linear expansion of ordering F1-1 at 300 K, to first order and in 10⁻⁶/K, is:

| Run | Along a | Along b | Along c | Least principal value | Middle | Greatest |
| --- | --- | --- | --- | --- | --- | --- |
| Main | 8.2 | 8.3 | 3.3 | 0.1 | 7.9 | 14.1 |
| Repeated with other settings | 8.5 | 7.9 | 3.1 | −0.9 | 8.0 | 15.0 |

As a test, six supercells were drawn from the harmonic phonons' own distribution of displacements, with zero-point motion. This is the rms force that the harmonic constants miss in them, as a share of the whole, at the first of 100, 300 and 600 K where it passes 40%. The test's supercell is smaller than the phonons', and has harmonic constants of its own. A large share need not shift an element's mean frequency much.

| T (K) | All atoms of ordering F1-1 | O | Si | Sr | Cd | Pb |
| --- | --- | --- | --- | --- | --- | --- |
| 600 | 27% | 27% | 23% | 34% | 41% | 45% |

| T (K) | All atoms of ordering F1-7 | O | Si | Sr | Cd | Pb |
| --- | --- | --- | --- | --- | --- | --- |
| 600 | 28% | 28% | 24% | 32% | 46% | 48% |

| T (K) | All atoms of ordering F1-13 | O | Si | Sr | Cd | Pb |
| --- | --- | --- | --- | --- | --- | --- |
| 300 | 21% | 21% | 19% | 27% | 42% | 34% |

Each error bar is the weighted mean of the orderings' own. No bar covers anharmonicity beyond the quasi-harmonic level or the functional's error. The test against DFT enters only as overall ratios of the forces in a fixed cell, and strains nothing, so the potential's error can be far over these bars, most of all in the bulk modulus. With the force constants interpolated between the supercell's own wave vectors, ordering F1-13 has imaginary modes down to 0.16i THz, which are left out of any sum that meets them. At q = (−1/19, −2/19, 2/19) in the conventional cell's reciprocal axes, interpolation gives 0.16i THz, and a supercell that holds that wave vector gives 0.37 THz. So that mode is an artefact of the interpolation. For Pb in ordering F1-1 45% of the rms force isn't harmonic at 600 K, so that element's motion is rough from there. For Pb in ordering F1-7 48% of the rms force isn't harmonic at 600 K, so that element's motion is rough from there. For Cd in ordering F1-13 42% of the rms force isn't harmonic at 300 K, so that element's motion is rough from there. No separate long-range electric term is added to the phonons, so the splitting of longitudinal from transverse optical modes is missing at Γ and rough near it. Values above room temperature assume that the phase survives.

## Thermal conductivity of the lattice of polymorph F1

The phonons here are calculated in the learned interatomic potential that was used for the structure search.

Phonons carry heat in two ways. Each mode travels as a particle until it is scattered, which gives κ = Σ c·v·v·τ/V from its heat capacity c, group velocity v and lifetime τ. Where branches lie closer together than their widths, heat also passes between them like a wave. That second part, the coherence, comes from the terms of the Green–Kubo formula that join two different branches at one wave vector, each weighted by a Lorentzian of their difference in frequency with the sum of their widths. It is negligible in simple crystals, but its share grows with temperature, and it can dominate in large or soft cells. Both need the modes' widths, and so the cubic part of the energy.

Polymorph F1 is an ensemble of orderings. The values are for ordering F1-1 (P-1, 60 atoms), ordering F1-7 (P1, 60 atoms) and ordering F1-13 (P-1, 60 atoms), which stand for 58%, 31% and 11% of its weight at 300 K, each for itself and for any uncalculated orderings that are assigned to it. Its values are their averages with those weights, scaled to add up to one, at every temperature, and a spread is their weighted standard deviation. Each is a periodic ordering, so disorder within a crystal isn't included.

### Ordering F1-1

The structure (60 atoms in the primitive cell) is at rest in the potential, and its harmonic constants come from a supercell of 2880 atoms.

#### How anharmonic it is

Six supercells were drawn at each temperature from the harmonic phonons' own distribution of displacements, with zero-point motion and without modes under 0.3 THz. The measure is the rms of the force that the harmonic constants miss, over the rms of the whole force. The test's supercell is smaller than the phonons', and has harmonic constants of its own. Perturbation theory is taken here to be rough where that passes 0.4.

| T (K) | All atoms | O | Si | Sr | Cd | Pb |
| --- | --- | --- | --- | --- | --- | --- |
| 100 | 0.183 | 0.182 | 0.180 | 0.175 | 0.256 | 0.278 |
| 300 | 0.207 | 0.205 | 0.195 | 0.224 | 0.342 | 0.342 |
| 600 | 0.271 | 0.274 | 0.233 | 0.335 | 0.411 | 0.449 |

#### Third-order force constants

Each atom of the primitive cell was moved by ±0.03 Å along each axis, together with each atom within 5.17 Å of it, in a supercell of 180 atoms. That took 89,352 supercells. From the force F on a third atom, Φ = −[F(+,+) − F(+,−) − F(−,+) + F(−,−)]/(4h²), where h is the step. The constants were kept for the 49,518 ordered sets of three atoms, the first in the primitive cell, that all lie within that range of one another. They should not depend on the order of the three, and averaging over the orders changed them by 0.30%. They should also sum to zero over any one atom, since moving the whole crystal costs nothing. The cut-off breaks that rule slightly, and restoring it changed them by 0.51%.

#### Widths

A mode decays into two others, or merges with one, at a rate given by the golden rule, and its width is that rate over 2π. The sum runs over a mesh of 80 wave vectors, of which 42 are distinct, with tetrahedra for the conservation of energy. Natural isotopes add a width that doesn't depend on temperature. Widths here are full widths in THz, and a lifetime is τ = 1/(2π × width). These are the optical modes at Γ. The rule fails for a mode that is wider than its frequency, and overstates the isotopes' width in a flat branch. No separate long-range electric term is added to the phonons, so the splitting of longitudinal from transverse optical modes is missing at Γ and rough near it.

| Mode | THz | Width at 100 K | 300 K | 600 K | From isotopes | Lifetime at 300 K (ps) |
| --- | --- | --- | --- | --- | --- | --- |
| 4 | 1.22 | 0.0086 | 0.0332 | 0.0685 | 0.0000 | 4.80 |
| 5 | 1.37 | 0.0076 | 0.0288 | 0.0595 | 0.0001 | 5.51 |
| 6 | 1.45 | 0.0117 | 0.0430 | 0.0883 | 0.0001 | 3.69 |
| 7 | 1.57 | 0.0123 | 0.0461 | 0.0950 | 0.0001 | 3.45 |
| 8 | 1.63 | 0.0138 | 0.0518 | 0.1067 | 0.0001 | 3.07 |
| 9 | 1.65 | 0.0227 | 0.0825 | 0.1689 | 0.0001 | 1.93 |
| 10 | 1.74 | 0.0076 | 0.0292 | 0.0603 | 0.0000 | 5.45 |
| 11 | 1.86 | 0.0066 | 0.0265 | 0.0552 | 0.0001 | 5.98 |
| 12 | 1.89 | 0.0110 | 0.0424 | 0.0880 | 0.0001 | 3.74 |
| 13 | 2.03 | 0.0169 | 0.0628 | 0.1291 | 0.0001 | 2.53 |
| 14 | 2.08 | 0.0088 | 0.0357 | 0.0747 | 0.0002 | 4.43 |
| 15 | 2.13 | 0.0171 | 0.0630 | 0.1294 | 0.0003 | 2.51 |
| 16 | 2.23 | 0.0184 | 0.0675 | 0.1391 | 0.0003 | 2.35 |
| 17 | 2.29 | 0.0217 | 0.0800 | 0.1646 | 0.0001 | 1.99 |
| 18 | 2.43 | 0.0121 | 0.0444 | 0.0916 | 0.0003 | 3.56 |
| 19 | 2.44 | 0.0086 | 0.0351 | 0.0735 | 0.0002 | 4.50 |
| 20 | 2.59 | 0.0292 | 0.1070 | 0.2203 | 0.0007 | 1.48 |
| 21 | 2.65 | 0.0147 | 0.0531 | 0.1090 | 0.0001 | 2.99 |
| 22 | 2.74 | 0.0370 | 0.1328 | 0.2723 | 0.0003 | 1.20 |
| 23 | 2.79 | 0.0194 | 0.0718 | 0.1477 | 0.0002 | 2.21 |
| 24 | 2.81 | 0.0130 | 0.0466 | 0.0960 | 0.0001 | 3.41 |
| 25 | 3.05 | 0.0486 | 0.1767 | 0.3634 | 0.0005 | 0.898 |
| 26 | 3.06 | 0.0549 | 0.1887 | 0.3851 | 0.0003 | 0.842 |
| 27 | 3.18 | 0.0203 | 0.0792 | 0.1643 | 0.0008 | 1.99 |
| 28 | 3.44 | 0.0297 | 0.1080 | 0.2223 | 0.0002 | 1.47 |
| 29 | 3.47 | 0.0363 | 0.1316 | 0.2702 | 0.0005 | 1.21 |
| 30 | 3.48 | 0.0325 | 0.1125 | 0.2297 | 0.0003 | 1.41 |
| 31 | 3.64 | 0.0346 | 0.1197 | 0.2449 | 0.0002 | 1.33 |
| 32 | 3.67 | 0.0444 | 0.1426 | 0.2888 | 0.0002 | 1.11 |
| 33 | 3.89 | 0.0291 | 0.0998 | 0.2044 | 0.0004 | 1.59 |
| 34 | 3.95 | 0.0333 | 0.1171 | 0.2405 | 0.0014 | 1.34 |
| 35 | 3.97 | 0.0594 | 0.1936 | 0.3929 | 0.0001 | 0.822 |
| 36 | 4.09 | 0.0331 | 0.1242 | 0.2570 | 0.0004 | 1.28 |
| 37 | 4.12 | 0.0397 | 0.1450 | 0.2990 | 0.0002 | 1.10 |
| 38 | 4.15 | 0.0322 | 0.1230 | 0.2571 | 0.0005 | 1.29 |
| 39 | 4.21 | 0.0622 | 0.1992 | 0.4046 | 0.0005 | 0.797 |
| 40 | 4.30 | 0.0406 | 0.1470 | 0.3024 | 0.0003 | 1.08 |
| 41 | 4.44 | 0.0244 | 0.0930 | 0.1935 | 0.0003 | 1.71 |
| 42 | 4.55 | 0.0564 | 0.1856 | 0.3778 | 0.0002 | 0.857 |
| 43 | 4.63 | 0.0555 | 0.1887 | 0.3857 | 0.0001 | 0.843 |
| 44 | 4.80 | 0.0345 | 0.1324 | 0.2752 | 0.0003 | 1.20 |
| 45 | 4.86 | 0.0594 | 0.2117 | 0.4361 | 0.0003 | 0.751 |
| 46 | 5.02 | 0.0484 | 0.1832 | 0.3806 | 0.0003 | 0.867 |
| 47 | 5.10 | 0.0478 | 0.1619 | 0.3311 | 0.0006 | 0.980 |
| 48 | 5.20 | 0.0608 | 0.2153 | 0.4433 | 0.0013 | 0.735 |
| 49 | 5.20 | 0.0537 | 0.1901 | 0.3913 | 0.0007 | 0.834 |
| 50 | 5.23 | 0.0648 | 0.2256 | 0.4631 | 0.0008 | 0.703 |
| 51 | 5.37 | 0.0827 | 0.2670 | 0.5431 | 0.0007 | 0.594 |
| 52 | 5.42 | 0.0317 | 0.1162 | 0.2407 | 0.0005 | 1.36 |
| 53 | 5.53 | 0.0372 | 0.1322 | 0.2727 | 0.0009 | 1.20 |
| 54 | 5.62 | 0.0396 | 0.1476 | 0.3065 | 0.0003 | 1.08 |
| 55 | 5.70 | 0.0586 | 0.2029 | 0.4177 | 0.0003 | 0.783 |
| 56 | 5.85 | 0.0523 | 0.1857 | 0.3846 | 0.0001 | 0.856 |
| 57 | 6.00 | 0.0532 | 0.1868 | 0.3864 | 0.0001 | 0.852 |
| 58 | 6.21 | 0.0677 | 0.2257 | 0.4637 | 0.0003 | 0.704 |
| 59 | 6.21 | 0.0751 | 0.2503 | 0.5139 | 0.0004 | 0.635 |
| 60 | 6.32 | 0.0566 | 0.1880 | 0.3862 | 0.0005 | 0.844 |
| 61 | 6.44 | 0.0695 | 0.2299 | 0.4714 | 0.0002 | 0.692 |
| 62 | 6.53 | 0.0604 | 0.1996 | 0.4092 | 0.0004 | 0.796 |
| 63 | 6.67 | 0.0819 | 0.2633 | 0.5372 | 0.0006 | 0.603 |
| 64 | 6.81 | 0.0899 | 0.2774 | 0.5633 | 0.0004 | 0.573 |
| 65 | 7.00 | 0.0968 | 0.3030 | 0.6155 | 0.0009 | 0.524 |
| 66 | 7.08 | 0.0805 | 0.2560 | 0.5215 | 0.0011 | 0.619 |
| 67 | 7.09 | 0.0812 | 0.2581 | 0.5264 | 0.0004 | 0.616 |
| 68 | 7.38 | 0.0587 | 0.1886 | 0.3864 | 0.0011 | 0.839 |
| 69 | 7.56 | 0.0672 | 0.2153 | 0.4414 | 0.0009 | 0.736 |
| 70 | 7.65 | 0.0779 | 0.2418 | 0.4940 | 0.0004 | 0.657 |
| 71 | 7.69 | 0.0798 | 0.2535 | 0.5203 | 0.0006 | 0.626 |
| 72 | 8.11 | 0.0826 | 0.2463 | 0.4999 | 0.0009 | 0.644 |
| 73 | 8.46 | 0.0609 | 0.1834 | 0.3792 | 0.0016 | 0.860 |
| 74 | 8.50 | 0.0604 | 0.1910 | 0.3949 | 0.0004 | 0.831 |
| 75 | 8.54 | 0.0865 | 0.2502 | 0.5067 | 0.0011 | 0.633 |
| 76 | 8.61 | 0.0821 | 0.2443 | 0.4984 | 0.0010 | 0.649 |
| 77 | 8.69 | 0.0615 | 0.1890 | 0.3895 | 0.0009 | 0.838 |
| 78 | 8.77 | 0.0698 | 0.2122 | 0.4354 | 0.0009 | 0.747 |
| 79 | 8.84 | 0.0744 | 0.2218 | 0.4523 | 0.0007 | 0.715 |
| 80 | 8.92 | 0.0637 | 0.1839 | 0.3750 | 0.0013 | 0.860 |
| 81 | 9.07 | 0.0664 | 0.1882 | 0.3805 | 0.0014 | 0.839 |
| 82 | 9.17 | 0.0692 | 0.1948 | 0.3932 | 0.0014 | 0.811 |
| 83 | 9.24 | 0.0761 | 0.2099 | 0.4227 | 0.0015 | 0.753 |
| 84 | 9.27 | 0.0569 | 0.1633 | 0.3329 | 0.0012 | 0.967 |
| 85 | 9.38 | 0.0784 | 0.2076 | 0.4147 | 0.0015 | 0.761 |
| 86 | 9.45 | 0.0815 | 0.2282 | 0.4589 | 0.0010 | 0.694 |
| 87 | 9.64 | 0.0543 | 0.1503 | 0.3032 | 0.0020 | 1.05 |
| 88 | 9.76 | 0.0858 | 0.2376 | 0.4782 | 0.0007 | 0.668 |
| 89 | 9.90 | 0.0778 | 0.2164 | 0.4386 | 0.0050 | 0.719 |
| 90 | 10.10 | 0.0924 | 0.2442 | 0.4895 | 0.0014 | 0.648 |
| 91 | 10.13 | 0.0927 | 0.2464 | 0.4937 | 0.0005 | 0.645 |
| 92 | 10.59 | 0.1188 | 0.3026 | 0.5999 | 0.0007 | 0.525 |
| 93 | 10.94 | 0.0845 | 0.2132 | 0.4256 | 0.0032 | 0.735 |
| 94 | 11.02 | 0.0961 | 0.2402 | 0.4814 | 0.0043 | 0.651 |
| 95 | 11.35 | 0.0950 | 0.2345 | 0.4648 | 0.0016 | 0.674 |
| 96 | 11.44 | 0.1020 | 0.2535 | 0.5016 | 0.0013 | 0.625 |
| 97 | 11.56 | 0.1143 | 0.2694 | 0.5277 | 0.0017 | 0.587 |
| 98 | 11.64 | 0.1134 | 0.2726 | 0.5358 | 0.0014 | 0.581 |
| 99 | 11.65 | 0.1015 | 0.2418 | 0.4751 | 0.0014 | 0.654 |
| 100 | 11.83 | 0.0872 | 0.2142 | 0.4262 | 0.0010 | 0.740 |
| 101 | 12.17 | 0.1039 | 0.2457 | 0.4891 | 0.0066 | 0.631 |
| 102 | 12.26 | 0.1010 | 0.2489 | 0.5046 | 0.0048 | 0.627 |
| 103 | 12.50 | 0.1166 | 0.2696 | 0.5341 | 0.0021 | 0.586 |
| 104 | 12.83 | 0.0642 | 0.1630 | 0.3323 | 0.0002 | 0.975 |
| 105 | 13.06 | 0.0865 | 0.2036 | 0.4056 | 0.0033 | 0.769 |
| 106 | 13.19 | 0.0686 | 0.1607 | 0.3211 | 0.0062 | 0.953 |
| 107 | 13.53 | 0.0576 | 0.1403 | 0.2826 | 0.0021 | 1.12 |
| 108 | 13.58 | 0.0446 | 0.1160 | 0.2443 | 0.0068 | 1.30 |
| 109 | 13.62 | 0.0568 | 0.1403 | 0.2901 | 0.0025 | 1.11 |
| 110 | 13.65 | 0.0579 | 0.1470 | 0.3016 | 0.0045 | 1.05 |
| 111 | 13.70 | 0.0573 | 0.1366 | 0.2742 | 0.0058 | 1.12 |
| 112 | 13.74 | 0.0816 | 0.1861 | 0.3709 | 0.0047 | 0.834 |
| 113 | 13.91 | 0.0888 | 0.1990 | 0.4013 | 0.0040 | 0.784 |
| 114 | 13.95 | 0.0851 | 0.1879 | 0.3730 | 0.0020 | 0.838 |
| 115 | 14.12 | 0.0830 | 0.1846 | 0.3700 | 0.0029 | 0.849 |
| 116 | 14.14 | 0.0635 | 0.1441 | 0.2899 | 0.0033 | 1.08 |
| 117 | 14.17 | 0.0749 | 0.1626 | 0.3241 | 0.0028 | 0.962 |
| 118 | 14.40 | 0.0735 | 0.1605 | 0.3172 | 0.0018 | 0.980 |
| 119 | 14.47 | 0.0482 | 0.1102 | 0.2247 | 0.0034 | 1.40 |
| 120 | 14.72 | 0.0807 | 0.1792 | 0.3625 | 0.0024 | 0.876 |
| 121 | 14.73 | 0.0690 | 0.1556 | 0.3163 | 0.0035 | 1.00 |
| 122 | 14.74 | 0.0866 | 0.1867 | 0.3710 | 0.0033 | 0.838 |
| 123 | 14.83 | 0.0720 | 0.1545 | 0.3044 | 0.0057 | 0.993 |
| 124 | 14.96 | 0.0472 | 0.1096 | 0.2214 | 0.0051 | 1.39 |
| 125 | 15.00 | 0.0502 | 0.1184 | 0.2418 | 0.0037 | 1.30 |
| 126 | 15.17 | 0.1104 | 0.2377 | 0.4783 | 0.0039 | 0.659 |
| 127 | 15.23 | 0.0516 | 0.1249 | 0.2567 | 0.0035 | 1.24 |
| 128 | 15.38 | 0.0794 | 0.1853 | 0.3868 | 0.0030 | 0.845 |
| 129 | 17.24 | 0.0400 | 0.0845 | 0.1692 | 0.0191 | 1.54 |
| 130 | 17.41 | 0.0422 | 0.0881 | 0.1758 | 0.0047 | 1.72 |
| 131 | 17.42 | 0.0457 | 0.0971 | 0.1953 | 0.0119 | 1.46 |
| 132 | 17.66 | 0.0408 | 0.0873 | 0.1749 | 0.0020 | 1.78 |
| 133 | 19.75 | 0.0879 | 0.1790 | 0.3515 | 0.0458 | 0.708 |
| 134 | 19.86 | 0.0747 | 0.1583 | 0.3131 | 0.0249 | 0.868 |
| 135 | 19.90 | 0.0955 | 0.1965 | 0.3860 | 0.0079 | 0.778 |
| 136 | 20.10 | 0.0840 | 0.1760 | 0.3462 | 0.0029 | 0.890 |
| 137 | 20.92 | 0.0683 | 0.1484 | 0.2968 | 0.0001 | 1.07 |
| 138 | 21.16 | 0.0838 | 0.1809 | 0.3612 | 0.0041 | 0.860 |
| 139 | 22.10 | 0.0625 | 0.1466 | 0.2940 | 0.0394 | 0.856 |
| 140 | 22.11 | 0.0752 | 0.1705 | 0.3395 | 0.0428 | 0.746 |
| 141 | 22.31 | 0.0514 | 0.1233 | 0.2513 | 0.0445 | 0.949 |
| 142 | 22.63 | 0.0788 | 0.1513 | 0.2894 | 0.0170 | 0.946 |
| 143 | 22.66 | 0.0751 | 0.1402 | 0.2670 | 0.0184 | 1.00 |
| 144 | 22.78 | 0.0668 | 0.1362 | 0.2663 | 0.0217 | 1.01 |
| 145 | 26.32 | 0.0874 | 0.1934 | 0.3730 | 0.2052 | 0.399 |
| 146 | 26.33 | 0.0797 | 0.1646 | 0.3128 | 0.0700 | 0.678 |
| 147 | 26.45 | 0.0942 | 0.2063 | 0.3955 | 0.0414 | 0.642 |
| 148 | 26.52 | 0.0925 | 0.2063 | 0.3967 | 0.0094 | 0.738 |
| 149 | 27.16 | 0.0868 | 0.1744 | 0.3298 | 0.0617 | 0.674 |
| 150 | 27.29 | 0.0837 | 0.1600 | 0.2985 | 0.1216 | 0.565 |
| 151 | 27.40 | 0.0696 | 0.1443 | 0.2744 | 0.0289 | 0.919 |
| 152 | 27.41 | 0.1091 | 0.1971 | 0.3618 | 0.1552 | 0.452 |
| 153 | 27.55 | 0.1667 | 0.2606 | 0.4568 | 0.0641 | 0.490 |
| 154 | 27.62 | 0.1948 | 0.2929 | 0.5060 | 0.0370 | 0.483 |
| 155 | 27.69 | 0.1662 | 0.2570 | 0.4489 | 0.0553 | 0.510 |
| 156 | 27.91 | 0.1316 | 0.2182 | 0.3891 | 0.0588 | 0.575 |
| 157 | 28.28 | 0.0631 | 0.1256 | 0.2351 | 0.0447 | 0.934 |
| 158 | 28.33 | 0.0754 | 0.1492 | 0.2774 | 0.0258 | 0.909 |
| 159 | 28.40 | 0.1089 | 0.1865 | 0.3325 | 0.0225 | 0.761 |
| 160 | 28.54 | 0.0890 | 0.1654 | 0.3008 | 0.0198 | 0.859 |
| 161 | 28.59 | 0.1132 | 0.2085 | 0.3794 | 0.0134 | 0.718 |
| 162 | 28.65 | 0.0832 | 0.1620 | 0.2990 | 0.0714 | 0.682 |
| 163 | 28.76 | 0.0685 | 0.1257 | 0.2282 | 0.0163 | 1.12 |
| 164 | 28.76 | 0.1018 | 0.1801 | 0.3232 | 0.0107 | 0.834 |
| 165 | 28.89 | 0.0632 | 0.1155 | 0.2091 | 0.0577 | 0.919 |
| 166 | 28.90 | 0.0988 | 0.1667 | 0.2951 | 0.0847 | 0.633 |
| 167 | 29.12 | 0.0782 | 0.1409 | 0.2529 | 0.0157 | 1.02 |
| 168 | 29.13 | 0.0770 | 0.1373 | 0.2460 | 0.0271 | 0.968 |
| 169 | 29.21 | 0.0645 | 0.1256 | 0.2307 | 0.0146 | 1.14 |
| 170 | 29.23 | 0.0759 | 0.1352 | 0.2424 | 0.0070 | 1.12 |
| 171 | 29.25 | 0.0688 | 0.1282 | 0.2327 | 0.0346 | 0.977 |
| 172 | 29.49 | 0.0854 | 0.1516 | 0.2715 | 0.0285 | 0.884 |
| 173 | 29.66 | 0.1066 | 0.1870 | 0.3326 | 0.0625 | 0.638 |
| 174 | 29.77 | 0.0857 | 0.1592 | 0.2875 | 0.0117 | 0.931 |
| 175 | 29.94 | 0.1002 | 0.1819 | 0.3256 | 0.0297 | 0.752 |
| 176 | 30.02 | 0.0696 | 0.1212 | 0.2149 | 0.0446 | 0.960 |
| 177 | 30.46 | 0.0983 | 0.1875 | 0.3392 | 0.0108 | 0.802 |
| 178 | 30.60 | 0.0989 | 0.1637 | 0.2850 | 0.0135 | 0.898 |
| 179 | 30.76 | 0.0937 | 0.1724 | 0.3088 | 0.0217 | 0.820 |
| 180 | 31.68 | 0.1185 | 0.2096 | 0.3706 | 0.0096 | 0.726 |

Over the whole mesh at 300 K, with the branches numbered by frequency and the means weighted by heat capacity:

| Branch | Mean THz | Heat capacity (kJ/(m³ K)) | Mean speed (km/s) | Mean width (THz) | Particle conductivity (mW/(m K)) |
| --- | --- | --- | --- | --- | --- |
| 1 | 1.05 | 16.4 | 1.479 | 0.0188 | 217.0 |
| 2 | 1.16 | 16.4 | 1.257 | 0.0268 | 198.1 |
| 3 | 1.33 | 16.4 | 0.907 | 0.0339 | 85.8 |
| 4 | 1.40 | 16.6 | 0.631 | 0.0394 | 12.7 |
| 5 | 1.50 | 16.6 | 0.577 | 0.0394 | 11.3 |
| 6 | 1.57 | 16.6 | 0.550 | 0.0375 | 10.9 |
| 7 | 1.65 | 16.6 | 0.534 | 0.0408 | 7.7 |
| 8 | 1.73 | 16.5 | 0.652 | 0.0404 | 13.9 |
| 9 | 1.81 | 16.5 | 0.401 | 0.0428 | 4.3 |
| 10 | 1.87 | 16.5 | 0.400 | 0.0454 | 4.3 |
| 11 | 1.93 | 16.5 | 0.373 | 0.0432 | 3.9 |
| 12 | 2.00 | 16.5 | 0.360 | 0.0397 | 3.6 |
| 13 | 2.06 | 16.5 | 0.362 | 0.0383 | 4.0 |
| 14 | 2.13 | 16.5 | 0.340 | 0.0436 | 2.9 |
| 15 | 2.18 | 16.5 | 0.335 | 0.0411 | 3.2 |
| 16 | 2.25 | 16.5 | 0.351 | 0.0522 | 2.5 |
| 17 | 2.34 | 16.5 | 0.345 | 0.0674 | 2.2 |
| 18 | 2.42 | 16.4 | 0.409 | 0.0621 | 3.6 |
| 19 | 2.50 | 16.4 | 0.333 | 0.0768 | 1.6 |
| 20 | 2.59 | 16.4 | 0.355 | 0.0641 | 2.3 |
| 21 | 2.69 | 16.4 | 0.454 | 0.0612 | 3.6 |
| 22 | 2.78 | 16.4 | 0.463 | 0.0694 | 3.6 |
| 23 | 2.90 | 16.4 | 0.494 | 0.0776 | 3.7 |
| 24 | 2.98 | 16.3 | 0.490 | 0.0831 | 3.3 |
| 25 | 3.10 | 16.3 | 0.582 | 0.1020 | 3.7 |
| 26 | 3.19 | 16.3 | 0.487 | 0.1126 | 2.3 |
| 27 | 3.28 | 16.3 | 0.469 | 0.1099 | 2.4 |
| 28 | 3.39 | 16.2 | 0.447 | 0.1211 | 1.8 |
| 29 | 3.49 | 16.2 | 0.573 | 0.1252 | 2.8 |
| 30 | 3.57 | 16.2 | 0.482 | 0.1263 | 2.0 |
| 31 | 3.67 | 16.2 | 0.566 | 0.1309 | 2.7 |
| 32 | 3.75 | 16.2 | 0.494 | 0.1376 | 2.0 |
| 33 | 3.83 | 16.1 | 0.468 | 0.1269 | 1.9 |
| 34 | 3.89 | 16.1 | 0.462 | 0.1286 | 1.8 |
| 35 | 3.94 | 16.1 | 0.389 | 0.1342 | 1.2 |
| 36 | 4.04 | 16.1 | 0.503 | 0.1300 | 2.1 |
| 37 | 4.11 | 16.1 | 0.480 | 0.1412 | 1.7 |
| 38 | 4.21 | 16.0 | 0.553 | 0.1491 | 2.2 |
| 39 | 4.31 | 16.0 | 0.564 | 0.1475 | 2.2 |
| 40 | 4.40 | 16.0 | 0.569 | 0.1574 | 2.2 |
| 41 | 4.54 | 15.9 | 0.635 | 0.1668 | 2.6 |
| 42 | 4.66 | 15.9 | 0.494 | 0.1853 | 1.5 |
| 43 | 4.74 | 15.9 | 0.573 | 0.1760 | 2.1 |
| 44 | 4.83 | 15.8 | 0.485 | 0.1795 | 1.4 |
| 45 | 4.92 | 15.8 | 0.509 | 0.1919 | 1.4 |
| 46 | 5.00 | 15.8 | 0.468 | 0.1829 | 1.3 |
| 47 | 5.09 | 15.8 | 0.512 | 0.1825 | 1.5 |
| 48 | 5.18 | 15.7 | 0.397 | 0.1860 | 0.9 |
| 49 | 5.26 | 15.7 | 0.441 | 0.1859 | 1.0 |
| 50 | 5.31 | 15.7 | 0.375 | 0.2000 | 0.7 |
| 51 | 5.39 | 15.7 | 0.396 | 0.2039 | 0.8 |
| 52 | 5.46 | 15.6 | 0.416 | 0.1866 | 0.9 |
| 53 | 5.55 | 15.6 | 0.424 | 0.2056 | 0.8 |
| 54 | 5.67 | 15.6 | 0.503 | 0.1982 | 1.3 |
| 55 | 5.80 | 15.5 | 0.415 | 0.1946 | 0.9 |
| 56 | 5.94 | 15.5 | 0.435 | 0.1941 | 1.1 |
| 57 | 6.13 | 15.4 | 0.384 | 0.2166 | 0.8 |
| 58 | 6.23 | 15.3 | 0.381 | 0.2185 | 0.7 |
| 59 | 6.32 | 15.3 | 0.335 | 0.2126 | 0.6 |
| 60 | 6.42 | 15.3 | 0.514 | 0.2127 | 1.2 |
| 61 | 6.57 | 15.2 | 0.487 | 0.2290 | 1.2 |
| 62 | 6.67 | 15.2 | 0.354 | 0.2331 | 0.6 |
| 63 | 6.76 | 15.1 | 0.477 | 0.2418 | 1.1 |
| 64 | 6.86 | 15.1 | 0.427 | 0.2525 | 0.8 |
| 65 | 6.98 | 15.0 | 0.492 | 0.2568 | 1.0 |
| 66 | 7.06 | 15.0 | 0.488 | 0.2592 | 1.0 |
| 67 | 7.18 | 14.9 | 0.571 | 0.2409 | 1.4 |
| 68 | 7.38 | 14.8 | 0.471 | 0.2476 | 1.0 |
| 69 | 7.59 | 14.7 | 0.462 | 0.2425 | 0.8 |
| 70 | 7.73 | 14.7 | 0.384 | 0.2284 | 0.8 |
| 71 | 7.90 | 14.6 | 0.603 | 0.2413 | 1.7 |
| 72 | 8.07 | 14.5 | 0.558 | 0.2494 | 1.5 |
| 73 | 8.44 | 14.3 | 0.381 | 0.2346 | 0.6 |
| 74 | 8.53 | 14.3 | 0.441 | 0.2193 | 0.8 |
| 75 | 8.63 | 14.2 | 0.454 | 0.2165 | 1.0 |
| 76 | 8.71 | 14.2 | 0.341 | 0.2058 | 0.5 |
| 77 | 8.78 | 14.2 | 0.401 | 0.1935 | 0.9 |
| 78 | 8.87 | 14.1 | 0.439 | 0.2056 | 1.0 |
| 79 | 8.97 | 14.1 | 0.498 | 0.2106 | 1.1 |
| 80 | 9.05 | 14.0 | 0.549 | 0.2053 | 1.4 |
| 81 | 9.12 | 14.0 | 0.526 | 0.2079 | 1.3 |
| 82 | 9.22 | 13.9 | 0.410 | 0.2016 | 0.7 |
| 83 | 9.29 | 13.9 | 0.389 | 0.1992 | 0.7 |
| 84 | 9.37 | 13.9 | 0.513 | 0.1981 | 1.3 |
| 85 | 9.46 | 13.8 | 0.559 | 0.1968 | 1.5 |
| 86 | 9.54 | 13.8 | 0.405 | 0.1875 | 0.8 |
| 87 | 9.64 | 13.7 | 0.309 | 0.1932 | 0.5 |
| 88 | 9.74 | 13.7 | 0.388 | 0.1949 | 0.7 |
| 89 | 9.89 | 13.6 | 0.286 | 0.2578 | 0.3 |
| 90 | 10.05 | 13.5 | 0.367 | 0.2886 | 0.4 |
| 91 | 10.25 | 13.4 | 0.549 | 0.2857 | 0.9 |
| 92 | 10.46 | 13.3 | 0.557 | 0.2938 | 0.9 |
| 93 | 10.88 | 13.0 | 0.327 | 0.2261 | 0.4 |
| 94 | 11.00 | 12.9 | 0.463 | 0.2443 | 0.8 |
| 95 | 11.14 | 12.9 | 0.653 | 0.2431 | 1.5 |
| 96 | 11.25 | 12.8 | 0.755 | 0.2535 | 1.9 |
| 97 | 11.33 | 12.8 | 0.721 | 0.2546 | 1.8 |
| 98 | 11.40 | 12.7 | 0.824 | 0.2463 | 2.2 |
| 99 | 11.56 | 12.6 | 0.581 | 0.2501 | 1.2 |
| 100 | 11.73 | 12.5 | 0.598 | 0.2371 | 1.2 |
| 101 | 12.12 | 12.3 | 0.460 | 0.2340 | 0.7 |
| 102 | 12.23 | 12.2 | 0.481 | 0.2394 | 0.8 |
| 103 | 12.37 | 12.1 | 0.576 | 0.2660 | 1.0 |
| 104 | 12.58 | 12.0 | 0.916 | 0.2227 | 2.9 |
| 105 | 13.01 | 11.8 | 0.309 | 0.1682 | 0.5 |
| 106 | 13.18 | 11.6 | 0.247 | 0.1658 | 0.3 |
| 107 | 13.42 | 11.5 | 0.497 | 0.1517 | 1.3 |
| 108 | 13.50 | 11.4 | 0.465 | 0.1458 | 1.0 |
| 109 | 13.66 | 11.3 | 0.297 | 0.1418 | 0.5 |
| 110 | 13.73 | 11.3 | 0.277 | 0.1485 | 0.4 |
| 111 | 13.78 | 11.3 | 0.264 | 0.1513 | 0.4 |
| 112 | 13.83 | 11.2 | 0.337 | 0.1574 | 0.6 |
| 113 | 13.94 | 11.2 | 0.340 | 0.1664 | 0.5 |
| 114 | 14.03 | 11.1 | 0.332 | 0.1585 | 0.6 |
| 115 | 14.15 | 11.1 | 0.345 | 0.1579 | 0.6 |
| 116 | 14.24 | 11.0 | 0.391 | 0.1607 | 0.8 |
| 117 | 14.40 | 10.9 | 0.553 | 0.1457 | 1.8 |
| 118 | 14.56 | 10.8 | 0.558 | 0.1442 | 2.0 |
| 119 | 14.65 | 10.7 | 0.362 | 0.1287 | 0.9 |
| 120 | 14.74 | 10.7 | 0.272 | 0.1396 | 0.4 |
| 121 | 14.82 | 10.6 | 0.326 | 0.1494 | 0.5 |
| 122 | 14.93 | 10.6 | 0.379 | 0.1671 | 0.6 |
| 123 | 15.04 | 10.5 | 0.618 | 0.1564 | 1.7 |
| 124 | 15.12 | 10.4 | 0.654 | 0.1670 | 1.9 |
| 125 | 15.24 | 10.4 | 0.569 | 0.1995 | 1.3 |
| 126 | 15.36 | 10.3 | 0.591 | 0.1784 | 1.3 |
| 127 | 15.45 | 10.2 | 0.633 | 0.1974 | 1.4 |
| 128 | 15.59 | 10.2 | 0.913 | 0.2041 | 3.8 |
| 129 | 17.23 | 9.2 | 0.295 | 0.0983 | 0.5 |
| 130 | 17.30 | 9.1 | 0.355 | 0.0997 | 0.8 |
| 131 | 17.40 | 9.1 | 0.374 | 0.1028 | 0.8 |
| 132 | 17.52 | 9.0 | 0.597 | 0.1053 | 2.0 |
| 133 | 19.75 | 7.7 | 0.103 | 0.2056 | 0.0 |
| 134 | 19.85 | 7.6 | 0.138 | 0.2153 | 0.1 |
| 135 | 19.91 | 7.6 | 0.324 | 0.1907 | 0.4 |
| 136 | 20.01 | 7.5 | 0.383 | 0.2075 | 0.4 |
| 137 | 21.26 | 6.9 | 1.217 | 0.1688 | 3.9 |
| 138 | 21.48 | 6.8 | 1.108 | 0.1765 | 3.8 |
| 139 | 22.06 | 6.5 | 0.791 | 0.1830 | 1.5 |
| 140 | 22.18 | 6.4 | 0.632 | 0.1806 | 1.0 |
| 141 | 22.33 | 6.3 | 0.520 | 0.1628 | 0.7 |
| 142 | 22.59 | 6.2 | 0.509 | 0.1620 | 0.7 |
| 143 | 22.75 | 6.1 | 0.383 | 0.1915 | 0.3 |
| 144 | 22.85 | 6.1 | 0.594 | 0.1795 | 1.1 |
| 145 | 26.31 | 4.5 | 0.076 | 0.3918 | 0.0 |
| 146 | 26.36 | 4.5 | 0.088 | 0.3379 | 0.0 |
| 147 | 26.47 | 4.5 | 0.066 | 0.3976 | 0.0 |
| 148 | 26.51 | 4.4 | 0.056 | 0.4151 | 0.0 |
| 149 | 27.18 | 4.2 | 0.130 | 0.2866 | 0.0 |
| 150 | 27.28 | 4.1 | 0.172 | 0.2670 | 0.0 |
| 151 | 27.40 | 4.1 | 0.111 | 0.3133 | 0.0 |
| 152 | 27.47 | 4.1 | 0.245 | 0.2713 | 0.1 |
| 153 | 27.54 | 4.0 | 0.190 | 0.3249 | 0.0 |
| 154 | 27.59 | 4.0 | 0.206 | 0.3017 | 0.0 |
| 155 | 27.73 | 4.0 | 0.217 | 0.2616 | 0.1 |
| 156 | 27.92 | 3.9 | 0.278 | 0.2417 | 0.1 |
| 157 | 28.27 | 3.8 | 0.207 | 0.1855 | 0.1 |
| 158 | 28.36 | 3.7 | 0.174 | 0.1903 | 0.0 |
| 159 | 28.45 | 3.7 | 0.216 | 0.2182 | 0.1 |
| 160 | 28.51 | 3.7 | 0.255 | 0.2189 | 0.1 |
| 161 | 28.63 | 3.7 | 0.299 | 0.2130 | 0.1 |
| 162 | 28.71 | 3.6 | 0.366 | 0.2008 | 0.2 |
| 163 | 28.80 | 3.6 | 0.318 | 0.1956 | 0.1 |
| 164 | 28.86 | 3.6 | 0.336 | 0.2059 | 0.1 |
| 165 | 28.92 | 3.6 | 0.323 | 0.1923 | 0.1 |
| 166 | 29.00 | 3.5 | 0.302 | 0.1724 | 0.1 |
| 167 | 29.09 | 3.5 | 0.349 | 0.1767 | 0.2 |
| 168 | 29.17 | 3.5 | 0.340 | 0.1722 | 0.1 |
| 169 | 29.27 | 3.4 | 0.438 | 0.1693 | 0.3 |
| 170 | 29.43 | 3.4 | 0.538 | 0.1748 | 0.4 |
| 171 | 29.58 | 3.3 | 0.727 | 0.1796 | 0.7 |
| 172 | 29.70 | 3.3 | 0.641 | 0.1754 | 0.6 |
| 173 | 29.86 | 3.3 | 0.586 | 0.1626 | 0.5 |
| 174 | 29.99 | 3.2 | 0.493 | 0.1862 | 0.3 |
| 175 | 30.10 | 3.2 | 0.485 | 0.1889 | 0.3 |
| 176 | 30.34 | 3.1 | 0.888 | 0.2051 | 0.7 |
| 177 | 30.67 | 3.0 | 0.617 | 0.2303 | 0.4 |
| 178 | 30.83 | 3.0 | 0.696 | 0.2238 | 0.4 |
| 179 | 31.18 | 2.9 | 1.886 | 0.2456 | 3.9 |
| 180 | 31.54 | 2.8 | 1.654 | 0.2674 | 2.2 |

The heat capacity comes to 2.09 MJ/(m³ K), and the last column to 0.771 W/(m K). The mean mode moves at 0.48 km/s and has a width of 0.17 THz, against a mean spacing between branches of 32.02/180 = 0.18 THz. Weighted by the particle conductivity, the median speed is 1.91 km/s, the median lifetime 11 ps and the median mean free path 22 nm.

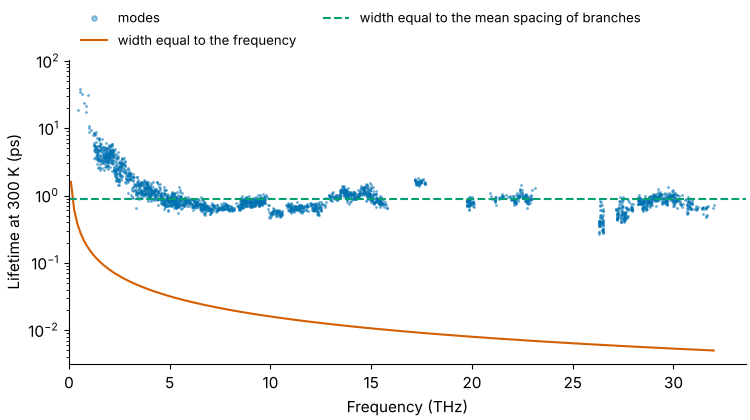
The lifetimes at 300 K of 2,500 modes of ordering F1-1, picked at random from the mesh's distinct wave vectors. Modes below the dashed line overlap their neighbours, as do some above it where branches crowd. Below the solid line a mode would hardly oscillate, and none of those drawn lies there.

#### The conductivity

Conductivities are in W/(m K). x, y and z are the Cartesian axes in which the conventional cell's unit vectors are a = (1.000, 0.000, 0.000), b = (−0.179, 0.984, 0.000), c = (−0.004, −0.316, 0.949).

| T (K) | xx | yy | zz | yz | xz | xy | Mean as particles | Mean between branches | Mean in total | Width ÷ frequency, capped at 100%, mean by heat capacity |
| --- | --- | --- | --- | --- | --- | --- | --- | --- | --- | --- |
| 50 | 8.306 | 4.867 | 6.400 | −0.416 | −0.250 | 0.604 | 6.489 | 0.036 | 6.524 | 0.3% |
| 100 | 3.258 | 1.937 | 2.403 | −0.109 | −0.073 | 0.226 | 2.402 | 0.130 | 2.532 | 0.8% |
| 150 | 2.239 | 1.328 | 1.592 | −0.060 | −0.040 | 0.145 | 1.509 | 0.210 | 1.720 | 1.3% |
| 200 | 1.842 | 1.087 | 1.265 | −0.042 | −0.026 | 0.109 | 1.126 | 0.272 | 1.398 | 1.7% |
| 300 | 1.505 | 0.898 | 0.990 | −0.027 | −0.015 | 0.074 | 0.771 | 0.360 | 1.131 | 2.4% |
| 400 | 1.349 | 0.829 | 0.875 | −0.021 | −0.010 | 0.056 | 0.596 | 0.422 | 1.018 | 3.0% |
| 500 | 1.256 | 0.796 | 0.814 | −0.016 | −0.007 | 0.046 | 0.488 | 0.467 | 0.955 | 3.6% |
| 600 | 1.193 | 0.778 | 0.775 | −0.013 | −0.005 | 0.039 | 0.414 | 0.502 | 0.916 | 4.3% |
| 750 | 1.130 | 0.765 | 0.740 | −0.010 | −0.002 | 0.032 | 0.337 | 0.542 | 0.878 | 5.2% |
| 900 | 1.088 | 0.759 | 0.720 | −0.007 | −0.001 | 0.028 | 0.284 | 0.572 | 0.856 | 6.2% |

At 300 K the principal values are 0.884, 0.995 and 1.51, and the terms between branches give 32% of the mean. From 300 to 600 K the mean goes as T to the power −0.30, where particles with a classical heat capacity would give −1. The value at 50 K hangs on few modes, and is the least sure.

With the heat capacity C, the mean conductivity gives the diffusivity κ/C, which sets how fast a change of temperature spreads, and the effusivity √(κC), which sets how much heat a surface takes up.

| T (K) | κ (W/(m K)) | C (MJ/(m³ K)) | Diffusivity (mm²/s) | Effusivity (W √s/(m² K)) |
| --- | --- | --- | --- | --- |
| 100 | 2.53 | 0.971 | 2.61 | 1570 |
| 300 | 1.13 | 2.09 | 0.542 | 1540 |
| 600 | 0.916 | 2.65 | 0.345 | 1560 |

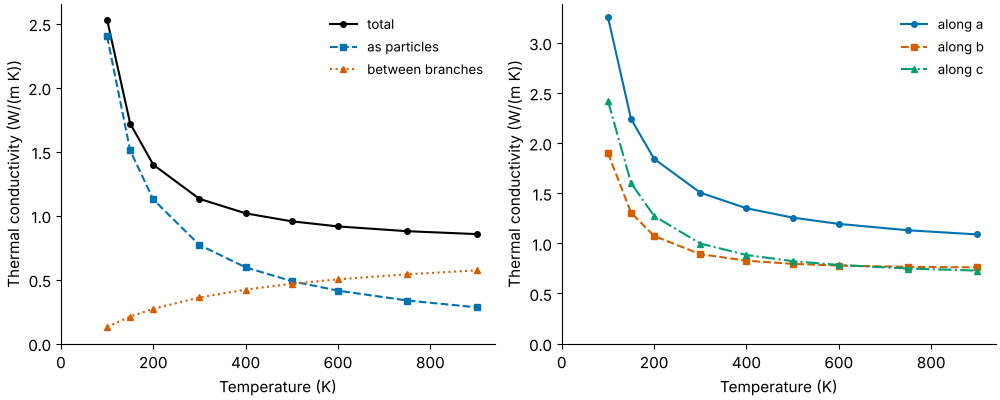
The lattice's thermal conductivity of ordering F1-1, from the first run (on a mesh, with Lorentzian lines), as the mean over directions with its two parts (left), and in total along the conventional cell's axes (right).

#### Which phonons carry it

| Frequency (THz) | Particle conductivity at 300 K (mW/(m K)) |
| --- | --- |
| 0.00 to 1.61 | 535.9 |
| 1.61 to 3.21 | 79.2 |
| 3.21 to 4.82 | 36.7 |
| 4.82 to 6.42 | 16.7 |
| 6.42 to 8.03 | 12.0 |
| 8.03 to 9.64 | 15.0 |
| 9.64 to 11.24 | 7.6 |
| 11.24 to 12.85 | 12.3 |
| 12.85 to 14.46 | 9.5 |
| 14.46 to 16.06 | 15.7 |
| 16.06 to 17.67 | 4.0 |
| 17.67 to 19.27 | 0.0 |
| 19.27 to 20.88 | 0.8 |
| 20.88 to 22.49 | 11.0 |
| 22.49 to 24.09 | 2.0 |
| 24.09 to 25.70 | 0.0 |
| 25.70 to 27.30 | 0.1 |
| 27.30 to 28.91 | 1.1 |
| 28.91 to 30.52 | 4.2 |
| 30.52 to 32.12 | 7.0 |

| Mean free path up to (nm) | Share of the particle conductivity |
| --- | --- |
| 0.24 | 0.7% |
| 0.48 | 5.1% |
| 0.96 | 15.4% |
| 1.9 | 24.6% |
| 3.9 | 32.1% |
| 7.7 | 37.1% |
| 15 | 44.0% |
| 31 | 54.1% |
| 62 | 80.1% |

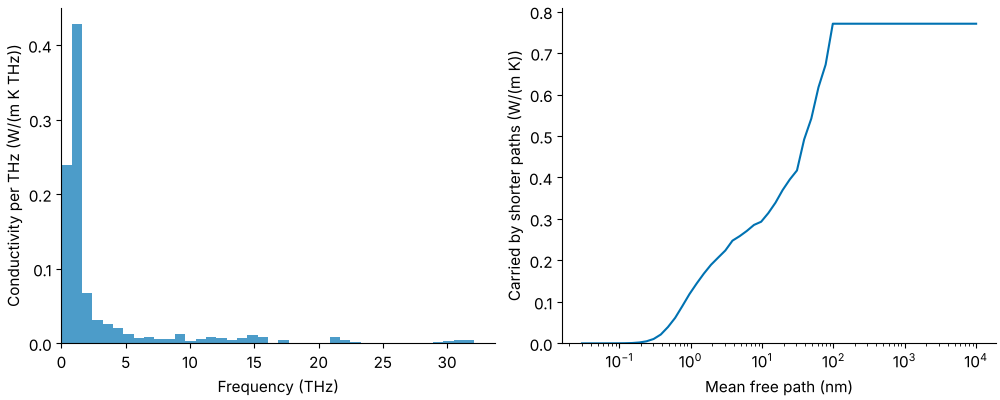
Which phonons of ordering F1-1 carry the particle part of the conductivity at 300 K, by frequency (left) and accumulated over mean free path (right). Half of it comes from under 1.1 THz, and half from paths shorter than 22 nm.

Walls a distance L apart add a rate of about v/L to each mode. This is the mean conductivity with them, taking the terms between branches as unchanged, beside that of an isotopically pure crystal.

| T (K) | Large crystal | L = 10 nm | L = 30 nm | L = 100 nm | L = 1,000 nm | No isotopes |
| --- | --- | --- | --- | --- | --- | --- |
| 100 | 2.53 | 0.628 | 0.948 | 1.42 | 2.26 | 2.54 |
| 300 | 1.13 | 0.708 | 0.836 | 0.976 | 1.11 | 1.14 |
| 600 | 0.916 | 0.747 | 0.813 | 0.870 | 0.910 | 0.919 |

#### Convergence

At 300 K, as means over directions in W/(m K):

| Run | Wave vectors | Range of the constants (Å) | As particles | Between branches | Total |
| --- | --- | --- | --- | --- | --- |
| Main | 80 | 5.17 | 0.771 | 0.360 | 1.131 |
| Coarser mesh | 27 | 5.17 | 0.587 | 0.350 | 0.937 |
| Coarser mesh and shorter range | 27 | 4.24 | 0.536 | 0.354 | 0.891 |

The bar below also uses the test against r²SCAN+rVV10 that was made for the thermal expansion, in which the potential's harmonic forces were 1.01 times DFT's, and its anharmonic ones 1.02 times.

The runs' differences give an error bar on the mean at 300 K. Where the finer mesh gives more, what a mesh misses is taken to go as its spacing. The particle part goes as the harmonic constants to the power 3.5, over the square of the cubic ones, and the coherence roughly as the root of the harmonic ones. Scaling each set to match DFT's forces gives the last two rows.

| Source | Arithmetic | Change (W/(m K)) |
| --- | --- | --- |
| Mesh, carried on to an endless one | (1.131 − 0.937)/(∛(80/27) − 1) | 0.445 |
| Range of the constants | 0.891 − 0.937 | −0.046 |
| The potential against DFT, in the particle part | 0.771 × (1.02²/1.01^3.5 − 1) | 0.004 |
| The potential against DFT, in the coherence | 0.360 × (1/√1.01 − 1) | −0.002 |

The root of the sum of their squares is 0.447 W/(m K).

A finite mesh misses the longest sound waves, and relaxation times treat collisions that keep the crystal momentum as if they resisted the flow. Both tend to make the value too low, and leaving out four-phonon scattering and defects makes it too high.

### Ordering F1-7

The structure (60 atoms in the primitive cell) is at rest in the potential, and its harmonic constants come from a supercell of 2880 atoms.

#### How anharmonic it is

Six supercells were drawn at each temperature from the harmonic phonons' own distribution of displacements, with zero-point motion and without modes under 0.3 THz. The measure is the rms of the force that the harmonic constants miss, over the rms of the whole force. The test's supercell is smaller than the phonons', and has harmonic constants of its own. Perturbation theory is taken here to be rough where that passes 0.4.

| T (K) | All atoms | O | Si | Sr | Cd | Pb |
| --- | --- | --- | --- | --- | --- | --- |
| 100 | 0.178 | 0.178 | 0.175 | 0.179 | 0.240 | 0.249 |
| 300 | 0.206 | 0.206 | 0.190 | 0.261 | 0.309 | 0.339 |
| 600 | 0.279 | 0.285 | 0.237 | 0.322 | 0.459 | 0.475 |

#### Third-order force constants

Each atom of the primitive cell was moved by ±0.03 Å along each axis, together with each atom within 5.12 Å of it, in a supercell of 180 atoms. That took 88,272 supercells. From the force F on a third atom, Φ = −[F(+,+) − F(+,−) − F(−,+) + F(−,−)]/(4h²), where h is the step. The constants were kept for the 48,372 ordered sets of three atoms, the first in the primitive cell, that all lie within that range of one another. They should not depend on the order of the three, and averaging over the orders changed them by 0.29%. They should also sum to zero over any one atom, since moving the whole crystal costs nothing. The cut-off breaks that rule slightly, and restoring it changed them by 0.52%.

#### Widths

A mode decays into two others, or merges with one, at a rate given by the golden rule, and its width is that rate over 2π. The sum runs over a mesh of 80 wave vectors, of which 42 are distinct, with tetrahedra for the conservation of energy. Natural isotopes add a width that doesn't depend on temperature. Widths here are full widths in THz, and a lifetime is τ = 1/(2π × width). These are the optical modes at Γ. The rule fails for a mode that is wider than its frequency, and overstates the isotopes' width in a flat branch. No separate long-range electric term is added to the phonons, so the splitting of longitudinal from transverse optical modes is missing at Γ and rough near it.

| Mode | THz | Width at 100 K | 300 K | 600 K | From isotopes | Lifetime at 300 K (ps) |
| --- | --- | --- | --- | --- | --- | --- |
| 4 | 1.23 | 0.0117 | 0.0432 | 0.0889 | 0.0000 | 3.68 |
| 5 | 1.35 | 0.0069 | 0.0259 | 0.0534 | 0.0001 | 6.13 |
| 6 | 1.40 | 0.0138 | 0.0492 | 0.1006 | 0.0000 | 3.23 |
| 7 | 1.45 | 0.0187 | 0.0684 | 0.1402 | 0.0001 | 2.32 |
| 8 | 1.52 | 0.0154 | 0.0559 | 0.1146 | 0.0001 | 2.84 |
| 9 | 1.66 | 0.0142 | 0.0512 | 0.1048 | 0.0001 | 3.10 |
| 10 | 1.74 | 0.0234 | 0.0850 | 0.1742 | 0.0001 | 1.87 |
| 11 | 1.77 | 0.0135 | 0.0498 | 0.1022 | 0.0001 | 3.19 |
| 12 | 1.87 | 0.0094 | 0.0365 | 0.0756 | 0.0001 | 4.34 |
| 13 | 1.94 | 0.0175 | 0.0646 | 0.1327 | 0.0002 | 2.46 |
| 14 | 2.01 | 0.0311 | 0.1098 | 0.2241 | 0.0006 | 1.44 |
| 15 | 2.11 | 0.0132 | 0.0497 | 0.1026 | 0.0002 | 3.18 |
| 16 | 2.17 | 0.0215 | 0.0798 | 0.1643 | 0.0005 | 1.98 |
| 17 | 2.38 | 0.0130 | 0.0494 | 0.1026 | 0.0002 | 3.21 |
| 18 | 2.41 | 0.0163 | 0.0578 | 0.1184 | 0.0001 | 2.75 |
| 19 | 2.49 | 0.0160 | 0.0614 | 0.1273 | 0.0002 | 2.58 |
| 20 | 2.53 | 0.0181 | 0.0677 | 0.1403 | 0.0002 | 2.34 |
| 21 | 2.59 | 0.0208 | 0.0748 | 0.1536 | 0.0004 | 2.12 |
| 22 | 2.74 | 0.0462 | 0.1526 | 0.3098 | 0.0002 | 1.04 |
| 23 | 2.83 | 0.0218 | 0.0741 | 0.1515 | 0.0002 | 2.14 |
| 24 | 2.95 | 0.0247 | 0.0899 | 0.1848 | 0.0006 | 1.76 |
| 25 | 3.00 | 0.0348 | 0.1286 | 0.2644 | 0.0001 | 1.24 |
| 26 | 3.14 | 0.0454 | 0.1627 | 0.3341 | 0.0005 | 0.975 |
| 27 | 3.26 | 0.0285 | 0.1010 | 0.2070 | 0.0004 | 1.57 |
| 28 | 3.30 | 0.0429 | 0.1450 | 0.2952 | 0.0003 | 1.10 |
| 29 | 3.42 | 0.0433 | 0.1457 | 0.2970 | 0.0004 | 1.09 |
| 30 | 3.43 | 0.0612 | 0.2020 | 0.4102 | 0.0005 | 0.786 |
| 31 | 3.56 | 0.0326 | 0.1174 | 0.2411 | 0.0001 | 1.35 |
| 32 | 3.63 | 0.0317 | 0.1084 | 0.2214 | 0.0002 | 1.47 |
| 33 | 3.65 | 0.0347 | 0.1262 | 0.2594 | 0.0004 | 1.26 |
| 34 | 3.78 | 0.0634 | 0.2032 | 0.4112 | 0.0001 | 0.783 |
| 35 | 3.88 | 0.0387 | 0.1348 | 0.2763 | 0.0005 | 1.18 |
| 36 | 4.03 | 0.0860 | 0.2765 | 0.5600 | 0.0001 | 0.575 |
| 37 | 4.12 | 0.0417 | 0.1463 | 0.3003 | 0.0005 | 1.08 |
| 38 | 4.14 | 0.0599 | 0.2059 | 0.4213 | 0.0005 | 0.771 |
| 39 | 4.22 | 0.0433 | 0.1517 | 0.3126 | 0.0007 | 1.04 |
| 40 | 4.25 | 0.0312 | 0.1173 | 0.2434 | 0.0004 | 1.35 |
| 41 | 4.39 | 0.0476 | 0.1629 | 0.3335 | 0.0002 | 0.976 |
| 42 | 4.43 | 0.0349 | 0.1240 | 0.2552 | 0.0004 | 1.28 |
| 43 | 4.56 | 0.0496 | 0.1731 | 0.3552 | 0.0003 | 0.917 |
| 44 | 4.69 | 0.0447 | 0.1578 | 0.3243 | 0.0003 | 1.01 |
| 45 | 4.77 | 0.0538 | 0.1791 | 0.3650 | 0.0002 | 0.888 |
| 46 | 4.92 | 0.0550 | 0.1975 | 0.4071 | 0.0003 | 0.805 |
| 47 | 5.01 | 0.0518 | 0.1857 | 0.3831 | 0.0004 | 0.855 |
| 48 | 5.11 | 0.0516 | 0.1785 | 0.3663 | 0.0002 | 0.890 |
| 49 | 5.24 | 0.0530 | 0.1789 | 0.3657 | 0.0015 | 0.882 |
| 50 | 5.26 | 0.0597 | 0.2090 | 0.4300 | 0.0008 | 0.758 |
| 51 | 5.30 | 0.0957 | 0.3074 | 0.6238 | 0.0005 | 0.517 |
| 52 | 5.52 | 0.0457 | 0.1567 | 0.3213 | 0.0001 | 1.01 |
| 53 | 5.64 | 0.0715 | 0.2440 | 0.5009 | 0.0001 | 0.652 |
| 54 | 5.69 | 0.0615 | 0.2130 | 0.4379 | 0.0006 | 0.745 |
| 55 | 5.72 | 0.0479 | 0.1696 | 0.3496 | 0.0004 | 0.936 |
| 56 | 5.81 | 0.0532 | 0.1848 | 0.3812 | 0.0003 | 0.860 |
| 57 | 5.96 | 0.0596 | 0.2088 | 0.4314 | 0.0001 | 0.762 |
| 58 | 6.11 | 0.0576 | 0.2011 | 0.4156 | 0.0003 | 0.790 |
| 59 | 6.20 | 0.0739 | 0.2359 | 0.4804 | 0.0003 | 0.674 |
| 60 | 6.28 | 0.0735 | 0.2402 | 0.4917 | 0.0004 | 0.661 |
| 61 | 6.36 | 0.0757 | 0.2497 | 0.5113 | 0.0004 | 0.636 |
| 62 | 6.46 | 0.0786 | 0.2493 | 0.5081 | 0.0002 | 0.638 |
| 63 | 6.56 | 0.0889 | 0.2800 | 0.5691 | 0.0003 | 0.568 |
| 64 | 6.72 | 0.0815 | 0.2617 | 0.5340 | 0.0006 | 0.607 |
| 65 | 6.83 | 0.0645 | 0.2165 | 0.4456 | 0.0012 | 0.731 |
| 66 | 7.00 | 0.0936 | 0.2847 | 0.5770 | 0.0012 | 0.557 |
| 67 | 7.12 | 0.0702 | 0.2243 | 0.4579 | 0.0010 | 0.707 |
| 68 | 7.17 | 0.0838 | 0.2670 | 0.5445 | 0.0003 | 0.595 |
| 69 | 7.43 | 0.0680 | 0.2198 | 0.4516 | 0.0007 | 0.722 |
| 70 | 7.58 | 0.0834 | 0.2575 | 0.5247 | 0.0003 | 0.617 |
| 71 | 7.65 | 0.0894 | 0.2697 | 0.5476 | 0.0004 | 0.589 |
| 72 | 8.08 | 0.0892 | 0.2641 | 0.5348 | 0.0003 | 0.602 |
| 73 | 8.43 | 0.0840 | 0.2485 | 0.5056 | 0.0004 | 0.640 |
| 74 | 8.44 | 0.0695 | 0.2090 | 0.4267 | 0.0005 | 0.759 |
| 75 | 8.46 | 0.0793 | 0.2416 | 0.4926 | 0.0006 | 0.657 |
| 76 | 8.57 | 0.0599 | 0.1803 | 0.3703 | 0.0009 | 0.878 |
| 77 | 8.75 | 0.0731 | 0.2212 | 0.4535 | 0.0009 | 0.717 |
| 78 | 8.78 | 0.0782 | 0.2294 | 0.4668 | 0.0008 | 0.691 |
| 79 | 8.84 | 0.0721 | 0.2182 | 0.4467 | 0.0007 | 0.727 |
| 80 | 8.93 | 0.0727 | 0.2041 | 0.4141 | 0.0011 | 0.776 |
| 81 | 9.02 | 0.0744 | 0.2169 | 0.4391 | 0.0007 | 0.731 |
| 82 | 9.11 | 0.0723 | 0.2034 | 0.4109 | 0.0006 | 0.780 |
| 83 | 9.19 | 0.0664 | 0.1885 | 0.3810 | 0.0013 | 0.838 |
| 84 | 9.26 | 0.0645 | 0.1790 | 0.3621 | 0.0009 | 0.885 |
| 85 | 9.36 | 0.0838 | 0.2261 | 0.4531 | 0.0010 | 0.701 |
| 86 | 9.52 | 0.0866 | 0.2377 | 0.4765 | 0.0018 | 0.665 |
| 87 | 9.67 | 0.0654 | 0.1813 | 0.3654 | 0.0037 | 0.860 |
| 88 | 9.76 | 0.0953 | 0.2592 | 0.5196 | 0.0025 | 0.608 |
| 89 | 9.92 | 0.0731 | 0.2031 | 0.4111 | 0.0010 | 0.780 |
| 90 | 9.95 | 0.0835 | 0.2296 | 0.4658 | 0.0013 | 0.689 |
| 91 | 10.08 | 0.0825 | 0.2220 | 0.4477 | 0.0012 | 0.713 |
| 92 | 10.47 | 0.1356 | 0.3407 | 0.6730 | 0.0010 | 0.466 |
| 93 | 10.93 | 0.0977 | 0.2410 | 0.4771 | 0.0033 | 0.652 |
| 94 | 11.05 | 0.0955 | 0.2386 | 0.4806 | 0.0038 | 0.657 |
| 95 | 11.29 | 0.0913 | 0.2264 | 0.4509 | 0.0024 | 0.696 |
| 96 | 11.37 | 0.0886 | 0.2233 | 0.4451 | 0.0012 | 0.709 |
| 97 | 11.50 | 0.1003 | 0.2427 | 0.4775 | 0.0016 | 0.652 |
| 98 | 11.56 | 0.0918 | 0.2220 | 0.4367 | 0.0010 | 0.714 |
| 99 | 11.72 | 0.1132 | 0.2676 | 0.5263 | 0.0016 | 0.591 |
| 100 | 11.77 | 0.1086 | 0.2546 | 0.4985 | 0.0016 | 0.621 |
| 101 | 12.15 | 0.0904 | 0.2259 | 0.4559 | 0.0048 | 0.690 |
| 102 | 12.22 | 0.1003 | 0.2408 | 0.4800 | 0.0062 | 0.645 |
| 103 | 12.39 | 0.1089 | 0.2620 | 0.5249 | 0.0022 | 0.603 |
| 104 | 12.79 | 0.0807 | 0.2021 | 0.4077 | 0.0001 | 0.787 |
| 105 | 12.97 | 0.0797 | 0.1874 | 0.3757 | 0.0070 | 0.819 |
| 106 | 13.16 | 0.0616 | 0.1484 | 0.2995 | 0.0092 | 1.01 |
| 107 | 13.55 | 0.0572 | 0.1436 | 0.2966 | 0.0028 | 1.09 |
| 108 | 13.63 | 0.0636 | 0.1528 | 0.3130 | 0.0043 | 1.01 |
| 109 | 13.66 | 0.0507 | 0.1315 | 0.2815 | 0.0039 | 1.18 |
| 110 | 13.68 | 0.0580 | 0.1366 | 0.2747 | 0.0034 | 1.14 |
| 111 | 13.71 | 0.0596 | 0.1422 | 0.2879 | 0.0042 | 1.09 |
| 112 | 13.77 | 0.0719 | 0.1617 | 0.3227 | 0.0022 | 0.971 |
| 113 | 13.91 | 0.0893 | 0.1940 | 0.3804 | 0.0051 | 0.799 |
| 114 | 13.93 | 0.0713 | 0.1623 | 0.3245 | 0.0022 | 0.967 |
| 115 | 14.06 | 0.0694 | 0.1534 | 0.3021 | 0.0041 | 1.01 |
| 116 | 14.14 | 0.0734 | 0.1634 | 0.3252 | 0.0052 | 0.944 |
| 117 | 14.17 | 0.0706 | 0.1551 | 0.3078 | 0.0026 | 1.01 |
| 118 | 14.40 | 0.0546 | 0.1203 | 0.2405 | 0.0020 | 1.30 |
| 119 | 14.48 | 0.0587 | 0.1328 | 0.2666 | 0.0021 | 1.18 |
| 120 | 14.67 | 0.0690 | 0.1484 | 0.2926 | 0.0023 | 1.06 |
| 121 | 14.71 | 0.0644 | 0.1381 | 0.2723 | 0.0047 | 1.11 |
| 122 | 14.74 | 0.0833 | 0.1728 | 0.3368 | 0.0023 | 0.909 |
| 123 | 14.81 | 0.0629 | 0.1382 | 0.2768 | 0.0059 | 1.10 |
| 124 | 14.92 | 0.0386 | 0.0904 | 0.1822 | 0.0035 | 1.70 |
| 125 | 15.04 | 0.0526 | 0.1180 | 0.2362 | 0.0019 | 1.33 |
| 126 | 15.16 | 0.0938 | 0.2014 | 0.4038 | 0.0040 | 0.775 |
| 127 | 15.30 | 0.0637 | 0.1523 | 0.3124 | 0.0044 | 1.02 |
| 128 | 15.39 | 0.0845 | 0.1962 | 0.4104 | 0.0035 | 0.797 |
| 129 | 17.23 | 0.0404 | 0.0875 | 0.1780 | 0.0225 | 1.45 |
| 130 | 17.37 | 0.0428 | 0.0898 | 0.1784 | 0.0135 | 1.54 |
| 131 | 17.43 | 0.0420 | 0.0914 | 0.1865 | 0.0070 | 1.62 |
| 132 | 17.66 | 0.0460 | 0.0977 | 0.1962 | 0.0057 | 1.54 |
| 133 | 19.67 | 0.0820 | 0.1718 | 0.3388 | 0.1447 | 0.503 |
| 134 | 19.82 | 0.0962 | 0.1977 | 0.3885 | 0.0752 | 0.583 |
| 135 | 19.95 | 0.1007 | 0.1946 | 0.3726 | 0.0189 | 0.745 |
| 136 | 20.11 | 0.0885 | 0.1818 | 0.3535 | 0.0034 | 0.859 |
| 137 | 20.84 | 0.0783 | 0.1762 | 0.3563 | 0.0002 | 0.902 |
| 138 | 21.15 | 0.1027 | 0.2165 | 0.4276 | 0.0017 | 0.729 |
| 139 | 22.07 | 0.0622 | 0.1602 | 0.3270 | 0.0360 | 0.811 |
| 140 | 22.09 | 0.0520 | 0.1123 | 0.2229 | 0.0436 | 1.02 |
| 141 | 22.31 | 0.0538 | 0.1311 | 0.2673 | 0.0389 | 0.936 |
| 142 | 22.57 | 0.0681 | 0.1291 | 0.2465 | 0.0151 | 1.10 |
| 143 | 22.61 | 0.0714 | 0.1322 | 0.2502 | 0.0172 | 1.07 |
| 144 | 22.77 | 0.0894 | 0.1896 | 0.3699 | 0.0190 | 0.763 |
| 145 | 26.09 | 0.0860 | 0.1923 | 0.3719 | the rule fails | none |
| 146 | 26.13 | 0.0771 | 0.1738 | 0.3365 | 0.0218 | 0.814 |
| 147 | 26.49 | 0.0809 | 0.1977 | 0.3888 | 0.0211 | 0.727 |
| 148 | 26.55 | 0.0728 | 0.1728 | 0.3375 | 0.1614 | 0.476 |
| 149 | 27.13 | 0.0871 | 0.1623 | 0.3005 | 0.0397 | 0.788 |
| 150 | 27.18 | 0.0709 | 0.1493 | 0.2849 | 0.0391 | 0.845 |
| 151 | 27.27 | 0.1611 | 0.2632 | 0.4690 | 0.0535 | 0.503 |
| 152 | 27.37 | 0.0762 | 0.1432 | 0.2655 | 0.0614 | 0.778 |
| 153 | 27.48 | 0.1775 | 0.2667 | 0.4613 | 0.0389 | 0.521 |
| 154 | 27.56 | 0.0918 | 0.1519 | 0.2712 | 0.0679 | 0.724 |
| 155 | 27.81 | 0.1318 | 0.2153 | 0.3819 | 0.0030 | 0.729 |
| 156 | 28.03 | 0.0740 | 0.1430 | 0.2652 | 0.0236 | 0.955 |
| 157 | 28.11 | 0.1537 | 0.2402 | 0.4193 | 0.0532 | 0.542 |
| 158 | 28.33 | 0.1373 | 0.2276 | 0.4040 | 0.0457 | 0.582 |
| 159 | 28.36 | 0.0619 | 0.1206 | 0.2236 | 0.0249 | 1.09 |
| 160 | 28.39 | 0.0798 | 0.1497 | 0.2746 | 0.0380 | 0.848 |
| 161 | 28.43 | 0.0849 | 0.1625 | 0.2981 | 0.0514 | 0.744 |
| 162 | 28.63 | 0.0961 | 0.1759 | 0.3192 | 0.0222 | 0.804 |
| 163 | 28.66 | 0.0857 | 0.1550 | 0.2809 | 0.0132 | 0.946 |
| 164 | 28.67 | 0.0948 | 0.1631 | 0.2905 | 0.0383 | 0.790 |
| 165 | 28.78 | 0.1029 | 0.1815 | 0.3260 | 0.0517 | 0.683 |
| 166 | 28.92 | 0.1047 | 0.1837 | 0.3282 | 0.0501 | 0.681 |
| 167 | 28.95 | 0.0859 | 0.1447 | 0.2555 | 0.0468 | 0.831 |
| 168 | 29.01 | 0.0714 | 0.1319 | 0.2391 | 0.0687 | 0.793 |
| 169 | 29.08 | 0.0716 | 0.1340 | 0.2435 | 0.0190 | 1.04 |
| 170 | 29.19 | 0.0738 | 0.1445 | 0.2653 | 0.0153 | 0.996 |
| 171 | 29.32 | 0.0679 | 0.1366 | 0.2528 | 0.0208 | 1.01 |
| 172 | 29.45 | 0.0872 | 0.1543 | 0.2758 | 0.0095 | 0.971 |
| 173 | 29.68 | 0.0773 | 0.1471 | 0.2675 | 0.0306 | 0.896 |
| 174 | 29.81 | 0.0781 | 0.1395 | 0.2492 | 0.0737 | 0.747 |
| 175 | 30.15 | 0.0777 | 0.1457 | 0.2631 | 0.0210 | 0.955 |
| 176 | 30.27 | 0.0844 | 0.1576 | 0.2844 | 0.0312 | 0.843 |
| 177 | 30.39 | 0.0862 | 0.1589 | 0.2855 | 0.0294 | 0.845 |
| 178 | 30.59 | 0.0932 | 0.1690 | 0.3018 | 0.0257 | 0.817 |
| 179 | 30.85 | 0.1014 | 0.1665 | 0.2889 | 0.0884 | 0.625 |
| 180 | 32.05 | 0.1211 | 0.2012 | 0.3491 | 0.0057 | 0.769 |

Over the whole mesh at 300 K, with the branches numbered by frequency and the means weighted by heat capacity:

| Branch | Mean THz | Heat capacity (kJ/(m³ K)) | Mean speed (km/s) | Mean width (THz) | Particle conductivity (mW/(m K)) |
| --- | --- | --- | --- | --- | --- |
| 1 | 1.01 | 16.4 | 1.336 | 0.0230 | 158.7 |
| 2 | 1.13 | 16.4 | 1.135 | 0.0282 | 146.5 |
| 3 | 1.30 | 16.4 | 0.777 | 0.0378 | 48.3 |
| 4 | 1.39 | 16.6 | 0.561 | 0.0464 | 8.7 |
| 5 | 1.46 | 16.6 | 0.492 | 0.0537 | 5.5 |
| 6 | 1.53 | 16.6 | 0.481 | 0.0478 | 5.6 |
| 7 | 1.61 | 16.6 | 0.413 | 0.0481 | 4.8 |
| 8 | 1.68 | 16.6 | 0.463 | 0.0461 | 6.3 |
| 9 | 1.76 | 16.6 | 0.337 | 0.0496 | 2.8 |
| 10 | 1.83 | 16.6 | 0.282 | 0.0478 | 2.1 |
| 11 | 1.89 | 16.6 | 0.321 | 0.0505 | 2.6 |
| 12 | 1.96 | 16.6 | 0.331 | 0.0595 | 2.4 |
| 13 | 2.02 | 16.5 | 0.342 | 0.0524 | 2.6 |
| 14 | 2.09 | 16.5 | 0.283 | 0.0733 | 1.3 |
| 15 | 2.18 | 16.5 | 0.294 | 0.0579 | 1.8 |
| 16 | 2.27 | 16.5 | 0.292 | 0.0584 | 1.8 |
| 17 | 2.37 | 16.5 | 0.292 | 0.0525 | 1.9 |
| 18 | 2.44 | 16.5 | 0.308 | 0.0566 | 2.2 |
| 19 | 2.52 | 16.5 | 0.325 | 0.0652 | 2.1 |
| 20 | 2.61 | 16.5 | 0.382 | 0.0681 | 2.4 |
| 21 | 2.68 | 16.4 | 0.401 | 0.0752 | 2.3 |
| 22 | 2.77 | 16.4 | 0.336 | 0.0926 | 1.4 |
| 23 | 2.86 | 16.4 | 0.315 | 0.0901 | 1.3 |
| 24 | 2.96 | 16.4 | 0.359 | 0.1048 | 1.6 |
| 25 | 3.06 | 16.4 | 0.365 | 0.1080 | 1.5 |
| 26 | 3.14 | 16.3 | 0.341 | 0.1144 | 1.1 |
| 27 | 3.24 | 16.3 | 0.338 | 0.1250 | 1.1 |
| 28 | 3.34 | 16.3 | 0.369 | 0.1457 | 1.1 |
| 29 | 3.42 | 16.3 | 0.351 | 0.1373 | 1.0 |
| 30 | 3.50 | 16.3 | 0.335 | 0.1414 | 0.9 |
| 31 | 3.59 | 16.2 | 0.358 | 0.1314 | 1.1 |
| 32 | 3.66 | 16.2 | 0.372 | 0.1454 | 1.1 |
| 33 | 3.74 | 16.2 | 0.313 | 0.1342 | 0.8 |
| 34 | 3.83 | 16.2 | 0.349 | 0.1389 | 0.9 |
| 35 | 3.90 | 16.2 | 0.324 | 0.1418 | 0.8 |
| 36 | 3.98 | 16.1 | 0.398 | 0.1534 | 1.1 |
| 37 | 4.06 | 16.1 | 0.330 | 0.1644 | 0.8 |
| 38 | 4.13 | 16.1 | 0.389 | 0.1742 | 1.0 |
| 39 | 4.24 | 16.1 | 0.425 | 0.1582 | 1.2 |
| 40 | 4.32 | 16.0 | 0.364 | 0.1595 | 0.9 |
| 41 | 4.42 | 16.0 | 0.401 | 0.1733 | 1.0 |
| 42 | 4.54 | 16.0 | 0.451 | 0.1782 | 1.2 |
| 43 | 4.65 | 15.9 | 0.462 | 0.1895 | 1.5 |
| 44 | 4.79 | 15.9 | 0.440 | 0.1896 | 1.1 |
| 45 | 4.88 | 15.9 | 0.501 | 0.1881 | 1.5 |
| 46 | 4.97 | 15.8 | 0.420 | 0.2012 | 0.9 |
| 47 | 5.07 | 15.8 | 0.341 | 0.2001 | 0.6 |
| 48 | 5.18 | 15.8 | 0.295 | 0.2207 | 0.4 |
| 49 | 5.25 | 15.7 | 0.300 | 0.2084 | 0.4 |
| 50 | 5.31 | 15.7 | 0.305 | 0.2028 | 0.5 |
| 51 | 5.38 | 15.7 | 0.333 | 0.2172 | 0.5 |
| 52 | 5.48 | 15.7 | 0.327 | 0.2100 | 0.5 |
| 53 | 5.58 | 15.6 | 0.347 | 0.2173 | 0.6 |
| 54 | 5.69 | 15.6 | 0.358 | 0.2100 | 0.7 |
| 55 | 5.78 | 15.5 | 0.403 | 0.2084 | 0.8 |
| 56 | 5.89 | 15.5 | 0.388 | 0.2151 | 0.8 |
| 57 | 6.06 | 15.4 | 0.399 | 0.2258 | 0.8 |
| 58 | 6.18 | 15.4 | 0.423 | 0.2230 | 0.8 |
| 59 | 6.28 | 15.4 | 0.432 | 0.2099 | 0.9 |
| 60 | 6.39 | 15.3 | 0.411 | 0.2176 | 0.8 |
| 61 | 6.51 | 15.3 | 0.379 | 0.2250 | 0.8 |
| 62 | 6.61 | 15.2 | 0.407 | 0.2500 | 0.7 |
| 63 | 6.71 | 15.2 | 0.358 | 0.2544 | 0.6 |
| 64 | 6.82 | 15.1 | 0.372 | 0.2507 | 0.6 |
| 65 | 6.91 | 15.1 | 0.370 | 0.2437 | 0.5 |
| 66 | 7.01 | 15.0 | 0.326 | 0.2439 | 0.4 |
| 67 | 7.13 | 15.0 | 0.387 | 0.2374 | 0.7 |
| 68 | 7.27 | 14.9 | 0.514 | 0.2561 | 1.1 |
| 69 | 7.45 | 14.8 | 0.498 | 0.2519 | 1.1 |
| 70 | 7.66 | 14.7 | 0.433 | 0.2550 | 0.7 |
| 71 | 7.82 | 14.7 | 0.597 | 0.2633 | 1.5 |
| 72 | 7.98 | 14.6 | 0.573 | 0.2679 | 1.3 |
| 73 | 8.35 | 14.4 | 0.365 | 0.2519 | 0.5 |
| 74 | 8.45 | 14.4 | 0.503 | 0.2406 | 1.0 |
| 75 | 8.57 | 14.3 | 0.377 | 0.2286 | 0.6 |
| 76 | 8.68 | 14.3 | 0.337 | 0.2183 | 0.5 |
| 77 | 8.77 | 14.2 | 0.358 | 0.2054 | 0.6 |
| 78 | 8.87 | 14.2 | 0.369 | 0.2120 | 0.7 |
| 79 | 8.96 | 14.1 | 0.461 | 0.2117 | 1.0 |
| 80 | 9.04 | 14.1 | 0.477 | 0.2199 | 1.0 |
| 81 | 9.13 | 14.0 | 0.452 | 0.2136 | 0.9 |
| 82 | 9.21 | 14.0 | 0.526 | 0.2129 | 1.1 |
| 83 | 9.28 | 13.9 | 0.422 | 0.2040 | 0.8 |
| 84 | 9.34 | 13.9 | 0.429 | 0.2118 | 0.8 |
| 85 | 9.45 | 13.8 | 0.433 | 0.2176 | 0.8 |
| 86 | 9.55 | 13.8 | 0.385 | 0.2208 | 0.6 |
| 87 | 9.67 | 13.7 | 0.256 | 0.2224 | 0.3 |
| 88 | 9.76 | 13.7 | 0.292 | 0.2111 | 0.4 |
| 89 | 9.88 | 13.6 | 0.230 | 0.2239 | 0.2 |
| 90 | 9.98 | 13.6 | 0.216 | 0.2393 | 0.2 |
| 91 | 10.12 | 13.5 | 0.488 | 0.2651 | 0.8 |
| 92 | 10.37 | 13.3 | 0.513 | 0.3297 | 0.7 |
| 93 | 10.86 | 13.1 | 0.374 | 0.2418 | 0.5 |
| 94 | 10.98 | 13.0 | 0.504 | 0.2514 | 0.9 |
| 95 | 11.11 | 12.9 | 0.537 | 0.2422 | 1.1 |
| 96 | 11.21 | 12.9 | 0.689 | 0.2482 | 1.6 |
| 97 | 11.29 | 12.8 | 0.576 | 0.2468 | 1.2 |
| 98 | 11.40 | 12.7 | 0.691 | 0.2497 | 1.6 |
| 99 | 11.55 | 12.7 | 0.694 | 0.2561 | 1.7 |
| 100 | 11.68 | 12.6 | 0.595 | 0.2558 | 1.2 |
| 101 | 12.07 | 12.3 | 0.380 | 0.2263 | 0.5 |
| 102 | 12.19 | 12.3 | 0.340 | 0.2406 | 0.4 |
| 103 | 12.30 | 12.2 | 0.468 | 0.2467 | 0.7 |
| 104 | 12.56 | 12.0 | 0.754 | 0.2264 | 1.9 |
| 105 | 12.97 | 11.8 | 0.316 | 0.1674 | 0.6 |
| 106 | 13.16 | 11.7 | 0.278 | 0.1625 | 0.4 |
| 107 | 13.40 | 11.5 | 0.632 | 0.1448 | 2.2 |
| 108 | 13.50 | 11.5 | 0.526 | 0.1573 | 1.2 |
| 109 | 13.66 | 11.4 | 0.311 | 0.1416 | 0.6 |
| 110 | 13.73 | 11.3 | 0.157 | 0.1437 | 0.1 |
| 111 | 13.80 | 11.3 | 0.229 | 0.1436 | 0.3 |
| 112 | 13.86 | 11.3 | 0.251 | 0.1379 | 0.3 |
| 113 | 13.94 | 11.2 | 0.281 | 0.1464 | 0.4 |
| 114 | 14.04 | 11.1 | 0.249 | 0.1480 | 0.3 |
| 115 | 14.16 | 11.1 | 0.320 | 0.1458 | 0.6 |
| 116 | 14.25 | 11.0 | 0.355 | 0.1479 | 0.7 |
| 117 | 14.38 | 10.9 | 0.453 | 0.1437 | 1.3 |
| 118 | 14.54 | 10.8 | 0.450 | 0.1402 | 1.6 |
| 119 | 14.64 | 10.8 | 0.410 | 0.1333 | 1.0 |
| 120 | 14.72 | 10.7 | 0.266 | 0.1297 | 0.5 |
| 121 | 14.81 | 10.7 | 0.334 | 0.1486 | 0.5 |
| 122 | 14.92 | 10.6 | 0.361 | 0.1521 | 0.7 |
| 123 | 15.03 | 10.5 | 0.584 | 0.1444 | 1.7 |
| 124 | 15.13 | 10.5 | 0.655 | 0.1635 | 2.1 |
| 125 | 15.23 | 10.4 | 0.544 | 0.1897 | 1.3 |
| 126 | 15.38 | 10.3 | 0.559 | 0.1863 | 1.3 |
| 127 | 15.47 | 10.3 | 0.614 | 0.1935 | 1.5 |
| 128 | 15.58 | 10.2 | 0.764 | 0.1953 | 2.4 |
| 129 | 17.21 | 9.2 | 0.291 | 0.0972 | 0.5 |
| 130 | 17.29 | 9.1 | 0.352 | 0.1028 | 0.7 |
| 131 | 17.37 | 9.1 | 0.416 | 0.1022 | 1.0 |
| 132 | 17.52 | 9.0 | 0.548 | 0.1133 | 1.6 |
| 133 | 19.67 | 7.8 | 0.080 | 0.2856 | 0.0 |
| 134 | 19.81 | 7.7 | 0.100 | 0.2798 | 0.0 |
| 135 | 19.94 | 7.6 | 0.249 | 0.2057 | 0.2 |
| 136 | 20.04 | 7.6 | 0.276 | 0.2055 | 0.2 |
| 137 | 21.18 | 6.9 | 1.117 | 0.1899 | 2.9 |
| 138 | 21.47 | 6.8 | 1.093 | 0.1880 | 3.3 |
| 139 | 22.05 | 6.5 | 0.771 | 0.1573 | 1.6 |
| 140 | 22.16 | 6.4 | 0.570 | 0.1659 | 0.9 |
| 141 | 22.31 | 6.3 | 0.502 | 0.1735 | 0.6 |
| 142 | 22.60 | 6.2 | 0.432 | 0.1808 | 0.4 |
| 143 | 22.70 | 6.1 | 0.348 | 0.1831 | 0.3 |
| 144 | 22.80 | 6.1 | 0.555 | 0.1671 | 1.0 |
| 145 | 26.09 | 4.6 | 0.080 | the rule fails | 0.0 |
| 146 | 26.15 | 4.6 | 0.065 | 0.3922 | 0.0 |
| 147 | 26.50 | 4.5 | 0.049 | 0.5402 | 0.0 |
| 148 | 26.54 | 4.4 | 0.040 | 0.5752 | 0.0 |
| 149 | 27.14 | 4.2 | 0.209 | 0.2409 | 0.1 |
| 150 | 27.24 | 4.2 | 0.227 | 0.2560 | 0.1 |
| 151 | 27.32 | 4.1 | 0.196 | 0.2704 | 0.1 |
| 152 | 27.41 | 4.1 | 0.164 | 0.2860 | 0.0 |
| 153 | 27.47 | 4.1 | 0.106 | 0.2921 | 0.0 |
| 154 | 27.56 | 4.0 | 0.180 | 0.2264 | 0.0 |
| 155 | 27.74 | 4.0 | 0.211 | 0.2508 | 0.0 |
| 156 | 27.98 | 3.9 | 0.260 | 0.2669 | 0.1 |
| 157 | 28.11 | 3.8 | 0.206 | 0.2064 | 0.1 |
| 158 | 28.27 | 3.8 | 0.303 | 0.2021 | 0.1 |
| 159 | 28.37 | 3.8 | 0.279 | 0.1928 | 0.1 |
| 160 | 28.46 | 3.7 | 0.193 | 0.1970 | 0.0 |
| 161 | 28.53 | 3.7 | 0.214 | 0.2077 | 0.1 |
| 162 | 28.60 | 3.7 | 0.215 | 0.2145 | 0.1 |
| 163 | 28.68 | 3.6 | 0.213 | 0.2371 | 0.0 |
| 164 | 28.77 | 3.6 | 0.247 | 0.2165 | 0.1 |
| 165 | 28.84 | 3.6 | 0.260 | 0.1950 | 0.1 |
| 166 | 28.93 | 3.6 | 0.209 | 0.2002 | 0.1 |
| 167 | 29.01 | 3.5 | 0.189 | 0.1848 | 0.0 |
| 168 | 29.11 | 3.5 | 0.380 | 0.1716 | 0.3 |
| 169 | 29.26 | 3.5 | 0.344 | 0.1748 | 0.2 |
| 170 | 29.47 | 3.4 | 0.678 | 0.1672 | 0.6 |
| 171 | 29.61 | 3.3 | 0.553 | 0.1726 | 0.4 |
| 172 | 29.76 | 3.3 | 0.484 | 0.1791 | 0.3 |
| 173 | 29.88 | 3.3 | 0.411 | 0.1788 | 0.2 |
| 174 | 30.06 | 3.2 | 0.530 | 0.1812 | 0.3 |
| 175 | 30.22 | 3.2 | 0.564 | 0.1856 | 0.4 |
| 176 | 30.43 | 3.1 | 0.316 | 0.2399 | 0.1 |
| 177 | 30.66 | 3.0 | 0.552 | 0.2309 | 0.4 |
| 178 | 30.86 | 3.0 | 0.628 | 0.2410 | 0.6 |
| 179 | 31.30 | 2.8 | 2.107 | 0.2560 | 4.3 |
| 180 | 31.78 | 2.7 | 1.094 | 0.2359 | 0.9 |

The heat capacity comes to 2.09 MJ/(m³ K), and the last column to 0.535 W/(m K). The mean mode moves at 0.42 km/s and has a width of 0.17 THz, against a mean spacing between branches of 32.30/180 = 0.18 THz. Weighted by the particle conductivity, the median speed is 1.95 km/s, the median lifetime 9.1 ps and the median mean free path 18 nm.

#### The conductivity

Conductivities are in W/(m K). x, y and z are the Cartesian axes in which the conventional cell's unit vectors are a = (1.000, −0.001, 0.000), b = (−0.178, 0.984, −0.001), c = (−0.003, −0.308, 0.951).

| T (K) | xx | yy | zz | yz | xz | xy | Mean as particles | Mean between branches | Mean in total | Width ÷ frequency, capped at 100%, mean by heat capacity |
| --- | --- | --- | --- | --- | --- | --- | --- | --- | --- | --- |
| 50 | 5.470 | 3.089 | 4.138 | −0.401 | −0.309 | 0.458 | 4.200 | 0.032 | 4.232 | 0.4% |
| 100 | 2.273 | 1.301 | 1.626 | −0.126 | −0.095 | 0.168 | 1.594 | 0.139 | 1.734 | 0.9% |
| 150 | 1.668 | 0.952 | 1.140 | −0.080 | −0.053 | 0.106 | 1.018 | 0.235 | 1.253 | 1.4% |
| 200 | 1.452 | 0.826 | 0.951 | −0.062 | −0.035 | 0.080 | 0.769 | 0.307 | 1.076 | 1.9% |
| 300 | 1.281 | 0.744 | 0.802 | −0.045 | −0.020 | 0.054 | 0.535 | 0.407 | 0.942 | 2.6% |
| 400 | 1.204 | 0.725 | 0.746 | −0.038 | −0.014 | 0.042 | 0.418 | 0.473 | 0.892 | 3.2% |
| 500 | 1.156 | 0.721 | 0.719 | −0.033 | −0.010 | 0.034 | 0.345 | 0.521 | 0.865 | 3.9% |
| 600 | 1.123 | 0.722 | 0.704 | −0.029 | −0.008 | 0.029 | 0.294 | 0.556 | 0.850 | 4.6% |
| 750 | 1.087 | 0.727 | 0.691 | −0.025 | −0.005 | 0.024 | 0.240 | 0.595 | 0.835 | 5.6% |
| 900 | 1.062 | 0.734 | 0.686 | −0.022 | −0.004 | 0.020 | 0.203 | 0.624 | 0.827 | 6.6% |

At 300 K the principal values are 0.717, 0.823 and 1.29, and the terms between branches give 43% of the mean. From 300 to 600 K the mean goes as T to the power −0.15, where particles with a classical heat capacity would give −1. The value at 50 K hangs on few modes, and is the least sure.

With the heat capacity C, the mean conductivity gives the diffusivity κ/C, which sets how fast a change of temperature spreads, and the effusivity √(κC), which sets how much heat a surface takes up.

| T (K) | κ (W/(m K)) | C (MJ/(m³ K)) | Diffusivity (mm²/s) | Effusivity (W √s/(m² K)) |
| --- | --- | --- | --- | --- |
| 100 | 1.73 | 0.979 | 1.77 | 1300 |
| 300 | 0.942 | 2.09 | 0.450 | 1400 |
| 600 | 0.850 | 2.66 | 0.319 | 1500 |

#### Which phonons carry it

| Frequency (THz) | Particle conductivity at 300 K (mW/(m K)) |
| --- | --- |
| 0.00 to 1.62 | 378.3 |
| 1.62 to 3.24 | 41.7 |
| 3.24 to 4.87 | 18.3 |
| 4.87 to 6.49 | 11.5 |
| 6.49 to 8.11 | 9.4 |
| 8.11 to 9.73 | 11.5 |
| 9.73 to 11.35 | 7.5 |
| 11.35 to 12.98 | 8.2 |
| 12.98 to 14.60 | 10.7 |
| 14.60 to 16.22 | 12.7 |
| 16.22 to 17.84 | 3.7 |
| 17.84 to 19.46 | 0.0 |
| 19.46 to 21.08 | 1.5 |
| 21.08 to 22.71 | 8.8 |
| 22.71 to 24.33 | 1.2 |
| 24.33 to 25.95 | 0.0 |
| 25.95 to 27.57 | 0.3 |
| 27.57 to 29.19 | 1.1 |
| 29.19 to 30.82 | 3.3 |
| 30.82 to 32.44 | 5.4 |

| Mean free path up to (nm) | Share of the particle conductivity |
| --- | --- |
| 0.24 | 1.2% |
| 0.48 | 7.6% |
| 0.96 | 19.1% |
| 1.9 | 27.9% |
| 3.9 | 33.5% |
| 7.7 | 38.3% |
| 15 | 45.2% |
| 31 | 61.1% |
| 62 | 86.5% |

Walls a distance L apart add a rate of about v/L to each mode. This is the mean conductivity with them, taking the terms between branches as unchanged, beside that of an isotopically pure crystal.

| T (K) | Large crystal | L = 10 nm | L = 30 nm | L = 100 nm | L = 1,000 nm | No isotopes |
| --- | --- | --- | --- | --- | --- | --- |
| 100 | 1.73 | 0.496 | 0.722 | 1.05 | 1.59 | 1.74 |
| 300 | 0.942 | 0.666 | 0.757 | 0.851 | 0.930 | 0.947 |
| 600 | 0.850 | 0.741 | 0.787 | 0.824 | 0.846 | 0.852 |

#### Convergence

At 300 K, as means over directions in W/(m K):

| Run | Wave vectors | Range of the constants (Å) | As particles | Between branches | Total |
| --- | --- | --- | --- | --- | --- |
| Main | 80 | 5.12 | 0.535 | 0.407 | 0.942 |
| Coarser mesh | 27 | 5.12 | 0.401 | 0.393 | 0.793 |
| Coarser mesh and shorter range | 27 | 4.20 | 0.361 | 0.399 | 0.760 |

The bar below also uses the test against r²SCAN+rVV10 that was made for the thermal expansion, in which the potential's harmonic forces were 1.01 times DFT's, and its anharmonic ones 1.03 times.

The runs' differences give an error bar on the mean at 300 K. Where the finer mesh gives more, what a mesh misses is taken to go as its spacing. The particle part goes as the harmonic constants to the power 3.5, over the square of the cubic ones, and the coherence roughly as the root of the harmonic ones. Scaling each set to match DFT's forces gives the last two rows.

| Source | Arithmetic | Change (W/(m K)) |
| --- | --- | --- |
| Mesh, carried on to an endless one | (0.942 − 0.793)/(∛(80/27) − 1) | 0.342 |
| Range of the constants | 0.760 − 0.793 | −0.033 |
| The potential against DFT, in the particle part | 0.535 × (1.03²/1.01^3.5 − 1) | 0.013 |
| The potential against DFT, in the coherence | 0.407 × (1/√1.01 − 1) | −0.002 |

The root of the sum of their squares is 0.344 W/(m K).

A finite mesh misses the longest sound waves, and relaxation times treat collisions that keep the crystal momentum as if they resisted the flow. Both tend to make the value too low, and leaving out four-phonon scattering and defects makes it too high.

### Ordering F1-13

The structure (60 atoms in the primitive cell) is at rest in the potential, and its harmonic constants come from a supercell of 2880 atoms.

#### How anharmonic it is

Six supercells were drawn at each temperature from the harmonic phonons' own distribution of displacements, with zero-point motion and without modes under 0.3 THz. The measure is the rms of the force that the harmonic constants miss, over the rms of the whole force. The test's supercell is smaller than the phonons', and has harmonic constants of its own. Perturbation theory is taken here to be rough where that passes 0.4.

| T (K) | All atoms | O | Si | Sr | Cd | Pb |
| --- | --- | --- | --- | --- | --- | --- |
| 100 | 0.185 | 0.186 | 0.180 | 0.202 | 0.273 | 0.254 |
| 300 | 0.206 | 0.207 | 0.185 | 0.273 | 0.420 | 0.337 |
| 600 | 0.291 | 0.293 | 0.236 | 0.334 | 0.545 | 0.511 |

#### Third-order force constants

Each atom of the primitive cell was moved by ±0.03 Å along each axis, together with each atom within 5.08 Å of it, in a supercell of 180 atoms. That took 86,904 supercells. From the force F on a third atom, Φ = −[F(+,+) − F(+,−) − F(−,+) + F(−,−)]/(4h²), where h is the step. The constants were kept for the 47,046 ordered sets of three atoms, the first in the primitive cell, that all lie within that range of one another. They should not depend on the order of the three, and averaging over the orders changed them by 0.26%. They should also sum to zero over any one atom, since moving the whole crystal costs nothing. The cut-off breaks that rule slightly, and restoring it changed them by 0.53%.

#### Widths

A mode decays into two others, or merges with one, at a rate given by the golden rule, and its width is that rate over 2π. The sum runs over a mesh of 80 wave vectors, of which 42 are distinct, with tetrahedra for the conservation of energy. Natural isotopes add a width that doesn't depend on temperature. Widths here are full widths in THz, and a lifetime is τ = 1/(2π × width). These are the optical modes at Γ. The rule fails for a mode that is wider than its frequency, and overstates the isotopes' width in a flat branch. No separate long-range electric term is added to the phonons, so the splitting of longitudinal from transverse optical modes is missing at Γ and rough near it.

| Mode | THz | Width at 100 K | 300 K | 600 K | From isotopes | Lifetime at 300 K (ps) |
| --- | --- | --- | --- | --- | --- | --- |
| 4 | 1.26 | 0.0087 | 0.0329 | 0.0679 | 0.0000 | 4.83 |
| 5 | 1.30 | 0.0086 | 0.0305 | 0.0624 | 0.0000 | 5.21 |
| 6 | 1.35 | 0.0135 | 0.0493 | 0.1011 | 0.0001 | 3.22 |
| 7 | 1.46 | 0.0470 | 0.1626 | 0.3306 | 0.0004 | 0.977 |
| 8 | 1.54 | 0.0161 | 0.0570 | 0.1162 | 0.0001 | 2.79 |
| 9 | 1.56 | 0.0485 | 0.1673 | 0.3399 | 0.0002 | 0.950 |
| 10 | 1.73 | 0.0134 | 0.0500 | 0.1031 | 0.0001 | 3.18 |
| 11 | 1.77 | 0.0256 | 0.0895 | 0.1824 | 0.0001 | 1.78 |
| 12 | 1.80 | 0.0330 | 0.1152 | 0.2348 | 0.0003 | 1.38 |
| 13 | 1.90 | 0.0153 | 0.0562 | 0.1153 | 0.0001 | 2.83 |
| 14 | 1.95 | 0.0232 | 0.0830 | 0.1696 | 0.0001 | 1.92 |
| 15 | 2.04 | 0.0166 | 0.0605 | 0.1240 | 0.0001 | 2.63 |
| 16 | 2.09 | 0.0327 | 0.1132 | 0.2305 | 0.0003 | 1.40 |
| 17 | 2.35 | 0.0161 | 0.0582 | 0.1197 | 0.0002 | 2.72 |
| 18 | 2.40 | 0.0189 | 0.0701 | 0.1444 | 0.0001 | 2.27 |
| 19 | 2.50 | 0.0220 | 0.0788 | 0.1616 | 0.0001 | 2.02 |
| 20 | 2.57 | 0.0209 | 0.0795 | 0.1643 | 0.0002 | 2.00 |
| 21 | 2.82 | 0.0176 | 0.0660 | 0.1366 | 0.0003 | 2.40 |
| 22 | 2.83 | 0.0179 | 0.0674 | 0.1394 | 0.0003 | 2.35 |
| 23 | 2.84 | 0.0508 | 0.1672 | 0.3392 | 0.0002 | 0.951 |
| 24 | 2.93 | 0.0549 | 0.1751 | 0.3540 | 0.0002 | 0.908 |
| 25 | 3.09 | 0.0419 | 0.1491 | 0.3055 | 0.0003 | 1.06 |
| 26 | 3.11 | 0.0940 | 0.3096 | 0.6285 | 0.0002 | 0.514 |
| 27 | 3.15 | 0.0495 | 0.1603 | 0.3244 | 0.0001 | 0.992 |
| 28 | 3.26 | 0.0467 | 0.1585 | 0.3226 | 0.0007 | 0.999 |
| 29 | 3.32 | 0.0887 | 0.2749 | 0.5538 | 0.0002 | 0.579 |
| 30 | 3.43 | 0.0442 | 0.1465 | 0.2975 | 0.0003 | 1.08 |
| 31 | 3.49 | 0.0736 | 0.2325 | 0.4694 | 0.0006 | 0.683 |
| 32 | 3.55 | 0.0513 | 0.1742 | 0.3552 | 0.0002 | 0.913 |
| 33 | 3.65 | 0.0444 | 0.1531 | 0.3129 | 0.0002 | 1.04 |
| 34 | 3.79 | 0.1039 | 0.3214 | 0.6481 | 0.0004 | 0.495 |
| 35 | 3.80 | 0.0419 | 0.1420 | 0.2898 | 0.0006 | 1.12 |
| 36 | 3.85 | 0.0437 | 0.1480 | 0.3023 | 0.0010 | 1.07 |
| 37 | 4.08 | 0.0341 | 0.1284 | 0.2655 | 0.0004 | 1.24 |
| 38 | 4.17 | 0.0588 | 0.2054 | 0.4208 | 0.0003 | 0.774 |
| 39 | 4.21 | 0.0428 | 0.1562 | 0.3256 | 0.0007 | 1.01 |
| 40 | 4.28 | 0.0409 | 0.1518 | 0.3140 | 0.0002 | 1.05 |
| 41 | 4.35 | 0.0477 | 0.1616 | 0.3299 | 0.0002 | 0.984 |
| 42 | 4.43 | 0.0259 | 0.0962 | 0.1996 | 0.0002 | 1.65 |
| 43 | 4.55 | 0.0512 | 0.1683 | 0.3430 | 0.0004 | 0.943 |
| 44 | 4.55 | 0.0612 | 0.2046 | 0.4174 | 0.0003 | 0.777 |
| 45 | 4.73 | 0.0622 | 0.2035 | 0.4137 | 0.0002 | 0.781 |
| 46 | 4.76 | 0.0778 | 0.2574 | 0.5244 | 0.0001 | 0.618 |
| 47 | 5.04 | 0.0653 | 0.2136 | 0.4348 | 0.0003 | 0.744 |
| 48 | 5.09 | 0.0735 | 0.2495 | 0.5098 | 0.0003 | 0.637 |
| 49 | 5.17 | 0.0900 | 0.2872 | 0.5826 | 0.0005 | 0.553 |
| 50 | 5.26 | 0.0492 | 0.1707 | 0.3499 | 0.0009 | 0.927 |
| 51 | 5.35 | 0.0620 | 0.2148 | 0.4411 | 0.0006 | 0.739 |
| 52 | 5.41 | 0.0514 | 0.1791 | 0.3679 | 0.0013 | 0.882 |
| 53 | 5.70 | 0.0527 | 0.1812 | 0.3723 | 0.0004 | 0.876 |
| 54 | 5.71 | 0.0877 | 0.2909 | 0.5942 | 0.0004 | 0.546 |
| 55 | 5.83 | 0.0505 | 0.1798 | 0.3717 | 0.0004 | 0.884 |
| 56 | 6.00 | 0.0606 | 0.2156 | 0.4472 | 0.0006 | 0.736 |
| 57 | 6.03 | 0.0862 | 0.2766 | 0.5635 | 0.0003 | 0.575 |
| 58 | 6.11 | 0.0631 | 0.2152 | 0.4426 | 0.0004 | 0.738 |
| 59 | 6.12 | 0.0663 | 0.2264 | 0.4657 | 0.0004 | 0.702 |
| 60 | 6.21 | 0.0857 | 0.2805 | 0.5737 | 0.0004 | 0.567 |
| 61 | 6.32 | 0.0550 | 0.1936 | 0.4004 | 0.0005 | 0.820 |
| 62 | 6.41 | 0.0950 | 0.2920 | 0.5919 | 0.0003 | 0.544 |
| 63 | 6.52 | 0.0847 | 0.2671 | 0.5436 | 0.0003 | 0.595 |
| 64 | 6.58 | 0.1023 | 0.3216 | 0.6527 | 0.0003 | 0.494 |
| 65 | 6.83 | 0.0828 | 0.2702 | 0.5519 | 0.0009 | 0.587 |
| 66 | 6.86 | 0.0707 | 0.2310 | 0.4731 | 0.0011 | 0.686 |
| 67 | 6.98 | 0.0812 | 0.2743 | 0.5642 | 0.0005 | 0.579 |
| 68 | 7.05 | 0.0802 | 0.2491 | 0.5064 | 0.0004 | 0.638 |
| 69 | 7.42 | 0.0713 | 0.2240 | 0.4566 | 0.0008 | 0.708 |
| 70 | 7.51 | 0.0930 | 0.2834 | 0.5764 | 0.0005 | 0.561 |
| 71 | 7.63 | 0.0738 | 0.2303 | 0.4702 | 0.0004 | 0.690 |
| 72 | 8.12 | 0.1115 | 0.3206 | 0.6451 | 0.0001 | 0.496 |
| 73 | 8.43 | 0.0862 | 0.2603 | 0.5333 | 0.0008 | 0.610 |
| 74 | 8.45 | 0.0601 | 0.1832 | 0.3757 | 0.0009 | 0.865 |
| 75 | 8.53 | 0.0774 | 0.2304 | 0.4691 | 0.0008 | 0.688 |
| 76 | 8.56 | 0.0900 | 0.2755 | 0.5629 | 0.0007 | 0.576 |
| 77 | 8.71 | 0.0817 | 0.2415 | 0.4919 | 0.0011 | 0.656 |
| 78 | 8.75 | 0.0642 | 0.1906 | 0.3899 | 0.0009 | 0.831 |
| 79 | 8.81 | 0.0755 | 0.2226 | 0.4531 | 0.0009 | 0.712 |
| 80 | 8.86 | 0.1031 | 0.2998 | 0.6090 | 0.0006 | 0.530 |
| 81 | 8.99 | 0.0585 | 0.1702 | 0.3459 | 0.0011 | 0.929 |
| 82 | 9.13 | 0.0740 | 0.2066 | 0.4164 | 0.0018 | 0.763 |
| 83 | 9.13 | 0.0805 | 0.2178 | 0.4380 | 0.0010 | 0.727 |
| 84 | 9.24 | 0.0887 | 0.2517 | 0.5082 | 0.0009 | 0.630 |
| 85 | 9.33 | 0.0815 | 0.2157 | 0.4326 | 0.0015 | 0.733 |
| 86 | 9.34 | 0.0765 | 0.2038 | 0.4065 | 0.0012 | 0.776 |
| 87 | 9.45 | 0.0819 | 0.2276 | 0.4571 | 0.0010 | 0.696 |
| 88 | 9.78 | 0.0701 | 0.1928 | 0.3891 | 0.0016 | 0.819 |
| 89 | 9.83 | 0.1044 | 0.2868 | 0.5809 | 0.0007 | 0.554 |
| 90 | 10.01 | 0.0685 | 0.1866 | 0.3779 | 0.0078 | 0.819 |
| 91 | 10.23 | 0.0781 | 0.2040 | 0.4070 | 0.0012 | 0.776 |
| 92 | 10.39 | 0.1471 | 0.3680 | 0.7255 | 0.0008 | 0.431 |
| 93 | 10.98 | 0.1136 | 0.2727 | 0.5379 | 0.0014 | 0.581 |
| 94 | 11.05 | 0.0869 | 0.2164 | 0.4326 | 0.0021 | 0.728 |
| 95 | 11.21 | 0.0921 | 0.2241 | 0.4428 | 0.0023 | 0.703 |
| 96 | 11.35 | 0.1040 | 0.2520 | 0.4974 | 0.0016 | 0.628 |
| 97 | 11.49 | 0.0855 | 0.2051 | 0.4035 | 0.0018 | 0.769 |
| 98 | 11.64 | 0.1348 | 0.3149 | 0.6151 | 0.0012 | 0.504 |
| 99 | 11.65 | 0.1309 | 0.3051 | 0.5975 | 0.0011 | 0.520 |
| 100 | 11.68 | 0.0979 | 0.2283 | 0.4465 | 0.0014 | 0.693 |
| 101 | 12.18 | 0.0783 | 0.2005 | 0.4064 | 0.0055 | 0.773 |
| 102 | 12.20 | 0.1072 | 0.2593 | 0.5165 | 0.0030 | 0.607 |
| 103 | 12.32 | 0.0870 | 0.2121 | 0.4233 | 0.0027 | 0.741 |
| 104 | 12.72 | 0.0901 | 0.2291 | 0.4638 | 0.0002 | 0.694 |
| 105 | 12.87 | 0.0655 | 0.1588 | 0.3218 | 0.0173 | 0.904 |
| 106 | 13.16 | 0.0615 | 0.1479 | 0.3009 | 0.0122 | 0.994 |
| 107 | 13.53 | 0.0514 | 0.1427 | 0.3108 | 0.0096 | 1.04 |
| 108 | 13.67 | 0.0517 | 0.1380 | 0.2995 | 0.0041 | 1.12 |
| 109 | 13.68 | 0.0582 | 0.1337 | 0.2651 | 0.0018 | 1.18 |
| 110 | 13.73 | 0.0535 | 0.1331 | 0.2718 | 0.0057 | 1.15 |
| 111 | 13.75 | 0.0558 | 0.1300 | 0.2670 | 0.0066 | 1.16 |
| 112 | 13.80 | 0.0785 | 0.1788 | 0.3588 | 0.0030 | 0.875 |
| 113 | 13.89 | 0.0783 | 0.1731 | 0.3416 | 0.0030 | 0.904 |
| 114 | 13.97 | 0.0902 | 0.1964 | 0.3873 | 0.0036 | 0.796 |
| 115 | 14.03 | 0.0630 | 0.1432 | 0.2872 | 0.0038 | 1.08 |
| 116 | 14.10 | 0.0705 | 0.1588 | 0.3167 | 0.0014 | 0.994 |
| 117 | 14.18 | 0.0570 | 0.1311 | 0.2629 | 0.0022 | 1.19 |
| 118 | 14.32 | 0.0559 | 0.1247 | 0.2502 | 0.0026 | 1.25 |
| 119 | 14.52 | 0.0580 | 0.1370 | 0.2790 | 0.0024 | 1.14 |
| 120 | 14.62 | 0.0690 | 0.1500 | 0.2983 | 0.0014 | 1.05 |
| 121 | 14.64 | 0.0702 | 0.1485 | 0.2930 | 0.0027 | 1.05 |
| 122 | 14.76 | 0.0690 | 0.1481 | 0.2930 | 0.0022 | 1.06 |
| 123 | 14.83 | 0.0575 | 0.1255 | 0.2509 | 0.0037 | 1.23 |
| 124 | 14.92 | 0.0439 | 0.0978 | 0.1954 | 0.0050 | 1.55 |
| 125 | 15.05 | 0.0612 | 0.1388 | 0.2827 | 0.0017 | 1.13 |
| 126 | 15.16 | 0.1058 | 0.2229 | 0.4451 | 0.0064 | 0.694 |
| 127 | 15.37 | 0.0639 | 0.1697 | 0.3537 | 0.0038 | 0.917 |
| 128 | 15.38 | 0.0933 | 0.2058 | 0.4182 | 0.0063 | 0.750 |
| 129 | 17.20 | 0.0499 | 0.1031 | 0.2062 | 0.0213 | 1.28 |
| 130 | 17.38 | 0.0482 | 0.0965 | 0.1895 | 0.0175 | 1.40 |
| 131 | 17.42 | 0.0462 | 0.0958 | 0.1928 | 0.0036 | 1.60 |
| 132 | 17.65 | 0.0479 | 0.0940 | 0.1823 | 0.0024 | 1.65 |
| 133 | 19.68 | 0.0856 | 0.1716 | 0.3344 | 0.0320 | 0.782 |
| 134 | 19.85 | 0.0953 | 0.1868 | 0.3596 | 0.0098 | 0.810 |
| 135 | 19.93 | 0.1047 | 0.2087 | 0.4042 | 0.0097 | 0.729 |
| 136 | 20.11 | 0.0712 | 0.1497 | 0.2929 | 0.0041 | 1.03 |
| 137 | 20.83 | 0.0782 | 0.1690 | 0.3390 | 0.0000 | 0.942 |
| 138 | 21.21 | 0.0818 | 0.1758 | 0.3496 | 0.0008 | 0.901 |
| 139 | 22.06 | 0.0447 | 0.0961 | 0.1909 | 0.0346 | 1.22 |
| 140 | 22.09 | 0.0539 | 0.1157 | 0.2279 | 0.0411 | 1.01 |
| 141 | 22.30 | 0.0548 | 0.1301 | 0.2649 | 0.0311 | 0.988 |
| 142 | 22.52 | 0.0754 | 0.1441 | 0.2747 | 0.0141 | 1.01 |
| 143 | 22.55 | 0.0775 | 0.1416 | 0.2662 | 0.0299 | 0.928 |
| 144 | 22.78 | 0.0818 | 0.1786 | 0.3541 | 0.0142 | 0.826 |
| 145 | 25.88 | 0.0634 | 0.1545 | 0.3042 | 0.0071 | 0.985 |
| 146 | 25.93 | 0.0875 | 0.1893 | 0.3623 | 0.3523 | 0.294 |
| 147 | 26.51 | 0.0845 | 0.1786 | 0.3390 | 0.0269 | 0.775 |
| 148 | 26.55 | 0.0690 | 0.1539 | 0.2955 | 0.4459 | 0.265 |
| 149 | 27.17 | 0.0780 | 0.1414 | 0.2594 | 0.0203 | 0.985 |
| 150 | 27.19 | 0.1612 | 0.2549 | 0.4492 | 0.0639 | 0.499 |
| 151 | 27.31 | 0.0746 | 0.1443 | 0.2688 | 0.0334 | 0.896 |
| 152 | 27.43 | 0.0982 | 0.1669 | 0.3003 | 0.0438 | 0.755 |
| 153 | 27.48 | 0.1463 | 0.2225 | 0.3871 | 0.0418 | 0.602 |
| 154 | 27.62 | 0.0803 | 0.1470 | 0.2701 | 0.0018 | 1.07 |
| 155 | 27.70 | 0.1213 | 0.2001 | 0.3564 | 0.0339 | 0.680 |
| 156 | 27.93 | 0.0744 | 0.1327 | 0.2413 | 0.0199 | 1.04 |
| 157 | 28.07 | 0.0604 | 0.1233 | 0.2319 | 0.0680 | 0.832 |
| 158 | 28.14 | 0.0576 | 0.1144 | 0.2136 | 0.0322 | 1.09 |
| 159 | 28.24 | 0.0485 | 0.0918 | 0.1690 | 0.0253 | 1.36 |
| 160 | 28.30 | 0.0799 | 0.1408 | 0.2540 | 0.0241 | 0.965 |
| 161 | 28.33 | 0.1039 | 0.1725 | 0.3055 | 0.0529 | 0.706 |
| 162 | 28.41 | 0.1131 | 0.1908 | 0.3398 | 0.0431 | 0.680 |
| 163 | 28.56 | 0.1039 | 0.1806 | 0.3235 | 0.0510 | 0.687 |
| 164 | 28.59 | 0.0954 | 0.1634 | 0.2910 | 0.0511 | 0.742 |
| 165 | 28.79 | 0.1124 | 0.1875 | 0.3314 | 0.0090 | 0.810 |
| 166 | 28.81 | 0.0782 | 0.1416 | 0.2559 | 0.0241 | 0.960 |
| 167 | 28.90 | 0.0754 | 0.1363 | 0.2457 | 0.0453 | 0.876 |
| 168 | 28.96 | 0.0733 | 0.1271 | 0.2266 | 0.0509 | 0.894 |
| 169 | 29.01 | 0.0697 | 0.1310 | 0.2385 | 0.0560 | 0.851 |
| 170 | 29.01 | 0.0624 | 0.1056 | 0.1867 | 0.0311 | 1.16 |
| 171 | 29.37 | 0.0902 | 0.1712 | 0.3114 | 0.0144 | 0.858 |
| 172 | 29.41 | 0.0848 | 0.1527 | 0.2743 | 0.0092 | 0.983 |
| 173 | 29.64 | 0.0776 | 0.1440 | 0.2602 | 0.0392 | 0.869 |
| 174 | 30.06 | 0.0740 | 0.1403 | 0.2545 | 0.0346 | 0.910 |
| 175 | 30.12 | 0.0826 | 0.1575 | 0.2862 | 0.0252 | 0.871 |
| 176 | 30.13 | 0.0634 | 0.1226 | 0.2234 | 0.0399 | 0.979 |
| 177 | 30.45 | 0.0945 | 0.1937 | 0.3585 | 0.0172 | 0.755 |
| 178 | 30.45 | 0.0755 | 0.1450 | 0.2631 | 0.0113 | 1.02 |
| 179 | 31.23 | 0.1066 | 0.1653 | 0.2815 | 0.0248 | 0.837 |
| 180 | 32.28 | 0.1111 | 0.1854 | 0.3219 | 0.0110 | 0.810 |

Over the whole mesh at 300 K, with the branches numbered by frequency and the means weighted by heat capacity:

| Branch | Mean THz | Heat capacity (kJ/(m³ K)) | Mean speed (km/s) | Mean width (THz) | Particle conductivity (mW/(m K)) |
| --- | --- | --- | --- | --- | --- |
| 1 | 0.98 | 16.5 | 1.558 | 0.0305 | 173.0 |
| 2 | 1.13 | 16.5 | 1.252 | 0.0365 | 154.8 |
| 3 | 1.29 | 16.5 | 0.847 | 0.0468 | 39.1 |
| 4 | 1.37 | 16.7 | 0.560 | 0.0561 | 9.5 |
| 5 | 1.44 | 16.7 | 0.415 | 0.0790 | 3.4 |
| 6 | 1.49 | 16.6 | 0.520 | 0.0757 | 5.0 |
| 7 | 1.57 | 16.6 | 0.457 | 0.0753 | 4.1 |
| 8 | 1.65 | 16.6 | 0.435 | 0.0725 | 5.1 |
| 9 | 1.72 | 16.6 | 0.486 | 0.0736 | 4.7 |
| 10 | 1.80 | 16.6 | 0.391 | 0.0789 | 2.2 |
| 11 | 1.87 | 16.6 | 0.351 | 0.0792 | 2.2 |
| 12 | 1.92 | 16.6 | 0.450 | 0.0709 | 3.8 |
| 13 | 1.97 | 16.6 | 0.417 | 0.0694 | 3.0 |
| 14 | 2.05 | 16.6 | 0.453 | 0.0626 | 4.1 |
| 15 | 2.14 | 16.6 | 0.419 | 0.0589 | 3.4 |
| 16 | 2.23 | 16.6 | 0.621 | 0.0661 | 6.3 |
| 17 | 2.35 | 16.5 | 0.466 | 0.0613 | 4.3 |
| 18 | 2.44 | 16.5 | 0.583 | 0.0684 | 5.6 |
| 19 | 2.55 | 16.5 | 0.449 | 0.0710 | 3.2 |
| 20 | 2.67 | 16.5 | 0.444 | 0.0841 | 2.8 |
| 21 | 2.77 | 16.5 | 0.413 | 0.1014 | 2.0 |
| 22 | 2.84 | 16.4 | 0.376 | 0.1165 | 1.4 |
| 23 | 2.90 | 16.4 | 0.417 | 0.1232 | 1.8 |
| 24 | 2.98 | 16.4 | 0.355 | 0.1444 | 1.2 |
| 25 | 3.05 | 16.4 | 0.451 | 0.1687 | 1.4 |
| 26 | 3.12 | 16.4 | 0.518 | 0.1804 | 1.9 |
| 27 | 3.21 | 16.4 | 0.432 | 0.2043 | 1.0 |
| 28 | 3.29 | 16.3 | 0.410 | 0.1906 | 1.1 |
| 29 | 3.36 | 16.3 | 0.511 | 0.1768 | 1.6 |
| 30 | 3.44 | 16.3 | 0.506 | 0.1609 | 1.9 |
| 31 | 3.52 | 16.3 | 0.547 | 0.1507 | 2.2 |
| 32 | 3.61 | 16.3 | 0.481 | 0.1498 | 1.8 |
| 33 | 3.70 | 16.2 | 0.501 | 0.1671 | 1.7 |
| 34 | 3.79 | 16.2 | 0.431 | 0.1658 | 1.4 |
| 35 | 3.85 | 16.2 | 0.522 | 0.1523 | 2.3 |
| 36 | 3.92 | 16.2 | 0.521 | 0.1599 | 2.0 |
| 37 | 4.00 | 16.2 | 0.505 | 0.1466 | 1.9 |
| 38 | 4.09 | 16.1 | 0.429 | 0.1465 | 1.5 |
| 39 | 4.17 | 16.1 | 0.502 | 0.1507 | 1.8 |
| 40 | 4.24 | 16.1 | 0.500 | 0.1799 | 1.6 |
| 41 | 4.37 | 16.1 | 0.481 | 0.1949 | 1.3 |
| 42 | 4.52 | 16.0 | 0.746 | 0.2092 | 2.7 |
| 43 | 4.64 | 16.0 | 0.644 | 0.2416 | 2.0 |
| 44 | 4.75 | 15.9 | 0.642 | 0.2339 | 2.0 |
| 45 | 4.87 | 15.9 | 0.602 | 0.2278 | 1.8 |
| 46 | 4.95 | 15.9 | 0.548 | 0.2272 | 1.4 |
| 47 | 5.06 | 15.8 | 0.576 | 0.2295 | 1.4 |
| 48 | 5.14 | 15.8 | 0.586 | 0.2162 | 1.7 |
| 49 | 5.23 | 15.8 | 0.485 | 0.2208 | 1.2 |
| 50 | 5.30 | 15.8 | 0.454 | 0.2229 | 0.9 |
| 51 | 5.38 | 15.7 | 0.523 | 0.2284 | 1.4 |
| 52 | 5.45 | 15.7 | 0.499 | 0.2218 | 1.2 |
| 53 | 5.60 | 15.7 | 0.584 | 0.2176 | 1.8 |
| 54 | 5.70 | 15.6 | 0.649 | 0.2321 | 2.0 |
| 55 | 5.79 | 15.6 | 0.679 | 0.2195 | 2.2 |
| 56 | 5.92 | 15.5 | 0.680 | 0.2121 | 2.3 |
| 57 | 6.05 | 15.5 | 0.628 | 0.2461 | 1.7 |
| 58 | 6.16 | 15.4 | 0.557 | 0.2330 | 1.6 |
| 59 | 6.28 | 15.4 | 0.607 | 0.2384 | 1.6 |
| 60 | 6.36 | 15.4 | 0.642 | 0.2383 | 1.9 |
| 61 | 6.47 | 15.3 | 0.578 | 0.2263 | 1.5 |
| 62 | 6.60 | 15.3 | 0.619 | 0.2403 | 1.8 |
| 63 | 6.71 | 15.2 | 0.585 | 0.2396 | 1.5 |
| 64 | 6.80 | 15.2 | 0.421 | 0.2398 | 0.8 |
| 65 | 6.87 | 15.1 | 0.491 | 0.2417 | 1.1 |
| 66 | 6.95 | 15.1 | 0.442 | 0.2402 | 0.9 |
| 67 | 7.10 | 15.0 | 0.810 | 0.2805 | 2.3 |
| 68 | 7.22 | 15.0 | 0.976 | 0.2578 | 3.5 |
| 69 | 7.36 | 14.9 | 0.695 | 0.2669 | 1.8 |
| 70 | 7.54 | 14.8 | 0.725 | 0.2767 | 1.9 |
| 71 | 7.75 | 14.7 | 0.718 | 0.3073 | 1.9 |
| 72 | 7.93 | 14.7 | 0.725 | 0.3151 | 1.6 |
| 73 | 8.33 | 14.5 | 0.586 | 0.2854 | 1.2 |
| 74 | 8.45 | 14.4 | 0.587 | 0.2623 | 1.3 |
| 75 | 8.55 | 14.3 | 0.550 | 0.2379 | 1.2 |
| 76 | 8.65 | 14.3 | 0.490 | 0.2340 | 1.0 |
| 77 | 8.73 | 14.3 | 0.444 | 0.2206 | 0.9 |
| 78 | 8.83 | 14.2 | 0.448 | 0.2181 | 1.0 |
| 79 | 8.91 | 14.2 | 0.367 | 0.2079 | 0.6 |
| 80 | 9.00 | 14.1 | 0.602 | 0.2173 | 1.6 |
| 81 | 9.10 | 14.1 | 0.643 | 0.2103 | 1.9 |
| 82 | 9.18 | 14.0 | 0.462 | 0.2268 | 0.9 |
| 83 | 9.24 | 14.0 | 0.513 | 0.2234 | 1.1 |
| 84 | 9.32 | 13.9 | 0.527 | 0.2243 | 1.1 |
| 85 | 9.39 | 13.9 | 0.517 | 0.2261 | 1.0 |
| 86 | 9.50 | 13.8 | 0.584 | 0.2268 | 1.3 |
| 87 | 9.61 | 13.8 | 0.553 | 0.2323 | 1.3 |
| 88 | 9.77 | 13.7 | 0.380 | 0.2452 | 0.5 |
| 89 | 9.93 | 13.6 | 0.457 | 0.2337 | 0.8 |
| 90 | 10.00 | 13.6 | 0.412 | 0.2240 | 0.8 |
| 91 | 10.14 | 13.5 | 0.519 | 0.2597 | 1.0 |
| 92 | 10.28 | 13.4 | 0.577 | 0.2897 | 1.0 |
| 93 | 10.83 | 13.1 | 0.415 | 0.2546 | 0.6 |
| 94 | 10.96 | 13.0 | 0.606 | 0.2516 | 1.4 |
| 95 | 11.12 | 12.9 | 0.495 | 0.2406 | 0.9 |
| 96 | 11.21 | 12.9 | 0.586 | 0.2459 | 1.2 |
| 97 | 11.29 | 12.8 | 0.684 | 0.2471 | 1.6 |
| 98 | 11.37 | 12.8 | 0.692 | 0.2475 | 1.6 |
| 99 | 11.53 | 12.7 | 0.721 | 0.2576 | 1.8 |
| 100 | 11.63 | 12.6 | 0.684 | 0.2575 | 1.5 |
| 101 | 12.08 | 12.4 | 0.411 | 0.2282 | 0.6 |
| 102 | 12.15 | 12.3 | 0.376 | 0.2351 | 0.5 |
| 103 | 12.29 | 12.2 | 0.514 | 0.2270 | 0.9 |
| 104 | 12.54 | 12.1 | 0.718 | 0.2328 | 1.6 |
| 105 | 12.91 | 11.9 | 0.382 | 0.1661 | 0.8 |
| 106 | 13.15 | 11.7 | 0.335 | 0.1577 | 0.8 |
| 107 | 13.40 | 11.6 | 0.717 | 0.1434 | 2.9 |
| 108 | 13.51 | 11.5 | 0.625 | 0.1516 | 1.8 |
| 109 | 13.67 | 11.4 | 0.373 | 0.1401 | 0.7 |
| 110 | 13.74 | 11.4 | 0.236 | 0.1360 | 0.3 |
| 111 | 13.82 | 11.3 | 0.218 | 0.1422 | 0.2 |
| 112 | 13.87 | 11.3 | 0.290 | 0.1374 | 0.5 |
| 113 | 13.96 | 11.2 | 0.365 | 0.1417 | 0.7 |
| 114 | 14.03 | 11.2 | 0.383 | 0.1457 | 0.8 |
| 115 | 14.16 | 11.1 | 0.397 | 0.1370 | 0.9 |
| 116 | 14.26 | 11.0 | 0.385 | 0.1364 | 0.8 |
| 117 | 14.37 | 11.0 | 0.464 | 0.1421 | 1.2 |
| 118 | 14.51 | 10.9 | 0.488 | 0.1489 | 1.8 |
| 119 | 14.62 | 10.8 | 0.404 | 0.1355 | 1.0 |
| 120 | 14.71 | 10.8 | 0.380 | 0.1294 | 0.9 |
| 121 | 14.83 | 10.7 | 0.449 | 0.1518 | 1.0 |
| 122 | 14.91 | 10.6 | 0.339 | 0.1519 | 0.5 |
| 123 | 15.02 | 10.6 | 0.599 | 0.1431 | 2.1 |
| 124 | 15.13 | 10.5 | 0.700 | 0.1702 | 2.5 |
| 125 | 15.23 | 10.4 | 0.485 | 0.2044 | 0.8 |
| 126 | 15.39 | 10.3 | 0.719 | 0.2029 | 2.3 |
| 127 | 15.48 | 10.3 | 0.539 | 0.1893 | 1.2 |
| 128 | 15.58 | 10.2 | 0.652 | 0.1849 | 1.8 |
| 129 | 17.20 | 9.2 | 0.288 | 0.1045 | 0.4 |
| 130 | 17.27 | 9.2 | 0.394 | 0.1067 | 0.9 |
| 131 | 17.38 | 9.1 | 0.402 | 0.1050 | 0.9 |
| 132 | 17.49 | 9.0 | 0.593 | 0.1091 | 1.9 |
| 133 | 19.69 | 7.8 | 0.169 | 0.2064 | 0.1 |
| 134 | 19.85 | 7.7 | 0.290 | 0.2158 | 0.2 |
| 135 | 19.92 | 7.6 | 0.173 | 0.2480 | 0.1 |
| 136 | 20.03 | 7.6 | 0.325 | 0.1797 | 0.3 |
| 137 | 21.19 | 6.9 | 1.279 | 0.1765 | 4.2 |
| 138 | 21.50 | 6.8 | 0.900 | 0.1746 | 2.3 |
| 139 | 22.03 | 6.5 | 0.805 | 0.1519 | 1.8 |
| 140 | 22.14 | 6.4 | 0.568 | 0.1542 | 1.0 |
| 141 | 22.31 | 6.4 | 0.607 | 0.1641 | 0.9 |
| 142 | 22.59 | 6.2 | 0.518 | 0.1796 | 0.7 |
| 143 | 22.66 | 6.2 | 0.332 | 0.1929 | 0.3 |
| 144 | 22.75 | 6.1 | 0.488 | 0.1835 | 0.7 |
| 145 | 25.90 | 4.7 | 0.051 | 0.5092 | 0.0 |
| 146 | 25.94 | 4.7 | 0.053 | 0.4235 | 0.0 |
| 147 | 26.52 | 4.5 | 0.046 | 0.4343 | 0.0 |
| 148 | 26.55 | 4.4 | 0.040 | 0.4521 | 0.0 |
| 149 | 27.20 | 4.2 | 0.263 | 0.2840 | 0.1 |
| 150 | 27.27 | 4.2 | 0.249 | 0.2244 | 0.1 |
| 151 | 27.36 | 4.1 | 0.265 | 0.2080 | 0.1 |
| 152 | 27.44 | 4.1 | 0.220 | 0.2429 | 0.1 |
| 153 | 27.50 | 4.1 | 0.240 | 0.2201 | 0.1 |
| 154 | 27.56 | 4.1 | 0.313 | 0.2182 | 0.1 |
| 155 | 27.69 | 4.0 | 0.290 | 0.2201 | 0.1 |
| 156 | 27.86 | 3.9 | 0.455 | 0.1845 | 0.3 |
| 157 | 28.04 | 3.9 | 0.266 | 0.1768 | 0.1 |
| 158 | 28.11 | 3.9 | 0.311 | 0.1827 | 0.1 |
| 159 | 28.19 | 3.8 | 0.395 | 0.1613 | 0.3 |
| 160 | 28.29 | 3.8 | 0.359 | 0.1819 | 0.2 |
| 161 | 28.36 | 3.8 | 0.309 | 0.1936 | 0.1 |
| 162 | 28.44 | 3.7 | 0.296 | 0.2178 | 0.1 |
| 163 | 28.58 | 3.7 | 0.453 | 0.2232 | 0.3 |
| 164 | 28.69 | 3.7 | 0.460 | 0.1935 | 0.3 |
| 165 | 28.84 | 3.6 | 0.302 | 0.1787 | 0.1 |
| 166 | 28.92 | 3.6 | 0.288 | 0.1876 | 0.1 |
| 167 | 28.99 | 3.6 | 0.272 | 0.2200 | 0.1 |
| 168 | 29.04 | 3.5 | 0.329 | 0.1772 | 0.2 |
| 169 | 29.19 | 3.5 | 0.689 | 0.1519 | 0.7 |
| 170 | 29.45 | 3.4 | 0.730 | 0.1724 | 0.7 |
| 171 | 29.61 | 3.3 | 0.576 | 0.1672 | 0.4 |
| 172 | 29.73 | 3.3 | 0.453 | 0.1724 | 0.3 |
| 173 | 29.91 | 3.3 | 0.609 | 0.1826 | 0.4 |
| 174 | 30.02 | 3.2 | 0.802 | 0.1851 | 0.8 |
| 175 | 30.19 | 3.2 | 0.542 | 0.2025 | 0.3 |
| 176 | 30.39 | 3.1 | 0.718 | 0.2086 | 0.5 |
| 177 | 30.61 | 3.0 | 0.883 | 0.2030 | 1.2 |
| 178 | 31.08 | 2.9 | 1.340 | 0.2416 | 2.2 |
| 179 | 31.48 | 2.8 | 1.321 | 0.2707 | 1.6 |
| 180 | 31.95 | 2.7 | 1.239 | 0.2333 | 1.1 |

The heat capacity comes to 2.10 MJ/(m³ K), and the last column to 0.622 W/(m K). The mean mode moves at 0.53 km/s and has a width of 0.18 THz, against a mean spacing between branches of 32.40/180 = 0.18 THz. Weighted by the particle conductivity, the median speed is 1.88 km/s, the median lifetime 6.4 ps and the median mean free path 11 nm.

#### The conductivity

Conductivities are in W/(m K). x, y and z are the Cartesian axes in which the conventional cell's unit vectors are a = (1.000, 0.000, 0.000), b = (−0.177, 0.984, −0.001), c = (−0.003, −0.305, 0.952).

| T (K) | xx | yy | zz | yz | xz | xy | Mean as particles | Mean between branches | Mean in total | Width ÷ frequency, capped at 100%, mean by heat capacity |
| --- | --- | --- | --- | --- | --- | --- | --- | --- | --- | --- |
| 50 | 5.261 | 2.643 | 5.398 | −0.507 | 0.301 | −0.156 | 4.381 | 0.053 | 4.434 | 0.5% |
| 100 | 2.349 | 1.226 | 2.255 | −0.206 | 0.059 | −0.043 | 1.763 | 0.180 | 1.943 | 1.2% |
| 150 | 1.788 | 0.933 | 1.584 | −0.144 | 0.030 | −0.021 | 1.157 | 0.278 | 1.435 | 1.7% |
| 200 | 1.576 | 0.823 | 1.300 | −0.115 | 0.022 | −0.012 | 0.885 | 0.348 | 1.233 | 2.1% |
| 300 | 1.398 | 0.747 | 1.053 | −0.085 | 0.016 | −0.006 | 0.622 | 0.444 | 1.066 | 2.9% |
| 400 | 1.311 | 0.727 | 0.947 | −0.070 | 0.013 | −0.003 | 0.488 | 0.507 | 0.995 | 3.7% |
| 500 | 1.254 | 0.723 | 0.889 | −0.060 | 0.011 | −0.002 | 0.403 | 0.552 | 0.955 | 4.4% |
| 600 | 1.213 | 0.724 | 0.852 | −0.053 | 0.009 | −0.001 | 0.344 | 0.586 | 0.930 | 5.2% |
| 750 | 1.167 | 0.729 | 0.818 | −0.047 | 0.008 | 0.000 | 0.282 | 0.623 | 0.905 | 6.3% |
| 900 | 1.135 | 0.737 | 0.797 | −0.042 | 0.006 | 0.000 | 0.238 | 0.652 | 0.890 | 7.5% |

At 300 K the principal values are 0.725, 1.07 and 1.40, and the terms between branches give 42% of the mean. From 300 to 600 K the mean goes as T to the power −0.20, where particles with a classical heat capacity would give −1. The value at 50 K hangs on few modes, and is the least sure.

With the heat capacity C, the mean conductivity gives the diffusivity κ/C, which sets how fast a change of temperature spreads, and the effusivity √(κC), which sets how much heat a surface takes up.

| T (K) | κ (W/(m K)) | C (MJ/(m³ K)) | Diffusivity (mm²/s) | Effusivity (W √s/(m² K)) |
| --- | --- | --- | --- | --- |
| 100 | 1.94 | 0.985 | 1.97 | 1380 |
| 300 | 1.07 | 2.10 | 0.508 | 1500 |
| 600 | 0.930 | 2.67 | 0.348 | 1570 |

#### Which phonons carry it

| Frequency (THz) | Particle conductivity at 300 K (mW/(m K)) |
| --- | --- |
| 0.00 to 1.62 | 390.2 |
| 1.62 to 3.24 | 60.1 |
| 3.24 to 4.86 | 32.1 |
| 4.86 to 6.48 | 26.1 |
| 6.48 to 8.10 | 19.4 |
| 8.10 to 9.73 | 17.6 |
| 9.73 to 11.35 | 9.8 |
| 11.35 to 12.97 | 8.8 |
| 12.97 to 14.59 | 14.1 |
| 14.59 to 16.21 | 13.9 |
| 16.21 to 17.83 | 4.1 |
| 17.83 to 19.45 | 0.0 |
| 19.45 to 21.07 | 1.0 |
| 21.07 to 22.69 | 10.7 |
| 22.69 to 24.31 | 0.8 |
| 24.31 to 25.93 | 0.0 |
| 25.93 to 27.55 | 0.5 |
| 27.55 to 29.18 | 2.7 |
| 29.18 to 30.80 | 6.0 |
| 30.80 to 32.42 | 4.0 |

| Mean free path up to (nm) | Share of the particle conductivity |
| --- | --- |
| 0.24 | 0.8% |
| 0.48 | 7.1% |
| 0.96 | 23.1% |
| 1.9 | 34.5% |
| 3.9 | 40.6% |
| 7.7 | 45.2% |
| 15 | 52.9% |
| 31 | 62.9% |
| 62 | 93.9% |

Walls a distance L apart add a rate of about v/L to each mode. This is the mean conductivity with them, taking the terms between branches as unchanged, beside that of an isotopically pure crystal.

| T (K) | Large crystal | L = 10 nm | L = 30 nm | L = 100 nm | L = 1,000 nm | No isotopes |
| --- | --- | --- | --- | --- | --- | --- |
| 100 | 1.94 | 0.645 | 0.898 | 1.24 | 1.79 | 1.95 |
| 300 | 1.07 | 0.774 | 0.872 | 0.970 | 1.05 | 1.07 |
| 600 | 0.930 | 0.815 | 0.864 | 0.902 | 0.926 | 0.933 |

#### Convergence

At 300 K, as means over directions in W/(m K):

| Run | Wave vectors | Range of the constants (Å) | As particles | Between branches | Total |
| --- | --- | --- | --- | --- | --- |
| Main | 80 | 5.08 | 0.622 | 0.444 | 1.066 |
| Coarser mesh | 27 | 5.08 | 0.466 | 0.433 | 0.899 |
| Coarser mesh and shorter range | 27 | 4.17 | 0.418 | 0.440 | 0.858 |

The bar below also uses the test against r²SCAN+rVV10 that was made for the thermal expansion, in which the potential's harmonic forces were 1.01 times DFT's, and its anharmonic ones 1.03 times.

The runs' differences give an error bar on the mean at 300 K. Where the finer mesh gives more, what a mesh misses is taken to go as its spacing. The particle part goes as the harmonic constants to the power 3.5, over the square of the cubic ones, and the coherence roughly as the root of the harmonic ones. Scaling each set to match DFT's forces gives the last two rows.

| Source | Arithmetic | Change (W/(m K)) |
| --- | --- | --- |
| Mesh, carried on to an endless one | (1.066 − 0.899)/(∛(80/27) − 1) | 0.383 |
| Range of the constants | 0.858 − 0.899 | −0.041 |
| The potential against DFT, in the particle part | 0.622 × (1.03²/1.01^3.5 − 1) | 0.015 |
| The potential against DFT, in the coherence | 0.444 × (1/√1.01 − 1) | −0.002 |

The root of the sum of their squares is 0.385 W/(m K).

A finite mesh misses the longest sound waves, and relaxation times treat collisions that keep the crystal momentum as if they resisted the flow. Both tend to make the value too low, and leaving out four-phonon scattering and defects makes it too high.

### The polymorph's values

| T (K) | Mean over directions (W/(m K)) | Share from coherence between branches | Spread among orderings |
| --- | --- | --- | --- |
| 100 | 2.22 | 6% | 0.37 |
| 200 | 1.28 | 23% | 0.15 |
| 300 | 1.06 | 36% | 0.085 |
| 600 | 0.897 | 59% | 0.032 |
| 900 | 0.851 | 70% | 0.019 |

At 300 K the mean is 1.1 ± 0.4 W/(m K). That bar is the mean's alone, and covers the mesh and the range of the third-order constants, and the potential's difference from DFT. It doesn't cover the harmonic supercell's size, four-phonon scattering, the shift of frequencies with temperature or defects, which may matter more.

At 300 K ordering F1-1 conducts 1.50, 0.892 and 0.998 W/(m K) along its conventional axes a, b and c. Half of its particle part comes from mean free paths under 22 nm, and grains of 30 nm would bring the average over the orderings down to 0.815 W/(m K).

The error bar is the weighted mean of the orderings' own, which are 0.447 for ordering F1-1, 0.344 for ordering F1-7 and 0.385 for ordering F1-13. In ordering F1-1 a coarser mesh changes the value at 300 K by −17%, so it isn't converged to better than that. In ordering F1-7 a coarser mesh changes the value at 300 K by −16%, so it isn't converged to better than that. The formula for the coherence counts beating within one layer, chain or molecular unit as flow, even where no force joins that unit to the next. So it can overstate the conductivity across weak bonds, and with it the mean, which the bar doesn't cover. In ordering F1-13 a coarser mesh changes the value at 300 K by −16%, so it isn't converged to better than that. With the force constants interpolated between the supercell's own wave vectors, ordering F1-13 has imaginary modes down to 0.16i THz, which are left out of any sum that meets them. At q = (−1/19, −2/19, 2/19) in the conventional cell's reciprocal axes, interpolation gives 0.16i THz, and a supercell that holds that wave vector gives 0.37 THz. So that mode is an artefact of the interpolation. For Pb in ordering F1-1 45% of the rms force isn't harmonic at 600 K, so that element's motion is rough from there. For Pb in ordering F1-7 48% of the rms force isn't harmonic at 600 K, so that element's motion is rough from there. For Cd in ordering F1-13 42% of the rms force isn't harmonic at 300 K, so that element's motion is rough from there. No separate long-range electric term is added to the phonons, so the splitting of longitudinal from transverse optical modes is missing at Γ and rough near it. The values are for a perfect crystal, and assume that the phase survives at each temperature.



## Powder patterns and thermal motion of polymorph F1

DFT here is VASP in r²SCAN+rVV10.

The phonons here are calculated in the learned interatomic potential that was used for the structure search.

A powder pattern is how a laboratory would recognise the phase. The lines' places follow from the cell by Bragg's law, λ = 2d sin θ, and their strengths from the structure factor F = Σ f·exp(−2π² g·U·g)·exp(2πi g·r), summed over the atoms. Here g is the reciprocal vector of length 1/d, r an atom's place, U its tensor of mean square displacements, and f its scattering strength. For X-rays f starts at the atomic number and falls with sin θ/λ, and for neutrons it's a fixed length, which doesn't grow with the atomic number. Both come from standard tables for neutral, natural atoms. The wavelength is set to λ = 1.5406 Å (copper Kα₁) throughout.

Polymorph F1 is an ensemble of orderings. Patterns were simulated for ordering F1-1 (P-1, 60 atoms), ordering F1-7 (P1, 60 atoms) and ordering F1-13 (P-1, 60 atoms), which stand for 58%, 31% and 11% of its weight at 300 K, each for itself and for any uncalculated orderings that are assigned to it. The drawn pattern is their sum with those weights. Each is a periodic ordering, so disorder within a crystal isn't included.

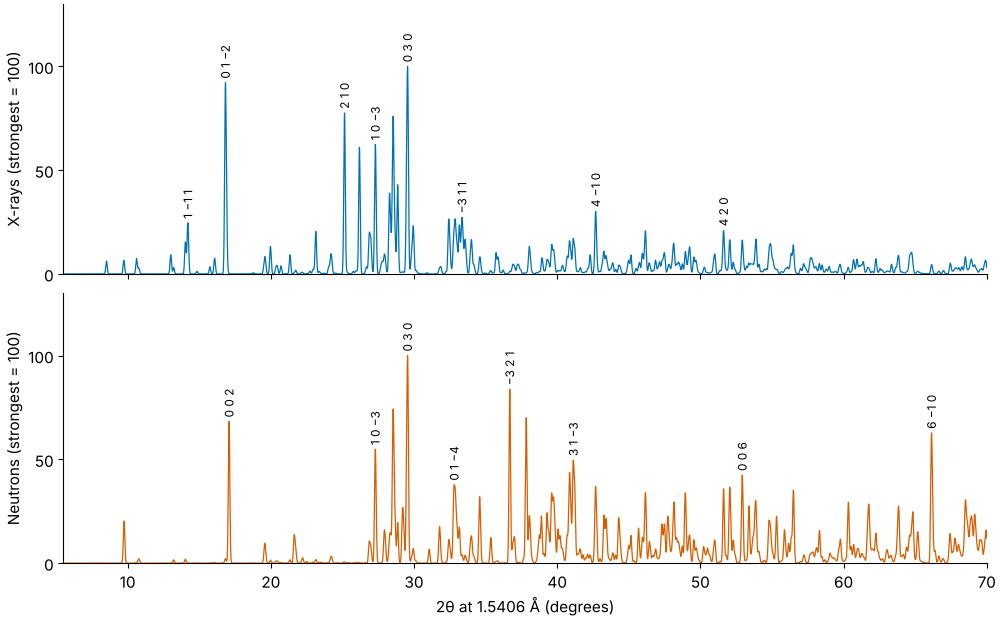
The calculated powder pattern of ordering F1-1, ordering F1-7 and ordering F1-13, added by their weights as separate crystallites, for X-rays (top) and neutrons (bottom). Lines are given a full width of 0.12°, and some strong peaks are labelled, in the conventional cell of ordering F1-1, by the reflection that adds the most at their top.

### Ordering F1-1

DFT's static cell, in P-1, has a = 8.446, b = 9.655 and c = 10.902 Å, with α = 108.1°, β = 90.2° and γ = 100.1°. The thermal strain comes from the learned potential's phonons in twelve strained cells. To first order it is the elastic compliance times Σ E·γ/V, where E is a mode's energy with its zero-point part, γ its Grüneisen tensor and V the volume. At 300 K that gives 0.38%, 0.35% and 0.20% along a, b and c. The cell then has a = 8.478, b = 9.689 and c = 10.923 Å, with α = 107.9°, β = 90.2° and γ = 100.3°, which is 1.0% larger in volume. The fractional coordinates are left as DFT's.

#### Thermal motion

An atom of mass m has U = Σ E·e·e*/(m·ω²), averaged over the mesh's wave vectors and summed over the branches, where E is a mode's energy with its zero-point part and e the atom's part of its eigenvector. These come from the learned potential's harmonic phonons, on a mesh of 8×6×6. A finite mesh misses a little of the longest waves' motion. At 300 K the distinct sites have the following, in Å², with B = 8π²U for the mean.

| Element and Wyckoff letter | x | y | z | Least U | Middle | Greatest | Mean U | B |
| --- | --- | --- | --- | --- | --- | --- | --- | --- |
| O i | 0.1805 | 0.6177 | 0.4213 | 0.0058 | 0.0066 | 0.0133 | 0.0086 | 0.68 |
| O i | 0.3554 | 0.6154 | 0.8737 | 0.0048 | 0.0088 | 0.0116 | 0.0084 | 0.66 |
| O i | 0.7765 | 0.0980 | 0.8975 | 0.0051 | 0.0097 | 0.0109 | 0.0086 | 0.68 |
| O i | 0.0035 | 0.6242 | 0.8825 | 0.0051 | 0.0104 | 0.0114 | 0.0090 | 0.71 |
| O i | 0.0066 | 0.7375 | 0.6200 | 0.0070 | 0.0081 | 0.0116 | 0.0089 | 0.70 |
| O i | 0.5009 | 0.3814 | 0.5902 | 0.0051 | 0.0107 | 0.0119 | 0.0092 | 0.73 |
| O i | 0.0684 | 0.8583 | 0.4328 | 0.0060 | 0.0067 | 0.0137 | 0.0088 | 0.70 |
| O i | 0.8809 | 0.8744 | 0.9331 | 0.0060 | 0.0064 | 0.0143 | 0.0089 | 0.70 |
| O i | 0.2379 | 0.9391 | 0.8639 | 0.0064 | 0.0085 | 0.0128 | 0.0092 | 0.73 |
| O i | 0.6165 | 0.2627 | 0.3691 | 0.0073 | 0.0093 | 0.0134 | 0.0100 | 0.79 |
| O i | 0.4975 | 0.2713 | 0.8968 | 0.0073 | 0.0101 | 0.0137 | 0.0104 | 0.82 |
| O i | 0.8914 | 0.7310 | 0.1082 | 0.0071 | 0.0098 | 0.0127 | 0.0099 | 0.78 |
| O i | 0.6219 | 0.1314 | 0.5540 | 0.0060 | 0.0068 | 0.0136 | 0.0088 | 0.70 |
| O i | 0.6798 | 0.6251 | 0.9020 | 0.0058 | 0.0069 | 0.0156 | 0.0095 | 0.75 |
| O i | 0.8573 | 0.5971 | 0.3912 | 0.0048 | 0.0091 | 0.0116 | 0.0085 | 0.67 |
| O i | 0.2582 | 0.0875 | 0.3954 | 0.0050 | 0.0095 | 0.0123 | 0.0090 | 0.71 |
| O i | 0.5731 | 0.8717 | 0.9310 | 0.0057 | 0.0068 | 0.0141 | 0.0088 | 0.70 |
| O i | 0.7447 | 0.9392 | 0.3636 | 0.0063 | 0.0091 | 0.0101 | 0.0085 | 0.67 |
| Si i | 0.5235 | 0.7067 | 0.9520 | 0.0043 | 0.0059 | 0.0074 | 0.0059 | 0.46 |
| Si i | 0.8679 | 0.7111 | 0.9566 | 0.0046 | 0.0057 | 0.0073 | 0.0059 | 0.46 |
| Si i | 0.7487 | 0.9875 | 0.9818 | 0.0048 | 0.0056 | 0.0063 | 0.0056 | 0.44 |
| Si i | 0.9769 | 0.3019 | 0.5343 | 0.0044 | 0.0058 | 0.0072 | 0.0058 | 0.46 |
| Si i | 0.6358 | 0.2901 | 0.5231 | 0.0046 | 0.0057 | 0.0072 | 0.0058 | 0.46 |
| Si i | 0.2427 | 0.9799 | 0.4826 | 0.0046 | 0.0058 | 0.0065 | 0.0056 | 0.44 |
| Sr i | 0.0053 | 0.0027 | 0.7518 | 0.0064 | 0.0070 | 0.0093 | 0.0076 | 0.60 |
| Sr i | 0.6780 | 0.6583 | 0.2427 | 0.0061 | 0.0077 | 0.0088 | 0.0076 | 0.60 |
| Cd i | 0.1740 | 0.6636 | 0.7368 | 0.0062 | 0.0071 | 0.0152 | 0.0095 | 0.75 |
| Pb i | 0.3119 | 0.3434 | 0.4089 | 0.0073 | 0.0097 | 0.0125 | 0.0098 | 0.78 |
| Pb i | 0.1864 | 0.6528 | 0.0684 | 0.0061 | 0.0105 | 0.0113 | 0.0093 | 0.73 |
| Pb i | 0.5261 | 0.0005 | 0.2477 | 0.0077 | 0.0080 | 0.0093 | 0.0083 | 0.66 |

| T (K) | Mean U of O | Mean U of Si | Mean U of Sr | Mean U of Cd | Mean U of Pb |
| --- | --- | --- | --- | --- | --- |
| 0 | 0.0034 | 0.0018 | 0.0016 | 0.0016 | 0.0012 |
| 100 | 0.0044 | 0.0026 | 0.0029 | 0.0035 | 0.0032 |
| 200 | 0.0066 | 0.0041 | 0.0052 | 0.0064 | 0.0061 |
| 300 | 0.0090 | 0.0058 | 0.0076 | 0.0095 | 0.0091 |
| 400 | 0.0116 | 0.0075 | 0.0100 | 0.0126 | 0.0121 |
| 600 | 0.0170 | 0.0109 | 0.0149 | 0.0188 | 0.0182 |
| 900 | 0.0251 | 0.0162 | 0.0223 | 0.0282 | 0.0272 |

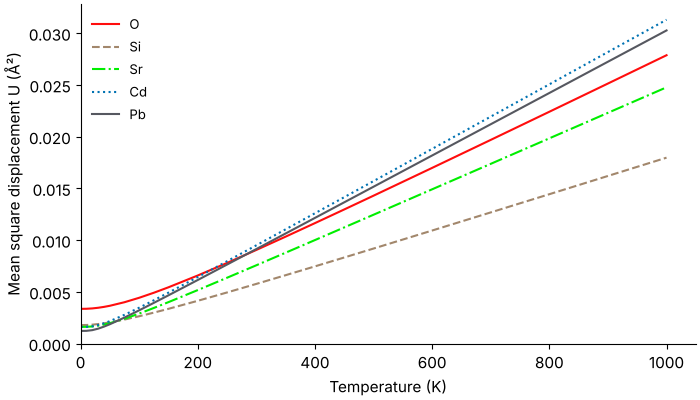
The harmonic mean square displacement along one direction in ordering F1-1, averaged over directions and over each element's atoms. What remains at 0 K is zero-point motion.

#### The strongest X-ray line, worked through

For 0 3 0, d = 3.0187 Å, so 2θ = 29.57° and sin θ/λ = 0.1656 per Å. Each element's sum is over its atoms in the calculated cell of 60, and holds their phases and thermal factors.

| Element | f (electrons) | Sum, real part | Imaginary part |
| --- | --- | --- | --- |
| O | 6.21 | 3.862 | 0.000 |
| Si | 10.39 | 9.515 | 0.000 |
| Sr | 31.48 | 3.907 | 0.000 |
| Cd | 40.99 | 1.937 | 0.000 |
| Pb | 72.33 | 5.797 | 0.000 |

Adding f times each sum gives |F| = 744.5 electrons. The line's strength is |F|² times the number of equivalent reflections, 2, times the Lorentz and polarisation factor (1 + cos²2θ)/(sin²θ·cos θ) = 27.9. Neutrons have the same form without the factor 1 + cos²2θ.

#### Lines

From 2θ = 3.1° to 70°, 330 distinct reflections reach 1% of the strongest for X-rays or for neutrons. These are the 150 strongest. Reflections that overlap are listed apart.

| h k l | d (Å) | 2θ (°) | Equivalents | X-ray F (electrons) | X-ray strength (strongest = 100) | Neutron F (fm) | Neutron strength (strongest = 100) |
| --- | --- | --- | --- | --- | --- | --- | --- |
| 0 1 0 | 9.0560 | 9.76 | 2 | 9.7 | 0.2 | 22.2 | 18.4 |
| 1 0 0 | 8.3262 | 10.62 | 2 | 67.8 | 6.9 | 3.0 | 0.3 |
| 1 −1 0 | 6.8002 | 13.01 | 2 | 109.3 | 11.8 | 2.2 | 0.1 |
| 1 0 1 | 6.3063 | 14.03 | 2 | 99.6 | 8.4 | 8.9 | 1.4 |
| 1 −1 1 | 6.2387 | 14.18 | 2 | 154.9 | 19.9 | 3.0 | 0.2 |
| 0 1 −2 | 5.2674 | 16.82 | 2 | 363.1 | 77.2 | 8.5 | 0.9 |
| −1 1 1 | 5.2607 | 16.84 | 2 | 208.9 | 25.5 | 8.4 | 0.9 |
| 0 0 2 | 5.1880 | 17.08 | 2 | 8.6 | 0.0 | 67.4 | 55.9 |
| 1 −2 1 | 4.4443 | 19.96 | 2 | 180.9 | 13.5 | 12.5 | 1.4 |
| 0 2 −2 | 4.1059 | 21.63 | 2 | 39.0 | 0.5 | 46.7 | 16.9 |
| 1 2 −1 | 3.8422 | 23.13 | 2 | 246.2 | 18.4 | 15.3 | 1.6 |
| −1 2 1 | 3.6668 | 24.25 | 2 | 166.2 | 7.6 | 21.6 | 2.9 |
| 2 1 0 | 3.5382 | 25.15 | 2 | 491.0 | 61.3 | 3.9 | 0.1 |
| 2 −2 0 | 3.4001 | 26.19 | 2 | 457.2 | 48.8 | 6.5 | 0.2 |
| 1 1 −3 | 3.3158 | 26.87 | 2 | 330.6 | 24.2 | 50.3 | 12.9 |
| 1 0 −3 | 3.2664 | 27.28 | 2 | 493.9 | 52.3 | 98.2 | 47.9 |
| 1 2 1 | 3.2073 | 27.79 | 2 | 178.3 | 6.5 | 1.7 | 0.0 |
| 2 1 −2 | 3.1944 | 27.91 | 2 | 213.0 | 9.3 | 59.0 | 16.5 |
| 2 0 2 | 3.1532 | 28.28 | 2 | 403.7 | 32.3 | 42.2 | 8.3 |
| 1 −2 3 | 3.1437 | 28.37 | 2 | 340.4 | 22.8 | 58.4 | 15.7 |
| 1 0 3 | 3.1263 | 28.53 | 2 | 454.3 | 40.2 | 96.4 | 42.4 |
| 2 −2 2 | 3.1194 | 28.59 | 2 | 381.0 | 28.1 | 84.4 | 32.3 |
| −2 1 2 | 3.0914 | 28.86 | 2 | 447.8 | 38.1 | 60.2 | 16.2 |
| 0 3 −2 | 3.0574 | 29.19 | 2 | 76.0 | 1.1 | 82.5 | 29.7 |
| 0 3 0 | 3.0187 | 29.57 | 2 | 744.5 | 100.0 | 153.3 | 100.0 |
| 0 2 2 | 2.9809 | 29.95 | 2 | 415.9 | 30.4 | 42.3 | 7.4 |
| −1 1 3 | 2.8762 | 31.07 | 2 | 2.5 | 0.0 | 38.4 | 5.7 |
| 2 2 0 | 2.8122 | 31.79 | 2 | 83.3 | 1.1 | 60.6 | 13.7 |
| 2 2 −2 | 2.7601 | 32.41 | 2 | 457.6 | 31.0 | 59.5 | 12.7 |
| 3 −1 1 | 2.7321 | 32.75 | 2 | 293.6 | 12.5 | 60.4 | 12.8 |
| 0 1 −4 | 2.7298 | 32.78 | 2 | 148.7 | 3.2 | 82.6 | 23.9 |
| 3 0 −1 | 2.7235 | 32.86 | 2 | 375.8 | 20.3 | 69.6 | 16.9 |
| 2 1 2 | 2.7110 | 33.01 | 2 | 294.0 | 12.3 | 59.1 | 12.1 |
| −1 3 1 | 2.7017 | 33.13 | 2 | 34.5 | 0.2 | 43.6 | 6.5 |
| 1 −3 3 | 2.6997 | 33.16 | 2 | 374.5 | 19.8 | 13.6 | 0.6 |
| 2 −3 0 | 2.6970 | 33.19 | 2 | 190.0 | 5.1 | 51.9 | 9.2 |
| 1 1 3 | 2.6778 | 33.44 | 2 | 276.7 | 10.6 | 1.3 | 0.0 |
| 2 −3 2 | 2.6684 | 33.56 | 2 | 377.2 | 19.5 | 35.8 | 4.3 |
| 3 0 1 | 2.6407 | 33.92 | 2 | 178.4 | 4.3 | 39.6 | 5.2 |
| 0 2 −4 | 2.6337 | 34.01 | 2 | 350.3 | 16.4 | 51.5 | 8.7 |
| −2 2 2 | 2.6303 | 34.06 | 2 | 152.6 | 3.1 | 40.0 | 5.2 |
| 0 0 4 | 2.5940 | 34.55 | 2 | 158.6 | 3.2 | 65.5 | 13.7 |
| 3 −2 1 | 2.5914 | 34.59 | 2 | 142.3 | 2.6 | 66.4 | 14.0 |
| 3 1 −1 | 2.5372 | 35.35 | 2 | 91.5 | 1.0 | 58.0 | 10.3 |
| 1 3 −3 | 2.5112 | 35.73 | 2 | 336.0 | 13.5 | 12.7 | 0.5 |
| −3 2 1 | 2.4475 | 36.69 | 2 | 94.1 | 1.0 | 153.6 | 67.3 |
| 1 3 1 | 2.4266 | 37.02 | 2 | 203.7 | 4.6 | 75.7 | 16.1 |
| 3 1 1 | 2.3754 | 37.84 | 2 | 40.8 | 0.2 | 147.2 | 58.4 |
| 0 3 −4 | 2.3667 | 37.99 | 2 | 188.2 | 3.7 | 43.8 | 5.1 |
| 0 4 −2 | 2.3634 | 38.04 | 2 | 358.8 | 13.4 | 90.4 | 21.8 |
| 0 3 2 | 2.3137 | 38.89 | 2 | 143.9 | 2.1 | 109.3 | 30.6 |
| 0 1 4 | 2.3099 | 38.96 | 2 | 279.2 | 7.7 | 5.1 | 0.1 |
| 2 1 −4 | 2.2916 | 39.28 | 2 | 280.1 | 7.6 | 112.0 | 31.6 |
| 2 −2 4 | 2.2742 | 39.60 | 2 | 157.4 | 2.4 | 100.7 | 25.2 |
| 2 −1 4 | 2.2741 | 39.60 | 2 | 374.6 | 13.4 | 73.9 | 13.6 |
| 2 0 −4 | 2.2654 | 39.76 | 2 | 314.2 | 9.3 | 49.9 | 6.1 |
| 0 4 0 | 2.2640 | 39.78 | 2 | 92.2 | 0.8 | 61.8 | 9.4 |
| 2 2 2 | 2.2591 | 39.87 | 2 | 43.8 | 0.2 | 67.2 | 11.1 |
| 1 −4 3 | 2.2496 | 40.05 | 2 | 153.8 | 2.2 | 94.1 | 21.5 |
| 3 −1 3 | 2.2164 | 40.67 | 2 | 244.9 | 5.4 | 68.7 | 11.2 |
| 3 −2 3 | 2.2075 | 40.84 | 2 | 456.6 | 18.6 | 147.0 | 50.8 |
| 3 1 −3 | 2.1940 | 41.11 | 2 | 483.7 | 20.6 | 150.9 | 52.9 |
| −2 3 2 | 2.1883 | 41.22 | 2 | 140.8 | 1.7 | 69.4 | 11.1 |
| 0 2 −5 | 2.1594 | 41.80 | 2 | 93.7 | 0.7 | 48.6 | 5.3 |
| −3 3 1 | 2.1341 | 42.32 | 2 | 318.2 | 8.3 | 30.4 | 2.0 |
| 4 −1 0 | 2.1175 | 42.66 | 2 | 519.8 | 21.8 | 108.8 | 25.8 |
| −1 4 1 | 2.1128 | 42.76 | 2 | 242.5 | 4.7 | 69.6 | 10.5 |
| 1 4 −3 | 2.0898 | 43.26 | 2 | 376.9 | 11.1 | 119.6 | 30.3 |
| 3 2 1 | 2.0609 | 43.90 | 2 | 273.1 | 5.7 | 50.8 | 5.3 |
| 0 4 −4 | 2.0529 | 44.08 | 2 | 151.2 | 1.7 | 50.4 | 5.2 |
| 3 2 −3 | 2.0440 | 44.28 | 2 | 189.3 | 2.7 | 75.5 | 11.6 |
| 1 0 −5 | 2.0435 | 44.29 | 2 | 11.6 | 0.0 | 75.2 | 11.5 |
| −1 3 3 | 2.0066 | 45.15 | 2 | 413.9 | 12.2 | 95.1 | 17.8 |
| 1 0 5 | 1.9850 | 45.67 | 2 | 185.4 | 2.4 | 83.7 | 13.5 |
| 2 3 −4 | 1.9813 | 45.76 | 2 | 306.1 | 6.5 | 41.1 | 3.3 |
| 4 0 −2 | 1.9745 | 45.92 | 2 | 343.5 | 8.1 | 72.6 | 10.1 |
| 4 −1 2 | 1.9675 | 46.10 | 2 | 284.6 | 5.5 | 61.8 | 7.3 |
| −3 2 3 | 1.9640 | 46.19 | 2 | 443.9 | 13.3 | 112.1 | 23.8 |
| 4 −2 2 | 1.9551 | 46.41 | 2 | 272.2 | 5.0 | 67.5 | 8.6 |
| 2 −4 4 | 1.9372 | 46.86 | 2 | 310.4 | 6.3 | 35.2 | 2.3 |
| 2 4 −2 | 1.9211 | 47.28 | 2 | 222.7 | 3.2 | 93.3 | 15.8 |
| 3 1 3 | 1.9124 | 47.51 | 2 | 393.5 | 9.8 | 102.4 | 18.9 |
| 0 5 −2 | 1.9053 | 47.69 | 2 | 21.7 | 0.0 | 91.1 | 14.9 |
| −2 2 4 | 1.9004 | 47.82 | 2 | 255.7 | 4.1 | 69.9 | 8.7 |
| −1 1 5 | 1.8900 | 48.10 | 2 | 221.5 | 3.0 | 58.2 | 6.0 |
| 2 3 2 | 1.8892 | 48.13 | 2 | 372.0 | 8.5 | 76.0 | 10.2 |
| 4 −3 0 | 1.8877 | 48.17 | 2 | 259.1 | 4.1 | 92.3 | 15.0 |
| 1 −5 3 | 1.8818 | 48.33 | 2 | 289.7 | 5.1 | 86.0 | 13.0 |
| 1 3 3 | 1.8669 | 48.74 | 2 | 327.9 | 6.4 | 76.4 | 10.1 |
| 2 −5 2 | 1.8603 | 48.92 | 2 | 386.5 | 8.9 | 134.2 | 30.9 |
| 2 4 0 | 1.8482 | 49.26 | 2 | 504.7 | 14.9 | 92.1 | 14.4 |
| 1 −4 5 | 1.8385 | 49.54 | 2 | 273.3 | 4.3 | 76.4 | 9.8 |
| −2 4 2 | 1.8334 | 49.69 | 2 | 362.1 | 7.5 | 70.6 | 8.3 |
| 0 2 −6 | 1.8157 | 50.21 | 2 | 66.2 | 0.2 | 65.0 | 7.0 |
| 0 1 −6 | 1.8058 | 50.50 | 2 | 57.5 | 0.2 | 67.4 | 7.4 |
| 2 −5 0 | 1.7886 | 51.02 | 2 | 442.7 | 10.6 | 86.1 | 11.9 |
| 4 2 0 | 1.7691 | 51.62 | 2 | 531.4 | 14.8 | 133.5 | 28.0 |
| 1 4 −5 | 1.7636 | 51.80 | 2 | 172.7 | 1.6 | 56.7 | 5.0 |
| 0 3 −6 | 1.7558 | 52.04 | 2 | 534.5 | 14.7 | 135.2 | 28.3 |
| −3 3 3 | 1.7536 | 52.12 | 2 | 240.8 | 3.0 | 102.9 | 16.4 |
| 0 0 6 | 1.7293 | 52.90 | 2 | 513.0 | 13.1 | 157.0 | 37.2 |
| 3 −5 1 | 1.7148 | 53.39 | 2 | 117.2 | 0.7 | 115.8 | 19.9 |
| 3 2 3 | 1.7026 | 53.80 | 2 | 319.8 | 4.9 | 125.4 | 23.1 |
| 4 −4 0 | 1.7001 | 53.89 | 2 | 432.2 | 8.9 | 106.5 | 16.6 |
| 3 −5 3 | 1.6749 | 54.76 | 2 | 361.8 | 6.0 | 86.5 | 10.7 |
| −5 1 1 | 1.6745 | 54.78 | 2 | 153.0 | 1.1 | 64.2 | 5.9 |
| 2 1 −6 | 1.6733 | 54.82 | 2 | 449.7 | 9.3 | 59.2 | 5.0 |
| 2 −2 6 | 1.6708 | 54.91 | 2 | 474.8 | 10.3 | 59.5 | 5.0 |
| 3 4 −1 | 1.6593 | 55.32 | 2 | 83.6 | 0.3 | 110.8 | 17.2 |
| 0 4 −6 | 1.6444 | 55.87 | 2 | 140.5 | 0.9 | 116.5 | 18.8 |
| 3 4 −3 | 1.6314 | 56.35 | 2 | 367.4 | 5.8 | 92.4 | 11.6 |
| 2 5 −2 | 1.6278 | 56.48 | 2 | 437.2 | 8.2 | 134.6 | 24.6 |
| −3 5 1 | 1.5851 | 58.15 | 2 | 21.4 | 0.0 | 63.7 | 5.3 |
| 2 −6 2 | 1.5815 | 58.29 | 2 | 334.6 | 4.5 | 92.6 | 11.1 |
| −4 2 4 | 1.5457 | 59.78 | 2 | 261.2 | 2.6 | 82.2 | 8.4 |
| −3 2 5 | 1.5323 | 60.36 | 2 | 159.6 | 0.9 | 137.4 | 23.2 |
| 0 6 −4 | 1.5287 | 60.52 | 2 | 122.0 | 0.5 | 89.4 | 9.8 |
| −5 1 3 | 1.5251 | 60.67 | 2 | 416.0 | 6.3 | 59.0 | 4.2 |
| 5 −1 3 | 1.5198 | 60.91 | 2 | 407.3 | 6.0 | 56.3 | 3.8 |
| 1 −3 7 | 1.5168 | 61.04 | 2 | 91.0 | 0.3 | 67.0 | 5.4 |
| 0 6 0 | 1.5093 | 61.38 | 2 | 436.2 | 6.8 | 21.9 | 0.6 |
| 3 1 5 | 1.5009 | 61.76 | 2 | 113.6 | 0.5 | 145.1 | 24.9 |
| 1 3 −7 | 1.4998 | 61.81 | 2 | 49.4 | 0.1 | 82.1 | 8.0 |
| 0 4 4 | 1.4905 | 62.24 | 2 | 294.1 | 3.0 | 96.1 | 10.8 |
| 2 4 −6 | 1.4902 | 62.25 | 2 | 428.7 | 6.3 | 52.8 | 3.3 |
| 2 −5 6 | 1.4671 | 63.34 | 2 | 411.5 | 5.6 | 41.1 | 1.9 |
| 2 1 6 | 1.4566 | 63.86 | 2 | 512.5 | 8.5 | 152.5 | 26.3 |
| 1 3 5 | 1.4459 | 64.38 | 2 | 167.6 | 0.9 | 72.6 | 5.9 |
| 3 5 −1 | 1.4414 | 64.61 | 2 | 113.9 | 0.4 | 98.1 | 10.7 |
| −2 2 6 | 1.4381 | 64.77 | 2 | 430.9 | 5.9 | 113.5 | 14.2 |
| −5 4 1 | 1.4365 | 64.85 | 2 | 221.4 | 1.5 | 119.8 | 15.8 |
| 5 2 1 | 1.4299 | 65.19 | 2 | 143.4 | 0.6 | 106.0 | 12.3 |
| 6 −1 0 | 1.4121 | 66.12 | 2 | 358.9 | 3.9 | 234.7 | 59.2 |
| −3 3 5 | 1.4070 | 66.39 | 2 | 32.8 | 0.0 | 85.1 | 7.7 |
| 4 −6 2 | 1.3885 | 67.39 | 2 | 182.0 | 1.0 | 89.3 | 8.3 |
| 6 0 0 | 1.3877 | 67.43 | 2 | 346.9 | 3.5 | 74.3 | 5.8 |
| −3 6 1 | 1.3817 | 67.77 | 2 | 285.8 | 2.3 | 104.3 | 11.3 |
| 4 4 −4 | 1.3801 | 67.86 | 2 | 279.7 | 2.2 | 76.2 | 6.0 |
| 0 5 −7 | 1.3773 | 68.01 | 2 | 121.6 | 0.4 | 71.2 | 5.2 |
| 3 −6 5 | 1.3697 | 68.44 | 2 | 285.5 | 2.3 | 89.5 | 8.2 |
| 0 6 −6 | 1.3686 | 68.50 | 2 | 494.3 | 6.8 | 168.5 | 29.0 |
| −6 1 2 | 1.3674 | 68.57 | 2 | 199.5 | 1.1 | 111.3 | 12.7 |
| 6 −2 2 | 1.3661 | 68.65 | 2 | 34.3 | 0.0 | 71.3 | 5.2 |
| 6 −3 0 | 1.3619 | 68.89 | 2 | 331.1 | 3.0 | 83.2 | 7.0 |
| 4 2 −6 | 1.3612 | 68.93 | 2 | 346.2 | 3.3 | 89.6 | 8.2 |
| 6 −1 2 | 1.3576 | 69.14 | 2 | 267.7 | 2.0 | 109.1 | 12.0 |
| 5 −5 3 | 1.3534 | 69.38 | 2 | 156.3 | 0.7 | 78.5 | 6.2 |
| 5 3 −3 | 1.3515 | 69.50 | 2 | 122.9 | 0.4 | 76.4 | 5.9 |
| 0 1 −8 | 1.3442 | 69.93 | 2 | 373.0 | 3.7 | 79.1 | 6.2 |
| 3 5 −5 | 1.3435 | 69.97 | 2 | 231.8 | 1.4 | 95.3 | 9.0 |

### Ordering F1-7

DFT's static cell, in P1, has a = 8.439, b = 9.652 and c = 10.864 Å, with α = 107.7°, β = 90.2° and γ = 100.1°. The thermal strain comes from the learned potential's phonons in twelve strained cells. To first order it is the elastic compliance times Σ E·γ/V, where E is a mode's energy with its zero-point part, γ its Grüneisen tensor and V the volume. At 300 K that gives 0.39%, 0.34% and 0.23% along a, b and c. The cell then has a = 8.472, b = 9.684 and c = 10.889 Å, with α = 107.5°, β = 90.2° and γ = 100.3°, which is 1.0% larger in volume. The fractional coordinates are left as DFT's.

#### Thermal motion

An atom of mass m has U = Σ E·e·e*/(m·ω²), averaged over the mesh's wave vectors and summed over the branches, where E is a mode's energy with its zero-point part and e the atom's part of its eigenvector. These come from the learned potential's harmonic phonons, on a mesh of 8×6×6. A finite mesh misses a little of the longest waves' motion. At 300 K the distinct sites have the following, in Å², with B = 8π²U for the mean.

| Element and Wyckoff letter | x | y | z | Least U | Middle | Greatest | Mean U | B |
| --- | --- | --- | --- | --- | --- | --- | --- | --- |
| O a | 0.1827 | 0.6199 | 0.4230 | 0.0062 | 0.0067 | 0.0139 | 0.0089 | 0.70 |
| O a | 0.8189 | 0.3834 | 0.5792 | 0.0058 | 0.0068 | 0.0132 | 0.0086 | 0.68 |
| O a | 0.3554 | 0.6137 | 0.8725 | 0.0050 | 0.0087 | 0.0124 | 0.0087 | 0.69 |
| O a | 0.7684 | 0.0957 | 0.8912 | 0.0052 | 0.0094 | 0.0099 | 0.0082 | 0.64 |
| O a | 0.0033 | 0.6243 | 0.8825 | 0.0053 | 0.0104 | 0.0123 | 0.0093 | 0.73 |
| O a | 0.6462 | 0.3790 | 0.1213 | 0.0049 | 0.0107 | 0.0119 | 0.0092 | 0.72 |
| O a | 0.0058 | 0.7376 | 0.6200 | 0.0076 | 0.0087 | 0.0119 | 0.0094 | 0.74 |
| O a | 0.5013 | 0.3852 | 0.5898 | 0.0051 | 0.0109 | 0.0117 | 0.0092 | 0.73 |
| O a | 0.0695 | 0.8599 | 0.4333 | 0.0060 | 0.0069 | 0.0142 | 0.0091 | 0.71 |
| O a | 0.9303 | 0.1436 | 0.5702 | 0.0063 | 0.0068 | 0.0143 | 0.0091 | 0.72 |
| O a | 0.8797 | 0.8743 | 0.9286 | 0.0061 | 0.0064 | 0.0146 | 0.0090 | 0.71 |
| O a | 0.2355 | 0.9369 | 0.8631 | 0.0064 | 0.0086 | 0.0112 | 0.0087 | 0.69 |
| O a | 0.6177 | 0.2610 | 0.3699 | 0.0074 | 0.0092 | 0.0137 | 0.0101 | 0.80 |
| O a | 0.5003 | 0.2654 | 0.8905 | 0.0071 | 0.0093 | 0.0117 | 0.0094 | 0.74 |
| O a | 0.8953 | 0.7360 | 0.1082 | 0.0080 | 0.0111 | 0.0135 | 0.0109 | 0.86 |
| O a | 0.2237 | 0.9022 | 0.1038 | 0.0053 | 0.0099 | 0.0111 | 0.0087 | 0.69 |
| O a | 0.7612 | 0.0588 | 0.1321 | 0.0063 | 0.0085 | 0.0140 | 0.0096 | 0.76 |
| O a | 0.6201 | 0.1353 | 0.5616 | 0.0062 | 0.0066 | 0.0142 | 0.0090 | 0.71 |
| O a | 0.6802 | 0.6263 | 0.9043 | 0.0058 | 0.0071 | 0.0162 | 0.0097 | 0.77 |
| O a | 0.3223 | 0.3722 | 0.0912 | 0.0058 | 0.0070 | 0.0160 | 0.0096 | 0.76 |
| O a | 0.8594 | 0.5961 | 0.3911 | 0.0052 | 0.0101 | 0.0137 | 0.0097 | 0.76 |
| O a | 0.2596 | 0.0882 | 0.3941 | 0.0051 | 0.0096 | 0.0121 | 0.0090 | 0.71 |
| O a | 0.4993 | 0.6171 | 0.4112 | 0.0053 | 0.0116 | 0.0137 | 0.0102 | 0.81 |
| O a | 0.1429 | 0.4036 | 0.6075 | 0.0049 | 0.0100 | 0.0125 | 0.0091 | 0.72 |
| O a | 0.4985 | 0.7332 | 0.1018 | 0.0080 | 0.0112 | 0.0148 | 0.0113 | 0.89 |
| O a | 0.9986 | 0.3753 | 0.1163 | 0.0051 | 0.0106 | 0.0116 | 0.0091 | 0.72 |
| O a | 0.5720 | 0.8702 | 0.9245 | 0.0058 | 0.0067 | 0.0141 | 0.0088 | 0.70 |
| O a | 0.4272 | 0.1251 | 0.0650 | 0.0059 | 0.0068 | 0.0146 | 0.0091 | 0.72 |
| O a | 0.3803 | 0.8705 | 0.4476 | 0.0061 | 0.0069 | 0.0156 | 0.0095 | 0.75 |
| O a | 0.7444 | 0.9456 | 0.3674 | 0.0065 | 0.0092 | 0.0127 | 0.0095 | 0.75 |
| O a | 0.1053 | 0.2665 | 0.8896 | 0.0071 | 0.0098 | 0.0123 | 0.0097 | 0.77 |
| O a | 0.9923 | 0.2628 | 0.3802 | 0.0073 | 0.0081 | 0.0115 | 0.0090 | 0.71 |
| O a | 0.3893 | 0.7386 | 0.6321 | 0.0077 | 0.0090 | 0.0126 | 0.0097 | 0.77 |
| O a | 0.7335 | 0.9170 | 0.6104 | 0.0051 | 0.0095 | 0.0105 | 0.0084 | 0.66 |
| O a | 0.2575 | 0.0629 | 0.6363 | 0.0064 | 0.0089 | 0.0101 | 0.0085 | 0.67 |
| O a | 0.1196 | 0.1251 | 0.0671 | 0.0060 | 0.0065 | 0.0141 | 0.0089 | 0.70 |
| Si a | 0.5224 | 0.7072 | 0.9499 | 0.0044 | 0.0061 | 0.0077 | 0.0061 | 0.48 |
| Si a | 0.8688 | 0.7128 | 0.9556 | 0.0046 | 0.0058 | 0.0078 | 0.0061 | 0.48 |
| Si a | 0.7470 | 0.9865 | 0.9780 | 0.0049 | 0.0056 | 0.0065 | 0.0056 | 0.45 |
| Si a | 0.2502 | 0.0103 | 0.0162 | 0.0050 | 0.0057 | 0.0062 | 0.0056 | 0.44 |
| Si a | 0.9765 | 0.3031 | 0.5349 | 0.0045 | 0.0062 | 0.0072 | 0.0060 | 0.47 |
| Si a | 0.6350 | 0.2915 | 0.5245 | 0.0047 | 0.0057 | 0.0074 | 0.0059 | 0.47 |
| Si a | 0.0242 | 0.6991 | 0.4659 | 0.0047 | 0.0060 | 0.0078 | 0.0061 | 0.48 |
| Si a | 0.3663 | 0.7115 | 0.4788 | 0.0048 | 0.0058 | 0.0078 | 0.0061 | 0.48 |
| Si a | 0.2441 | 0.9818 | 0.4836 | 0.0047 | 0.0058 | 0.0064 | 0.0056 | 0.44 |
| Si a | 0.7555 | 0.0235 | 0.5211 | 0.0047 | 0.0060 | 0.0066 | 0.0058 | 0.46 |
| Si a | 0.4780 | 0.2892 | 0.0420 | 0.0043 | 0.0061 | 0.0074 | 0.0059 | 0.47 |
| Si a | 0.1329 | 0.2873 | 0.0414 | 0.0046 | 0.0057 | 0.0074 | 0.0059 | 0.47 |
| Sr a | 0.0086 | 0.0021 | 0.7499 | 0.0063 | 0.0072 | 0.0088 | 0.0074 | 0.59 |
| Sr a | 0.9943 | 0.9985 | 0.2493 | 0.0066 | 0.0071 | 0.0093 | 0.0077 | 0.61 |
| Sr a | 0.4896 | 0.0025 | 0.7510 | 0.0066 | 0.0070 | 0.0094 | 0.0077 | 0.61 |
| Sr a | 0.3206 | 0.3413 | 0.7563 | 0.0061 | 0.0076 | 0.0086 | 0.0074 | 0.59 |
| Cd a | 0.1781 | 0.6707 | 0.7395 | 0.0064 | 0.0069 | 0.0170 | 0.0101 | 0.80 |
| Cd a | 0.8260 | 0.3374 | 0.2627 | 0.0064 | 0.0072 | 0.0160 | 0.0098 | 0.78 |
| Pb a | 0.3093 | 0.3448 | 0.4079 | 0.0074 | 0.0097 | 0.0112 | 0.0094 | 0.74 |
| Pb a | 0.1862 | 0.6542 | 0.0705 | 0.0060 | 0.0107 | 0.0119 | 0.0096 | 0.75 |
| Pb a | 0.8179 | 0.3479 | 0.9288 | 0.0062 | 0.0097 | 0.0117 | 0.0092 | 0.73 |
| Pb a | 0.6864 | 0.6555 | 0.5937 | 0.0076 | 0.0097 | 0.0140 | 0.0105 | 0.83 |
| Pb a | 0.5238 | 0.0020 | 0.2475 | 0.0078 | 0.0083 | 0.0097 | 0.0086 | 0.68 |
| Pb a | 0.6767 | 0.6577 | 0.2401 | 0.0082 | 0.0091 | 0.0118 | 0.0097 | 0.77 |

| T (K) | Mean U of O | Mean U of Si | Mean U of Sr | Mean U of Cd | Mean U of Pb |
| --- | --- | --- | --- | --- | --- |
| 0 | 0.0034 | 0.0018 | 0.0016 | 0.0016 | 0.0012 |
| 100 | 0.0045 | 0.0027 | 0.0029 | 0.0036 | 0.0033 |
| 200 | 0.0067 | 0.0042 | 0.0052 | 0.0068 | 0.0064 |
| 300 | 0.0093 | 0.0059 | 0.0076 | 0.0100 | 0.0095 |
| 400 | 0.0119 | 0.0076 | 0.0100 | 0.0132 | 0.0126 |
| 600 | 0.0174 | 0.0112 | 0.0149 | 0.0198 | 0.0189 |
| 900 | 0.0258 | 0.0166 | 0.0223 | 0.0296 | 0.0283 |

#### The strongest X-ray line, worked through

For 0 3 0, d = 3.0246 Å, so 2θ = 29.51° and sin θ/λ = 0.1653 per Å. Each element's sum is over its atoms in the calculated cell of 60, and holds their phases and thermal factors.

| Element | f (electrons) | Sum, real part | Imaginary part |
| --- | --- | --- | --- |
| O | 6.21 | 3.701 | −0.083 |
| Si | 10.40 | 9.395 | 0.059 |
| Sr | 31.49 | 3.923 | 0.205 |
| Cd | 41.01 | 1.930 | 0.149 |
| Pb | 72.35 | 5.770 | −0.084 |

Adding f times each sum gives |F| = 740.9 electrons. The line's strength is |F|² times the number of equivalent reflections, 2, times the Lorentz and polarisation factor (1 + cos²2θ)/(sin²θ·cos θ) = 28.0. Neutrons have the same form without the factor 1 + cos²2θ.

#### Lines

From 2θ = 3.1° to 70°, 324 distinct reflections reach 1% of the strongest for X-rays or for neutrons. These are the 150 strongest. Reflections that overlap are listed apart.

| h k l | d (Å) | 2θ (°) | Equivalents | X-ray F (electrons) | X-ray strength (strongest = 100) | Neutron F (fm) | Neutron strength (strongest = 100) |
| --- | --- | --- | --- | --- | --- | --- | --- |
| 0 0 1 | 10.3684 | 8.52 | 2 | 82.2 | 15.8 | 1.9 | 0.2 |
| 0 1 0 | 9.0737 | 9.74 | 2 | 66.0 | 7.8 | 19.9 | 15.0 |
| 1 0 0 | 8.3216 | 10.62 | 2 | 64.3 | 6.2 | 3.9 | 0.5 |
| 1 0 1 | 6.3074 | 14.03 | 2 | 138.7 | 16.4 | 9.2 | 1.6 |
| 1 −1 1 | 6.2236 | 14.22 | 2 | 166.9 | 23.1 | 1.3 | 0.0 |
| 1 1 −1 | 5.5074 | 16.08 | 2 | 127.3 | 10.5 | 3.7 | 0.2 |
| −1 1 1 | 5.2689 | 16.81 | 2 | 189.8 | 21.2 | 10.4 | 1.4 |
| 0 1 −2 | 5.2441 | 16.89 | 2 | 305.3 | 54.4 | 7.1 | 0.6 |
| 0 0 2 | 5.1842 | 17.09 | 2 | 17.2 | 0.2 | 66.0 | 54.4 |
| 1 −2 1 | 4.4372 | 19.99 | 2 | 153.1 | 9.7 | 11.1 | 1.1 |
| 2 0 0 | 4.1608 | 21.34 | 2 | 170.5 | 10.5 | 14.3 | 1.6 |
| 0 2 −2 | 4.0890 | 21.72 | 2 | 52.1 | 0.9 | 41.9 | 13.7 |
| 1 2 −1 | 3.8382 | 23.15 | 2 | 227.1 | 15.7 | 13.3 | 1.2 |
| −1 2 1 | 3.6764 | 24.19 | 2 | 216.6 | 13.0 | 25.3 | 4.1 |
| 2 1 0 | 3.5389 | 25.14 | 2 | 495.1 | 62.7 | 4.8 | 0.1 |
| 2 −2 0 | 3.4007 | 26.18 | 2 | 460.2 | 49.7 | 7.1 | 0.3 |
| 1 1 −3 | 3.3040 | 26.96 | 2 | 385.8 | 32.9 | 55.4 | 15.8 |
| 1 0 −3 | 3.2620 | 27.32 | 2 | 520.1 | 58.1 | 98.2 | 48.5 |
| 1 2 1 | 3.2166 | 27.71 | 2 | 189.9 | 7.5 | 3.9 | 0.1 |
| 2 1 −2 | 3.1864 | 27.98 | 2 | 227.2 | 10.5 | 61.1 | 17.9 |
| 2 0 2 | 3.1537 | 28.28 | 2 | 346.1 | 23.9 | 39.2 | 7.2 |
| 1 −2 3 | 3.1309 | 28.49 | 2 | 379.9 | 28.4 | 60.6 | 17.1 |
| 1 0 3 | 3.1259 | 28.53 | 2 | 487.5 | 46.5 | 98.5 | 44.9 |
| 2 −2 2 | 3.1118 | 28.66 | 2 | 390.0 | 29.5 | 85.6 | 33.6 |
| −2 1 2 | 3.0920 | 28.85 | 2 | 406.6 | 31.6 | 57.6 | 15.1 |
| 0 3 −2 | 3.0493 | 29.26 | 2 | 84.2 | 1.3 | 82.5 | 30.0 |
| 0 3 0 | 3.0246 | 29.51 | 2 | 740.9 | 100.0 | 151.7 | 100.0 |
| 0 2 2 | 2.9911 | 29.85 | 2 | 365.9 | 23.8 | 38.9 | 6.4 |
| −1 1 3 | 2.8791 | 31.04 | 2 | 11.2 | 0.0 | 38.2 | 5.8 |
| 2 2 0 | 2.8147 | 31.77 | 2 | 140.5 | 3.1 | 65.0 | 16.0 |
| 2 2 −2 | 2.7537 | 32.49 | 2 | 413.1 | 25.3 | 57.2 | 11.9 |
| 3 −1 1 | 2.7298 | 32.78 | 2 | 243.2 | 8.6 | 54.5 | 10.6 |
| 0 1 −4 | 2.7217 | 32.88 | 2 | 111.4 | 1.8 | 80.0 | 22.7 |
| 3 0 −1 | 2.7208 | 32.89 | 2 | 334.4 | 16.1 | 64.7 | 14.8 |
| 2 1 2 | 2.7154 | 32.96 | 2 | 298.2 | 12.8 | 57.7 | 11.8 |
| −1 3 1 | 2.7092 | 33.04 | 2 | 76.7 | 0.8 | 44.8 | 7.1 |
| 2 −3 0 | 2.6991 | 33.16 | 2 | 259.6 | 9.5 | 59.3 | 12.3 |
| 1 −3 3 | 2.6891 | 33.29 | 2 | 405.9 | 23.2 | 15.4 | 0.8 |
| −3 1 1 | 2.6839 | 33.36 | 2 | 240.0 | 8.1 | 24.4 | 2.1 |
| 1 1 3 | 2.6828 | 33.37 | 2 | 321.6 | 14.5 | 6.1 | 0.1 |
| 2 −3 2 | 2.6624 | 33.63 | 2 | 316.9 | 13.8 | 32.1 | 3.5 |
| 3 0 1 | 2.6403 | 33.93 | 2 | 213.2 | 6.1 | 42.0 | 5.9 |
| −2 2 2 | 2.6344 | 34.00 | 2 | 160.8 | 3.5 | 40.0 | 5.3 |
| 0 2 −4 | 2.6220 | 34.17 | 2 | 286.0 | 10.9 | 46.7 | 7.2 |
| 0 0 4 | 2.5921 | 34.58 | 2 | 144.1 | 2.7 | 69.4 | 15.6 |
| 3 −2 1 | 2.5887 | 34.62 | 2 | 160.5 | 3.3 | 66.3 | 14.2 |
| 3 1 −1 | 2.5347 | 35.38 | 2 | 106.2 | 1.4 | 59.1 | 10.8 |
| 1 3 −3 | 2.5020 | 35.86 | 2 | 356.6 | 15.2 | 11.7 | 0.4 |
| −3 2 1 | 2.4482 | 36.68 | 2 | 95.2 | 1.0 | 152.2 | 67.2 |
| 1 3 1 | 2.4336 | 36.91 | 2 | 231.3 | 6.0 | 75.0 | 16.2 |
| −1 2 3 | 2.4140 | 37.22 | 2 | 261.0 | 7.5 | 11.2 | 0.4 |
| 3 1 1 | 2.3769 | 37.82 | 2 | 54.4 | 0.3 | 146.8 | 59.2 |
| 0 4 −2 | 2.3598 | 38.10 | 2 | 298.1 | 9.3 | 84.2 | 19.2 |
| 0 3 −4 | 2.3557 | 38.17 | 2 | 182.0 | 3.4 | 48.5 | 6.4 |
| 0 3 2 | 2.3219 | 38.75 | 2 | 144.9 | 2.1 | 108.6 | 31.0 |
| 2 1 −4 | 2.2849 | 39.40 | 2 | 269.4 | 7.0 | 110.7 | 31.2 |
| 2 −1 4 | 2.2706 | 39.66 | 2 | 316.5 | 9.6 | 69.2 | 12.1 |
| 0 4 0 | 2.2684 | 39.70 | 2 | 150.2 | 2.2 | 61.8 | 9.6 |
| 2 −2 4 | 2.2675 | 39.72 | 2 | 153.0 | 2.2 | 99.5 | 24.9 |
| 2 2 2 | 2.2646 | 39.77 | 2 | 18.3 | 0.0 | 64.5 | 10.4 |
| 2 0 −4 | 2.2620 | 39.82 | 2 | 261.7 | 6.5 | 46.9 | 5.5 |
| 1 −4 3 | 2.2425 | 40.18 | 2 | 171.0 | 2.7 | 95.7 | 22.5 |
| 3 −1 3 | 2.2142 | 40.72 | 2 | 296.3 | 7.9 | 69.4 | 11.6 |
| 3 −2 3 | 2.2031 | 40.93 | 2 | 467.7 | 19.5 | 146.8 | 51.3 |
| −2 3 2 | 2.1933 | 41.12 | 2 | 84.8 | 0.6 | 68.3 | 11.0 |
| 3 1 −3 | 2.1889 | 41.21 | 2 | 493.4 | 21.4 | 151.9 | 54.3 |
| 0 2 −5 | 2.1508 | 41.97 | 2 | 117.6 | 1.2 | 48.5 | 5.4 |
| −3 3 1 | 2.1361 | 42.28 | 2 | 280.9 | 6.5 | 26.4 | 1.6 |
| −1 4 1 | 2.1186 | 42.64 | 2 | 228.8 | 4.3 | 69.6 | 10.7 |
| 4 −1 0 | 2.1161 | 42.69 | 2 | 538.7 | 23.5 | 114.4 | 28.9 |
| 1 4 −3 | 2.0840 | 43.38 | 2 | 423.9 | 14.1 | 124.5 | 33.3 |
| 0 4 −4 | 2.0445 | 44.27 | 2 | 119.7 | 1.1 | 51.4 | 5.5 |
| 1 0 −5 | 2.0411 | 44.34 | 2 | 55.8 | 0.2 | 67.9 | 9.5 |
| 3 2 −3 | 2.0388 | 44.40 | 2 | 253.5 | 4.8 | 79.1 | 12.9 |
| −1 3 3 | 2.0127 | 45.00 | 2 | 443.0 | 14.1 | 97.3 | 19.1 |
| 1 0 5 | 1.9844 | 45.68 | 2 | 169.5 | 2.0 | 80.7 | 12.8 |
| 4 0 −2 | 1.9721 | 45.98 | 2 | 327.4 | 7.4 | 75.2 | 11.0 |
| 4 −1 2 | 1.9661 | 46.13 | 2 | 298.9 | 6.1 | 63.8 | 7.9 |
| −3 2 3 | 1.9654 | 46.15 | 2 | 457.7 | 14.3 | 111.2 | 23.9 |
| 4 −2 2 | 1.9527 | 46.47 | 2 | 229.3 | 3.5 | 68.5 | 8.9 |
| 2 4 −2 | 1.9191 | 47.33 | 2 | 235.6 | 3.6 | 94.7 | 16.6 |
| 3 1 3 | 1.9147 | 47.44 | 2 | 402.7 | 10.4 | 99.5 | 18.2 |
| 0 5 −2 | 1.9038 | 47.73 | 2 | 50.3 | 0.2 | 86.4 | 13.6 |
| −2 2 4 | 1.9031 | 47.75 | 2 | 248.3 | 3.9 | 72.0 | 9.4 |
| 2 3 2 | 1.8944 | 47.99 | 2 | 329.3 | 6.8 | 77.1 | 10.7 |
| −1 1 5 | 1.8909 | 48.08 | 2 | 253.6 | 4.0 | 58.4 | 6.1 |
| 4 −3 0 | 1.8873 | 48.18 | 2 | 229.4 | 3.3 | 90.2 | 14.6 |
| 1 −5 3 | 1.8774 | 48.45 | 2 | 317.7 | 6.2 | 88.2 | 13.8 |
| 1 3 3 | 1.8731 | 48.57 | 2 | 355.2 | 7.7 | 79.2 | 11.1 |
| 2 −5 2 | 1.8584 | 48.98 | 2 | 391.8 | 9.1 | 133.5 | 31.1 |
| 2 4 0 | 1.8511 | 49.18 | 2 | 509.3 | 15.3 | 95.6 | 15.8 |
| −2 4 2 | 1.8382 | 49.55 | 2 | 332.5 | 6.4 | 71.3 | 8.7 |
| 1 −4 5 | 1.8303 | 49.78 | 2 | 268.2 | 4.1 | 75.1 | 9.6 |
| 0 2 −6 | 1.8092 | 50.40 | 2 | 107.4 | 0.6 | 61.8 | 6.3 |
| 0 1 −6 | 1.8017 | 50.62 | 2 | 119.2 | 0.8 | 73.7 | 9.0 |
| 2 −5 0 | 1.7911 | 50.94 | 2 | 445.0 | 10.8 | 88.2 | 12.7 |
| 4 2 0 | 1.7695 | 51.61 | 2 | 546.3 | 15.8 | 136.0 | 29.6 |
| −3 3 3 | 1.7563 | 52.03 | 2 | 274.9 | 3.9 | 107.6 | 18.3 |
| 0 3 −6 | 1.7480 | 52.29 | 2 | 528.0 | 14.3 | 132.9 | 27.6 |
| 0 0 6 | 1.7281 | 52.94 | 2 | 514.0 | 13.2 | 158.4 | 38.5 |
| 3 −5 1 | 1.7148 | 53.39 | 2 | 129.6 | 0.8 | 114.2 | 19.7 |
| 3 2 3 | 1.7060 | 53.68 | 2 | 373.8 | 6.7 | 131.8 | 26.0 |
| 4 −4 0 | 1.7003 | 53.88 | 2 | 447.3 | 9.6 | 111.7 | 18.6 |
| −5 1 1 | 1.6733 | 54.82 | 2 | 142.9 | 0.9 | 59.5 | 5.1 |
| 3 −5 3 | 1.6715 | 54.88 | 2 | 368.3 | 6.2 | 82.2 | 9.8 |
| 2 1 −6 | 1.6689 | 54.97 | 2 | 457.0 | 9.6 | 60.3 | 5.3 |
| 2 −2 6 | 1.6664 | 55.07 | 2 | 471.6 | 10.1 | 61.4 | 5.4 |
| 3 4 −1 | 1.6596 | 55.31 | 2 | 92.7 | 0.4 | 110.6 | 17.5 |
| 0 4 −6 | 1.6367 | 56.15 | 2 | 198.6 | 1.7 | 122.2 | 20.8 |
| 3 4 −3 | 1.6283 | 56.47 | 2 | 364.0 | 5.7 | 84.5 | 9.9 |
| 2 5 −2 | 1.6270 | 56.52 | 2 | 396.0 | 6.7 | 134.4 | 24.9 |
| 1 −6 3 | 1.5954 | 57.74 | 2 | 365.0 | 5.5 | 59.0 | 4.6 |
| 1 4 3 | 1.5921 | 57.87 | 2 | 311.5 | 4.0 | 62.5 | 5.2 |
| −3 5 1 | 1.5877 | 58.05 | 2 | 43.2 | 0.1 | 62.8 | 5.2 |
| 2 −6 2 | 1.5807 | 58.33 | 2 | 282.9 | 3.2 | 93.0 | 11.4 |
| −4 2 4 | 1.5460 | 59.77 | 2 | 224.9 | 1.9 | 78.0 | 7.7 |
| −3 2 5 | 1.5333 | 60.31 | 2 | 180.5 | 1.2 | 137.0 | 23.5 |
| 0 6 −4 | 1.5246 | 60.69 | 2 | 112.3 | 0.5 | 88.7 | 9.7 |
| −5 1 3 | 1.5239 | 60.73 | 2 | 421.0 | 6.5 | 57.9 | 4.1 |
| 5 −1 3 | 1.5189 | 60.95 | 2 | 403.9 | 5.9 | 54.1 | 3.6 |
| 0 6 0 | 1.5123 | 61.24 | 2 | 428.0 | 6.6 | 18.9 | 0.4 |
| 1 −3 7 | 1.5110 | 61.30 | 2 | 112.7 | 0.5 | 70.9 | 6.1 |
| 3 1 5 | 1.5025 | 61.68 | 2 | 134.3 | 0.6 | 143.0 | 24.7 |
| 0 4 4 | 1.4955 | 62.00 | 2 | 244.6 | 2.1 | 89.7 | 9.6 |
| 1 3 −7 | 1.4935 | 62.10 | 2 | 70.2 | 0.2 | 87.8 | 9.2 |
| 2 4 −6 | 1.4839 | 62.54 | 2 | 428.5 | 6.3 | 50.8 | 3.1 |
| 2 −5 6 | 1.4611 | 63.64 | 2 | 400.2 | 5.3 | 38.8 | 1.7 |
| 2 1 6 | 1.4580 | 63.78 | 2 | 511.6 | 8.6 | 152.0 | 26.6 |
| 1 3 5 | 1.4500 | 64.18 | 2 | 161.6 | 0.8 | 73.1 | 6.1 |
| 3 5 −1 | 1.4422 | 64.57 | 2 | 151.4 | 0.7 | 96.5 | 10.5 |
| −2 2 6 | 1.4395 | 64.70 | 2 | 441.9 | 6.2 | 116.8 | 15.4 |
| −5 4 1 | 1.4370 | 64.83 | 2 | 214.8 | 1.5 | 116.8 | 15.3 |
| 5 2 1 | 1.4307 | 65.15 | 2 | 148.4 | 0.7 | 105.8 | 12.5 |
| 6 −1 0 | 1.4111 | 66.17 | 2 | 392.2 | 4.7 | 232.5 | 59.0 |
| −3 3 5 | 1.4091 | 66.28 | 2 | 12.4 | 0.0 | 87.9 | 8.4 |
| 4 −6 2 | 1.3875 | 67.45 | 2 | 201.8 | 1.2 | 86.9 | 8.0 |
| 6 0 0 | 1.3869 | 67.48 | 2 | 372.7 | 4.0 | 75.5 | 6.1 |
| −3 6 1 | 1.3843 | 67.62 | 2 | 252.0 | 1.8 | 96.4 | 9.9 |
| 4 4 −4 | 1.3769 | 68.04 | 2 | 245.2 | 1.7 | 73.7 | 5.7 |
| 0 5 −7 | 1.3709 | 68.37 | 2 | 100.9 | 0.3 | 69.9 | 5.1 |
| −6 1 2 | 1.3663 | 68.64 | 2 | 164.3 | 0.8 | 110.5 | 12.7 |
| 3 −6 5 | 1.3654 | 68.69 | 2 | 257.1 | 1.9 | 88.4 | 8.1 |
| 6 −2 2 | 1.3649 | 68.72 | 2 | 41.1 | 0.0 | 73.7 | 5.6 |
| 0 6 −6 | 1.3630 | 68.83 | 2 | 478.8 | 6.4 | 160.4 | 26.6 |
| 6 −3 0 | 1.3612 | 68.93 | 2 | 355.9 | 3.5 | 83.9 | 7.3 |
| 4 2 −6 | 1.3572 | 69.16 | 2 | 368.4 | 3.7 | 95.0 | 9.3 |
| 6 −1 2 | 1.3569 | 69.18 | 2 | 239.5 | 1.6 | 106.5 | 11.7 |
| 5 −5 3 | 1.3513 | 69.51 | 2 | 200.7 | 1.1 | 86.0 | 7.6 |
| 5 3 −3 | 1.3493 | 69.62 | 2 | 185.7 | 0.9 | 84.9 | 7.3 |
| 3 5 1 | 1.3434 | 69.98 | 2 | 203.7 | 1.1 | 109.1 | 12.0 |

### Ordering F1-13

DFT's static cell, in P-1, has a = 8.434, b = 9.649 and c = 10.847 Å, with α = 107.6°, β = 90.1° and γ = 100.1°. The thermal strain comes from the learned potential's phonons in twelve strained cells. To first order it is the elastic compliance times Σ E·γ/V, where E is a mode's energy with its zero-point part, γ its Grüneisen tensor and V the volume. At 300 K that gives 0.39%, 0.37% and 0.21% along a, b and c. The cell then has a = 8.467, b = 9.685 and c = 10.870 Å, with α = 107.2°, β = 90.2° and γ = 100.2°, which is 1.1% larger in volume. The fractional coordinates are left as DFT's.

#### Thermal motion

An atom of mass m has U = Σ E·e·e*/(m·ω²), averaged over the mesh's wave vectors and summed over the branches, where E is a mode's energy with its zero-point part and e the atom's part of its eigenvector. These come from the learned potential's harmonic phonons, on a mesh of 8×6×6. A finite mesh misses a little of the longest waves' motion. At 300 K the distinct sites have the following, in Å², with B = 8π²U for the mean.

| Element and Wyckoff letter | x | y | z | Least U | Middle | Greatest | Mean U | B |
| --- | --- | --- | --- | --- | --- | --- | --- | --- |
| O i | 0.1785 | 0.6286 | 0.4082 | 0.0059 | 0.0073 | 0.0162 | 0.0098 | 0.77 |
| O i | 0.3585 | 0.5951 | 0.8918 | 0.0052 | 0.0118 | 0.0138 | 0.0103 | 0.81 |
| O i | 0.7665 | 0.0841 | 0.8894 | 0.0053 | 0.0095 | 0.0109 | 0.0086 | 0.68 |
| O i | 0.9990 | 0.6134 | 0.9098 | 0.0058 | 0.0117 | 0.0139 | 0.0105 | 0.83 |
| O i | 0.9974 | 0.7386 | 0.6065 | 0.0081 | 0.0106 | 0.0125 | 0.0104 | 0.82 |
| O i | 0.4983 | 0.3754 | 0.6187 | 0.0057 | 0.0106 | 0.0124 | 0.0096 | 0.76 |
| O i | 0.0722 | 0.8737 | 0.4280 | 0.0060 | 0.0067 | 0.0146 | 0.0091 | 0.72 |
| O i | 0.8814 | 0.8662 | 0.9384 | 0.0064 | 0.0070 | 0.0154 | 0.0096 | 0.76 |
| O i | 0.2415 | 0.9438 | 0.8671 | 0.0068 | 0.0092 | 0.0118 | 0.0093 | 0.73 |
| O i | 0.6015 | 0.2625 | 0.3916 | 0.0084 | 0.0112 | 0.0133 | 0.0110 | 0.87 |
| O i | 0.4931 | 0.2627 | 0.8807 | 0.0079 | 0.0089 | 0.0119 | 0.0096 | 0.76 |
| O i | 0.8884 | 0.7410 | 0.1299 | 0.0082 | 0.0090 | 0.0135 | 0.0102 | 0.81 |
| O i | 0.6205 | 0.1249 | 0.5718 | 0.0062 | 0.0068 | 0.0146 | 0.0092 | 0.73 |
| O i | 0.6828 | 0.6183 | 0.9213 | 0.0063 | 0.0071 | 0.0142 | 0.0092 | 0.73 |
| O i | 0.8542 | 0.6198 | 0.3759 | 0.0050 | 0.0105 | 0.0135 | 0.0096 | 0.76 |
| O i | 0.2691 | 0.0964 | 0.3911 | 0.0054 | 0.0094 | 0.0106 | 0.0085 | 0.67 |
| O i | 0.5700 | 0.8578 | 0.9304 | 0.0063 | 0.0070 | 0.0152 | 0.0095 | 0.75 |
| O i | 0.7366 | 0.9389 | 0.3666 | 0.0066 | 0.0088 | 0.0119 | 0.0091 | 0.72 |
| Si i | 0.5244 | 0.6976 | 0.9648 | 0.0047 | 0.0065 | 0.0082 | 0.0065 | 0.51 |
| Si i | 0.8669 | 0.7100 | 0.9759 | 0.0052 | 0.0058 | 0.0082 | 0.0064 | 0.51 |
| Si i | 0.7454 | 0.9782 | 0.9796 | 0.0049 | 0.0060 | 0.0069 | 0.0059 | 0.47 |
| Si i | 0.9781 | 0.2888 | 0.5456 | 0.0044 | 0.0063 | 0.0081 | 0.0063 | 0.49 |
| Si i | 0.6318 | 0.2861 | 0.5442 | 0.0050 | 0.0060 | 0.0080 | 0.0063 | 0.50 |
| Si i | 0.2485 | 0.9891 | 0.4802 | 0.0051 | 0.0056 | 0.0067 | 0.0058 | 0.46 |
| Sr i | 0.0089 | 0.9982 | 0.7481 | 0.0067 | 0.0074 | 0.0096 | 0.0079 | 0.62 |
| Sr i | 0.5088 | 0.0011 | 0.2494 | 0.0067 | 0.0076 | 0.0091 | 0.0078 | 0.62 |
| Cd i | 0.6791 | 0.6707 | 0.2389 | 0.0067 | 0.0073 | 0.0192 | 0.0111 | 0.87 |
| Pb i | 0.3174 | 0.3478 | 0.4304 | 0.0062 | 0.0102 | 0.0125 | 0.0096 | 0.76 |
| Pb i | 0.1887 | 0.6540 | 0.0930 | 0.0078 | 0.0098 | 0.0134 | 0.0103 | 0.82 |
| Pb i | 0.1792 | 0.6598 | 0.7414 | 0.0083 | 0.0092 | 0.0113 | 0.0096 | 0.76 |

| T (K) | Mean U of O | Mean U of Si | Mean U of Sr | Mean U of Cd | Mean U of Pb |
| --- | --- | --- | --- | --- | --- |
| 0 | 0.0034 | 0.0018 | 0.0016 | 0.0017 | 0.0013 |
| 100 | 0.0046 | 0.0028 | 0.0030 | 0.0040 | 0.0035 |
| 200 | 0.0070 | 0.0044 | 0.0054 | 0.0075 | 0.0066 |
| 300 | 0.0096 | 0.0062 | 0.0079 | 0.0111 | 0.0099 |
| 400 | 0.0124 | 0.0080 | 0.0104 | 0.0147 | 0.0131 |
| 600 | 0.0181 | 0.0118 | 0.0155 | 0.0220 | 0.0196 |
| 900 | 0.0268 | 0.0175 | 0.0231 | 0.0329 | 0.0294 |

#### The strongest X-ray line, worked through

For 0 3 0, d = 3.0291 Å, so 2θ = 29.46° and sin θ/λ = 0.1651 per Å. Each element's sum is over its atoms in the calculated cell of 60, and holds their phases and thermal factors.

| Element | f (electrons) | Sum, real part | Imaginary part |
| --- | --- | --- | --- |
| O | 6.22 | 3.505 | 0.000 |
| Si | 10.40 | 9.307 | 0.000 |
| Sr | 31.50 | 3.933 | 0.000 |
| Cd | 41.02 | 1.919 | 0.000 |
| Pb | 72.38 | 5.744 | 0.000 |

Adding f times each sum gives |F| = 737.0 electrons. The line's strength is |F|² times the number of equivalent reflections, 2, times the Lorentz and polarisation factor (1 + cos²2θ)/(sin²θ·cos θ) = 28.1. Neutrons have the same form without the factor 1 + cos²2θ.

#### Lines

From 2θ = 3.1° to 70°, 316 distinct reflections reach 1% of the strongest for X-rays or for neutrons. These are the 150 strongest. Reflections that overlap are listed apart.

| h k l | d (Å) | 2θ (°) | Equivalents | X-ray F (electrons) | X-ray strength (strongest = 100) | Neutron F (fm) | Neutron strength (strongest = 100) |
| --- | --- | --- | --- | --- | --- | --- | --- |
| 0 1 0 | 9.0872 | 9.73 | 2 | 119.8 | 25.9 | 17.3 | 11.6 |
| 1 0 1 | 6.3081 | 14.03 | 2 | 155.8 | 20.9 | 9.4 | 1.7 |
| 1 −1 1 | 6.2143 | 14.24 | 2 | 178.0 | 26.4 | 0.1 | 0.0 |
| 1 1 −1 | 5.5023 | 16.10 | 2 | 149.6 | 14.5 | 0.5 | 0.0 |
| −1 1 1 | 5.2722 | 16.80 | 2 | 175.9 | 18.4 | 11.3 | 1.7 |
| 0 1 −2 | 5.2318 | 16.93 | 2 | 242.1 | 34.3 | 3.5 | 0.2 |
| 0 0 2 | 5.1817 | 17.10 | 2 | 16.1 | 0.1 | 64.8 | 53.4 |
| 0 2 0 | 4.5436 | 19.52 | 2 | 136.7 | 8.2 | 26.0 | 6.6 |
| 1 1 1 | 4.5367 | 19.55 | 2 | 0.2 | 0.0 | 25.5 | 6.4 |
| 1 −1 2 | 4.5274 | 19.59 | 2 | 112.6 | 5.5 | 14.8 | 2.1 |
| 2 0 0 | 4.1593 | 21.35 | 2 | 228.5 | 19.0 | 16.1 | 2.1 |
| 0 2 −2 | 4.0810 | 21.76 | 2 | 102.9 | 3.7 | 38.1 | 11.6 |
| 1 2 −1 | 3.8380 | 23.16 | 2 | 202.3 | 12.5 | 10.8 | 0.8 |
| −1 2 1 | 3.6816 | 24.15 | 2 | 249.8 | 17.5 | 28.4 | 5.2 |
| 2 1 0 | 3.5403 | 25.13 | 2 | 497.0 | 63.7 | 4.4 | 0.1 |
| 2 −2 0 | 3.4001 | 26.19 | 2 | 459.2 | 49.9 | 7.3 | 0.3 |
| 2 −1 2 | 3.3344 | 26.71 | 2 | 174.1 | 6.9 | 4.5 | 0.1 |
| 1 1 −3 | 3.2976 | 27.02 | 2 | 416.3 | 38.4 | 57.7 | 17.5 |
| 1 0 −3 | 3.2592 | 27.34 | 2 | 547.0 | 64.6 | 98.8 | 50.0 |
| 1 2 1 | 3.2231 | 27.65 | 2 | 211.1 | 9.4 | 6.8 | 0.2 |
| 2 1 −2 | 3.1824 | 28.01 | 2 | 227.6 | 10.6 | 61.8 | 18.7 |
| 2 0 2 | 3.1540 | 28.27 | 2 | 278.1 | 15.6 | 35.8 | 6.2 |
| 1 0 3 | 3.1257 | 28.53 | 2 | 510.4 | 51.4 | 100.6 | 47.9 |
| 1 −2 3 | 3.1240 | 28.55 | 2 | 415.6 | 34.0 | 63.2 | 18.8 |
| 2 −2 2 | 3.1071 | 28.71 | 2 | 390.6 | 29.7 | 85.7 | 34.3 |
| −2 1 2 | 3.0915 | 28.86 | 2 | 360.0 | 25.0 | 54.5 | 13.8 |
| 0 3 −2 | 3.0461 | 29.30 | 2 | 87.8 | 1.4 | 82.4 | 30.5 |
| 0 3 0 | 3.0291 | 29.46 | 2 | 737.0 | 100.0 | 149.9 | 100.0 |
| 0 2 2 | 2.9972 | 29.79 | 2 | 302.8 | 16.5 | 34.6 | 5.2 |
| −1 1 3 | 2.8802 | 31.02 | 2 | 31.9 | 0.2 | 36.2 | 5.3 |
| 2 2 0 | 2.8173 | 31.74 | 2 | 190.1 | 5.7 | 68.8 | 18.3 |
| 2 2 −2 | 2.7512 | 32.52 | 2 | 375.7 | 21.0 | 56.3 | 11.7 |
| 3 −1 1 | 2.7280 | 32.80 | 2 | 185.0 | 5.0 | 49.1 | 8.8 |
| 3 0 −1 | 2.7190 | 32.92 | 2 | 290.9 | 12.3 | 59.8 | 12.9 |
| 2 1 2 | 2.7184 | 32.92 | 2 | 292.9 | 12.4 | 55.6 | 11.2 |
| 0 1 −4 | 2.7172 | 32.94 | 2 | 52.7 | 0.4 | 74.3 | 19.9 |
| −1 3 1 | 2.7136 | 32.98 | 2 | 93.6 | 1.3 | 47.3 | 8.1 |
| 2 −3 0 | 2.7000 | 33.15 | 2 | 322.6 | 14.9 | 66.0 | 15.5 |
| 1 1 3 | 2.6858 | 33.33 | 2 | 361.2 | 18.4 | 8.5 | 0.3 |
| 1 −3 3 | 2.6837 | 33.36 | 2 | 428.6 | 25.9 | 16.4 | 1.0 |
| −3 1 1 | 2.6824 | 33.38 | 2 | 276.2 | 10.7 | 27.5 | 2.7 |
| 2 −3 2 | 2.6590 | 33.68 | 2 | 253.3 | 8.9 | 28.5 | 2.8 |
| 3 0 1 | 2.6400 | 33.93 | 2 | 254.2 | 8.8 | 45.8 | 7.2 |
| −2 2 2 | 2.6361 | 33.98 | 2 | 157.2 | 3.3 | 40.5 | 5.6 |
| 0 2 −4 | 2.6159 | 34.25 | 2 | 218.5 | 6.4 | 43.8 | 6.4 |
| 0 0 4 | 2.5909 | 34.59 | 2 | 141.4 | 2.6 | 73.2 | 17.7 |
| 3 −2 1 | 2.5865 | 34.65 | 2 | 170.2 | 3.8 | 65.4 | 14.1 |
| 3 1 −1 | 2.5337 | 35.40 | 2 | 112.8 | 1.6 | 61.0 | 11.7 |
| 1 3 −3 | 2.4980 | 35.92 | 2 | 378.6 | 17.2 | 8.4 | 0.2 |
| −3 2 1 | 2.4477 | 36.69 | 2 | 66.3 | 0.5 | 149.7 | 66.4 |
| 1 3 1 | 2.4386 | 36.83 | 2 | 256.2 | 7.4 | 75.9 | 16.9 |
| −1 2 3 | 2.4171 | 37.17 | 2 | 285.1 | 9.0 | 14.8 | 0.6 |
| 3 1 1 | 2.3782 | 37.80 | 2 | 8.8 | 0.0 | 145.6 | 59.4 |
| 0 4 −2 | 2.3588 | 38.12 | 2 | 241.6 | 6.1 | 76.9 | 16.3 |
| 0 3 −4 | 2.3502 | 38.27 | 2 | 181.6 | 3.4 | 52.5 | 7.5 |
| 0 3 2 | 2.3269 | 38.66 | 2 | 139.8 | 2.0 | 108.0 | 31.4 |
| 2 1 −4 | 2.2811 | 39.47 | 2 | 265.3 | 6.9 | 110.0 | 31.4 |
| 0 4 0 | 2.2718 | 39.64 | 2 | 200.9 | 3.9 | 61.9 | 9.9 |
| 2 −1 4 | 2.2685 | 39.70 | 2 | 260.4 | 6.5 | 63.9 | 10.5 |
| 2 2 2 | 2.2684 | 39.70 | 2 | 46.7 | 0.2 | 63.0 | 10.2 |
| 2 −2 4 | 2.2637 | 39.79 | 2 | 157.2 | 2.4 | 99.0 | 25.0 |
| 1 −4 3 | 2.2391 | 40.24 | 2 | 170.5 | 2.7 | 95.6 | 22.9 |
| 0 4 −3 | 2.2325 | 40.37 | 2 | 49.2 | 0.2 | 45.2 | 5.1 |
| 3 −1 3 | 2.2127 | 40.75 | 2 | 339.8 | 10.5 | 71.8 | 12.6 |
| 3 −2 3 | 2.2004 | 40.98 | 2 | 479.4 | 20.6 | 147.2 | 52.5 |
| −2 3 2 | 2.1958 | 41.07 | 2 | 22.9 | 0.0 | 68.4 | 11.3 |
| 3 1 −3 | 2.1862 | 41.26 | 2 | 504.7 | 22.5 | 153.1 | 56.2 |
| 0 1 −5 | 2.1676 | 41.63 | 2 | 158.3 | 2.2 | 46.9 | 5.2 |
| 0 2 −5 | 2.1461 | 42.07 | 2 | 143.8 | 1.7 | 49.5 | 5.7 |
| −3 3 1 | 2.1366 | 42.27 | 2 | 248.9 | 5.2 | 23.7 | 1.3 |
| −1 4 1 | 2.1222 | 42.57 | 2 | 224.9 | 4.2 | 70.5 | 11.3 |
| 4 −1 0 | 2.1148 | 42.72 | 2 | 546.4 | 24.4 | 118.0 | 31.4 |
| 1 4 −3 | 2.0818 | 43.43 | 2 | 454.9 | 16.3 | 128.0 | 35.8 |
| 4 0 0 | 2.0796 | 43.48 | 2 | 96.8 | 0.7 | 48.0 | 5.0 |
| 0 4 −4 | 2.0405 | 44.36 | 2 | 80.2 | 0.5 | 53.1 | 5.9 |
| 1 0 −5 | 2.0396 | 44.38 | 2 | 59.9 | 0.3 | 62.6 | 8.2 |
| 3 2 −3 | 2.0364 | 44.45 | 2 | 288.2 | 6.2 | 78.6 | 13.0 |
| −1 3 3 | 2.0162 | 44.92 | 2 | 469.8 | 16.1 | 98.6 | 20.1 |
| 1 0 5 | 1.9839 | 45.69 | 2 | 134.8 | 1.3 | 78.4 | 12.3 |
| 4 0 −2 | 1.9706 | 46.02 | 2 | 309.2 | 6.6 | 76.7 | 11.6 |
| −3 2 3 | 1.9656 | 46.14 | 2 | 468.6 | 15.1 | 109.9 | 23.8 |
| 4 −1 2 | 1.9651 | 46.16 | 2 | 299.7 | 6.2 | 64.5 | 8.2 |
| 4 −2 2 | 1.9510 | 46.51 | 2 | 169.6 | 1.9 | 68.4 | 9.1 |
| 2 4 −2 | 1.9190 | 47.33 | 2 | 239.1 | 3.7 | 94.2 | 16.7 |
| 3 1 3 | 1.9163 | 47.40 | 2 | 407.2 | 10.7 | 94.9 | 16.9 |
| −2 2 4 | 1.9042 | 47.72 | 2 | 250.2 | 4.0 | 74.0 | 10.2 |
| 0 5 −2 | 1.9038 | 47.73 | 2 | 101.1 | 0.6 | 81.1 | 12.2 |
| 2 3 2 | 1.8980 | 47.89 | 2 | 268.7 | 4.6 | 75.7 | 10.6 |
| −1 1 5 | 1.8912 | 48.07 | 2 | 265.0 | 4.4 | 55.7 | 5.7 |
| 4 −3 0 | 1.8865 | 48.20 | 2 | 199.6 | 2.5 | 87.8 | 14.1 |
| 1 3 3 | 1.8770 | 48.46 | 2 | 368.1 | 8.3 | 79.6 | 11.5 |
| 1 −5 3 | 1.8755 | 48.50 | 2 | 342.7 | 7.2 | 91.5 | 15.2 |
| 2 −5 2 | 1.8575 | 49.00 | 2 | 393.6 | 9.3 | 131.9 | 30.9 |
| 2 4 0 | 1.8536 | 49.11 | 2 | 512.5 | 15.6 | 98.8 | 17.3 |
| −2 4 2 | 1.8408 | 49.48 | 2 | 285.3 | 4.8 | 68.4 | 8.2 |
| 1 −4 5 | 1.8261 | 49.90 | 2 | 267.8 | 4.1 | 73.6 | 9.3 |
| 0 2 −6 | 1.8056 | 50.50 | 2 | 165.3 | 1.5 | 66.4 | 7.5 |
| 0 1 −6 | 1.7994 | 50.69 | 2 | 151.8 | 1.3 | 72.1 | 8.7 |
| 2 −5 0 | 1.7926 | 50.90 | 2 | 441.4 | 10.7 | 88.6 | 13.1 |
| 4 2 0 | 1.7701 | 51.59 | 2 | 553.3 | 16.3 | 137.2 | 30.7 |
| −3 3 3 | 1.7574 | 51.99 | 2 | 313.4 | 5.1 | 113.5 | 20.8 |
| 0 3 −6 | 1.7439 | 52.43 | 2 | 522.5 | 14.0 | 131.6 | 27.5 |
| 0 0 6 | 1.7272 | 52.97 | 2 | 512.6 | 13.2 | 161.3 | 40.6 |
| 3 −5 1 | 1.7146 | 53.39 | 2 | 136.1 | 0.9 | 112.5 | 19.5 |
| 3 2 3 | 1.7082 | 53.61 | 2 | 422.8 | 8.7 | 138.9 | 29.6 |
| 4 −4 0 | 1.7001 | 53.89 | 2 | 449.3 | 9.7 | 114.4 | 19.9 |
| 3 −5 3 | 1.6696 | 54.95 | 2 | 376.9 | 6.6 | 79.3 | 9.3 |
| 2 1 −6 | 1.6664 | 55.06 | 2 | 448.5 | 9.2 | 58.9 | 5.1 |
| 2 −2 6 | 1.6639 | 55.16 | 2 | 469.7 | 10.1 | 62.6 | 5.7 |
| 3 4 −1 | 1.6606 | 55.27 | 2 | 92.8 | 0.4 | 110.7 | 17.9 |
| 0 4 −6 | 1.6327 | 56.30 | 2 | 229.4 | 2.3 | 120.6 | 20.6 |
| 2 5 −2 | 1.6274 | 56.50 | 2 | 367.6 | 5.9 | 136.9 | 26.4 |
| 3 4 −3 | 1.6273 | 56.50 | 2 | 364.9 | 5.8 | 78.0 | 8.6 |
| 1 4 3 | 1.5956 | 57.73 | 2 | 347.1 | 5.0 | 67.0 | 6.1 |
| 1 −6 3 | 1.5945 | 57.78 | 2 | 382.9 | 6.0 | 58.9 | 4.7 |
| 2 −6 2 | 1.5805 | 58.34 | 2 | 232.9 | 2.2 | 94.8 | 12.0 |
| −4 2 4 | 1.5458 | 59.78 | 2 | 163.7 | 1.0 | 71.4 | 6.6 |
| −3 2 5 | 1.5335 | 60.31 | 2 | 192.3 | 1.4 | 139.2 | 24.7 |
| 0 6 −4 | 1.5230 | 60.76 | 2 | 104.9 | 0.4 | 86.4 | 9.4 |
| −5 1 3 | 1.5229 | 60.77 | 2 | 424.4 | 6.6 | 57.0 | 4.1 |
| 5 −1 3 | 1.5183 | 60.98 | 2 | 406.6 | 6.0 | 52.7 | 3.5 |
| 0 6 0 | 1.5145 | 61.14 | 2 | 420.0 | 6.4 | 16.3 | 0.3 |
| 1 −3 7 | 1.5078 | 61.44 | 2 | 121.4 | 0.5 | 75.2 | 7.0 |
| 3 1 5 | 1.5036 | 61.64 | 2 | 135.6 | 0.7 | 144.7 | 25.9 |
| 0 4 4 | 1.4986 | 61.86 | 2 | 189.0 | 1.3 | 84.9 | 8.9 |
| 1 3 −7 | 1.4902 | 62.25 | 2 | 90.3 | 0.3 | 92.5 | 10.4 |
| 2 4 −6 | 1.4809 | 62.69 | 2 | 420.2 | 6.1 | 49.4 | 2.9 |
| 2 1 6 | 1.4589 | 63.74 | 2 | 508.3 | 8.5 | 149.7 | 26.3 |
| 2 −5 6 | 1.4578 | 63.79 | 2 | 394.7 | 5.1 | 38.1 | 1.7 |
| 1 3 5 | 1.4525 | 64.06 | 2 | 135.3 | 0.6 | 72.1 | 6.1 |
| 3 5 −1 | 1.4434 | 64.51 | 2 | 167.9 | 0.9 | 92.4 | 9.9 |
| −2 2 6 | 1.4401 | 64.67 | 2 | 433.7 | 6.0 | 116.0 | 15.5 |
| −5 4 1 | 1.4368 | 64.84 | 2 | 219.7 | 1.5 | 115.2 | 15.2 |
| 5 2 1 | 1.4314 | 65.11 | 2 | 158.0 | 0.8 | 106.2 | 12.9 |
| 6 −1 0 | 1.4104 | 66.21 | 2 | 430.8 | 5.7 | 232.1 | 60.0 |
| −3 3 5 | 1.4100 | 66.23 | 2 | 37.0 | 0.0 | 89.3 | 8.9 |
| 4 −6 2 | 1.3868 | 67.49 | 2 | 230.2 | 1.6 | 86.6 | 8.1 |
| 6 0 0 | 1.3864 | 67.50 | 2 | 379.9 | 4.2 | 74.1 | 6.0 |
| −3 6 1 | 1.3856 | 67.55 | 2 | 226.2 | 1.5 | 91.7 | 9.1 |
| 0 5 −7 | 1.3676 | 68.56 | 2 | 86.5 | 0.2 | 69.2 | 5.1 |
| −6 1 2 | 1.3654 | 68.69 | 2 | 110.0 | 0.3 | 108.8 | 12.5 |
| 6 −2 2 | 1.3640 | 68.77 | 2 | 48.0 | 0.1 | 75.6 | 6.0 |
| 3 −6 5 | 1.3631 | 68.82 | 2 | 242.2 | 1.6 | 87.5 | 8.1 |
| 6 −3 0 | 1.3603 | 68.98 | 2 | 359.0 | 3.6 | 81.7 | 7.0 |
| 0 6 −6 | 1.3603 | 68.98 | 2 | 466.4 | 6.1 | 152.8 | 24.6 |
| 6 −1 2 | 1.3563 | 69.21 | 2 | 189.6 | 1.0 | 100.8 | 10.6 |
| 4 2 −6 | 1.3551 | 69.28 | 2 | 365.7 | 3.7 | 95.6 | 9.6 |
| 5 −5 3 | 1.3499 | 69.59 | 2 | 235.0 | 1.5 | 91.9 | 8.8 |
| 5 3 −3 | 1.3485 | 69.67 | 2 | 222.4 | 1.4 | 91.7 | 8.7 |
| 3 5 1 | 1.3456 | 69.85 | 2 | 152.1 | 0.6 | 100.0 | 10.3 |

### Limits

As a test, six supercells were drawn from the harmonic phonons' own distribution of displacements, with zero-point motion. This is the rms force that the harmonic constants miss in them, as a share of the whole, at the first of 100, 300 and 600 K where it passes 40%. The test's supercell is smaller than the phonons', and has harmonic constants of its own. A large share need not shift an element's mean frequency much.

| T (K) | All atoms of ordering F1-1 | O | Si | Sr | Cd | Pb |
| --- | --- | --- | --- | --- | --- | --- |
| 600 | 27% | 27% | 23% | 34% | 41% | 45% |

| T (K) | All atoms of ordering F1-7 | O | Si | Sr | Cd | Pb |
| --- | --- | --- | --- | --- | --- | --- |
| 600 | 28% | 28% | 24% | 32% | 46% | 48% |

| T (K) | All atoms of ordering F1-13 | O | Si | Sr | Cd | Pb |
| --- | --- | --- | --- | --- | --- | --- |
| 300 | 21% | 21% | 19% | 27% | 42% | 34% |

Texture, absorption, anomalous scattering and diffuse scattering are left out. Each ordering is periodic, so lines that come only from its order would be weaker, broader or absent in a disordered sample. Neutrons are strongly absorbed by natural Cd, and that absorption is left out. With the force constants interpolated between the supercell's own wave vectors, ordering F1-13 has imaginary modes down to 0.16i THz, which are left out of any sum that meets them. At q = (−1/19, −2/19, 2/19) in the conventional cell's reciprocal axes, interpolation gives 0.16i THz, and a supercell that holds that wave vector gives 0.37 THz. So that mode is an artefact of the interpolation. For Pb in ordering F1-1 45% of the rms force isn't harmonic at 600 K, so that element's motion is rough from there. For Pb in ordering F1-7 48% of the rms force isn't harmonic at 600 K, so that element's motion is rough from there. For Cd in ordering F1-13 42% of the rms force isn't harmonic at 300 K, so that element's motion is rough from there. No separate long-range electric term is added to the phonons, so the splitting of longitudinal from transverse optical modes is missing at Γ and rough near it.

## Local structure and the atoms' vibrations of polymorph F1

The phonons here are calculated in the learned interatomic potential that was used for the structure search.

Total scattering and X-ray absorption fine structure see distances between atoms, blurred by vibration. Neighbours tend to move together, so the blur is less than their separate motions would give. For two atoms joined by the unit vector d, the mean square relative displacement is σ² = d·U₁·d + d·U₂·d − 2⟨(d·u₁)(d·u₂)⟩, where U is an atom's own mean square displacement and the last term is summed over all the phonons with their phases.

Polymorph F1 is an ensemble of orderings. This covers ordering F1-1 (P-1, 60 atoms), ordering F1-7 (P1, 60 atoms) and ordering F1-13 (P-1, 60 atoms), which stand for 58%, 31% and 11% of its weight at 300 K, each for itself and for any uncalculated orderings that are assigned to it.

### Ordering F1-1

The phonons are the learned potential's, from a supercell of 2880 atoms and a mesh of 8×6×6 wave vectors. Distances are those of its static structure, with no thermal expansion.

#### Near contacts

Each row is a set of contacts that symmetry makes equal, in the first shell of its two elements. Two elements are listed if their shortest distance is within 1.25 times the larger of their nearest-neighbour distances. A shell ends at the widest gap in their distances that begins within 1.35 times the shortest. σ² is in Å². The last column is the share of the two atoms' separate motion at 300 K that their moving together removes.

| Pair | Length (Å) | In the primitive cell | σ² at 20 K | σ² at 100 K | σ² at 200 K | σ² at 300 K | σ² at 450 K | σ² at 600 K | Correlation |
| --- | --- | --- | --- | --- | --- | --- | --- | --- | --- |
| Si–O | 1.597 | 2 | 0.0017 | 0.0017 | 0.0017 | 0.0017 | 0.0019 | 0.0021 | 83% |
| Si–O | 1.600 | 2 | 0.0017 | 0.0017 | 0.0017 | 0.0018 | 0.0019 | 0.0021 | 82% |
| Si–O | 1.600 | 2 | 0.0017 | 0.0017 | 0.0017 | 0.0018 | 0.0019 | 0.0021 | 82% |
| Si–O | 1.602 | 2 | 0.0017 | 0.0017 | 0.0017 | 0.0018 | 0.0019 | 0.0022 | 86% |
| Si–O | 1.605 | 2 | 0.0018 | 0.0018 | 0.0018 | 0.0018 | 0.0020 | 0.0022 | 88% |
| Si–O | 1.606 | 2 | 0.0017 | 0.0017 | 0.0018 | 0.0018 | 0.0020 | 0.0022 | 88% |
| Si–O | 1.607 | 2 | 0.0017 | 0.0018 | 0.0018 | 0.0018 | 0.0020 | 0.0022 | 85% |
| Si–O | 1.608 | 2 | 0.0017 | 0.0017 | 0.0018 | 0.0018 | 0.0020 | 0.0022 | 82% |
| Si–O | 1.609 | 2 | 0.0017 | 0.0017 | 0.0018 | 0.0018 | 0.0020 | 0.0022 | 81% |
| Si–O | 1.613 | 2 | 0.0018 | 0.0018 | 0.0018 | 0.0018 | 0.0020 | 0.0023 | 80% |
| Si–O | 1.613 | 2 | 0.0018 | 0.0018 | 0.0018 | 0.0019 | 0.0020 | 0.0023 | 87% |
| Si–O | 1.618 | 2 | 0.0018 | 0.0018 | 0.0018 | 0.0019 | 0.0021 | 0.0023 | 87% |
| Si–O | 1.647 | 2 | 0.0019 | 0.0019 | 0.0019 | 0.0020 | 0.0023 | 0.0026 | 83% |
| Si–O | 1.648 | 2 | 0.0019 | 0.0019 | 0.0019 | 0.0020 | 0.0023 | 0.0026 | 83% |
| Si–O | 1.649 | 2 | 0.0019 | 0.0019 | 0.0020 | 0.0020 | 0.0023 | 0.0026 | 83% |
| Si–O | 1.656 | 2 | 0.0019 | 0.0020 | 0.0020 | 0.0021 | 0.0023 | 0.0027 | 83% |
| Si–O | 1.657 | 2 | 0.0019 | 0.0019 | 0.0020 | 0.0021 | 0.0023 | 0.0027 | 83% |
| Si–O | 1.657 | 2 | 0.0020 | 0.0020 | 0.0020 | 0.0021 | 0.0024 | 0.0027 | 83% |
| Si–O | 1.660 | 2 | 0.0020 | 0.0020 | 0.0020 | 0.0021 | 0.0024 | 0.0027 | 81% |
| Si–O | 1.662 | 2 | 0.0020 | 0.0020 | 0.0020 | 0.0021 | 0.0024 | 0.0028 | 83% |
| Si–O | 1.663 | 2 | 0.0020 | 0.0020 | 0.0020 | 0.0021 | 0.0024 | 0.0028 | 82% |
| Si–O | 1.664 | 2 | 0.0020 | 0.0020 | 0.0020 | 0.0021 | 0.0024 | 0.0028 | 83% |
| Si–O | 1.669 | 2 | 0.0020 | 0.0020 | 0.0021 | 0.0022 | 0.0025 | 0.0029 | 83% |
| Si–O | 1.675 | 2 | 0.0021 | 0.0021 | 0.0021 | 0.0022 | 0.0025 | 0.0030 | 81% |
| Sr–O | 2.436 | 2 | 0.0035 | 0.0037 | 0.0048 | 0.0061 | 0.0085 | 0.0110 | 59% |
| Sr–O | 2.449 | 2 | 0.0034 | 0.0037 | 0.0048 | 0.0062 | 0.0086 | 0.0111 | 61% |
| Sr–O | 2.469 | 2 | 0.0036 | 0.0039 | 0.0051 | 0.0067 | 0.0094 | 0.0121 | 56% |
| Sr–O | 2.488 | 2 | 0.0036 | 0.0039 | 0.0051 | 0.0067 | 0.0094 | 0.0121 | 53% |
| Sr–O | 2.519 | 2 | 0.0039 | 0.0044 | 0.0058 | 0.0077 | 0.0109 | 0.0141 | 52% |
| Sr–O | 2.524 | 2 | 0.0040 | 0.0044 | 0.0059 | 0.0078 | 0.0110 | 0.0143 | 51% |
| Sr–O | 2.530 | 2 | 0.0041 | 0.0045 | 0.0060 | 0.0079 | 0.0112 | 0.0145 | 51% |
| Sr–O | 2.531 | 2 | 0.0043 | 0.0048 | 0.0066 | 0.0088 | 0.0125 | 0.0163 | 50% |
| Sr–O | 2.566 | 2 | 0.0044 | 0.0050 | 0.0068 | 0.0092 | 0.0130 | 0.0170 | 44% |
| Sr–O | 2.585 | 2 | 0.0045 | 0.0051 | 0.0069 | 0.0093 | 0.0132 | 0.0172 | 44% |
| Sr–O | 2.586 | 2 | 0.0043 | 0.0051 | 0.0073 | 0.0099 | 0.0141 | 0.0184 | 42% |
| Sr–O | 2.617 | 2 | 0.0047 | 0.0053 | 0.0074 | 0.0100 | 0.0142 | 0.0185 | 41% |
| Sr–O | 2.746 | 2 | 0.0046 | 0.0061 | 0.0094 | 0.0131 | 0.0189 | 0.0248 | 26% |
| Sr–O | 2.865 | 2 | 0.0049 | 0.0068 | 0.0109 | 0.0154 | 0.0224 | 0.0295 | 12% |
| Cd–O | 2.214 | 2 | 0.0029 | 0.0032 | 0.0040 | 0.0052 | 0.0071 | 0.0091 | 63% |
| Cd–O | 2.235 | 2 | 0.0032 | 0.0034 | 0.0043 | 0.0056 | 0.0077 | 0.0099 | 61% |
| Cd–O | 2.241 | 2 | 0.0033 | 0.0036 | 0.0046 | 0.0060 | 0.0083 | 0.0107 | 61% |
| Cd–O | 2.337 | 2 | 0.0036 | 0.0043 | 0.0061 | 0.0082 | 0.0117 | 0.0152 | 42% |
| Cd–O | 2.421 | 2 | 0.0052 | 0.0077 | 0.0125 | 0.0177 | 0.0258 | 0.0341 | 24% |
| Cd–O | 2.598 | 2 | 0.0064 | 0.0108 | 0.0186 | 0.0269 | 0.0396 | 0.0524 | −2% |
| Pb–O | 2.242 | 2 | 0.0025 | 0.0028 | 0.0035 | 0.0044 | 0.0060 | 0.0077 | 65% |

Where a shell is narrow, a measurement sees its thermal σ² and the static variance of its lengths added together. By kind, and split at any gap of over 0.2 Å, these are:

| Pair | Contacts in the primitive cell | Mean length (Å) | Static variance (Å²) | Thermal σ² at 20 K (Å²) | At 300 K | Range of lengths (Å) | Range of σ² at 300 K |
| --- | --- | --- | --- | --- | --- | --- | --- |
| Si–O | 48 | 1.633 | 0.0007 | 0.0019 | 0.0020 | 1.597 to 1.675 | 0.0017 to 0.0022 |
| Sr–O | 28 | 2.565 | 0.0127 | 0.0041 | 0.0089 | 2.436 to 2.865 | 0.0061 to 0.0154 |
| Cd–O | 12 | 2.341 | 0.0183 | 0.0041 | 0.0116 | 2.214 to 2.598 | 0.0052 to 0.0269 |
| Pb–O | 2 | 2.242 | 0.0000 | 0.0025 | 0.0044 | 2.242 to 2.242 | 0.0044 to 0.0044 |

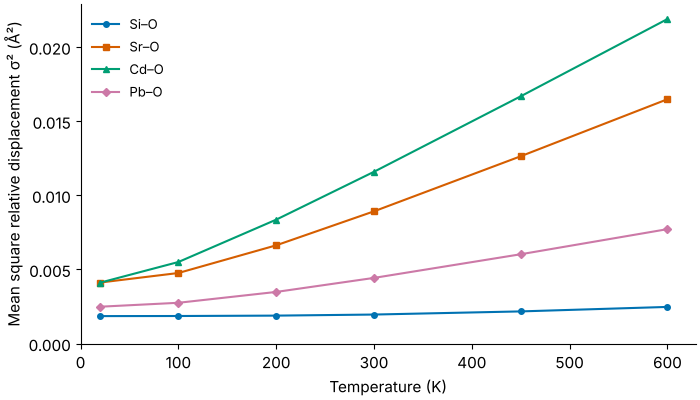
The mean σ² of each kind of near contact in ordering F1-1. A stiff bond has a small value that rises slowly.

#### Pair distribution

Every pair within 13.5 Å adds a Gaussian of variance σ² at its distance. With ρᵢⱼ(r) the pairs of two elements per Å and per atom, each counted from both of its atoms, ρ the atoms per Å³ and w an element's weight, G(r) = Σ wᵢ·wⱼ·ρᵢⱼ(r)/(⟨w⟩²·r) − 4πr·ρ. Here ρ = 1/13.820. For X-rays w is taken as the atomic number, and for neutrons it is the natural element's scattering length in pymatgen's table. At 300 K, in 1/Å²:

| r (Å) | X-rays | neutrons |
| --- | --- | --- |
| 1.20 | −1.09 | −1.09 |
| 1.30 | −1.18 | −1.18 |
| 1.40 | −1.27 | −1.27 |
| 1.50 | −1.30 | −1.20 |
| 1.60 | 0.39 | 3.09 |
| 1.70 | −0.66 | 0.63 |
| 1.80 | −1.62 | −1.61 |
| 1.90 | −1.73 | −1.73 |
| 2.00 | −1.81 | −1.81 |
| 2.10 | −1.74 | −1.77 |
| 2.20 | −1.07 | −1.16 |
| 2.30 | −0.48 | −0.55 |
| 2.40 | −0.02 | 0.18 |
| 2.50 | 0.09 | 1.07 |
| 2.60 | −0.15 | 2.84 |
| 2.70 | −0.68 | 2.61 |
| 2.80 | −1.31 | −0.24 |
| 2.90 | −1.30 | −0.89 |
| 3.00 | −1.28 | −0.74 |
| 3.10 | −0.82 | −0.26 |
| 3.20 | −0.72 | 0.21 |
| 3.30 | −0.52 | 0.32 |
| 3.40 | 0.19 | 0.49 |
| 3.50 | 0.81 | 0.49 |
| 3.60 | 1.96 | 0.29 |
| 3.70 | 2.46 | −0.13 |
| 3.80 | 2.44 | −0.27 |
| 3.90 | 2.59 | −0.19 |
| 4.00 | 2.39 | −0.19 |
| 4.10 | 1.12 | −0.36 |
| 4.20 | 0.00 | −0.30 |
| 4.30 | −0.30 | −0.21 |
| 4.40 | 0.07 | −0.09 |
| 4.50 | 0.91 | 0.74 |
| 4.60 | 1.28 | 1.32 |
| 4.70 | 0.64 | 0.72 |
| 4.80 | −0.42 | −0.02 |
| 4.90 | −1.46 | −0.26 |
| 5.00 | −2.42 | −0.58 |
| 5.10 | −3.05 | −1.07 |
| 5.20 | −3.06 | −1.23 |
| 5.30 | −2.45 | −0.94 |
| 5.40 | −1.56 | −0.47 |
| 5.50 | −0.80 | 0.02 |
| 5.60 | −0.15 | 0.60 |
| 5.70 | 0.52 | 1.11 |
| 5.80 | 0.81 | 1.01 |
| 5.90 | 0.58 | 0.43 |
| 6.00 | 0.12 | −0.07 |
| 6.10 | −0.21 | −0.36 |
| 6.20 | −0.10 | −0.56 |
| 6.30 | 0.02 | −0.69 |
| 6.40 | −0.27 | −0.78 |
| 6.50 | −0.65 | −0.74 |
| 6.60 | −0.51 | −0.50 |
| 6.70 | 0.29 | −0.11 |
| 6.80 | 1.06 | 0.30 |
| 6.90 | 1.87 | 0.75 |
| 7.00 | 2.93 | 1.19 |
| 7.10 | 3.47 | 1.39 |
| 7.20 | 3.05 | 1.42 |
| 7.30 | 2.01 | 1.02 |
| 7.40 | 0.86 | 0.28 |
| 7.50 | −0.37 | −0.23 |
| 7.60 | −1.31 | −0.38 |
| 7.70 | −1.34 | −0.22 |
| 7.80 | −1.07 | −0.01 |
| 7.90 | −1.20 | 0.00 |
| 8.00 | −1.35 | −0.16 |

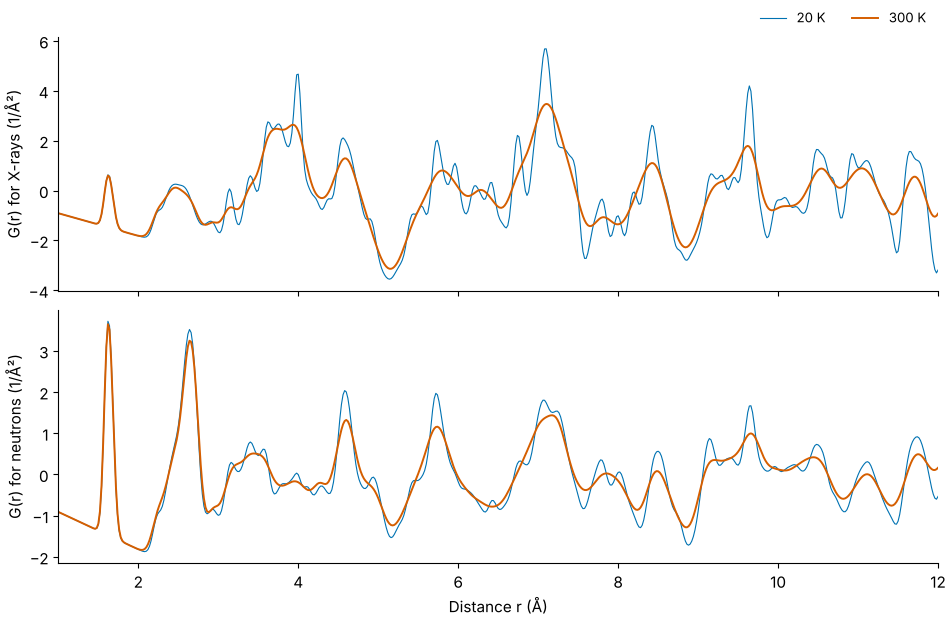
The reduced pair distribution function of ordering F1-1 at 20 and 300 K, weighted for X-rays and for neutrons. The peaks' widths come from harmonic vibration alone, with no instrument's blur.

#### Kinetic energies and isotopes

An atom's kinetic energy K is half of its share of every mode's energy, and its mean force constant is its mass times its mean square angular frequency. K exceeds the classical 3kT/2 by an amount that, when hot, goes as the force constant over the mass, so among one element's sites the stiffest draws the heavy isotopes most. Modes too soft to count elsewhere are given their classical energy here. For a nominal isotope one unit heavier than the element's mean mass m, whether or not it has one, ln β = (K/kT − 3/2)/(m + 1), to first order in the mass. For the first site below at 300 K that is (62.268/25.852 − 1.5)/(16.00 + 1) = 53.45×10⁻³. Between two phases at equilibrium the difference of their 1000 ln β is the vibrational part of the fractionation, per thousand. In the heaviest elements the nucleus's size matters more.

| Element | Atoms | Nearest neighbour (Å) | K at 20 K (meV) | K at 300 K | K at 600 K | Force constant (N/m) | 1000 ln β at 300 K | At 600 K |
| --- | --- | --- | --- | --- | --- | --- | --- | --- |
| O | 2 | 1.648 | 50.722 | 62.268 | 91.154 | 367 | 53.45 | 15.47 |
| O | 2 | 1.613 | 43.364 | 56.662 | 87.771 | 275 | 40.70 | 11.62 |
| O | 2 | 1.597 | 43.937 | 57.406 | 88.317 | 291 | 42.39 | 12.24 |
| O | 2 | 1.608 | 43.580 | 56.995 | 88.016 | 282 | 41.45 | 11.90 |
| O | 2 | 1.613 | 44.019 | 57.219 | 88.077 | 282 | 41.96 | 11.97 |
| O | 2 | 1.600 | 43.691 | 57.124 | 88.113 | 285 | 41.75 | 12.01 |
| O | 2 | 1.669 | 49.084 | 60.879 | 90.217 | 340 | 50.29 | 14.40 |
| O | 2 | 1.657 | 50.428 | 62.022 | 90.982 | 362 | 52.89 | 15.28 |
| O | 2 | 1.602 | 43.129 | 56.766 | 87.864 | 278 | 40.93 | 11.73 |
| O | 2 | 1.618 | 42.842 | 56.575 | 87.694 | 272 | 40.50 | 11.54 |
| O | 2 | 1.605 | 42.239 | 56.506 | 87.733 | 274 | 40.34 | 11.58 |
| O | 2 | 1.606 | 42.842 | 56.761 | 87.875 | 278 | 40.92 | 11.74 |
| O | 2 | 1.647 | 50.234 | 61.956 | 90.969 | 362 | 52.74 | 15.26 |
| O | 2 | 1.657 | 49.280 | 61.155 | 90.416 | 346 | 50.92 | 14.63 |
| O | 2 | 1.609 | 42.799 | 56.460 | 87.689 | 273 | 40.24 | 11.53 |
| O | 2 | 1.600 | 42.441 | 56.432 | 87.716 | 274 | 40.17 | 11.56 |
| O | 2 | 1.656 | 50.178 | 61.855 | 90.885 | 360 | 52.51 | 15.16 |
| O | 2 | 1.607 | 43.457 | 56.809 | 87.860 | 277 | 41.03 | 11.72 |
| Si | 2 | 1.605 | 54.456 | 65.224 | 93.014 | 736 | 35.17 | 10.28 |
| Si | 2 | 1.606 | 54.453 | 65.221 | 93.027 | 737 | 35.17 | 10.29 |
| Si | 2 | 1.597 | 54.774 | 65.394 | 93.145 | 744 | 35.40 | 10.37 |
| Si | 2 | 1.609 | 54.376 | 65.164 | 92.980 | 735 | 35.09 | 10.26 |
| Si | 2 | 1.600 | 54.946 | 65.652 | 93.313 | 752 | 35.74 | 10.48 |
| Si | 2 | 1.600 | 54.208 | 64.940 | 92.836 | 728 | 34.79 | 10.16 |
| Sr | 2 | 2.524 | 13.249 | 40.531 | 78.448 | 125 | 0.77 | 0.19 |
| Sr | 2 | 2.436 | 13.744 | 40.711 | 78.541 | 138 | 0.84 | 0.22 |
| Cd | 2 | 2.214 | 11.398 | 40.242 | 78.304 | 134 | 0.50 | 0.13 |
| Pb | 2 | 2.336 | 7.411 | 39.422 | 77.885 | 109 | 0.12 | 0.03 |
| Pb | 2 | 2.242 | 7.872 | 39.517 | 77.934 | 125 | 0.14 | 0.04 |
| Pb | 2 | 2.364 | 7.897 | 39.473 | 77.911 | 118 | 0.13 | 0.03 |

### Ordering F1-7

The phonons are the learned potential's, from a supercell of 2880 atoms and a mesh of 8×6×6 wave vectors. Distances are those of its static structure, with no thermal expansion.

#### Near contacts

Each row is a set of contacts that symmetry makes equal, in the first shell of its two elements. Two elements are listed if their shortest distance is within 1.25 times the larger of their nearest-neighbour distances. A shell ends at the widest gap in their distances that begins within 1.35 times the shortest. σ² is in Å². The last column is the share of the two atoms' separate motion at 300 K that their moving together removes.

| Pair | Length (Å) | In the primitive cell | σ² at 20 K | σ² at 100 K | σ² at 200 K | σ² at 300 K | σ² at 450 K | σ² at 600 K | Correlation |
| --- | --- | --- | --- | --- | --- | --- | --- | --- | --- |
| Si–O | 1.588 | 1 | 0.0016 | 0.0017 | 0.0017 | 0.0017 | 0.0018 | 0.0020 | 87% |
| Si–O | 1.595 | 1 | 0.0017 | 0.0017 | 0.0017 | 0.0017 | 0.0019 | 0.0021 | 86% |
| Si–O | 1.598 | 1 | 0.0017 | 0.0017 | 0.0017 | 0.0018 | 0.0019 | 0.0021 | 86% |
| Si–O | 1.599 | 1 | 0.0017 | 0.0017 | 0.0017 | 0.0018 | 0.0019 | 0.0021 | 82% |
| Si–O | 1.600 | 1 | 0.0017 | 0.0017 | 0.0017 | 0.0018 | 0.0019 | 0.0021 | 83% |
| Si–O | 1.602 | 1 | 0.0017 | 0.0017 | 0.0017 | 0.0018 | 0.0019 | 0.0021 | 83% |
| Si–O | 1.602 | 1 | 0.0017 | 0.0017 | 0.0017 | 0.0018 | 0.0019 | 0.0022 | 82% |
| Si–O | 1.604 | 1 | 0.0017 | 0.0017 | 0.0018 | 0.0018 | 0.0020 | 0.0022 | 88% |
| Si–O | 1.604 | 1 | 0.0017 | 0.0017 | 0.0017 | 0.0018 | 0.0019 | 0.0022 | 82% |
| Si–O | 1.604 | 1 | 0.0018 | 0.0018 | 0.0018 | 0.0018 | 0.0020 | 0.0022 | 86% |
| Si–O | 1.605 | 1 | 0.0017 | 0.0017 | 0.0018 | 0.0018 | 0.0020 | 0.0022 | 83% |
| Si–O | 1.606 | 1 | 0.0017 | 0.0017 | 0.0018 | 0.0018 | 0.0020 | 0.0022 | 82% |
| Si–O | 1.607 | 1 | 0.0018 | 0.0018 | 0.0018 | 0.0018 | 0.0020 | 0.0022 | 82% |
| Si–O | 1.607 | 1 | 0.0017 | 0.0018 | 0.0018 | 0.0018 | 0.0020 | 0.0022 | 88% |
| Si–O | 1.608 | 1 | 0.0017 | 0.0017 | 0.0018 | 0.0018 | 0.0020 | 0.0022 | 81% |
| Si–O | 1.608 | 1 | 0.0017 | 0.0017 | 0.0018 | 0.0018 | 0.0020 | 0.0022 | 82% |
| Si–O | 1.609 | 1 | 0.0018 | 0.0018 | 0.0018 | 0.0019 | 0.0020 | 0.0023 | 88% |
| Si–O | 1.609 | 1 | 0.0018 | 0.0018 | 0.0018 | 0.0018 | 0.0020 | 0.0023 | 88% |
| Si–O | 1.611 | 1 | 0.0018 | 0.0018 | 0.0018 | 0.0018 | 0.0020 | 0.0023 | 88% |
| Si–O | 1.611 | 1 | 0.0018 | 0.0018 | 0.0018 | 0.0019 | 0.0020 | 0.0023 | 88% |
| Si–O | 1.612 | 1 | 0.0018 | 0.0018 | 0.0018 | 0.0018 | 0.0020 | 0.0023 | 81% |
| Si–O | 1.614 | 1 | 0.0018 | 0.0018 | 0.0018 | 0.0019 | 0.0020 | 0.0023 | 87% |
| Si–O | 1.615 | 1 | 0.0018 | 0.0018 | 0.0018 | 0.0019 | 0.0021 | 0.0023 | 87% |
| Si–O | 1.617 | 1 | 0.0018 | 0.0018 | 0.0018 | 0.0019 | 0.0021 | 0.0023 | 80% |
| Si–O | 1.648 | 1 | 0.0019 | 0.0019 | 0.0019 | 0.0020 | 0.0023 | 0.0026 | 83% |
| Si–O | 1.648 | 1 | 0.0019 | 0.0019 | 0.0020 | 0.0020 | 0.0023 | 0.0026 | 83% |
| Si–O | 1.648 | 1 | 0.0019 | 0.0019 | 0.0020 | 0.0020 | 0.0023 | 0.0026 | 83% |
| Si–O | 1.648 | 1 | 0.0019 | 0.0019 | 0.0019 | 0.0020 | 0.0023 | 0.0026 | 83% |
| Si–O | 1.648 | 1 | 0.0019 | 0.0019 | 0.0019 | 0.0020 | 0.0023 | 0.0026 | 84% |
| Si–O | 1.653 | 1 | 0.0019 | 0.0019 | 0.0020 | 0.0020 | 0.0023 | 0.0026 | 83% |
| Si–O | 1.654 | 1 | 0.0019 | 0.0019 | 0.0020 | 0.0021 | 0.0023 | 0.0027 | 83% |
| Si–O | 1.655 | 1 | 0.0019 | 0.0020 | 0.0020 | 0.0021 | 0.0023 | 0.0027 | 84% |
| Si–O | 1.656 | 1 | 0.0019 | 0.0019 | 0.0020 | 0.0021 | 0.0023 | 0.0027 | 83% |
| Si–O | 1.656 | 1 | 0.0020 | 0.0020 | 0.0020 | 0.0021 | 0.0023 | 0.0027 | 83% |
| Si–O | 1.656 | 1 | 0.0019 | 0.0019 | 0.0020 | 0.0021 | 0.0023 | 0.0027 | 83% |
| Si–O | 1.658 | 1 | 0.0020 | 0.0020 | 0.0020 | 0.0021 | 0.0024 | 0.0027 | 82% |
| Si–O | 1.662 | 1 | 0.0020 | 0.0020 | 0.0020 | 0.0021 | 0.0024 | 0.0028 | 82% |
| Si–O | 1.662 | 1 | 0.0020 | 0.0020 | 0.0020 | 0.0021 | 0.0024 | 0.0028 | 82% |
| Si–O | 1.663 | 1 | 0.0020 | 0.0020 | 0.0020 | 0.0021 | 0.0024 | 0.0028 | 83% |
| Si–O | 1.664 | 1 | 0.0020 | 0.0020 | 0.0020 | 0.0021 | 0.0024 | 0.0028 | 82% |
| Si–O | 1.666 | 1 | 0.0020 | 0.0020 | 0.0020 | 0.0022 | 0.0024 | 0.0028 | 81% |
| Si–O | 1.669 | 1 | 0.0020 | 0.0020 | 0.0021 | 0.0022 | 0.0025 | 0.0029 | 83% |
| Si–O | 1.669 | 1 | 0.0020 | 0.0020 | 0.0021 | 0.0022 | 0.0025 | 0.0029 | 83% |
| Si–O | 1.669 | 1 | 0.0020 | 0.0020 | 0.0021 | 0.0022 | 0.0025 | 0.0029 | 82% |
| Si–O | 1.670 | 1 | 0.0020 | 0.0020 | 0.0021 | 0.0022 | 0.0025 | 0.0029 | 82% |
| Si–O | 1.672 | 1 | 0.0020 | 0.0020 | 0.0021 | 0.0022 | 0.0025 | 0.0029 | 83% |
| Si–O | 1.672 | 1 | 0.0020 | 0.0021 | 0.0021 | 0.0022 | 0.0025 | 0.0029 | 82% |
| Si–O | 1.682 | 1 | 0.0021 | 0.0021 | 0.0022 | 0.0023 | 0.0026 | 0.0030 | 81% |
| Sr–O | 2.445 | 1 | 0.0035 | 0.0037 | 0.0048 | 0.0062 | 0.0085 | 0.0110 | 58% |
| Sr–O | 2.457 | 1 | 0.0035 | 0.0038 | 0.0049 | 0.0064 | 0.0089 | 0.0114 | 60% |
| Sr–O | 2.471 | 1 | 0.0038 | 0.0041 | 0.0053 | 0.0070 | 0.0097 | 0.0125 | 59% |
| Sr–O | 2.472 | 1 | 0.0036 | 0.0039 | 0.0051 | 0.0067 | 0.0094 | 0.0121 | 56% |
| Sr–O | 2.476 | 1 | 0.0035 | 0.0038 | 0.0050 | 0.0065 | 0.0090 | 0.0117 | 55% |
| Sr–O | 2.506 | 1 | 0.0039 | 0.0043 | 0.0056 | 0.0074 | 0.0104 | 0.0134 | 52% |
| Sr–O | 2.509 | 1 | 0.0039 | 0.0043 | 0.0057 | 0.0075 | 0.0106 | 0.0137 | 54% |
| Sr–O | 2.510 | 1 | 0.0040 | 0.0044 | 0.0059 | 0.0078 | 0.0109 | 0.0142 | 54% |
| Sr–O | 2.514 | 1 | 0.0039 | 0.0043 | 0.0057 | 0.0076 | 0.0106 | 0.0138 | 52% |
| Sr–O | 2.521 | 1 | 0.0043 | 0.0048 | 0.0066 | 0.0088 | 0.0125 | 0.0163 | 53% |
| Sr–O | 2.521 | 1 | 0.0040 | 0.0044 | 0.0059 | 0.0078 | 0.0110 | 0.0143 | 52% |
| Sr–O | 2.522 | 1 | 0.0042 | 0.0047 | 0.0063 | 0.0084 | 0.0119 | 0.0155 | 52% |
| Sr–O | 2.533 | 1 | 0.0041 | 0.0046 | 0.0062 | 0.0083 | 0.0116 | 0.0151 | 49% |
| Sr–O | 2.536 | 1 | 0.0042 | 0.0047 | 0.0064 | 0.0085 | 0.0120 | 0.0156 | 47% |
| Sr–O | 2.541 | 1 | 0.0042 | 0.0048 | 0.0065 | 0.0087 | 0.0124 | 0.0161 | 48% |
| Sr–O | 2.560 | 1 | 0.0043 | 0.0048 | 0.0065 | 0.0088 | 0.0124 | 0.0161 | 45% |
| Sr–O | 2.562 | 1 | 0.0041 | 0.0048 | 0.0068 | 0.0092 | 0.0130 | 0.0170 | 45% |
| Sr–O | 2.579 | 1 | 0.0044 | 0.0051 | 0.0071 | 0.0096 | 0.0137 | 0.0179 | 41% |
| Sr–O | 2.583 | 1 | 0.0046 | 0.0051 | 0.0070 | 0.0094 | 0.0134 | 0.0174 | 44% |
| Sr–O | 2.622 | 1 | 0.0047 | 0.0054 | 0.0076 | 0.0103 | 0.0147 | 0.0192 | 39% |
| Sr–O | 2.634 | 1 | 0.0047 | 0.0054 | 0.0075 | 0.0101 | 0.0144 | 0.0188 | 38% |
| Sr–O | 2.666 | 1 | 0.0049 | 0.0056 | 0.0080 | 0.0109 | 0.0156 | 0.0204 | 34% |
| Sr–O | 2.673 | 1 | 0.0049 | 0.0057 | 0.0081 | 0.0110 | 0.0157 | 0.0206 | 34% |
| Sr–O | 2.676 | 1 | 0.0051 | 0.0060 | 0.0086 | 0.0118 | 0.0170 | 0.0222 | 34% |
| Sr–O | 2.721 | 1 | 0.0044 | 0.0058 | 0.0088 | 0.0122 | 0.0176 | 0.0232 | 28% |
| Sr–O | 2.727 | 1 | 0.0045 | 0.0058 | 0.0088 | 0.0123 | 0.0177 | 0.0232 | 28% |
| Sr–O | 2.736 | 1 | 0.0046 | 0.0060 | 0.0092 | 0.0129 | 0.0186 | 0.0244 | 27% |
| Sr–O | 2.841 | 1 | 0.0047 | 0.0065 | 0.0102 | 0.0143 | 0.0207 | 0.0273 | 15% |
| Sr–O | 2.843 | 1 | 0.0049 | 0.0068 | 0.0109 | 0.0153 | 0.0222 | 0.0293 | 14% |
| Sr–O | 2.862 | 1 | 0.0049 | 0.0069 | 0.0110 | 0.0155 | 0.0225 | 0.0296 | 15% |
| Cd–O | 2.219 | 1 | 0.0029 | 0.0032 | 0.0041 | 0.0053 | 0.0072 | 0.0093 | 63% |
| Cd–O | 2.226 | 1 | 0.0030 | 0.0033 | 0.0042 | 0.0054 | 0.0075 | 0.0096 | 62% |
| Cd–O | 2.232 | 1 | 0.0032 | 0.0034 | 0.0043 | 0.0055 | 0.0076 | 0.0098 | 62% |
| Cd–O | 2.233 | 1 | 0.0033 | 0.0035 | 0.0045 | 0.0059 | 0.0081 | 0.0105 | 61% |
| Cd–O | 2.237 | 1 | 0.0033 | 0.0035 | 0.0045 | 0.0058 | 0.0079 | 0.0102 | 62% |
| Cd–O | 2.244 | 1 | 0.0033 | 0.0036 | 0.0047 | 0.0060 | 0.0084 | 0.0108 | 62% |
| Cd–O | 2.322 | 1 | 0.0036 | 0.0042 | 0.0058 | 0.0078 | 0.0110 | 0.0144 | 45% |
| Cd–O | 2.324 | 1 | 0.0036 | 0.0042 | 0.0060 | 0.0081 | 0.0114 | 0.0149 | 44% |
| Cd–O | 2.394 | 1 | 0.0050 | 0.0074 | 0.0120 | 0.0170 | 0.0248 | 0.0327 | 30% |
| Cd–O | 2.464 | 1 | 0.0054 | 0.0084 | 0.0139 | 0.0198 | 0.0290 | 0.0383 | 26% |
| Cd–O | 2.537 | 1 | 0.0065 | 0.0114 | 0.0198 | 0.0287 | 0.0423 | 0.0561 | −6% |
| Cd–O | 2.656 | 1 | 0.0069 | 0.0122 | 0.0215 | 0.0312 | 0.0461 | 0.0611 | −10% |
| Pb–O | 2.232 | 1 | 0.0025 | 0.0027 | 0.0034 | 0.0043 | 0.0059 | 0.0075 | 67% |
| Pb–O | 2.270 | 1 | 0.0026 | 0.0029 | 0.0038 | 0.0048 | 0.0066 | 0.0085 | 62% |
| Pb–O | 2.343 | 1 | 0.0030 | 0.0037 | 0.0053 | 0.0071 | 0.0100 | 0.0130 | 49% |
| Pb–O | 2.368 | 1 | 0.0038 | 0.0044 | 0.0060 | 0.0081 | 0.0114 | 0.0149 | 61% |
| Pb–O | 2.379 | 1 | 0.0036 | 0.0043 | 0.0061 | 0.0082 | 0.0116 | 0.0151 | 51% |
| Pb–O | 2.391 | 1 | 0.0032 | 0.0041 | 0.0060 | 0.0081 | 0.0115 | 0.0151 | 42% |
| Pb–O | 2.395 | 1 | 0.0039 | 0.0045 | 0.0063 | 0.0085 | 0.0120 | 0.0156 | 58% |
| Pb–O | 2.402 | 1 | 0.0039 | 0.0048 | 0.0069 | 0.0094 | 0.0135 | 0.0176 | 48% |
| Pb–O | 2.412 | 1 | 0.0040 | 0.0047 | 0.0065 | 0.0088 | 0.0124 | 0.0162 | 59% |
| Pb–O | 2.427 | 1 | 0.0041 | 0.0049 | 0.0070 | 0.0095 | 0.0135 | 0.0177 | 58% |
| Pb–O | 2.439 | 1 | 0.0041 | 0.0054 | 0.0081 | 0.0112 | 0.0162 | 0.0212 | 39% |
| Pb–O | 2.464 | 1 | 0.0042 | 0.0054 | 0.0080 | 0.0110 | 0.0159 | 0.0208 | 37% |
| Pb–O | 2.465 | 1 | 0.0039 | 0.0050 | 0.0075 | 0.0104 | 0.0150 | 0.0196 | 44% |
| Pb–O | 2.473 | 1 | 0.0040 | 0.0052 | 0.0079 | 0.0109 | 0.0156 | 0.0205 | 41% |
| Pb–O | 2.478 | 1 | 0.0048 | 0.0061 | 0.0092 | 0.0129 | 0.0186 | 0.0244 | 43% |
| Pb–O | 2.506 | 1 | 0.0052 | 0.0071 | 0.0112 | 0.0158 | 0.0230 | 0.0303 | 32% |
| Pb–O | 2.526 | 1 | 0.0049 | 0.0065 | 0.0099 | 0.0139 | 0.0201 | 0.0265 | 41% |
| Pb–O | 2.537 | 1 | 0.0042 | 0.0058 | 0.0091 | 0.0127 | 0.0184 | 0.0242 | 30% |
| Pb–O | 2.579 | 1 | 0.0060 | 0.0092 | 0.0153 | 0.0220 | 0.0323 | 0.0427 | 18% |
| Pb–O | 2.580 | 1 | 0.0051 | 0.0069 | 0.0110 | 0.0155 | 0.0225 | 0.0297 | 28% |
| Pb–O | 2.583 | 1 | 0.0048 | 0.0069 | 0.0110 | 0.0156 | 0.0227 | 0.0299 | 28% |
| Pb–O | 2.603 | 1 | 0.0056 | 0.0082 | 0.0133 | 0.0190 | 0.0277 | 0.0366 | 15% |
| Pb–O | 2.627 | 1 | 0.0049 | 0.0067 | 0.0104 | 0.0146 | 0.0211 | 0.0278 | 27% |
| Pb–O | 2.652 | 1 | 0.0051 | 0.0071 | 0.0111 | 0.0156 | 0.0228 | 0.0300 | 21% |
| Pb–O | 2.655 | 1 | 0.0053 | 0.0084 | 0.0141 | 0.0202 | 0.0297 | 0.0392 | 13% |
| Pb–O | 2.665 | 1 | 0.0054 | 0.0077 | 0.0124 | 0.0176 | 0.0257 | 0.0339 | 14% |
| Pb–O | 2.669 | 1 | 0.0052 | 0.0073 | 0.0116 | 0.0163 | 0.0238 | 0.0314 | 24% |
| Pb–O | 2.702 | 1 | 0.0061 | 0.0094 | 0.0157 | 0.0225 | 0.0330 | 0.0437 | 3% |
| Pb–O | 2.752 | 1 | 0.0058 | 0.0094 | 0.0157 | 0.0226 | 0.0331 | 0.0438 | 3% |
| Pb–O | 2.784 | 1 | 0.0043 | 0.0064 | 0.0103 | 0.0146 | 0.0213 | 0.0280 | 20% |
| Pb–O | 2.849 | 1 | 0.0056 | 0.0082 | 0.0132 | 0.0188 | 0.0275 | 0.0364 | 5% |
| Pb–O | 2.867 | 1 | 0.0053 | 0.0072 | 0.0112 | 0.0158 | 0.0230 | 0.0304 | 17% |
| Pb–O | 2.885 | 1 | 0.0060 | 0.0096 | 0.0161 | 0.0231 | 0.0340 | 0.0450 | −1% |
| Pb–O | 2.892 | 1 | 0.0056 | 0.0078 | 0.0124 | 0.0175 | 0.0255 | 0.0337 | 14% |
| Pb–O | 2.909 | 1 | 0.0060 | 0.0087 | 0.0142 | 0.0203 | 0.0297 | 0.0392 | 4% |

Where a shell is narrow, a measurement sees its thermal σ² and the static variance of its lengths added together. By kind, and split at any gap of over 0.2 Å, these are:

| Pair | Contacts in the primitive cell | Mean length (Å) | Static variance (Å²) | Thermal σ² at 20 K (Å²) | At 300 K | Range of lengths (Å) | Range of σ² at 300 K |
| --- | --- | --- | --- | --- | --- | --- | --- |
| Si–O | 48 | 1.633 | 0.0008 | 0.0019 | 0.0020 | 1.588 to 1.682 | 0.0017 to 0.0023 |
| Sr–O | 30 | 2.594 | 0.0137 | 0.0043 | 0.0096 | 2.445 to 2.862 | 0.0062 to 0.0155 |
| Cd–O | 12 | 2.341 | 0.0190 | 0.0042 | 0.0122 | 2.219 to 2.656 | 0.0053 to 0.0312 |
| Pb–O | 35 | 2.565 | 0.0329 | 0.0046 | 0.0139 | 2.232 to 2.909 | 0.0043 to 0.0231 |

#### Pair distribution

Every pair within 13.5 Å adds a Gaussian of variance σ² at its distance. With ρᵢⱼ(r) the pairs of two elements per Å and per atom, each counted from both of its atoms, ρ the atoms per Å³ and w an element's weight, G(r) = Σ wᵢ·wⱼ·ρᵢⱼ(r)/(⟨w⟩²·r) − 4πr·ρ. Here ρ = 1/13.787. For X-rays w is taken as the atomic number, and for neutrons it is the natural element's scattering length in pymatgen's table. At 300 K, in 1/Å²:

| r (Å) | X-rays | neutrons |
| --- | --- | --- |
| 1.20 | −1.09 | −1.09 |
| 1.30 | −1.18 | −1.18 |
| 1.40 | −1.28 | −1.28 |
| 1.50 | −1.30 | −1.19 |
| 1.60 | 0.37 | 3.04 |
| 1.70 | −0.65 | 0.66 |
| 1.80 | −1.63 | −1.61 |
| 1.90 | −1.73 | −1.73 |
| 2.00 | −1.82 | −1.82 |
| 2.10 | −1.76 | −1.78 |
| 2.20 | −1.13 | −1.22 |
| 2.30 | −0.59 | −0.67 |
| 2.40 | −0.07 | 0.08 |
| 2.50 | 0.25 | 1.22 |
| 2.60 | 0.09 | 3.09 |
| 2.70 | −0.50 | 2.79 |
| 2.80 | −1.31 | −0.13 |
| 2.90 | −1.45 | −0.98 |
| 3.00 | −1.47 | −0.90 |
| 3.10 | −1.02 | −0.44 |
| 3.20 | −0.89 | 0.02 |
| 3.30 | −0.69 | 0.19 |
| 3.40 | −0.06 | 0.43 |
| 3.50 | 0.85 | 0.56 |
| 3.60 | 2.12 | 0.34 |
| 3.70 | 2.87 | −0.03 |
| 3.80 | 3.15 | −0.06 |
| 3.90 | 2.82 | −0.05 |
| 4.00 | 2.06 | −0.20 |
| 4.10 | 0.88 | −0.44 |
| 4.20 | −0.05 | −0.42 |
| 4.30 | −0.21 | −0.24 |
| 4.40 | 0.28 | 0.04 |
| 4.50 | 1.06 | 0.78 |
| 4.60 | 1.47 | 1.22 |
| 4.70 | 0.84 | 0.58 |
| 4.80 | −0.25 | −0.10 |
| 4.90 | −1.28 | −0.20 |
| 5.00 | −2.32 | −0.46 |
| 5.10 | −3.00 | −1.00 |
| 5.20 | −3.01 | −1.17 |
| 5.30 | −2.46 | −0.84 |
| 5.40 | −1.69 | −0.41 |
| 5.50 | −1.02 | −0.03 |
| 5.60 | −0.40 | 0.47 |
| 5.70 | 0.24 | 0.95 |
| 5.80 | 0.56 | 0.87 |
| 5.90 | 0.39 | 0.42 |
| 6.00 | −0.03 | 0.04 |
| 6.10 | −0.35 | −0.32 |
| 6.20 | −0.24 | −0.60 |
| 6.30 | −0.14 | −0.72 |
| 6.40 | −0.27 | −0.72 |
| 6.50 | −0.45 | −0.59 |
| 6.60 | −0.50 | −0.45 |
| 6.70 | −0.05 | −0.24 |
| 6.80 | 0.90 | 0.24 |
| 6.90 | 2.17 | 0.90 |
| 7.00 | 3.25 | 1.32 |
| 7.10 | 3.48 | 1.35 |
| 7.20 | 2.86 | 1.27 |
| 7.30 | 1.96 | 0.94 |
| 7.40 | 1.01 | 0.37 |
| 7.50 | −0.11 | −0.08 |
| 7.60 | −1.02 | −0.34 |
| 7.70 | −1.16 | −0.29 |
| 7.80 | −1.04 | −0.06 |
| 7.90 | −1.28 | 0.02 |
| 8.00 | −1.51 | −0.17 |

#### Kinetic energies and isotopes

An atom's kinetic energy K is half of its share of every mode's energy, and its mean force constant is its mass times its mean square angular frequency. K exceeds the classical 3kT/2 by an amount that, when hot, goes as the force constant over the mass, so among one element's sites the stiffest draws the heavy isotopes most. Modes too soft to count elsewhere are given their classical energy here. For a nominal isotope one unit heavier than the element's mean mass m, whether or not it has one, ln β = (K/kT − 3/2)/(m + 1), to first order in the mass. For the first site below at 300 K that is (62.242/25.852 − 1.5)/(16.00 + 1) = 53.39×10⁻³. Between two phases at equilibrium the difference of their 1000 ln β is the vibrational part of the fractionation, per thousand. In the heaviest elements the nucleus's size matters more.

| Element | Atoms | Nearest neighbour (Å) | K at 20 K (meV) | K at 300 K | K at 600 K | Force constant (N/m) | 1000 ln β at 300 K | At 600 K |
| --- | --- | --- | --- | --- | --- | --- | --- | --- |
| O | 1 | 1.648 | 50.646 | 62.242 | 91.144 | 367 | 53.39 | 15.46 |
| O | 1 | 1.648 | 50.802 | 62.323 | 91.189 | 368 | 53.58 | 15.51 |
| O | 1 | 1.608 | 43.524 | 56.864 | 87.916 | 279 | 41.15 | 11.79 |
| O | 1 | 1.602 | 44.420 | 57.463 | 88.295 | 290 | 42.52 | 12.22 |
| O | 1 | 1.605 | 43.428 | 56.928 | 87.982 | 281 | 41.30 | 11.86 |
| O | 1 | 1.617 | 41.920 | 55.827 | 87.273 | 261 | 38.80 | 11.06 |
| O | 1 | 1.611 | 43.962 | 57.261 | 88.118 | 284 | 42.06 | 12.02 |
| O | 1 | 1.599 | 43.597 | 57.083 | 88.097 | 285 | 41.65 | 11.99 |
| O | 1 | 1.669 | 48.794 | 60.640 | 90.055 | 335 | 49.75 | 14.22 |
| O | 1 | 1.672 | 49.080 | 60.867 | 90.203 | 340 | 50.26 | 14.39 |
| O | 1 | 1.656 | 50.589 | 62.117 | 91.035 | 364 | 53.11 | 15.34 |
| O | 1 | 1.588 | 44.038 | 57.543 | 88.416 | 294 | 42.70 | 12.36 |
| O | 1 | 1.615 | 42.947 | 56.677 | 87.764 | 274 | 40.73 | 11.61 |
| O | 1 | 1.604 | 43.713 | 57.230 | 88.144 | 285 | 41.99 | 12.05 |
| O | 1 | 1.611 | 41.571 | 55.953 | 87.366 | 264 | 39.08 | 11.16 |
| O | 1 | 1.600 | 44.015 | 57.414 | 88.299 | 290 | 42.41 | 12.22 |
| O | 1 | 1.598 | 42.804 | 56.672 | 87.840 | 277 | 40.72 | 11.70 |
| O | 1 | 1.654 | 50.059 | 61.695 | 90.758 | 356 | 52.15 | 15.02 |
| O | 1 | 1.656 | 49.312 | 61.207 | 90.456 | 347 | 51.04 | 14.68 |
| O | 1 | 1.658 | 49.249 | 61.157 | 90.424 | 346 | 50.92 | 14.64 |
| O | 1 | 1.612 | 41.078 | 55.505 | 87.121 | 257 | 38.06 | 10.88 |
| O | 1 | 1.604 | 42.341 | 56.296 | 87.612 | 271 | 39.86 | 11.44 |
| O | 1 | 1.607 | 42.121 | 56.153 | 87.504 | 268 | 39.54 | 11.32 |
| O | 1 | 1.606 | 42.573 | 56.416 | 87.680 | 273 | 40.14 | 11.52 |
| O | 1 | 1.609 | 40.787 | 55.630 | 87.194 | 259 | 38.35 | 10.97 |
| O | 1 | 1.608 | 43.441 | 56.936 | 87.983 | 281 | 41.32 | 11.86 |
| O | 1 | 1.656 | 50.595 | 62.073 | 90.996 | 362 | 53.01 | 15.29 |
| O | 1 | 1.655 | 49.917 | 61.694 | 90.785 | 357 | 52.15 | 15.05 |
| O | 1 | 1.648 | 49.717 | 61.628 | 90.759 | 356 | 52.00 | 15.02 |
| O | 1 | 1.604 | 42.133 | 56.160 | 87.500 | 267 | 39.55 | 11.31 |
| O | 1 | 1.607 | 43.122 | 56.881 | 87.935 | 279 | 41.19 | 11.81 |
| O | 1 | 1.614 | 44.151 | 57.257 | 88.088 | 283 | 42.05 | 11.98 |
| O | 1 | 1.609 | 44.143 | 57.461 | 88.252 | 288 | 42.51 | 12.17 |
| O | 1 | 1.602 | 42.979 | 56.561 | 87.757 | 275 | 40.47 | 11.61 |
| O | 1 | 1.595 | 44.387 | 57.597 | 88.398 | 293 | 42.82 | 12.34 |
| O | 1 | 1.653 | 50.392 | 62.001 | 90.970 | 362 | 52.84 | 15.26 |
| Si | 1 | 1.608 | 54.377 | 65.179 | 92.984 | 735 | 35.11 | 10.26 |
| Si | 1 | 1.605 | 54.232 | 65.066 | 92.920 | 732 | 34.96 | 10.22 |
| Si | 1 | 1.598 | 54.852 | 65.470 | 93.196 | 746 | 35.50 | 10.40 |
| Si | 1 | 1.588 | 54.946 | 65.577 | 93.291 | 752 | 35.64 | 10.46 |
| Si | 1 | 1.606 | 54.276 | 65.120 | 92.956 | 734 | 35.03 | 10.24 |
| Si | 1 | 1.599 | 54.912 | 65.636 | 93.306 | 752 | 35.72 | 10.47 |
| Si | 1 | 1.611 | 54.205 | 65.039 | 92.891 | 730 | 34.93 | 10.20 |
| Si | 1 | 1.607 | 54.966 | 65.691 | 93.333 | 753 | 35.79 | 10.49 |
| Si | 1 | 1.595 | 54.290 | 65.042 | 92.922 | 733 | 34.93 | 10.22 |
| Si | 1 | 1.602 | 54.186 | 64.950 | 92.841 | 728 | 34.81 | 10.16 |
| Si | 1 | 1.604 | 54.426 | 65.171 | 92.972 | 734 | 35.10 | 10.25 |
| Si | 1 | 1.607 | 54.581 | 65.322 | 93.091 | 741 | 35.30 | 10.33 |
| Sr | 1 | 2.506 | 13.380 | 40.570 | 78.468 | 128 | 0.78 | 0.20 |
| Sr | 1 | 2.521 | 13.204 | 40.515 | 78.439 | 124 | 0.76 | 0.19 |
| Sr | 1 | 2.471 | 13.185 | 40.539 | 78.453 | 126 | 0.77 | 0.20 |
| Sr | 1 | 2.445 | 13.854 | 40.741 | 78.557 | 140 | 0.86 | 0.22 |
| Cd | 1 | 2.226 | 11.336 | 40.247 | 78.307 | 135 | 0.50 | 0.13 |
| Cd | 1 | 2.219 | 11.383 | 40.238 | 78.302 | 134 | 0.50 | 0.13 |
| Pb | 1 | 2.343 | 7.502 | 39.429 | 77.889 | 110 | 0.12 | 0.03 |
| Pb | 1 | 2.232 | 7.854 | 39.518 | 77.935 | 126 | 0.14 | 0.04 |
| Pb | 1 | 2.270 | 7.901 | 39.512 | 77.931 | 124 | 0.14 | 0.03 |
| Pb | 1 | 2.368 | 7.228 | 39.388 | 77.868 | 103 | 0.11 | 0.03 |
| Pb | 1 | 2.379 | 7.831 | 39.459 | 77.904 | 115 | 0.13 | 0.03 |
| Pb | 1 | 2.439 | 7.405 | 39.373 | 77.859 | 100 | 0.11 | 0.03 |

### Ordering F1-13

The phonons are the learned potential's, from a supercell of 2880 atoms and a mesh of 8×6×6 wave vectors. Distances are those of its static structure, with no thermal expansion.

#### Near contacts

Each row is a set of contacts that symmetry makes equal, in the first shell of its two elements. Two elements are listed if their shortest distance is within 1.25 times the larger of their nearest-neighbour distances. A shell ends at the widest gap in their distances that begins within 1.35 times the shortest. σ² is in Å². The last column is the share of the two atoms' separate motion at 300 K that their moving together removes.

| Pair | Length (Å) | In the primitive cell | σ² at 20 K | σ² at 100 K | σ² at 200 K | σ² at 300 K | σ² at 450 K | σ² at 600 K | Correlation |
| --- | --- | --- | --- | --- | --- | --- | --- | --- | --- |
| Si–O | 1.586 | 2 | 0.0016 | 0.0016 | 0.0017 | 0.0017 | 0.0018 | 0.0020 | 87% |
| Si–O | 1.596 | 2 | 0.0017 | 0.0017 | 0.0017 | 0.0018 | 0.0019 | 0.0021 | 87% |
| Si–O | 1.604 | 2 | 0.0017 | 0.0017 | 0.0017 | 0.0018 | 0.0019 | 0.0022 | 83% |
| Si–O | 1.605 | 2 | 0.0017 | 0.0017 | 0.0018 | 0.0018 | 0.0020 | 0.0022 | 89% |
| Si–O | 1.605 | 2 | 0.0017 | 0.0017 | 0.0017 | 0.0018 | 0.0019 | 0.0022 | 84% |
| Si–O | 1.606 | 2 | 0.0017 | 0.0017 | 0.0018 | 0.0018 | 0.0020 | 0.0022 | 84% |
| Si–O | 1.606 | 2 | 0.0017 | 0.0017 | 0.0018 | 0.0018 | 0.0020 | 0.0022 | 84% |
| Si–O | 1.608 | 2 | 0.0018 | 0.0018 | 0.0018 | 0.0018 | 0.0020 | 0.0023 | 89% |
| Si–O | 1.610 | 2 | 0.0018 | 0.0018 | 0.0018 | 0.0018 | 0.0020 | 0.0023 | 82% |
| Si–O | 1.612 | 2 | 0.0018 | 0.0018 | 0.0018 | 0.0019 | 0.0020 | 0.0023 | 89% |
| Si–O | 1.612 | 2 | 0.0018 | 0.0018 | 0.0018 | 0.0018 | 0.0020 | 0.0023 | 89% |
| Si–O | 1.612 | 2 | 0.0018 | 0.0018 | 0.0018 | 0.0019 | 0.0020 | 0.0023 | 81% |
| Si–O | 1.648 | 2 | 0.0019 | 0.0019 | 0.0020 | 0.0020 | 0.0023 | 0.0026 | 85% |
| Si–O | 1.649 | 2 | 0.0019 | 0.0019 | 0.0020 | 0.0020 | 0.0023 | 0.0026 | 83% |
| Si–O | 1.653 | 2 | 0.0019 | 0.0019 | 0.0020 | 0.0020 | 0.0023 | 0.0026 | 84% |
| Si–O | 1.655 | 2 | 0.0019 | 0.0019 | 0.0020 | 0.0021 | 0.0023 | 0.0027 | 84% |
| Si–O | 1.656 | 2 | 0.0020 | 0.0020 | 0.0020 | 0.0021 | 0.0023 | 0.0027 | 83% |
| Si–O | 1.656 | 2 | 0.0019 | 0.0020 | 0.0020 | 0.0021 | 0.0023 | 0.0027 | 84% |
| Si–O | 1.661 | 2 | 0.0020 | 0.0020 | 0.0020 | 0.0021 | 0.0024 | 0.0028 | 82% |
| Si–O | 1.668 | 2 | 0.0020 | 0.0020 | 0.0021 | 0.0022 | 0.0024 | 0.0028 | 81% |
| Si–O | 1.668 | 2 | 0.0020 | 0.0020 | 0.0021 | 0.0022 | 0.0024 | 0.0028 | 83% |
| Si–O | 1.673 | 2 | 0.0020 | 0.0021 | 0.0021 | 0.0022 | 0.0025 | 0.0029 | 83% |
| Si–O | 1.674 | 2 | 0.0020 | 0.0021 | 0.0021 | 0.0022 | 0.0025 | 0.0029 | 83% |
| Si–O | 1.678 | 2 | 0.0021 | 0.0021 | 0.0021 | 0.0022 | 0.0026 | 0.0030 | 82% |
| Sr–O | 2.455 | 2 | 0.0037 | 0.0040 | 0.0051 | 0.0065 | 0.0091 | 0.0117 | 61% |
| Sr–O | 2.491 | 2 | 0.0039 | 0.0043 | 0.0057 | 0.0075 | 0.0104 | 0.0136 | 58% |
| Sr–O | 2.506 | 2 | 0.0039 | 0.0043 | 0.0057 | 0.0075 | 0.0105 | 0.0136 | 56% |
| Sr–O | 2.508 | 2 | 0.0042 | 0.0046 | 0.0062 | 0.0083 | 0.0117 | 0.0153 | 56% |
| Sr–O | 2.520 | 2 | 0.0041 | 0.0045 | 0.0060 | 0.0080 | 0.0112 | 0.0146 | 52% |
| Sr–O | 2.547 | 2 | 0.0043 | 0.0048 | 0.0066 | 0.0089 | 0.0126 | 0.0164 | 44% |
| Sr–O | 2.549 | 2 | 0.0043 | 0.0049 | 0.0068 | 0.0091 | 0.0129 | 0.0168 | 48% |
| Sr–O | 2.564 | 2 | 0.0044 | 0.0050 | 0.0069 | 0.0092 | 0.0131 | 0.0170 | 42% |
| Sr–O | 2.629 | 2 | 0.0047 | 0.0054 | 0.0075 | 0.0101 | 0.0144 | 0.0189 | 38% |
| Sr–O | 2.655 | 2 | 0.0048 | 0.0056 | 0.0079 | 0.0108 | 0.0154 | 0.0202 | 34% |
| Sr–O | 2.661 | 2 | 0.0050 | 0.0058 | 0.0084 | 0.0114 | 0.0164 | 0.0215 | 39% |
| Sr–O | 2.669 | 2 | 0.0049 | 0.0058 | 0.0082 | 0.0112 | 0.0161 | 0.0211 | 38% |
| Sr–O | 2.699 | 2 | 0.0044 | 0.0057 | 0.0086 | 0.0120 | 0.0172 | 0.0226 | 31% |
| Sr–O | 2.716 | 2 | 0.0045 | 0.0058 | 0.0088 | 0.0123 | 0.0177 | 0.0232 | 32% |
| Sr–O | 2.835 | 2 | 0.0048 | 0.0066 | 0.0105 | 0.0147 | 0.0214 | 0.0281 | 16% |
| Sr–O | 2.856 | 2 | 0.0050 | 0.0071 | 0.0114 | 0.0161 | 0.0235 | 0.0309 | 17% |
| Cd–O | 2.232 | 2 | 0.0030 | 0.0033 | 0.0043 | 0.0056 | 0.0076 | 0.0099 | 64% |
| Cd–O | 2.234 | 2 | 0.0032 | 0.0035 | 0.0044 | 0.0057 | 0.0078 | 0.0101 | 62% |
| Cd–O | 2.235 | 2 | 0.0033 | 0.0035 | 0.0045 | 0.0059 | 0.0081 | 0.0105 | 64% |
| Cd–O | 2.303 | 2 | 0.0035 | 0.0040 | 0.0056 | 0.0074 | 0.0105 | 0.0136 | 48% |
| Cd–O | 2.509 | 2 | 0.0066 | 0.0119 | 0.0209 | 0.0303 | 0.0447 | 0.0593 | −2% |
| Cd–O | 2.511 | 2 | 0.0060 | 0.0102 | 0.0175 | 0.0253 | 0.0372 | 0.0492 | 15% |
| Pb–O | 2.260 | 2 | 0.0026 | 0.0029 | 0.0037 | 0.0047 | 0.0064 | 0.0082 | 64% |
| Pb–O | 2.386 | 2 | 0.0040 | 0.0047 | 0.0065 | 0.0088 | 0.0125 | 0.0164 | 58% |
| Pb–O | 2.394 | 2 | 0.0032 | 0.0042 | 0.0061 | 0.0084 | 0.0119 | 0.0156 | 42% |
| Pb–O | 2.419 | 2 | 0.0041 | 0.0048 | 0.0068 | 0.0092 | 0.0131 | 0.0171 | 59% |
| Pb–O | 2.454 | 2 | 0.0040 | 0.0053 | 0.0079 | 0.0110 | 0.0158 | 0.0207 | 39% |
| Pb–O | 2.467 | 2 | 0.0040 | 0.0052 | 0.0078 | 0.0108 | 0.0155 | 0.0203 | 46% |
| Pb–O | 2.480 | 2 | 0.0041 | 0.0053 | 0.0080 | 0.0111 | 0.0160 | 0.0210 | 43% |
| Pb–O | 2.484 | 2 | 0.0049 | 0.0063 | 0.0096 | 0.0134 | 0.0194 | 0.0255 | 46% |
| Pb–O | 2.517 | 2 | 0.0042 | 0.0056 | 0.0087 | 0.0121 | 0.0175 | 0.0230 | 32% |
| Pb–O | 2.532 | 2 | 0.0056 | 0.0083 | 0.0135 | 0.0192 | 0.0281 | 0.0371 | 29% |
| Pb–O | 2.600 | 2 | 0.0049 | 0.0073 | 0.0120 | 0.0171 | 0.0250 | 0.0330 | 22% |
| Pb–O | 2.600 | 2 | 0.0048 | 0.0069 | 0.0109 | 0.0155 | 0.0225 | 0.0297 | 28% |
| Pb–O | 2.638 | 2 | 0.0055 | 0.0079 | 0.0127 | 0.0181 | 0.0264 | 0.0349 | 17% |
| Pb–O | 2.648 | 2 | 0.0050 | 0.0070 | 0.0111 | 0.0156 | 0.0227 | 0.0299 | 26% |
| Pb–O | 2.656 | 2 | 0.0058 | 0.0087 | 0.0144 | 0.0205 | 0.0301 | 0.0397 | 11% |
| Pb–O | 2.812 | 2 | 0.0060 | 0.0095 | 0.0161 | 0.0231 | 0.0339 | 0.0448 | 4% |
| Pb–O | 2.849 | 2 | 0.0061 | 0.0090 | 0.0149 | 0.0212 | 0.0311 | 0.0412 | 3% |

Where a shell is narrow, a measurement sees its thermal σ² and the static variance of its lengths added together. By kind, and split at any gap of over 0.2 Å, these are:

| Pair | Contacts in the primitive cell | Mean length (Å) | Static variance (Å²) | Thermal σ² at 20 K (Å²) | At 300 K | Range of lengths (Å) | Range of σ² at 300 K |
| --- | --- | --- | --- | --- | --- | --- | --- |
| Si–O | 48 | 1.633 | 0.0009 | 0.0019 | 0.0020 | 1.586 to 1.678 | 0.0017 to 0.0022 |
| Sr–O | 32 | 2.616 | 0.0135 | 0.0044 | 0.0102 | 2.455 to 2.856 | 0.0065 to 0.0161 |
| Cd–O from 2.23 Å | 8 | 2.251 | 0.0009 | 0.0033 | 0.0061 | 2.232 to 2.303 | 0.0056 to 0.0074 |
| Cd–O from 2.51 Å | 4 | 2.510 | 0.0000 | 0.0063 | 0.0278 | 2.509 to 2.511 | 0.0253 to 0.0303 |
| Pb–O | 34 | 2.541 | 0.0217 | 0.0046 | 0.0141 | 2.260 to 2.849 | 0.0047 to 0.0231 |

#### Pair distribution

Every pair within 13.5 Å adds a Gaussian of variance σ² at its distance. With ρᵢⱼ(r) the pairs of two elements per Å and per atom, each counted from both of its atoms, ρ the atoms per Å³ and w an element's weight, G(r) = Σ wᵢ·wⱼ·ρᵢⱼ(r)/(⟨w⟩²·r) − 4πr·ρ. Here ρ = 1/13.756. For X-rays w is taken as the atomic number, and for neutrons it is the natural element's scattering length in pymatgen's table. At 300 K, in 1/Å²:

| r (Å) | X-rays | neutrons |
| --- | --- | --- |
| 1.20 | −1.10 | −1.10 |
| 1.30 | −1.19 | −1.19 |
| 1.40 | −1.28 | −1.28 |
| 1.50 | −1.30 | −1.19 |
| 1.60 | 0.34 | 3.00 |
| 1.70 | −0.65 | 0.69 |
| 1.80 | −1.63 | −1.61 |
| 1.90 | −1.74 | −1.74 |
| 2.00 | −1.82 | −1.82 |
| 2.10 | −1.77 | −1.79 |
| 2.20 | −1.18 | −1.27 |
| 2.30 | −0.68 | −0.76 |
| 2.40 | −0.12 | 0.01 |
| 2.50 | 0.44 | 1.39 |
| 2.60 | 0.34 | 3.36 |
| 2.70 | −0.40 | 2.91 |
| 2.80 | −1.39 | −0.11 |
| 2.90 | −1.61 | −1.07 |
| 3.00 | −1.64 | −1.04 |
| 3.10 | −1.16 | −0.61 |
| 3.20 | −0.94 | −0.10 |
| 3.30 | −0.80 | 0.13 |
| 3.40 | −0.38 | 0.37 |
| 3.50 | 0.72 | 0.58 |
| 3.60 | 2.23 | 0.39 |
| 3.70 | 3.30 | 0.12 |
| 3.80 | 3.83 | 0.23 |
| 3.90 | 2.73 | 0.05 |
| 4.00 | 1.39 | −0.35 |
| 4.10 | 0.54 | −0.57 |
| 4.20 | −0.08 | −0.49 |
| 4.30 | −0.22 | −0.27 |
| 4.40 | 0.30 | 0.07 |
| 4.50 | 1.29 | 0.77 |
| 4.60 | 1.95 | 1.18 |
| 4.70 | 1.18 | 0.54 |
| 4.80 | −0.18 | −0.14 |
| 4.90 | −1.20 | −0.14 |
| 5.00 | −2.21 | −0.35 |
| 5.10 | −2.92 | −0.93 |
| 5.20 | −2.96 | −1.12 |
| 5.30 | −2.40 | −0.77 |
| 5.40 | −1.71 | −0.38 |
| 5.50 | −1.13 | −0.09 |
| 5.60 | −0.53 | 0.34 |
| 5.70 | 0.14 | 0.83 |
| 5.80 | 0.56 | 0.86 |
| 5.90 | 0.39 | 0.51 |
| 6.00 | −0.20 | 0.12 |
| 6.10 | −0.62 | −0.35 |
| 6.20 | −0.45 | −0.66 |
| 6.30 | −0.30 | −0.76 |
| 6.40 | −0.34 | −0.65 |
| 6.50 | −0.39 | −0.46 |
| 6.60 | −0.58 | −0.46 |
| 6.70 | −0.29 | −0.35 |
| 6.80 | 0.86 | 0.21 |
| 6.90 | 2.33 | 0.96 |
| 7.00 | 3.33 | 1.37 |
| 7.10 | 3.44 | 1.35 |
| 7.20 | 2.69 | 1.21 |
| 7.30 | 1.72 | 0.89 |
| 7.40 | 0.95 | 0.43 |
| 7.50 | 0.12 | 0.03 |
| 7.60 | −0.61 | −0.28 |
| 7.70 | −0.85 | −0.31 |
| 7.80 | −0.94 | −0.10 |
| 7.90 | −1.26 | 0.02 |
| 8.00 | −1.51 | −0.16 |

#### Kinetic energies and isotopes

An atom's kinetic energy K is half of its share of every mode's energy, and its mean force constant is its mass times its mean square angular frequency. K exceeds the classical 3kT/2 by an amount that, when hot, goes as the force constant over the mass, so among one element's sites the stiffest draws the heavy isotopes most. Modes too soft to count elsewhere are given their classical energy here. For a nominal isotope one unit heavier than the element's mean mass m, whether or not it has one, ln β = (K/kT − 3/2)/(m + 1), to first order in the mass. For the first site below at 300 K that is (61.226/25.852 − 1.5)/(16.00 + 1) = 51.08×10⁻³. Between two phases at equilibrium the difference of their 1000 ln β is the vibrational part of the fractionation, per thousand. In the heaviest elements the nucleus's size matters more.

| Element | Atoms | Nearest neighbour (Å) | K at 20 K (meV) | K at 300 K | K at 600 K | Force constant (N/m) | 1000 ln β at 300 K | At 600 K |
| --- | --- | --- | --- | --- | --- | --- | --- | --- |
| O | 2 | 1.656 | 49.356 | 61.226 | 90.472 | 348 | 51.08 | 14.69 |
| O | 2 | 1.610 | 40.778 | 55.386 | 87.060 | 256 | 37.79 | 10.81 |
| O | 2 | 1.604 | 43.016 | 56.534 | 87.726 | 274 | 40.40 | 11.57 |
| O | 2 | 1.606 | 42.009 | 56.112 | 87.489 | 267 | 39.44 | 11.30 |
| O | 2 | 1.608 | 42.388 | 56.409 | 87.635 | 271 | 40.12 | 11.47 |
| O | 2 | 1.606 | 43.326 | 56.881 | 87.955 | 280 | 41.19 | 11.83 |
| O | 2 | 1.655 | 50.489 | 62.009 | 90.956 | 361 | 52.86 | 15.25 |
| O | 2 | 1.656 | 49.660 | 61.414 | 90.575 | 350 | 51.51 | 14.81 |
| O | 2 | 1.596 | 42.982 | 56.775 | 87.906 | 279 | 40.95 | 11.78 |
| O | 2 | 1.612 | 41.836 | 56.080 | 87.435 | 265 | 39.37 | 11.24 |
| O | 2 | 1.612 | 44.088 | 57.302 | 88.133 | 284 | 42.15 | 12.03 |
| O | 2 | 1.605 | 44.200 | 57.590 | 88.351 | 291 | 42.81 | 12.28 |
| O | 2 | 1.653 | 50.561 | 62.100 | 91.026 | 363 | 53.07 | 15.33 |
| O | 2 | 1.648 | 50.704 | 62.271 | 91.160 | 368 | 53.46 | 15.48 |
| O | 2 | 1.612 | 42.235 | 56.112 | 87.464 | 266 | 39.44 | 11.27 |
| O | 2 | 1.605 | 44.607 | 57.543 | 88.323 | 290 | 42.70 | 12.25 |
| O | 2 | 1.673 | 48.796 | 60.644 | 90.054 | 335 | 49.76 | 14.22 |
| O | 2 | 1.586 | 43.690 | 57.399 | 88.353 | 293 | 42.37 | 12.28 |
| Si | 2 | 1.610 | 54.082 | 64.975 | 92.852 | 728 | 34.84 | 10.17 |
| Si | 2 | 1.605 | 54.915 | 65.664 | 93.321 | 752 | 35.76 | 10.48 |
| Si | 2 | 1.596 | 54.244 | 65.010 | 92.892 | 731 | 34.89 | 10.20 |
| Si | 2 | 1.608 | 54.367 | 65.131 | 92.945 | 733 | 35.05 | 10.23 |
| Si | 2 | 1.606 | 54.348 | 65.157 | 92.978 | 735 | 35.08 | 10.26 |
| Si | 2 | 1.586 | 55.041 | 65.669 | 93.354 | 755 | 35.76 | 10.51 |
| Sr | 2 | 2.455 | 13.334 | 40.578 | 78.473 | 128 | 0.79 | 0.20 |
| Sr | 2 | 2.506 | 13.323 | 40.552 | 78.459 | 126 | 0.77 | 0.20 |
| Cd | 2 | 2.232 | 11.260 | 40.239 | 78.303 | 134 | 0.50 | 0.13 |
| Pb | 2 | 2.260 | 7.916 | 39.519 | 77.935 | 126 | 0.14 | 0.04 |
| Pb | 2 | 2.386 | 7.287 | 39.391 | 77.869 | 104 | 0.11 | 0.03 |
| Pb | 2 | 2.454 | 7.465 | 39.382 | 77.863 | 102 | 0.11 | 0.03 |

### Limits

As a test, six supercells were drawn from the harmonic phonons' own distribution of displacements, with zero-point motion. This is the rms force that the harmonic constants miss in them, as a share of the whole, at the first of 100, 300 and 600 K where it passes 40%. The test's supercell is smaller than the phonons', and has harmonic constants of its own. A large share need not shift an element's mean frequency much.

| T (K) | All atoms of ordering F1-1 | O | Si | Sr | Cd | Pb |
| --- | --- | --- | --- | --- | --- | --- |
| 600 | 27% | 27% | 23% | 34% | 41% | 45% |

| T (K) | All atoms of ordering F1-7 | O | Si | Sr | Cd | Pb |
| --- | --- | --- | --- | --- | --- | --- |
| 600 | 28% | 28% | 24% | 32% | 46% | 48% |

| T (K) | All atoms of ordering F1-13 | O | Si | Sr | Cd | Pb |
| --- | --- | --- | --- | --- | --- | --- |
| 300 | 21% | 21% | 19% | 27% | 42% | 34% |

The motion is harmonic, so the peaks are symmetric. These values have no error bar of their own. With the force constants interpolated between the supercell's own wave vectors, ordering F1-13 has imaginary modes down to 0.16i THz, which are left out of any sum that meets them. At q = (−1/19, −2/19, 2/19) in the conventional cell's reciprocal axes, interpolation gives 0.16i THz, and a supercell that holds that wave vector gives 0.37 THz. So that mode is an artefact of the interpolation. For Pb in ordering F1-1 45% of the rms force isn't harmonic at 600 K, so that element's motion is rough from there. For Pb in ordering F1-7 48% of the rms force isn't harmonic at 600 K, so that element's motion is rough from there. For Cd in ordering F1-13 42% of the rms force isn't harmonic at 300 K, so that element's motion is rough from there. No separate long-range electric term is added to the phonons, so the splitting of longitudinal from transverse optical modes is missing at Γ and rough near it. Neutrons are strongly absorbed by natural Cd, and that absorption is left out.

## Optical properties of Sr2CdSi6Pb3O18 in polymorph F1

Values are weighted means over 2 orderings of this polymorph, ordering F1-1 (P-1) (58%) and ordering F1-7 (P1) (31%), which together stand for 89% of its weight at 300 K. Each one's share includes the orderings that it stands for, which have no DFT of their own.

### Ordering F1-1 (P-1)

#### Set-up

The cell has 60 atoms, and these vectors in Å, which fix the axes x, y and z and all fractional coordinates: a₁ = (8.4459, 0.0128, 0.0048); a₂ = (-1.7153, 9.5012, -0.0033); a₃ = (-0.0443, -3.4420, 10.3441). The ground state is that of r²SCAN+rVV10 in VASP, at 600 eV on a 2×2×2 mesh, with 424 valence electrons.

```
       N       E                     dE             d eps       ncg     rms          rms(c)
DAV:   1    -0.925222356097E+03   -0.92522E+03   -0.11818E+01  6040   0.171E+01    0.201E+01
DAV:   2    -0.925189988856E+03    0.32367E-01   -0.75390E-01  7448   0.387E+00    0.127E+01
DAV:   3    -0.925190111929E+03   -0.12307E-03   -0.44286E-01  7312   0.236E+00    0.263E+00
DAV:   4    -0.925164013481E+03    0.26098E-01   -0.14470E-01  7776   0.172E+00    0.126E+00
DAV:   5    -0.925164665244E+03   -0.65176E-03   -0.10215E-02  7168   0.389E-01    0.203E-01
DAV:   6    -0.925164539033E+03    0.12621E-03   -0.85087E-04  7912   0.144E-01    0.140E-01
DAV:   7    -0.925164583623E+03   -0.44590E-04   -0.47714E-04  7488   0.872E-02    0.790E-02
DAV:   8    -0.925164553587E+03    0.30036E-04   -0.63406E-05  4144   0.618E-02    0.642E-02
DAV:   9    -0.925164569047E+03   -0.15460E-04   -0.22156E-04  6072   0.412E-02    0.175E-02
DAV:  10    -0.925164563968E+03    0.50790E-05   -0.12616E-05  3056   0.322E-02
   1 F= -.92516456E+03 E0= -.92516456E+03  d E =-.168731E-81
```

Its density was then held while many empty bands were found on other meshes. ε₂ is the sum of the squared dipoles of all the vertical transitions at each energy, integrated by tetrahedra, and ε₁ follows from it by the Kramers–Kronig relation. This treats electrons and holes as independent, so it has no excitons, no local fields and no transitions that need a phonon. These are the optical run's main settings.

```
ENCUT = 600
NBANDS = 448
ISMEAR = -5
SIGMA = 0.03
METAGGA = R2SCAN
LUSE_VDW = True
BPARAM = 11.95
CPARAM = 0.0093
ICHARG = 11
LOPTICS = True
OMEGAMAX = 120
NEDOS = 12001
CSHIFT = 1e-06
```

#### Convergence

On the 2×2×2 mesh VASP's real part begins with the static tensor:

```
  frequency dependent      REAL DIELECTRIC FUNCTION (independent particle, no local field effects) density-density
     E(ev)        X           Y           Z          XY          YZ          ZX
    0.000000    3.416213    3.318389    3.314798    0.012458    0.012745    0.003958
```

On the 3×3×2 mesh VASP's real part begins with the static tensor:

```
  frequency dependent      REAL DIELECTRIC FUNCTION (independent particle, no local field effects) density-density
     E(ev)        X           Y           Z          XY          YZ          ZX
    0.000000    3.410547    3.317369    3.315769    0.012749    0.012856    0.003841
```

| Mesh | Distinct points | Bands | Complete to (eV) | Least direct gap (eV) | ε₁(0) along x | Along y | Along z | Mean |
| --- | --- | --- | --- | --- | --- | --- | --- | --- |
| 2×2×2 | 8 | 448 | 23.83 | 4.166 | 3.416 | 3.318 | 3.315 | 3.350 |
| 3×3×2 | 10 | 448 | 23.86 | 4.225 | 3.411 | 3.317 | 3.316 | 3.348 |

A run is complete up to its top band's lowest level, measured from the valence top. VASP rounds the number of bands up to suit its processors, so two meshes can have unlike numbers. The finer mesh is the one used from here on. As a check, the static limit was also summed directly from the dipoles at the mesh's points, as ε = 1 + (8π e²/V) Σ w r²/ΔE, where r² is the squared dipole as a mean over x, y and z, with e² = 14.400 eV Å, V = 830.24 Å³ and w each point's weight with its spins. That gives 3.347, against 3.348 from VASP. Up to 21 eV, where both runs are complete, this sum is 3.171 on the coarser mesh and 3.168 on the finer. The table shows how this sum and the oscillator strengths build up with the transitions' energy.

| Up to (eV) | ε₁(0) so far | Electrons' worth of strength |
| --- | --- | --- |
| 5 | 1.034 | 0.45 |
| 6 | 1.261 | 4.73 |
| 7 | 1.599 | 13.37 |
| 8 | 1.881 | 22.82 |
| 9 | 2.056 | 30.38 |
| 10 | 2.215 | 39.05 |
| 11 | 2.362 | 48.78 |
| 12 | 2.511 | 60.66 |
| 14 | 2.754 | 85.10 |
| 16 | 2.921 | 107.60 |
| 18 | 3.046 | 129.29 |
| 20 | 3.133 | 148.19 |
| 22 | 3.200 | 165.95 |
| 24 | 3.261 | 185.12 |
| 26 | 3.299 | 199.36 |
| 28 | 3.316 | 206.42 |
| 30 | 3.323 | 210.29 |
| all | 3.347 | 227.68 |

A complete set of bands would give about the cell's 424 electrons, so 196 are missing, all in transitions above 23.86 eV. One electron's strength at the energy ΔE adds (4π e² ħ²/mV)/ΔE² = 1.66 eV²/ΔE² to the static permittivity. So the permittivity here is too low, by at most 196 × 1.66/23.86² = 0.57, and by less as far as those transitions lie higher.

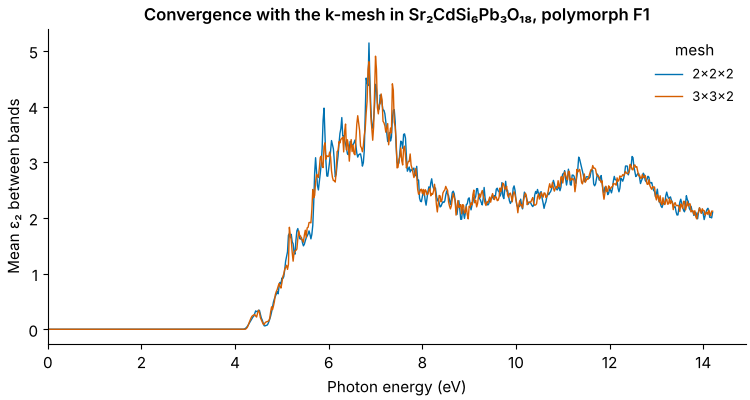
Ordering F1-1 (P-1). The mean ε₂ of transitions between bands on each k-mesh, as calculated, with no shift and no further smoothing.

#### The gap

The band edges were sought on the finer mesh and in a further run at the held density, at Γ and at the band edges' own points. These are VASP's levels in eV round the gap, where the edges and the least direct gap lie.

```
 k-point     2 :      -0.3333    0.3333    0.0000
  band No.  band energies     occupation
    211       2.7965      2.00000
    212       2.9589      2.00000
    213       7.3919      0.00000
    214       7.4856      0.00000
 k-point     1 :       0.3333    0.0000    0.5000
  band No.  band energies     occupation
    211       2.8788      2.00000
    212       2.9140      2.00000
    213       7.1391      0.00000
    214       7.3587      0.00000
 k-point     3 :       0.3333    0.0000    0.3333
  band No.  band energies     occupation
    211       2.8407      2.00000
    212       2.9400      2.00000
    213       7.1581      0.00000
    214       7.4145      0.00000
```

So r²SCAN+rVV10 has the valence top at (-0.333, 0.333, 0) and the conduction bottom at (0.333, 0, 0.5), and its gap is 7.1391 − 2.9589 = 4.180 eV. The least direct gap is 4.218 eV, at (0.333, 0, 0.333).

A semilocal functional tends to make gaps too narrow, so the levels were calculated again in the hybrid HSE06. A gap needs fewer k-points than a spectrum does. It was run at 500 eV on a 2×2×2 mesh, with the band edges' own points added at no weight where the mesh lacks them. r²SCAN was run first with the same settings and no rVV10, to give the starting orbitals and a gap to compare with.

```
 k-point     4 :       0.5000    0.5000    0.0000
  band No.  band energies     occupation
    211       2.8179      2.00000
    212       2.9820      2.00000
    213       7.4930      0.00000
    214       7.4961      0.00000
 k-point     6 :       0.5000    0.0000    0.5000
  band No.  band energies     occupation
    211       2.8962      2.00000
    212       2.9380      2.00000
    213       7.1644      0.00000
    214       7.4140      0.00000
```

Its gap is 7.1644 − 2.9820 = 4.182 eV, and its least direct gap among these few points 4.226 eV. The hybrid then took these settings and cycles.

```
ENCUT = 500
NBANDS = 232
GGA = PE
LHFCALC = True
HFSCREEN = 0.20787
PRECFOCK = Fast
```

```
       N       E                     dE             d eps       ncg     rms          rms(c)
DAV:   1    -0.537094474147E+03   -0.53709E+03   -0.18118E+01  7184   0.342E+01    0.839E+00
DAV:   2    -0.536997377388E+03    0.97097E-01   -0.90819E-01  7984   0.636E+00    0.996E+00
DAV:   3    -0.536853541611E+03    0.14384E+00   -0.21080E-01  7696   0.428E+00    0.872E+00
DAV:   4    -0.536804180767E+03    0.49361E-01   -0.93798E-02  7936   0.249E+00    0.714E+00
DAV:   5    -0.536786509691E+03    0.17671E-01   -0.26678E-02  4912   0.137E+00    0.545E+00
DAV:   6    -0.536779622627E+03    0.68871E-02   -0.11426E-02  4896   0.777E-01    0.428E+00
DAV:   7    -0.536777002908E+03    0.26197E-02   -0.48435E-03  4064   0.474E-01    0.328E+00
DAV:   8    -0.536775916419E+03    0.10865E-02   -0.18870E-03  3128   0.307E-01    0.251E+00
DAV:   9    -0.536775487270E+03    0.42915E-03   -0.12857E-03  2672   0.251E-01
   1 F= -.53677549E+03 E0= -.53677549E+03  d E =-.447368E-71
```

These are its levels at every point that was run.

```
 k-point     1 :       0.0000    0.0000    0.0000
  band No.  band energies     occupation
    211       2.2127      2.00000
    212       2.3712      2.00000
    213       7.6524      0.00000
    214       7.7780      0.00000
 k-point     2 :       0.5000    0.0000    0.0000
  band No.  band energies     occupation
    211       2.2123      2.00000
    212       2.3915      2.00000
    213       7.7064      0.00000
    214       7.8197      0.00000
 k-point     3 :       0.0000    0.5000    0.0000
  band No.  band energies     occupation
    211       2.2267      2.00000
    212       2.3728      2.00000
    213       7.6076      0.00000
    214       7.6395      0.00000
 k-point     4 :       0.5000    0.5000    0.0000
  band No.  band energies     occupation
    211       2.2274      2.00000
    212       2.3989      2.00000
    213       7.7041      0.00000
    214       7.7290      0.00000
 k-point     5 :       0.0000    0.0000    0.5000
  band No.  band energies     occupation
    211       2.2899      2.00000
    212       2.3224      2.00000
    213       7.6339      0.00000
    214       7.7033      0.00000
 k-point     6 :       0.5000    0.0000    0.5000
  band No.  band energies     occupation
    211       2.3106      2.00000
    212       2.3442      2.00000
    213       7.3899      0.00000
    214       7.6378      0.00000
 k-point     7 :       0.0000    0.5000    0.5000
  band No.  band energies     occupation
    211       2.3168      2.00000
    212       2.3196      2.00000
    213       7.6735      0.00000
    214       7.7374      0.00000
 k-point     8 :       0.5000    0.5000    0.5000
  band No.  band energies     occupation
    211       2.3199      2.00000
    212       2.3339      2.00000
    213       7.4774      0.00000
    214       7.6025      0.00000
 k-point     9 :      -0.3333    0.3333    0.0000
  band No.  band energies     occupation
    211       2.2222      2.00000
    212       2.3926      2.00000
    213       7.6843      0.00000
    214       7.7831      0.00000
 k-point    10 :       0.3333    0.0000    0.3333
  band No.  band energies     occupation
    211       2.2674      2.00000
    212       2.3672      2.00000
    213       7.4603      0.00000
    214       7.7127      0.00000
```

The valence top lies at (0.5, 0.5, 0) and the conduction bottom at (0.5, 0, 0.5), so the gap is 7.3899 − 2.3989 = 4.991 eV. Among these points the least direct gap is 5.046 eV, at (0.5, 0, 0.5). At the same settings the hybrid thus changes the gap by +0.809 eV. Those settings, with no rVV10, a lower cutoff and fewer points, take the gap from r²SCAN+rVV10's 4.180 to 4.182 eV, which no error bar here covers. Against the gap of the spectrum's own bands, HSE06's lies 4.9910 − 4.1802 = 0.8108 eV higher. Moving all their empty levels up by that puts their least direct gap at 4.218 + 0.811 = 5.03 eV.

For an error bar both were run again on a 1×1×1 mesh. First r²SCAN, then HSE06:

```
 k-point     2 :      -0.3333    0.3333    0.0000
  band No.  band energies     occupation
    211       2.7955      2.00000
    212       2.9617      2.00000
    213       7.4626      0.00000
    214       7.5550      0.00000
 k-point     3 :       0.3333    0.0000    0.3333
  band No.  band energies     occupation
    211       2.8422      2.00000
    212       2.9420      2.00000
    213       7.2345      0.00000
    214       7.4879      0.00000
```

```
 k-point     2 :      -0.3333    0.3333    0.0000
  band No.  band energies     occupation
    211       2.2138      2.00000
    212       2.3869      2.00000
    213       7.6818      0.00000
    214       7.7805      0.00000
 k-point     3 :       0.3333    0.0000    0.3333
  band No.  band energies     occupation
    211       2.2549      2.00000
    212       2.3563      2.00000
    213       7.4557      0.00000
    214       7.7102      0.00000
```

Here the gaps are 7.2345 − 2.9617 = 4.273 eV and 7.4557 − 2.3869 = 5.069 eV, so the hybrid's change is +0.796 eV. HSE06's gaps on the two meshes differ by |4.9910 − 5.0688| = 0.0778 eV.

Heavy atoms' orbitals make up part of the band edges, so r²SCAN was also run with spinors and spin–orbit coupling, self-consistently on a 2×2×1 mesh with the band edges' own points added. These are the edges without the coupling, and then with it, where each level holds one electron.

```
 k-point     4 :       0.5000    0.5000    0.0000
  band No.  band energies     occupation
    211       2.8166      2.00000
    212       2.9818      2.00000
    213       7.4932      0.00000
    214       7.4963      0.00000
 k-point     6 :       0.3333    0.0000    0.3333
  band No.  band energies     occupation
    211       2.8568      2.00000
    212       2.9556      2.00000
    213       7.2338      0.00000
    214       7.4873      0.00000
```

```
 k-point     4 :       0.5000    0.5000    0.0000
  band No.  band energies     occupation
    421       2.8096      1.00000
    422       2.8096      1.00000
    423       2.9727      1.00000
    424       2.9727      1.00000
    425       7.1161      0.00000
    426       7.1161      0.00000
    427       7.1213      0.00000
    428       7.1213      0.00000
 k-point     6 :       0.3333    0.0000    0.3333
  band No.  band energies     occupation
    421       2.8484      1.00000
    422       2.8484      1.00000
    423       2.9465      1.00000
    424       2.9465      1.00000
    425       6.9607      0.00000
    426       6.9607      0.00000
    427       7.1628      0.00000
    428       7.1628      0.00000
```

The gap goes from 7.2338 − 2.9818 = 4.252 eV to 6.9607 − 2.9727 = 3.988 eV, a change of -0.264 eV. Added to HSE06's gap, that gives 4.73 eV. The spectrum below leaves the coupling out.

#### Which transitions are allowed

A transition's oscillator strength along an axis is f = ΔE |r|² / (ħ²/2m), with r the dipole between its two states, read from VASP's file WAVEDER. It is added up over degenerate levels, for one spin. ħ²/2m is 3.810 eV Å². Here and below, physical constants are CODATA's. V1 is the highest filled band and C1 the lowest empty one. Here a transition counts as allowed if f reaches 0.05 along some axis, as forbidden if it stays under 0.001, and as weak in between. These are the lowest at the points of the further run, among those from at most the 11 highest filled bands to at most the 7 lowest empty ones, with r²SCAN+rVV10's own energies.

At (0.333, 0, 0.5):

| ΔE (eV) | From | To | r² along x, y, z (Å²) | f along x | f along y | f along z | Kind |
| --- | --- | --- | --- | --- | --- | --- | --- |
| 4.225 | V1 (O p 70% and Pb s 24%) | C1 (Pb p 43%, O p 20%, O s 15% and Cd s 10%) | 0.0433, 0.0563, 0.0002 | 0.0481 | 0.0625 | 0.0003 | allowed |
| 4.260 | V2 (O p 69% and Pb s 26%) | C1 (Pb p 43%, O p 20%, O s 15% and Cd s 10%) | 0.0003, 0.0157, 0.0031 | 0.0004 | 0.0176 | 0.0035 | weak |
| 4.445 | V1 (O p 70% and Pb s 24%) | C2 (Pb p 49%, O p 22% and O s 10%) | 0.0000, 0.0001, 0.0016 | 0.0000 | 0.0001 | 0.0018 | weak |
| 4.480 | V2 (O p 69% and Pb s 26%) | C2 (Pb p 49%, O p 22% and O s 10%) | 0.0117, 0.0116, 0.0212 | 0.0137 | 0.0136 | 0.0249 | weak |
| 4.725 | V3 (O p 73% and Pb s 17%) | C1 (Pb p 43%, O p 20%, O s 15% and Cd s 10%) | 0.0187, 0.0057, 0.0094 | 0.0232 | 0.0071 | 0.0117 | weak |
| 4.798 | V4 (O p 78% and Pb s 11%) | C1 (Pb p 43%, O p 20%, O s 15% and Cd s 10%) | 0.0676, 0.0001, 0.0040 | 0.0852 | 0.0001 | 0.0051 | allowed |
| 4.841 | V5 (O p 72% and Pb s 20%) | C1 (Pb p 43%, O p 20%, O s 15% and Cd s 10%) | 0.1129, 0.0171, 0.1757 | 0.1434 | 0.0217 | 0.2233 | allowed |
| 4.855 | V1 (O p 70% and Pb s 24%) | C3 (Pb p 57% and O p 26%) | 0.0000, 0.0008, 0.0016 | 0.0000 | 0.0010 | 0.0021 | weak |
| 4.883 | V6 (O p 74% and Pb s 19%) | C1 (Pb p 43%, O p 20%, O s 15% and Cd s 10%) | 0.0050, 0.0054, 0.0006 | 0.0064 | 0.0069 | 0.0008 | weak |
| 4.890 | V2 (O p 69% and Pb s 26%) | C3 (Pb p 57% and O p 26%) | 0.0327, 0.0032, 0.0024 | 0.0419 | 0.0041 | 0.0031 | weak |
| 4.914 | V1 (O p 70% and Pb s 24%) | C4 (Pb p 55% and O p 24%) | 0.0182, 0.0093, 0.0220 | 0.0234 | 0.0120 | 0.0284 | weak |
| 4.944 | V3 (O p 73% and Pb s 17%) | C2 (Pb p 49%, O p 22% and O s 10%) | 0.0032, 0.0005, 0.0061 | 0.0042 | 0.0007 | 0.0079 | weak |

At (-0.333, 0.333, 0):

| ΔE (eV) | From | To | r² along x, y, z (Å²) | f along x | f along y | f along z | Kind |
| --- | --- | --- | --- | --- | --- | --- | --- |
| 4.433 | V1 (O p 68% and Pb s 26%) | C1 (Pb p 48%, O p 23% and O s 12%) | 0.0000, 0.0138, 0.0137 | 0.0000 | 0.0160 | 0.0159 | weak |
| 4.527 | V1 (O p 68% and Pb s 26%) | C2 (Pb p 50%, O p 24% and O s 11%) | 0.0108, 0.0290, 0.0044 | 0.0129 | 0.0345 | 0.0052 | weak |
| 4.595 | V2 (O p 69% and Pb s 26%) | C1 (Pb p 48%, O p 23% and O s 12%) | 0.0341, 0.0015, 0.0050 | 0.0411 | 0.0018 | 0.0061 | weak |
| 4.622 | V1 (O p 68% and Pb s 26%) | C3 (Pb p 51%, O p 23% and O s 10%) | 0.0000, 0.0043, 0.0476 | 0.0000 | 0.0052 | 0.0578 | allowed |
| 4.689 | V2 (O p 69% and Pb s 26%) | C2 (Pb p 50%, O p 24% and O s 11%) | 0.0112, 0.0093, 0.0001 | 0.0138 | 0.0114 | 0.0001 | weak |
| 4.698 | V1 (O p 68% and Pb s 26%) | C4 (Pb p 50%, O p 25% and O s 10%) | 0.0023, 0.0000, 0.0149 | 0.0028 | 0.0000 | 0.0184 | weak |
| 4.784 | V2 (O p 69% and Pb s 26%) | C3 (Pb p 51%, O p 23% and O s 10%) | 0.0063, 0.0338, 0.0119 | 0.0079 | 0.0424 | 0.0150 | weak |
| 4.860 | V2 (O p 69% and Pb s 26%) | C4 (Pb p 50%, O p 25% and O s 10%) | 0.0072, 0.0028, 0.0010 | 0.0092 | 0.0036 | 0.0012 | weak |
| 4.972 | V3 (O p 73% and Pb s 16%) | C1 (Pb p 48%, O p 23% and O s 12%) | 0.0340, 0.0122, 0.0009 | 0.0444 | 0.0160 | 0.0011 | weak |
| 4.994 | V1 (O p 68% and Pb s 26%) | C5 (Pb p 47%, O p 21% and O s 14%) | 0.0000, 0.0046, 0.0662 | 0.0000 | 0.0060 | 0.0868 | allowed |
| 5.010 | V4 (O p 76% and Pb s 14%) | C1 (Pb p 48%, O p 23% and O s 12%) | 0.0868, 0.0042, 0.0407 | 0.1142 | 0.0055 | 0.0536 | allowed |
| 5.065 | V3 (O p 73% and Pb s 16%) | C2 (Pb p 50%, O p 24% and O s 11%) | 0.0334, 0.0020, 0.0439 | 0.0444 | 0.0026 | 0.0584 | allowed |

At (0.333, 0, 0.333):

| ΔE (eV) | From | To | r² along x, y, z (Å²) | f along x | f along y | f along z | Kind |
| --- | --- | --- | --- | --- | --- | --- | --- |
| 4.218 | V1 (O p 69% and Pb s 25%) | C1 (Pb p 45%, O p 21% and O s 15%) | 0.0192, 0.0178, 0.0197 | 0.0212 | 0.0197 | 0.0218 | weak |
| 4.317 | V2 (O p 69% and Pb s 26%) | C1 (Pb p 45%, O p 21% and O s 15%) | 0.0105, 0.0563, 0.0066 | 0.0119 | 0.0638 | 0.0075 | allowed |
| 4.475 | V1 (O p 69% and Pb s 25%) | C2 (Pb p 49%, O p 23% and O s 10%) | 0.0025, 0.0001, 0.0156 | 0.0029 | 0.0001 | 0.0183 | weak |
| 4.574 | V2 (O p 69% and Pb s 26%) | C2 (Pb p 49%, O p 23% and O s 10%) | 0.0089, 0.0231, 0.0012 | 0.0107 | 0.0277 | 0.0014 | weak |
| 4.740 | V3 (O p 73% and Pb s 16%) | C1 (Pb p 45%, O p 21% and O s 15%) | 0.0001, 0.0075, 0.0223 | 0.0002 | 0.0094 | 0.0278 | weak |
| 4.783 | V1 (O p 69% and Pb s 25%) | C3 (Pb p 57% and O p 26%) | 0.0000, 0.0031, 0.0000 | 0.0000 | 0.0039 | 0.0000 | weak |
| 4.788 | V4 (O p 77% and Pb s 13%) | C1 (Pb p 45%, O p 21% and O s 15%) | 0.1349, 0.0024, 0.0249 | 0.1696 | 0.0030 | 0.0313 | allowed |
| 4.876 | V5 (O p 70% and Pb s 22%) | C1 (Pb p 45%, O p 21% and O s 15%) | 0.0389, 0.0030, 0.1541 | 0.0498 | 0.0038 | 0.1972 | allowed |
| 4.882 | V2 (O p 69% and Pb s 26%) | C3 (Pb p 57% and O p 26%) | 0.0321, 0.0001, 0.0016 | 0.0411 | 0.0001 | 0.0020 | weak |
| 4.912 | V6 (O p 77% and Pb s 15%) | C1 (Pb p 45%, O p 21% and O s 15%) | 0.0079, 0.0109, 0.0154 | 0.0101 | 0.0141 | 0.0198 | weak |
| 4.932 | V1 (O p 69% and Pb s 25%) | C4 (Pb p 56% and O p 25%) | 0.0135, 0.0001, 0.0096 | 0.0174 | 0.0001 | 0.0124 | weak |
| 4.975 | V7 (O p 81% and Pb s 11%) | C1 (Pb p 45%, O p 21% and O s 15%) | 0.0025, 0.0001, 0.0072 | 0.0032 | 0.0001 | 0.0094 | weak |

At Γ:

| ΔE (eV) | From | To | r² along x, y, z (Å²) | f along x | f along y | f along z | Kind |
| --- | --- | --- | --- | --- | --- | --- | --- |
| 4.418 | V1 (O p 68% and Pb s 27%) | C1 (Pb p 55% and O p 24%) | 0.0004, 0.0010, 0.0961 | 0.0004 | 0.0011 | 0.1115 | allowed |
| 4.532 | V1 (O p 68% and Pb s 27%) | C2 (Pb p 48%, O p 25% and O s 11%) | 0.0000, 0.0000, 0.0000 | 0.0000 | 0.0000 | 0.0000 | forbidden |
| 4.565 | V2 (O p 69% and Pb s 26%) | C1 (Pb p 55% and O p 24%) | 0.0000, 0.0000, 0.0000 | 0.0000 | 0.0000 | 0.0000 | forbidden |
| 4.678 | V2 (O p 69% and Pb s 26%) | C2 (Pb p 48%, O p 25% and O s 11%) | 0.0117, 0.0361, 0.0012 | 0.0144 | 0.0443 | 0.0015 | weak |
| 4.777 | V1 (O p 68% and Pb s 27%) | C3 (Pb p 54% and O p 25%) | 0.0000, 0.0000, 0.0000 | 0.0000 | 0.0000 | 0.0000 | forbidden |
| 4.827 | V1 (O p 68% and Pb s 27%) | C4 (Pb p 48% and O p 24%) | 0.0187, 0.0125, 0.0418 | 0.0237 | 0.0158 | 0.0530 | allowed |
| 4.924 | V2 (O p 69% and Pb s 26%) | C3 (Pb p 54% and O p 25%) | 0.0002, 0.1808, 0.0670 | 0.0003 | 0.2336 | 0.0866 | allowed |
| 4.974 | V2 (O p 69% and Pb s 26%) | C4 (Pb p 48% and O p 24%) | 0.0000, 0.0000, 0.0000 | 0.0000 | 0.0000 | 0.0000 | forbidden |
| 4.987 | V3 (O p 79%) | C1 (Pb p 55% and O p 24%) | 0.0000, 0.0000, 0.0000 | 0.0000 | 0.0000 | 0.0000 | forbidden |
| 5.003 | V4 (O p 82%) | C1 (Pb p 55% and O p 24%) | 0.0398, 0.0023, 0.0419 | 0.0523 | 0.0031 | 0.0550 | allowed |
| 5.094 | V5 (O p 87%) | C1 (Pb p 55% and O p 24%) | 0.0000, 0.0000, 0.0000 | 0.0000 | 0.0000 | 0.0000 | forbidden |
| 5.101 | V3 (O p 79%) | C2 (Pb p 48%, O p 25% and O s 11%) | 0.0015, 0.0142, 0.0688 | 0.0019 | 0.0190 | 0.0921 | allowed |

The lowest transition, at (0.333, 0, 0.333), goes from O p 69% and Pb s 25% to Pb p 45%, O p 21% and O s 15%. It is weak, with f = 0.022 along z. The lowest allowed one at the points listed lies 0.007 eV higher, at (0.333, 0, 0.5).

#### The spectrum

These are rows of VASP's imaginary part, every 0.1 eV and then every 0.5, on the 3×3×2 mesh, from just under the gap, before any shift.

```
  frequency dependent IMAGINARY DIELECTRIC FUNCTION (independent particle, no local field effects) density-density
     E(ev)      X         Y         Z        XY        YZ        ZX
    4.000000    0.000000    0.000000    0.000000    0.000000    0.000000    0.000000
    4.100000    0.000000    0.000000    0.000000    0.000000    0.000000    0.000000
    4.200000    0.000000    0.000000    0.000000    0.000000    0.000000    0.000000
    4.300000    0.077306    0.150476    0.126278    0.088083    0.020187    0.000023
    4.400000    0.110825    0.282445    0.375355    0.107281   -0.012505   -0.012751
    4.500000    0.231191    0.451482    0.352659    0.174270    0.145792    0.112305
    4.600000    0.087830    0.109283    0.075250   -0.007011    0.028654    0.032091
    4.700000    0.076860    0.110343    0.235138   -0.009623    0.050998    0.007887
    4.800000    0.337009    0.384866    0.323812   -0.065232    0.041134    0.041903
    4.900000    0.794653    0.578822    0.787434   -0.027827    0.086523   -0.283887
    5.000000    0.848080    0.365565    1.252792    0.027304    0.074326   -0.106151
    5.100000    1.054841    0.544612    1.893488    0.340293    0.533271    0.409705
    5.200000    1.710428    0.759206    2.433007    0.206892    0.312074    0.511650
    5.300000    1.457988    1.057032    1.781467   -0.016885    0.189034   -0.169633
    5.400000    1.403724    1.446724    2.181980    0.299567    0.477176   -0.096168
    5.500000    1.292904    1.114836    2.918435    0.272255    0.479222   -0.125611
    5.600000    1.985808    1.495164    2.293093   -0.271032    0.256311   -0.122060
    5.700000    2.294264    1.665201    3.263647   -0.197778    0.019747   -0.434050
    5.800000    3.085411    2.843888    2.836444   -0.348295   -0.062156   -0.505625
    5.900000    3.488918    3.149710    3.179931    0.034670    0.356671   -0.360861
    6.000000    3.433179    3.366118    2.512071    0.057026    0.571415   -0.423147
    6.100000    2.722625    2.790382    2.482617    0.450907    0.671564   -0.048496
    6.200000    3.046603    3.021751    3.539317    0.589506   -0.191322   -0.082548
    6.300000    3.563749    3.160555    3.909586    0.368650   -0.112277    0.020118
    6.400000    4.163808    3.452209    2.641062    1.005804   -0.157248   -0.019323
    6.500000    4.022830    3.097869    2.328580    0.350995    0.274468   -0.083407
    6.600000    5.259729    3.148055    2.773894    0.796423    0.267838    0.201399
    6.700000    4.411898    2.959810    2.468121    0.402217   -0.014484    0.317775
    6.800000    5.399181    3.462390    2.961751   -0.706362   -0.204587    0.046892
    6.900000    4.928120    3.217558    3.189774   -0.227624   -0.319279    0.364001
    7.000000    5.852547    4.700034    4.297651    0.171396    0.049039    0.463493
    7.100000    4.561546    4.304598    2.942685    0.252783   -0.039693    0.488056
    7.200000    4.746125    3.588409    2.657371    0.044259   -0.207014    0.310148
    7.300000    3.957589    3.801708    2.318327   -0.207257    0.055832    0.258217
    7.400000    4.587811    3.629270    2.809292    0.139685   -0.177795    0.142546
    7.500000    3.533150    3.447209    2.193541   -0.336843   -0.265374    0.023958
    7.600000    3.873069    3.447948    2.513398   -0.158184   -0.229980   -0.076205
    7.700000    3.389604    3.377735    2.353150   -0.277416   -0.078842   -0.128819
    7.800000    3.231150    3.239435    1.846405   -0.163242    0.004414   -0.053156
    7.900000    3.205269    2.571962    1.790398   -0.205371   -0.215850   -0.075262
    8.000000    2.791877    2.447090    2.005313   -0.001160   -0.465903    0.069409
    8.100000    2.595870    2.600676    2.106583    0.137454   -0.283047   -0.024809
    8.200000    2.665089    2.725705    2.005118   -0.339128   -0.327879    0.080265
    8.300000    2.150814    2.517824    2.045298   -0.135245   -0.047532    0.243672
    8.400000    2.110489    2.625139    2.100590   -0.075454   -0.193918   -0.022051
    8.500000    2.217030    3.027866    2.467428   -0.000506   -0.125062   -0.005003
    8.600000    1.992749    2.385600    2.226746   -0.085758   -0.188893    0.080785
    8.700000    2.082464    2.625639    2.369725   -0.065959    0.026126   -0.180823
    8.800000    1.693471    2.308601    2.552164    0.150478   -0.165047    0.134846
    8.900000    1.681342    2.229618    2.342975    0.014449   -0.052516   -0.152235
    9.000000    1.672904    2.498282    2.514221    0.011392    0.065481   -0.011341
    9.100000    1.858041    2.842943    2.943959   -0.280205    0.047776    0.038526
    9.200000    1.625819    2.611721    2.977108   -0.073263    0.079963   -0.025239
    9.300000    1.984511    2.874905    2.547998   -0.248471    0.166743   -0.056628
    9.400000    1.426895    2.494904    2.765944   -0.399516   -0.134319    0.128431
    9.500000    1.667945    2.562754    2.938564   -0.360914   -0.047682    0.160709
    9.600000    1.612394    2.521528    2.736584   -0.215020   -0.080705   -0.123600
    9.700000    1.962647    2.673434    2.915038   -0.185566   -0.176059    0.027146
    9.800000    1.990272    2.727742    3.074504   -0.100050   -0.414701    0.061945
    9.900000    1.974808    2.592739    2.670268    0.015720   -0.169348    0.101926
   10.000000    2.006382    2.451932    2.519649   -0.004087   -0.042998    0.184277
   10.100000    1.980140    2.304565    2.406494    0.013431   -0.215668    0.189178
   10.200000    2.436127    2.330266    2.547999    0.122582   -0.318519    0.029776
   10.300000    2.099670    2.235779    2.446273    0.099707   -0.023319    0.071975
   10.400000    2.152864    2.066048    2.363827    0.157470    0.093748    0.088834
   10.500000    2.392433    2.019567    2.586358    0.097539   -0.097685   -0.024278
   10.600000    2.557084    2.073499    2.767859   -0.023506   -0.085685    0.000501
   10.700000    2.779100    2.410744    2.518757    0.100217    0.021581    0.199024
   10.800000    2.715779    2.265459    2.660326   -0.032131    0.027490    0.154151
   10.900000    2.993122    2.479792    2.522757    0.046979    0.141924    0.248951
   11.000000    2.947098    2.250909    2.587952    0.118298   -0.070026   -0.197641
   11.100000    2.762622    2.505940    2.712932    0.345987    0.319381    0.039193
   11.200000    2.746144    2.195597    2.993153    0.149741    0.265901    0.052630
   11.300000    2.875501    2.710371    3.253556   -0.029210    0.107859    0.066124
   11.400000    2.667127    2.479368    2.861249    0.104839    0.066059   -0.132091
   11.500000    2.556013    2.609067    2.861556    0.113235    0.172250   -0.026698
   11.600000    2.772497    2.766440    3.138283    0.254969    0.081198   -0.069217
   11.700000    2.839144    2.790302    3.029548   -0.151799    0.181153   -0.049060
   11.800000    2.777278    2.520504    2.762477    0.121755    0.151210   -0.157385
   11.900000    2.413360    2.598085    2.441463   -0.002169    0.205073   -0.102169
   12.000000    2.615238    2.492754    2.515042    0.018598    0.068308   -0.135472
   12.100000    2.776186    2.660931    2.408288    0.037735    0.252211   -0.063330
   12.200000    2.743477    2.803187    2.467308   -0.122261    0.114832   -0.067909
   12.300000    2.792261    2.979717    2.528508   -0.006183    0.099412    0.015188
   12.400000    2.684764    3.128704    2.596207   -0.109674    0.059851   -0.062797
   12.500000    2.806821    2.943253    2.841566    0.092426   -0.023183   -0.229885
   12.600000    2.783340    2.855036    2.851009    0.041471    0.041499   -0.046993
   12.700000    2.845981    2.888565    2.604013    0.027325    0.017537   -0.143386
   12.800000    2.537306    2.825758    2.524031   -0.235356   -0.037234   -0.036831
   12.900000    2.549996    2.490845    2.456487   -0.114670    0.047410   -0.045230
   13.000000    2.367841    2.201120    2.387337   -0.103923    0.117906   -0.140494
   13.100000    2.327030    2.154323    2.226036    0.023591    0.024363   -0.120030
   13.200000    2.480132    2.454250    2.015857    0.065120    0.228544    0.101104
   13.300000    2.254688    2.364312    2.013908    0.135612    0.154807   -0.015695
   13.400000    2.209472    2.438332    2.198232    0.036854    0.103410    0.096344
   13.500000    2.079853    2.115248    2.112145   -0.038273    0.084443   -0.031963
   13.600000    2.256148    2.353039    2.441762   -0.004034   -0.048206   -0.034198
   13.700000    2.134482    2.449991    2.333032   -0.102244   -0.000377    0.085115
   13.800000    2.045328    2.074246    2.076896    0.058256    0.056826    0.030666
   13.900000    2.022172    2.206935    2.051486    0.058033    0.037992    0.032031
   14.000000    2.048496    2.233919    2.181958    0.126856   -0.048508    0.078372
   14.100000    1.788345    2.218481    2.124155   -0.048064   -0.042324    0.087192
   14.200000    1.925172    2.271981    2.085653    0.136082   -0.106530    0.163665
   14.500000    1.939948    2.043400    1.979790   -0.024440   -0.162062    0.048332
   15.000000    1.923304    1.916404    2.030102    0.005463   -0.074123    0.055169
   15.500000    2.113381    2.007407    1.951981    0.162176   -0.074754   -0.064958
   16.000000    2.036618    1.995636    1.861437    0.025995   -0.021150   -0.044889
   16.500000    1.870438    1.830797    1.683740   -0.037781   -0.122280    0.055001
   17.000000    1.684472    1.661488    1.601036   -0.095251    0.054328    0.042313
   17.500000    1.527378    1.639332    1.528617   -0.115477   -0.023849    0.014498
   18.000000    1.448692    1.354799    1.359849   -0.032705    0.006577   -0.029243
   18.500000    1.496811    1.253890    1.398967    0.001273   -0.030436    0.038345
   19.000000    1.349741    1.409095    1.314992   -0.055694    0.042800    0.011948
   19.500000    1.169292    1.274795    1.107653   -0.045642   -0.032584   -0.084587
   20.000000    1.310299    1.275850    1.419687    0.061482    0.019461   -0.022861
   20.500000    0.904536    1.024077    0.959311    0.033283    0.031309    0.028850
   21.000000    1.011785    1.104223    1.105114    0.055484    0.020822   -0.031191
   21.500000    0.880720    0.961592    0.954955    0.029329   -0.000724   -0.021496
   22.000000    1.340430    1.102282    1.442715   -0.029073   -0.100373   -0.139535
   22.500000    1.468191    1.333254    1.418742    0.070200   -0.031249    0.084590
   23.000000    1.148858    1.072081    1.112893    0.026516   -0.073877   -0.081012
   23.500000    0.732283    0.935649    0.803824    0.020073   -0.060396   -0.000259
```

Every transition under 30 eV was moved up by the 0.811 eV that brings the gap to HSE06's, with its dipole kept, and ε₁ was found again. That takes the mean static permittivity from 3.35 to 3.16, with principal values from 3.12 to 3.22.

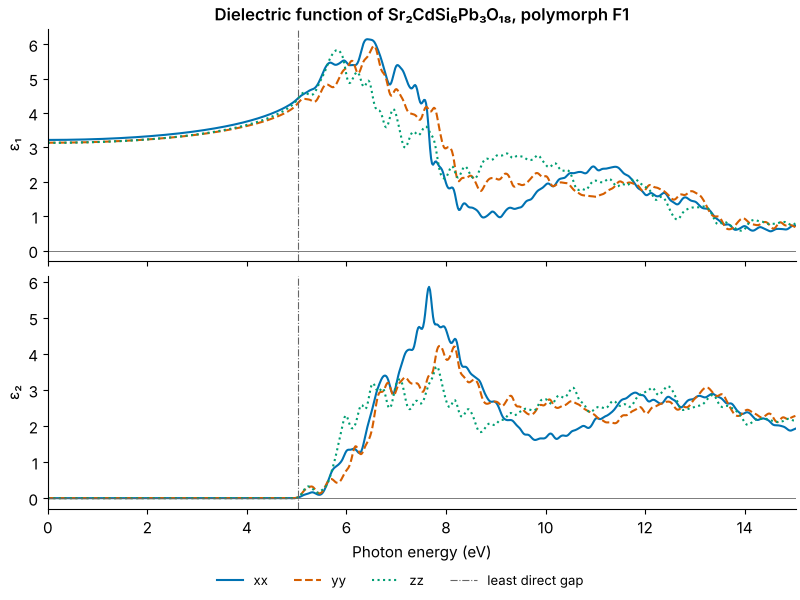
Ordering F1-1 (P-1). The real (top) and imaginary (bottom) diagonal parts of the dielectric tensor from independent transitions in r²SCAN+rVV10, moved up by 0.81 eV to HSE06's gap, smoothed by 0.05 eV.

The table gives the tensor that results, in the axes above, each value as a mean over 0.02 eV. The complex index is n + ik = √ε, the absorption coefficient is α = 4πk/λ, and the reflectance face on is |(√ε − 1)/(√ε + 1)|². In the table n, k and α are those of the mean of the tensor's diagonal, and R is the mean over its three principal polarisations.

| Energy (eV) | ε₁ xx | ε₁ yy | ε₁ zz | ε₁ xy | ε₁ xz | ε₁ yz | ε₂ xx | ε₂ yy | ε₂ zz | ε₂ xy | ε₂ xz | ε₂ yz | n | k | α (1/µm) | R (%) |
| --- | --- | --- | --- | --- | --- | --- | --- | --- | --- | --- | --- | --- | --- | --- | --- | --- |
| 0.0 | 3.22 | 3.14 | 3.13 | 0.01 | 0.00 | 0.01 | 0.00 | 0.00 | 0.00 | 0.00 | 0.00 | 0.00 | 1.778 | 0.000 | 0.00 | 7.8 |
| 0.5 | 3.22 | 3.14 | 3.14 | 0.01 | 0.00 | 0.01 | 0.00 | 0.00 | 0.00 | 0.00 | 0.00 | 0.00 | 1.780 | 0.000 | 0.00 | 7.9 |
| 1.0 | 3.24 | 3.16 | 3.16 | 0.01 | 0.00 | 0.01 | 0.00 | 0.00 | 0.00 | 0.00 | 0.00 | 0.00 | 1.785 | 0.000 | 0.00 | 7.9 |
| 1.5 | 3.27 | 3.19 | 3.19 | 0.01 | 0.00 | 0.01 | 0.00 | 0.00 | 0.00 | 0.00 | 0.00 | 0.00 | 1.793 | 0.000 | 0.00 | 8.1 |
| 2.0 | 3.32 | 3.23 | 3.23 | 0.01 | 0.00 | 0.01 | 0.00 | 0.00 | 0.00 | 0.00 | 0.00 | 0.00 | 1.806 | 0.000 | 0.00 | 8.2 |
| 2.5 | 3.39 | 3.29 | 3.29 | 0.01 | 0.00 | 0.01 | 0.00 | 0.00 | 0.00 | 0.00 | 0.00 | 0.00 | 1.823 | 0.000 | 0.00 | 8.5 |
| 3.0 | 3.47 | 3.37 | 3.38 | 0.02 | 0.00 | 0.02 | 0.00 | 0.00 | 0.00 | 0.00 | 0.00 | 0.00 | 1.846 | 0.000 | 0.00 | 8.8 |
| 3.5 | 3.59 | 3.48 | 3.49 | 0.02 | 0.00 | 0.02 | 0.00 | 0.00 | 0.00 | 0.00 | 0.00 | 0.00 | 1.876 | 0.000 | 0.00 | 9.3 |
| 4.0 | 3.75 | 3.62 | 3.65 | 0.02 | 0.00 | 0.03 | 0.00 | 0.00 | 0.00 | 0.00 | 0.00 | 0.00 | 1.917 | 0.000 | 0.00 | 9.9 |
| 4.1 | 3.79 | 3.66 | 3.69 | 0.03 | 0.00 | 0.03 | 0.00 | 0.00 | 0.00 | 0.00 | 0.00 | 0.00 | 1.927 | 0.000 | 0.00 | 10.0 |
| 4.2 | 3.83 | 3.70 | 3.74 | 0.03 | 0.00 | 0.03 | 0.00 | 0.00 | 0.00 | 0.00 | 0.00 | 0.00 | 1.938 | 0.000 | 0.00 | 10.2 |
| 4.3 | 3.88 | 3.74 | 3.78 | 0.03 | 0.00 | 0.04 | 0.00 | 0.00 | 0.00 | 0.00 | 0.00 | 0.00 | 1.950 | 0.000 | 0.00 | 10.4 |
| 4.4 | 3.93 | 3.78 | 3.84 | 0.03 | 0.00 | 0.04 | 0.00 | 0.00 | 0.00 | 0.00 | 0.00 | 0.00 | 1.962 | 0.000 | 0.00 | 10.6 |
| 4.5 | 3.99 | 3.83 | 3.89 | 0.03 | 0.00 | 0.04 | 0.00 | 0.00 | 0.00 | 0.00 | 0.00 | 0.00 | 1.976 | 0.000 | 0.00 | 10.8 |
| 4.6 | 4.05 | 3.89 | 3.96 | 0.04 | 0.00 | 0.05 | 0.00 | 0.00 | 0.00 | 0.00 | 0.00 | 0.00 | 1.991 | 0.000 | 0.00 | 11.0 |
| 4.7 | 4.11 | 3.95 | 4.03 | 0.04 | 0.00 | 0.05 | 0.00 | 0.00 | 0.00 | 0.00 | 0.00 | 0.00 | 2.008 | 0.000 | 0.00 | 11.2 |
| 4.8 | 4.19 | 4.02 | 4.11 | 0.05 | 0.00 | 0.06 | 0.00 | 0.00 | 0.00 | 0.00 | 0.00 | 0.00 | 2.027 | 0.000 | 0.00 | 11.5 |
| 4.9 | 4.27 | 4.11 | 4.21 | 0.06 | 0.00 | 0.07 | 0.00 | 0.00 | 0.00 | 0.00 | 0.00 | 0.00 | 2.050 | 0.000 | 0.00 | 11.8 |
| 5.0 | 4.38 | 4.23 | 4.35 | 0.08 | 0.01 | 0.08 | 0.00 | 0.00 | 0.00 | 0.00 | 0.00 | 0.00 | 2.079 | 0.000 | 0.00 | 12.3 |
| 5.1 | 4.53 | 4.43 | 4.60 | 0.13 | 0.01 | 0.10 | 0.06 | 0.12 | 0.09 | 0.07 | 0.00 | 0.01 | 2.126 | 0.021 | 1.10 | 13.0 |
| 5.2 | 4.58 | 4.39 | 4.58 | 0.04 | 0.02 | 0.10 | 0.11 | 0.28 | 0.36 | 0.11 | -0.01 | -0.01 | 2.127 | 0.059 | 3.11 | 13.0 |
| 5.3 | 4.71 | 4.41 | 4.55 | 0.01 | 0.03 | 0.13 | 0.21 | 0.40 | 0.33 | 0.16 | 0.10 | 0.13 | 2.136 | 0.073 | 3.93 | 13.2 |
| 5.4 | 4.76 | 4.32 | 4.67 | -0.06 | -0.04 | 0.07 | 0.10 | 0.15 | 0.09 | 0.01 | 0.04 | 0.04 | 2.141 | 0.027 | 1.46 | 13.2 |
| 5.5 | 5.05 | 4.64 | 4.99 | -0.02 | -0.04 | 0.10 | 0.08 | 0.11 | 0.23 | -0.01 | 0.01 | 0.05 | 2.213 | 0.032 | 1.76 | 14.2 |
| 5.6 | 5.37 | 4.82 | 5.30 | 0.07 | -0.10 | 0.16 | 0.36 | 0.45 | 0.33 | -0.10 | 0.05 | 0.05 | 2.274 | 0.084 | 4.74 | 15.2 |
| 5.7 | 5.49 | 4.72 | 5.71 | 0.11 | -0.13 | 0.07 | 0.77 | 0.57 | 0.74 | -0.02 | -0.25 | 0.09 | 2.308 | 0.150 | 8.68 | 15.8 |
| 5.8 | 5.39 | 4.83 | 5.92 | 0.24 | 0.32 | 0.31 | 0.82 | 0.36 | 1.16 | 0.00 | -0.17 | 0.05 | 2.325 | 0.168 | 9.89 | 16.1 |
| 5.9 | 5.45 | 5.15 | 5.65 | 0.21 | 0.53 | 0.25 | 1.02 | 0.51 | 1.85 | 0.28 | 0.27 | 0.48 | 2.339 | 0.241 | 14.43 | 16.6 |
| 6.0 | 5.53 | 5.18 | 4.71 | -0.03 | -0.52 | 0.02 | 1.53 | 0.81 | 2.61 | 0.19 | 0.75 | 0.22 | 2.295 | 0.360 | 21.87 | 17.0 |
| 6.1 | 5.45 | 5.59 | 4.85 | 0.04 | -0.53 | 0.28 | 1.39 | 0.98 | 1.86 | -0.01 | -0.10 | 0.11 | 2.321 | 0.304 | 18.81 | 16.6 |
| 6.2 | 5.33 | 5.00 | 5.26 | -0.05 | -0.32 | -0.04 | 1.41 | 1.55 | 2.08 | 0.28 | -0.08 | 0.55 | 2.309 | 0.364 | 22.86 | 16.8 |
| 6.3 | 5.85 | 5.38 | 4.87 | -0.25 | -0.22 | -0.20 | 1.22 | 1.05 | 2.92 | 0.26 | -0.13 | 0.45 | 2.346 | 0.369 | 23.57 | 17.6 |
| 6.4 | 6.14 | 5.50 | 4.86 | -0.26 | -0.19 | -0.33 | 1.95 | 1.53 | 2.27 | -0.24 | -0.13 | 0.26 | 2.380 | 0.403 | 26.14 | 17.9 |
| 6.5 | 6.07 | 5.80 | 4.76 | -0.04 | -0.31 | -0.31 | 2.25 | 1.65 | 3.25 | -0.18 | -0.40 | 0.05 | 2.406 | 0.495 | 32.61 | 19.0 |
| 6.6 | 5.99 | 6.07 | 4.03 | 0.04 | 0.08 | -0.04 | 3.01 | 2.60 | 2.80 | -0.33 | -0.56 | -0.02 | 2.389 | 0.587 | 39.25 | 19.3 |
| 6.7 | 5.71 | 5.23 | 4.29 | 0.52 | 0.14 | 0.40 | 3.31 | 2.90 | 3.03 | -0.12 | -0.36 | 0.26 | 2.346 | 0.656 | 44.54 | 19.3 |
| 6.8 | 5.12 | 5.25 | 3.32 | 0.52 | 0.28 | -0.09 | 3.39 | 3.25 | 2.67 | 0.03 | -0.43 | 0.57 | 2.246 | 0.691 | 47.63 | 18.4 |
| 6.9 | 4.67 | 4.30 | 4.14 | 0.66 | 0.47 | -0.41 | 2.81 | 2.88 | 2.41 | 0.35 | -0.07 | 0.67 | 2.180 | 0.620 | 43.34 | 17.1 |
| 7.0 | 5.51 | 4.92 | 3.97 | 0.07 | 0.14 | -0.80 | 3.07 | 2.99 | 3.53 | 0.67 | 0.05 | -0.09 | 2.299 | 0.696 | 49.38 | 19.3 |
| 7.1 | 5.13 | 4.39 | 3.37 | 0.25 | 0.15 | -0.38 | 3.54 | 3.11 | 3.65 | 0.28 | -0.06 | -0.09 | 2.213 | 0.776 | 55.87 | 19.1 |
| 7.2 | 4.86 | 4.05 | 2.97 | 0.00 | 0.40 | -0.17 | 3.99 | 3.35 | 2.57 | 0.90 | -0.18 | -0.19 | 2.136 | 0.774 | 56.47 | 18.0 |
| 7.3 | 4.52 | 4.00 | 3.44 | -0.42 | 0.25 | -0.05 | 4.30 | 3.20 | 2.43 | 0.45 | -0.02 | 0.25 | 2.141 | 0.772 | 57.15 | 18.1 |
| 7.4 | 5.38 | 4.06 | 3.40 | -0.17 | 0.43 | -0.40 | 4.67 | 3.10 | 2.80 | 0.63 | 0.09 | 0.29 | 2.216 | 0.795 | 59.64 | 19.1 |
| 7.5 | 3.94 | 3.70 | 3.40 | -1.20 | 0.32 | -0.61 | 4.51 | 2.85 | 2.47 | 0.51 | 0.31 | 0.03 | 2.074 | 0.789 | 60.01 | 18.0 |
| 7.6 | 4.64 | 4.44 | 3.68 | -1.08 | 0.05 | -0.29 | 5.12 | 3.17 | 2.89 | -0.56 | 0.10 | -0.29 | 2.226 | 0.837 | 64.49 | 19.5 |
| 7.7 | 1.58 | 3.77 | 3.26 | 0.38 | 0.68 | -0.49 | 5.71 | 3.31 | 3.20 | -0.58 | 0.12 | -0.19 | 1.982 | 1.028 | 80.20 | 21.1 |
| 7.8 | 3.16 | 4.49 | 3.20 | -0.24 | 0.26 | -0.24 | 5.35 | 4.36 | 4.03 | 0.11 | 0.49 | -0.02 | 2.174 | 1.054 | 83.32 | 22.4 |
| 7.9 | 2.64 | 3.57 | 2.08 | 0.01 | 0.05 | -0.08 | 4.58 | 4.32 | 3.22 | 0.13 | 0.55 | -0.27 | 1.957 | 1.033 | 82.68 | 20.1 |
| 8.0 | 1.87 | 3.01 | 2.04 | -0.24 | -0.01 | 0.11 | 4.80 | 3.56 | 2.69 | 0.02 | 0.32 | -0.32 | 1.824 | 1.010 | 81.89 | 18.9 |
| 8.1 | 1.81 | 2.92 | 2.53 | -0.27 | -0.14 | -0.17 | 3.98 | 3.83 | 2.33 | -0.24 | 0.28 | 0.10 | 1.813 | 0.932 | 76.52 | 17.6 |
| 8.2 | 1.50 | 1.59 | 2.07 | 0.24 | -0.46 | 0.02 | 4.81 | 4.44 | 2.85 | -0.27 | 0.31 | -0.30 | 1.746 | 1.154 | 95.90 | 21.2 |
| 8.3 | 1.34 | 2.28 | 2.31 | -0.42 | -0.16 | -0.19 | 3.45 | 3.31 | 2.16 | -0.19 | 0.02 | -0.25 | 1.666 | 0.892 | 75.05 | 16.0 |
| 8.4 | 1.48 | 2.18 | 2.63 | 0.13 | -0.15 | 0.04 | 3.69 | 3.22 | 2.35 | -0.24 | -0.07 | -0.23 | 1.708 | 0.904 | 76.99 | 16.6 |
| 8.5 | 1.34 | 2.32 | 2.16 | 0.10 | 0.09 | -0.08 | 3.38 | 3.26 | 2.31 | -0.24 | -0.11 | -0.11 | 1.658 | 0.900 | 77.55 | 16.0 |
| 8.6 | 1.18 | 2.00 | 1.94 | -0.25 | -0.23 | -0.07 | 3.30 | 3.25 | 2.01 | -0.01 | 0.04 | -0.06 | 1.586 | 0.900 | 78.46 | 15.6 |
| 8.7 | 0.91 | 1.46 | 2.39 | -0.07 | -0.01 | -0.25 | 3.29 | 2.81 | 1.83 | -0.13 | -0.03 | -0.22 | 1.528 | 0.865 | 76.28 | 15.1 |
| 8.8 | 1.01 | 1.89 | 2.72 | 0.13 | 0.10 | -0.15 | 2.85 | 2.61 | 1.98 | -0.14 | -0.03 | -0.37 | 1.579 | 0.786 | 70.07 | 14.0 |
| 8.9 | 1.11 | 2.08 | 2.60 | -0.21 | 0.11 | -0.03 | 2.60 | 2.66 | 2.09 | 0.10 | -0.03 | -0.26 | 1.590 | 0.772 | 69.61 | 13.6 |
| 9.0 | 0.99 | 2.12 | 2.77 | -0.04 | -0.09 | 0.07 | 2.64 | 2.68 | 1.93 | -0.33 | 0.13 | -0.30 | 1.592 | 0.759 | 69.23 | 13.6 |
| 9.1 | 0.76 | 1.94 | 2.63 | -0.01 | 0.03 | 0.22 | 2.38 | 2.52 | 2.18 | -0.11 | 0.23 | -0.13 | 1.538 | 0.768 | 70.79 | 13.6 |
| 9.2 | 1.11 | 2.23 | 2.78 | 0.06 | -0.15 | 0.03 | 2.21 | 2.67 | 2.16 | -0.10 | -0.01 | -0.19 | 1.605 | 0.731 | 68.15 | 13.0 |
| 9.3 | 1.28 | 2.17 | 2.67 | 0.02 | -0.12 | 0.16 | 2.19 | 2.93 | 2.47 | -0.03 | -0.01 | -0.15 | 1.627 | 0.778 | 73.35 | 13.7 |
| 9.4 | 1.15 | 1.85 | 2.76 | -0.03 | -0.16 | 0.08 | 2.00 | 2.36 | 2.21 | -0.11 | 0.11 | -0.17 | 1.554 | 0.704 | 67.12 | 12.0 |
| 9.5 | 1.19 | 1.78 | 2.63 | 0.02 | -0.04 | 0.18 | 2.01 | 2.64 | 2.39 | -0.09 | -0.17 | -0.05 | 1.560 | 0.752 | 72.39 | 12.7 |
| 9.6 | 1.49 | 1.90 | 2.62 | 0.06 | 0.09 | 0.07 | 1.68 | 2.39 | 2.53 | 0.09 | 0.05 | -0.18 | 1.577 | 0.697 | 67.77 | 11.5 |
| 9.7 | 1.42 | 2.03 | 2.60 | -0.09 | -0.08 | 0.18 | 1.72 | 2.31 | 2.46 | 0.00 | -0.12 | -0.13 | 1.577 | 0.686 | 67.42 | 11.4 |
| 9.8 | 1.73 | 2.29 | 2.81 | -0.08 | -0.07 | 0.22 | 1.56 | 2.35 | 2.35 | -0.07 | 0.02 | 0.03 | 1.638 | 0.637 | 63.27 | 11.0 |
| 9.9 | 1.82 | 2.18 | 2.72 | -0.12 | 0.10 | -0.03 | 1.74 | 2.74 | 2.88 | -0.23 | -0.06 | 0.04 | 1.668 | 0.736 | 73.86 | 12.8 |
| 10.0 | 1.93 | 2.30 | 2.59 | 0.03 | 0.06 | 0.10 | 1.59 | 2.49 | 2.87 | -0.11 | -0.03 | 0.06 | 1.661 | 0.697 | 70.69 | 12.1 |
| 10.1 | 1.91 | 1.84 | 2.41 | -0.12 | 0.00 | 0.09 | 1.91 | 2.87 | 2.58 | -0.25 | -0.03 | 0.02 | 1.621 | 0.757 | 77.52 | 12.9 |
| 10.2 | 1.84 | 1.90 | 2.70 | -0.06 | 0.15 | -0.03 | 1.53 | 2.56 | 2.75 | -0.37 | 0.06 | -0.09 | 1.625 | 0.702 | 72.56 | 11.9 |
| 10.3 | 2.08 | 2.05 | 2.37 | 0.12 | 0.06 | -0.07 | 1.76 | 2.58 | 2.88 | -0.37 | 0.00 | -0.01 | 1.644 | 0.732 | 76.39 | 12.6 |
| 10.4 | 2.05 | 1.93 | 2.34 | 0.25 | 0.08 | -0.14 | 1.68 | 2.57 | 2.78 | -0.25 | -0.12 | -0.03 | 1.622 | 0.723 | 76.18 | 12.4 |
| 10.5 | 2.34 | 1.87 | 2.27 | 0.21 | 0.13 | -0.09 | 1.88 | 2.72 | 2.90 | -0.19 | 0.01 | -0.16 | 1.654 | 0.757 | 80.56 | 13.3 |
| 10.6 | 2.28 | 1.73 | 1.78 | 0.25 | 0.06 | 0.09 | 1.89 | 2.67 | 3.08 | -0.14 | 0.10 | -0.46 | 1.600 | 0.795 | 85.46 | 13.7 |
| 10.7 | 2.25 | 1.58 | 1.81 | 0.23 | -0.01 | 0.20 | 1.99 | 2.62 | 2.64 | 0.05 | 0.10 | -0.18 | 1.571 | 0.769 | 83.43 | 13.0 |
| 10.8 | 2.14 | 1.59 | 1.64 | 0.23 | 0.03 | 0.06 | 2.04 | 2.47 | 2.63 | 0.01 | 0.16 | 0.01 | 1.543 | 0.770 | 84.30 | 12.8 |
| 10.9 | 2.38 | 1.53 | 1.96 | 0.18 | -0.03 | 0.11 | 1.99 | 2.38 | 2.44 | 0.03 | 0.15 | -0.22 | 1.574 | 0.721 | 79.70 | 12.1 |
| 11.0 | 2.52 | 1.53 | 2.08 | 0.30 | -0.10 | 0.23 | 2.36 | 2.36 | 2.53 | 0.05 | 0.06 | -0.29 | 1.614 | 0.748 | 83.45 | 13.0 |
| 11.1 | 2.35 | 1.68 | 1.95 | 0.18 | 0.05 | 0.21 | 2.10 | 2.22 | 2.53 | 0.09 | 0.07 | -0.01 | 1.585 | 0.720 | 80.97 | 12.1 |
| 11.2 | 2.28 | 1.68 | 1.97 | 0.11 | -0.18 | 0.27 | 2.29 | 2.03 | 2.40 | 0.20 | 0.17 | 0.03 | 1.576 | 0.711 | 80.71 | 11.8 |
| 11.3 | 2.37 | 1.74 | 2.09 | 0.08 | -0.01 | 0.09 | 2.38 | 2.11 | 2.68 | 0.08 | 0.02 | -0.05 | 1.616 | 0.739 | 84.61 | 12.6 |
| 11.4 | 2.47 | 1.89 | 1.87 | 0.02 | -0.01 | 0.34 | 2.45 | 2.02 | 2.75 | 0.01 | 0.00 | -0.14 | 1.621 | 0.743 | 85.82 | 12.8 |
| 11.5 | 2.39 | 2.14 | 1.97 | 0.11 | -0.02 | 0.23 | 2.72 | 2.24 | 2.49 | 0.09 | 0.23 | 0.03 | 1.652 | 0.751 | 87.57 | 13.0 |
| 11.6 | 2.17 | 1.88 | 1.87 | -0.03 | -0.13 | 0.21 | 2.74 | 2.33 | 2.70 | 0.01 | 0.10 | 0.03 | 1.617 | 0.801 | 94.12 | 13.7 |
| 11.7 | 2.16 | 2.00 | 1.96 | 0.24 | -0.08 | 0.20 | 2.90 | 2.40 | 2.49 | 0.02 | 0.20 | 0.16 | 1.635 | 0.794 | 94.20 | 13.6 |
| 11.8 | 1.96 | 1.85 | 2.05 | 0.08 | -0.28 | 0.14 | 2.96 | 2.41 | 2.69 | 0.15 | -0.08 | -0.07 | 1.625 | 0.827 | 98.92 | 14.2 |
| 11.9 | 1.81 | 1.85 | 1.90 | 0.15 | -0.06 | 0.32 | 2.72 | 2.58 | 2.82 | 0.25 | -0.02 | 0.28 | 1.601 | 0.844 | 101.81 | 14.4 |
| 12.0 | 1.56 | 1.74 | 1.92 | -0.08 | -0.12 | 0.05 | 2.88 | 2.24 | 2.97 | 0.20 | 0.00 | 0.24 | 1.573 | 0.857 | 104.28 | 14.4 |
| 12.1 | 1.84 | 2.05 | 1.88 | -0.09 | -0.14 | 0.16 | 2.62 | 2.49 | 3.05 | 0.02 | 0.08 | 0.07 | 1.621 | 0.839 | 102.94 | 14.4 |
| 12.2 | 1.54 | 1.78 | 1.29 | 0.04 | -0.14 | 0.15 | 2.68 | 2.47 | 3.00 | 0.08 | -0.09 | 0.07 | 1.527 | 0.890 | 110.09 | 15.0 |
| 12.3 | 1.52 | 1.74 | 1.61 | -0.05 | -0.12 | 0.07 | 2.57 | 2.59 | 2.81 | 0.10 | -0.01 | 0.17 | 1.539 | 0.862 | 107.52 | 14.4 |
| 12.4 | 1.73 | 1.72 | 1.54 | 0.01 | -0.14 | 0.09 | 2.71 | 2.77 | 3.02 | 0.16 | -0.01 | 0.13 | 1.573 | 0.900 | 113.16 | 15.3 |
| 12.5 | 1.39 | 1.63 | 1.11 | -0.16 | -0.06 | 0.02 | 2.84 | 2.74 | 3.08 | -0.07 | -0.07 | 0.20 | 1.513 | 0.954 | 120.88 | 16.3 |
| 12.6 | 1.38 | 1.48 | 0.89 | -0.04 | -0.12 | 0.03 | 2.76 | 2.48 | 2.87 | 0.11 | -0.14 | 0.18 | 1.454 | 0.929 | 118.69 | 15.6 |
| 12.7 | 1.42 | 1.75 | 0.96 | -0.13 | -0.03 | -0.03 | 2.36 | 2.39 | 2.41 | 0.01 | -0.09 | 0.22 | 1.437 | 0.830 | 106.78 | 13.4 |
| 12.8 | 1.58 | 1.55 | 1.20 | -0.12 | -0.04 | 0.06 | 2.65 | 2.52 | 2.51 | 0.05 | -0.16 | 0.01 | 1.480 | 0.865 | 112.21 | 14.2 |
| 12.9 | 1.44 | 1.74 | 1.23 | -0.13 | 0.11 | 0.03 | 2.78 | 2.61 | 2.47 | 0.01 | -0.10 | 0.22 | 1.496 | 0.875 | 114.35 | 14.5 |
| 13.0 | 1.44 | 1.67 | 1.27 | -0.13 | -0.06 | -0.09 | 2.75 | 2.79 | 2.46 | -0.07 | -0.03 | 0.13 | 1.500 | 0.889 | 117.12 | 14.8 |
| 13.1 | 1.24 | 1.66 | 1.26 | -0.07 | 0.06 | -0.02 | 2.85 | 2.92 | 2.54 | 0.01 | -0.01 | 0.10 | 1.497 | 0.925 | 122.79 | 15.6 |
| 13.2 | 1.17 | 1.44 | 1.32 | -0.05 | -0.12 | -0.08 | 2.74 | 3.08 | 2.59 | -0.08 | -0.04 | 0.07 | 1.483 | 0.944 | 126.34 | 16.0 |
| 13.3 | 1.18 | 1.09 | 1.18 | 0.05 | 0.03 | -0.21 | 2.82 | 3.00 | 2.78 | 0.05 | -0.22 | 0.04 | 1.456 | 0.985 | 132.74 | 16.8 |
| 13.4 | 0.90 | 0.98 | 0.81 | -0.08 | -0.01 | 0.00 | 2.87 | 2.82 | 2.95 | 0.08 | -0.04 | -0.05 | 1.399 | 1.030 | 139.89 | 17.9 |
| 13.5 | 0.88 | 1.03 | 0.78 | -0.15 | -0.08 | -0.02 | 2.80 | 2.87 | 2.55 | -0.01 | -0.07 | 0.02 | 1.375 | 0.997 | 136.43 | 17.2 |
| 13.6 | 0.65 | 0.64 | 0.88 | 0.00 | -0.01 | -0.10 | 2.61 | 2.81 | 2.54 | -0.23 | -0.05 | 0.03 | 1.318 | 1.006 | 138.73 | 17.4 |
| 13.7 | 0.78 | 0.64 | 0.69 | 0.04 | 0.09 | 0.04 | 2.61 | 2.51 | 2.47 | -0.08 | -0.05 | 0.07 | 1.291 | 0.980 | 136.02 | 16.8 |
| 13.8 | 0.52 | 0.71 | 0.64 | 0.08 | 0.02 | -0.03 | 2.45 | 2.20 | 2.43 | -0.10 | -0.11 | 0.12 | 1.237 | 0.954 | 133.37 | 16.3 |
| 13.9 | 0.61 | 0.86 | 0.57 | 0.05 | 0.10 | -0.01 | 2.44 | 2.24 | 2.32 | 0.03 | -0.12 | 0.06 | 1.247 | 0.936 | 131.91 | 15.9 |
| 14.0 | 0.83 | 0.97 | 0.55 | 0.17 | 0.22 | 0.04 | 2.36 | 2.40 | 2.06 | 0.03 | 0.07 | 0.18 | 1.263 | 0.901 | 127.87 | 15.1 |
| 14.1 | 0.60 | 0.76 | 0.89 | 0.07 | 0.00 | -0.12 | 2.37 | 2.50 | 2.06 | 0.06 | 0.03 | 0.19 | 1.260 | 0.916 | 130.90 | 15.3 |
| 14.2 | 0.59 | 0.78 | 0.95 | 0.03 | 0.14 | -0.18 | 2.19 | 2.42 | 2.17 | -0.01 | 0.07 | 0.12 | 1.258 | 0.899 | 129.40 | 14.9 |
| 14.3 | 0.72 | 0.73 | 0.79 | -0.01 | -0.10 | -0.18 | 2.14 | 2.18 | 2.18 | -0.01 | 0.04 | 0.07 | 1.233 | 0.879 | 127.44 | 14.4 |
| 14.4 | 0.57 | 0.88 | 0.80 | 0.07 | 0.04 | -0.17 | 2.25 | 2.27 | 2.37 | -0.02 | 0.01 | -0.01 | 1.259 | 0.912 | 133.17 | 15.3 |
| 14.5 | 0.50 | 0.78 | 0.82 | 0.01 | 0.09 | -0.17 | 2.15 | 2.36 | 2.19 | -0.05 | 0.03 | 0.04 | 1.232 | 0.906 | 133.09 | 15.2 |
| 14.6 | 0.65 | 0.60 | 0.75 | 0.12 | 0.08 | -0.12 | 2.00 | 2.13 | 2.17 | 0.05 | -0.02 | -0.01 | 1.197 | 0.876 | 129.61 | 14.5 |
| 14.7 | 0.62 | 0.95 | 0.87 | 0.05 | 0.06 | -0.13 | 2.04 | 2.12 | 2.11 | 0.07 | 0.04 | -0.01 | 1.236 | 0.845 | 125.95 | 13.6 |
| 14.8 | 0.64 | 0.66 | 0.90 | -0.02 | 0.13 | -0.12 | 2.04 | 2.30 | 2.11 | 0.15 | 0.09 | -0.05 | 1.225 | 0.877 | 131.63 | 14.4 |
| 14.9 | 0.64 | 0.79 | 0.76 | 0.01 | 0.02 | -0.09 | 1.86 | 2.22 | 2.17 | -0.04 | 0.10 | -0.06 | 1.213 | 0.859 | 129.79 | 13.9 |
| 15.0 | 0.74 | 0.71 | 0.81 | 0.01 | 0.02 | -0.08 | 1.96 | 2.29 | 2.12 | 0.13 | 0.15 | -0.10 | 1.225 | 0.866 | 131.70 | 14.0 |
| 15.5 | 0.73 | 0.69 | 0.63 | -0.02 | -0.04 | -0.06 | 1.87 | 1.89 | 2.03 | 0.03 | -0.07 | -0.08 | 1.168 | 0.825 | 129.61 | 13.2 |
| 16.0 | 0.67 | 0.65 | 0.37 | 0.07 | 0.00 | 0.07 | 1.99 | 2.03 | 1.91 | 0.05 | 0.00 | -0.04 | 1.145 | 0.864 | 140.17 | 14.5 |
| 16.5 | 0.65 | 0.49 | 0.50 | -0.12 | -0.04 | 0.01 | 1.89 | 1.91 | 1.83 | 0.00 | -0.03 | -0.04 | 1.119 | 0.839 | 140.30 | 13.9 |
| 17.0 | 0.43 | 0.52 | 0.43 | -0.11 | 0.06 | 0.08 | 1.81 | 1.84 | 1.77 | -0.01 | -0.01 | -0.04 | 1.079 | 0.838 | 144.43 | 14.2 |
| 17.5 | 0.34 | 0.30 | 0.40 | -0.01 | -0.05 | 0.08 | 1.77 | 1.83 | 1.64 | 0.03 | 0.05 | -0.02 | 1.031 | 0.847 | 150.28 | 14.8 |
| 18.0 | 0.37 | 0.21 | 0.37 | 0.03 | 0.07 | 0.05 | 1.66 | 1.58 | 1.50 | -0.02 | 0.04 | 0.08 | 0.982 | 0.805 | 146.79 | 14.2 |
| 18.5 | 0.41 | 0.26 | 0.35 | 0.08 | -0.03 | 0.00 | 1.60 | 1.47 | 1.54 | -0.05 | -0.02 | 0.00 | 0.979 | 0.785 | 147.20 | 13.6 |
| 19.0 | 0.32 | 0.30 | 0.23 | -0.05 | 0.01 | 0.09 | 1.52 | 1.36 | 1.52 | 0.07 | -0.05 | 0.07 | 0.942 | 0.778 | 149.81 | 13.9 |
| 19.5 | 0.21 | 0.39 | 0.26 | 0.05 | -0.08 | 0.09 | 1.50 | 1.34 | 1.30 | -0.07 | 0.00 | 0.00 | 0.921 | 0.749 | 148.00 | 13.4 |
| 20.0 | 0.20 | 0.23 | 0.22 | 0.00 | -0.02 | -0.05 | 1.30 | 1.26 | 1.25 | 0.01 | -0.03 | 0.05 | 0.868 | 0.732 | 148.46 | 13.8 |
| 20.5 | 0.19 | 0.23 | 0.44 | 0.02 | 0.02 | 0.01 | 1.22 | 1.09 | 1.07 | -0.01 | 0.07 | -0.03 | 0.851 | 0.662 | 137.57 | 12.0 |
| 21.0 | 0.24 | 0.23 | 0.44 | 0.02 | -0.04 | -0.07 | 1.16 | 1.06 | 1.05 | 0.02 | 0.00 | -0.04 | 0.847 | 0.644 | 137.01 | 11.6 |
| 21.5 | 0.30 | 0.35 | 0.49 | -0.04 | 0.01 | 0.01 | 1.01 | 1.00 | 1.04 | -0.03 | -0.01 | 0.01 | 0.856 | 0.594 | 129.49 | 9.9 |
| 22.0 | 0.40 | 0.39 | 0.40 | 0.01 | 0.04 | -0.03 | 1.06 | 1.04 | 1.09 | 0.04 | 0.00 | 0.01 | 0.875 | 0.608 | 135.54 | 9.9 |
| 22.5 | 0.62 | 0.62 | 0.73 | 0.00 | 0.08 | 0.06 | 0.96 | 1.08 | 1.00 | -0.02 | 0.01 | 0.00 | 0.965 | 0.526 | 119.87 | 6.8 |
| 23.0 | 0.20 | 0.12 | 0.42 | -0.16 | 0.02 | 0.04 | 1.34 | 1.89 | 1.72 | 0.05 | -0.02 | -0.31 | 0.979 | 0.844 | 196.68 | 15.3 |
| 23.5 | -0.27 | -0.09 | -0.10 | 0.02 | -0.04 | -0.05 | 1.26 | 1.23 | 1.30 | 0.04 | 0.19 | 0.00 | 0.749 | 0.844 | 200.94 | 20.6 |
| 24.0 | -0.09 | -0.13 | -0.22 | 0.01 | -0.07 | -0.01 | 0.93 | 0.92 | 0.99 | 0.03 | 0.09 | -0.02 | 0.636 | 0.743 | 180.81 | 21.2 |
| 24.5 | 0.01 | -0.04 | 0.00 | -0.04 | 0.02 | 0.00 | 0.76 | 0.72 | 0.73 | 0.02 | -0.01 | -0.03 | 0.602 | 0.608 | 151.07 | 18.0 |

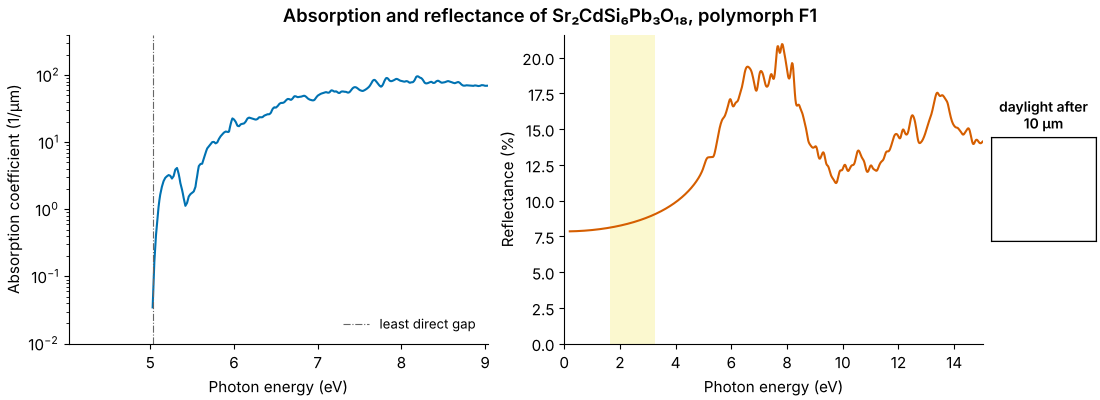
Ordering F1-1 (P-1). The absorption coefficient of the mean permittivity (left), and the reflectance face on as a mean over polarisations, smoothed by 0.05 eV (middle), moved up by 0.81 eV to HSE06's gap. Yellow marks the visible range. The square is the colour of daylight after 10 µm of the crystal, with no loss to reflection.

Daylight that has passed 10 µm of the crystal has the CIELAB coordinates L* 100, a* 0, b* 0, which is colourless. With no shift it has L* 100, a* 0, b* 0, which is colourless. Daylight and the eye are the CIE's standards, D65 and the observer of 1931.

These are the most prominent peaks of the mean ε₂ between bands below 15 eV, after smoothing by 0.1 eV. The shares are those of the transitions within 0.25 eV of each, by the shells on which they start and end.

| Energy (eV) | ε₂ | Largest shares |
| --- | --- | --- |
| 7.80 | 4.08 | O p → Pb p 41% and O p → O p 19% |
| 13.30 | 2.86 | O p → Sr d 24%, O p → O p 20% and O p → Si p 9% |

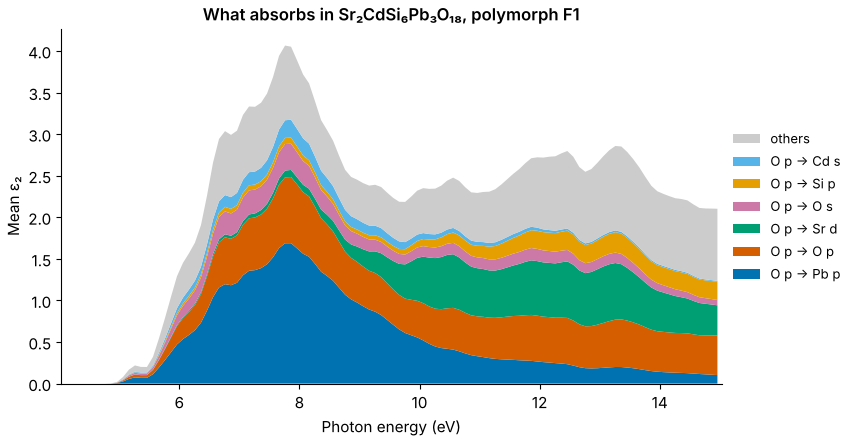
Ordering F1-1 (P-1). The mean ε₂, moved up by 0.81 eV to HSE06's gap, smoothed by 0.1 eV and split by the shells on which its transitions start and end. The shares are those at the coarser mesh's points, by the states' weights in the atoms' spheres.

#### Energy loss and films

A fast electron loses energy in proportion to −Im(1/ε), which peaks at a plasmon, where ε₁ passes through zero. A peak at which ε₁ stays far from zero comes from transitions between bands, and the main plasmon can lie above the range shown. Local fields, which are left out, move such peaks, and transitions above 30 eV count here only by their static part. The curve is highest near the end of its range, and isn't reliable there, since local fields can damp such a rise strongly and the calculated bands are running out.

A free-standing film of thickness d passes the share |(1 − r²) e^(iδ) / (1 − r² e^(2iδ))|² of the light, with r = (√ε − 1)/(√ε + 1) and δ = 2π √ε d/λ. The table gives it in %, for the mean permittivity.

| Wavelength (nm) | 50 nm | 200 nm | 1000 nm |
| --- | --- | --- | --- |
| 193 | 18.0 | 0.4 | 0.0 |
| 248 | 86.9 | 66.2 | 77.6 |
| 355 | 69.1 | 94.8 | 69.9 |
| 405 | 70.4 | 89.7 | 93.5 |
| 486 | 74.2 | 71.0 | 71.1 |
| 589 | 79.0 | 85.4 | 93.1 |
| 656 | 81.6 | 96.5 | 72.0 |
| 1064 | 91.3 | 78.3 | 76.5 |
| 1550 | 95.5 | 73.1 | 80.4 |
| 2500 | 98.2 | 81.6 | 74.1 |

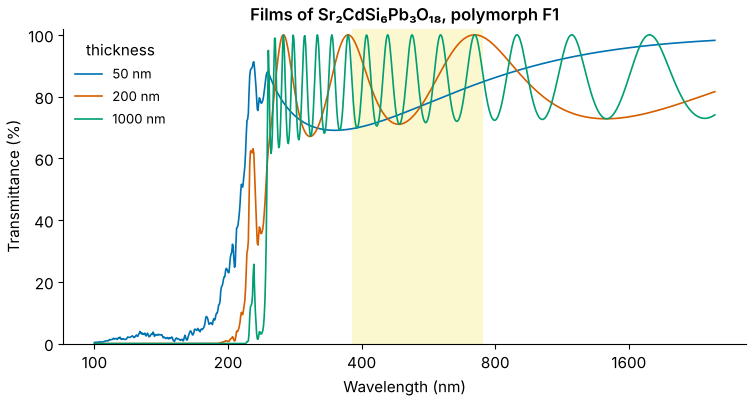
Ordering F1-1 (P-1). The transmittance of free-standing films of fine grains, with their interference fringes, moved up by 0.81 eV to HSE06's gap. Yellow marks the visible range.

#### Refractive index

Under the gap the principal indices are the roots of the tensor's eigenvalues, and the birefringence is the greatest less the least. The lattice's part, which lowers the index in the infrared, is left out.

| Wavelength (nm) | Least | Middle | Greatest | Mean | Birefringence |
| --- | --- | --- | --- | --- | --- |
| 355 | 1.860 | 1.872 | 1.896 | 1.876 | 0.036 |
| 405 | 1.835 | 1.845 | 1.868 | 1.849 | 0.033 |
| 486 | 1.812 | 1.820 | 1.843 | 1.825 | 0.031 |
| 589 | 1.797 | 1.804 | 1.826 | 1.809 | 0.029 |
| 656 | 1.791 | 1.798 | 1.820 | 1.803 | 0.029 |
| 1064 | 1.776 | 1.782 | 1.804 | 1.787 | 0.028 |
| 1550 | 1.771 | 1.777 | 1.799 | 1.782 | 0.027 |
| 2500 | 1.769 | 1.775 | 1.796 | 1.780 | 0.027 |
| 5000 | 1.768 | 1.773 | 1.795 | 1.779 | 0.027 |

The Abbe number is (n₅₈₉ − 1)/(n₄₈₆ − n₆₅₆) = 0.8090/0.02234 = 36. Infrared phonons and excitons, which are missing, would both lower it.

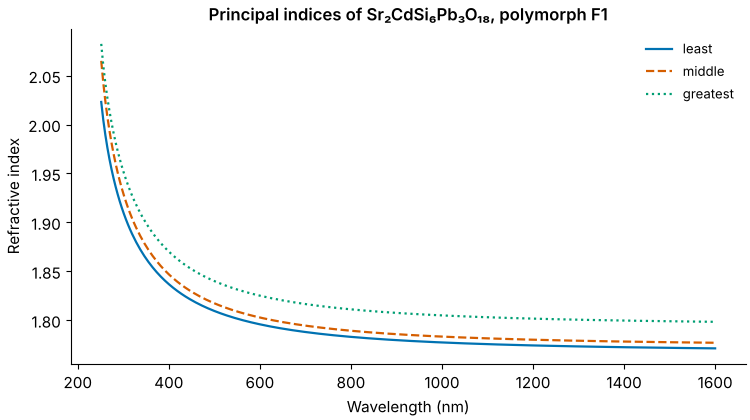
Ordering F1-1 (P-1). The three principal refractive indices where the crystal doesn't absorb by direct transitions, moved up by 0.81 eV to HSE06's gap. The lattice's part is left out.

Up to 3.77 eV the mean permittivity fits Sellmeier's form n² = 1.8660 + 1.2962 λ²/(λ² − 0.02719), with λ in µm, and misses by 2.0e-04 as a root mean square. From it come the group index, n − λ dn/dλ, and the dispersion of the group velocity, λ³/(2πc²) d²n/dλ². The lattice's part, which turns the dispersion negative in the infrared, is left out.

| Wavelength (nm) | Index | Group index | Dispersion (fs²/mm) |
| --- | --- | --- | --- |
| 355 | 1.876 | 2.118 | 605 |
| 405 | 1.849 | 2.016 | 444 |
| 486 | 1.825 | 1.930 | 311 |
| 589 | 1.809 | 1.875 | 228 |
| 656 | 1.803 | 1.854 | 195 |
| 1064 | 1.787 | 1.806 | 106 |
| 1550 | 1.782 | 1.791 | 70 |
| 2500 | 1.780 | 1.783 | 43 |

#### Excitons

The gap is indirect, so this is the exciton between the two band edges, and not the one that light makes directly. The band structure's run gave the edges' curvatures along x, y and z, as inverse masses in units of the free electron's: 0.084, 0.026, 0.152 for holes and 0.509, 0.357, 1.087 for electrons. Their means are 0.087 and 0.651, so the reduced mass is μ = 1/(0.087 + 0.651) = 1.354. With the electronic permittivity ε = 3.16, the hydrogen model binds an exciton by 13.606 eV × μ/ε² = 1843 meV, at a radius of 0.529 Å × ε/μ = 1.2 Å. That radius is under 8 Å, the least at which the model is trusted here, so the number only says that the exciton is tightly bound.

#### Error bars

Each value was found again from the coarser mesh's spectrum, and with the gap raised by its own error bar. Its error bar is the root of the sum of the two changes' squares. That covers the sampling of the Brillouin zone alone, and not along a₃, where both meshes have the same count. The last column has each value with r²SCAN+rVV10's own gap, and so shows how much it hangs on the functional. Neither covers excitons, local fields or the lattice's motion.

|  | Finer mesh | Coarser mesh | Gap raised by its error bar | ± | With no shift |
| --- | --- | --- | --- | --- | --- |
| Mean electronic permittivity after the shift | 3.162 | 3.164 | 3.146 | 0.016 | 3.348 |
| Least principal permittivity | 3.124 | 3.124 | 3.108 | 0.016 | 3.303 |
| Greatest principal permittivity | 3.219 | 3.224 | 3.202 | 0.017 | 3.413 |
| Mean index at 589 nm | 1.8090 | 1.8096 | 1.8037 | 0.0054 | 1.8719 |
| Birefringence at 589 nm without local fields | 0.0294 | 0.0309 | 0.0290 | 0.0015 | 0.0337 |
| Abbe number | 36.2 | 36.1 | 37.1 | 0.9 | 27.5 |
| Energy at which absorption first reaches 1 per µm (eV) | 5.096 | 5.095 | 5.173 | 0.077 | 4.292 |
| Absorption 0.5 eV above the least direct gap (1/µm) | 1.99 | 1.62 | 2.01 | 0.36 | 1.61 |
| Absorption 1 eV above the least direct gap (1/µm) | 19.06 | 21.49 | 19.31 | 2.44 | 16.30 |
| Reflectance at 589 nm (%) | 8.30 | 8.30 | 8.22 | 0.08 | 9.22 |

The error bar of HSE06's gaps is the 0.0778 eV between its two meshes, and covers the mesh alone.

### Ordering F1-7 (P1)

#### Set-up

The cell has 60 atoms, and these vectors in Å, which fix the axes x, y and z and all fractional coordinates: a₁ = (8.4392, 0.0057, 0.0025); a₂ = (-1.7064, 9.4995, -0.0071); a₃ = (-0.0327, -3.3462, 10.3362). The ground state is that of r²SCAN+rVV10 in VASP, at 600 eV on a 2×2×2 mesh, with 424 valence electrons.

```
       N       E                     dE             d eps       ncg     rms          rms(c)
DAV:   1    -0.925158547482E+03   -0.92516E+03   -0.11782E+01  6064   0.172E+01    0.195E+01
DAV:   2    -0.925130055947E+03    0.28492E-01   -0.77495E-01  7416   0.408E+00    0.123E+01
DAV:   3    -0.925125959334E+03    0.40966E-02   -0.42081E-01  7184   0.245E+00    0.235E+00
DAV:   4    -0.925102969925E+03    0.22989E-01   -0.12474E-01  7616   0.166E+00    0.116E+00
DAV:   5    -0.925103552928E+03   -0.58300E-03   -0.10067E-02  7272   0.400E-01    0.186E-01
DAV:   6    -0.925103431094E+03    0.12183E-03   -0.83371E-04  7840   0.148E-01    0.131E-01
DAV:   7    -0.925103455316E+03   -0.24222E-04   -0.38367E-04  7312   0.827E-02    0.737E-02
DAV:   8    -0.925103434935E+03    0.20381E-04   -0.50120E-05  3672   0.565E-02    0.546E-02
DAV:   9    -0.925103448011E+03   -0.13076E-04   -0.17179E-04  5704   0.392E-02
   1 F= -.92510345E+03 E0= -.92510345E+03  d E =-.103982E-26
```

Its density was then held while many empty bands were found on other meshes. ε₂ is the sum of the squared dipoles of all the vertical transitions at each energy, integrated by tetrahedra, and ε₁ follows from it by the Kramers–Kronig relation. This treats electrons and holes as independent, so it has no excitons, no local fields and no transitions that need a phonon. These are the optical run's main settings.

```
ENCUT = 600
NBANDS = 447
ISMEAR = -5
SIGMA = 0.03
METAGGA = R2SCAN
LUSE_VDW = True
BPARAM = 11.95
CPARAM = 0.0093
ICHARG = 11
LOPTICS = True
OMEGAMAX = 120
NEDOS = 12001
CSHIFT = 1e-06
```

#### Convergence

On the 2×2×2 mesh VASP's real part begins with the static tensor:

```
  frequency dependent      REAL DIELECTRIC FUNCTION (independent particle, no local field effects) density-density
     E(ev)        X           Y           Z          XY          YZ          ZX
    0.000000    3.428966    3.334680    3.335138    0.011872    0.001487    0.000856
```

On the 3×3×2 mesh VASP's real part begins with the static tensor:

```
  frequency dependent      REAL DIELECTRIC FUNCTION (independent particle, no local field effects) density-density
     E(ev)        X           Y           Z          XY          YZ          ZX
    0.000000    3.424746    3.336066    3.336983    0.011825    0.001687    0.001002
```

| Mesh | Distinct points | Bands | Complete to (eV) | Least direct gap (eV) | ε₁(0) along x | Along y | Along z | Mean |
| --- | --- | --- | --- | --- | --- | --- | --- | --- |
| 2×2×2 | 8 | 448 | 23.64 | 3.895 | 3.429 | 3.335 | 3.335 | 3.366 |
| 3×3×2 | 10 | 448 | 23.66 | 3.941 | 3.425 | 3.336 | 3.337 | 3.366 |

A run is complete up to its top band's lowest level, measured from the valence top. VASP rounds the number of bands up to suit its processors, so two meshes can have unlike numbers. The finer mesh is the one used from here on. As a check, the static limit was also summed directly from the dipoles at the mesh's points, as ε = 1 + (8π e²/V) Σ w r²/ΔE, where r² is the squared dipole as a mean over x, y and z, with e² = 14.400 eV Å, V = 828.55 Å³ and w each point's weight with its spins. That gives 3.364, against 3.366 from VASP. Up to 21 eV, where both runs are complete, this sum is 3.187 on the coarser mesh and 3.184 on the finer. The table shows how this sum and the oscillator strengths build up with the transitions' energy.

| Up to (eV) | ε₁(0) so far | Electrons' worth of strength |
| --- | --- | --- |
| 4 | 1.001 | 0.01 |
| 5 | 1.056 | 0.73 |
| 6 | 1.291 | 5.07 |
| 7 | 1.617 | 13.40 |
| 8 | 1.886 | 22.34 |
| 9 | 2.058 | 29.84 |
| 10 | 2.221 | 38.65 |
| 11 | 2.376 | 48.94 |
| 12 | 2.528 | 61.01 |
| 14 | 2.769 | 85.25 |
| 16 | 2.936 | 107.73 |
| 18 | 3.061 | 129.32 |
| 20 | 3.149 | 148.23 |
| 22 | 3.216 | 166.00 |
| 24 | 3.277 | 185.21 |
| 26 | 3.316 | 199.92 |
| 28 | 3.332 | 206.80 |
| 30 | 3.340 | 210.53 |
| all | 3.364 | 227.83 |

A complete set of bands would give about the cell's 424 electrons, so 196 are missing, all in transitions above 23.66 eV. One electron's strength at the energy ΔE adds (4π e² ħ²/mV)/ΔE² = 1.66 eV²/ΔE² to the static permittivity. So the permittivity here is too low, by at most 196 × 1.66/23.66² = 0.58, and by less as far as those transitions lie higher.

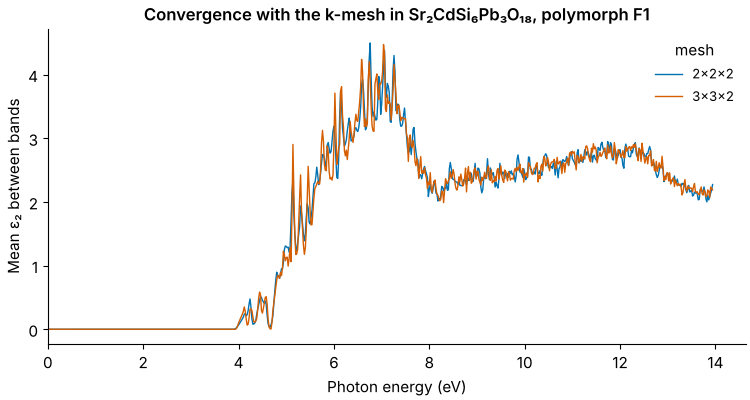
Ordering F1-7 (P1). The mean ε₂ of transitions between bands on each k-mesh, as calculated, with no shift and no further smoothing.

#### The gap

The band edges were sought on the finer mesh and in a further run at the held density, at Γ and at the band edges' own points. These are VASP's levels in eV round the gap, where the edges and the least direct gap lie.

```
 k-point     2 :       0.3333   -0.3333    0.3333
  band No.  band energies     occupation
    211       2.8963      2.00000
    212       3.2005      2.00000
    213       7.2025      0.00000
    214       7.4509      0.00000
 k-point     1 :       0.3333    0.0000    0.5000
  band No.  band energies     occupation
    211       2.9177      2.00000
    212       3.1943      2.00000
    213       7.1355      0.00000
    214       7.4355      0.00000
```

So r²SCAN+rVV10 has the valence top at (0.333, -0.333, 0.333) and the conduction bottom at (0.333, 0, 0.5), and its gap is 7.1355 − 3.2005 = 3.935 eV. The least direct gap is 3.941 eV, at (0.333, 0, 0.5).

A semilocal functional tends to make gaps too narrow, so the levels were calculated again in the hybrid HSE06. A gap needs fewer k-points than a spectrum does. It was run at 500 eV on a 2×2×2 mesh, with the band edges' own points added at no weight where the mesh lacks them. r²SCAN was run first with the same settings and no rVV10, to give the starting orbitals and a gap to compare with.

```
 k-point     8 :       0.5000    0.5000    0.5000
  band No.  band energies     occupation
    211       2.9325      2.00000
    212       3.2162      2.00000
    213       7.2533      0.00000
    214       7.4290      0.00000
 k-point     6 :       0.5000    0.0000    0.5000
  band No.  band energies     occupation
    211       2.9511      2.00000
    212       3.2111      2.00000
    213       7.1679      0.00000
    214       7.4950      0.00000
```

Its gap is 7.1679 − 3.2162 = 3.952 eV, and its least direct gap among these few points 3.957 eV. The hybrid then took these settings and cycles.

```
ENCUT = 500
NBANDS = 232
GGA = PE
LHFCALC = True
HFSCREEN = 0.20787
PRECFOCK = Fast
```

```
       N       E                     dE             d eps       ncg     rms          rms(c)
DAV:   1    -0.536991722140E+03   -0.53699E+03   -0.18138E+01  7248   0.337E+01    0.839E+00
DAV:   2    -0.536893095241E+03    0.98627E-01   -0.89363E-01  7984   0.634E+00    0.974E+00
DAV:   3    -0.536749174264E+03    0.14392E+00   -0.21226E-01  7672   0.426E+00    0.852E+00
DAV:   4    -0.536699736585E+03    0.49438E-01   -0.93482E-02  7952   0.248E+00    0.696E+00
DAV:   5    -0.536681959074E+03    0.17778E-01   -0.26319E-02  4832   0.136E+00    0.531E+00
DAV:   6    -0.536675011919E+03    0.69472E-02   -0.11211E-02  4680   0.774E-01    0.415E+00
DAV:   7    -0.536672412032E+03    0.25999E-02   -0.54175E-03  4176   0.478E-01    0.320E+00
DAV:   8    -0.536671341319E+03    0.10707E-02   -0.18847E-03  3168   0.304E-01    0.245E+00
DAV:   9    -0.536670909639E+03    0.43168E-03   -0.12051E-03  2656   0.242E-01
   1 F= -.53667091E+03 E0= -.53667091E+03  d E =-.208429E-39
```

These are its levels at every point that was run.

```
 k-point     1 :       0.0000    0.0000    0.0000
  band No.  band energies     occupation
    211       2.2809      2.00000
    212       2.6372      2.00000
    213       7.5846      0.00000
    214       7.7468      0.00000
 k-point     2 :       0.5000    0.0000    0.0000
  band No.  band energies     occupation
    211       2.3183      2.00000
    212       2.6234      2.00000
    213       7.7070      0.00000
    214       7.7233      0.00000
 k-point     3 :       0.0000    0.5000    0.0000
  band No.  band energies     occupation
    211       2.2684      2.00000
    212       2.6377      2.00000
    213       7.6122      0.00000
    214       7.6577      0.00000
 k-point     4 :       0.5000    0.5000    0.0000
  band No.  band energies     occupation
    211       2.3210      2.00000
    212       2.6192      2.00000
    213       7.7134      0.00000
    214       7.7866      0.00000
 k-point     5 :       0.0000    0.0000    0.5000
  band No.  band energies     occupation
    211       2.2947      2.00000
    212       2.6260      2.00000
    213       7.6063      0.00000
    214       7.7445      0.00000
 k-point     6 :       0.5000    0.0000    0.5000
  band No.  band energies     occupation
    211       2.3573      2.00000
    212       2.6313      2.00000
    213       7.3910      0.00000
    214       7.7239      0.00000
 k-point     7 :       0.0000    0.5000    0.5000
  band No.  band energies     occupation
    211       2.2853      2.00000
    212       2.6360      2.00000
    213       7.6072      0.00000
    214       7.8097      0.00000
 k-point     8 :       0.5000    0.5000    0.5000
  band No.  band energies     occupation
    211       2.3412      2.00000
    212       2.6361      2.00000
    213       7.4774      0.00000
    214       7.6491      0.00000
 k-point     9 :       0.3333   -0.3333    0.3333
  band No.  band energies     occupation
    211       2.3219      2.00000
    212       2.6368      2.00000
    213       7.4966      0.00000
    214       7.7487      0.00000
 k-point    10 :       0.3333    0.0000    0.3333
  band No.  band energies     occupation
    211       2.3327      2.00000
    212       2.6346      2.00000
    213       7.4507      0.00000
    214       7.7738      0.00000
```

The valence top lies at (0, 0.5, 0) and the conduction bottom at (0.5, 0, 0.5), so the gap is 7.3910 − 2.6377 = 4.753 eV. Among these points the least direct gap is 4.760 eV, at (0.5, 0, 0.5). At the same settings the hybrid thus changes the gap by +0.802 eV. Those settings, with no rVV10, a lower cutoff and fewer points, take the gap from r²SCAN+rVV10's 3.935 to 3.952 eV, which no error bar here covers. Against the gap of the spectrum's own bands, HSE06's lies 4.7533 − 3.9350 = 0.8183 eV higher. Moving all their empty levels up by that puts their least direct gap at 3.941 + 0.818 = 4.76 eV.

For an error bar both were run again on a 1×1×1 mesh. First r²SCAN, then HSE06:

```
 k-point     2 :       0.3333   -0.3333    0.3333
  band No.  band energies     occupation
    211       2.8997      2.00000
    212       3.2058      2.00000
    213       7.2757      0.00000
    214       7.5231      0.00000
 k-point     3 :       0.3333    0.0000    0.3333
  band No.  band energies     occupation
    211       2.9119      2.00000
    212       3.2033      2.00000
    213       7.2266      0.00000
    214       7.5449      0.00000
```

```
 k-point     2 :       0.3333   -0.3333    0.3333
  band No.  band energies     occupation
    211       2.3182      2.00000
    212       2.6354      2.00000
    213       7.4907      0.00000
    214       7.7433      0.00000
 k-point     3 :       0.3333    0.0000    0.3333
  band No.  band energies     occupation
    211       2.3237      2.00000
    212       2.6267      2.00000
    213       7.4459      0.00000
    214       7.7704      0.00000
```

Here the gaps are 7.2266 − 3.2058 = 4.021 eV and 7.4459 − 2.6354 = 4.810 eV, so the hybrid's change is +0.790 eV. HSE06's gaps on the two meshes differ by |4.7533 − 4.8105| = 0.0572 eV.

Heavy atoms' orbitals make up part of the band edges, so r²SCAN was also run with spinors and spin–orbit coupling, self-consistently on a 2×2×1 mesh with the band edges' own points added. These are the edges without the coupling, and then with it, where each level holds one electron.

```
 k-point     5 :       0.3333   -0.3333    0.3333
  band No.  band energies     occupation
    211       2.9122      2.00000
    212       3.2150      2.00000
    213       7.2759      0.00000
    214       7.5236      0.00000
 k-point     6 :       0.3333    0.0000    0.3333
  band No.  band energies     occupation
    211       2.9242      2.00000
    212       3.2125      2.00000
    213       7.2265      0.00000
    214       7.5453      0.00000
```

```
 k-point     5 :       0.3333   -0.3333    0.3333
  band No.  band energies     occupation
    421       2.9020      1.00000
    422       2.9046      1.00000
    423       3.2076      1.00000
    424       3.2096      1.00000
    425       6.9564      0.00000
    426       6.9830      0.00000
    427       7.1663      0.00000
    428       7.1764      0.00000
 k-point     6 :       0.3333    0.0000    0.3333
  band No.  band energies     occupation
    421       2.9140      1.00000
    422       2.9163      1.00000
    423       3.2047      1.00000
    424       3.2073      1.00000
    425       6.9455      0.00000
    426       6.9616      0.00000
    427       7.1881      0.00000
    428       7.2078      0.00000
```

The gap goes from 7.2265 − 3.2150 = 4.011 eV to 6.9455 − 3.2096 = 3.736 eV, a change of -0.276 eV. Added to HSE06's gap, that gives 4.48 eV. The spectrum below leaves the coupling out.

#### Which transitions are allowed

A transition's oscillator strength along an axis is f = ΔE |r|² / (ħ²/2m), with r the dipole between its two states, read from VASP's file WAVEDER. It is added up over degenerate levels, for one spin. ħ²/2m is 3.810 eV Å². Here and below, physical constants are CODATA's. V1 is the highest filled band and C1 the lowest empty one. Here a transition counts as allowed if f reaches 0.05 along some axis, as forbidden if it stays under 0.001, and as weak in between. These are the lowest at the points of the further run, among those from at most the 11 highest filled bands to at most the 7 lowest empty ones, with r²SCAN+rVV10's own energies.

At (0.333, 0, 0.5):

| ΔE (eV) | From | To | r² along x, y, z (Å²) | f along x | f along y | f along z | Kind |
| --- | --- | --- | --- | --- | --- | --- | --- |
| 3.941 | V1 (O p 67% and Pb s 28%) | C1 (Pb p 44%, O p 21% and O s 15%) | 0.0585, 0.0259, 0.0013 | 0.0605 | 0.0268 | 0.0013 | allowed |
| 4.218 | V2 (O p 69% and Pb s 25%) | C1 (Pb p 44%, O p 21% and O s 15%) | 0.0273, 0.0407, 0.0054 | 0.0302 | 0.0451 | 0.0060 | weak |
| 4.241 | V1 (O p 67% and Pb s 28%) | C2 (Pb p 48%, O p 22% and O s 10%) | 0.0118, 0.0162, 0.0001 | 0.0132 | 0.0180 | 0.0002 | weak |
| 4.518 | V2 (O p 69% and Pb s 25%) | C2 (Pb p 48%, O p 22% and O s 10%) | 0.0022, 0.0006, 0.0236 | 0.0026 | 0.0007 | 0.0279 | weak |
| 4.544 | V1 (O p 67% and Pb s 28%) | C3 (Pb p 56% and O p 25%) | 0.0151, 0.0019, 0.0292 | 0.0180 | 0.0022 | 0.0349 | weak |
| 4.607 | V1 (O p 67% and Pb s 28%) | C4 (Pb p 55% and O p 25%) | 0.0159, 0.0074, 0.0269 | 0.0192 | 0.0089 | 0.0325 | weak |
| 4.682 | V3 (O p 73% and Pb s 15%) | C1 (Pb p 44%, O p 21% and O s 15%) | 0.0451, 0.0057, 0.0097 | 0.0554 | 0.0070 | 0.0119 | allowed |
| 4.774 | V4 (O p 76% and Pb s 11%) | C1 (Pb p 44%, O p 21% and O s 15%) | 0.0263, 0.0064, 0.0076 | 0.0329 | 0.0080 | 0.0095 | weak |
| 4.820 | V2 (O p 69% and Pb s 25%) | C3 (Pb p 56% and O p 25%) | 0.0311, 0.0020, 0.0183 | 0.0394 | 0.0025 | 0.0232 | weak |
| 4.825 | V5 (O p 74% and Pb s 20%) | C1 (Pb p 44%, O p 21% and O s 15%) | 0.1459, 0.0114, 0.1181 | 0.1848 | 0.0144 | 0.1495 | allowed |
| 4.846 | V6 (O p 75% and Pb s 18%) | C1 (Pb p 44%, O p 21% and O s 15%) | 0.0134, 0.0024, 0.0512 | 0.0170 | 0.0030 | 0.0651 | allowed |
| 4.884 | V2 (O p 69% and Pb s 25%) | C4 (Pb p 55% and O p 25%) | 0.0039, 0.0030, 0.0077 | 0.0050 | 0.0038 | 0.0098 | weak |

At (0.333, -0.333, 0.333):

| ΔE (eV) | From | To | r² along x, y, z (Å²) | f along x | f along y | f along z | Kind |
| --- | --- | --- | --- | --- | --- | --- | --- |
| 4.002 | V1 (O p 67% and Pb s 28%) | C1 (Pb p 48%, O p 21% and O s 14%) | 0.0473, 0.0241, 0.0085 | 0.0497 | 0.0253 | 0.0090 | weak |
| 4.250 | V1 (O p 67% and Pb s 28%) | C2 (Pb p 51%, O p 23% and O s 11%) | 0.0245, 0.0130, 0.0039 | 0.0274 | 0.0145 | 0.0043 | weak |
| 4.306 | V2 (O p 68% and Pb s 26%) | C1 (Pb p 48%, O p 21% and O s 14%) | 0.0038, 0.0078, 0.0645 | 0.0043 | 0.0088 | 0.0729 | allowed |
| 4.437 | V1 (O p 67% and Pb s 28%) | C3 (Pb p 50%, O p 23% and O s 11%) | 0.0066, 0.0086, 0.0310 | 0.0077 | 0.0100 | 0.0361 | weak |
| 4.536 | V1 (O p 67% and Pb s 28%) | C4 (Pb p 54% and O p 25%) | 0.0113, 0.0133, 0.0437 | 0.0134 | 0.0158 | 0.0520 | allowed |
| 4.555 | V2 (O p 68% and Pb s 26%) | C2 (Pb p 51%, O p 23% and O s 11%) | 0.0311, 0.0129, 0.0107 | 0.0372 | 0.0154 | 0.0128 | weak |
| 4.732 | V3 (O p 73% and Pb s 15%) | C1 (Pb p 48%, O p 21% and O s 14%) | 0.0270, 0.0028, 0.0071 | 0.0335 | 0.0035 | 0.0088 | weak |
| 4.737 | V1 (O p 67% and Pb s 28%) | C5 (Pb p 41%, O p 19%, O s 15% and Cd s 11%) | 0.0550, 0.0353, 0.0069 | 0.0684 | 0.0438 | 0.0086 | allowed |
| 4.741 | V2 (O p 68% and Pb s 26%) | C3 (Pb p 50%, O p 23% and O s 11%) | 0.0015, 0.0055, 0.0288 | 0.0018 | 0.0069 | 0.0358 | weak |
| 4.810 | V4 (O p 76% and Pb s 15%) | C1 (Pb p 48%, O p 21% and O s 14%) | 0.1069, 0.0056, 0.0494 | 0.1350 | 0.0070 | 0.0624 | allowed |
| 4.840 | V2 (O p 68% and Pb s 26%) | C4 (Pb p 54% and O p 25%) | 0.0058, 0.0316, 0.0131 | 0.0073 | 0.0402 | 0.0166 | weak |
| 4.866 | V5 (O p 77% and Pb s 14%) | C1 (Pb p 48%, O p 21% and O s 14%) | 0.0249, 0.0026, 0.0657 | 0.0319 | 0.0033 | 0.0839 | allowed |

At (0.333, 0, 0.333):

| ΔE (eV) | From | To | r² along x, y, z (Å²) | f along x | f along y | f along z | Kind |
| --- | --- | --- | --- | --- | --- | --- | --- |
| 3.953 | V1 (O p 67% and Pb s 28%) | C1 (Pb p 45%, O p 21% and O s 14%) | 0.0526, 0.0317, 0.0081 | 0.0546 | 0.0329 | 0.0084 | allowed |
| 4.243 | V2 (O p 68% and Pb s 26%) | C1 (Pb p 45%, O p 21% and O s 14%) | 0.0238, 0.0373, 0.0265 | 0.0266 | 0.0416 | 0.0295 | weak |
| 4.277 | V1 (O p 67% and Pb s 28%) | C2 (Pb p 50% and O p 23%) | 0.0099, 0.0121, 0.0155 | 0.0111 | 0.0136 | 0.0174 | weak |
| 4.499 | V1 (O p 67% and Pb s 28%) | C3 (Pb p 54% and O p 25%) | 0.0086, 0.0078, 0.0375 | 0.0102 | 0.0092 | 0.0443 | weak |
| 4.566 | V2 (O p 68% and Pb s 26%) | C2 (Pb p 50% and O p 23%) | 0.0022, 0.0074, 0.0161 | 0.0026 | 0.0089 | 0.0193 | weak |
| 4.653 | V1 (O p 67% and Pb s 28%) | C4 (Pb p 54% and O p 24%) | 0.0208, 0.0076, 0.0164 | 0.0254 | 0.0093 | 0.0201 | weak |
| 4.698 | V3 (O p 73% and Pb s 15%) | C1 (Pb p 45%, O p 21% and O s 14%) | 0.0234, 0.0045, 0.0063 | 0.0289 | 0.0055 | 0.0077 | weak |
| 4.754 | V4 (O p 78% and Pb s 12%) | C1 (Pb p 45%, O p 21% and O s 14%) | 0.0956, 0.0067, 0.0174 | 0.1193 | 0.0084 | 0.0217 | allowed |
| 4.789 | V2 (O p 68% and Pb s 26%) | C3 (Pb p 54% and O p 25%) | 0.0174, 0.0055, 0.0253 | 0.0218 | 0.0069 | 0.0319 | weak |
| 4.839 | V5 (O p 72% and Pb s 21%) | C1 (Pb p 45%, O p 21% and O s 14%) | 0.0737, 0.0046, 0.1299 | 0.0936 | 0.0058 | 0.1650 | allowed |
| 4.879 | V6 (O p 78% and Pb s 15%) | C1 (Pb p 45%, O p 21% and O s 14%) | 0.0011, 0.0036, 0.0443 | 0.0014 | 0.0046 | 0.0567 | allowed |
| 4.903 | V1 (O p 67% and Pb s 28%) | C5 (Pb p 44%, O p 23%, O s 12% and Cd s 10%) | 0.0396, 0.0070, 0.0067 | 0.0510 | 0.0090 | 0.0086 | allowed |

At Γ:

| ΔE (eV) | From | To | r² along x, y, z (Å²) | f along x | f along y | f along z | Kind |
| --- | --- | --- | --- | --- | --- | --- | --- |
| 4.096 | V1 (O p 66% and Pb s 29%) | C1 (Pb p 53%, O p 24% and O s 10%) | 0.0265, 0.0121, 0.0351 | 0.0285 | 0.0130 | 0.0377 | weak |
| 4.247 | V1 (O p 66% and Pb s 29%) | C2 (Pb p 49%, O p 24% and O s 12%) | 0.0235, 0.0546, 0.0110 | 0.0262 | 0.0608 | 0.0122 | allowed |
| 4.441 | V2 (O p 67% and Pb s 27%) | C1 (Pb p 53%, O p 24% and O s 10%) | 0.0018, 0.0007, 0.0743 | 0.0021 | 0.0008 | 0.0866 | allowed |
| 4.492 | V1 (O p 66% and Pb s 29%) | C3 (Pb p 50%, O p 23% and O s 10%) | 0.0282, 0.0225, 0.0277 | 0.0332 | 0.0266 | 0.0327 | weak |
| 4.592 | V2 (O p 67% and Pb s 27%) | C2 (Pb p 49%, O p 24% and O s 12%) | 0.0003, 0.0081, 0.0228 | 0.0003 | 0.0098 | 0.0275 | weak |
| 4.678 | V1 (O p 66% and Pb s 29%) | C4 (Pb p 54% and O p 25%) | 0.0144, 0.0000, 0.0093 | 0.0176 | 0.0000 | 0.0114 | weak |
| 4.800 | V1 (O p 66% and Pb s 29%) | C5 (Pb p 55%, O p 20% and O s 13%) | 0.1742, 0.0003, 0.0361 | 0.2194 | 0.0004 | 0.0455 | allowed |
| 4.837 | V2 (O p 67% and Pb s 27%) | C3 (Pb p 50%, O p 23% and O s 10%) | 0.0191, 0.0525, 0.1046 | 0.0242 | 0.0666 | 0.1327 | allowed |
| 4.894 | V3 (O p 80% and Cd d 11%) | C1 (Pb p 53%, O p 24% and O s 10%) | 0.0231, 0.0018, 0.0172 | 0.0297 | 0.0023 | 0.0221 | weak |
| 4.907 | V4 (O p 82%) | C1 (Pb p 53%, O p 24% and O s 10%) | 0.0133, 0.0004, 0.0070 | 0.0171 | 0.0005 | 0.0090 | weak |
| 4.957 | V5 (O p 89%) | C1 (Pb p 53%, O p 24% and O s 10%) | 0.0096, 0.0030, 0.0025 | 0.0125 | 0.0039 | 0.0032 | weak |
| 4.969 | V1 (O p 66% and Pb s 29%) | C6 (Pb p 42%, O p 24%, O s 13% and Cd s 10%) | 0.0082, 0.0256, 0.0047 | 0.0107 | 0.0333 | 0.0061 | weak |

The lowest transition, at (0.333, 0, 0.5), goes from O p 67% and Pb s 28% to Pb p 44%, O p 21% and O s 15%. It is allowed, with f = 0.060 along x.

#### The spectrum

These are rows of VASP's imaginary part, every 0.1 eV and then every 0.5, on the 3×3×2 mesh, from just under the gap, before any shift.

```
  frequency dependent IMAGINARY DIELECTRIC FUNCTION (independent particle, no local field effects) density-density
     E(ev)      X         Y         Z        XY        YZ        ZX
    3.700000    0.000000    0.000000    0.000000    0.000000    0.000000    0.000000
    3.800000    0.000000    0.000000    0.000000    0.000000    0.000000    0.000000
    3.900000    0.000000    0.000000    0.000000    0.000000    0.000000    0.000000
    4.000000    0.182405    0.054519    0.065772   -0.080219    0.014006   -0.033528
    4.100000    0.455959    0.127643    0.242466   -0.187927    0.035300   -0.124807
    4.200000    0.069491    0.112862    0.049046   -0.016098   -0.031418    0.006516
    4.300000    0.144777    0.217264    0.203713   -0.025035   -0.063225   -0.003164
    4.400000    0.217994    0.209818    0.475899    0.062452   -0.092152   -0.047929
    4.500000    0.242190    0.160643    0.332828   -0.006105   -0.008154    0.046187
    4.600000    0.287997    0.361397    0.572806    0.127673    0.112804    0.008027
    4.700000    0.133548    0.062819    0.093805   -0.002526    0.004117    0.038470
    4.800000    1.015254    0.548075    0.759838    0.264356   -0.097919    0.006037
    4.900000    1.068274    0.478255    0.964161    0.092329    0.022816   -0.305196
    5.000000    1.074241    0.595562    1.707355    0.181786    0.192473   -0.189746
    5.100000    0.833987    0.678848    1.640543    0.458120    0.337355    0.278166
    5.200000    0.988349    0.747606    1.695309    0.192615    0.187000    0.388228
    5.300000    2.047671    3.632526    2.378965   -0.934696    0.559360   -0.146583
    5.400000    1.078125    0.803800    1.917712    0.303363    0.206300   -0.028324
    5.500000    1.685021    1.463545    2.425169   -0.177993    0.161961    0.038300
    5.600000    1.831354    1.916366    2.839590   -0.114517    0.532703   -0.165337
    5.700000    2.552986    1.945646    2.299287   -0.033826    0.439060   -0.411847
    5.800000    2.819055    2.088797    2.765841    0.332333    0.252858   -0.524147
    5.900000    2.188752    2.358086    2.639213   -0.013207    0.306510   -0.319910
    6.000000    3.324046    2.625652    2.831566    0.087872    0.438399   -0.274123
    6.100000    3.250324    3.050592    2.399685    0.212544    0.022255    0.001986
    6.200000    3.574436    3.000690    2.955211    0.491768    0.326937   -0.058528
    6.300000    3.001835    3.082033    2.478427    0.109175    0.131257    0.018755
    6.400000    3.079816    3.175783    2.583369    0.008840   -0.054520   -0.238863
    6.500000    3.483017    3.509624    2.800431    0.466200   -0.379901   -0.135719
    6.600000    4.697574    3.800871    3.629019    0.271421   -0.216611   -0.092738
    6.700000    3.606957    3.064058    2.824619    0.118592   -0.005520    0.047106
    6.800000    3.554185    3.058433    2.876188    0.058439   -0.235140    0.183521
    6.900000    5.579839    3.542865    3.129047   -0.213105   -0.174382    0.152919
    7.000000    5.471442    3.894964    2.672414   -0.107670   -0.520696    0.652025
    7.100000    3.507278    3.662314    2.930609   -0.293116   -0.739973    0.427905
    7.200000    4.012459    3.321417    2.340727   -0.006067   -0.363687    0.148514
    7.300000    4.554832    3.765208    3.007261   -0.034095   -0.015650    0.392408
    7.400000    4.323632    3.249595    2.212086   -0.155819   -0.330825   -0.053578
    7.500000    3.799156    3.472882    2.494040    0.017373   -0.126213    0.051269
    7.600000    3.632220    3.721752    1.911550    0.119075   -0.104229    0.018094
    7.700000    3.080611    2.795220    2.044348   -0.024727   -0.157903    0.171692
    7.800000    2.787832    2.694411    2.205948    0.062050   -0.166672    0.015157
    7.900000    2.825675    2.666312    2.259635    0.089966   -0.211243    0.114670
    8.000000    2.337842    2.483974    1.872300   -0.097606   -0.133678   -0.091490
    8.100000    2.212283    2.546052    2.225151   -0.055126   -0.180691    0.060049
    8.200000    2.173018    2.080220    1.992649   -0.071027   -0.121893   -0.167145
    8.300000    1.945458    2.123432    1.803227   -0.115072   -0.261009   -0.114820
    8.400000    2.205532    2.525102    2.139733    0.043338   -0.162966   -0.082164
    8.500000    2.005883    3.158678    2.443634   -0.213461   -0.042764    0.038279
    8.600000    1.928631    2.680740    2.001442   -0.162594   -0.147090    0.059317
    8.700000    1.981423    2.652216    2.229867   -0.141884    0.002834    0.079525
    8.800000    2.181162    3.193020    2.497688   -0.256788   -0.181469    0.307217
    8.900000    1.855071    2.882648    2.337962   -0.240745   -0.081714    0.152521
    9.000000    1.921400    2.724612    2.612224   -0.148307   -0.169911    0.114822
    9.100000    1.954880    2.813962    2.413422   -0.100488   -0.032938    0.131982
    9.200000    2.138643    2.517493    2.410135   -0.134487   -0.011189    0.060392
    9.300000    2.330996    2.651102    2.762087   -0.104573   -0.236794    0.001110
    9.400000    1.776287    2.443010    2.540309   -0.090377    0.001444    0.235910
    9.500000    2.238625    2.668888    2.684204    0.051422    0.135236    0.121871
    9.600000    2.134878    2.488189    2.878976    0.069563    0.081179    0.125143
    9.700000    2.061846    2.318257    2.658830   -0.180230   -0.187794    0.106878
    9.800000    2.136936    2.463227    2.839749    0.096675   -0.231923    0.106888
    9.900000    2.316357    2.669342    2.944940    0.031822   -0.259418    0.247788
   10.000000    2.297256    2.412911    2.745176   -0.023204   -0.092249    0.266509
   10.100000    2.418592    2.397365    2.927924   -0.054166   -0.050444    0.051524
   10.200000    2.323291    2.452637    2.930325   -0.005467   -0.124382    0.163416
   10.300000    2.380477    2.186654    2.720316    0.062839   -0.007635    0.015433
   10.400000    2.645974    2.355002    3.032363    0.046557    0.105960    0.080241
   10.500000    2.594796    2.464898    2.894083   -0.011232   -0.064404   -0.030320
   10.600000    2.842525    2.372661    2.704147   -0.010689    0.066376    0.078846
   10.700000    2.991565    2.072156    2.585565   -0.025564    0.062877    0.063964
   10.800000    2.965162    2.390093    2.492590    0.014098    0.112397    0.037144
   10.900000    3.226812    2.353469    2.516444    0.137170    0.143443    0.108269
   11.000000    2.763680    2.614346    2.909206   -0.018755    0.218351   -0.070976
   11.100000    2.740237    2.421335    3.052941   -0.014650    0.134086   -0.112476
   11.200000    2.483437    2.279603    2.849319   -0.065104    0.114496   -0.074269
   11.300000    2.820142    2.810701    3.162316    0.026117    0.165424   -0.020201
   11.400000    2.935531    2.735995    2.989025   -0.083088    0.165616    0.024006
   11.500000    2.981702    2.660769    2.918121   -0.042579    0.228735   -0.032710
   11.600000    2.734540    2.405145    3.058071    0.157076    0.301638   -0.149481
   11.700000    2.811351    2.587655    2.698656    0.063920    0.317985    0.033062
   11.800000    2.986910    2.736505    2.912508    0.007256    0.397124    0.010333
   11.900000    2.746949    2.555772    3.106731   -0.045514    0.153760    0.086501
   12.000000    2.861710    2.679336    2.646983   -0.004223    0.192757    0.054663
   12.100000    2.802108    2.759953    2.692238   -0.100477    0.043549   -0.016230
   12.200000    2.964431    2.976960    2.872707   -0.146597    0.053454   -0.015011
   12.300000    2.840918    3.039784    2.601632   -0.085133   -0.086312   -0.073920
   12.400000    2.767220    2.807731    2.931987   -0.016096    0.024071   -0.041913
   12.500000    2.802884    2.795195    2.673117   -0.001088    0.043169   -0.151605
   12.600000    2.823992    2.913141    2.589529   -0.040864    0.083214   -0.144766
   12.700000    2.858794    2.537166    2.604303    0.012745    0.132683   -0.141973
   12.800000    2.661409    2.521267    2.414799   -0.043418    0.088252   -0.002485
   12.900000    2.596929    2.486034    2.472989   -0.139056    0.089442   -0.012359
   13.000000    2.618163    2.406138    2.402536    0.031630    0.046731   -0.014177
   13.100000    2.408091    2.329719    2.255356   -0.039043    0.085827    0.047880
   13.200000    2.250862    2.329211    2.229709    0.026415    0.062363   -0.004781
   13.300000    2.087584    2.169948    1.986538   -0.050969    0.019976    0.005190
   13.400000    2.101531    2.302511    2.014091   -0.026422   -0.031143   -0.025555
   13.500000    2.062982    2.369990    2.226906    0.029847   -0.042900    0.054639
   13.600000    2.223368    2.229734    2.125505    0.064237    0.029453    0.004840
   13.700000    2.269442    2.369999    2.202460   -0.032487    0.008889    0.024788
   13.800000    2.043582    2.274003    1.980931    0.141980   -0.010056    0.035415
   13.900000    2.267970    2.225587    2.450290    0.014031   -0.132948    0.016735
   14.000000    1.995297    2.103048    2.317356    0.072825   -0.130688    0.025390
   14.500000    1.798896    2.247849    2.008615    0.112241    0.000589    0.058682
   15.000000    1.945791    1.896742    1.918412   -0.027065   -0.024129   -0.012107
   15.500000    1.951641    1.929529    1.939099   -0.038795   -0.000617   -0.071927
   16.000000    1.735528    1.692080    1.677371    0.041466   -0.017603    0.050926
   16.500000    1.846936    2.003922    1.624379   -0.064504   -0.063873   -0.024060
   17.000000    1.755882    1.754217    1.577234   -0.071716    0.074898   -0.001737
   17.500000    1.643230    1.557864    1.567078   -0.040603   -0.011486    0.061170
   18.000000    1.607142    1.375754    1.519497    0.012863   -0.019507    0.003460
   18.500000    1.421546    1.324174    1.359420   -0.000846   -0.048006    0.026033
   19.000000    1.323411    1.478489    1.303110    0.034897    0.027208    0.000861
   19.500000    1.251312    1.237129    1.223803   -0.018413    0.056516    0.005406
   20.000000    1.227185    1.106286    1.138074    0.046969   -0.038355   -0.035120
   20.500000    1.062727    1.103415    1.068199   -0.024634    0.041660   -0.034923
   21.000000    0.985212    0.944834    1.141983    0.010686    0.011246   -0.017576
   21.500000    0.944043    0.842692    0.896111    0.019017   -0.064907   -0.040761
   22.000000    1.501220    1.361625    1.815396   -0.084715   -0.072015    0.021778
   22.500000    1.133303    1.483338    1.874754    0.018605    0.219616   -0.031821
   23.000000    1.280983    1.030293    1.144582    0.085912   -0.122164    0.031338
   23.500000    1.137604    0.830526    0.729868   -0.048390   -0.041143   -0.058904
```

Every transition under 30 eV was moved up by the 0.818 eV that brings the gap to HSE06's, with its dipole kept, and ε₁ was found again. That takes the mean static permittivity from 3.37 to 3.18, with principal values from 3.15 to 3.23.

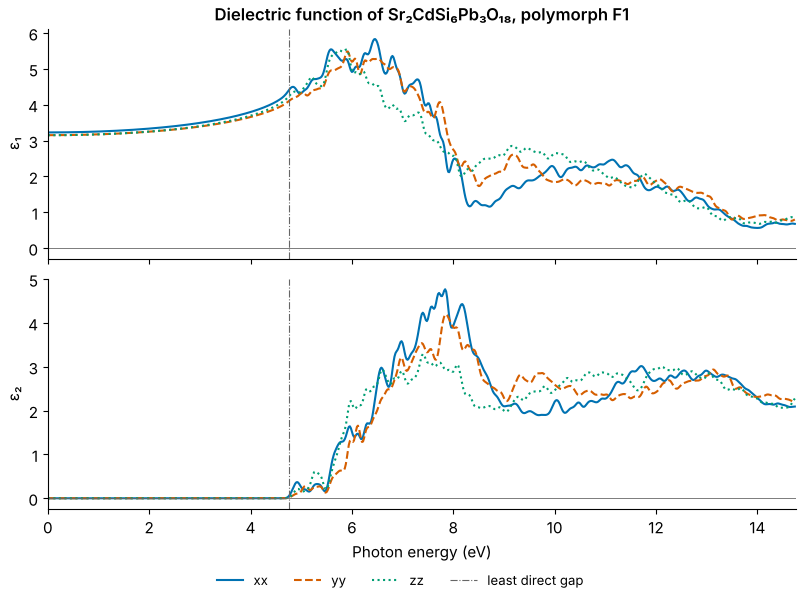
Ordering F1-7 (P1). The real (top) and imaginary (bottom) diagonal parts of the dielectric tensor from independent transitions in r²SCAN+rVV10, moved up by 0.82 eV to HSE06's gap, smoothed by 0.05 eV.

The table gives the tensor that results, in the axes above, each value as a mean over 0.02 eV. The complex index is n + ik = √ε, the absorption coefficient is α = 4πk/λ, and the reflectance face on is |(√ε − 1)/(√ε + 1)|². In the table n, k and α are those of the mean of the tensor's diagonal, and R is the mean over its three principal polarisations.

| Energy (eV) | ε₁ xx | ε₁ yy | ε₁ zz | ε₁ xy | ε₁ xz | ε₁ yz | ε₂ xx | ε₂ yy | ε₂ zz | ε₂ xy | ε₂ xz | ε₂ yz | n | k | α (1/µm) | R (%) |
| --- | --- | --- | --- | --- | --- | --- | --- | --- | --- | --- | --- | --- | --- | --- | --- | --- |
| 0.0 | 3.23 | 3.15 | 3.15 | 0.01 | 0.00 | 0.00 | 0.00 | 0.00 | 0.00 | 0.00 | 0.00 | 0.00 | 1.782 | 0.000 | 0.00 | 7.9 |
| 0.5 | 3.23 | 3.16 | 3.15 | 0.01 | 0.00 | 0.00 | 0.00 | 0.00 | 0.00 | 0.00 | 0.00 | 0.00 | 1.784 | 0.000 | 0.00 | 7.9 |
| 1.0 | 3.25 | 3.17 | 3.17 | 0.01 | 0.00 | 0.00 | 0.00 | 0.00 | 0.00 | 0.00 | 0.00 | 0.00 | 1.789 | 0.000 | 0.00 | 8.0 |
| 1.5 | 3.29 | 3.20 | 3.20 | 0.01 | 0.00 | 0.00 | 0.00 | 0.00 | 0.00 | 0.00 | 0.00 | 0.00 | 1.798 | 0.000 | 0.00 | 8.1 |
| 2.0 | 3.33 | 3.25 | 3.25 | 0.01 | 0.00 | 0.00 | 0.00 | 0.00 | 0.00 | 0.00 | 0.00 | 0.00 | 1.810 | 0.000 | 0.00 | 8.3 |
| 2.5 | 3.40 | 3.31 | 3.31 | 0.01 | 0.00 | 0.00 | 0.00 | 0.00 | 0.00 | 0.00 | 0.00 | 0.00 | 1.828 | 0.000 | 0.00 | 8.6 |
| 3.0 | 3.49 | 3.39 | 3.40 | 0.01 | 0.00 | 0.00 | 0.00 | 0.00 | 0.00 | 0.00 | 0.00 | 0.00 | 1.852 | 0.000 | 0.00 | 8.9 |
| 3.5 | 3.62 | 3.50 | 3.52 | 0.02 | 0.00 | 0.01 | 0.00 | 0.00 | 0.00 | 0.00 | 0.00 | 0.00 | 1.884 | 0.000 | 0.00 | 9.4 |
| 3.8 | 3.72 | 3.59 | 3.62 | 0.02 | 0.00 | 0.01 | 0.00 | 0.00 | 0.00 | 0.00 | 0.00 | 0.00 | 1.908 | 0.000 | 0.00 | 9.8 |
| 3.9 | 3.75 | 3.62 | 3.65 | 0.02 | 0.00 | 0.01 | 0.00 | 0.00 | 0.00 | 0.00 | 0.00 | 0.00 | 1.918 | 0.000 | 0.00 | 9.9 |
| 4.0 | 3.80 | 3.66 | 3.69 | 0.02 | -0.01 | 0.01 | 0.00 | 0.00 | 0.00 | 0.00 | 0.00 | 0.00 | 1.928 | 0.000 | 0.00 | 10.0 |
| 4.1 | 3.84 | 3.69 | 3.74 | 0.02 | -0.01 | 0.01 | 0.00 | 0.00 | 0.00 | 0.00 | 0.00 | 0.00 | 1.939 | 0.000 | 0.00 | 10.2 |
| 4.2 | 3.89 | 3.74 | 3.79 | 0.02 | -0.01 | 0.01 | 0.00 | 0.00 | 0.00 | 0.00 | 0.00 | 0.00 | 1.950 | 0.000 | 0.00 | 10.4 |
| 4.3 | 3.95 | 3.78 | 3.84 | 0.02 | -0.01 | 0.01 | 0.00 | 0.00 | 0.00 | 0.00 | 0.00 | 0.00 | 1.963 | 0.000 | 0.00 | 10.6 |
| 4.4 | 4.01 | 3.83 | 3.90 | 0.02 | -0.01 | 0.01 | 0.00 | 0.00 | 0.00 | 0.00 | 0.00 | 0.00 | 1.978 | 0.000 | 0.00 | 10.8 |
| 4.5 | 4.08 | 3.89 | 3.96 | 0.01 | -0.01 | 0.01 | 0.00 | 0.00 | 0.00 | 0.00 | 0.00 | 0.00 | 1.994 | 0.000 | 0.00 | 11.0 |
| 4.6 | 4.16 | 3.95 | 4.04 | 0.01 | -0.02 | 0.01 | 0.00 | 0.00 | 0.00 | 0.00 | 0.00 | 0.00 | 2.014 | 0.000 | 0.00 | 11.3 |
| 4.7 | 4.28 | 4.04 | 4.14 | -0.01 | -0.03 | 0.02 | 0.00 | 0.00 | 0.00 | 0.00 | 0.00 | 0.00 | 2.038 | 0.000 | 0.00 | 11.7 |
| 4.8 | 4.53 | 4.16 | 4.31 | -0.07 | -0.07 | 0.02 | 0.10 | 0.03 | 0.04 | -0.05 | -0.02 | 0.01 | 2.082 | 0.014 | 0.66 | 12.3 |
| 4.9 | 4.49 | 4.22 | 4.41 | 0.01 | -0.05 | 0.00 | 0.41 | 0.12 | 0.20 | -0.17 | -0.11 | 0.03 | 2.092 | 0.058 | 2.87 | 12.5 |
| 5.0 | 4.24 | 4.36 | 4.30 | 0.14 | 0.11 | -0.07 | 0.09 | 0.04 | 0.06 | -0.02 | -0.02 | -0.01 | 2.074 | 0.016 | 0.81 | 12.2 |
| 5.1 | 4.35 | 4.14 | 4.53 | 0.25 | -0.02 | 0.07 | 0.24 | 0.38 | 0.24 | -0.11 | 0.03 | -0.13 | 2.084 | 0.069 | 3.55 | 12.4 |
| 5.2 | 4.74 | 4.44 | 4.92 | 0.12 | 0.02 | -0.02 | 0.11 | 0.13 | 0.28 | 0.08 | -0.05 | -0.04 | 2.168 | 0.040 | 2.13 | 13.6 |
| 5.3 | 4.63 | 4.35 | 4.33 | 0.14 | 0.05 | 0.26 | 0.25 | 0.18 | 0.44 | 0.01 | 0.00 | -0.08 | 2.107 | 0.069 | 3.71 | 12.7 |
| 5.4 | 4.69 | 4.42 | 4.42 | 0.14 | -0.02 | 0.11 | 0.38 | 0.40 | 0.72 | 0.12 | 0.00 | 0.09 | 2.127 | 0.118 | 6.45 | 13.1 |
| 5.5 | 5.29 | 4.77 | 4.96 | 0.18 | 0.03 | 0.09 | 0.02 | 0.01 | 0.01 | 0.00 | 0.00 | 0.00 | 2.237 | 0.003 | 0.15 | 14.6 |
| 5.6 | 5.65 | 5.00 | 5.42 | 0.19 | -0.17 | 0.03 | 0.85 | 0.49 | 0.64 | 0.26 | 0.07 | -0.05 | 2.319 | 0.142 | 8.08 | 15.9 |
| 5.7 | 5.34 | 4.98 | 5.45 | 0.13 | -0.09 | 0.36 | 1.19 | 0.51 | 0.97 | 0.12 | -0.31 | -0.10 | 2.302 | 0.193 | 11.17 | 15.9 |
| 5.8 | 5.00 | 4.97 | 5.58 | -0.02 | 0.28 | 0.20 | 1.19 | 0.59 | 1.45 | 0.23 | -0.24 | 0.22 | 2.289 | 0.236 | 13.87 | 15.9 |
| 5.9 | 5.07 | 5.63 | 5.76 | 0.11 | 0.28 | 0.32 | 1.48 | 0.68 | 1.61 | 0.43 | 0.29 | 0.22 | 2.357 | 0.267 | 15.97 | 16.9 |
| 6.0 | 4.41 | 4.59 | 4.38 | -0.33 | -0.19 | -0.06 | 1.21 | 1.03 | 2.14 | 0.24 | 0.49 | 0.32 | 2.139 | 0.341 | 20.75 | 14.5 |
| 6.1 | 5.27 | 5.78 | 5.05 | -0.41 | -0.34 | 0.18 | 1.78 | 2.28 | 2.23 | -0.38 | -0.02 | 0.36 | 2.358 | 0.444 | 27.44 | 17.8 |
| 6.2 | 5.23 | 4.92 | 4.91 | 0.02 | -0.19 | -0.08 | 1.00 | 0.75 | 1.81 | 0.27 | 0.02 | 0.23 | 2.256 | 0.263 | 16.51 | 15.6 |
| 6.3 | 5.07 | 4.77 | 4.35 | -0.08 | -0.27 | 0.12 | 1.95 | 1.84 | 2.79 | -0.23 | 0.09 | 0.09 | 2.230 | 0.492 | 31.40 | 16.6 |
| 6.4 | 5.81 | 5.39 | 4.84 | 0.03 | -0.47 | 0.19 | 1.72 | 1.91 | 2.59 | -0.13 | -0.07 | 0.36 | 2.354 | 0.441 | 28.58 | 17.8 |
| 6.5 | 5.66 | 5.29 | 4.48 | 0.15 | -0.27 | -0.16 | 2.65 | 1.90 | 2.33 | -0.06 | -0.44 | 0.44 | 2.321 | 0.494 | 32.52 | 17.6 |
| 6.6 | 4.75 | 4.92 | 3.95 | 0.17 | -0.07 | -0.07 | 3.21 | 2.45 | 3.10 | 0.26 | -0.54 | 0.24 | 2.228 | 0.655 | 43.85 | 17.9 |
| 6.7 | 4.60 | 4.90 | 3.78 | 0.01 | 0.32 | -0.18 | 2.60 | 2.92 | 2.75 | -0.12 | -0.46 | 0.40 | 2.196 | 0.628 | 42.64 | 17.4 |
| 6.8 | 5.90 | 5.21 | 4.33 | -0.01 | 0.17 | -0.05 | 2.65 | 2.24 | 2.51 | -0.03 | -0.23 | 0.30 | 2.329 | 0.529 | 36.46 | 18.0 |
| 6.9 | 4.93 | 5.23 | 3.82 | 0.24 | 0.32 | -0.40 | 3.04 | 2.75 | 2.37 | 0.02 | 0.00 | 0.03 | 2.242 | 0.607 | 42.42 | 17.5 |
| 7.0 | 4.05 | 4.07 | 3.41 | 0.11 | 0.62 | -0.38 | 3.77 | 3.23 | 3.03 | 0.51 | -0.14 | 0.27 | 2.114 | 0.791 | 56.11 | 18.3 |
| 7.1 | 4.47 | 4.63 | 3.63 | -0.14 | 0.11 | -0.83 | 2.97 | 2.71 | 2.36 | 0.29 | 0.11 | 0.31 | 2.152 | 0.622 | 44.79 | 16.8 |
| 7.2 | 4.29 | 4.54 | 3.58 | -0.08 | 0.21 | -0.42 | 3.30 | 3.09 | 2.64 | 0.10 | -0.26 | -0.10 | 2.152 | 0.700 | 51.06 | 17.4 |
| 7.3 | 4.61 | 4.27 | 3.68 | 0.03 | 0.33 | -0.50 | 3.62 | 3.35 | 2.87 | 0.40 | -0.09 | -0.34 | 2.180 | 0.752 | 55.63 | 18.3 |
| 7.4 | 4.26 | 3.93 | 3.46 | -0.24 | 0.32 | -0.28 | 4.79 | 3.86 | 4.01 | 0.33 | -0.10 | -0.18 | 2.193 | 0.963 | 72.20 | 21.1 |
| 7.5 | 4.21 | 3.90 | 3.18 | -0.22 | 0.31 | -0.49 | 3.58 | 3.05 | 2.92 | 0.11 | 0.14 | 0.04 | 2.085 | 0.764 | 58.07 | 17.5 |
| 7.6 | 2.89 | 3.30 | 2.88 | -0.50 | 0.11 | -0.50 | 4.34 | 3.21 | 2.84 | 0.07 | 0.36 | -0.20 | 1.952 | 0.887 | 68.35 | 17.9 |
| 7.7 | 3.55 | 4.15 | 2.96 | -0.58 | 0.20 | -0.45 | 5.47 | 3.13 | 3.22 | 0.12 | 0.15 | -0.13 | 2.104 | 0.937 | 73.11 | 20.0 |
| 7.8 | 3.62 | 3.59 | 2.48 | -0.85 | 0.36 | -0.50 | 4.33 | 4.31 | 2.91 | 0.32 | 0.40 | -0.46 | 2.032 | 0.948 | 74.96 | 19.5 |
| 7.9 | 1.29 | 2.72 | 2.73 | 0.00 | 0.03 | -0.43 | 4.02 | 3.64 | 2.73 | -0.40 | 0.45 | -0.56 | 1.785 | 0.969 | 77.60 | 18.1 |
| 8.0 | 2.65 | 2.46 | 2.40 | -0.01 | -0.19 | 0.50 | 4.27 | 3.74 | 2.53 | -0.20 | 0.28 | -0.59 | 1.847 | 0.952 | 77.17 | 18.1 |
| 8.1 | 2.45 | 1.98 | 1.93 | 0.07 | -0.02 | 0.18 | 4.15 | 4.15 | 3.45 | -0.17 | 0.15 | 0.00 | 1.813 | 1.080 | 88.64 | 20.1 |
| 8.2 | 1.56 | 2.45 | 1.93 | 0.02 | -0.30 | 0.23 | 4.63 | 3.16 | 2.43 | -0.23 | 0.05 | -0.57 | 1.721 | 0.990 | 82.28 | 17.8 |
| 8.3 | 1.19 | 2.14 | 2.36 | -0.07 | 0.08 | 0.06 | 3.71 | 3.84 | 2.38 | -0.22 | -0.09 | 0.02 | 1.690 | 0.979 | 82.38 | 17.8 |
| 8.4 | 1.59 | 2.32 | 2.17 | 0.06 | -0.05 | 0.06 | 3.26 | 3.74 | 2.02 | -0.05 | -0.04 | -0.16 | 1.682 | 0.894 | 76.13 | 15.8 |
| 8.5 | 1.21 | 1.53 | 2.27 | 0.13 | 0.06 | -0.08 | 3.36 | 3.04 | 2.12 | -0.10 | 0.19 | -0.10 | 1.575 | 0.901 | 77.60 | 15.7 |
| 8.6 | 1.20 | 1.96 | 2.55 | -0.06 | -0.13 | 0.05 | 2.63 | 2.57 | 1.96 | 0.10 | 0.04 | -0.12 | 1.573 | 0.758 | 66.05 | 13.2 |
| 8.7 | 1.17 | 2.03 | 2.56 | -0.08 | -0.11 | 0.08 | 2.66 | 2.59 | 2.12 | 0.02 | 0.08 | -0.20 | 1.588 | 0.774 | 68.25 | 13.6 |
| 8.8 | 1.37 | 2.16 | 2.48 | -0.24 | -0.13 | 0.03 | 2.34 | 2.64 | 1.95 | -0.03 | -0.09 | -0.11 | 1.591 | 0.726 | 64.78 | 12.5 |
| 8.9 | 1.35 | 2.28 | 2.73 | -0.03 | 0.07 | 0.02 | 2.32 | 2.37 | 2.10 | -0.07 | -0.06 | -0.25 | 1.616 | 0.700 | 63.15 | 12.4 |
| 9.0 | 1.62 | 2.00 | 2.57 | -0.22 | -0.07 | 0.05 | 2.07 | 2.23 | 1.99 | 0.03 | -0.11 | -0.12 | 1.583 | 0.663 | 60.52 | 11.2 |
| 9.1 | 1.60 | 2.47 | 2.73 | -0.02 | -0.05 | 0.09 | 2.14 | 2.23 | 2.09 | -0.09 | -0.09 | -0.26 | 1.642 | 0.655 | 60.39 | 11.6 |
| 9.2 | 1.78 | 2.58 | 2.80 | -0.10 | 0.13 | 0.12 | 2.22 | 2.50 | 2.17 | 0.02 | -0.13 | -0.15 | 1.688 | 0.679 | 63.33 | 12.4 |
| 9.3 | 1.59 | 2.60 | 2.79 | -0.24 | 0.15 | 0.10 | 2.07 | 2.85 | 2.35 | -0.10 | -0.03 | 0.07 | 1.686 | 0.719 | 67.75 | 13.0 |
| 9.4 | 1.84 | 2.32 | 2.75 | 0.06 | 0.10 | 0.08 | 1.91 | 2.56 | 2.10 | -0.20 | -0.03 | -0.12 | 1.656 | 0.662 | 63.04 | 11.7 |
| 9.5 | 1.86 | 2.18 | 2.63 | -0.04 | 0.16 | 0.11 | 2.05 | 2.60 | 2.39 | -0.05 | 0.03 | 0.00 | 1.652 | 0.711 | 68.42 | 12.4 |
| 9.6 | 1.91 | 2.40 | 2.59 | -0.11 | 0.15 | 0.10 | 1.77 | 2.54 | 2.25 | -0.06 | 0.18 | -0.10 | 1.654 | 0.660 | 64.20 | 11.5 |
| 9.7 | 2.03 | 2.11 | 2.53 | -0.14 | 0.04 | 0.16 | 1.84 | 2.64 | 2.40 | -0.18 | 0.11 | -0.18 | 1.645 | 0.698 | 68.59 | 12.1 |
| 9.8 | 2.14 | 1.87 | 2.61 | 0.04 | 0.08 | 0.06 | 1.76 | 2.74 | 2.61 | -0.13 | 0.10 | -0.16 | 1.650 | 0.718 | 71.33 | 12.5 |
| 9.9 | 2.25 | 1.95 | 2.54 | 0.11 | -0.01 | 0.11 | 1.84 | 2.69 | 2.30 | -0.02 | 0.12 | 0.00 | 1.650 | 0.690 | 69.21 | 12.1 |
| 10.0 | 2.21 | 1.80 | 2.65 | 0.00 | -0.10 | 0.16 | 2.17 | 2.58 | 2.43 | -0.12 | 0.15 | -0.09 | 1.656 | 0.723 | 73.24 | 12.8 |
| 10.1 | 1.98 | 1.86 | 2.69 | 0.14 | 0.07 | 0.12 | 2.10 | 2.46 | 2.50 | -0.17 | -0.04 | -0.13 | 1.641 | 0.717 | 73.41 | 12.5 |
| 10.2 | 2.10 | 1.96 | 2.63 | 0.18 | 0.03 | 0.19 | 1.89 | 2.64 | 2.66 | -0.08 | 0.22 | 0.06 | 1.659 | 0.722 | 74.66 | 12.7 |
| 10.3 | 2.33 | 1.99 | 2.35 | 0.11 | -0.06 | 0.04 | 2.00 | 2.62 | 2.73 | 0.12 | 0.07 | 0.16 | 1.664 | 0.736 | 76.87 | 12.9 |
| 10.4 | 2.35 | 1.74 | 2.55 | 0.11 | 0.05 | -0.04 | 2.13 | 2.54 | 2.82 | 0.08 | -0.01 | 0.07 | 1.666 | 0.750 | 79.02 | 13.2 |
| 10.5 | 2.03 | 1.87 | 2.39 | -0.02 | -0.07 | -0.07 | 2.32 | 2.33 | 2.66 | -0.08 | 0.11 | -0.18 | 1.629 | 0.747 | 79.53 | 12.8 |
| 10.6 | 2.39 | 1.90 | 2.47 | 0.16 | 0.00 | 0.05 | 2.05 | 2.47 | 2.95 | 0.07 | 0.07 | -0.23 | 1.676 | 0.743 | 79.88 | 13.1 |
| 10.7 | 2.31 | 1.84 | 2.24 | 0.00 | 0.06 | 0.06 | 2.22 | 2.54 | 2.90 | 0.10 | 0.20 | -0.19 | 1.652 | 0.773 | 83.86 | 13.4 |
| 10.8 | 2.23 | 1.81 | 2.10 | 0.00 | -0.07 | 0.16 | 2.07 | 2.31 | 2.58 | -0.04 | 0.12 | -0.12 | 1.603 | 0.724 | 79.27 | 12.2 |
| 10.9 | 2.49 | 1.84 | 2.19 | 0.06 | -0.06 | 0.20 | 2.33 | 2.51 | 2.99 | -0.12 | 0.00 | -0.11 | 1.669 | 0.783 | 86.47 | 13.8 |
| 11.0 | 2.35 | 1.89 | 2.09 | 0.05 | -0.07 | 0.22 | 2.16 | 2.34 | 2.87 | -0.06 | 0.13 | -0.13 | 1.635 | 0.751 | 83.68 | 13.0 |
| 11.1 | 2.37 | 1.63 | 1.86 | 0.12 | -0.02 | 0.35 | 2.22 | 2.09 | 2.66 | 0.02 | 0.03 | -0.07 | 1.580 | 0.735 | 82.75 | 12.4 |
| 11.2 | 2.43 | 1.92 | 2.08 | 0.13 | -0.08 | 0.26 | 2.50 | 2.21 | 2.80 | -0.01 | 0.11 | 0.13 | 1.649 | 0.759 | 86.20 | 13.2 |
| 11.3 | 2.20 | 1.87 | 1.87 | 0.00 | -0.11 | 0.21 | 2.72 | 2.44 | 2.91 | 0.04 | -0.02 | -0.02 | 1.632 | 0.825 | 94.47 | 14.2 |
| 11.4 | 2.42 | 1.80 | 1.67 | -0.04 | -0.04 | 0.29 | 2.73 | 2.47 | 2.69 | 0.08 | -0.02 | -0.03 | 1.619 | 0.812 | 93.84 | 14.1 |
| 11.5 | 2.31 | 1.81 | 1.71 | 0.07 | -0.04 | 0.28 | 3.05 | 2.27 | 2.75 | 0.00 | 0.06 | 0.10 | 1.622 | 0.830 | 96.72 | 14.2 |
| 11.6 | 2.13 | 1.83 | 1.77 | -0.09 | -0.14 | 0.16 | 2.72 | 2.29 | 2.36 | 0.07 | 0.02 | 0.11 | 1.585 | 0.776 | 91.19 | 13.0 |
| 11.7 | 1.96 | 1.99 | 1.99 | 0.02 | -0.10 | 0.21 | 3.07 | 2.36 | 2.49 | 0.06 | 0.02 | 0.09 | 1.624 | 0.812 | 96.31 | 13.9 |
| 11.8 | 1.60 | 1.86 | 2.14 | -0.02 | -0.21 | 0.26 | 2.83 | 2.62 | 2.77 | -0.03 | -0.01 | 0.13 | 1.610 | 0.851 | 101.75 | 14.7 |
| 11.9 | 1.64 | 1.79 | 2.02 | -0.01 | -0.08 | 0.13 | 2.59 | 2.24 | 2.74 | -0.06 | -0.10 | 0.12 | 1.570 | 0.803 | 96.90 | 13.4 |
| 12.0 | 1.72 | 1.87 | 1.73 | 0.01 | -0.15 | 0.14 | 2.73 | 2.45 | 3.03 | -0.11 | 0.03 | 0.09 | 1.587 | 0.863 | 104.93 | 14.7 |
| 12.1 | 1.67 | 2.07 | 1.75 | 0.01 | -0.11 | 0.18 | 2.88 | 2.65 | 3.08 | -0.08 | -0.07 | 0.20 | 1.618 | 0.888 | 108.89 | 15.3 |
| 12.2 | 1.87 | 1.85 | 1.56 | 0.10 | 0.02 | 0.09 | 2.62 | 2.55 | 2.77 | -0.05 | 0.02 | 0.24 | 1.571 | 0.843 | 104.21 | 14.2 |
| 12.3 | 1.62 | 1.55 | 1.43 | -0.02 | -0.11 | 0.10 | 2.90 | 2.73 | 2.94 | 0.11 | -0.02 | 0.20 | 1.546 | 0.925 | 115.31 | 15.7 |
| 12.4 | 1.63 | 1.59 | 1.47 | 0.02 | -0.13 | 0.01 | 2.65 | 2.55 | 3.13 | 0.14 | -0.11 | 0.35 | 1.541 | 0.900 | 113.17 | 15.1 |
| 12.5 | 1.54 | 1.68 | 1.21 | -0.10 | 0.04 | 0.07 | 2.85 | 2.78 | 2.89 | 0.05 | -0.02 | 0.38 | 1.529 | 0.928 | 117.54 | 15.7 |
| 12.6 | 1.37 | 1.70 | 1.36 | -0.10 | -0.04 | -0.03 | 2.91 | 2.65 | 2.80 | 0.08 | 0.06 | 0.40 | 1.521 | 0.916 | 116.98 | 15.4 |
| 12.7 | 1.31 | 1.53 | 1.35 | -0.02 | 0.05 | -0.15 | 2.84 | 2.82 | 3.11 | -0.06 | 0.08 | 0.17 | 1.522 | 0.960 | 123.52 | 16.4 |
| 12.8 | 1.48 | 1.52 | 1.01 | -0.01 | -0.03 | -0.13 | 2.80 | 2.77 | 2.84 | -0.07 | 0.00 | 0.16 | 1.490 | 0.940 | 121.98 | 16.0 |
| 12.9 | 1.37 | 1.57 | 1.00 | -0.01 | -0.02 | -0.13 | 2.71 | 2.72 | 2.66 | -0.18 | -0.14 | 0.11 | 1.469 | 0.918 | 120.05 | 15.4 |
| 13.0 | 1.16 | 1.46 | 1.23 | -0.04 | -0.08 | -0.16 | 3.01 | 2.73 | 2.84 | -0.07 | 0.00 | 0.14 | 1.487 | 0.962 | 126.76 | 16.4 |
| 13.1 | 1.12 | 1.52 | 0.83 | 0.10 | 0.00 | -0.16 | 2.86 | 2.99 | 2.84 | -0.13 | -0.11 | -0.06 | 1.462 | 0.991 | 131.59 | 17.1 |
| 13.2 | 1.09 | 1.15 | 1.04 | 0.07 | 0.05 | -0.02 | 2.69 | 2.68 | 2.63 | 0.01 | -0.10 | 0.03 | 1.409 | 0.945 | 126.49 | 15.9 |
| 13.3 | 0.94 | 0.98 | 0.71 | 0.03 | -0.09 | -0.02 | 2.87 | 2.86 | 2.66 | -0.01 | -0.09 | 0.07 | 1.381 | 1.013 | 136.58 | 17.5 |
| 13.4 | 0.87 | 1.06 | 0.91 | 0.01 | 0.03 | -0.01 | 2.70 | 2.79 | 2.34 | -0.02 | -0.13 | 0.06 | 1.364 | 0.957 | 129.93 | 16.1 |
| 13.5 | 0.88 | 0.71 | 0.91 | 0.05 | 0.05 | -0.06 | 2.65 | 2.64 | 2.54 | 0.09 | -0.08 | 0.19 | 1.337 | 0.975 | 133.46 | 16.6 |
| 13.6 | 0.63 | 0.96 | 0.84 | -0.07 | 0.08 | -0.03 | 2.64 | 2.49 | 2.32 | 0.00 | 0.00 | 0.09 | 1.309 | 0.950 | 130.94 | 16.0 |
| 13.7 | 0.64 | 0.81 | 0.72 | 0.01 | 0.02 | -0.13 | 2.69 | 2.69 | 2.73 | -0.16 | -0.01 | 0.10 | 1.327 | 1.019 | 141.50 | 17.7 |
| 13.8 | 0.71 | 0.85 | 0.75 | 0.10 | 0.10 | -0.18 | 2.56 | 2.43 | 2.39 | -0.03 | -0.10 | 0.09 | 1.293 | 0.951 | 132.95 | 16.1 |
| 13.9 | 0.63 | 0.90 | 0.73 | -0.02 | 0.09 | -0.01 | 2.42 | 2.28 | 2.33 | 0.05 | 0.02 | 0.00 | 1.267 | 0.924 | 130.12 | 15.5 |
| 14.0 | 0.53 | 0.91 | 0.67 | 0.07 | 0.05 | -0.09 | 2.32 | 2.25 | 2.29 | 0.04 | -0.06 | 0.11 | 1.244 | 0.921 | 130.62 | 15.5 |
| 14.1 | 0.53 | 0.80 | 0.69 | 0.01 | 0.06 | -0.15 | 2.18 | 2.30 | 2.18 | 0.01 | -0.01 | 0.00 | 1.223 | 0.907 | 129.59 | 15.2 |
| 14.2 | 0.67 | 0.82 | 0.61 | 0.06 | 0.07 | -0.16 | 2.12 | 2.34 | 2.16 | -0.01 | -0.01 | -0.01 | 1.228 | 0.899 | 129.34 | 15.0 |
| 14.3 | 0.64 | 0.87 | 0.75 | 0.05 | 0.07 | -0.11 | 2.16 | 2.31 | 2.17 | 0.08 | 0.11 | 0.00 | 1.243 | 0.891 | 129.12 | 14.7 |
| 14.4 | 0.69 | 0.64 | 0.71 | 0.06 | 0.05 | -0.10 | 2.24 | 2.31 | 1.93 | 0.09 | 0.00 | 0.09 | 1.214 | 0.890 | 129.90 | 14.7 |
| 14.5 | 0.75 | 0.83 | 0.82 | -0.01 | 0.04 | -0.16 | 2.14 | 2.32 | 2.09 | 0.02 | -0.01 | -0.03 | 1.250 | 0.873 | 128.28 | 14.2 |
| 14.6 | 0.62 | 0.76 | 0.77 | 0.10 | 0.04 | -0.04 | 2.16 | 2.21 | 2.09 | 0.08 | 0.04 | -0.06 | 1.222 | 0.881 | 130.33 | 14.5 |
| 14.7 | 0.72 | 0.73 | 0.93 | 0.02 | 0.02 | -0.15 | 2.06 | 2.09 | 2.11 | -0.02 | 0.00 | -0.07 | 1.231 | 0.848 | 126.37 | 13.6 |
| 15.0 | 0.66 | 0.83 | 0.67 | 0.02 | 0.02 | -0.07 | 1.91 | 2.29 | 2.15 | 0.04 | 0.01 | -0.07 | 1.215 | 0.872 | 132.50 | 14.2 |
| 15.5 | 0.78 | 0.49 | 0.60 | 0.03 | -0.03 | -0.01 | 1.84 | 2.12 | 2.02 | -0.02 | -0.08 | 0.00 | 1.164 | 0.855 | 134.35 | 14.0 |
| 16.0 | 0.72 | 0.60 | 0.49 | 0.00 | 0.01 | 0.03 | 1.88 | 1.90 | 1.86 | 0.06 | 0.07 | -0.13 | 1.136 | 0.828 | 134.35 | 13.4 |
| 16.5 | 0.56 | 0.52 | 0.49 | -0.02 | 0.03 | 0.02 | 1.90 | 1.92 | 1.77 | 0.02 | -0.06 | -0.01 | 1.109 | 0.841 | 140.71 | 14.0 |
| 17.0 | 0.43 | 0.42 | 0.42 | -0.03 | 0.03 | 0.04 | 1.77 | 1.87 | 1.65 | 0.06 | -0.02 | -0.10 | 1.058 | 0.834 | 143.65 | 14.1 |
| 17.5 | 0.32 | 0.22 | 0.40 | -0.07 | -0.01 | 0.09 | 1.79 | 1.90 | 1.59 | 0.01 | 0.04 | 0.04 | 1.024 | 0.859 | 152.33 | 15.3 |
| 18.0 | 0.33 | 0.15 | 0.43 | -0.04 | 0.05 | -0.01 | 1.75 | 1.65 | 1.48 | -0.02 | 0.09 | 0.01 | 0.989 | 0.822 | 150.04 | 14.7 |
| 18.5 | 0.32 | 0.25 | 0.35 | 0.04 | -0.05 | -0.02 | 1.64 | 1.51 | 1.49 | -0.05 | 0.02 | 0.00 | 0.970 | 0.797 | 149.47 | 14.1 |
| 19.0 | 0.20 | 0.25 | 0.34 | 0.04 | -0.05 | -0.02 | 1.48 | 1.42 | 1.42 | 0.04 | -0.01 | 0.04 | 0.930 | 0.774 | 149.07 | 14.0 |
| 19.5 | 0.26 | 0.36 | 0.40 | 0.01 | -0.03 | -0.02 | 1.39 | 1.24 | 1.36 | -0.02 | -0.03 | 0.00 | 0.926 | 0.719 | 142.11 | 12.4 |
| 20.0 | 0.29 | 0.30 | 0.32 | 0.00 | -0.01 | -0.03 | 1.24 | 1.33 | 1.27 | 0.00 | 0.00 | 0.00 | 0.899 | 0.711 | 144.05 | 12.5 |
| 20.5 | 0.31 | 0.30 | 0.43 | 0.01 | 0.03 | 0.01 | 1.26 | 1.16 | 1.11 | 0.04 | -0.01 | -0.01 | 0.887 | 0.663 | 137.73 | 11.3 |
| 21.0 | 0.23 | 0.17 | 0.43 | 0.03 | 0.00 | -0.02 | 1.20 | 1.16 | 1.17 | 0.03 | 0.03 | -0.04 | 0.862 | 0.683 | 145.32 | 12.5 |
| 21.5 | 0.21 | 0.15 | 0.33 | 0.03 | -0.01 | 0.00 | 1.10 | 1.20 | 1.12 | -0.02 | -0.06 | -0.03 | 0.835 | 0.683 | 148.79 | 12.9 |
| 22.0 | 0.34 | 0.35 | 0.51 | 0.04 | -0.04 | -0.03 | 0.97 | 0.95 | 1.07 | 0.04 | -0.02 | 0.04 | 0.860 | 0.580 | 129.30 | 9.5 |
| 22.5 | 0.52 | 0.64 | 0.62 | -0.06 | 0.13 | -0.08 | 1.08 | 0.95 | 1.08 | 0.02 | 0.05 | 0.06 | 0.946 | 0.547 | 124.81 | 7.5 |
| 23.0 | 0.38 | 0.44 | 0.16 | 0.05 | 0.03 | -0.05 | 1.22 | 1.47 | 1.37 | -0.01 | -0.06 | -0.11 | 0.927 | 0.729 | 170.05 | 12.8 |
| 23.5 | -0.02 | 0.07 | -0.25 | 0.04 | -0.01 | -0.07 | 1.22 | 1.25 | 1.52 | -0.06 | 0.05 | -0.04 | 0.795 | 0.837 | 199.33 | 18.8 |
| 24.0 | 0.03 | -0.14 | -0.03 | -0.01 | -0.08 | -0.01 | 0.92 | 1.05 | 0.99 | 0.03 | -0.01 | -0.11 | 0.687 | 0.720 | 175.18 | 18.4 |

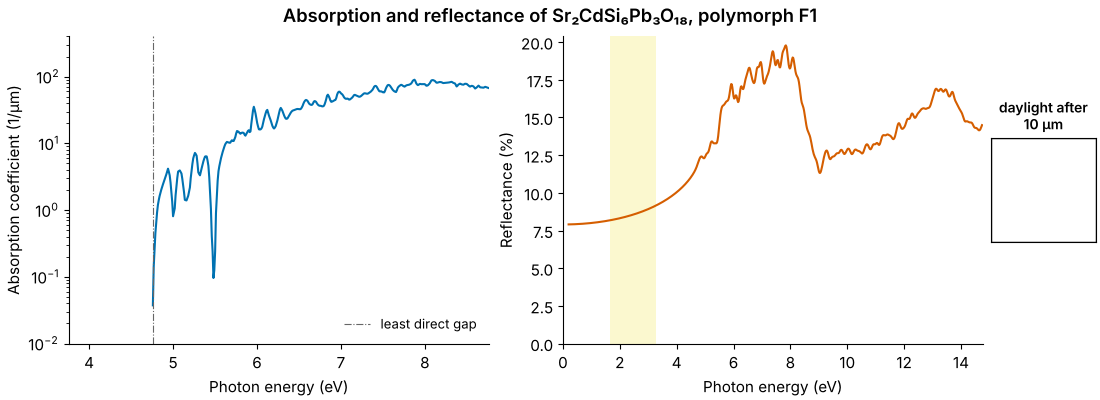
Ordering F1-7 (P1). The absorption coefficient of the mean permittivity (left), and the reflectance face on as a mean over polarisations, smoothed by 0.05 eV (middle), moved up by 0.82 eV to HSE06's gap. Yellow marks the visible range. The square is the colour of daylight after 10 µm of the crystal, with no loss to reflection.

Daylight that has passed 10 µm of the crystal has the CIELAB coordinates L* 100, a* 0, b* 0, which is colourless. With no shift it has L* 100, a* 0, b* 0, which is colourless. Daylight and the eye are the CIE's standards, D65 and the observer of 1931.

These are the most prominent peaks of the mean ε₂ between bands below 15 eV, after smoothing by 0.1 eV. The shares are those of the transitions within 0.25 eV of each, by the shells on which they start and end.

| Energy (eV) | ε₂ | Largest shares |
| --- | --- | --- |
| 7.82 | 3.82 | O p → Pb p 42% and O p → O p 20% |
| 13.06 | 2.83 | O p → Sr d 26% and O p → O p 19% |

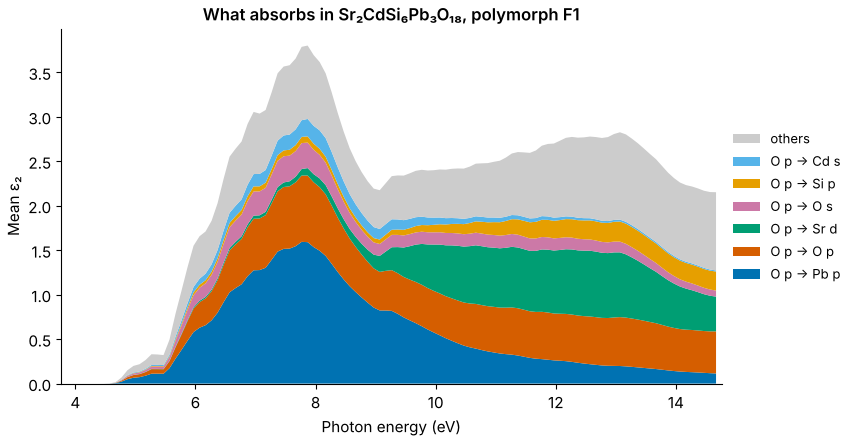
Ordering F1-7 (P1). The mean ε₂, moved up by 0.82 eV to HSE06's gap, smoothed by 0.1 eV and split by the shells on which its transitions start and end. The shares are those at the coarser mesh's points, by the states' weights in the atoms' spheres.

#### Energy loss and films

A fast electron loses energy in proportion to −Im(1/ε), which peaks at a plasmon, where ε₁ passes through zero. A peak at which ε₁ stays far from zero comes from transitions between bands, and the main plasmon can lie above the range shown. Local fields, which are left out, move such peaks, and transitions above 30 eV count here only by their static part. The curve is highest near the end of its range, and isn't reliable there, since local fields can damp such a rise strongly and the calculated bands are running out.

A free-standing film of thickness d passes the share |(1 − r²) e^(iδ) / (1 − r² e^(2iδ))|² of the light, with r = (√ε − 1)/(√ε + 1) and δ = 2π √ε d/λ. The table gives it in %, for the mean permittivity.

| Wavelength (nm) | 50 nm | 200 nm | 1000 nm |
| --- | --- | --- | --- |
| 193 | 14.8 | 0.1 | 0.0 |
| 248 | 83.1 | 57.7 | 32.5 |
| 355 | 68.8 | 94.0 | 71.1 |
| 405 | 70.1 | 90.1 | 90.7 |
| 486 | 73.9 | 70.8 | 71.0 |
| 589 | 78.7 | 85.0 | 91.7 |
| 656 | 81.4 | 96.3 | 71.8 |
| 1064 | 91.2 | 78.2 | 75.9 |
| 1550 | 95.5 | 73.0 | 79.9 |
| 2500 | 98.2 | 81.4 | 73.8 |

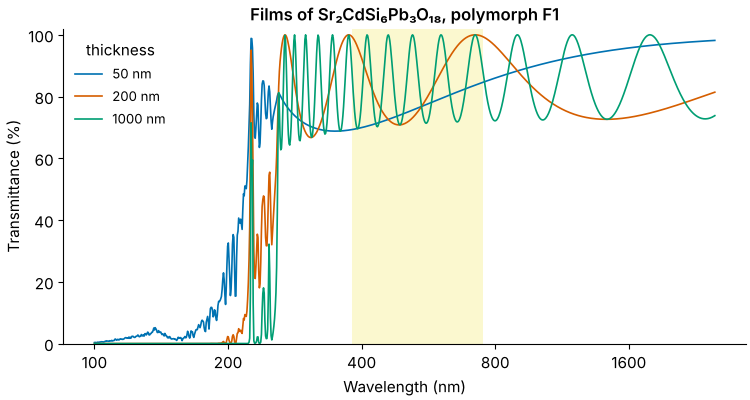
Ordering F1-7 (P1). The transmittance of free-standing films of fine grains, with their interference fringes, moved up by 0.82 eV to HSE06's gap. Yellow marks the visible range.

#### Refractive index

Under the gap the principal indices are the roots of the tensor's eigenvalues, and the birefringence is the greatest less the least. The lattice's part, which lowers the index in the infrared, is left out.

| Wavelength (nm) | Least | Middle | Greatest | Mean | Birefringence |
| --- | --- | --- | --- | --- | --- |
| 355 | 1.870 | 1.877 | 1.902 | 1.883 | 0.032 |
| 405 | 1.844 | 1.848 | 1.873 | 1.855 | 0.029 |
| 486 | 1.820 | 1.823 | 1.847 | 1.830 | 0.027 |
| 589 | 1.805 | 1.806 | 1.830 | 1.814 | 0.025 |
| 656 | 1.799 | 1.800 | 1.823 | 1.807 | 0.024 |
| 1064 | 1.783 | 1.784 | 1.806 | 1.791 | 0.023 |
| 1550 | 1.779 | 1.779 | 1.801 | 1.786 | 0.023 |
| 2500 | 1.776 | 1.776 | 1.799 | 1.784 | 0.023 |
| 5000 | 1.775 | 1.775 | 1.797 | 1.782 | 0.022 |

The Abbe number is (n₅₈₉ − 1)/(n₄₈₆ − n₆₅₆) = 0.8136/0.02302 = 35. Infrared phonons and excitons, which are missing, would both lower it.

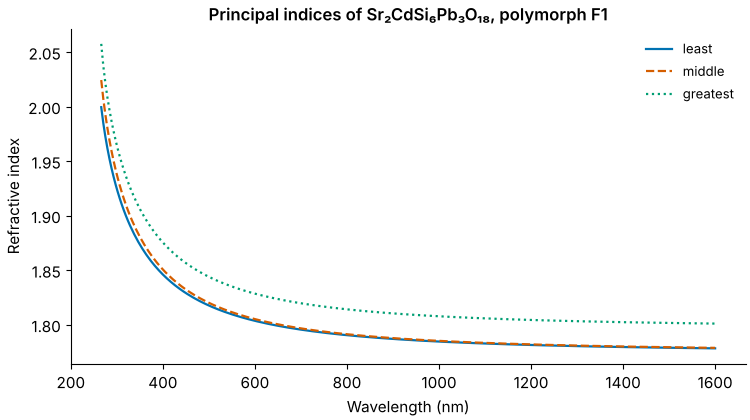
Ordering F1-7 (P1). The three principal refractive indices where the crystal doesn't absorb by direct transitions, moved up by 0.82 eV to HSE06's gap. The lattice's part is left out.

Up to 3.57 eV the mean permittivity fits Sellmeier's form n² = 1.9067 + 1.2690 λ²/(λ² − 0.02845), with λ in µm, and misses by 1.8e-04 as a root mean square. From it come the group index, n − λ dn/dλ, and the dispersion of the group velocity, λ³/(2πc²) d²n/dλ². The lattice's part, which turns the dispersion negative in the infrared, is left out.

| Wavelength (nm) | Index | Group index | Dispersion (fs²/mm) |
| --- | --- | --- | --- |
| 355 | 1.883 | 2.137 | 643 |
| 405 | 1.855 | 2.029 | 466 |
| 486 | 1.830 | 1.938 | 324 |
| 589 | 1.814 | 1.882 | 236 |
| 656 | 1.807 | 1.860 | 201 |
| 1064 | 1.791 | 1.810 | 109 |
| 1550 | 1.786 | 1.795 | 72 |
| 2500 | 1.784 | 1.787 | 44 |

#### Excitons

The gap is indirect, so this is the exciton between the two band edges, and not the one that light makes directly. The band structure's run gave the edges' curvatures along x, y and z, as inverse masses in units of the free electron's: 0.052, 0.005, 0.105 for holes and 0.520, 0.373, 0.898 for electrons. Their means are 0.054 and 0.597, so the reduced mass is μ = 1/(0.054 + 0.597) = 1.536. With the electronic permittivity ε = 3.18, the hydrogen model binds an exciton by 13.606 eV × μ/ε² = 2073 meV, at a radius of 0.529 Å × ε/μ = 1.1 Å. That radius is under 8 Å, the least at which the model is trusted here, so the number only says that the exciton is tightly bound.

#### Error bars

Each value was found again from the coarser mesh's spectrum, and with the gap raised by its own error bar. Its error bar is the root of the sum of the two changes' squares. That covers the sampling of the Brillouin zone alone, and not along a₃, where both meshes have the same count. The last column has each value with r²SCAN+rVV10's own gap, and so shows how much it hangs on the functional. Neither covers excitons, local fields or the lattice's motion.

|  | Finer mesh | Coarser mesh | Gap raised by its error bar | ± | With no shift |
| --- | --- | --- | --- | --- | --- |
| Mean electronic permittivity after the shift | 3.176 | 3.176 | 3.164 | 0.012 | 3.366 |
| Least principal permittivity | 3.148 | 3.147 | 3.137 | 0.012 | 3.334 |
| Greatest principal permittivity | 3.229 | 3.232 | 3.216 | 0.013 | 3.426 |
| Mean index at 589 nm | 1.8136 | 1.8138 | 1.8096 | 0.0040 | 1.8785 |
| Birefringence at 589 nm without local fields | 0.0250 | 0.0265 | 0.0248 | 0.0015 | 0.0295 |
| Abbe number | 35.3 | 35.2 | 36.0 | 0.6 | 26.4 |
| Energy at which absorption first reaches 1 per µm (eV) | 4.812 | 4.834 | 4.869 | 0.061 | 4.002 |
| Absorption 0.5 eV above the least direct gap (1/µm) | 7.18 | 5.45 | 7.07 | 1.73 | 6.04 |
| Absorption 1 eV above the least direct gap (1/µm) | 15.28 | 13.20 | 15.02 | 2.09 | 13.09 |
| Reflectance at 589 nm (%) | 8.36 | 8.37 | 8.30 | 0.06 | 9.31 |

The error bar of HSE06's gaps is the 0.0572 eV between its two meshes, and covers the mesh alone.

### Means over the orderings

The weights are scaled to add to one: 0.649 and 0.351. The spread is the weighted standard deviation, and the error bar is the weighted mean of the orderings' own.

|  | F1-1 (P-1) | F1-7 (P1) | Weighted mean | Spread |
| --- | --- | --- | --- | --- |
| Gap in r²SCAN+rVV10 (eV) | 4.18 | 3.94 | 4.09 | 0.12 |
| Least direct gap in r²SCAN+rVV10 (eV) | 4.22 | 3.94 | 4.12 | 0.13 |
| Gap in HSE06 (eV) | 4.99 | 4.75 | 4.91 ± 0.07 | 0.11 |
| Least direct gap after the shift (eV) | 5.03 | 4.76 | 4.93 ± 0.07 | 0.13 |
| Change of the gap by spin–orbit coupling (eV) | -0.26 | -0.28 | -0.27 | 0.01 |
| Gap in HSE06 with r²SCAN's spin–orbit change (eV) | 4.73 | 4.48 | 4.64 ± 0.07 | 0.12 |
| Mean electronic permittivity after the shift | 3.16 | 3.18 | 3.17 ± 0.01 | 0.01 |
| Most that the missing bands could add to it, by the sum rule | 0.57 | 0.58 | 0.58 | 0.01 |
| Least principal permittivity | 3.12 | 3.15 | 3.13 ± 0.01 | 0.01 |
| Greatest principal permittivity | 3.22 | 3.23 | 3.22 ± 0.02 | 0.00 |
| Mean permittivity with no shift | 3.35 | 3.37 | 3.35 | 0.01 |
| Mean index at 589 nm | 1.809 | 1.814 | 1.811 ± 0.005 | 0.002 |
| Birefringence at 589 nm without local fields | 0.029 | 0.025 | 0.028 ± 0.002 | 0.002 |
| Abbe number | 36 | 35 | 36 ± 1 | 0 |
| Energy at which absorption first reaches 1 per µm (eV) | 5.10 | 4.81 | 5.00 ± 0.07 | 0.14 |
| Absorption 0.5 eV above the least direct gap (1/µm) | 2.0 | 7.2 | 3.8 ± 0.8 | 2.5 |
| Absorption 1 eV above the least direct gap (1/µm) | 19.1 | 15.3 | 17.7 ± 2.3 | 1.8 |
| Exciton's radius in the hydrogen model (Å) | 1.2 | 1.1 | 1.2 | 0.1 |
| Reflectance at 589 nm (%) | 8.3 | 8.4 | 8.3 ± 0.1 | 0.0 |

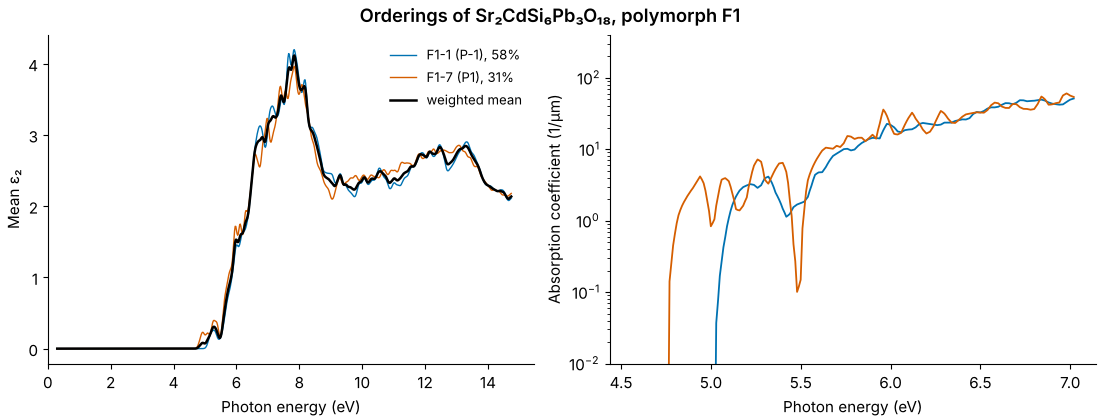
The mean ε₂ of each ordering, with the weight that it stands for at 300 K, and their weighted mean, smoothed by 0.05 eV (left), and each one's absorption near its edge (right). Any shift is each ordering's own.

### Limits

The shift rests on HSE06. Another hybrid can give another gap, which the error bars don't cover.

The exciton's radius is too small for the hydrogen model, so its binding is only a rough size.

Local fields differ between the axes, so they can change the birefringence by far more than its error bar here. A self-consistent response to a field includes them, and this spectrum doesn't.

The search for the band edges of F1-1 (P-1) left out the spectrum's 2×2×2 mesh, which has a higher valence top and a lower conduction bottom. These are VASP's levels there in r²SCAN+rVV10.

```
 k-point     4 :       0.5000    0.5000    0.0000
  band No.  band energies     occupation
    211       2.8013      2.00000
    212       2.9663      2.00000
    213       7.4206      0.00000
    214       7.4313      0.00000
 k-point     6 :       0.5000    0.0000    0.5000
  band No.  band energies     occupation
    211       2.8794      2.00000
    212       2.9221      2.00000
    213       7.0881      0.00000
    214       7.3396      0.00000
```

With them the gap is 7.0881 − 2.9663 = 4.122 eV and not 4.180, so HSE06's gap or the shift may be off by about as much.



Further known sources of error: the limited number of empty bands.

## The gap against temperature of Sr2CdSi6Pb3O18 in polymorph F1

Structure: F1-1 (P-1), 60 atoms, which stands for 58% of the polymorph's weight at 300 K; these results are for that ordering alone

Atoms move even at 0 K, and that moves the band edges. The shift is found here by freezing the motion. In a supercell every phonon is given its root mean square amplitude at a temperature, with a random sign, and DFT gives the levels of that one arrangement. Each pattern of signs is calculated forward and reversed, which cancels every term that is odd in the displacements, and several patterns show how much is left of the cross terms between modes. The same signs serve at every temperature. Freezing the atoms is sound between levels that lie far more than a phonon's energy apart, and is rough for closer ones.

The levels are from VASP with r²SCAN+rVV10 at a cutoff of 500 eV. The density is summed at the one wave vector (¼, ¼, ¼) of the supercell, which can split degenerate levels a little, and the wave vectors of the band edges are added with no weight. The weighted point alone sets the Fermi level, so the occupations that VASP prints at the others mean nothing, and the edges are found by counting bands. Only differences from the same supercell at rest are used. A single edge's shift is measured from the cell's mean electrostatic potential, and only the gap's is free of that reference.

### The supercells and their phonons

A displaced supercell samples only the phonons whose waves fit it, so it should be wide in every direction. Among the multiples of the cell of its size, the roundest was taken, and a smaller one to show how much the size matters.

| Supercell | Atoms | Rows, in the cell's vectors | Lengths (Å) | Volume (Å³) |
| --- | --- | --- | --- | --- |
| Main | 120 | −1 −1 0; 0 1 1; −1 0 −1 | 11.65, 12.11, 13.76 | 1660 |
| Small | 60 | 1 0 0; 0 1 0; 0 0 1 | 8.45, 9.65, 10.90 | 830 |

The phonons come from PET-MAD, a potential learned from r²SCAN, which is the one meant here unless another is named, by displacements of 0.02 Å at DFT's lattice. Its atoms were first relaxed, and moved by at most 0.027 Å. The modes are then laid on DFT's own positions. The main supercell has 357 modes besides the translations, all real. Their frequencies in THz are:

```
1.27 1.27 1.31 1.40 1.45 1.47 1.53 1.61 1.65 1.66 1.68 1.68 1.72 1.74 1.78 1.86
1.89 1.92 1.92 1.92 1.97 2.00 2.01 2.02 2.10 2.16 2.19 2.20 2.26 2.31 2.31 2.33
2.38 2.44 2.48 2.51 2.56 2.60 2.70 2.73 2.73 2.74 2.84 2.90 2.98 3.00 3.01 3.08
3.10 3.18 3.21 3.31 3.36 3.40 3.41 3.46 3.48 3.51 3.62 3.63 3.74 3.80 3.81 3.81
3.82 3.86 3.90 3.91 3.97 4.01 4.04 4.10 4.13 4.15 4.15 4.30 4.31 4.35 4.40 4.49
4.51 4.62 4.70 4.72 4.78 4.79 4.87 4.93 4.93 4.99 5.02 5.03 5.04 5.10 5.12 5.13
5.22 5.25 5.29 5.29 5.35 5.40 5.46 5.48 5.53 5.54 5.56 5.64 5.70 5.79 6.01 6.02
6.05 6.07 6.14 6.16 6.16 6.21 6.28 6.45 6.49 6.51 6.64 6.71 6.71 6.77 6.81 6.94
6.96 6.96 6.99 7.09 7.16 7.32 7.42 7.45 7.48 7.57 7.66 7.83 7.84 8.01 8.16 8.21
8.24 8.27 8.32 8.34 8.38 8.39 8.50 8.52 8.54 8.61 8.72 8.74 8.79 8.85 8.88 8.88
8.94 8.94 8.97 9.04 9.06 9.08 9.16 9.20 9.31 9.34 9.34 9.44 9.46 9.55 9.58 9.79
9.80 9.83 9.97 10.04 10.23 10.42 10.50 10.52 10.54 10.58 10.71 10.76 10.89 10.92 10.98 10.99
11.08 11.14 11.15 11.21 11.35 11.59 11.62 11.68 11.76 11.79 11.81 11.96 12.29 12.47 12.50 12.63
12.65 12.66 12.79 12.95 12.98 13.04 13.11 13.12 13.15 13.17 13.21 13.22 13.26 13.27 13.36 13.37
13.38 13.54 13.54 13.57 13.59 13.64 13.84 13.90 14.01 14.10 14.13 14.14 14.15 14.16 14.18 14.20
14.27 14.30 14.32 14.35 14.51 14.54 14.57 14.61 14.70 14.70 14.84 15.01 15.12 16.47 16.50 16.51
16.61 16.62 16.65 16.68 16.88 19.07 19.09 19.15 19.16 19.20 19.20 19.21 19.38 20.06 20.29 20.80
20.82 21.03 21.23 21.27 21.27 21.35 21.44 21.59 21.75 21.77 21.85 21.86 22.00 25.13 25.14 25.16
25.18 25.34 25.36 25.37 25.40 26.39 26.40 26.42 26.44 26.52 26.53 26.54 26.54 26.63 26.65 26.70
26.70 26.77 26.83 26.86 26.96 27.16 27.25 27.28 27.29 27.32 27.42 27.52 27.54 27.55 27.61 27.64
27.66 27.67 27.69 27.72 27.74 27.74 27.84 27.87 27.91 27.92 28.04 28.07 28.14 28.17 28.17 28.26
28.28 28.43 28.48 28.74 28.75 28.79 28.83 28.86 28.98 29.04 29.04 29.06 29.42 29.44 29.46 29.47
29.67 29.69 29.87 30.38 30.52
```

A mode of angular frequency ω has the mean square amplitude σ² = (ħ/2ω) coth(ħω/2kT), in coordinates weighted by the square root of the mass. Summed over the modes, that gives each element's root mean square displacement along one axis, in pm:

| T (K) | O | Si | Sr | Cd | Pb |
| --- | --- | --- | --- | --- | --- |
| 0 | 5.8 | 4.2 | 3.9 | 3.9 | 3.4 |
| 75 | 6.2 | 4.5 | 4.6 | 4.8 | 4.6 |
| 150 | 7.1 | 5.3 | 5.9 | 6.3 | 6.2 |
| 300 | 9.0 | 6.8 | 8.0 | 8.8 | 8.7 |
| 600 | 12.3 | 9.4 | 11.3 | 12.3 | 12.2 |

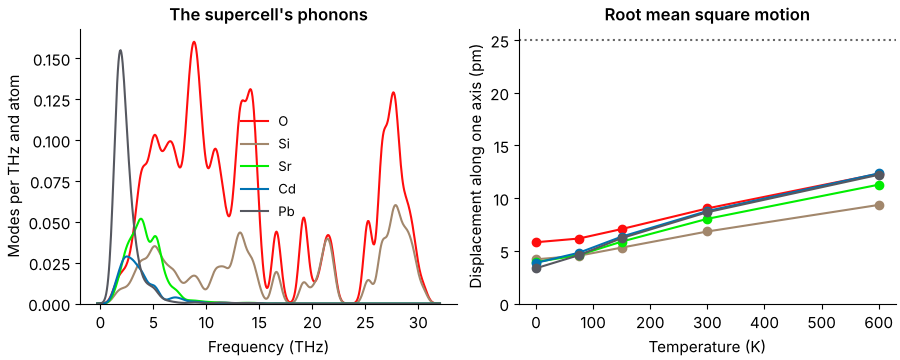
The phonons from which the supercell of 120 atoms is displaced, divided among the elements by their shares of each mode's kinetic energy (left), and each element's harmonic motion (right). Temperatures at which any element passes the dotted line aren't used.

Harmonic motion is taken as a guide only up to 25 pm, and the supercells are displaced as at 0, 300 and 600 K.

### The main supercell, of 120 atoms

At rest its 848 electrons fill 424 bands. VASP's settings, its cycles and its levels round the gap were:

```
ENCUT = 500
EDIFF = 3.6e-05
NBANDS = 532
ISMEAR = 0
SIGMA = 0.02
METAGGA = R2SCAN
LUSE_VDW = True
BPARAM = 11.95
CPARAM = 0.0093
ISYM = -1
```

```
       N       E                     dE             d eps       ncg     rms          rms(c)
DAV:   1    -0.185034235632E+04   -0.18503E+04   -0.22764E+01  4280   0.160E+01    0.251E+01
DAV:   2    -0.185035543019E+04   -0.13074E-01   -0.19022E+00  5490   0.458E+00    0.178E+01
DAV:   3    -0.185041099156E+04   -0.55561E-01   -0.12257E+00  5620   0.261E+00    0.875E+00
DAV:   4    -0.185030350146E+04    0.10749E+00   -0.51996E-01  5660   0.197E+00    0.207E+00
DAV:   5    -0.185030666548E+04   -0.31640E-02   -0.50880E-02  5490   0.539E-01    0.307E-01
DAV:   6    -0.185030613723E+04    0.52826E-03   -0.24554E-03  5560   0.189E-01    0.242E-01
DAV:   7    -0.185030635160E+04   -0.21437E-03   -0.21443E-03  5610   0.122E-01    0.138E-01
DAV:   8    -0.185030624185E+04    0.10975E-03   -0.45599E-04  4610   0.816E-02    0.112E-01
DAV:   9    -0.185030624716E+04   -0.53132E-05   -0.33323E-04  4570   0.448E-02    0.280E-02
DAV:  10    -0.185030623312E+04    0.14040E-04   -0.19843E-05  2280   0.221E-02    0.163E-02
DAV:  11    -0.185030623573E+04   -0.26081E-05   -0.11767E-05  2280   0.158E-02    0.665E-03
DAV:  12    -0.185030623677E+04   -0.10415E-05   -0.80091E-06  2260   0.135E-02
   1 F= -.18503062E+04 E0= -.18503062E+04  d E =0.000000E+00
```

```
 k-point     2 :       0.0000    0.3333    0.3333
  band No.  band energies     occupation
    419       2.3985      2.00000
    420       2.4211      2.00000
    421       2.7970      2.00000
    422       2.8694      2.00000
    423       2.9002      2.00000
    424       2.9597      2.00000
    425       7.2638      0.00000
    426       7.3925      0.00000
    427       7.4033      0.00000
    428       7.4862      0.00000
    429       7.5818      0.00000
    430       7.6574      0.00000
 k-point     3 :      -0.3333    0.3333    0.3334
  band No.  band energies     occupation
    419       2.4169      2.00000
    420       2.4190      2.00000
    421       2.8223      2.00000
    422       2.8414      2.00000
    423       2.9406      2.00000
    424       2.9503      2.00000
    425       7.1585      0.00000
    426       7.3410      0.00000
    427       7.3960      0.00000
    428       7.4154      0.00000
    429       7.5671      0.00000
    430       7.7234      0.00000
```

In the supercell's zone the valence edge lies at (0, 0.333, 0.333), and the conduction edge at (−0.333, 0.333, 0.333). The gap at rest is 7.1585 − 2.9597 = 4.1988 eV, the energy is −1850.3062 eV, and the root mean square force 0.007 eV/Å.

Vibrations mix levels that are closer than a phonon's energy, which here reaches 126 meV. So each edge is followed as the mean of a group of levels, cut off at the widest spacing that starts within 100 meV of the edge and ends beyond 35 meV. That is the mean of 3 levels within 0.090 eV for the valence edge, at 2.9098 eV, and one level for the conduction edge, at 7.1585 eV. Their separation at rest is 4.2487 eV, and its change is taken as the gap's shift.

#### Main supercell at 0 K

Pattern 1, forward: 12 cycles, energy −1845.4076 eV, root mean square force 1.079 eV/Å.

```
 k-point     2 :       0.0000    0.3333    0.3333
  band No.  band energies     occupation
    419       2.5734      2.00000
    420       2.7128      2.00000
    421       2.7557      2.00000
    422       2.8441      2.00000
    423       2.8919      2.00000
    424       3.0457      2.00000
    425       7.1419      0.00000
    426       7.2765      0.00000
    427       7.4007      0.00000
    428       7.4641      0.00000
    429       7.6141      0.00000
    430       7.6724      0.00000
 k-point     3 :      -0.3333    0.3333    0.3334
  band No.  band energies     occupation
    419       2.5864      2.00000
    420       2.7232      2.00000
    421       2.7492      2.00000
    422       2.8477      2.00000
    423       2.9030      2.00000
    424       3.0531      2.00000
    425       7.0364      0.00000
    426       7.2984      0.00000
    427       7.3747      0.00000
    428       7.4199      0.00000
    429       7.6213      0.00000
    430       7.7577      0.00000
```

Pattern 1, reversed: 12 cycles, energy −1845.4688 eV, root mean square force 1.044 eV/Å.

```
 k-point     2 :       0.0000    0.3333    0.3333
  band No.  band energies     occupation
    419       2.5316      2.00000
    420       2.5856      2.00000
    421       2.7774      2.00000
    422       2.9790      2.00000
    423       3.0000      2.00000
    424       3.1087      2.00000
    425       6.9310      0.00000
    426       7.1130      0.00000
    427       7.2243      0.00000
    428       7.4035      0.00000
    429       7.5019      0.00000
    430       7.5847      0.00000
 k-point     3 :      -0.3333    0.3333    0.3334
  band No.  band energies     occupation
    419       2.5167      2.00000
    420       2.5989      2.00000
    421       2.7942      2.00000
    422       2.9653      2.00000
    423       3.0221      2.00000
    424       3.1111      2.00000
    425       6.8778      0.00000
    426       7.0705      0.00000
    427       7.2475      0.00000
    428       7.3329      0.00000
    429       7.5277      0.00000
    430       7.6135      0.00000
```

Pattern 2, forward: 12 cycles, energy −1845.4311 eV, root mean square force 1.061 eV/Å.

```
 k-point     2 :       0.0000    0.3333    0.3333
  band No.  band energies     occupation
    419       2.5530      2.00000
    420       2.6013      2.00000
    421       2.7754      2.00000
    422       2.9107      2.00000
    423       2.9754      2.00000
    424       3.0972      2.00000
    425       7.1809      0.00000
    426       7.3763      0.00000
    427       7.3990      0.00000
    428       7.5192      0.00000
    429       7.6092      0.00000
    430       7.7142      0.00000
 k-point     3 :      -0.3333    0.3333    0.3334
  band No.  band energies     occupation
    419       2.5582      2.00000
    420       2.6151      2.00000
    421       2.7849      2.00000
    422       2.8982      2.00000
    423       2.9898      2.00000
    424       3.1013      2.00000
    425       7.1052      0.00000
    426       7.3246      0.00000
    427       7.3912      0.00000
    428       7.4905      0.00000
    429       7.6382      0.00000
    430       7.7426      0.00000
```

Pattern 2, reversed: 12 cycles, energy −1845.4158 eV, root mean square force 1.036 eV/Å.

```
 k-point     2 :       0.0000    0.3333    0.3333
  band No.  band energies     occupation
    419       2.5928      2.00000
    420       2.6691      2.00000
    421       2.7779      2.00000
    422       2.8322      2.00000
    423       2.9363      2.00000
    424       3.0497      2.00000
    425       7.0878      0.00000
    426       7.1811      0.00000
    427       7.2291      0.00000
    428       7.3200      0.00000
    429       7.4362      0.00000
    430       7.4710      0.00000
 k-point     3 :      -0.3333    0.3333    0.3334
  band No.  band energies     occupation
    419       2.5851      2.00000
    420       2.6981      2.00000
    421       2.7677      2.00000
    422       2.8349      2.00000
    423       2.9446      2.00000
    424       3.0622      2.00000
    425       7.0013      0.00000
    426       7.1457      0.00000
    427       7.1828      0.00000
    428       7.3023      0.00000
    429       7.4686      0.00000
    430       7.4871      0.00000
```

Pattern 3, forward: 12 cycles, energy −1845.4664 eV, root mean square force 1.020 eV/Å.

```
 k-point     2 :       0.0000    0.3333    0.3333
  band No.  band energies     occupation
    419       2.5617      2.00000
    420       2.6265      2.00000
    421       2.6929      2.00000
    422       2.7553      2.00000
    423       2.8777      2.00000
    424       2.9259      2.00000
    425       7.1333      0.00000
    426       7.2069      0.00000
    427       7.3211      0.00000
    428       7.4360      0.00000
    429       7.4986      0.00000
    430       7.5502      0.00000
 k-point     3 :      -0.3333    0.3333    0.3334
  band No.  band energies     occupation
    419       2.5766      2.00000
    420       2.6410      2.00000
    421       2.6716      2.00000
    422       2.7704      2.00000
    423       2.8809      2.00000
    424       2.9344      2.00000
    425       7.0400      0.00000
    426       7.1748      0.00000
    427       7.2910      0.00000
    428       7.4045      0.00000
    429       7.5008      0.00000
    430       7.5829      0.00000
```

Pattern 3, reversed: 12 cycles, energy −1845.3962 eV, root mean square force 1.046 eV/Å.

```
 k-point     2 :       0.0000    0.3333    0.3333
  band No.  band energies     occupation
    419       2.6261      2.00000
    420       2.8276      2.00000
    421       2.8751      2.00000
    422       2.9892      2.00000
    423       3.0569      2.00000
    424       3.2263      2.00000
    425       7.1539      0.00000
    426       7.3292      0.00000
    427       7.3440      0.00000
    428       7.5162      0.00000
    429       7.5814      0.00000
    430       7.6489      0.00000
 k-point     3 :      -0.3333    0.3333    0.3334
  band No.  band energies     occupation
    419       2.6462      2.00000
    420       2.8106      2.00000
    421       2.8834      2.00000
    422       3.0008      2.00000
    423       3.0575      2.00000
    424       3.2353      2.00000
    425       7.0803      0.00000
    426       7.2629      0.00000
    427       7.3422      0.00000
    428       7.4889      0.00000
    429       7.5580      0.00000
    430       7.6786      0.00000
```

| Pattern | Separation, forward (eV) | Reversed (eV) | Their mean (eV) | Less that at rest (meV) | Valence edge's shift (meV) | Conduction edge's shift (meV) |
| --- | --- | --- | --- | --- | --- | --- |
| 1 | 4.1092 | 3.8486 | 3.9789 | −269.9 | +68.5 | −201.4 |
| 2 | 4.1108 | 4.0619 | 4.0863 | −162.4 | +57.2 | −105.2 |
| 3 | 4.1870 | 3.9895 | 4.0883 | −160.5 | +62.1 | −98.3 |

The mean shift of the gap is −197.6 meV, with a standard error of 36.1 meV over the 3 patterns.

#### Main supercell at 300 K

Pattern 1, forward: 12 cycles, energy −1843.2951 eV, root mean square force 1.138 eV/Å.

```
 k-point     2 :       0.0000    0.3333    0.3333
  band No.  band energies     occupation
    419       2.6683      2.00000
    420       2.7534      2.00000
    421       2.8180      2.00000
    422       2.8609      2.00000
    423       2.9293      2.00000
    424       3.0870      2.00000
    425       7.0976      0.00000
    426       7.2563      0.00000
    427       7.4257      0.00000
    428       7.5023      0.00000
    429       7.6662      0.00000
    430       7.6966      0.00000
 k-point     3 :      -0.3333    0.3333    0.3334
  band No.  band energies     occupation
    419       2.6744      2.00000
    420       2.7616      2.00000
    421       2.8058      2.00000
    422       2.8643      2.00000
    423       2.9370      2.00000
    424       3.0954      2.00000
    425       6.9999      0.00000
    426       7.2826      0.00000
    427       7.4112      0.00000
    428       7.4716      0.00000
    429       7.6453      0.00000
    430       7.7989      0.00000
```

Pattern 1, reversed: 12 cycles, energy −1843.4768 eV, root mean square force 1.086 eV/Å.

```
 k-point     2 :       0.0000    0.3333    0.3333
  band No.  band energies     occupation
    419       2.6226      2.00000
    420       2.6651      2.00000
    421       2.7777      2.00000
    422       2.9858      2.00000
    423       3.0697      2.00000
    424       3.1423      2.00000
    425       6.7585      0.00000
    426       6.9541      0.00000
    427       7.1481      0.00000
    428       7.3577      0.00000
    429       7.4577      0.00000
    430       7.5309      0.00000
 k-point     3 :      -0.3333    0.3333    0.3334
  band No.  band energies     occupation
    419       2.6173      2.00000
    420       2.6639      2.00000
    421       2.7972      2.00000
    422       2.9819      2.00000
    423       3.0884      2.00000
    424       3.1385      2.00000
    425       6.7188      0.00000
    426       6.9289      0.00000
    427       7.1468      0.00000
    428       7.3094      0.00000
    429       7.4809      0.00000
    430       7.5730      0.00000
```

Pattern 2, forward: 12 cycles, energy −1843.4179 eV, root mean square force 1.101 eV/Å.

```
 k-point     2 :       0.0000    0.3333    0.3333
  band No.  band energies     occupation
    419       2.6000      2.00000
    420       2.6321      2.00000
    421       2.7886      2.00000
    422       2.9236      2.00000
    423       3.0345      2.00000
    424       3.1720      2.00000
    425       7.1577      0.00000
    426       7.3188      0.00000
    427       7.3484      0.00000
    428       7.4689      0.00000
    429       7.5658      0.00000
    430       7.6525      0.00000
 k-point     3 :      -0.3333    0.3333    0.3334
  band No.  band energies     occupation
    419       2.6080      2.00000
    420       2.6532      2.00000
    421       2.7972      2.00000
    422       2.9114      2.00000
    423       3.0427      2.00000
    424       3.1756      2.00000
    425       7.0706      0.00000
    426       7.2926      0.00000
    427       7.3600      0.00000
    428       7.4201      0.00000
    429       7.6102      0.00000
    430       7.6871      0.00000
```

Pattern 2, reversed: 12 cycles, energy −1843.3108 eV, root mean square force 1.091 eV/Å.

```
 k-point     2 :       0.0000    0.3333    0.3333
  band No.  band energies     occupation
    419       2.6269      2.00000
    420       2.7139      2.00000
    421       2.8130      2.00000
    422       2.8451      2.00000
    423       2.9930      2.00000
    424       3.0600      2.00000
    425       7.0355      0.00000
    426       7.1212      0.00000
    427       7.1875      0.00000
    428       7.2581      0.00000
    429       7.3786      0.00000
    430       7.4426      0.00000
 k-point     3 :      -0.3333    0.3333    0.3334
  band No.  band energies     occupation
    419       2.6322      2.00000
    420       2.7471      2.00000
    421       2.8152      2.00000
    422       2.8284      2.00000
    423       2.9973      2.00000
    424       3.0779      2.00000
    425       6.9441      0.00000
    426       7.0952      0.00000
    427       7.1591      0.00000
    428       7.2455      0.00000
    429       7.4179      0.00000
    430       7.4850      0.00000
```

Pattern 3, forward: 12 cycles, energy −1843.4096 eV, root mean square force 1.052 eV/Å.

```
 k-point     2 :       0.0000    0.3333    0.3333
  band No.  band energies     occupation
    419       2.5923      2.00000
    420       2.6994      2.00000
    421       2.7522      2.00000
    422       2.7951      2.00000
    423       2.8743      2.00000
    424       2.9252      2.00000
    425       7.1385      0.00000
    426       7.1938      0.00000
    427       7.3444      0.00000
    428       7.4363      0.00000
    429       7.4865      0.00000
    430       7.5245      0.00000
 k-point     3 :      -0.3333    0.3333    0.3334
  band No.  band energies     occupation
    419       2.6221      2.00000
    420       2.6864      2.00000
    421       2.7425      2.00000
    422       2.8142      2.00000
    423       2.8790      2.00000
    424       2.9281      2.00000
    425       7.0408      0.00000
    426       7.1617      0.00000
    427       7.3058      0.00000
    428       7.4252      0.00000
    429       7.5015      0.00000
    430       7.5792      0.00000
```

Pattern 3, reversed: 12 cycles, energy −1843.3524 eV, root mean square force 1.094 eV/Å.

```
 k-point     2 :       0.0000    0.3333    0.3333
  band No.  band energies     occupation
    419       2.6821      2.00000
    420       2.8853      2.00000
    421       2.9164      2.00000
    422       3.0149      2.00000
    423       3.0928      2.00000
    424       3.3141      2.00000
    425       7.0915      0.00000
    426       7.2497      0.00000
    427       7.3093      0.00000
    428       7.4621      0.00000
    429       7.5155      0.00000
    430       7.5962      0.00000
 k-point     3 :      -0.3333    0.3333    0.3334
  band No.  band energies     occupation
    419       2.7040      2.00000
    420       2.8636      2.00000
    421       2.9143      2.00000
    422       3.0372      2.00000
    423       3.0917      2.00000
    424       3.3230      2.00000
    425       7.0326      0.00000
    426       7.1990      0.00000
    427       7.2921      0.00000
    428       7.4422      0.00000
    429       7.5104      0.00000
    430       7.6362      0.00000
```

| Pattern | Separation, forward (eV) | Reversed (eV) | Their mean (eV) | Less that at rest (meV) | Valence edge's shift (meV) | Conduction edge's shift (meV) |
| --- | --- | --- | --- | --- | --- | --- |
| 1 | 4.0408 | 3.6529 | 3.8468 | −401.9 | +102.7 | −299.2 |
| 2 | 4.0272 | 3.9781 | 4.0027 | −246.1 | +94.9 | −151.2 |
| 3 | 4.1759 | 3.8920 | 4.0340 | −214.8 | +93.0 | −121.8 |

The mean shift of the gap is −287.6 meV, with a standard error of 57.9 meV over the 3 patterns.

#### Main supercell at 600 K

Pattern 1, forward: 12 cycles, energy −1839.0077 eV, root mean square force 1.343 eV/Å.

```
 k-point     2 :       0.0000    0.3333    0.3333
  band No.  band energies     occupation
    419       2.7828      2.00000
    420       2.8320      2.00000
    421       2.9324      2.00000
    422       2.9510      2.00000
    423       3.0065      2.00000
    424       3.1599      2.00000
    425       7.0014      0.00000
    426       7.2047      0.00000
    427       7.3756      0.00000
    428       7.5009      0.00000
    429       7.6392      0.00000
    430       7.7388      0.00000
 k-point     3 :      -0.3333    0.3333    0.3334
  band No.  band energies     occupation
    419       2.7901      2.00000
    420       2.8451      2.00000
    421       2.9203      2.00000
    422       2.9428      2.00000
    423       3.0126      2.00000
    424       3.1682      2.00000
    425       6.9204      0.00000
    426       7.2290      0.00000
    427       7.3850      0.00000
    428       7.4628      0.00000
    429       7.6284      0.00000
    430       7.8328      0.00000
```

Pattern 1, reversed: 12 cycles, energy −1839.3650 eV, root mean square force 1.261 eV/Å.

```
 k-point     2 :       0.0000    0.3333    0.3333
  band No.  band energies     occupation
    419       2.7257      2.00000
    420       2.7749      2.00000
    421       2.8400      2.00000
    422       3.0141      2.00000
    423       3.1733      2.00000
    424       3.2248      2.00000
    425       6.5405      0.00000
    426       6.7936      0.00000
    427       7.0671      0.00000
    428       7.3041      0.00000
    429       7.4087      0.00000
    430       7.4744      0.00000
 k-point     3 :      -0.3333    0.3333    0.3334
  band No.  band energies     occupation
    419       2.7257      2.00000
    420       2.7772      2.00000
    421       2.8438      2.00000
    422       3.0210      2.00000
    423       3.1873      2.00000
    424       3.2191      2.00000
    425       6.5136      0.00000
    426       6.7743      0.00000
    427       7.0578      0.00000
    428       7.2763      0.00000
    429       7.4284      0.00000
    430       7.5161      0.00000
```

Pattern 2, forward: 12 cycles, energy −1839.3678 eV, root mean square force 1.271 eV/Å.

```
 k-point     2 :       0.0000    0.3333    0.3333
  band No.  band energies     occupation
    419       2.6713      2.00000
    420       2.7145      2.00000
    421       2.8119      2.00000
    422       2.9639      2.00000
    423       3.1004      2.00000
    424       3.2960      2.00000
    425       7.0932      0.00000
    426       7.2406      0.00000
    427       7.2649      0.00000
    428       7.4091      0.00000
    429       7.4932      0.00000
    430       7.5760      0.00000
 k-point     3 :      -0.3333    0.3333    0.3334
  band No.  band energies     occupation
    419       2.6931      2.00000
    420       2.7335      2.00000
    421       2.8233      2.00000
    422       2.9486      2.00000
    423       3.1053      2.00000
    424       3.2984      2.00000
    425       7.0054      0.00000
    426       7.2180      0.00000
    427       7.3176      0.00000
    428       7.3396      0.00000
    429       7.5526      0.00000
    430       7.6130      0.00000
```

Pattern 2, reversed: 12 cycles, energy −1839.0369 eV, root mean square force 1.277 eV/Å.

```
 k-point     2 :       0.0000    0.3333    0.3333
  band No.  band energies     occupation
    419       2.7614      2.00000
    420       2.7894      2.00000
    421       2.8455      2.00000
    422       2.9684      2.00000
    423       3.0726      2.00000
    424       3.1036      2.00000
    425       6.9408      0.00000
    426       7.0134      0.00000
    427       7.0943      0.00000
    428       7.1660      0.00000
    429       7.2882      0.00000
    430       7.3613      0.00000
 k-point     3 :      -0.3333    0.3333    0.3334
  band No.  band energies     occupation
    419       2.7734      2.00000
    420       2.8050      2.00000
    421       2.8633      2.00000
    422       2.9395      2.00000
    423       3.0747      2.00000
    424       3.1324      2.00000
    425       6.8508      0.00000
    426       6.9908      0.00000
    427       7.0862      0.00000
    428       7.1625      0.00000
    429       7.3213      0.00000
    430       7.4174      0.00000
```

Pattern 3, forward: 12 cycles, energy −1839.1955 eV, root mean square force 1.214 eV/Å.

```
 k-point     2 :       0.0000    0.3333    0.3333
  band No.  band energies     occupation
    419       2.6717      2.00000
    420       2.7643      2.00000
    421       2.8056      2.00000
    422       2.8600      2.00000
    423       2.9536      2.00000
    424       3.0316      2.00000
    425       7.0659      0.00000
    426       7.1543      0.00000
    427       7.3121      0.00000
    428       7.3855      0.00000
    429       7.4233      0.00000
    430       7.4906      0.00000
 k-point     3 :      -0.3333    0.3333    0.3334
  band No.  band energies     occupation
    419       2.6897      2.00000
    420       2.7601      2.00000
    421       2.8078      2.00000
    422       2.8582      2.00000
    423       2.9605      2.00000
    424       3.0420      2.00000
    425       6.9801      0.00000
    426       7.1082      0.00000
    427       7.2857      0.00000
    428       7.4018      0.00000
    429       7.4625      0.00000
    430       7.5376      0.00000
```

Pattern 3, reversed: 12 cycles, energy −1839.1840 eV, root mean square force 1.275 eV/Å.

```
 k-point     2 :       0.0000    0.3333    0.3333
  band No.  band energies     occupation
    419       2.7823      2.00000
    420       2.9376      2.00000
    421       3.0329      2.00000
    422       3.0808      2.00000
    423       3.1646      2.00000
    424       3.4238      2.00000
    425       7.0230      0.00000
    426       7.1600      0.00000
    427       7.2461      0.00000
    428       7.3544      0.00000
    429       7.4671      0.00000
    430       7.5415      0.00000
 k-point     3 :      -0.3333    0.3333    0.3334
  band No.  band energies     occupation
    419       2.8032      2.00000
    420       2.9128      2.00000
    421       3.0178      2.00000
    422       3.1130      2.00000
    423       3.1603      2.00000
    424       3.4332      2.00000
    425       6.9707      0.00000
    426       7.1260      0.00000
    427       7.2353      0.00000
    428       7.3385      0.00000
    429       7.4553      0.00000
    430       7.6069      0.00000
```

| Pattern | Separation, forward (eV) | Reversed (eV) | Their mean (eV) | Less that at rest (meV) | Valence edge's shift (meV) | Conduction edge's shift (meV) |
| --- | --- | --- | --- | --- | --- | --- |
| 1 | 3.8813 | 3.3762 | 3.6287 | −620.0 | +178.5 | −441.5 |
| 2 | 3.8853 | 3.8026 | 3.8439 | −404.8 | +174.4 | −230.4 |
| 3 | 4.0317 | 3.7476 | 3.8897 | −359.1 | +176.0 | −183.1 |

The mean shift of the gap is −461.3 meV, with a standard error of 80.4 meV over the 3 patterns.

### The small supercell, of 60 atoms

At rest its 424 electrons fill 212 bands. VASP's settings, its cycles and its levels round the gap were:

```
ENCUT = 500
EDIFF = 1.8e-05
NBANDS = 266
ISMEAR = 0
SIGMA = 0.02
METAGGA = R2SCAN
LUSE_VDW = True
BPARAM = 11.95
CPARAM = 0.0093
ISYM = -1
```

```
       N       E                     dE             d eps       ncg     rms          rms(c)
DAV:   1    -0.925442071699E+03   -0.92544E+03   -0.16057E+01  2565   0.207E+01    0.198E+01
DAV:   2    -0.925174472312E+03    0.26760E+00   -0.16480E+00  2880   0.762E+00    0.131E+01
DAV:   3    -0.925186247539E+03   -0.11775E-01   -0.83593E-01  2925   0.473E+00    0.195E+00
DAV:   4    -0.925142246025E+03    0.44002E-01   -0.21637E-01  2760   0.292E+00    0.120E+00
DAV:   5    -0.925148829415E+03   -0.65834E-02   -0.10070E-01  2880   0.928E-01    0.432E-01
DAV:   6    -0.925145814433E+03    0.30150E-02   -0.92650E-03  2820   0.543E-01    0.249E-01
DAV:   7    -0.925146060833E+03   -0.24640E-03   -0.68179E-03  2910   0.294E-01    0.148E-01
DAV:   8    -0.925145860071E+03    0.20076E-03   -0.67158E-04  2790   0.133E-01    0.101E-01
DAV:   9    -0.925145871585E+03   -0.11515E-04   -0.15782E-03  2850   0.169E-01    0.752E-02
DAV:  10    -0.925145822222E+03    0.49364E-04   -0.17440E-04  2415   0.690E-02    0.357E-02
DAV:  11    -0.925145818961E+03    0.32609E-05   -0.11513E-04  2115   0.362E-02    0.117E-02
DAV:  12    -0.925145821079E+03   -0.21178E-05   -0.78218E-06  1215   0.170E-02
   1 F= -.92514582E+03 E0= -.92514582E+03  d E =-.169611E-17
```

```
 k-point     2 :      -0.3333    0.3333    0.0000
  band No.  band energies     occupation
    207       2.2593      2.00000
    208       2.3130      2.00000
    209       2.3830      2.00000
    210       2.4210      2.00000
    211       2.7966      2.00000
    212       2.9593      2.00000
    213       7.3931      0.00000
    214       7.4867      0.00000
    215       7.5824      0.00000
    216       7.6579      0.00000
    217       7.9529      0.00000
    218       8.1601      0.00000
 k-point     3 :       0.3333    0.0000    0.3333
  band No.  band energies     occupation
    207       2.2472      2.00000
    208       2.2832      2.00000
    209       2.3703      2.00000
    210       2.4191      2.00000
    211       2.8410      2.00000
    212       2.9402      2.00000
    213       7.1589      0.00000
    214       7.4159      0.00000
    215       7.7244      0.00000
    216       7.8736      0.00000
    217       8.1213      0.00000
    218       8.2979      0.00000
```

In the supercell's zone the valence edge lies at (−0.333, 0.333, 0), and the conduction edge at (0.333, 0, 0.333). The gap at rest is 7.1589 − 2.9593 = 4.1996 eV, the energy is −925.1458 eV, and the root mean square force 0.007 eV/Å.

Vibrations mix levels that are closer than a phonon's energy, which here reaches 126 meV. So each edge is followed as the mean of a group of levels, cut off at the widest spacing that starts within 100 meV of the edge and ends beyond 35 meV. That is one level for the valence edge, at 2.9593 eV, and one level for the conduction edge, at 7.1589 eV. Their separation at rest is 4.1996 eV, and its change is taken as the gap's shift.

#### Small supercell at 300 K

Pattern 1, forward: 12 cycles, energy −921.8573 eV, root mean square force 1.021 eV/Å.

```
 k-point     2 :      -0.3333    0.3333    0.0000
  band No.  band energies     occupation
    207       2.3678      2.00000
    208       2.4185      2.00000
    209       2.5076      2.00000
    210       2.5383      2.00000
    211       2.6186      2.00000
    212       3.0924      2.00000
    213       7.0389      0.00000
    214       7.2498      0.00000
    215       7.4476      0.00000
    216       7.6394      0.00000
    217       7.7101      0.00000
    218       7.8406      0.00000
 k-point     3 :       0.3333    0.0000    0.3333
  band No.  band energies     occupation
    207       2.4095      2.00000
    208       2.4198      2.00000
    209       2.5166      2.00000
    210       2.5469      2.00000
    211       2.6098      2.00000
    212       3.0954      2.00000
    213       6.9229      0.00000
    214       7.2728      0.00000
    215       7.4378      0.00000
    216       7.7198      0.00000
    217       7.8900      0.00000
    218       7.9382      0.00000
```

Pattern 1, reversed: 12 cycles, energy −921.5532 eV, root mean square force 1.127 eV/Å.

```
 k-point     2 :      -0.3333    0.3333    0.0000
  band No.  band energies     occupation
    207       2.3998      2.00000
    208       2.4453      2.00000
    209       2.5385      2.00000
    210       2.6496      2.00000
    211       2.7799      2.00000
    212       3.6670      2.00000
    213       7.3020      0.00000
    214       7.4724      0.00000
    215       7.6123      0.00000
    216       7.7795      0.00000
    217       8.0331      0.00000
    218       8.2158      0.00000
 k-point     3 :       0.3333    0.0000    0.3333
  band No.  band energies     occupation
    207       2.3377      2.00000
    208       2.4177      2.00000
    209       2.5357      2.00000
    210       2.6370      2.00000
    211       2.8051      2.00000
    212       3.6690      2.00000
    213       7.1500      0.00000
    214       7.3772      0.00000
    215       7.7528      0.00000
    216       8.0198      0.00000
    217       8.1769      0.00000
    218       8.3439      0.00000
```

Pattern 2, forward: 13 cycles, energy −921.8275 eV, root mean square force 1.015 eV/Å.

```
 k-point     2 :      -0.3333    0.3333    0.0000
  band No.  band energies     occupation
    207       2.3394      2.00000
    208       2.4202      2.00000
    209       2.4949      2.00000
    210       2.5896      2.00000
    211       2.8491      2.00000
    212       3.1569      2.00000
    213       7.2241      0.00000
    214       7.3992      0.00000
    215       7.4740      0.00000
    216       7.6589      0.00000
    217       7.8620      0.00000
    218       8.0246      0.00000
 k-point     3 :       0.3333    0.0000    0.3333
  band No.  band energies     occupation
    207       2.3179      2.00000
    208       2.4329      2.00000
    209       2.4599      2.00000
    210       2.5815      2.00000
    211       2.8735      2.00000
    212       3.1428      2.00000
    213       7.0266      0.00000
    214       7.3034      0.00000
    215       7.6275      0.00000
    216       7.8876      0.00000
    217       7.9344      0.00000
    218       8.1213      0.00000
```

Pattern 2, reversed: 12 cycles, energy −921.5581 eV, root mean square force 1.156 eV/Å.

```
 k-point     2 :      -0.3333    0.3333    0.0000
  band No.  band energies     occupation
    207       2.4023      2.00000
    208       2.4214      2.00000
    209       2.5463      2.00000
    210       2.7183      2.00000
    211       2.8734      2.00000
    212       2.9310      2.00000
    213       7.2799      0.00000
    214       7.5251      0.00000
    215       7.5560      0.00000
    216       7.7669      0.00000
    217       7.9012      0.00000
    218       8.1411      0.00000
 k-point     3 :       0.3333    0.0000    0.3333
  band No.  band energies     occupation
    207       2.3505      2.00000
    208       2.4062      2.00000
    209       2.5453      2.00000
    210       2.6814      2.00000
    211       2.8660      2.00000
    212       2.9679      2.00000
    213       7.1634      0.00000
    214       7.4261      0.00000
    215       7.7163      0.00000
    216       7.9022      0.00000
    217       8.0805      0.00000
    218       8.2252      0.00000
```

| Pattern | Separation, forward (eV) | Reversed (eV) | Their mean (eV) | Less that at rest (meV) | Valence edge's shift (meV) | Conduction edge's shift (meV) |
| --- | --- | --- | --- | --- | --- | --- |
| 1 | 3.8305 | 3.4830 | 3.6568 | −542.8 | +420.4 | −122.4 |
| 2 | 3.8697 | 4.2324 | 4.0511 | −148.6 | +84.6 | −63.9 |

The mean shift of the gap is −345.7 meV, with a standard error of 197.1 meV over the 2 patterns.

### Wider groups of levels

Displacements also make the edge's levels repel those a little further out. That narrows the gap in the real crystal too, but a supercell holds only a few of those levels, and one that happens to lie close can push far too hard. In a flat band the outermost level is also just that of the site which the displacements favour most. The mean of a wider group, cut off at the widest spacing between 0.15 and 0.35 eV from the edge, has none of these effects among its own levels, real or not, though it keeps those with deeper ones, and may take in other bands that move differently. Its difference from the edge's own shift is counted as an error. In the main supercell the wide groups have 4 and 1 of the valence and conduction levels, whose means lie 4.2769 eV apart at rest. In the small supercell the wide groups have 2 and 2 of the valence and conduction levels, whose means lie 4.4094 eV apart at rest.

| Supercell | T (K) | Pattern | Separation, forward (eV) | Reversed (eV) | Their mean less that at rest (meV) |
| --- | --- | --- | --- | --- | --- |
| Main | 0 | 1 | 4.1521 | 3.9115 | −245.1 |
| Main | 0 | 2 | 4.1655 | 4.1023 | −143.0 |
| Main | 0 | 3 | 4.2271 | 4.0434 | −141.7 |
| Main | 300 | 1 | 4.0761 | 3.7249 | −376.4 |
| Main | 300 | 2 | 4.0909 | 4.0163 | −223.3 |
| Main | 300 | 3 | 4.2041 | 3.9481 | −200.8 |
| Main | 600 | 1 | 3.9080 | 3.4506 | −597.7 |
| Main | 600 | 2 | 3.9623 | 3.8533 | −369.1 |
| Main | 600 | 3 | 4.0674 | 3.7952 | −345.6 |
| Small | 300 | 1 | 4.2424 | 4.0402 | −268.2 |
| Small | 300 | 2 | 4.1620 | 4.3925 | −132.2 |

### The amplitudes against DFT's forces

The displaced supercells also test the amplitudes. DFT's forces F do the work W = −F·u against the displacements u, which for harmonic motion is twice the energy E above rest. So 2E − W/2 is the quadratic part of DFT's energy, which should equal the potential's harmonic energy, and W/2 − E is the quartic part.

| T (K) | Pattern | Potential's harmonic energy (eV) | E, mean of the pair (eV) | W, mean of the pair (eV) | Quadratic part (eV) | Quartic part (eV) |
| --- | --- | --- | --- | --- | --- | --- |
| 0 | 1 | 4.645 | 4.868 | 9.769 | 4.851 | 0.017 |
| 0 | 2 | 4.645 | 4.883 | 9.803 | 4.864 | 0.018 |
| 0 | 3 | 4.645 | 4.875 | 9.776 | 4.862 | 0.013 |
| 300 | 1 | 6.563 | 6.920 | 14.045 | 6.818 | 0.102 |
| 300 | 2 | 6.563 | 6.942 | 14.056 | 6.855 | 0.086 |
| 300 | 3 | 6.563 | 6.925 | 14.022 | 6.839 | 0.086 |
| 600 | 1 | 10.345 | 11.120 | 23.062 | 10.709 | 0.411 |
| 600 | 2 | 10.345 | 11.104 | 22.838 | 10.789 | 0.315 |
| 600 | 3 | 10.345 | 11.116 | 22.973 | 10.747 | 0.370 |

The mean work over twice the potential's mean harmonic energy is r = 1.053 at 0 K, r = 1.070 at 300 K and r = 1.110 at 600 K. A ratio above 1, from either part, means that DFT's own amplitudes would be smaller. Their squares, and with them the shift, go as 1/√r at 0 K and nearer to 1/r when warm.

### Polar waves longer than the supercell

A periodic supercell holds no wave longer than itself, and so misses the long-range field of those longitudinal optical phonons, which binds a free electron and a free hole. That part is added by Fröhlich's model, to lowest order, over a sphere of wave vectors with the volume of the supercell's zone. Its radius is q = (6π²/1660)^(1/3) = 0.3292 Å⁻¹. A phonon of energy ħω and strength s moves an edge of mass m into the gap by s (e²k/π) [(n + 1) arctan(q/k) + (n/2) ln|(q − k)/(q + k)|], where k = √(2mω/ħ), n is its Bose occupation and e² = 14.400 eV Å. The second term, for absorption, works against the first, so this part need not grow on warming. Its singularity at q = k is rounded off over a tenth of k.

The phonons and strengths are the poles of the inverse of the direction-averaged permittivity, from this structure's Born charges, modes at Γ and electronic permittivity, ε∞ = 3.334. Those three are taken from the calculation of the permittivity and Born charges, by perturbation theory and finite displacements. The strengths add up to 0.2176, which is 1/ε∞ less the inverse of the static permittivity. The bands' curvatures are second differences of VASP's r²SCAN levels in the relaxed structure, at each edge and 0.05 Å⁻¹ to either side of it:

| Inverse mass (1/mₑ) | Along x | Along y | Along z |
| --- | --- | --- | --- |
| Holes | 0.084 | 0.026 | 0.152 |
| Electrons | 0.509 | 0.357 | 1.087 |

The masses are the inverses of these, and are capped at 50 electron masses. An inverse mass under 0.1 means that the level moves by under 1 meV over that step, or the wrong way, so it shows little more than that the band is flat there. The formula is averaged over 400 directions d, along each of which the inverse mass is the sum of d²/m over x, y and z.

| Phonon (meV) | Strength s | Hole at 0 K (meV) | Electron at 0 K (meV) | Hole at 300 K (meV) | Electron at 300 K (meV) | Hole at 600 K (meV) | Electron at 600 K (meV) |
| --- | --- | --- | --- | --- | --- | --- | --- |
| 5.28 | 0.0003 | 0.2 | 0.1 | 0.9 | 0.5 | 1.6 | 1.0 |
| 6.92 | 0.0007 | 0.6 | 0.3 | 1.5 | 1.0 | 2.6 | 1.8 |
| 7.35 | 0.0008 | 0.6 | 0.3 | 1.6 | 1.1 | 2.7 | 1.9 |
| 8.04 | 0.0022 | 1.8 | 0.8 | 3.9 | 2.7 | 6.5 | 5.0 |
| 8.24 | 0.0004 | 0.3 | 0.1 | 0.7 | 0.5 | 1.1 | 0.8 |
| 9.80 | 0.0015 | 1.3 | 0.6 | 2.2 | 1.7 | 3.4 | 3.0 |
| 10.23 | 0.0025 | 2.2 | 1.0 | 3.7 | 2.9 | 5.4 | 5.1 |
| 10.76 | 0.0001 | 0.1 | 0.1 | 0.2 | 0.2 | 0.3 | 0.3 |
| 11.68 | 0.0042 | 3.9 | 1.9 | 5.5 | 4.6 | 7.4 | 8.0 |
| 12.52 | 0.0006 | 0.6 | 0.3 | 0.7 | 0.6 | 1.0 | 1.1 |
| 14.22 | 0.0015 | 1.5 | 0.7 | 1.6 | 1.5 | 1.9 | 2.6 |
| 15.02 | 0.0023 | 2.3 | 1.1 | 2.4 | 2.3 | 2.6 | 3.9 |
| 16.06 | 0.0004 | 0.4 | 0.2 | 0.4 | 0.4 | 0.4 | 0.6 |
| 17.13 | 0.0003 | 0.3 | 0.2 | 0.3 | 0.3 | 0.3 | 0.5 |
| 17.36 | 0.0026 | 2.7 | 1.4 | 2.6 | 2.5 | 2.3 | 4.1 |
| 18.32 | 0.0001 | 0.2 | 0.1 | 0.1 | 0.1 | 0.1 | 0.2 |
| 18.89 | 0.0083 | 8.7 | 4.5 | 7.7 | 7.7 | 6.4 | 12.3 |
| 21.04 | 0.0005 | 0.5 | 0.3 | 0.4 | 0.4 | 0.3 | 0.7 |
| 21.86 | 0.0026 | 2.8 | 1.5 | 2.3 | 2.3 | 1.5 | 3.5 |
| 22.53 | 0.0015 | 1.6 | 0.9 | 1.3 | 1.3 | 0.9 | 2.1 |
| 23.11 | 0.0031 | 3.4 | 1.8 | 2.8 | 2.8 | 1.8 | 4.2 |
| 23.42 | 0.0045 | 4.9 | 2.6 | 4.0 | 4.0 | 2.5 | 6.0 |
| 24.53 | 0.0092 | 10.3 | 5.5 | 8.2 | 8.1 | 4.8 | 12.2 |
| 25.45 | 0.0004 | 0.4 | 0.2 | 0.3 | 0.3 | 0.2 | 0.5 |
| 27.08 | 0.0036 | 4.1 | 2.2 | 3.2 | 3.1 | 1.7 | 4.5 |
| 27.26 | 0.0131 | 14.9 | 8.1 | 11.7 | 11.3 | 6.2 | 16.6 |
| 29.63 | 0.0049 | 5.7 | 3.1 | 4.4 | 4.2 | 2.3 | 6.0 |
| 31.23 | 0.0004 | 0.5 | 0.3 | 0.4 | 0.4 | 0.2 | 0.5 |
| 31.91 | 0.0129 | 15.1 | 8.5 | 11.9 | 10.9 | 6.1 | 15.4 |
| 33.13 | 0.0003 | 0.4 | 0.2 | 0.3 | 0.3 | 0.2 | 0.4 |
| 35.05 | 0.0047 | 5.6 | 3.2 | 4.5 | 3.9 | 2.4 | 5.4 |
| 35.37 | 0.0014 | 1.6 | 0.9 | 1.3 | 1.1 | 0.7 | 1.6 |
| 36.83 | 0.0007 | 0.8 | 0.5 | 0.7 | 0.6 | 0.4 | 0.8 |
| 37.24 | 0.0021 | 2.5 | 1.5 | 2.1 | 1.8 | 1.1 | 2.4 |
| 38.14 | 0.0049 | 5.9 | 3.4 | 4.9 | 4.1 | 2.7 | 5.5 |
| 39.02 | 0.0071 | 8.5 | 5.0 | 7.1 | 5.9 | 4.1 | 7.8 |
| 40.09 | 0.0031 | 3.8 | 2.2 | 3.2 | 2.6 | 1.9 | 3.4 |
| 43.23 | 0.0015 | 1.8 | 1.1 | 1.6 | 1.2 | 1.0 | 1.6 |
| 44.36 | 0.0005 | 0.6 | 0.4 | 0.5 | 0.4 | 0.3 | 0.5 |
| 46.02 | 0.0002 | 0.3 | 0.2 | 0.3 | 0.2 | 0.2 | 0.3 |
| 46.50 | 0.0024 | 3.0 | 1.8 | 2.7 | 2.1 | 1.8 | 2.6 |
| 47.22 | 0.0010 | 1.2 | 0.8 | 1.1 | 0.8 | 0.8 | 1.1 |
| 49.59 | 0.0014 | 1.7 | 1.1 | 1.6 | 1.2 | 1.1 | 1.4 |
| 50.54 | 0.0014 | 1.8 | 1.1 | 1.6 | 1.2 | 1.2 | 1.5 |
| 55.31 | 0.0002 | 0.2 | 0.1 | 0.2 | 0.1 | 0.2 | 0.2 |
| 56.09 | 0.0007 | 0.9 | 0.6 | 0.8 | 0.6 | 0.6 | 0.7 |
| 57.18 | 0.0004 | 0.5 | 0.3 | 0.4 | 0.3 | 0.4 | 0.4 |
| 58.01 | 0.0054 | 7.0 | 4.4 | 6.6 | 4.7 | 5.2 | 5.5 |
| 58.84 | 0.0014 | 1.8 | 1.1 | 1.7 | 1.2 | 1.3 | 1.4 |
| 59.94 | 0.0005 | 0.6 | 0.4 | 0.6 | 0.4 | 0.5 | 0.5 |
| 60.27 | 0.0022 | 2.8 | 1.8 | 2.6 | 1.9 | 2.2 | 2.2 |
| 62.02 | 0.0127 | 16.4 | 10.5 | 15.6 | 11.0 | 13.0 | 12.7 |
| 62.38 | 0.0109 | 14.2 | 9.1 | 13.5 | 9.5 | 11.2 | 10.9 |
| 69.94 | 0.0006 | 0.8 | 0.5 | 0.8 | 0.5 | 0.7 | 0.6 |
| 70.50 | 0.0003 | 0.4 | 0.3 | 0.4 | 0.3 | 0.4 | 0.3 |
| 81.09 | 0.0017 | 2.2 | 1.5 | 2.2 | 1.5 | 2.0 | 1.6 |
| 85.50 | 0.0007 | 0.9 | 0.6 | 0.9 | 0.6 | 0.8 | 0.7 |
| 86.71 | 0.0030 | 4.1 | 2.8 | 4.0 | 2.8 | 3.8 | 3.0 |
| 90.82 | 0.0028 | 3.8 | 2.6 | 3.8 | 2.6 | 3.6 | 2.8 |
| 92.74 | 0.0048 | 6.5 | 4.5 | 6.5 | 4.5 | 6.1 | 4.7 |
| 106.76 | 0.0002 | 0.3 | 0.2 | 0.3 | 0.2 | 0.3 | 0.2 |
| 107.59 | 0.0001 | 0.1 | 0.1 | 0.1 | 0.1 | 0.1 | 0.1 |
| 114.52 | 0.0001 | 0.2 | 0.1 | 0.2 | 0.1 | 0.2 | 0.1 |
| 116.03 | 0.0003 | 0.4 | 0.3 | 0.4 | 0.3 | 0.3 | 0.3 |
| 116.69 | 0.0003 | 0.4 | 0.3 | 0.4 | 0.3 | 0.4 | 0.3 |
| 117.93 | 0.0001 | 0.2 | 0.1 | 0.2 | 0.1 | 0.2 | 0.1 |
| 118.55 | 0.0004 | 0.5 | 0.4 | 0.5 | 0.4 | 0.5 | 0.4 |
| 119.23 | 0.0003 | 0.5 | 0.3 | 0.5 | 0.3 | 0.5 | 0.3 |
| 120.75 | 0.0010 | 1.3 | 1.0 | 1.3 | 1.0 | 1.3 | 1.0 |
| 121.73 | 0.0009 | 1.2 | 0.9 | 1.2 | 0.9 | 1.2 | 0.9 |
| 122.99 | 0.0011 | 1.5 | 1.1 | 1.5 | 1.1 | 1.5 | 1.1 |
| 125.07 | 0.0004 | 0.6 | 0.4 | 0.6 | 0.4 | 0.6 | 0.4 |
| 128.82 | 0.0407 | 56.6 | 41.5 | 56.5 | 41.5 | 55.6 | 41.5 |
| 130.62 | 0.0050 | 7.0 | 5.1 | 6.9 | 5.1 | 6.8 | 5.1 |
| Sum | 0.2176 | 265.5 | 164.7 | 251.6 | 201.3 | 215.5 | 260.5 |

Both edges move into the gap, so its shift is minus their sum. A band isn't parabolic over the whole sphere, so the sum is repeated with every mass halved and doubled, and the larger change is its error bar.

| T (K) | Shift of the gap (meV) | With the masses halved | Doubled | Error bar |
| --- | --- | --- | --- | --- |
| 0 | −430.2 | −364.6 | −490.8 | 65.6 |
| 300 | −452.9 | −414.6 | −485.7 | 38.3 |
| 600 | −476.0 | −484.3 | −467.4 | 8.6 |

Fröhlich's coupling constant, the sum of s e²k/2ħω averaged over directions, is 14.55 for holes and 5.17 for electrons with these masses. The carriers' calculation uses its own bands' thermally averaged masses and one effective phonon, so its constants differ.

### Thermal expansion

The supercells keep the static lattice. In the calculation of compression and biaxial strain, VASP's relaxations under pressure changed this polymorph's gap by dE/d ln V = 0.41 eV. The calculation of thermal expansion and heat capacity works to first order in the phonons' Grüneisen tensors, in the structure search's learned potential, which isn't PET-MAD. It gave the volume's expansion coefficient, in 10⁻⁶/K, as 14.9 at 100 K, 20.4 at 200 K, 22.9 at 300 K, 24.3 at 400 K and 25.8 at 600 K. That is joined by straight lines from zero at 0 K and integrated. This leaves out the expansion by zero-point motion, and takes the cell to swell in the shape in which it shrinks under pressure.

| T (K) | ΔV/V | Shift of the gap (meV) |
| --- | --- | --- |
| 300 | 0.00467 | 0.41 eV × 0.00467 = +1.9 |
| 600 | 0.01205 | 0.41 eV × 0.01205 = +4.9 |

### Error bars and the sum

The sampling error is the standard error over the patterns. The error from the choice of levels is the difference from the wide groups' mean shifts, of −176.6 meV at 0 K, −266.9 meV at 300 K and −437.5 meV at 600 K. The error from the size is the difference between the two supercells' wide groups at 300 K, |−266.9 − (−200.2)| = 66.7 meV, or that difference's standard error of 87.6 meV if it is more. It includes the smaller supercell's sampling noise and its coarser sum over the electrons' wave vectors, and tests no direction in which the two are equally long. At another temperature it is multiplied by the ratio of the wide groups' shifts, capped at 2. The error from the amplitudes is the shift times |1/√r − 1| at 0 K, and times |1/r − 1| above.

| T (K) | Sampling (meV) | Choice of levels (meV) | Supercell's size, by the wider groups (meV) | Amplitudes (meV) | In quadrature (meV) | DFT's restoring work over the harmonic one |
| --- | --- | --- | --- | --- | --- | --- |
| 0 | 36.1 | 21.0 | 58.0 | 5.0 | 71.6 | 1.05 |
| 300 | 57.9 | 20.7 | 87.6 | 18.7 | 108.6 | 1.07 |
| 600 | 80.4 | 23.8 | 143.6 | 45.6 | 172.4 | 1.11 |

The parts add up as follows, and their bars in quadrature.

| T (K) | In the supercell (meV) | By longer polar waves (meV) | By expansion (meV) | In all (meV) |
| --- | --- | --- | --- | --- |
| 0 | −198 ± 72 | −430 ± 66 | 0 | −628 ± 97 |
| 300 | −288 ± 109 | −453 ± 38 | +2 | −739 ± 115 |
| 600 | −461 ± 172 | −476 ± 9 | +5 | −932 ± 173 |

Between 300 and 600 K the slope is (−932 − (−739))/300 = −0.643 meV/K. The patterns' own slopes in the supercell are −0.727, −0.529 and −0.481 meV/K, with a standard error of 0.075. The errors from the levels, the size and the amplitudes change between those temperatures by 0.010, 0.187 and 0.089 meV/K, and all four in quadrature give ±0.220 meV/K.

If one phonon of energy E did it all, the supercell's shift would be A coth(E/2kT). A least-squares fit to the three temperatures gives A = −202.3 meV and E = 48.1 meV, and misses by at most 10.8 meV. Fitted one at a time, the patterns give 49.6, 44.6 and 49.7 meV, a standard error of 1.7. Fitted in the same way, the wider groups of levels give 44.9. The supercell's mean phonon has 52.0 meV.

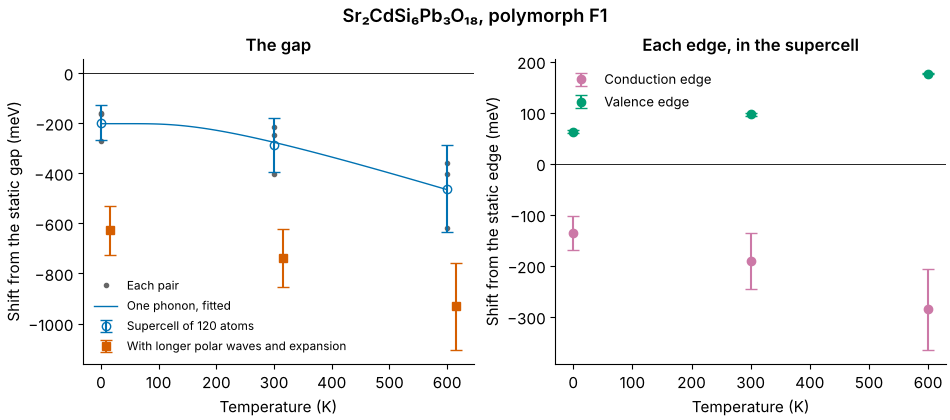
The gap's shift from its value with the atoms at rest, with its error bars (left), and each edge's shift in the main supercell, with its standard error (right). Points of one temperature are set a little apart.

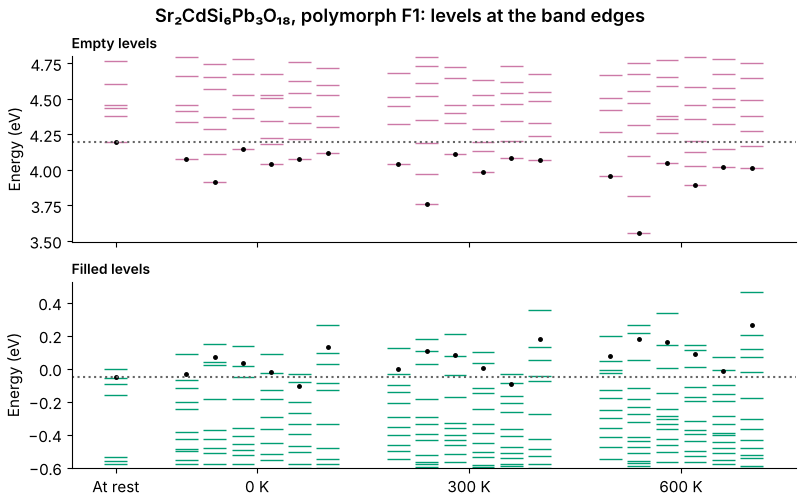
The levels at each band edge's wave vector in the main supercell, at rest and in each displaced arrangement that is used, measured from the highest filled level at rest. Black dots are the means that stand for the edges, and the dotted lines are those at rest.

### Limits

No bar covers the functional's error in the coupling, or the error of the expansion's part. Self-trapping and spin–orbit coupling are left out. Each edge is followed at one wave vector, and another may pass it.

With spin–orbit coupling this polymorph's edges, and their masses, may not be those followed here, which no bar covers.

Fröhlich's coupling constant is 14.5 for holes and 5.2 for electrons, from the masses at the very edges and summed over all polar phonons (thermally averaged masses and one effective phonon, as used for mobility, give other values). The longer polar waves are taken only to lowest order, which no bar covers.

The longer polar waves' part is for a free electron and a free hole, and would be smaller for a bound pair. Its bar is from halving and doubling the masses.

The expansion by zero-point motion is left out.

### Wall time and hardware

Phonons by finite displacements in PET-MAD, supercells of 120 and 60 atoms: 254 s of wall time on 16 virtual x86-64 CPUs (AMD EPYC), loading included

Further known sources of error: the mesh of k-points or wave vectors.
